# Simulated properties of Cs6KTlZn6Au4Cl24, polymorph F1 (part 1 of 3)

The nominal charges in Cs6KTlZn6Au4Cl24 are Cs +1, K +1, Tl +1, Zn +2, Au +1 and Cl -1. A structure search gave the polymorphs and their orderings their names. “The learned potential” is the interatomic potential of that search. PET-MAD and PET-OMat are open learned potentials, and are named wherever they're used. Our DFT code, like VASP, is a plane-wave DFT code. These logs supplement a report on the compound, whose other calculations supply the inputs that aren't derived here.

F1-1, one ordering of polymorph F1, as relaxed in r²SCAN+rVV10 with no U, in fractional coordinates:
P1; a 9.503, b 9.749, c 14.055, α 81.7, β 77.1, γ 89.6
Cs 0.729 0.016 0.684
Cs 0.783 0.249 0.004
Cs 0.054 0.856 0.946
Cs 0.199 0.986 0.288
Cs 0.965 0.479 0.596
Cs 0.440 0.418 0.365
K 0.416 0.540 0.749
Tl 0.091 0.391 0.139
Zn 0.500 0.850 0.022
Zn 0.842 0.246 0.392
Zn 0.202 0.156 0.681
Zn 0.633 0.895 0.423
Zn 0.367 0.183 0.888
Zn 0.254 0.814 0.580
Au 0.774 0.612 0.893
Au 0.734 0.886 0.174
Au 0.427 0.492 0.042
Au 0.908 0.683 0.282
Cl 0.721 0.657 0.741
Cl 0.239 0.706 0.453
Cl 0.139 0.704 0.727
Cl 0.979 0.167 0.774
Cl 0.834 0.576 0.043
Cl 0.519 0.767 0.179
Cl 0.396 0.696 0.944
Cl 0.705 0.941 0.930
Cl 0.190 0.334 0.910
Cl 0.582 0.286 0.827
Cl 0.442 0.294 0.145
Cl 0.331 0.022 0.031
Cl 0.078 0.310 0.372
Cl 0.693 0.308 0.525
Cl 0.778 0.331 0.253
Cl 0.131 0.685 0.179
Cl 0.514 0.048 0.345
Cl 0.939 0.022 0.151
Cl 0.848 0.998 0.431
Cl 0.694 0.671 0.400
Cl 0.497 0.830 0.585
Cl 0.344 0.032 0.776
Cl 0.173 0.036 0.555
Cl 0.304 0.362 0.615
Cs has 7 to 10 Cl at 3.35–3.94 Å; K has 7 Cl at 3.09–3.36 Å; Tl has 6 Cl at 3.04–3.48 Å; Zn has 4 Cl at 2.18–2.40 Å; Au has 2 Cl at 2.27–2.34 Å.
By those neighbours, the Cs polyhedra share corners, edges and faces with one another and form a three-dimensional network; no two K share an anion; no two Tl share an anion; the Zn polyhedra share corners with one another and form isolated groups; no two Au share an anion. All the bonds between cations and anions together form a three-dimensional network.

A calculation below may use another cell or other axes, or relax the structure again.

## Charges and bonding of Cs6KTlZn6Au4Cl24 in polymorph F1

Values are for ordering F1-1 (P1) alone. It stands for 100% of this polymorph's weight at 300 K, which includes any orderings that have no DFT of their own.

Bader's analysis divides space at the surfaces across which the electron density has no gradient, so that each nucleus has a basin. The basins were found in the density of all electrons, rebuilt from the projector-augmented waves, with the weights of Yu and Trinkle in critic2. The smooth valence density was then added up in them, since a grid can't resolve the cusps at the nuclei.

The cell has 42 atoms, and these vectors in Å, which fix the axes x, y and z and all fractional coordinates: a₁ = (9.5031, 0.0002, 0.0186); a₂ = (0.0705, 9.7488, 0.0501); a₃ = (3.1053, 1.9381, 13.5701). The density is that of r²SCAN+rVV10 in VASP at 600 eV, on a 3×3×2 mesh of k-points, and is tabulated on a grid of 160×180×240 points.

```
       N       E                     dE             d eps       ncg     rms          rms(c)
DAV:   1    -0.668412291321E+03   -0.66841E+03   -0.87870E+00  7095   0.130E+01    0.792E+00
DAV:   2    -0.668378265065E+03    0.34026E-01   -0.68641E-01  8535   0.105E+01    0.536E+00
DAV:   3    -0.668369914675E+03    0.83504E-02   -0.20121E-01  8550   0.557E+00    0.141E+00
DAV:   4    -0.668372482008E+03   -0.25673E-02   -0.80563E-02  8625   0.246E+00    0.637E-01
DAV:   5    -0.668369716033E+03    0.27660E-02   -0.14463E-02  8595   0.108E+00    0.354E-01
DAV:   6    -0.668370046792E+03   -0.33076E-03   -0.63814E-03  8235   0.528E-01    0.147E-01
DAV:   7    -0.668370108684E+03   -0.61893E-04   -0.66353E-04  8850   0.301E-01    0.723E-02
DAV:   8    -0.668370127833E+03   -0.19148E-04   -0.14136E-04  7335   0.103E-01    0.458E-02
DAV:   9    -0.668370096431E+03    0.31402E-04   -0.50285E-05  5205   0.927E-02    0.171E-02
DAV:  10    -0.668370102903E+03   -0.64721E-05   -0.98412E-05  5220   0.377E-02
   1 F= -.66837010E+03 E0= -.66837010E+03  d E =-.169318E-17
```

This is critic2's table, with the atoms in order of atomic number. Volumes are in bohr³, each of 0.14818 Å³. The last column has the valence electrons in each basin, and the columns cp, ncp and mult, which label the sites, aren't used. Nor are Pop and Lap, the sums of the whole density and its Laplacian, which the cusps spoil.

```
* Integrated atomic properties
# Integrable properties 1 to 4
# Id   cp   ncp   Name  Z   mult     Volume            Pop             Lap          electrons
  1    1    1      Cl   17  --   2.30837199E+02  1.75930561E+01  8.05440866E-01  7.57509911E+00
  2    2    2      Cl   17  --   2.49310938E+02  1.77628167E+01  2.22928091E+00  7.69376310E+00
  3    3    3      Cl   17  --   2.49030450E+02  1.75206295E+01 -5.89050089E-02  7.69371827E+00
  4    4    4      Cl   17  --   2.30295604E+02  1.76104805E+01 -1.78715947E-01  7.69608519E+00
  5    5    5      Cl   17  --   2.04771690E+02  1.71865323E+01  1.73131594E-01  7.54234425E+00
  6    6    6      Cl   17  --   2.03945545E+02  2.02974834E+01 -1.73850240E+00  7.50161635E+00
  7    7    7      Cl   17  --   1.95220657E+02  1.72411581E+01  5.63666941E-01  7.51427692E+00
  8    8    8      Cl   17  --   1.99660493E+02  1.79018324E+01  3.62804607E-01  7.66508712E+00
  9    9    9      Cl   17  --   2.36634477E+02  1.74692536E+01 -4.25822642E-02  7.67276907E+00
  10   10   10     Cl   17  --   2.25786552E+02  1.74293493E+01 -4.18472505E-02  7.67928570E+00
  11   11   11     Cl   17  --   2.12572111E+02  1.74365187E+01  7.69796785E-01  7.52448713E+00
  12   12   12     Cl   17  --   2.00227933E+02  1.76114604E+01 -8.41957398E-02  7.63435482E+00
  13   13   13     Cl   17  --   2.34876153E+02  1.74062100E+01  1.89838861E-01  7.70389871E+00
  14   14   14     Cl   17  --   2.50131120E+02  1.77686558E+01  1.88816076E-01  7.69345239E+00
  15   15   15     Cl   17  --   2.05463303E+02  1.72943882E+01 -1.61411295E+00  7.65589236E+00
  16   16   16     Cl   17  --   2.07676834E+02  1.79992094E+01 -5.41641807E-01  7.52741219E+00
  17   17   17     Cl   17  --   2.24976803E+02  1.76548723E+01  4.06065387E-01  7.64719393E+00
  18   18   18     Cl   17  --   2.00684072E+02  1.78544014E+01  4.53942507E-01  7.55135289E+00
  19   19   19     Cl   17  --   2.19695498E+02  1.73618636E+01  6.00244577E-02  7.65056305E+00
  20   20   20     Cl   17  --   2.12206601E+02  1.79547841E+01 -4.81642553E-01  7.49511244E+00
  21   21   21     Cl   17  --   2.15577489E+02  1.72781817E+01 -3.34985167E-01  7.64749160E+00
  22   22   22     Cl   17  --   2.07540945E+02  1.81721025E+01 -2.97634428E-01  7.64247097E+00
  23   23   23     Cl   17  --   2.29061838E+02  1.73851230E+01  1.31821762E+00  7.62873049E+00
  24   24   24     Cl   17  --   2.36073829E+02  1.74413533E+01  3.74876126E-01  7.68880983E+00
  25   25   25     K    19  --   1.47168235E+02  1.79525647E+01 -8.80405631E-01  8.13319209E+00
  26   26   26     Zn   30  --   8.24491809E+01  3.14848912E+01  5.36822963E-01  1.08440974E+01
  27   27   27     Zn   30  --   8.50675548E+01  2.89748017E+01  1.26131795E-01  1.08587358E+01
  28   28   28     Zn   30  --   8.50072535E+01  2.82468257E+01  3.12725597E-03  1.08520752E+01
  29   29   29     Zn   30  --   8.39927496E+01  2.79911565E+01 -4.57962490E-02  1.08492639E+01
  30   30   30     Zn   30  --   8.42212512E+01  3.05581242E+01 -4.30785853E-03  1.08595498E+01
  31   31   31     Zn   30  --   8.58118232E+01  2.81623530E+01  4.48466414E-01  1.08568223E+01
  32   32   32     Cs   55  --   2.58798774E+02  5.29904668E+01 -3.89694528E-01  8.12487173E+00
  33   33   33     Cs   55  --   2.44529710E+02  5.30635879E+01  1.57529842E+00  8.13960250E+00
  34   34   34     Cs   55  --   2.45957702E+02  5.27662184E+01  2.28400575E-01  8.13153831E+00
  35   35   35     Cs   55  --   2.45451305E+02  5.31227648E+01 -1.83658418E+00  8.12564471E+00
  36   36   36     Cs   55  --   2.81071039E+02  5.29158293E+01 -3.49659247E-01  8.12030723E+00
  37   37   37     Cs   55  --   2.66120421E+02  5.22522987E+01 -8.42769972E-01  8.11319138E+00
  38   38   38     Au   79  --   2.05402620E+02  7.69523525E+01 -4.28257411E-01  1.87292866E+01
  39   39   39     Au   79  --   1.80247699E+02  7.37826324E+01  4.52909227E-01  1.86865330E+01
  40   40   40     Au   79  --   1.93980818E+02  7.57287678E+01  8.49177006E-01  1.87037177E+01
  41   41   41     Au   79  --   2.04854736E+02  7.73080907E+01 -1.80154017E+00  1.86831025E+01
  42   42   42     Tl   81  --   2.11547294E+02  7.43427814E+01 -1.22455642E-01  1.42631984E+01
------------------------------------------------------------------------------------------------
  Sum                            8.47393830E+03  1.31322822E+03  2.31771546E-12  3.93999999E+02
```

critic2 took 12.1 s, reading the grids included, with 16 threads (AMD EPYC).

The basins hold 394.000 of the cell's 394 valence electrons, and fill 1255.71 of its 1255.71 Å³. An atom's charge is the valence count that the calculation gives it, less the electrons N in its basin. Its radius is that of a sphere of the basin's volume.

| Site | Atoms | Fractional position | Valence | N | Charge (e) | Volume (Å³) | Radius (Å) |
| --- | --- | --- | --- | --- | --- | --- | --- |
| Cs1 | 1 | 0.729 0.016 0.684 | 9 | 8.125 | +0.875 | 38.35 | 2.09 |
| Cs2 | 1 | 0.783 0.249 0.004 | 9 | 8.140 | +0.860 | 36.24 | 2.05 |
| Cs3 | 1 | 0.054 0.856 0.946 | 9 | 8.132 | +0.868 | 36.45 | 2.06 |
| Cs4 | 1 | 0.199 0.986 0.288 | 9 | 8.126 | +0.874 | 36.37 | 2.06 |
| Cs5 | 1 | 0.965 0.479 0.596 | 9 | 8.120 | +0.880 | 41.65 | 2.15 |
| Cs6 | 1 | 0.440 0.418 0.365 | 9 | 8.113 | +0.887 | 39.43 | 2.11 |
| K | 1 | 0.416 0.540 0.749 | 9 | 8.133 | +0.867 | 21.81 | 1.73 |
| Tl | 1 | 0.091 0.391 0.139 | 15 | 14.263 | +0.737 | 31.35 | 1.96 |
| Zn1 | 1 | 0.500 0.850 0.022 | 12 | 10.844 | +1.156 | 12.22 | 1.43 |
| Zn2 | 1 | 0.842 0.246 0.392 | 12 | 10.859 | +1.141 | 12.61 | 1.44 |
| Zn3 | 1 | 0.202 0.156 0.681 | 12 | 10.852 | +1.148 | 12.60 | 1.44 |
| Zn4 | 1 | 0.633 0.895 0.423 | 12 | 10.849 | +1.151 | 12.45 | 1.44 |
| Zn5 | 1 | 0.367 0.183 0.888 | 12 | 10.860 | +1.140 | 12.48 | 1.44 |
| Zn6 | 1 | 0.254 0.814 0.580 | 12 | 10.857 | +1.143 | 12.72 | 1.45 |
| Au1 | 1 | 0.774 0.612 0.893 | 19 | 18.729 | +0.271 | 30.44 | 1.94 |
| Au2 | 1 | 0.734 0.886 0.174 | 19 | 18.686 | +0.314 | 26.71 | 1.85 |
| Au3 | 1 | 0.427 0.492 0.042 | 19 | 18.704 | +0.296 | 28.75 | 1.90 |
| Au4 | 1 | 0.908 0.683 0.282 | 19 | 18.683 | +0.317 | 30.36 | 1.94 |
| Cl1 | 1 | 0.721 0.657 0.741 | 7 | 7.575 | -0.575 | 34.21 | 2.01 |
| Cl2 | 1 | 0.239 0.706 0.453 | 7 | 7.694 | -0.694 | 36.94 | 2.07 |
| Cl3 | 1 | 0.139 0.704 0.727 | 7 | 7.694 | -0.694 | 36.90 | 2.07 |
| Cl4 | 1 | 0.979 0.167 0.774 | 7 | 7.696 | -0.696 | 34.13 | 2.01 |
| Cl5 | 1 | 0.834 0.576 0.043 | 7 | 7.542 | -0.542 | 30.34 | 1.93 |
| Cl6 | 1 | 0.519 0.767 0.179 | 7 | 7.502 | -0.502 | 30.22 | 1.93 |
| Cl7 | 1 | 0.396 0.696 0.944 | 7 | 7.514 | -0.514 | 28.93 | 1.90 |
| Cl8 | 1 | 0.705 0.941 0.930 | 7 | 7.665 | -0.665 | 29.59 | 1.92 |
| Cl9 | 1 | 0.190 0.334 0.910 | 7 | 7.673 | -0.673 | 35.07 | 2.03 |
| Cl10 | 1 | 0.582 0.286 0.827 | 7 | 7.679 | -0.679 | 33.46 | 2.00 |
| Cl11 | 1 | 0.442 0.294 0.145 | 7 | 7.524 | -0.524 | 31.50 | 1.96 |
| Cl12 | 1 | 0.331 0.022 0.031 | 7 | 7.634 | -0.634 | 29.67 | 1.92 |
| Cl13 | 1 | 0.078 0.310 0.372 | 7 | 7.704 | -0.704 | 34.81 | 2.03 |
| Cl14 | 1 | 0.693 0.308 0.525 | 7 | 7.694 | -0.694 | 37.07 | 2.07 |
| Cl15 | 1 | 0.778 0.331 0.253 | 7 | 7.656 | -0.656 | 30.45 | 1.94 |
| Cl16 | 1 | 0.131 0.685 0.179 | 7 | 7.527 | -0.527 | 30.77 | 1.94 |
| Cl17 | 1 | 0.514 0.048 0.345 | 7 | 7.647 | -0.647 | 33.34 | 2.00 |
| Cl18 | 1 | 0.939 0.022 0.151 | 7 | 7.551 | -0.551 | 29.74 | 1.92 |
| Cl19 | 1 | 0.848 0.998 0.431 | 7 | 7.651 | -0.651 | 32.56 | 1.98 |
| Cl20 | 1 | 0.694 0.671 0.400 | 7 | 7.495 | -0.495 | 31.45 | 1.96 |
| Cl21 | 1 | 0.497 0.830 0.585 | 7 | 7.647 | -0.647 | 31.95 | 1.97 |
| Cl22 | 1 | 0.344 0.032 0.776 | 7 | 7.643 | -0.643 | 30.75 | 1.94 |
| Cl23 | 1 | 0.173 0.036 0.555 | 7 | 7.629 | -0.629 | 33.94 | 2.01 |
| Cl24 | 1 | 0.304 0.362 0.615 | 7 | 7.689 | -0.689 | 34.98 | 2.03 |

For an error bar the charges were found again in r²SCAN with lighter settings: 500 eV, a 1×1×1 mesh, a grid of 144×144×200 points and no rVV10.

```
* Integrated atomic properties
# Integrable properties 1 to 4
# Id   cp   ncp   Name  Z   mult     Volume            Pop             Lap          electrons
  1    1    1      Cl   17  --   2.30723861E+02  1.74309466E+01 -1.07804810E+00  7.57683193E+00
  2    2    2      Cl   17  --   2.48877263E+02  1.71223271E+01  1.03716089E+00  7.69497815E+00
  3    3    3      Cl   17  --   2.49114190E+02  1.73319167E+01 -1.90400518E-01  7.69506357E+00
  4    4    4      Cl   17  --   2.30730623E+02  1.90369044E+01  1.16204531E+00  7.69722899E+00
  5    5    5      Cl   17  --   2.04413355E+02  1.79637027E+01  1.28602544E+00  7.54370849E+00
  6    6    6      Cl   17  --   2.04313030E+02  1.72157266E+01  7.05328364E-02  7.50409711E+00
  7    7    7      Cl   17  --   1.95062191E+02  1.79478918E+01  3.71618112E-01  7.51516031E+00
  8    8    8      Cl   17  --   1.99375765E+02  1.72498140E+01  5.83910299E-01  7.66517413E+00
  9    9    9      Cl   17  --   2.36824072E+02  1.84380101E+01 -3.19969230E-01  7.67406879E+00
  10   10   10     Cl   17  --   2.25786834E+02  1.73526374E+01 -3.80176245E-01  7.67990279E+00
  11   11   11     Cl   17  --   2.12695051E+02  1.73930122E+01 -2.42818597E+00  7.52504668E+00
  12   12   12     Cl   17  --   1.99923516E+02  1.74873309E+01  2.32574562E-02  7.63522017E+00
  13   13   13     Cl   17  --   2.34926613E+02  1.71990778E+01 -3.07870322E+00  7.70497222E+00
  14   14   14     Cl   17  --   2.50140041E+02  1.76688802E+01  3.43511727E-02  7.69537547E+00
  15   15   15     Cl   17  --   2.05570139E+02  1.72235934E+01 -1.24699793E+00  7.65637361E+00
  16   16   16     Cl   17  --   2.07692313E+02  1.75490866E+01 -2.38427346E+00  7.52890002E+00
  17   17   17     Cl   17  --   2.24979974E+02  1.95616077E+01 -3.51094613E-01  7.64901694E+00
  18   18   18     Cl   17  --   2.00320610E+02  1.80688595E+01 -3.76564506E-01  7.55015775E+00
  19   19   19     Cl   17  --   2.19907680E+02  1.79574235E+01 -2.06561110E-01  7.65094149E+00
  20   20   20     Cl   17  --   2.11590218E+02  1.75159366E+01  7.09114880E-01  7.49562446E+00
  21   21   21     Cl   17  --   2.16180797E+02  1.72588283E+01 -1.61516487E-01  7.64881392E+00
  22   22   22     Cl   17  --   2.07563917E+02  1.72447426E+01 -1.48150279E-01  7.64274234E+00
  23   23   23     Cl   17  --   2.28817462E+02  1.85632906E+01  1.04327297E+00  7.62866834E+00
  24   24   24     Cl   17  --   2.36089650E+02  1.82555929E+01  2.19249095E+00  7.69018677E+00
  25   25   25     K    19  --   1.47174453E+02  1.87264103E+01 -2.26430998E-01  8.13111983E+00
  26   26   26     Zn   30  --   8.26525346E+01  2.76106176E+01  7.65161008E-02  1.08447891E+01
  27   27   27     Zn   30  --   8.51273323E+01  2.74424851E+01 -4.49961927E-02  1.08585593E+01
  28   28   28     Zn   30  --   8.47899614E+01  2.77268871E+01  9.65530705E-02  1.08520749E+01
  29   29   29     Zn   30  --   8.38567043E+01  2.87564175E+01 -9.21697290E-01  1.08476285E+01
  30   30   30     Zn   30  --   8.40561569E+01  2.77897893E+01 -9.40936671E-02  1.08598938E+01
  31   31   31     Zn   30  --   8.54557323E+01  2.80411054E+01 -8.98620832E-02  1.08563026E+01
  32   32   32     Cs   55  --   2.58767635E+02  5.36868961E+01  4.29093209E-01  8.12321388E+00
  33   33   33     Cs   55  --   2.44349730E+02  5.29989061E+01  6.49520372E-01  8.13714150E+00
  34   34   34     Cs   55  --   2.46444034E+02  5.29760834E+01 -3.81595442E-01  8.12990053E+00
  35   35   35     Cs   55  --   2.45519869E+02  5.22310938E+01  4.32430878E-01  8.12294816E+00
  36   36   36     Cs   55  --   2.81462574E+02  7.73545861E+01 -2.22699779E+00  8.11871971E+00
  37   37   37     Cs   55  --   2.66258229E+02  5.28260845E+01  1.12309206E+00  8.11087548E+00
  38   38   38     Au   79  --   2.05455150E+02  7.42610251E+01  1.58963749E+00  1.87268926E+01
  39   39   39     Au   79  --   1.80357789E+02  7.34365491E+01 -1.54412616E-01  1.86846337E+01
  40   40   40     Au   79  --   1.93775269E+02  7.38037448E+01 -6.17163659E-02  1.87024989E+01
  41   41   41     Au   79  --   2.04784723E+02  7.34442475E+01 -1.00737780E+00  1.86820516E+01
  42   42   42     Tl   81  --   2.12031256E+02  8.39419336E+01  4.64919843E+00  1.42624955E+01
------------------------------------------------------------------------------------------------
  Sum                            8.47393830E+03  1.33309200E+03 -2.32587283E-11  3.93999994E+02
```

critic2 took 7.8 s, reading the grids included, with 16 threads (AMD EPYC).

Then they were found with those settings in the hybrid HSE06.

```
       N       E                     dE             d eps       ncg     rms          rms(c)
DAV:   1    -0.155121532777E+03   -0.15512E+03   -0.55542E+00   660   0.356E+01    0.302E+01
DAV:   2    -0.155232189785E+03   -0.11066E+00   -0.98177E-01   780   0.377E+00    0.264E+01
DAV:   3    -0.155225543233E+03    0.66466E-02   -0.53074E-02   840   0.207E+00    0.208E+01
DAV:   4    -0.155222649292E+03    0.28939E-02   -0.12357E-02   660   0.107E+00    0.160E+01
DAV:   5    -0.155222443900E+03    0.20539E-03   -0.74663E-03   540   0.365E-01    0.121E+01
DAV:   6    -0.155222635123E+03   -0.19122E-03   -0.12629E-03   420   0.153E-01    0.928E+00
DAV:   7    -0.155222792722E+03   -0.15760E-03   -0.81723E-04   420   0.178E-01    0.704E+00
DAV:   8    -0.155222916410E+03   -0.12369E-03   -0.54987E-04   420   0.175E-01    0.535E+00
DAV:   9    -0.155223033731E+03   -0.11732E-03   -0.54336E-04   420   0.131E-01    0.408E+00
DAV:  10    -0.155223118117E+03   -0.84386E-04   -0.31345E-04   420   0.129E-01    0.312E+00
DAV:  11    -0.155223180280E+03   -0.62162E-04   -0.24139E-04   420   0.970E-02    0.239E+00
DAV:  12    -0.155223222803E+03   -0.42524E-04   -0.14932E-04   420   0.868E-02    0.184E+00
DAV:  13    -0.155223252322E+03   -0.29519E-04   -0.10952E-04   420   0.695E-02    0.142E+00
DAV:  14    -0.155223272505E+03   -0.20182E-04   -0.72187E-05   420   0.596E-02
   1 F= -.15522327E+03 E0= -.15522327E+03  d E =-.244954E-20
```

```
* Integrated atomic properties
# Integrable properties 1 to 4
# Id   cp   ncp   Name  Z   mult     Volume            Pop             Lap          electrons
  1    1    1      Cl   17  --   2.31079779E+02  1.74384147E+01 -1.03781141E+00  7.58360984E+00
  2    2    2      Cl   17  --   2.49401803E+02  1.71259803E+01  1.06706264E+00  7.69872341E+00
  3    3    3      Cl   17  --   2.49650266E+02  1.73363104E+01 -1.38882577E-01  7.69896835E+00
  4    4    4      Cl   17  --   2.31044713E+02  1.90406208E+01  1.11845828E+00  7.70024470E+00
  5    5    5      Cl   17  --   2.05175619E+02  1.79754334E+01  9.84825733E-01  7.55534705E+00
  6    6    6      Cl   17  --   2.04983557E+02  1.72227536E+01 -2.40980311E-03  7.51160229E+00
  7    7    7      Cl   17  --   1.95556867E+02  1.79539290E+01  3.27591183E-01  7.52125845E+00
  8    8    8      Cl   17  --   1.99929800E+02  1.72559635E+01  5.12501399E-01  7.67103607E+00
  9    9    9      Cl   17  --   2.37523691E+02  1.84454267E+01 -1.80046775E-01  7.68115536E+00
  10   10   10     Cl   17  --   2.26216853E+02  1.73572560E+01 -4.15794208E-01  7.68382607E+00
  11   11   11     Cl   17  --   2.13372474E+02  1.74037936E+01 -2.51485757E+00  7.53580145E+00
  12   12   12     Cl   17  --   2.00251813E+02  1.74899751E+01  9.63640213E-03  7.63794775E+00
  13   13   13     Cl   17  --   2.35469652E+02  1.72053308E+01 -2.38269428E+00  7.71139722E+00
  14   14   14     Cl   17  --   2.50589760E+02  1.76725115E+01 -3.58568632E-02  7.69875068E+00
  15   15   15     Cl   17  --   2.06116375E+02  1.72311171E+01 -1.30016252E+00  7.66400065E+00
  16   16   16     Cl   17  --   2.08417254E+02  1.75616856E+01 -2.31024438E+00  7.54180323E+00
  17   17   17     Cl   17  --   2.25544353E+02  1.95672494E+01 -2.32096048E-01  7.65511090E+00
  18   18   18     Cl   17  --   2.00911218E+02  1.80782499E+01 -3.92508500E-01  7.55973174E+00
  19   19   19     Cl   17  --   2.20536540E+02  1.79607842E+01 -1.98435923E-01  7.65487008E+00
  20   20   20     Cl   17  --   2.12242118E+02  1.75234073E+01  7.03920568E-01  7.50353006E+00
  21   21   21     Cl   17  --   2.16384527E+02  1.72619095E+01 -1.53257973E-01  7.65184928E+00
  22   22   22     Cl   17  --   2.07976035E+02  1.72476893E+01 -1.34410790E-01  7.64544216E+00
  23   23   23     Cl   17  --   2.29281482E+02  1.85662694E+01  1.03414597E+00  7.63168842E+00
  24   24   24     Cl   17  --   2.36308024E+02  1.82583832E+01  2.30185109E+00  7.69222109E+00
  25   25   25     K    19  --   1.47499546E+02  1.87267014E+01 -7.21128749E-02  8.13082505E+00
  26   26   26     Zn   30  --   8.17708746E+01  2.76010936E+01  7.46159723E-02  1.08353325E+01
  27   27   27     Zn   30  --   8.41986279E+01  2.74341881E+01 -3.54631542E-02  1.08503987E+01
  28   28   28     Zn   30  --   8.38985743E+01  2.77198400E+01  9.82405810E-02  1.08449980E+01
  29   29   29     Zn   30  --   8.29453187E+01  2.87469035E+01 -8.75030158E-01  1.08383339E+01
  30   30   30     Zn   30  --   8.32087551E+01  2.77816114E+01 -7.02648029E-02  1.08518013E+01
  31   31   31     Zn   30  --   8.44915967E+01  2.80334046E+01 -8.03348732E-02  1.08487077E+01
  32   32   32     Cs   55  --   2.58430884E+02  5.36847479E+01  3.71636094E-01  8.12057789E+00
  33   33   33     Cs   55  --   2.44116059E+02  5.29969797E+01  7.20057764E-01  8.13483181E+00
  34   34   34     Cs   55  --   2.46203534E+02  5.29736824E+01 -3.77496001E-01  8.12727763E+00
  35   35   35     Cs   55  --   2.45126572E+02  5.22287644E+01  3.22423397E-01  8.12107521E+00
  36   36   36     Cs   55  --   2.81377804E+02  7.73528819E+01 -2.38714821E+00  8.11632469E+00
  37   37   37     Cs   55  --   2.65923427E+02  5.28239488E+01  1.04477109E+00  8.10875218E+00
  38   38   38     Au   79  --   2.04103362E+02  7.42457968E+01  1.55239240E+00  1.87118259E+01
  39   39   39     Au   79  --   1.79347340E+02  7.34223542E+01 -1.58448394E-02  1.86709031E+01
  40   40   40     Au   79  --   1.92624081E+02  7.37906483E+01  1.16081130E-02  1.86897087E+01
  41   41   41     Au   79  --   2.03398279E+02  7.34293455E+01 -1.49242394E+00  1.86679292E+01
  42   42   42     Tl   81  --   2.11309090E+02  8.39191274E+01  4.57984980E+00  1.42404744E+01
------------------------------------------------------------------------------------------------
  Sum                            8.47393830E+03  1.33309246E+03  4.16910950E-12  3.93999994E+02
```

The error bar is the root of the sum of the squares of the two changes in each element's mean. It covers the settings and the choice between these two functionals, and not the choice of how to divide space.

| Element | First run (e) | Lighter settings (e) | HSE06 (e) | ± |
| --- | --- | --- | --- | --- |
| Cs | +0.874 | +0.876 | +0.879 | 0.003 |
| K | +0.867 | +0.869 | +0.869 | 0.002 |
| Tl | +0.737 | +0.738 | +0.759 | 0.022 |
| Zn | +1.147 | +1.147 | +1.155 | 0.008 |
| Au | +0.299 | +0.301 | +0.315 | 0.014 |
| Cl | -0.622 | -0.623 | -0.629 | 0.006 |

Hirshfeld's rule divides space otherwise. It shares the density at each point among the atoms in proportion to their free, neutral densities, and usually gives smaller charges. Here it was applied to the smooth valence density of the first run.

```
* Integrated atomic properties
# Integrable properties 1 to 4
# Id   cp   ncp   Name  Z   mult     Volume            Pop             Lap          electrons
  1    1    1      Cl   17  --   1.75190338E+02  1.72155420E+01 -6.61137381E-01  7.19994528E+00
  2    2    2      Cl   17  --   1.84237516E+02  1.72950205E+01 -8.79081835E-01  7.22813645E+00
  3    3    3      Cl   17  --   1.82769440E+02  1.70432407E+01 -8.83127930E-01  7.21867780E+00
  4    4    4      Cl   17  --   1.72410234E+02  1.71283907E+01 -9.21471765E-01  7.21642372E+00
  5    5    5      Cl   17  --   1.66317770E+02  1.68403200E+01 -5.79195297E-01  7.19776294E+00
  6    6    6      Cl   17  --   1.66669670E+02  1.98863088E+01 -5.57804971E-01  7.09192728E+00
  7    7    7      Cl   17  --   1.56214773E+02  1.68073782E+01 -6.03310326E-01  7.08238774E+00
  8    8    8      Cl   17  --   1.58388237E+02  1.74400367E+01 -8.22980370E-01  7.20561746E+00
  9    9    9      Cl   17  --   1.77310651E+02  1.69943118E+01 -8.62798098E-01  7.19969036E+00
  10   10   10     Cl   17  --   1.72526262E+02  1.69504314E+01 -8.66514657E-01  7.20287477E+00
  11   11   11     Cl   17  --   1.71361077E+02  1.70811815E+01 -6.06575420E-01  7.17104427E+00
  12   12   12     Cl   17  --   1.57535156E+02  1.71056340E+01 -8.38816696E-01  7.13030938E+00
  13   13   13     Cl   17  --   1.75931291E+02  1.69214187E+01 -9.42795141E-01  7.22104526E+00
  14   14   14     Cl   17  --   1.84710214E+02  1.73021894E+01 -8.68205745E-01  7.22911814E+00
  15   15   15     Cl   17  --   1.65379200E+02  1.68473448E+01 -7.96223336E-01  7.21033568E+00
  16   16   16     Cl   17  --   1.67790187E+02  1.76421340E+01 -5.99350197E-01  7.17164127E+00
  17   17   17     Cl   17  --   1.75555706E+02  1.72249457E+01 -7.27820676E-01  7.21908304E+00
  18   18   18     Cl   17  --   1.63602514E+02  1.74952170E+01 -6.40500876E-01  7.19429936E+00
  19   19   19     Cl   17  --   1.66118683E+02  1.68578108E+01 -8.71581094E-01  7.14821664E+00
  20   20   20     Cl   17  --   1.67406971E+02  1.75504927E+01 -5.36388419E-01  7.09221500E+00
  21   21   21     Cl   17  --   1.63685427E+02  1.67718134E+01 -8.66414609E-01  7.14288222E+00
  22   22   22     Cl   17  --   1.61200372E+02  1.76637096E+01 -8.65944384E-01  7.13577077E+00
  23   23   23     Cl   17  --   1.72041496E+02  1.68786185E+01 -8.24098373E-01  7.12374268E+00
  24   24   24     Cl   17  --   1.76526110E+02  1.69649069E+01 -8.80167715E-01  7.21481120E+00
  25   25   25     K    19  --   2.65110626E+02  1.86418113E+01  1.79248990E+00  8.81427004E+00
  26   26   26     Zn   30  --   1.36105807E+02  3.22926961E+01  8.52904305E-01  1.16514121E+01
  27   27   27     Zn   30  --   1.42086999E+02  2.97825657E+01  7.76691596E-01  1.16663024E+01
  28   28   28     Zn   30  --   1.45137246E+02  2.90477916E+01  7.76400548E-01  1.16528770E+01
  29   29   29     Zn   30  --   1.43021399E+02  2.87972364E+01  8.92903314E-01  1.16547288E+01
  30   30   30     Zn   30  --   1.38725133E+02  3.13548317E+01  7.61696633E-01  1.16562035E+01
  31   31   31     Zn   30  --   1.46020172E+02  2.89658684E+01  7.85811723E-01  1.16602195E+01
  32   32   32     Cs   55  --   3.80603700E+02  5.36811705E+01  1.99507435E+00  8.80911468E+00
  33   33   33     Cs   55  --   3.44248186E+02  5.37692895E+01  2.04967478E+00  8.83751376E+00
  34   34   34     Cs   55  --   3.43591602E+02  5.34771721E+01  2.07665588E+00  8.83484724E+00
  35   35   35     Cs   55  --   3.53830635E+02  5.38438851E+01  2.09798050E+00  8.83899382E+00
  36   36   36     Cs   55  --   4.10808388E+02  5.35675486E+01  1.85261649E+00  8.76640445E+00
  37   37   37     Cs   55  --   3.91145327E+02  5.29499503E+01  2.01361849E+00  8.80432411E+00
  38   38   38     Au   79  --   2.01422054E+02  7.70854571E+01 -4.08563435E-01  1.88637422E+01
  39   39   39     Au   79  --   1.85596221E+02  7.39447422E+01 -2.46978054E-01  1.88494160E+01
  40   40   40     Au   79  --   1.95478543E+02  7.58640449E+01 -3.74579216E-01  1.88394387E+01
  41   41   41     Au   79  --   2.04737588E+02  7.74685245E+01 -2.65155694E-01  1.88441410E+01
  42   42   42     Tl   81  --   2.65389378E+02  7.47852404E+01  1.07306319E+00  1.47080905E+01
------------------------------------------------------------------------------------------------
  Sum                            8.47393830E+03  1.31322822E+03 -2.59838595E-10  3.93999999E+02
```

critic2 took 23.8 s, reading the grids included, with 16 threads (AMD EPYC).

| Element | Valence | Mean N | Hirshfeld charge (e) | Bader charge (e) |
| --- | --- | --- | --- | --- |
| Cs | 9 | 8.815 | +0.185 | +0.874 |
| K | 9 | 8.814 | +0.186 | +0.867 |
| Tl | 15 | 14.708 | +0.292 | +0.737 |
| Zn | 12 | 11.657 | +0.343 | +1.147 |
| Au | 19 | 18.849 | +0.151 | +0.299 |
| Cl | 7 | 7.177 | -0.177 | -0.622 |

The nominal charges are oxidation states that were assumed with the composition, and not calculated, so they need not be this structure's. Against them the mean Bader charges are Cs +0.87 for +1 (87%), K +0.87 for +1 (87%), Tl +0.74 for +1 (74%), Zn +1.15 for +2 (57%), Au +0.30 for +1 (30%) and Cl -0.62 for -1 (62%).

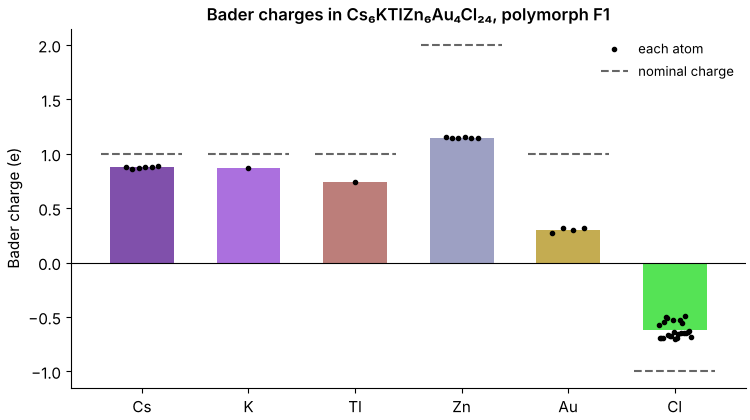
The Bader charge of each atom (dots) and each element's mean (bars), with the assumed nominal charges (dashed).

Neighbours are pairs with no third atom in the sphere that they span, and within 1.2 times either atom's nearest distance, with each distance scaled by the two covalent radii. A contact with under a fifth of the density of the densest one between the same elements is left out, as is one whose line dips twice. Along each pair's straight line the density of all electrons was interpolated, and its least value found. That lies close to the bond critical point of an unbent bond. It is low where closed shells touch, and higher where electrons are shared. Its place divides the distance into two radii.

| Pair | Distance (Å) | In the cell | Least density (e/Å³) | First radius (Å) | Second radius (Å) |
| --- | --- | --- | --- | --- | --- |
| Au3–Cl11 | 2.269 | 1 | 0.749 | 1.13 | 1.13 |
| Au1–Cl5 | 2.285 | 1 | 0.718 | 1.14 | 1.14 |
| Au4–Cl16 | 2.285 | 1 | 0.721 | 1.14 | 1.14 |
| Au1–Cl1 | 2.288 | 1 | 0.710 | 1.14 | 1.14 |
| Au2–Cl18 | 2.294 | 1 | 0.707 | 1.15 | 1.15 |
| Au3–Cl7 | 2.308 | 1 | 0.675 | 1.15 | 1.15 |
| Au4–Cl20 | 2.311 | 1 | 0.673 | 1.16 | 1.16 |
| Au2–Cl6 | 2.345 | 1 | 0.625 | 1.17 | 1.17 |
| Zn4–Cl17 | 2.181 | 1 | 0.608 | 0.98 | 1.20 |
| Zn1–Cl8 | 2.197 | 1 | 0.586 | 0.99 | 1.21 |
| Zn5–Cl10 | 2.216 | 1 | 0.564 | 1.00 | 1.22 |
| Zn3–Cl24 | 2.220 | 1 | 0.556 | 1.00 | 1.22 |
| Zn2–Cl15 | 2.227 | 1 | 0.550 | 1.00 | 1.22 |
| Zn5–Cl9 | 2.227 | 1 | 0.550 | 1.00 | 1.22 |
| Zn2–Cl14 | 2.231 | 1 | 0.545 | 1.00 | 1.23 |
| Zn3–Cl4 | 2.231 | 1 | 0.544 | 1.00 | 1.23 |
| Zn6–Cl2 | 2.232 | 1 | 0.543 | 1.00 | 1.23 |
| Zn6–Cl3 | 2.234 | 1 | 0.542 | 1.01 | 1.23 |
| Zn2–Cl13 | 2.280 | 1 | 0.488 | 1.03 | 1.25 |
| Zn1–Cl6 | 2.289 | 1 | 0.484 | 1.03 | 1.26 |
| Zn6–Cl23 | 2.296 | 1 | 0.470 | 1.03 | 1.26 |
| Zn4–Cl19 | 2.308 | 1 | 0.458 | 1.04 | 1.27 |
| Zn4–Cl20 | 2.313 | 1 | 0.458 | 1.04 | 1.27 |
| Zn1–Cl12 | 2.315 | 1 | 0.451 | 1.04 | 1.27 |
| Zn3–Cl22 | 2.316 | 1 | 0.449 | 1.04 | 1.27 |
| Zn3–Cl23 | 2.323 | 1 | 0.442 | 1.05 | 1.28 |
| Zn5–Cl12 | 2.325 | 1 | 0.438 | 1.05 | 1.28 |
| Zn1–Cl7 | 2.327 | 1 | 0.441 | 1.05 | 1.28 |
| Zn6–Cl21 | 2.333 | 1 | 0.431 | 1.05 | 1.28 |
| Zn4–Cl21 | 2.353 | 1 | 0.415 | 1.06 | 1.29 |
| Zn5–Cl22 | 2.358 | 1 | 0.412 | 1.06 | 1.30 |
| Zn2–Cl19 | 2.401 | 1 | 0.373 | 1.08 | 1.32 |
| Au2–Au4 | 3.023 | 1 | 0.206 | 1.51 | 1.51 |
| Tl–Cl16 | 3.043 | 1 | 0.158 | 1.52 | 1.52 |
| Tl–Cl15 | 3.061 | 1 | 0.156 | 1.53 | 1.53 |
| Tl–Au3 | 3.284 | 1 | 0.127 | 1.61 | 1.67 |
| K–Cl24 | 3.089 | 1 | 0.088 | 1.45 | 1.64 |
| K–Cl1 | 3.090 | 1 | 0.089 | 1.45 | 1.64 |
| K–Cl10 | 3.117 | 1 | 0.085 | 1.46 | 1.65 |
| K–Cl3 | 3.130 | 1 | 0.084 | 1.47 | 1.66 |
| K–Cl9 | 3.218 | 1 | 0.069 | 1.51 | 1.71 |
| K–Cl7 | 3.286 | 1 | 0.053 | 1.54 | 1.74 |
| K–Cl21 | 3.357 | 1 | 0.048 | 1.58 | 1.78 |
| Cs4–Cl17 | 3.346 | 1 | 0.095 | 1.71 | 1.64 |
| Cs2–Cl18 | 3.369 | 1 | 0.093 | 1.72 | 1.65 |
| Cs1–Cl4 | 3.373 | 1 | 0.091 | 1.72 | 1.65 |
| Cs2–Cl5 | 3.373 | 1 | 0.092 | 1.72 | 1.65 |
| Cs3–Cl5 | 3.375 | 1 | 0.091 | 1.72 | 1.65 |
| Cs1–Cl8 | 3.382 | 1 | 0.088 | 1.72 | 1.66 |
| Cs5–Cl1 | 3.385 | 1 | 0.089 | 1.73 | 1.66 |
| Cs4–Cl2 | 3.394 | 1 | 0.087 | 1.73 | 1.66 |
| Cs6–Cl15 | 3.407 | 1 | 0.084 | 1.74 | 1.67 |
| Cs1–Cl14 | 3.426 | 1 | 0.084 | 1.75 | 1.68 |
| Cs6–Cl24 | 3.433 | 1 | 0.080 | 1.75 | 1.68 |
| Cs2–Cl10 | 3.435 | 1 | 0.080 | 1.75 | 1.68 |
| Cs4–Cl18 | 3.445 | 1 | 0.078 | 1.76 | 1.69 |
| Cs3–Cl8 | 3.455 | 1 | 0.075 | 1.76 | 1.69 |
| Cs2–Cl8 | 3.459 | 1 | 0.077 | 1.76 | 1.69 |
| Cs5–Cl24 | 3.463 | 1 | 0.078 | 1.77 | 1.70 |
| Cs1–Cl1 | 3.469 | 1 | 0.076 | 1.77 | 1.70 |
| Cs2–Cl11 | 3.469 | 1 | 0.075 | 1.77 | 1.70 |
| Cs3–Cl18 | 3.470 | 1 | 0.077 | 1.77 | 1.70 |
| Cs5–Cl14 | 3.478 | 1 | 0.076 | 1.77 | 1.70 |
| Cs6–Cl11 | 3.479 | 1 | 0.074 | 1.77 | 1.70 |
| Cs5–Cl2 | 3.493 | 1 | 0.073 | 1.78 | 1.71 |
| Cs3–Cl22 | 3.495 | 1 | 0.072 | 1.78 | 1.71 |
| Cs1–Cl21 | 3.496 | 1 | 0.069 | 1.78 | 1.71 |
| Cs4–Cl19 | 3.504 | 1 | 0.067 | 1.79 | 1.72 |
| Cs4–Cl12 | 3.508 | 1 | 0.066 | 1.79 | 1.72 |
| Cs1–Cl19 | 3.512 | 1 | 0.070 | 1.79 | 1.72 |
| Cs3–Cl3 | 3.536 | 1 | 0.065 | 1.80 | 1.73 |
| Cs2–Cl4 | 3.545 | 1 | 0.062 | 1.81 | 1.74 |
| Cs6–Cl13 | 3.581 | 1 | 0.057 | 1.83 | 1.75 |
| Cs3–Cl7 | 3.590 | 1 | 0.058 | 1.83 | 1.76 |
| Cs6–Cl2 | 3.591 | 1 | 0.058 | 1.83 | 1.76 |
| Cs1–Cl22 | 3.609 | 1 | 0.055 | 1.84 | 1.77 |
| Cs3–Cl12 | 3.614 | 1 | 0.057 | 1.84 | 1.77 |
| Cs6–Cl20 | 3.615 | 1 | 0.054 | 1.84 | 1.77 |
| Cs4–Cl16 | 3.616 | 1 | 0.056 | 1.84 | 1.77 |
| Cs4–Cl13 | 3.629 | 1 | 0.057 | 1.85 | 1.78 |
| Cs1–Cl10 | 3.631 | 1 | 0.055 | 1.85 | 1.78 |
| Cs5–Cl4 | 3.669 | 1 | 0.052 | 1.87 | 1.80 |
| Cs5–Cl3 | 3.679 | 1 | 0.050 | 1.88 | 1.80 |
| Cs3–Cl16 | 3.686 | 1 | 0.050 | 1.88 | 1.81 |
| Cs2–Cl15 | 3.689 | 1 | 0.047 | 1.88 | 1.81 |
| Cs6–Cl14 | 3.695 | 1 | 0.048 | 1.88 | 1.81 |
| Cs5–Cl13 | 3.698 | 1 | 0.049 | 1.89 | 1.81 |
| Cs6–Cl17 | 3.715 | 1 | 0.044 | 1.89 | 1.82 |
| Cs3–Cl4 | 3.762 | 1 | 0.044 | 1.92 | 1.84 |
| Cs4–Cl23 | 3.819 | 1 | 0.035 | 1.95 | 1.87 |
| Cs4–Cl11 | 3.827 | 1 | 0.035 | 1.95 | 1.88 |
| Cs2–Cl9 | 3.845 | 1 | 0.035 | 1.96 | 1.88 |
| Cs4–Cl6 | 3.858 | 1 | 0.035 | 1.97 | 1.89 |
| Cs6–Cl6 | 3.938 | 1 | 0.027 | 2.01 | 1.93 |
| Cs2–Au1 | 3.663 | 1 | 0.068 | 1.83 | 1.83 |
| Cs3–Au1 | 3.834 | 1 | 0.050 | 1.92 | 1.92 |
| Cs3–Au2 | 3.938 | 1 | 0.042 | 1.97 | 1.97 |
| Cs2–Au2 | 3.943 | 1 | 0.043 | 1.93 | 2.01 |
| Cs4–Au4 | 4.086 | 1 | 0.032 | 2.00 | 2.08 |
| Cs2–Au3 | 4.101 | 1 | 0.034 | 2.01 | 2.09 |
| K–Zn5 | 3.712 | 1 | 0.037 | 1.67 | 2.04 |
| Cs5–Zn3 | 4.051 | 1 | 0.032 | 2.07 | 1.98 |
| Cs2–Tl | 4.168 | 1 | 0.024 | 2.08 | 2.08 |
| Cs4–Tl | 4.423 | 1 | 0.016 | 2.21 | 2.21 |

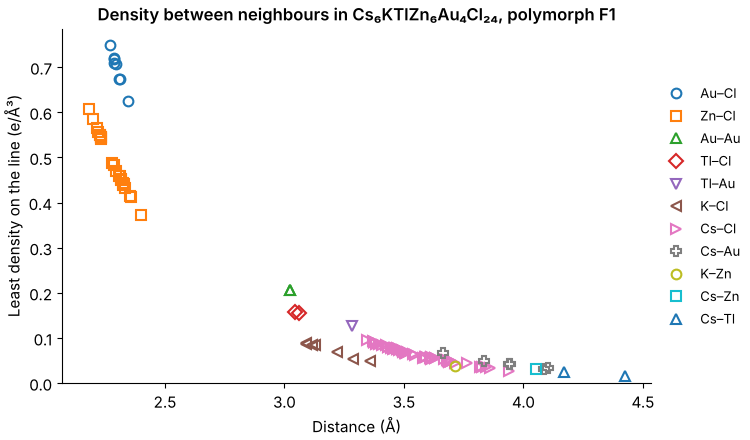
The least electron density on the straight line between each pair of neighbours, against their distance.

This is the density in e/Å³ along the densest contact of each pair of elements, against the share of the way from the first atom to the second.

| Share | Au–Cl, 2.27 Å | Zn–Cl, 2.18 Å | Au–Au, 3.02 Å | Tl–Cl, 3.04 Å | Tl–Au, 3.28 Å | K–Cl, 3.09 Å | Cs–Cl, 3.35 Å | Cs–Au, 3.66 Å | K–Zn, 3.71 Å | Cs–Zn, 4.05 Å | Cs–Tl, 4.17 Å |
| --- | --- | --- | --- | --- | --- | --- | --- | --- | --- | --- | --- |
| 0.15 | 46.5 | 34.5 | 16.6 | 17.6 | 14.1 | 4.15 | 10.8 | 7 | 3.27 | 4.33 | 3.82 |
| 0.20 | 16.6 | 13.8 | 6.9 | 7.04 | 5.21 | 2.65 | 2.87 | 2.08 | 1.56 | 1.53 | 1.42 |
| 0.25 | 8.26 | 5.22 | 2.91 | 2.74 | 1.94 | 1.35 | 1.4 | 1.08 | 0.617 | 0.772 | 0.709 |
| 0.30 | 4.07 | 2.13 | 1.29 | 1.14 | 0.817 | 0.623 | 0.797 | 0.574 | 0.232 | 0.365 | 0.326 |
| 0.35 | 2.07 | 1.05 | 0.634 | 0.535 | 0.394 | 0.281 | 0.435 | 0.288 | 0.0926 | 0.164 | 0.142 |
| 0.40 | 1.19 | 0.69 | 0.353 | 0.285 | 0.216 | 0.139 | 0.232 | 0.146 | 0.0473 | 0.0751 | 0.0625 |
| 0.45 | 0.838 | 0.608 | 0.238 | 0.183 | 0.144 | 0.0924 | 0.131 | 0.0837 | 0.0373 | 0.0411 | 0.0317 |
| 0.50 | 0.749 | 0.657 | 0.206 | 0.158 | 0.127 | 0.0979 | 0.0958 | 0.0676 | 0.0414 | 0.0321 | 0.0238 |
| 0.55 | 0.809 | 0.8 | 0.24 | 0.189 | 0.156 | 0.145 | 0.107 | 0.083 | 0.0538 | 0.036 | 0.0297 |
| 0.60 | 0.979 | 1.03 | 0.357 | 0.28 | 0.241 | 0.243 | 0.166 | 0.135 | 0.0753 | 0.0494 | 0.0527 |
| 0.65 | 1.24 | 1.33 | 0.641 | 0.462 | 0.435 | 0.427 | 0.296 | 0.252 | 0.112 | 0.0758 | 0.109 |
| 0.70 | 1.58 | 1.69 | 1.3 | 0.778 | 0.894 | 0.744 | 0.548 | 0.527 | 0.188 | 0.128 | 0.246 |
| 0.75 | 1.91 | 2.03 | 2.92 | 1.26 | 2.05 | 1.24 | 0.984 | 1.25 | 0.391 | 0.265 | 0.613 |
| 0.80 | 2.66 | 2.99 | 6.91 | 1.84 | 5.12 | 1.83 | 1.6 | 3.35 | 1.12 | 0.73 | 1.8 |
| 0.85 | 8.35 | 10.1 | 16.5 | 2.69 | 13.1 | 2.63 | 2.27 | 9.55 | 4.75 | 3.1 | 6.32 |

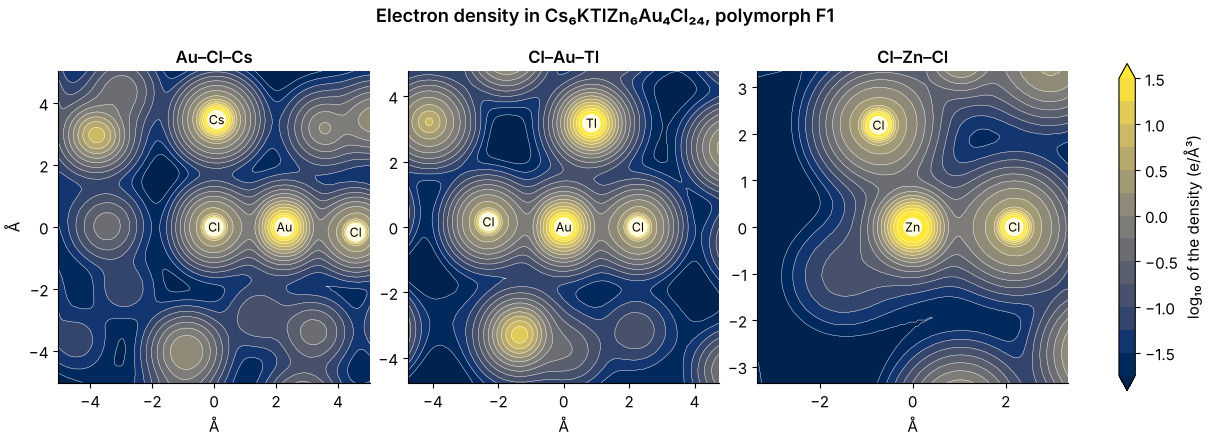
The density of all electrons in planes through Au–Cl–Cs, Cl–Au–Tl and Cl–Zn–Cl, with contours a quarter of a decade apart. Atoms within 0.35 Å of a plane are labelled.

The electron localisation function, ELF, is near 1 where electrons pair, 0.5 in a uniform gas, and near 0 between closed shells. It was found from the smooth valence orbitals on a grid of 60×60×84 points, so it is only qualitative near a nucleus, and means nothing inside the cores. These are its values along the same lines.

| Share | Au–Cl | Zn–Cl | Au–Au | Tl–Cl | Tl–Au | K–Cl | Cs–Cl | Cs–Au | K–Zn | Cs–Zn | Cs–Tl |
| --- | --- | --- | --- | --- | --- | --- | --- | --- | --- | --- | --- |
| 0.25 | 0.57 | 0.07 | 0.54 | 0.23 | 0.30 | 0.86 | 0.90 | 0.91 | 0.80 | 0.89 | 0.90 |
| 0.30 | 0.47 | 0.14 | 0.44 | 0.35 | 0.42 | 0.78 | 0.89 | 0.87 | 0.52 | 0.82 | 0.83 |
| 0.35 | 0.34 | 0.19 | 0.35 | 0.35 | 0.38 | 0.47 | 0.82 | 0.74 | 0.11 | 0.60 | 0.65 |
| 0.40 | 0.24 | 0.22 | 0.26 | 0.23 | 0.26 | 0.11 | 0.56 | 0.37 | 0.02 | 0.18 | 0.23 |
| 0.45 | 0.22 | 0.30 | 0.17 | 0.12 | 0.14 | 0.03 | 0.17 | 0.08 | 0.01 | 0.03 | 0.03 |
| 0.50 | 0.34 | 0.51 | 0.14 | 0.11 | 0.11 | 0.07 | 0.05 | 0.04 | 0.03 | 0.02 | 0.01 |
| 0.55 | 0.57 | 0.73 | 0.18 | 0.26 | 0.17 | 0.37 | 0.10 | 0.09 | 0.05 | 0.03 | 0.03 |
| 0.60 | 0.75 | 0.82 | 0.28 | 0.58 | 0.29 | 0.73 | 0.41 | 0.22 | 0.08 | 0.05 | 0.16 |
| 0.65 | 0.82 | 0.84 | 0.36 | 0.80 | 0.36 | 0.86 | 0.75 | 0.32 | 0.11 | 0.09 | 0.34 |
| 0.70 | 0.81 | 0.82 | 0.45 | 0.87 | 0.43 | 0.89 | 0.86 | 0.38 | 0.12 | 0.12 | 0.39 |
| 0.75 | 0.76 | 0.76 | 0.54 | 0.89 | 0.51 | 0.91 | 0.89 | 0.46 | 0.17 | 0.14 | 0.42 |

| Pair | Mean ELF where the density is least |
| --- | --- |
| Au–Cl | 0.32 |
| Zn–Cl | 0.24 |
| Au–Au | 0.14 |
| Tl–Cl | 0.11 |
| Tl–Au | 0.11 |
| K–Cl | 0.03 |
| Cs–Cl | 0.04 |
| Cs–Au | 0.03 |
| K–Zn | 0.01 |
| Cs–Zn | 0.02 |
| Cs–Tl | 0.01 |

Its maxima above 0.6 that lie over 0.45 Å from every nucleus mark bonding pairs, lone pairs, or the closed outer shell of an anion or a cation. One this close to a heavy atom can lie inside its core. In a void with almost no density the function is unreliable. Those over 0.5 Å beyond the nearest atom's covalent radius aren't listed. This is the highest beside each site.

| Nearest site | ELF | Fractional position | Distance (Å) | Next nearest | Its distance (Å) |
| --- | --- | --- | --- | --- | --- |
| Cl20 | 0.92 | 0.700 0.633 0.452 | 0.79 | Zn4 | 2.62 |
| Cl6 | 0.92 | 0.450 0.800 0.214 | 0.82 | Zn1 | 2.61 |
| Cl7 | 0.92 | 0.317 0.717 0.952 | 0.76 | Zn1 | 2.62 |
| Cs5 | 0.91 | 0.017 0.517 0.631 | 0.89 | Cl3 | 2.82 |
| Cs4 | 0.91 | 0.217 0.000 0.345 | 0.89 | Cl17 | 2.86 |
| Cs3 | 0.91 | 0.983 0.833 0.000 | 0.90 | Cl5 | 2.81 |
| Cs1 | 0.91 | 0.733 0.100 0.702 | 0.90 | Cl4 | 2.86 |
| Cs2 | 0.91 | 0.783 0.283 0.060 | 0.90 | Cl15 | 2.81 |
| Cs6 | 0.91 | 0.467 0.450 0.417 | 0.91 | Cl24 | 2.89 |
| Cl23 | 0.91 | 0.217 0.067 0.500 | 0.81 | Zn6 | 2.61 |
| Cl5 | 0.91 | 0.767 0.550 0.083 | 0.77 | Au1 | 2.64 |
| Cl16 | 0.91 | 0.133 0.733 0.131 | 0.77 | Au4 | 2.65 |
| Cl11 | 0.91 | 0.467 0.317 0.190 | 0.79 | Au3 | 2.60 |
| Cl12 | 0.91 | 0.317 0.050 0.083 | 0.80 | Zn1 | 2.71 |
| Cl22 | 0.91 | 0.300 0.967 0.810 | 0.80 | Zn5 | 2.66 |
| Cl19 | 0.91 | 0.917 0.967 0.405 | 0.76 | Zn4 | 2.73 |
| Cl21 | 0.91 | 0.517 0.883 0.619 | 0.81 | Zn4 | 2.71 |
| Cl18 | 0.91 | 0.000 0.983 0.119 | 0.78 | Au2 | 2.61 |
| Cl1 | 0.90 | 0.633 0.650 0.750 | 0.81 | K | 2.34 |
| Cl17 | 0.90 | 0.567 0.083 0.298 | 0.78 | Zn4 | 2.53 |
| Cl9 | 0.90 | 0.117 0.300 0.905 | 0.79 | Zn5 | 2.61 |
| Cl24 | 0.90 | 0.367 0.350 0.571 | 0.78 | Zn3 | 2.56 |
| Cl15 | 0.90 | 0.767 0.283 0.214 | 0.78 | Zn2 | 2.73 |
| Cl3 | 0.90 | 0.083 0.650 0.714 | 0.81 | Zn6 | 2.56 |
| Cl10 | 0.90 | 0.633 0.233 0.798 | 0.80 | Zn5 | 2.58 |
| Cl4 | 0.90 | 0.983 0.200 0.821 | 0.79 | Zn3 | 2.60 |
| Cl8 | 0.90 | 0.717 0.017 0.940 | 0.79 | Zn1 | 2.58 |
| Cl14 | 0.90 | 0.617 0.333 0.512 | 0.82 | Zn2 | 2.63 |
| Cl2 | 0.90 | 0.200 0.750 0.417 | 0.78 | Zn6 | 2.62 |
| Cl13 | 0.90 | 0.133 0.250 0.381 | 0.80 | Zn2 | 2.74 |
| K | 0.88 | 0.350 0.517 0.750 | 0.67 | Cl24 | 2.69 |
| Au1 | 0.64 | 0.767 0.583 0.869 | 0.49 | Cl1 | 1.98 |
| Au3 | 0.64 | 0.383 0.517 0.036 | 0.50 | Cl7 | 2.01 |
| Au2 | 0.64 | 0.683 0.900 0.179 | 0.49 | Cl6 | 2.04 |
| Au4 | 0.64 | 0.950 0.650 0.274 | 0.51 | Cl16 | 1.93 |

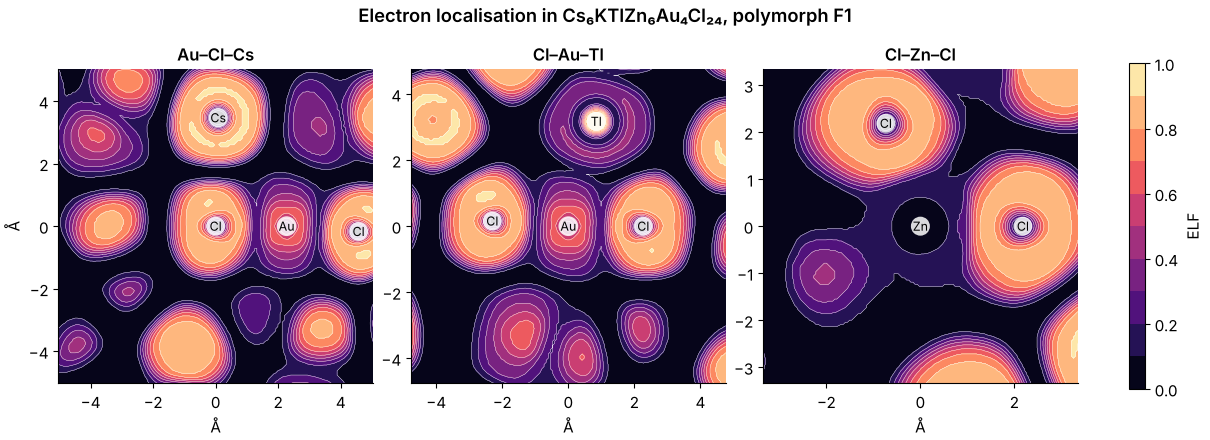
The electron localisation function of the valence electrons in planes through Au–Cl–Cs, Cl–Au–Tl and Cl–Zn–Cl. Atoms within 0.35 Å of a plane are labelled, and values inside their cores mean nothing. Any specks or ragged edges where the density is low are numerical noise.

VASP averages an electron's electrostatic energy in the smooth density over a small sphere round each nucleus. Between atoms of one element, a lower energy tends to bind the core electrons more tightly. It isn't a core level, which also feels exchange and correlation, and the true shape of the atom's own shells inside its sphere. So calculated core levels can split by more or less. These are VASP's values in eV, with the atoms in order of atomic number.

```
 average (electrostatic) potential at core
       1-151.6196       2-151.3899       3-151.3894       4-151.3721       5-151.5964
       6-152.6596       7-152.8948       8-151.6140       9-151.4834      10-151.4579
      11-151.8367      12-152.3676      13-151.4123      14-151.1933      15-151.2333
      16-151.9120      17-151.3118      18-151.7067      19-152.1640      20-152.6453
      21-152.1903      22-152.2961      23-152.1139      24-151.3848      25 -83.9387
      26 -72.2868      27 -71.6346      28 -71.8880      29 -72.0848      30 -72.0008
      31 -71.8544      32 -75.6689      33 -75.5997      34 -75.7617      35 -75.7384
      36 -75.8061      37 -75.7011      38 -96.7444      39 -96.9347      40 -97.1925
      41 -96.9671      42 -56.6172
```

| Site | Energy at the core (eV) | Below the element's mean (eV) | Madelung potential of the Bader charges (V) | Of the nominal charges (V) |
| --- | --- | --- | --- | --- |
| Cs1 | -75.669 | -0.04 | -6.02 | -7.42 |
| Cs2 | -75.600 | -0.11 | -5.93 | -7.19 |
| Cs3 | -75.762 | +0.05 | -5.70 | -6.92 |
| Cs4 | -75.738 | +0.03 | -6.22 | -8.14 |
| Cs5 | -75.806 | +0.09 | -5.88 | -7.29 |
| Cs6 | -75.701 | -0.01 | -6.72 | -8.91 |
| K | -83.939 | 0.00 | -6.61 | -8.32 |
| Tl | -56.617 | 0.00 | -5.37 | -7.61 |
| Zn1 | -72.287 | +0.33 | -9.74 | -16.12 |
| Zn2 | -71.635 | -0.32 | -10.41 | -17.08 |
| Zn3 | -71.888 | -0.07 | -10.01 | -16.31 |
| Zn4 | -72.085 | +0.13 | -9.93 | -16.19 |
| Zn5 | -72.001 | +0.04 | -9.59 | -15.77 |
| Zn6 | -71.854 | -0.10 | -10.18 | -16.77 |
| Au1 | -96.744 | -0.22 | -3.48 | -8.53 |
| Au2 | -96.935 | -0.02 | -3.11 | -7.33 |
| Au3 | -97.192 | +0.23 | -2.92 | -7.83 |
| Au4 | -96.967 | +0.01 | -3.62 | -8.43 |
| Cl1 | -151.620 | -0.18 | +3.94 | +7.16 |
| Cl2 | -151.390 | -0.41 | +5.95 | +8.61 |
| Cl3 | -151.389 | -0.41 | +6.12 | +9.21 |
| Cl4 | -151.372 | -0.43 | +6.25 | +9.26 |
| Cl5 | -151.596 | -0.21 | +3.69 | +7.91 |
| Cl6 | -152.660 | +0.86 | +4.55 | +9.68 |
| Cl7 | -152.895 | +1.09 | +5.09 | +10.21 |
| Cl8 | -151.614 | -0.19 | +6.36 | +10.39 |
| Cl9 | -151.483 | -0.32 | +6.28 | +9.85 |
| Cl10 | -151.458 | -0.34 | +6.18 | +9.62 |
| Cl11 | -151.837 | +0.03 | +3.66 | +7.13 |
| Cl12 | -152.368 | +0.57 | +6.90 | +11.00 |
| Cl13 | -151.412 | -0.39 | +6.01 | +8.61 |
| Cl14 | -151.193 | -0.61 | +5.78 | +8.46 |
| Cl15 | -151.233 | -0.57 | +5.32 | +8.32 |
| Cl16 | -151.912 | +0.11 | +3.68 | +7.25 |
| Cl17 | -151.312 | -0.49 | +5.54 | +9.00 |
| Cl18 | -151.707 | -0.10 | +4.34 | +8.15 |
| Cl19 | -152.164 | +0.36 | +6.80 | +11.27 |
| Cl20 | -152.645 | +0.84 | +4.39 | +9.54 |
| Cl21 | -152.190 | +0.39 | +6.61 | +10.63 |
| Cl22 | -152.296 | +0.49 | +7.04 | +11.68 |
| Cl23 | -152.114 | +0.31 | +6.43 | +10.92 |
| Cl24 | -151.385 | -0.42 | +6.15 | +9.02 |

The Madelung potentials are Ewald sums over point charges at the other nuclei. A higher one binds electrons more tightly, but it leaves out the atom's own charge and the shapes of its neighbours, so it need not follow small shifts. Their energy, E = ½ Σ qV, is -2.36 eV per atom with the Bader charges and -6.11 with the nominal ones.

## Elastic constants of Cs6KTlZn6Au4Cl24, polymorph F1

The elastic tensor says how hard the crystal is to deform in each way, and so whether it is mechanically stable, how stiff a polycrystal or a film of it would be, and how fast sound travels in it. It is found here by straining the cell a little, relaxing the atoms and reading the stress.

The values are for this polymorph's structure F1-1.

### The set-up

The calculations are in VASP, with the projector augmented-wave method, plane waves up to 600 eV and r²SCAN+rVV10. The cell has 42 atoms, and its k-mesh is 2×2×2, centred on Γ. There is no spin polarisation or spin–orbit coupling. Every distorted cell keeps that mesh and the same Fourier grids, of which the finer is 192×200×288, so that the errors of the grids cancel between cells. VASP calculates one fixed geometry at a time, which is called a point, and a quasi-Newton optimiser outside it moves the atoms between points, with a first guess at the curvatures that it corrects as it goes. The first point of a run starts from rough orbitals in PBE.

The cell had already been relaxed, and the atoms were now relaxed again within it. A soft crystal's stress depends strongly on where its atoms sit, so the limit on forces is 3 meV/Å, or 6 after eight points. VASP's input for the last of these points was:

```
ENCUT = 600
PREC = Normal
LASPH = True
GGA_COMPAT = False
LMAXMIX = 6
LREAL = False
ISIF = 2
ALGO = Normal
EDIFF = 2.1e-06
NELM = 100
NELMIN = 5
NBANDS = 235
ISMEAR = 0
SIGMA = 0.03
NGXF = 192
NGYF = 200
NGZF = 288
NGX = 60
NGY = 64
NGZ = 90
AMIX = 0.4
AMIX_MAG = 0.6
BMIX_MAG = 0.3
AMIN = 0.1
METAGGA = R2SCAN
LUSE_VDW = True
IVDW_NL = 2
BPARAM = 11.95
CPARAM = 0.0093
```

At the first point the electrons settled in these cycles, whose columns are the step, the energy in eV, its change, the change of the band energy, the number of evaluations, and the residuals of the orbitals and of the density:

```
DAV:   1    -0.668415190050E+03   -0.66842E+03   -0.87935E+00  5685   0.128E+01    0.793E+00
DAV:   2    -0.668379716663E+03    0.35473E-01   -0.66999E-01  6690   0.105E+01    0.540E+00
DAV:   3    -0.668373566010E+03    0.61507E-02   -0.19534E-01  6915   0.519E+00    0.132E+00
DAV:   4    -0.668375643047E+03   -0.20770E-02   -0.72019E-02  6795   0.186E+00    0.619E-01
DAV:   5    -0.668373271585E+03    0.23715E-02   -0.14050E-02  6885   0.986E-01    0.347E-01
DAV:   6    -0.668373549477E+03   -0.27789E-03   -0.52708E-03  6675   0.596E-01    0.161E-01
DAV:   7    -0.668373643674E+03   -0.94197E-04   -0.80248E-04  6990   0.344E-01    0.623E-02
DAV:   8    -0.668373645818E+03   -0.21437E-05   -0.20452E-04  6810   0.107E-01    0.522E-02
DAV:   9    -0.668373625989E+03    0.19829E-04   -0.72734E-05  7110   0.566E-02    0.296E-02
DAV:  10    -0.668373617298E+03    0.86914E-05   -0.24113E-05  4860   0.474E-02    0.826E-03
DAV:  11    -0.668373613124E+03    0.41743E-05   -0.15940E-05  4260   0.237E-02    0.611E-03
DAV:  12    -0.668373612510E+03    0.61354E-06   -0.31541E-06  3135   0.134E-02
```

For each point the next listing has VASP's last cycle, its energy in eV and its stress, and then the largest force. The stress is in kbar, in the order xx, yy, zz, xy, yz, zx, and is positive in compression. Below, stresses are multiplied by −0.1, to be in GPa and positive in tension, and are put in the order xx, yy, zz, yz, xz, xy.

```
point 1
DAV:  12    -0.668373612510E+03    0.61354E-06   -0.31541E-06  3135   0.134E-02
   1 F= -.66837361E+03 E0= -.66837361E+03  d E =-.124839E-25
  in kB      -0.24597    -0.24937    -0.30300    -0.05604     0.02104     0.02720
  largest force 27.7 meV/Å
point 2
DAV:  11    -0.668375145913E+03    0.20573E-05   -0.24968E-06  3015   0.151E-02
   1 F= -.66837515E+03 E0= -.66837515E+03  d E =-.365942E-18
  in kB      -0.29621    -0.15263    -0.22673    -0.03673     0.09723     0.07518
  largest force 22.2 meV/Å
point 3
DAV:  11    -0.668375434507E+03    0.95411E-06   -0.24301E-06  3480   0.144E-02
   1 F= -.66837543E+03 E0= -.66837543E+03  d E =-.290964E-14
  in kB      -0.39262    -0.16513    -0.22452    -0.06851     0.15740     0.13192
  largest force 17.4 meV/Å
point 4
DAV:  11    -0.668375827152E+03   -0.63493E-06   -0.38949E-06  3090   0.132E-02
   1 F= -.66837583E+03 E0= -.66837583E+03  d E =-.877481E-12
  in kB      -0.25540    -0.03942    -0.10437    -0.07607     0.10937     0.10032
  largest force 8.8 meV/Å
point 5
DAV:   9    -0.668375786076E+03    0.13563E-05   -0.28088E-06  3420   0.237E-02
   1 F= -.66837579E+03 E0= -.66837579E+03  d E =-.197667-124
  in kB      -0.35669    -0.14585    -0.15895    -0.08226     0.05427     0.08752
  largest force 21.7 meV/Å
point 6
DAV:  13    -0.668351406733E+03    0.17026E-05   -0.19685E-05  5640   0.338E-02
   1 F= -.66835141E+03 E0= -.66835141E+03  d E =-.456995-124
  in kB      -0.66473    -0.34965    -0.20112    -0.15114    -0.56726    -0.02800
  largest force 175.0 meV/Å
point 7
DAV:  13    -0.668374082812E+03    0.80578E-06   -0.86300E-06  4275   0.166E-02
   1 F= -.66837408E+03 E0= -.66837408E+03  d E =-.566965-124
  in kB      -0.40047    -0.17437    -0.21692    -0.07682    -0.08167     0.04487
  largest force 23.0 meV/Å
point 8
DAV:  10    -0.668375027938E+03   -0.88586E-06   -0.54096E-06  3645   0.210E-02
   1 F= -.66837503E+03 E0= -.66837503E+03  d E =-.210745-121
  in kB      -0.39744    -0.17246    -0.20433    -0.08965    -0.02744     0.07901
  largest force 27.3 meV/Å
point 9
DAV:  14    -0.668359436613E+03    0.62524E-06   -0.43159E-06  3570   0.167E-02
   1 F= -.66835944E+03 E0= -.66835944E+03  d E =-.699672-118
  in kB      -0.27670    -0.23721    -0.19016    -0.16963     0.56651     0.31311
  largest force 102.5 meV/Å
point 10
DAV:  15    -0.668375703868E+03   -0.31921E-06   -0.56282E-06  3405   0.175E-02
   1 F= -.66837570E+03 E0= -.66837570E+03  d E =-.162377-119
  in kB      -0.34853    -0.12920    -0.19981    -0.07047     0.10238     0.10241
  largest force 21.1 meV/Å
point 11
DAV:  12    -0.668375202530E+03    0.83669E-06   -0.97275E-06  3975   0.107E-02
   1 F= -.66837520E+03 E0= -.66837520E+03  d E =-.104878-116
  in kB      -0.35931    -0.13755    -0.18225    -0.09289     0.19644     0.12004
  largest force 12.9 meV/Å
point 12
DAV:  12    -0.668375743386E+03   -0.76252E-08   -0.20986E-06  2940   0.924E-03
   1 F= -.66837574E+03 E0= -.66837574E+03  d E =-.506208-118
  in kB      -0.36373    -0.14125    -0.20120    -0.07391     0.13411     0.10041
  largest force 7.0 meV/Å
point 13
DAV:   8    -0.668375793298E+03    0.17761E-05   -0.44041E-06  3510   0.156E-02
   1 F= -.66837579E+03 E0= -.66837579E+03  d E =-.134544-117
  in kB      -0.34229    -0.11595    -0.16930    -0.08256     0.12193     0.09590
  largest force 6.5 meV/Å
point 14
DAV:   8    -0.668375825772E+03    0.90152E-06   -0.31078E-06  3585   0.129E-02
   1 F= -.66837583E+03 E0= -.66837583E+03  d E =-.976717-118
  in kB      -0.33653    -0.13519    -0.19205    -0.07753     0.10237     0.08655
  largest force 4.0 meV/Å
point 15
DAV:   5    -0.668375824094E+03   -0.61948E-07   -0.86791E-07  2280   0.895E-03
   1 F= -.66837582E+03 E0= -.66837582E+03  d E =-.105701-117
  in kB      -0.36617    -0.16374    -0.21760    -0.07810     0.10144     0.08592
  largest force 6.5 meV/Å
```

The last point's cell, and its atoms' positions in Å and forces in eV/Å, follow. The atoms are in the order 24 Cl, 1 K, 6 Zn, 6 Cs, 4 Au and 1 Tl.

```
  volume of cell :     1255.71
      direct lattice vectors                 reciprocal lattice vectors
     9.503120100  0.000000000 -0.000000000     0.105228598 -0.000763783 -0.024201183
     0.070761000  9.748942800  0.000000000    -0.000000000  0.102575225 -0.015193125
     3.131793700  2.007564800 13.553920900     0.000000000 -0.000000000  0.073779389

 POSITION                                       TOTAL-FORCE (eV/Angst)
 -----------------------------------------------------------------------------------
      9.20144      7.89801     10.06817         0.000724     -0.000075      0.000730
      3.74385      7.78951      6.13233         0.000863      0.000583      0.001236
      3.62314      8.34194      9.84328        -0.001589      0.000396     -0.001537
     11.74080      3.19008     10.46377         0.000163     -0.000587     -0.000847
      8.10688      5.71501      0.60244        -0.000383     -0.000173      0.001634
      5.53383      7.83872      2.42855         0.001275      0.001218      0.000604
      6.75674      8.69609     12.79831         0.000735      0.000126     -0.000492
      9.66987     11.05203     12.59972         0.000982     -0.000568      0.000415
      4.66814      5.08292     12.33752         0.000613      0.001051     -0.001288
      8.13912      4.46487     11.21923        -0.000203      0.000007     -0.000937
      4.69648      3.15526      1.94417        -0.000120      0.000428      0.001047
      3.22829      0.28707      0.42643        -0.000124      0.000974     -0.001136
      1.92642      3.75226      5.05190        -0.000837     -0.001177     -0.000929
      8.24405      4.03009      7.10198         0.000211     -0.001109     -0.000581
      8.21525      3.69751      3.42183         0.000511     -0.000618      0.000057
      1.86308      7.04834      2.44278        -0.000716     -0.000058      0.001669
      5.98158      1.13788      4.68795         0.001481     -0.000796      0.000148
      9.39506      0.50111      2.04538         0.000517     -0.000658      0.000677
      9.48795     10.56166      5.85288        -0.000418     -0.002358      0.000945
      7.88192      7.31485      5.41456        -0.000422      0.001285      0.000420
      6.61966      9.24118      7.94207        -0.000026     -0.000468     -0.000160
      5.70010      1.88659     10.51210        -0.001348      0.000083     -0.001320
      3.43066      1.48154      7.50778        -0.000148     -0.000830     -0.001455
      4.83255      4.79886      8.33856         0.000009     -0.000488      0.000638
      6.32286      6.78019     10.17703         0.000563      0.000816     -0.000521
      4.87244      8.34625      0.29793        -0.000601      0.002293     -0.000830
      9.24659      3.14358      5.31674         0.000760     -0.003564      0.000710
      4.07224      2.91048      9.22451        -0.000451     -0.001096     -0.002233
      7.41083      9.55247      5.75141         0.002212      0.000785      0.002260
      6.28654      3.57892     12.04625        -0.000888     -0.000445     -0.001726
      4.29063      9.10121      7.85225        -0.001271      0.001673     -0.000629
      9.06341      1.52498      9.27546         0.001424     -0.001103     -0.000535
      7.50763      2.44173      0.03147        -0.000877     -0.001670      0.001211
      3.52536     10.25025     12.81139         0.000656     -0.001431      0.000626
      2.87578     10.19162      3.89724        -0.000790     -0.000537      0.000323
     11.04291      5.87734      8.05217         0.000906      0.001225      0.000807
      5.35830      4.78700      4.94423         0.000798      0.001242      0.000153
     10.18409      7.77128     12.12998         0.002288      0.003703     -0.003432
      7.57707      8.98705      2.35434        -0.003730     -0.005232      0.000849
      4.24413      4.89479      0.55797        -0.000452      0.001906      0.005082
      9.55528      7.21227      3.82678        -0.001913      0.003383     -0.001217
      1.33750      4.10894      1.89723        -0.000382      0.001865     -0.000437
 -----------------------------------------------------------------------------------
    total drift:                                0.004030     -0.010535     -0.000266
```

This is the unstrained structure of polymorph F1. Reduced by its symmetry, with the conventional cell in Å and degrees and one atom of each site, it is:

```
P1; a 9.503, b 9.749, c 14.055, α 81.7, β 77.1, γ 89.6
Cs 0.728 0.016 0.684
Cs 0.787 0.250 0.002
Cs 0.053 0.857 0.945
Cs 0.201 0.986 0.288
Cs 0.963 0.481 0.594
Cs 0.441 0.416 0.365
K 0.414 0.541 0.751
Tl 0.092 0.393 0.140
Zn 0.499 0.852 0.022
Zn 0.842 0.242 0.392
Zn 0.203 0.158 0.681
Zn 0.633 0.892 0.424
Zn 0.367 0.184 0.889
Zn 0.255 0.814 0.579
Au 0.772 0.613 0.895
Au 0.733 0.886 0.174
Au 0.429 0.494 0.041
Au 0.907 0.682 0.282
Cl 0.719 0.657 0.743
Cl 0.240 0.706 0.452
Cl 0.137 0.706 0.726
Cl 0.980 0.168 0.772
Cl 0.834 0.577 0.044
Cl 0.518 0.767 0.179
Cl 0.395 0.698 0.944
Cl 0.704 0.942 0.930
Cl 0.189 0.334 0.910
Cl 0.582 0.288 0.828
Cl 0.445 0.294 0.143
Cl 0.329 0.023 0.031
Cl 0.078 0.308 0.373
Cl 0.693 0.305 0.524
Cl 0.779 0.327 0.252
Cl 0.132 0.686 0.180
Cl 0.515 0.045 0.346
Cl 0.939 0.020 0.151
Cl 0.849 0.994 0.432
Cl 0.693 0.668 0.399
Cl 0.497 0.827 0.586
Cl 0.344 0.034 0.776
Cl 0.178 0.038 0.554
Cl 0.303 0.366 0.615
Cs has 7 to 10 Cl at 3.35–3.96 Å; K has 7 Cl at 3.09–3.34 Å; Tl has 6 Cl at 3.04–3.49 Å; Zn has 4 Cl at 2.18–2.40 Å; Au has 2 Cl at 2.27–2.34 Å.
```

Tensors and directions refer to the frame that has x along a and y in the plane of a and b. In it the conventional cell's vectors, in Å, are:

```
a = 9.5031 0.0000 0.0000
b = 0.0708 9.7489 0.0000
c = 3.1318 2.0076 13.5539
```

### The strained cells

Hooke's law in Voigt's notation is σ = C ε, where the indices 1 to 6 stand for xx, yy, zz, yz, xz and xy, and a shear is the engineering strain, twice the tensor's entry. The symmetry of this cell leaves 21 independent constants. Each strain gives six stresses, and 6 strains fix them all. Each is taken with both signs, and half the difference of the two stresses is used, which cancels the stress at rest and the term of second order. In each run the first point has the atoms carried along by the strain, and the later ones relax them at a fixed cell. The last geometry is calculated again, from its own orbitals, since the stress settles later than the energy. The forces' change between such repeats is their noise, and can take them a little over the limit.

Strain 1 is ε₁ = 1%.

```
point 1
DAV:  13    -0.668350242892E+03    0.59863E-06   -0.18097E-06  3000   0.105E-02
   1 F= -.66835024E+03 E0= -.66835024E+03  d E =-.419533E-22
  in kB      -6.41749    -2.24923    -2.66970    -0.50881     0.25366     0.71640
  largest force 165.7 meV/Å
point 2
DAV:  11    -0.668366726450E+03   -0.18834E-05   -0.27265E-06  3105   0.175E-02
   1 F= -.66836673E+03 E0= -.66836673E+03  d E =-.795841E-13
  in kB      -2.20237    -0.77215    -0.96053    -0.17494    -0.09818    -0.00395
  largest force 17.2 meV/Å
point 3
DAV:  11    -0.668366885187E+03   -0.98225E-06   -0.11296E-05  4260   0.151E-02
   1 F= -.66836689E+03 E0= -.66836689E+03  d E =-.860212-123
  in kB      -2.16653    -0.80613    -0.95616    -0.22241    -0.06673     0.01525
  largest force 11.1 meV/Å
point 4
DAV:   8    -0.668367070074E+03   -0.11717E-05   -0.13058E-05  4470   0.296E-02
   1 F= -.66836707E+03 E0= -.66836707E+03  d E =-.172798-117
  in kB      -2.33208    -0.86034    -0.97787    -0.25472    -0.04585     0.05943
  largest force 14.7 meV/Å
point 5
DAV:  14    -0.668366110109E+03   -0.13029E-06   -0.93865E-07  2640   0.847E-03
   1 F= -.66836611E+03 E0= -.66836611E+03  d E =-.103411-112
  in kB      -2.73153    -1.09693    -1.17123    -0.27848    -0.01110     0.14143
  largest force 26.4 meV/Å
point 6
DAV:  14    -0.668367126004E+03    0.93045E-07   -0.14927E-06  2640   0.955E-03
   1 F= -.66836713E+03 E0= -.66836713E+03  d E =-.827820-113
  in kB      -2.46501    -0.94171    -1.05992    -0.23236    -0.04582     0.06719
  largest force 8.6 meV/Å
point 7
DAV:  14    -0.668366914512E+03    0.60754E-07   -0.61411E-07  2430   0.730E-03
   1 F= -.66836691E+03 E0= -.66836691E+03  d E =-.166574-111
  in kB      -2.51206    -1.02653    -1.11173    -0.20899    -0.04603     0.06373
  largest force 15.7 meV/Å
point 8
DAV:  14    -0.668367148704E+03    0.35376E-07   -0.47743E-07  2385   0.531E-03
   1 F= -.66836715E+03 E0= -.66836715E+03  d E =-.111569-110
  in kB      -2.43233    -0.95561    -1.05780    -0.22610    -0.04905     0.06406
  largest force 2.3 meV/Å
point 9
DAV:  14    -0.668367152061E+03   -0.19246E-06   -0.56976E-07  2280   0.426E-03
   1 F= -.66836715E+03 E0= -.66836715E+03  d E =-.879643-110
  in kB      -2.40488    -0.96389    -1.04891    -0.22141    -0.05229     0.06865
  largest force 5.4 meV/Å
point 10
DAV:  14    -0.668367152403E+03   -0.38926E-08   -0.20746E-08  2280   0.148E-03
   1 F= -.66836715E+03 E0= -.66836715E+03  d E =-.190952-109
  in kB      -2.40732    -0.96721    -1.05162    -0.22147    -0.05205     0.06898
  largest force 5.0 meV/Å
```

The last point's cell, positions and forces are:

```
  volume of cell :     1268.27
      direct lattice vectors                 reciprocal lattice vectors
     9.598151300  0.000000000  0.000000000     0.104186730 -0.000763783 -0.024201182
     0.071468600  9.748942800 -0.000000000     0.000000000  0.102575225 -0.015193125
     3.163111600  2.007564800 13.553920900    -0.000000000  0.000000000  0.073779389

 POSITION                                       TOTAL-FORCE (eV/Angst)
 -----------------------------------------------------------------------------------
      9.29592      7.89424     10.04491         0.000404      0.000152     -0.001538
      3.80624      7.78732      6.13275        -0.000126     -0.000059      0.000472
      3.69806      8.33570      9.84141        -0.000283     -0.000060     -0.000585
     11.86011      3.17301     10.46253        -0.000435      0.000120     -0.000463
      8.19986      5.70219      0.56393         0.000822     -0.000226     -0.001001
      5.61440      7.83756      2.41858        -0.000380     -0.000076      0.000165
      6.84282      8.68374     12.81129         0.000054      0.000591     -0.000177
      9.77435     11.03609     12.59742         0.000083      0.000099     -0.000583
      4.71835      5.06973     12.34147        -0.000840      0.000178     -0.000535
      8.19972      4.45283     11.23903        -0.000105     -0.000159     -0.000798
      4.71380      3.14407      1.97021        -0.000506      0.000324      0.000520
      3.27570      0.26757      0.42633         0.000061      0.000425     -0.000132
      1.92815      3.75547      5.05084         0.000334     -0.000192      0.000289
      8.34880      4.07151      7.11140        -0.000210     -0.000337     -0.000189
      8.29339      3.71925      3.42523         0.000048     -0.000262      0.000540
      1.85622      7.04747      2.44845        -0.000040     -0.000427      0.000204
      6.02783      1.13091      4.67267         0.000348     -0.000481      0.001224
      9.47878      0.50275      2.04082         0.000677      0.000141      0.000080
      9.55371     10.59071      5.84694        -0.000117     -0.000464      0.000687
      7.95472      7.33598      5.40224        -0.000352     -0.000199      0.000863
      6.68734      9.25300      7.93495         0.000332      0.000453      0.000113
      5.74370      1.88343     10.51382         0.000247      0.000250     -0.000658
      3.48227      1.47771      7.50511        -0.000440     -0.000339      0.000626
      4.88132      4.78951      8.35150        -0.000181     -0.000046     -0.000210
      6.40490      6.77413     10.17434        -0.000148     -0.000286      0.000066
      4.93748      8.34147      0.29170         0.000042     -0.000652      0.000516
      9.33495      3.18094      5.31924         0.001777     -0.004568      0.001093
      4.10478      2.90420      9.23225        -0.001112      0.000260     -0.000426
      7.48089      9.57486      5.74499        -0.000421      0.001166      0.000246
      6.33699      3.56952     12.05071         0.000067     -0.000062     -0.001437
      4.35796      9.10222      7.84961        -0.000202     -0.000022     -0.000156
      9.13334      1.54122      9.28031        -0.001175      0.000230      0.000215
      7.54363      2.43352      0.04992         0.000100      0.000073     -0.000479
      3.56944     10.24624     12.81265        -0.000788     -0.000710     -0.000448
      2.88816     10.18782      3.90663         0.000129     -0.000355      0.000588
     11.18870      5.88360      8.05866         0.000344      0.000709      0.000112
      5.42122      4.77976      4.95824         0.000205     -0.000539      0.000727
     10.30346      7.76565     12.09410        -0.000651     -0.000392      0.003584
      7.66029      8.98505      2.34459         0.002403      0.002180      0.000017
      4.26373      4.88312      0.58547        -0.000717      0.003827     -0.002805
      9.63693      7.22149      3.82430         0.000798     -0.000360     -0.000347
      1.33264      4.10719      1.89646        -0.000046      0.000094      0.000020
 -----------------------------------------------------------------------------------
    total drift:                               -0.009976      0.012116      0.001362
```

Strain 1 reversed is ε₁ = −1%.

```
point 1
DAV:  12    -0.668352147506E+03   -0.63250E-07   -0.12769E-05  4620   0.155E-02
   1 F= -.66835215E+03 E0= -.66835215E+03  d E =-.595212E-31
  in kB       6.18643     2.06360     2.39421     0.41019    -0.06666    -0.61968
  largest force 176.8 meV/Å
point 2
DAV:  12    -0.668366162308E+03    0.79900E-06   -0.15453E-06  3120   0.147E-02
   1 F= -.66836616E+03 E0= -.66836616E+03  d E =-.237629E-27
  in kB       2.00630     0.62437     0.65410     0.11167     0.30506     0.03198
  largest force 17.1 meV/Å
point 3
DAV:  11    -0.668366453049E+03    0.19346E-05   -0.19520E-06  2640   0.109E-02
   1 F= -.66836645E+03 E0= -.66836645E+03  d E =-.812769E-23
  in kB       2.17993     0.73827     0.91851     0.16412     0.24680     0.07790
  largest force 13.8 meV/Å
point 4
DAV:   8    -0.668366599962E+03   -0.27227E-06   -0.45900E-06  3870   0.150E-02
   1 F= -.66836660E+03 E0= -.66836660E+03  d E =-.168937E-19
  in kB       2.21940     0.75633     0.88713     0.15108     0.25813     0.06285
  largest force 3.6 meV/Å
point 5
DAV:  14    -0.668366444369E+03    0.29714E-06   -0.63331E-07  2565   0.611E-03
   1 F= -.66836644E+03 E0= -.66836644E+03  d E =-.149086E-14
  in kB       2.17695     0.70529     0.74895     0.13015     0.28560     0.04791
  largest force 8.0 meV/Å
point 6
DAV:  14    -0.668366612674E+03   -0.30838E-06   -0.42880E-07  2355   0.494E-03
   1 F= -.66836661E+03 E0= -.66836661E+03  d E =-.204834E-13
  in kB       2.15974     0.68797     0.79768     0.14461     0.26334     0.05956
  largest force 2.1 meV/Å
point 7
DAV:  14    -0.668366613145E+03    0.11714E-08   -0.12907E-08  2280   0.113E-03
   1 F= -.66836661E+03 E0= -.66836661E+03  d E =-.494677E-13
  in kB       2.15883     0.68671     0.79600     0.14387     0.26311     0.05968
  largest force 1.5 meV/Å
```

The last point's cell, positions and forces are:

```
  volume of cell :     1243.15
      direct lattice vectors                 reciprocal lattice vectors
     9.408088900  0.000000000  0.000000000     0.106291513 -0.000763784 -0.024201183
     0.070053400  9.748942800  0.000000000     0.000000000  0.102575225 -0.015193125
     3.100475800  2.007564800 13.553920900    -0.000000000 -0.000000000  0.073779389

 POSITION                                       TOTAL-FORCE (eV/Angst)
 -----------------------------------------------------------------------------------
      9.10974      7.89903     10.08397         0.000136      0.000596      0.000031
      3.68261      7.79501      6.13085         0.000418     -0.000310     -0.000354
      3.55520      8.35018      9.84210        -0.000022     -0.000160      0.000115
     11.62339      3.20645     10.47179        -0.000846      0.000092     -0.000152
      8.02377      5.71720      0.62882        -0.000082     -0.000659      0.000065
      5.45883      7.83207      2.43625         0.000146     -0.000175     -0.000130
      6.68161      8.69604     12.79062         0.000307     -0.000455      0.000211
      9.57507     11.05718     12.59623         0.000248     -0.000015     -0.000941
      4.61859      5.09631     12.33571        -0.000876      0.000358     -0.000168
      8.07640      4.47173     11.19592        -0.000355     -0.000403      0.000337
      4.66388      3.15798      1.93807         0.000265     -0.000271      0.000524
      3.19209      0.30170      0.42117         0.000171      0.000315     -0.000033
      1.91806      3.75955      5.05489         0.000700     -0.000261     -0.000020
      8.13495      3.99996      7.10098         0.000031      0.000039      0.000054
      8.12657      3.68631      3.41951        -0.000151      0.000024      0.000016
      1.86487      7.04360      2.43767         0.000800     -0.000343      0.000436
      5.92902      1.14681      4.70187        -0.000075      0.000711     -0.000399
      9.30945      0.50035      2.04645         0.000921      0.000937      0.000187
      9.41850     10.55074      5.85406         0.000415      0.000608      0.000287
      7.81148      7.30493      5.43304        -0.001155      0.000082     -0.000588
      6.55477      9.23506      7.94895         0.000252     -0.000066     -0.000059
      5.65553      1.88675     10.50678         0.000284     -0.000310     -0.000055
      3.37418      1.48636      7.50910        -0.000071     -0.000058     -0.000200
      4.78192      4.80567      8.32721         0.000142     -0.000504      0.000025
      6.24464      6.78440     10.17483         0.000251     -0.000344     -0.000016
      4.81795      8.34539      0.30050        -0.000548     -0.000295      0.000437
      9.15030      3.13097      5.31644        -0.000330      0.000468     -0.000155
      4.03533      2.91420      9.21652         0.000501     -0.000069      0.000596
      7.34288      9.54425      5.75876        -0.000268      0.000037     -0.000344
      6.23081      3.58654     12.03616         0.000327      0.000323      0.000015
      4.22842      9.10475      7.85151        -0.000021     -0.000096     -0.000066
      9.00282      1.50687      9.26641        -0.000478      0.000345     -0.000231
      7.44965      2.44204      0.02455        -0.000196     -0.000083     -0.000067
      3.49152     10.24856     12.81188         0.000312     -0.000515      0.000535
      2.85749     10.19497      3.88494        -0.000076     -0.000128      0.000336
     10.90263      5.87148      8.04834         0.000048      0.000300     -0.000269
      5.29251      4.80749      4.93259         0.000072     -0.000708      0.000437
     10.07677      7.76878     12.15286        -0.000701      0.000066      0.000382
      7.49706      8.98298      2.36328        -0.000595     -0.000554      0.000192
      4.21851      4.89534      0.54494         0.000380      0.001069     -0.000915
      9.47270      7.20346      3.83418        -0.000176      0.000486     -0.000078
      1.33340      4.10431      1.89734        -0.000103     -0.000076      0.000022
 -----------------------------------------------------------------------------------
    total drift:                                0.020752      0.007377     -0.001095
```

Strain 2 is ε₂ = 1%.

```
point 1
DAV:  13    -0.668356401742E+03    0.43032E-06   -0.18172E-06  3000   0.975E-03
   1 F= -.66835640E+03 E0= -.66835640E+03  d E =-.810161E-24
  in kB      -2.45455    -5.04336    -2.37924    -0.03192     0.54395    -0.10758
  largest force 170.2 meV/Å
point 2
DAV:  11    -0.668369457391E+03    0.13415E-05   -0.16114E-06  3000   0.127E-02
   1 F= -.66836946E+03 E0= -.66836946E+03  d E =-.114003E-17
  in kB      -1.09430    -1.93701    -1.23815    -0.21722     0.13043    -0.00271
  largest force 10.5 meV/Å
point 3
DAV:   9    -0.668369585993E+03    0.84453E-06   -0.27387E-06  3030   0.290E-02
   1 F= -.66836959E+03 E0= -.66836959E+03  d E =-.289716E-14
  in kB      -1.05855    -1.89052    -1.20884    -0.23194     0.11953     0.03231
  largest force 22.1 meV/Å
point 4
DAV:  14    -0.668348713918E+03    0.77831E-07   -0.75320E-06  4425   0.163E-02
   1 F= -.66834871E+03 E0= -.66834871E+03  d E =-.173449-118
  in kB      -1.21442    -2.04029    -1.36116    -0.43995    -0.02272     0.39807
  largest force 108.3 meV/Å
point 5
DAV:  14    -0.668368976368E+03   -0.16724E-06   -0.18420E-06  3180   0.126E-02
   1 F= -.66836898E+03 E0= -.66836898E+03  d E =-.140366-123
  in kB      -1.11934    -1.96861    -1.29699    -0.26134     0.08677     0.09810
  largest force 21.5 meV/Å
point 6
DAV:  14    -0.668369512856E+03    0.48688E-06   -0.11756E-06  2625   0.957E-03
   1 F= -.66836951E+03 E0= -.66836951E+03  d E =-.355846-120
  in kB      -1.10467    -1.97597    -1.25385    -0.24206     0.11864     0.05310
  largest force 7.7 meV/Å
point 7
DAV:  14    -0.668369524066E+03   -0.37158E-07   -0.63372E-07  2280   0.630E-03
   1 F= -.66836952E+03 E0= -.66836952E+03  d E =-.286931-118
  in kB      -1.09289    -1.97623    -1.25575    -0.24167     0.10422     0.05213
  largest force 8.1 meV/Å
point 8
DAV:  14    -0.668369558911E+03   -0.84692E-08   -0.22379E-07  2280   0.393E-03
   1 F= -.66836956E+03 E0= -.66836956E+03  d E =-.321102-116
  in kB      -1.12938    -2.00687    -1.28933    -0.24392     0.11150     0.04605
  largest force 4.9 meV/Å
point 9
DAV:  14    -0.668369597960E+03   -0.14508E-07   -0.14319E-07  2280   0.199E-03
   1 F= -.66836960E+03 E0= -.66836960E+03  d E =-.711868-116
  in kB      -1.13048    -2.01463    -1.28156    -0.23776     0.11139     0.04141
  largest force 2.1 meV/Å
point 10
DAV:  14    -0.668369598358E+03   -0.21028E-08   -0.67604E-09  2280   0.662E-04
   1 F= -.66836960E+03 E0= -.66836960E+03  d E =-.108003-115
  in kB      -1.13655    -2.02156    -1.28876    -0.23744     0.11153     0.04117
  largest force 2.0 meV/Å
```

The last point's cell, positions and forces are:

```
  volume of cell :     1268.27
      direct lattice vectors                 reciprocal lattice vectors
     9.503120100 -0.000000000  0.000000000     0.105228598 -0.000756221 -0.024201183
     0.070761000  9.846432200 -0.000000000     0.000000000  0.101559629 -0.015193124
     3.131793700  2.027640400 13.553920900    -0.000000000  0.000000000  0.073779389

 POSITION                                       TOTAL-FORCE (eV/Angst)
 -----------------------------------------------------------------------------------
      9.19908      7.97803     10.06574        -0.000209     -0.000027     -0.000066
      3.75348      7.87600      6.14537        -0.000108      0.000130     -0.000888
      3.64299      8.41361      9.85111         0.000216     -0.000036     -0.000161
     11.73297      3.22279     10.46203        -0.000118     -0.000222     -0.000074
      8.09792      5.75684      0.60203         0.000359      0.000230      0.000308
      5.53202      7.92575      2.42565        -0.000079      0.000160      0.000011
      6.76389      8.80124     12.79362         0.000171     -0.000510      0.000940
      9.67704     11.16045     12.60077         0.000119      0.000115      0.000051
      4.67459      5.11931     12.34741         0.000293      0.000032     -0.000076
      8.13598      4.49238     11.21458        -0.000272      0.000115      0.000155
      4.68422      3.21729      1.91932        -0.000421      0.000868     -0.000115
      3.23785      0.28803      0.42631        -0.000048      0.000161      0.000382
      1.93850      3.76704      5.04910         0.000478     -0.000657     -0.000340
      8.26493      4.07301      7.10002        -0.000169     -0.000345     -0.000064
      8.22179      3.71481      3.41886        -0.000395      0.000010      0.000082
      1.85354      7.12480      2.44932         0.000084     -0.000177      0.000217
      5.97585      1.14989      4.68374        -0.000769      0.000201     -0.000481
      9.38837      0.49630      2.03705        -0.000484     -0.000572      0.000177
      9.48000     10.68198      5.85201        -0.000021      0.000241     -0.000221
      7.87134      7.42083      5.41577         0.000197      0.000168      0.000701
      6.62273      9.34806      7.94378         0.000409     -0.000213     -0.000572
      5.68902      1.91124     10.52060         0.000391      0.000110      0.000196
      3.41905      1.47514      7.52719         0.000493     -0.000304     -0.000762
      4.83218      4.81326      8.33378         0.000359     -0.000212     -0.000005
      6.32714      6.82170     10.17185        -0.001008      0.001176      0.000472
      4.87361      8.43637      0.29364        -0.000054     -0.000059     -0.000438
      9.25520      3.17101      5.31585         0.001778      0.000645      0.000530
      4.06261      2.92883      9.22421         0.000671     -0.000746     -0.001482
      7.40678      9.66471      5.75076        -0.001324      0.001391      0.000098
      6.28392      3.60776     12.04776        -0.000157     -0.000380     -0.000389
      4.29456      9.19671      7.86235        -0.000776      0.000132     -0.000140
      9.05748      1.53866      9.27776        -0.000426     -0.000004     -0.000161
      7.50650      2.46315      0.03140        -0.000429      0.000033      0.000394
      3.52272     10.33367     12.81891         0.000012      0.000110      0.000177
      2.86887     10.28271      3.90252         0.000248      0.000084     -0.000174
     11.05523      5.93691      8.06139        -0.000278      0.000211     -0.000447
      5.37244      4.84643      4.93267        -0.000404     -0.000585     -0.000200
     10.17505      7.84183     12.13040         0.000347     -0.000478      0.000261
      7.57235      9.07848      2.35022         0.001132     -0.000233      0.000156
      4.24892      4.97069      0.54307        -0.000144     -0.000505      0.001370
      9.54481      7.30382      3.82976         0.000492     -0.000092      0.000569
      1.34299      4.17647      1.89841        -0.000155      0.000035      0.000010
 -----------------------------------------------------------------------------------
    total drift:                               -0.000909     -0.000333      0.004724
```

Strain 2 reversed is ε₂ = −1%.

```
point 1
DAV:  12    -0.668355549586E+03    0.82237E-06   -0.36176E-06  3240   0.135E-02
   1 F= -.66835555E+03 E0= -.66835555E+03  d E =-.295891E-40
  in kB       1.84028     5.07042     2.08237    -0.14722    -0.37839     0.30839
  largest force 181.4 meV/Å
point 2
DAV:  13    -0.668366505454E+03    0.51391E-06   -0.11539E-06  2895   0.165E-02
   1 F= -.66836651E+03 E0= -.66836651E+03  d E =-.518304E-20
  in kB       0.28381     1.74071     0.76734     0.10647     0.04091     0.17012
  largest force 24.2 meV/Å
point 3
DAV:  11    -0.668366534630E+03   -0.72864E-06   -0.95621E-06  4335   0.167E-02
   1 F= -.66836653E+03 E0= -.66836653E+03  d E =-.999830E-16
  in kB       0.47340     1.79243     0.95812     0.13917     0.05955     0.15543
  largest force 13.2 meV/Å
point 4
DAV:  11    -0.668366681079E+03   -0.80196E-07   -0.24166E-06  2910   0.788E-03
   1 F= -.66836668E+03 E0= -.66836668E+03  d E =-.329322E-14
  in kB       0.49110     1.85855     0.97836     0.14063     0.06300     0.15020
  largest force 8.0 meV/Å
point 5
DAV:  14    -0.668366727386E+03    0.40165E-06   -0.47472E-07  2385   0.886E-03
   1 F= -.66836673E+03 E0= -.66836673E+03  d E =-.293304E-13
  in kB       0.50335     1.98450     0.95966     0.12394     0.05593     0.16103
  largest force 7.2 meV/Å
point 6
DAV:  14    -0.668366754394E+03   -0.22553E-06   -0.70911E-07  2280   0.672E-03
   1 F= -.66836675E+03 E0= -.66836675E+03  d E =-.207321E-12
  in kB       0.47949     1.91548     0.93759     0.12424     0.06118     0.15960
  largest force 3.7 meV/Å
point 7
DAV:  14    -0.668366734284E+03   -0.78420E-07   -0.40485E-07  2280   0.332E-03
   1 F= -.66836673E+03 E0= -.66836673E+03  d E =-.100386E-11
  in kB       0.47190     1.91134     0.94242     0.13314     0.05891     0.15895
  largest force 3.6 meV/Å
point 8
DAV:  14    -0.668366743413E+03   -0.11893E-06   -0.31358E-07  2280   0.352E-03
   1 F= -.66836674E+03 E0= -.66836674E+03  d E =-.332030E-11
  in kB       0.45556     1.88991     0.92768     0.13172     0.05712     0.16304
  largest force 2.8 meV/Å
point 9
DAV:  14    -0.668366752732E+03   -0.12459E-06   -0.56420E-07  2280   0.604E-03
   1 F= -.66836675E+03 E0= -.66836675E+03  d E =-.749232E-11
  in kB       0.50116     1.93227     0.95506     0.12538     0.06679     0.15966
  largest force 5.2 meV/Å
point 10
DAV:  14    -0.668366752743E+03    0.26193E-09   -0.64974E-09  2280   0.729E-04
   1 F= -.66836675E+03 E0= -.66836675E+03  d E =-.659411-125
  in kB       0.48229     1.91313     0.93581     0.12550     0.06672     0.15977
  largest force 1.1 meV/Å
```

The last point's cell, positions and forces are:

```
  volume of cell :     1243.15
      direct lattice vectors                 reciprocal lattice vectors
     9.503120100  0.000000000 -0.000000000     0.105228598 -0.000771498 -0.024201183
     0.070761000  9.651453400 -0.000000000    -0.000000000  0.103611338 -0.015193125
     3.131793700  1.987489200 13.553920900     0.000000000  0.000000000  0.073779389

 POSITION                                       TOTAL-FORCE (eV/Angst)
 -----------------------------------------------------------------------------------
      9.20721      7.81510     10.07244         0.000329     -0.000338      0.000166
      3.73657      7.70507      6.12031        -0.000172     -0.000056     -0.000194
      3.60749      8.26999      9.83478         0.000167     -0.000226      0.000123
     11.74598      3.15902     10.46875        -0.000001      0.000289      0.000269
      8.11543      5.66745      0.60663        -0.000346      0.000083      0.000444
      5.53408      7.75116      2.43141        -0.000578     -0.000095      0.000326
      6.74995      8.59245     12.79464         0.000071      0.000036     -0.000400
      9.66570     10.93715     12.60022        -0.000318      0.000285     -0.000098
      4.66073      5.05317     12.32628        -0.000220      0.000537     -0.000016
      8.14331      4.43479     11.22309        -0.000049      0.000168     -0.000156
      4.70917      3.10031      1.96696         0.000052     -0.000391      0.000250
      3.22260      0.28853      0.42444        -0.000357      0.000112      0.000431
      1.91385      3.73836      5.05548         0.000158      0.000063     -0.000310
      8.22369      3.98928      7.10736        -0.000047     -0.000065      0.000154
      8.20917      3.67728      3.42605        -0.000290     -0.000263      0.000018
      1.87344      6.96799      2.43961         0.000435      0.000062     -0.000514
      5.98489      1.12772      4.69107        -0.000166      0.000308      0.000276
      9.40264      0.50107      2.05348         0.000171     -0.000288     -0.000052
      9.49699     10.44413      5.85557         0.000592     -0.000624      0.000262
      7.89234      7.21533      5.41498         0.000044     -0.000317     -0.001017
      6.61566      9.14158      7.93968         0.000165     -0.000636     -0.000314
      5.70759      1.86456     10.50468        -0.000169     -0.000157      0.000405
      3.43119      1.48744      7.48936        -0.000239      0.000116     -0.000107
      4.83009      4.77785      8.33953         0.000491      0.000445     -0.000218
      6.32288      6.73411     10.17082         0.000256      0.000146     -0.000249
      4.87033      8.25239      0.30104         0.000670      0.000224     -0.000121
      9.23708      3.11897      5.32063         0.000134     -0.000179      0.000032
      4.07566      2.88831      9.22504        -0.000529      0.000491      0.000237
      7.41584      9.44782      5.75258        -0.000098      0.000504     -0.000635
      6.28620      3.55651     12.04358         0.000022     -0.000212      0.000575
      4.28588      9.01081      7.84181         0.000394     -0.000063      0.000026
      9.07121      1.51009      9.27533         0.000058     -0.000000     -0.000231
      7.50567      2.41413      0.03598         0.000016     -0.000133      0.000254
      3.53098     10.15922     12.80600         0.000120      0.000066     -0.000051
      2.88081     10.09825      3.89146        -0.000012      0.000123     -0.000039
     11.03395      5.81959      8.04297         0.000007     -0.000120     -0.000069
      5.34626      4.73424      4.95278         0.000079      0.000183      0.000021
     10.19370      7.69591     12.13279         0.000065      0.000158     -0.000067
      7.58235      8.89102      2.35841        -0.000319      0.000512      0.000695
      4.24196      4.82215      0.56580        -0.000326     -0.000664      0.000647
      9.56635      7.12100      3.82691        -0.000453      0.000045     -0.000630
      1.33360      4.03820      1.89730         0.000196     -0.000130     -0.000123
 -----------------------------------------------------------------------------------
    total drift:                                0.002139     -0.018935      0.005783
```

Strain 3 is ε₃ = 1%.

```
point 1
DAV:  12    -0.668351506102E+03    0.11214E-05   -0.32595E-06  3240   0.148E-02
   1 F= -.66835151E+03 E0= -.66835151E+03  d E =-.477024E-26
  in kB      -2.83419    -2.35309    -6.23381     0.10576     0.45798    -0.11966
  largest force 214.8 meV/Å
point 2
DAV:  11    -0.668368655388E+03   -0.86395E-06   -0.12518E-05  5040   0.233E-02
   1 F= -.66836866E+03 E0= -.66836866E+03  d E =-.772905E-19
  in kB      -1.25877    -1.21451    -1.98469     0.02208    -0.03544     0.11311
  largest force 14.0 meV/Å
point 3
DAV:   9    -0.668368491680E+03    0.20722E-07   -0.20076E-05  5745   0.487E-02
   1 F= -.66836849E+03 E0= -.66836849E+03  d E =-.817668E-15
  in kB      -1.05041    -1.06851    -1.63885    -0.00235    -0.05909     0.13666
  largest force 24.6 meV/Å
point 4
DAV:  11    -0.668368768393E+03   -0.84216E-06   -0.93601E-06  4440   0.168E-02
   1 F= -.66836877E+03 E0= -.66836877E+03  d E =-.746712E-12
  in kB      -1.16530    -1.12683    -1.92890     0.02008    -0.02913     0.11063
  largest force 11.5 meV/Å
point 5
DAV:  14    -0.668368266963E+03   -0.41393E-07   -0.73987E-07  2595   0.860E-03
   1 F= -.66836827E+03 E0= -.66836827E+03  d E =-.799300-121
  in kB      -1.29621    -1.11439    -2.44995     0.05673     0.07178     0.05858
  largest force 45.5 meV/Å
point 6
DAV:  14    -0.668368812906E+03   -0.36811E-06   -0.47045E-07  2520   0.647E-03
   1 F= -.66836881E+03 E0= -.66836881E+03  d E =-.107327-118
  in kB      -1.20925    -1.15861    -2.04758     0.02406    -0.01428     0.10263
  largest force 2.9 meV/Å
point 7
DAV:  14    -0.668368854145E+03   -0.85631E-07   -0.65872E-07  2280   0.655E-03
   1 F= -.66836885E+03 E0= -.66836885E+03  d E =-.465797-116
  in kB      -1.21489    -1.17027    -2.10085     0.01922    -0.00433     0.10321
  largest force 2.8 meV/Å
point 8
DAV:  14    -0.668368857385E+03    0.99899E-08   -0.15511E-07  2280   0.300E-03
   1 F= -.66836886E+03 E0= -.66836886E+03  d E =-.212093-115
  in kB      -1.22253    -1.16956    -2.08045     0.02185    -0.00450     0.09946
  largest force 4.0 meV/Å
point 9
DAV:  14    -0.668368875278E+03   -0.58571E-07   -0.24690E-07  2280   0.383E-03
   1 F= -.66836888E+03 E0= -.66836888E+03  d E =-.219131-114
  in kB      -1.22625    -1.17439    -2.07470     0.02267    -0.00551     0.09883
  largest force 2.7 meV/Å
point 10
DAV:  14    -0.668368875356E+03   -0.11714E-08   -0.61365E-09  2280   0.569E-04
   1 F= -.66836888E+03 E0= -.66836888E+03  d E =-.871878-114
  in kB      -1.23232    -1.18056    -2.08062     0.02259    -0.00569     0.09882
  largest force 1.8 meV/Å
```

The last point's cell, positions and forces are:

```
  volume of cell :     1268.27
      direct lattice vectors                 reciprocal lattice vectors
     9.503120100  0.000000000 -0.000000000     0.105228598 -0.000763783 -0.023961567
     0.070761000  9.748942800  0.000000000    -0.000000000  0.102575225 -0.015042698
     3.131793700  2.007564800 13.689460100     0.000000000 -0.000000000  0.073048900

 POSITION                                       TOTAL-FORCE (eV/Angst)
 -----------------------------------------------------------------------------------
      9.21084      7.89687     10.18579        -0.000401      0.000510     -0.000853
      3.74214      7.80193      6.21056        -0.000369     -0.000494      0.000189
      3.63290      8.36842      9.92453        -0.000419     -0.000251      0.000460
     11.74217      3.19215     10.56424        -0.000162     -0.000305      0.000468
      8.10604      5.70136      0.59063         0.000787      0.000117     -0.000101
      5.53783      7.84945      2.42289         0.000797     -0.000669      0.000116
      6.76059      8.67749     12.95768         0.000156      0.000203     -0.000826
      9.66437     11.04183     12.70194         0.000511      0.000233     -0.000094
      4.66537      5.08127     12.47302        -0.000045     -0.000236     -0.000022
      8.13039      4.46267     11.33283         0.000463      0.000471     -0.000568
      4.69365      3.15916      2.00064        -0.000389      0.000015      0.000215
      3.23731      0.29203      0.41638         0.000962     -0.000193      0.000322
      1.93081      3.74435      5.08333        -0.000062      0.000170      0.000190
      8.26477      4.03053      7.15631        -0.000390      0.000455      0.000320
      8.20947      3.69987      3.46862        -0.000539      0.000107     -0.000403
      1.83509      7.04385      2.45257         0.000800      0.000251      0.000934
      5.97771      1.12519      4.74088        -0.000164     -0.000088     -0.000334
      9.39667      0.51243      2.04816         0.000373      0.000001      0.000491
      9.49032     10.56337      5.90824        -0.000495     -0.000181     -0.000370
      7.86573      7.32306      5.43703         0.000113     -0.000343      0.001396
      6.63370      9.23492      8.00952        -0.000458     -0.000001      0.000212
      5.69455      1.88284     10.62805         0.000747      0.000016     -0.000757
      3.45476      1.50196      7.58786        -0.000114     -0.000417     -0.000632
      4.84942      4.80191      8.45054        -0.000192      0.000302      0.000111
      6.31916      6.79411     10.30780         0.000071     -0.000437     -0.000579
      4.87974      8.34851      0.28839         0.000394     -0.000459     -0.000743
      9.25126      3.14562      5.35931        -0.000369     -0.000154     -0.000521
      4.07569      2.91173      9.32735         0.000520     -0.000146      0.000344
      7.41283      9.55688      5.81792        -0.001803     -0.000169     -0.000146
      6.27854      3.57571     12.16281         0.000065      0.000138     -0.000238
      4.30007      9.11433      7.92698        -0.000188      0.000174     -0.000371
      9.06203      1.53069      9.36141         0.000323     -0.000282      0.000125
      7.48019      2.43171      0.03139         0.000056      0.000178      0.000393
      3.52461     10.24744     12.94108        -0.000008     -0.000001     -0.000240
      2.87408     10.17029      3.91983         0.000001      0.000655      0.000615
     11.05416      5.88134      8.14303        -0.000117      0.000160     -0.000344
      5.35784      4.76518      5.03481         0.000230      0.000243      0.000467
     10.19362      7.76422     12.24774         0.000245     -0.000295      0.000683
      7.57875      8.99799      2.35475        -0.000478      0.000829      0.000337
      4.23414      4.88655      0.60265         0.000161      0.000225      0.000295
      9.53366      7.21776      3.84390        -0.000325     -0.000159     -0.000684
      1.32351      4.09477      1.92093        -0.000288     -0.000170      0.000139
 -----------------------------------------------------------------------------------
    total drift:                                0.000456     -0.025795     -0.015536
```

Strain 3 reversed is ε₃ = −1%.

```
point 1
DAV:  13    -0.668351101067E+03    0.51242E-06   -0.18256E-06  2985   0.156E-02
   1 F= -.66835110E+03 E0= -.66835110E+03  d E =-.360889E-34
  in kB       2.25031     2.14333     6.26883    -0.27771    -0.27058     0.33819
  largest force 235.2 meV/Å
point 2
DAV:  16    -0.668366284424E+03   -0.14122E-05   -0.15068E-06  2640   0.132E-02
   1 F= -.66836628E+03 E0= -.66836628E+03  d E =-.364360E-21
  in kB       0.48748     0.87650     1.82082    -0.18272     0.24533     0.05514
  largest force 24.0 meV/Å
point 3
DAV:  11    -0.668366438865E+03    0.83198E-06   -0.10380E-05  4170   0.166E-02
   1 F= -.66836644E+03 E0= -.66836644E+03  d E =-.214966E-20
  in kB       0.77648     1.10886     2.11690    -0.14615     0.20129     0.07003
  largest force 11.9 meV/Å
point 4
DAV:   8    -0.668366448394E+03    0.35172E-07   -0.30546E-06  3360   0.162E-02
   1 F= -.66836645E+03 E0= -.66836645E+03  d E =-.360255E-20
  in kB       0.84632     1.20421     2.22684    -0.15533     0.17400     0.08223
  largest force 7.5 meV/Å
point 5
DAV:  14    -0.668366635294E+03   -0.86482E-07   -0.72848E-07  2355   0.584E-03
   1 F= -.66836664E+03 E0= -.66836664E+03  d E =-.142010E-18
  in kB       0.66898     1.03481     2.03431    -0.16569     0.18354     0.07294
  largest force 8.3 meV/Å
point 6
DAV:  14    -0.668366653404E+03   -0.10178E-06   -0.32653E-07  2280   0.414E-03
   1 F= -.66836665E+03 E0= -.66836665E+03  d E =-.142625E-17
  in kB       0.67466     1.04236     2.00417    -0.15468     0.20029     0.07317
  largest force 3.3 meV/Å
point 7
DAV:  14    -0.668366664892E+03   -0.27838E-07   -0.21910E-07  2280   0.306E-03
   1 F= -.66836666E+03 E0= -.66836666E+03  d E =-.380899E-16
  in kB       0.65809     1.02493     1.97176    -0.15394     0.20176     0.07088
  largest force 3.0 meV/Å
point 8
DAV:  14    -0.668366684992E+03   -0.64843E-07   -0.65219E-07  2280   0.442E-03
   1 F= -.66836668E+03 E0= -.66836668E+03  d E =-.866411E-15
  in kB       0.64829     1.02083     1.96233    -0.15519     0.20041     0.06910
  largest force 3.8 meV/Å
point 9
DAV:  14    -0.668366676468E+03   -0.15105E-07   -0.12474E-07  2280   0.188E-03
   1 F= -.66836668E+03 E0= -.66836668E+03  d E =-.690317E-13
  in kB       0.65110     1.02285     1.96017    -0.15890     0.19731     0.06830
  largest force 1.5 meV/Å
point 10
DAV:  14    -0.668366676818E+03   -0.53842E-09   -0.70315E-09  2280   0.721E-04
   1 F= -.66836668E+03 E0= -.66836668E+03  d E =-.119531E-12
  in kB       0.65802     1.02962     1.96781    -0.15897     0.19746     0.06869
  largest force 1.6 meV/Å
```

The last point's cell, positions and forces are:

```
  volume of cell :     1243.15
      direct lattice vectors                 reciprocal lattice vectors
     9.503120100  0.000000000 -0.000000000     0.105228598 -0.000763783 -0.024445639
     0.070761000  9.748942800 -0.000000000    -0.000000000  0.102575225 -0.015346591
     3.131793700  2.007564800 13.418381700     0.000000000  0.000000000  0.074524635

 POSITION                                       TOTAL-FORCE (eV/Angst)
 -----------------------------------------------------------------------------------
      9.19754      7.89760      9.95382        -0.000100     -0.000156     -0.000458
      3.75675      7.77900      6.05539        -0.000425      0.000312     -0.000232
      3.61870      8.31348      9.76188        -0.000321      0.000185     -0.000057
     11.73036      3.19645     10.36187        -0.000102     -0.000914      0.000532
      8.10272      5.72744      0.62223        -0.000169      0.000277      0.000322
      5.52795      7.83914      2.43160        -0.000090     -0.000734     -0.000006
      6.75770      8.71252     12.64142        -0.000156      0.000594     -0.000827
      9.68258     11.06020     12.49511         0.000561      0.000352      0.000187
      4.66742      5.09002     12.19881         0.000171      0.001081     -0.000247
      8.14557      4.46392     11.10185         0.000161      0.000561      0.000250
      4.69617      3.14988      1.89402         0.000182      0.000322     -0.000381
      3.22097      0.28478      0.42795        -0.000249      0.000519      0.000365
      1.92680      3.75366      5.01495        -0.000240     -0.000439      0.000254
      8.23315      4.03191      7.04538        -0.000494     -0.001414      0.000443
      8.22092      3.69092      3.37555         0.000261     -0.000206     -0.000000
      1.88659      7.04920      2.43484         0.000414      0.000061      0.000157
      5.98229      1.15518      4.64792         0.000356     -0.000647     -0.001315
      9.39646      0.49107      2.04054         0.000329     -0.000771      0.000595
      9.48796     10.55737      5.79785         0.000022     -0.000690      0.000010
      7.89240      7.30866      5.39119         0.000350     -0.000443      0.000965
      6.60895      9.24801      7.87839        -0.000595      0.000028     -0.000142
      5.69496      1.89113     10.39348        -0.000132      0.000102      0.000002
      3.39470      1.45820      7.43047         0.000108      0.000095      0.000043
      4.81625      4.79097      8.22598        -0.000694      0.000171     -0.000163
      6.33103      6.76547     10.04106        -0.000064      0.000143     -0.000166
      4.86805      8.34818      0.30050         0.000386     -0.000047     -0.000131
      9.24635      3.13864      5.27100        -0.000081      0.000211      0.000078
      4.05569      2.90893      9.11916         0.000306      0.000338     -0.000320
      7.40998      9.55003      5.68853         0.000398      0.000299      0.001399
      6.28686      3.58621     11.92014        -0.000035     -0.000267      0.000015
      4.28521      9.09286      7.77911         0.000388      0.000470      0.000145
      9.06173      1.51965      9.19024        -0.000100     -0.000119     -0.000001
      7.52750      2.45003      0.03472        -0.000062      0.000017      0.000190
      3.52953     10.24512     12.68568         0.000006     -0.000266     -0.000185
      2.87994     10.20595      3.87033        -0.000171     -0.000010      0.000070
     11.03698      5.88129      7.95682        -0.000220     -0.000110     -0.000261
      5.36314      4.80772      4.85617         0.000014      0.000049     -0.000120
     10.17500      7.77673     12.01766         0.000154      0.000187      0.000215
      7.57689      8.98042      2.35457        -0.000251      0.000055     -0.000261
      4.25623      4.90183      0.51848        -0.000136      0.000609     -0.000290
      9.57275      7.20553      3.81155         0.000257      0.000103     -0.000539
      1.35178      4.11845      1.87352         0.000066      0.000094     -0.000138
 -----------------------------------------------------------------------------------
    total drift:                                0.008620      0.005588     -0.002329
```

Strain 4 is ε₄ = 1.5%.

```
point 1
DAV:  12    -0.668360838878E+03    0.15801E-05   -0.30909E-06  3105   0.135E-02
   1 F= -.66836084E+03 E0= -.66836084E+03  d E =-.241875E-30
  in kB      -0.11866     0.59390     0.37954    -0.43915    -2.67406     0.39286
  largest force 219.4 meV/Å
point 2
DAV:  13    -0.668371686124E+03    0.69515E-06   -0.37235E-06  3285   0.164E-02
   1 F= -.66837169E+03 E0= -.66837169E+03  d E =-.862590E-18
  in kB      -0.71215    -0.05821    -0.45304    -0.19955    -0.65904     0.22413
  largest force 19.0 meV/Å
point 3
DAV:  11    -0.668372078572E+03    0.15310E-05   -0.40002E-06  3300   0.141E-02
   1 F= -.66837208E+03 E0= -.66837208E+03  d E =-.245190E-14
  in kB      -0.49693    -0.04489    -0.22487    -0.15721    -0.64851     0.27720
  largest force 18.4 meV/Å
point 4
DAV:  10    -0.668372180178E+03   -0.78040E-06   -0.45317E-06  3150   0.166E-02
   1 F= -.66837218E+03 E0= -.66837218E+03  d E =-.897403E-13
  in kB      -0.54588    -0.09508    -0.24193    -0.13489    -0.70649     0.29373
  largest force 7.9 meV/Å
point 5
DAV:  14    -0.668372296373E+03   -0.48615E-06   -0.12517E-06  2415   0.798E-03
   1 F= -.66837230E+03 E0= -.66837230E+03  d E =-.695015E-11
  in kB      -0.58515    -0.06444    -0.27713    -0.14353    -0.72091     0.26109
  largest force 10.1 meV/Å
point 6
DAV:  14    -0.668372246490E+03    0.63068E-07   -0.38255E-07  2280   0.497E-03
   1 F= -.66837225E+03 E0= -.66837225E+03  d E =-.585035-121
  in kB      -0.60922    -0.05369    -0.31382    -0.16574    -0.69504     0.25566
  largest force 8.6 meV/Å
point 7
DAV:  14    -0.668372332423E+03   -0.26434E-07   -0.30844E-07  2280   0.382E-03
   1 F= -.66837233E+03 E0= -.66837233E+03  d E =-.221568-119
  in kB      -0.60086    -0.08276    -0.30665    -0.15452    -0.68336     0.26226
  largest force 4.6 meV/Å
point 8
DAV:  14    -0.668372324335E+03   -0.10876E-06   -0.83848E-07  2280   0.751E-03
   1 F= -.66837232E+03 E0= -.66837232E+03  d E =-.427459-117
  in kB      -0.59151    -0.09248    -0.30074    -0.14902    -0.67084     0.25499
  largest force 4.6 meV/Å
point 9
DAV:  14    -0.668372333841E+03   -0.73895E-07   -0.76094E-07  2280   0.594E-03
   1 F= -.66837233E+03 E0= -.66837233E+03  d E =-.903923-116
  in kB      -0.57442    -0.05383    -0.29004    -0.16054    -0.68750     0.25345
  largest force 5.2 meV/Å
point 10
DAV:  14    -0.668372344722E+03   -0.91924E-07   -0.37806E-07  2280   0.463E-03
   1 F= -.66837234E+03 E0= -.66837234E+03  d E =-.261292-115
  in kB      -0.56310    -0.05263    -0.28041    -0.15036    -0.68620     0.25797
  largest force 3.5 meV/Å
point 11
DAV:  14    -0.668372345274E+03   -0.23210E-08   -0.10006E-08  2280   0.622E-04
   1 F= -.66837235E+03 E0= -.66837235E+03  d E =-.903608-115
  in kB      -0.58691    -0.07639    -0.30373    -0.15048    -0.68632     0.25799
  largest force 2.1 meV/Å
```

The last point's cell, positions and forces are:

```
  volume of cell :     1255.64
      direct lattice vectors                 reciprocal lattice vectors
     9.503120100  0.000000000 -0.000000000     0.105228598 -0.000582307 -0.024196815
     0.070761000  9.748942800  0.073117100    -0.000000000  0.102694950 -0.015963337
     3.131793700  2.109219200 13.568977600     0.000000000 -0.000553377  0.073783539

 POSITION                                       TOTAL-FORCE (eV/Angst)
 -----------------------------------------------------------------------------------
      9.20007      7.96329     10.11166         0.000011     -0.000210     -0.000681
      3.76559      7.86685      6.20812        -0.000410     -0.000064     -0.000077
      3.60884      8.44247      9.91248        -0.000449     -0.000217     -0.000224
     11.74605      3.26435     10.48027         0.000171     -0.000109     -0.000435
      8.10151      5.71152      0.63289        -0.000848      0.000577     -0.000057
      5.53562      7.82180      2.50061        -0.000414      0.000839      0.000023
      6.75267      8.79444     12.85631         0.000270      0.000664     -0.000124
      9.67282     11.13616     12.69037         0.000260      0.000743      0.000454
      4.66586      5.15557     12.37577        -0.000287      0.000283     -0.000260
      8.13692      4.54732     11.23427        -0.000133      0.000294     -0.000147
      4.69658      3.15117      1.97988         0.000568      0.000445      0.000180
      3.24013      0.27124      0.43292        -0.000066     -0.000038     -0.000021
      1.92365      3.80250      5.06395         0.000090     -0.000486     -0.000035
      8.24372      4.07157      7.11944         0.000606     -0.001057     -0.000404
      8.21082      3.72049      3.44177         0.000717     -0.000098      0.000029
      1.85475      7.05888      2.52329         0.000127      0.000570     -0.000416
      5.98564      1.15559      4.66700         0.000498      0.000470      0.001338
      9.38474      0.50574      2.04951         0.000180      0.000222     -0.000178
      9.49441     10.60203      5.94112        -0.000007     -0.000839     -0.000036
      7.88897      7.35460      5.51319         0.000210     -0.000354     -0.000154
      6.62203      9.32264      8.02284        -0.000311     -0.000455      0.000031
      5.70788      1.96775     10.52771         0.000225      0.000091      0.000243
      3.45283      1.58020      7.50388        -0.000336      0.000339     -0.000207
      4.83422      4.89077      8.37327         0.000525     -0.000148     -0.000337
      6.30792      6.87116     10.23169         0.000272      0.000044     -0.000364
      4.87391      8.32083      0.36824        -0.000483      0.000027     -0.000187
      9.24904      3.18345      5.33735         0.000066     -0.001792      0.000146
      4.07946      2.99090      9.24134        -0.000660     -0.000302      0.001733
      7.41575      9.59538      5.83052        -0.000362     -0.001067     -0.000497
      6.28810      3.65971     12.06581         0.000236      0.000453     -0.000088
      4.29175      9.19432      7.92352        -0.000640      0.001879     -0.000790
      9.07555      1.58811      9.29357        -0.000269     -0.000031     -0.000012
      7.49331      2.43481      0.03873        -0.000004     -0.000020      0.000112
      3.52740     10.35706     12.89861         0.000167      0.000012     -0.000148
      2.86903     10.23295      3.96291         0.000168      0.000177     -0.000044
     11.03172      5.95191      8.07276        -0.000147     -0.000078     -0.000262
      5.35744      4.82427      4.97540         0.000088      0.000250      0.000143
     10.18512      7.86047     12.17222         0.000522     -0.000002     -0.000282
      7.57332      8.98025      2.42803         0.000025     -0.000772      0.000183
      4.23803      4.88917      0.59641        -0.000529     -0.000521      0.000288
      9.55448      7.23388      3.91732         0.000389      0.000297      0.001499
      1.32284      4.13341      1.91428        -0.000035     -0.000016      0.000065
 -----------------------------------------------------------------------------------
    total drift:                               -0.005893     -0.029625      0.008117
```

Strain 4 reversed is ε₄ = −1.5%.

```
point 1
DAV:  13    -0.668358352217E+03    0.84307E-06   -0.16233E-06  3000   0.993E-03
   1 F= -.66835835E+03 E0= -.66835835E+03  d E =-.115647E-25
  in kB      -0.56857    -0.76035    -0.68528     0.26542     2.83670    -0.19528
  largest force 202.6 meV/Å
point 2
DAV:  12    -0.668369421301E+03    0.95819E-06   -0.17312E-06  3120   0.166E-02
   1 F= -.66836942E+03 E0= -.66836942E+03  d E =-.230779E-14
  in kB      -0.03179    -0.14539     0.10691     0.07445     0.82593    -0.07645
  largest force 21.6 meV/Å
point 3
DAV:  10    -0.668369538205E+03    0.36423E-06   -0.10524E-05  4440   0.192E-02
   1 F= -.66836954E+03 E0= -.66836954E+03  d E =-.922414E-13
  in kB      -0.04063    -0.06818     0.09222     0.05098     0.76887    -0.07928
  largest force 10.9 meV/Å
point 4
DAV:   8    -0.668369734997E+03   -0.20779E-06   -0.10179E-05  4725   0.210E-02
   1 F= -.66836973E+03 E0= -.66836973E+03  d E =-.225152E-11
  in kB      -0.04820    -0.10829     0.02571     0.06330     0.88174    -0.09202
  largest force 8.6 meV/Å
point 5
DAV:  14    -0.668369762248E+03   -0.19153E-06   -0.16656E-06  2310   0.718E-03
   1 F= -.66836976E+03 E0= -.66836976E+03  d E =-.943758-123
  in kB      -0.11670    -0.16349    -0.04119     0.04918     0.95822    -0.08562
  largest force 6.7 meV/Å
point 6
DAV:  14    -0.668369768740E+03    0.23167E-07   -0.52302E-07  2280   0.575E-03
   1 F= -.66836977E+03 E0= -.66836977E+03  d E =-.370289-123
  in kB      -0.08832    -0.15132    -0.01245     0.05246     0.90795    -0.08652
  largest force 5.3 meV/Å
point 7
DAV:  14    -0.668369765361E+03   -0.37864E-07   -0.42576E-07  2280   0.552E-03
   1 F= -.66836977E+03 E0= -.66836977E+03  d E =-.473105-122
  in kB      -0.11025    -0.15417    -0.03898     0.05593     0.90418    -0.08255
  largest force 7.8 meV/Å
point 8
DAV:  14    -0.668369787576E+03   -0.10784E-06   -0.37911E-07  2280   0.370E-03
   1 F= -.66836979E+03 E0= -.66836979E+03  d E =-.229001-121
  in kB      -0.10821    -0.15939    -0.03229     0.05543     0.91185    -0.08797
  largest force 2.7 meV/Å
point 9
DAV:  14    -0.668369779726E+03   -0.11062E-06   -0.19539E-07  2280   0.369E-03
   1 F= -.66836978E+03 E0= -.66836978E+03  d E =-.436724-121
  in kB      -0.10802    -0.16018    -0.04674     0.05746     0.91420    -0.08457
  largest force 4.0 meV/Å
point 10
DAV:  14    -0.668369779849E+03   -0.11205E-08   -0.84738E-09  2280   0.703E-04
   1 F= -.66836978E+03 E0= -.66836978E+03  d E =-.584776-121
  in kB      -0.10429    -0.15622    -0.04291     0.05753     0.91433    -0.08469
  largest force 3.7 meV/Å
```

The last point's cell, positions and forces are:

```
  volume of cell :     1255.64
      direct lattice vectors                 reciprocal lattice vectors
     9.503120100 -0.000000000 -0.000000000     0.105228598 -0.000945346 -0.024208273
     0.070761000  9.748942800 -0.073117100    -0.000000000  0.102467040 -0.014424622
     3.131793700  1.905910400 13.538864200     0.000000000  0.000553377  0.073783539

 POSITION                                       TOTAL-FORCE (eV/Angst)
 -----------------------------------------------------------------------------------
      9.20577      7.83011     10.02405        -0.000137     -0.000060      0.000240
      3.73009      7.72418      6.05817        -0.000109     -0.000298     -0.000119
      3.64136      8.25603      9.77056         0.000290     -0.000041     -0.000440
     11.72858      3.12527     10.44938         0.000122     -0.000367     -0.000182
      8.11994      5.70943      0.56826        -0.000346     -0.000202      0.000290
      5.53603      7.84434      2.35450        -0.000312      0.001144     -0.000276
      6.76000      8.58848     12.73348        -0.000177     -0.000402      0.001142
      9.67093     10.95576     12.51051        -0.000688      0.000351      0.000066
      4.66991      5.01136     12.30223         0.000028      0.000509     -0.000604
      8.14099      4.38169     11.20278         0.000208      0.000012     -0.000091
      4.69094      3.15954      1.91509         0.000499     -0.000361      0.000694
      3.22659      0.29678      0.41501        -0.000047      0.000549     -0.000610
      1.92771      3.70335      5.03939         0.000061     -0.000170      0.000043
      8.24591      3.99009      7.08908        -0.000254     -0.000387      0.000171
      8.21675      3.67412      3.40687         0.000344     -0.000445      0.000066
      1.87260      7.03244      2.36797        -0.000161      0.000035     -0.001790
      5.97701      1.11690      4.70516         0.000911     -0.000382      0.000210
      9.40489      0.49308      2.04389         0.000493      0.000480     -0.000441
      9.48314     10.52206      5.76601         0.000517      0.000067     -0.000201
      7.87391      7.27731      5.31840         0.001198     -0.000076      0.000557
      6.61891      9.17042      7.86086        -0.000329     -0.000158     -0.000032
      5.68533      1.81054     10.49358         0.000048      0.000023     -0.000594
      3.40049      1.39663      7.50661         0.000692     -0.000087     -0.000801
      4.82654      4.71031      8.30425        -0.000230     -0.000656      0.000058
      6.33854      6.68968     10.11375         0.000155     -0.000102     -0.000159
      4.87278      8.35373      0.22490         0.000521     -0.001903      0.001269
      9.24377      3.10419      5.30002         0.000387     -0.000471     -0.000432
      4.05504      2.83568      9.20844        -0.000081      0.000384     -0.000444
      7.40729      9.51265      5.67261         0.000173      0.000432      0.001477
      6.28347      3.50097     12.02506         0.000425      0.000430      0.000485
      4.29050      9.02983      7.77851        -0.001897      0.003142      0.000568
      9.05401      1.46060      9.26036         0.000320      0.000054      0.000020
      7.51088      2.44002      0.03258         0.000112     -0.000096     -0.000223
      3.52865     10.14121     12.72875         0.000021     -0.000161     -0.000108
      2.88172     10.14923      3.82644         0.000004      0.000017     -0.000266
     11.05596      5.81411      8.02124         0.000190     -0.000464      0.000313
      5.35907      4.74958      4.91859         0.000110     -0.000154     -0.000030
     10.18971      7.67564     12.08481        -0.000367      0.000174     -0.000410
      7.58324      8.98528      2.28072        -0.001464     -0.001074      0.000432
      4.24711      4.89509      0.51932        -0.000204      0.001051     -0.000564
      9.55644      7.18804      3.74065        -0.000645     -0.000292      0.001016
      1.34795      4.08076      1.88201        -0.000382     -0.000045     -0.000301
 -----------------------------------------------------------------------------------
    total drift:                                0.000742      0.005275      0.001688
```

Strain 5 is ε₅ = 1.5%.

```
point 1
DAV:  12    -0.668357927650E+03    0.17566E-05   -0.29472E-06  3060   0.132E-02
   1 F= -.66835793E+03 E0= -.66835793E+03  d E =-.275616E-28
  in kB       0.68331    -0.48887    -0.51038     0.10816     0.39009    -3.13511
  largest force 190.6 meV/Å
point 2
DAV:  11    -0.668370889209E+03   -0.15493E-06   -0.38157E-06  3585   0.161E-02
   1 F= -.66837089E+03 E0= -.66837089E+03  d E =-.371423E-19
  in kB      -0.40447    -0.34650    -0.20252    -0.22960     0.25792    -0.84752
  largest force 15.3 meV/Å
point 3
DAV:   9    -0.668371026000E+03   -0.18241E-05   -0.14429E-05  4905   0.330E-02
   1 F= -.66837103E+03 E0= -.66837103E+03  d E =-.297121E-14
  in kB      -0.30044    -0.10412    -0.08842    -0.24602     0.25865    -0.77803
  largest force 26.1 meV/Å
point 4
DAV:  13    -0.668342898442E+03    0.28186E-06   -0.17524E-05  5745   0.269E-02
   1 F= -.66834290E+03 E0= -.66834290E+03  d E =-.141035E-11
  in kB      -1.08296     0.14906    -0.83599    -0.38894     0.20697    -0.17076
  largest force 136.5 meV/Å
point 5
DAV:  14    -0.668369633724E+03    0.70707E-06   -0.65759E-06  4275   0.156E-02
   1 F= -.66836963E+03 E0= -.66836963E+03  d E =-.217230-124
  in kB      -0.41667    -0.07306    -0.34613    -0.26795     0.24219    -0.73061
  largest force 39.4 meV/Å
point 6
DAV:  14    -0.668370922180E+03   -0.90658E-08   -0.13647E-06  2640   0.118E-02
   1 F= -.66837092E+03 E0= -.66837092E+03  d E =-.367919-122
  in kB      -0.40995    -0.18468    -0.24171    -0.24384     0.25994    -0.80135
  largest force 9.4 meV/Å
point 7
DAV:  14    -0.668370981217E+03   -0.57240E-07   -0.10710E-06  2325   0.723E-03
   1 F= -.66837098E+03 E0= -.66837098E+03  d E =-.320819-120
  in kB      -0.31085    -0.11184    -0.19107    -0.25579     0.25085    -0.83950
  largest force 10.0 meV/Å
point 8
DAV:  14    -0.668371021554E+03   -0.97498E-09   -0.19754E-07  2280   0.352E-03
   1 F= -.66837102E+03 E0= -.66837102E+03  d E =-.153550-119
  in kB      -0.32722    -0.14866    -0.21005    -0.25292     0.25204    -0.83872
  largest force 9.3 meV/Å
point 9
DAV:  14    -0.668371005677E+03    0.25517E-07   -0.60578E-07  2280   0.642E-03
   1 F= -.66837101E+03 E0= -.66837101E+03  d E =-.168632-119
  in kB      -0.33676    -0.21253    -0.23657    -0.23107     0.25297    -0.86678
  largest force 9.6 meV/Å
point 10
DAV:  14    -0.668371080877E+03    0.11794E-07   -0.43803E-07  2280   0.549E-03
   1 F= -.66837108E+03 E0= -.66837108E+03  d E =-.442811-119
  in kB      -0.34589    -0.20653    -0.22551    -0.23908     0.24614    -0.85952
  largest force 2.7 meV/Å
point 11
DAV:  14    -0.668370981859E+03    0.13372E-06   -0.44157E-07  2460   0.585E-03
   1 F= -.66837098E+03 E0= -.66837098E+03  d E =-.766621-119
  in kB      -0.34518    -0.19528    -0.18675    -0.27174     0.23675    -0.84044
  largest force 14.6 meV/Å
point 12
DAV:  14    -0.668371094630E+03   -0.95570E-07   -0.42374E-07  2280   0.552E-03
   1 F= -.66837109E+03 E0= -.66837109E+03  d E =-.138372-118
  in kB      -0.32233    -0.18830    -0.20099    -0.24979     0.24413    -0.86047
  largest force 4.6 meV/Å
point 13
DAV:  14    -0.668371094846E+03    0.27576E-08   -0.10388E-08  2280   0.890E-04
   1 F= -.66837109E+03 E0= -.66837109E+03  d E =-.167891-118
  in kB      -0.32704    -0.19254    -0.20500    -0.24976     0.24427    -0.86030
  largest force 4.0 meV/Å
```

The last point's cell, positions and forces are:

```
  volume of cell :     1255.64
      direct lattice vectors                 reciprocal lattice vectors
     9.503120100  0.000000000  0.071273400     0.105416036 -0.000763783 -0.024991803
     0.070761000  9.748942800  0.000530700     0.000113955  0.102575225 -0.015193979
     3.233448100  2.007564800 13.577409400    -0.000553377  0.000000000  0.073783539

 POSITION                                       TOTAL-FORCE (eV/Angst)
 -----------------------------------------------------------------------------------
      9.28504      7.90157     10.16037         0.001023      0.000194     -0.000464
      3.80462      7.79710      6.17262        -0.000228      0.000158     -0.000310
      3.69185      8.32734      9.88575        -0.000200     -0.000167      0.000180
     11.82165      3.19589     10.56634        -0.000020     -0.000184     -0.000334
      8.08960      5.70414      0.67375         0.000243      0.000648     -0.000950
      5.52808      7.84947      2.46167        -0.000449     -0.000027      0.000044
      6.85568      8.70414     12.84027        -0.001090      0.000059     -0.000056
      9.77563     11.05168     12.66468        -0.000070     -0.000127      0.000067
      4.76083      5.09020     12.36866         0.000076      0.000217     -0.000066
      8.24296      4.46975     11.27848         0.000317      0.000012     -0.000323
      4.71827      3.16871      1.96407        -0.000765      0.000520     -0.000124
      3.22327      0.29353      0.44207        -0.000080     -0.000072      0.000017
      1.97048      3.74118      5.05784        -0.000069      0.000090     -0.000078
      8.29458      4.03050      7.17741        -0.000105     -0.000079      0.000151
      8.25419      3.69227      3.49312         0.000245     -0.000052      0.000385
      1.87417      7.04501      2.44128        -0.000014     -0.000251      0.000615
      6.00695      1.13976      4.74344         0.000219     -0.000221      0.000113
      9.40562      0.49288      2.12111        -0.000201     -0.000415      0.000587
      9.52248     10.55878      5.91383         0.000005     -0.000169      0.000135
      7.88034      7.31753      5.46500         0.000601      0.000003      0.000265
      6.67832      9.25658      8.00615        -0.000334      0.000256      0.000124
      5.78658      1.90352     10.54605        -0.000120     -0.000321     -0.000127
      3.48344      1.48026      7.55311        -0.000217      0.000132      0.000018
      4.89857      4.80597      8.36695        -0.000157      0.000494     -0.000647
      6.40930      6.77522     10.20671        -0.001323      0.000494      0.000620
      4.86770      8.34904      0.32744        -0.000451      0.000627     -0.000250
      9.28743      3.14486      5.38853         0.000180      0.000201      0.000099
      4.15199      2.91426      9.25637         0.000392     -0.000409      0.000036
      7.44342      9.56099      5.80777         0.000087      0.000047      0.000009
      6.38162      3.58707     12.08665        -0.000167     -0.001035      0.000143
      4.35069      9.10157      7.89828         0.000225     -0.000228     -0.000066
      9.16351      1.51903      9.33825        -0.000406     -0.000274     -0.000392
      7.52222      2.43041      0.09103         0.000032     -0.000041     -0.000351
      3.62331     10.23760     12.84353        -0.000202     -0.000307     -0.000197
      2.90717     10.17595      3.91362        -0.000017      0.000074      0.000135
     11.10546      5.86041      8.15013        -0.000228      0.000242     -0.000108
      5.39019      4.78323      4.97300        -0.000103      0.000234      0.000088
     10.25857      7.76501     12.22910         0.001212      0.000036     -0.001719
      7.57818      8.98696      2.40665         0.001209      0.001346     -0.000317
      4.27195      4.90439      0.56701        -0.001902     -0.002203      0.002710
      9.55949      7.20898      3.88617         0.002672      0.000444      0.000282
      1.37229      4.10102      1.89975         0.000178      0.000054      0.000059
 -----------------------------------------------------------------------------------
    total drift:                                0.018186     -0.016127      0.009122
```

Strain 5 reversed is ε₅ = −1.5%.

```
point 1
DAV:  13    -0.668356015465E+03    0.47228E-07   -0.18268E-06  2985   0.984E-03
   1 F= -.66835602E+03 E0= -.66835602E+03  d E =-.401216E-27
  in kB      -1.27691     0.17607     0.21794    -0.26811    -0.19749     3.26925
  largest force 180.8 meV/Å
point 2
DAV:  11    -0.668369075662E+03    0.80225E-06   -0.16033E-05  5265   0.236E-02
   1 F= -.66836908E+03 E0= -.66836908E+03  d E =-.242488E-18
  in kB      -0.26519    -0.03833    -0.24471     0.09277    -0.04797     0.94260
  largest force 13.9 meV/Å
point 3
DAV:  12    -0.668368926982E+03    0.91157E-06   -0.13878E-06  2700   0.111E-02
   1 F= -.66836893E+03 E0= -.66836893E+03  d E =-.456175E-17
  in kB      -0.07213     0.01707    -0.12463     0.15649    -0.04024     0.82777
  largest force 14.6 meV/Å
point 4
DAV:  11    -0.668369200039E+03    0.36413E-06   -0.34721E-06  3000   0.161E-02
   1 F= -.66836920E+03 E0= -.66836920E+03  d E =-.124364E-15
  in kB      -0.28394    -0.05572    -0.24964     0.11332    -0.05306     0.95683
  largest force 9.0 meV/Å
point 5
DAV:  14    -0.668369201224E+03   -0.69074E-06   -0.71683E-07  2460   0.850E-03
   1 F= -.66836920E+03 E0= -.66836920E+03  d E =-.496103E-14
  in kB      -0.31280    -0.04454    -0.21760     0.10894    -0.05751     1.05187
  largest force 15.4 meV/Å
point 6
DAV:  14    -0.668369332603E+03   -0.81418E-07   -0.83052E-07  2280   0.676E-03
   1 F= -.66836933E+03 E0= -.66836933E+03  d E =-.516732E-13
  in kB      -0.23230     0.00926    -0.16422     0.10695    -0.05365     1.00286
  largest force 4.5 meV/Å
point 7
DAV:  14    -0.668369328133E+03   -0.58913E-07   -0.51974E-07  2280   0.502E-03
   1 F= -.66836933E+03 E0= -.66836933E+03  d E =-.494559E-12
  in kB      -0.25473    -0.01467    -0.18354     0.10345    -0.06377     1.01892
  largest force 5.0 meV/Å
point 8
DAV:  14    -0.668369344039E+03   -0.26354E-07   -0.56096E-07  2280   0.484E-03
   1 F= -.66836934E+03 E0= -.66836934E+03  d E =-.622277E-11
  in kB      -0.26519    -0.00350    -0.18954     0.10937    -0.04994     1.03151
  largest force 3.7 meV/Å
point 9
DAV:  14    -0.668369341124E+03   -0.85733E-07   -0.85632E-07  2280   0.539E-03
   1 F= -.66836934E+03 E0= -.66836934E+03  d E =-.702056-124
  in kB      -0.28681    -0.02167    -0.22887     0.10733    -0.05469     1.02396
  largest force 4.0 meV/Å
point 10
DAV:  14    -0.668369341285E+03   -0.31432E-08   -0.16022E-08  2280   0.910E-04
   1 F= -.66836934E+03 E0= -.66836934E+03  d E =-.131683-121
  in kB      -0.29421    -0.02856    -0.23509     0.10748    -0.05459     1.02352
  largest force 3.1 meV/Å
```

The last point's cell, positions and forces are:

```
  volume of cell :     1255.64
      direct lattice vectors                 reciprocal lattice vectors
     9.503120100 -0.000000000 -0.071273400     0.105052998 -0.000763783 -0.023413285
     0.070761000  9.748942800 -0.000530700    -0.000113955  0.102575225 -0.015193979
     3.030139300  2.007564800 13.530432400     0.000553377 -0.000000000  0.073783539

 POSITION                                       TOTAL-FORCE (eV/Angst)
 -----------------------------------------------------------------------------------
      9.12328      7.89012      9.98160        -0.000137     -0.000094     -0.000291
      3.68656      7.78262      6.09187         0.000457     -0.000115      0.000112
      3.55851      8.35155      9.80140        -0.000692      0.000082     -0.000108
     11.65006      3.19048     10.36053        -0.000157      0.000491     -0.000318
      8.11760      5.72495      0.54308        -0.000493      0.000014     -0.000120
      5.53871      7.83070      2.39653         0.000048     -0.000049     -0.000785
      6.66375      8.69890     12.74395         0.000247     -0.000535      0.000380
      9.57443     11.05128     12.53665        -0.000609     -0.000255     -0.000051
      4.57303      5.08217     12.30429         0.000026     -0.000071     -0.000451
      8.03366      4.45542     11.15905         0.000084      0.000130      0.000245
      4.67042      3.15482      1.91858         0.000372     -0.000907      0.000210
      3.23872      0.28488      0.40851        -0.000236      0.000170     -0.000216
      1.88425      3.76064      5.04865         0.000016     -0.000183     -0.000255
      8.19639      4.02903      7.02983         0.000225      0.000040      0.000015
      8.17907      3.69892      3.35341        -0.000062      0.000049      0.000302
      1.85254      7.04635      2.44636        -0.000779      0.000033      0.000766
      5.95604      1.13841      4.63469         0.000140     -0.000139     -0.000325
      9.38681      0.50493      1.96825         0.000196     -0.000170     -0.000310
      9.45516     10.56264      5.79489        -0.000531     -0.000092      0.000345
      7.88188      7.31403      5.36368         0.000386      0.000166     -0.000664
      6.56132      9.22360      7.87746         0.000243     -0.000144      0.000389
      5.60282      1.87367     10.47644         0.000094      0.000347      0.000291
      3.36960      1.47861      7.46377         0.000602      0.000423     -0.000199
      4.76137      4.78791      8.30476         0.000020      0.000368     -0.000145
      6.24220      6.78043     10.13643        -0.000108      0.000074      0.000010
      4.88369      8.34775      0.26745         0.000952      0.000304     -0.000841
      9.20732      3.14006      5.24844         0.000330     -0.001707     -0.000297
      3.97828      2.90796      9.19026        -0.000151      0.000179      0.000083
      7.37926      9.54682      5.69614         0.000299     -0.000643      0.000486
      6.18471      3.57449     12.00184         0.000075      0.000353      0.000693
      4.23068      9.10115      7.80790         0.000252     -0.000139      0.000047
      8.95843      1.52787      9.21700         0.000172      0.000225     -0.000424
      7.48990      2.45108     -0.02074        -0.000185     -0.000047     -0.000129
      3.43224     10.25238     12.78248         0.000170      0.000248     -0.000303
      2.84550     10.20492      3.88006        -0.000358      0.000129     -0.000185
     10.98060      5.89908      7.94879        -0.000087      0.000099     -0.000031
      5.32791      4.79552      4.91105        -0.000204      0.000164     -0.000082
     10.10558      7.77436     12.04139         0.000525      0.000037      0.000504
      7.57833      8.98363      2.30355        -0.000933      0.001759     -0.000501
      4.22346      4.89634      0.53591         0.000696     -0.001620      0.002547
      9.55058      7.21220      3.76867        -0.000922      0.001167     -0.000305
      1.30857      4.11106      1.89725         0.000013     -0.000140     -0.000090
 -----------------------------------------------------------------------------------
    total drift:                               -0.008565     -0.009042      0.008634
```

Strain 6 is ε₆ = 1.5%.

```
point 1
DAV:  11    -0.668359399435E+03    0.15992E-05   -0.33106E-06  3240   0.224E-02
   1 F= -.66835940E+03 E0= -.66835940E+03  d E =-.525064E-26
  in kB      -0.99204    -0.03305     0.07502    -2.72896    -0.25962     0.27731
  largest force 161.5 meV/Å
point 2
DAV:  12    -0.668371260098E+03    0.13901E-05   -0.83851E-06  4065   0.163E-02
   1 F= -.66837126E+03 E0= -.66837126E+03  d E =-.353397E-18
  in kB      -0.48303    -0.32929     0.00954    -0.62986    -0.04694    -0.07372
  largest force 12.8 meV/Å
point 3
DAV:  12    -0.668371070203E+03    0.13944E-05   -0.11927E-05  3975   0.171E-02
   1 F= -.66837107E+03 E0= -.66837107E+03  d E =-.476613E-16
  in kB      -0.58612    -0.48096    -0.08842    -0.41272     0.02696    -0.13202
  largest force 26.5 meV/Å
point 4
DAV:  11    -0.668371390309E+03    0.10970E-05   -0.17228E-06  2790   0.125E-02
   1 F= -.66837139E+03 E0= -.66837139E+03  d E =-.401050E-14
  in kB      -0.64014    -0.44243    -0.07331    -0.59834    -0.01163    -0.07811
  largest force 4.2 meV/Å
point 5
DAV:  14    -0.668371479109E+03   -0.15650E-06   -0.52805E-07  2280   0.769E-03
   1 F= -.66837148E+03 E0= -.66837148E+03  d E =-.566708E-13
  in kB      -0.62119    -0.40144    -0.05241    -0.63974     0.01666    -0.08739
  largest force 5.2 meV/Å
point 6
DAV:  14    -0.668371503076E+03   -0.46828E-07   -0.49923E-07  2280   0.508E-03
   1 F= -.66837150E+03 E0= -.66837150E+03  d E =-.308621E-12
  in kB      -0.57269    -0.37802    -0.03842    -0.65650     0.01005    -0.09660
  largest force 3.7 meV/Å
point 7
DAV:  14    -0.668371506781E+03   -0.37013E-07   -0.10786E-07  2280   0.388E-03
   1 F= -.66837151E+03 E0= -.66837151E+03  d E =-.153857E-11
  in kB      -0.58479    -0.40282    -0.05418    -0.65423     0.00256    -0.09353
  largest force 2.3 meV/Å
point 8
DAV:  14    -0.668371506823E+03   -0.72032E-09   -0.82835E-09  2280   0.684E-04
   1 F= -.66837151E+03 E0= -.66837151E+03  d E =-.456746E-11
  in kB      -0.58727    -0.40522    -0.05639    -0.65417     0.00256    -0.09347
  largest force 2.2 meV/Å
```

The last point's cell, positions and forces are:

```
  volume of cell :     1255.64
      direct lattice vectors                 reciprocal lattice vectors
     9.503120100  0.071273400  0.000000000     0.105240246 -0.001553086 -0.024201182
     0.143878100  9.749473500  0.000000000    -0.000769357  0.102580995 -0.015193125
     3.146850400  2.031053300 13.553920900    -0.000000000 -0.000000000  0.073779389

 POSITION                                       TOTAL-FORCE (eV/Angst)
 -----------------------------------------------------------------------------------
      9.26056      7.95083     10.07299        -0.000465      0.000100     -0.001570
      3.82601      7.83406      6.13593        -0.000469      0.000487      0.000180
      3.67854      8.39225      9.83389        -0.000371     -0.000070      0.000017
     11.74490      3.29877     10.46192        -0.000105      0.000293      0.000061
      8.18482      5.77099      0.59072         0.000298     -0.000819     -0.000692
      5.60526      7.87537      2.42588        -0.000148     -0.000820     -0.000383
      6.85030      8.74991     12.79656         0.000093      0.000401      0.000724
      9.75904     11.12276     12.60479         0.000306     -0.000193     -0.000422
      4.68146      5.14399     12.32606        -0.000527      0.000102      0.000519
      8.15353      4.50995     11.22808        -0.000242      0.000251     -0.000093
      4.70143      3.17840      1.95875        -0.000020     -0.000134      0.000068
      3.21693      0.31528      0.42383         0.000426      0.000425     -0.000044
      1.94454      3.75453      5.04735        -0.000093     -0.000218      0.000050
      8.28026      4.10008      7.11248        -0.000720     -0.000626     -0.000143
      8.23336      3.75237      3.42528         0.000222      0.000066     -0.000105
      1.94456      7.04007      2.46008        -0.000421     -0.000139     -0.000323
      5.98058      1.18871      4.68959         0.000352     -0.000097     -0.000794
      9.38672      0.54948      2.05286         0.000990      0.000699     -0.000127
      9.56500     10.62271      5.85406         0.000466     -0.000201      0.000116
      7.94830      7.36993      5.41522         0.000441      0.000188      0.001383
      6.69439      9.29910      7.94557        -0.000159      0.001041      0.000273
      5.70891      1.93006     10.51647        -0.000012      0.000072      0.000509
      3.43154      1.53160      7.50348        -0.000786      0.000462      0.000671
      4.85979      4.83166      8.34544        -0.000472     -0.000036      0.000153
      6.37353      6.82674     10.16510        -0.000383     -0.000086      0.000309
      4.94439      8.38381      0.29477         0.000267     -0.001974      0.000178
      9.26822      3.21013      5.32168         0.000653      0.000717     -0.000366
      4.07806      2.94920      9.22764        -0.000123     -0.000270     -0.002014
      7.48740      9.61019      5.75443        -0.000805     -0.000515      0.001037
      6.29146      3.63173     12.04165         0.000999     -0.000212      0.000138
      4.36448      9.15667      7.85153        -0.000551     -0.000020      0.000069
      9.08865      1.58234      9.27833         0.000025      0.000310      0.000042
      7.51068      2.49790      0.03753         0.000015      0.000247      0.000014
      3.61652     10.26911     12.81468         0.000027      0.000095     -0.000056
      2.95309     10.20929      3.88827         0.000095      0.000007     -0.000066
     11.08435      5.98285      8.00474         0.000056     -0.000155      0.000359
      5.38352      4.83354      4.94663        -0.000226     -0.000256     -0.000021
     10.27146      7.84092     12.12086         0.000865      0.000073      0.002027
      7.64498      9.03031      2.35601        -0.000493     -0.000126     -0.000349
      4.27635      4.92131      0.56950        -0.000001      0.000838     -0.000711
      9.63077      7.27132      3.83680         0.001310     -0.000348     -0.000683
      1.35502      4.10947      1.89063        -0.000315      0.000444      0.000068
 -----------------------------------------------------------------------------------
    total drift:                               -0.017662     -0.007264      0.003806
```

Strain 6 reversed is ε₆ = −1.5%.

```
point 1
DAV:  11    -0.668360961316E+03    0.18346E-05   -0.32613E-06  3300   0.136E-02
   1 F= -.66836096E+03 E0= -.66836096E+03  d E =-.115364E-24
  in kB       0.39579    -0.19488    -0.48949     2.59612     0.44566    -0.10140
  largest force 176.8 meV/Å
point 2
DAV:  11    -0.668372745159E+03    0.15934E-05   -0.29319E-06  3390   0.191E-02
   1 F= -.66837275E+03 E0= -.66837275E+03  d E =-.431861E-17
  in kB      -0.05693     0.14559    -0.36390     0.51844     0.21559     0.22862
  largest force 20.5 meV/Å
point 3
DAV:   8    -0.668372839639E+03   -0.20139E-05   -0.55183E-06  4005   0.378E-02
   1 F= -.66837284E+03 E0= -.66837284E+03  d E =-.154912E-15
  in kB       0.09771     0.27175    -0.14847     0.54972     0.22260     0.23250
  largest force 24.8 meV/Å
point 4
DAV:  11    -0.668370394004E+03    0.30355E-06   -0.10885E-05  4725   0.187E-02
   1 F= -.66837039E+03 E0= -.66837039E+03  d E =-.366429E-14
  in kB      -0.10005     0.06060    -0.31829     0.66826     0.25786     0.26642
  largest force 34.6 meV/Å
point 5
DAV:  14    -0.668372806192E+03   -0.99478E-06   -0.18433E-06  2820   0.121E-02
   1 F= -.66837281E+03 E0= -.66837281E+03  d E =-.114196E-13
  in kB      -0.08411     0.09701    -0.32042     0.61390     0.23839     0.25047
  largest force 12.7 meV/Å
point 6
DAV:  14    -0.668372655079E+03   -0.24471E-06   -0.79879E-07  2385   0.629E-03
   1 F= -.66837266E+03 E0= -.66837266E+03  d E =-.224762E-12
  in kB      -0.10927     0.12210    -0.38261     0.59917     0.24539     0.27076
  largest force 15.7 meV/Å
point 7
DAV:  14    -0.668372860758E+03   -0.99411E-07   -0.43779E-07  2310   0.646E-03
   1 F= -.66837286E+03 E0= -.66837286E+03  d E =-.117734E-11
  in kB      -0.07602     0.11805    -0.33412     0.59594     0.23910     0.25575
  largest force 4.7 meV/Å
point 8
DAV:  14    -0.668372852356E+03    0.22396E-06   -0.58075E-07  2280   0.577E-03
   1 F= -.66837285E+03 E0= -.66837285E+03  d E =-.109076E-10
  in kB      -0.09013     0.14782    -0.36908     0.56454     0.22657     0.26623
  largest force 14.0 meV/Å
point 9
DAV:  14    -0.668372910585E+03   -0.61744E-07   -0.56210E-07  2280   0.461E-03
   1 F= -.66837291E+03 E0= -.66837291E+03  d E =-.364404-123
  in kB      -0.07519     0.14342    -0.35121     0.56903     0.22867     0.25755
  largest force 5.4 meV/Å
point 10
DAV:  14    -0.668372948599E+03   -0.95781E-07   -0.50624E-07  2280   0.423E-03
   1 F= -.66837295E+03 E0= -.66837295E+03  d E =-.469184-122
  in kB      -0.07820     0.12358    -0.34681     0.57203     0.22638     0.25058
  largest force 3.8 meV/Å
point 11
DAV:  14    -0.668372775021E+03   -0.19773E-05   -0.13124E-06  2730   0.124E-02
   1 F= -.66837278E+03 E0= -.66837278E+03  d E =-.215115-122
  in kB      -0.05740     0.09375    -0.31294     0.56296     0.21232     0.23919
  largest force 16.5 meV/Å
point 12
DAV:  14    -0.668372976983E+03    0.17325E-06   -0.43849E-07  2310   0.570E-03
   1 F= -.66837298E+03 E0= -.66837298E+03  d E =-.622770-120
  in kB      -0.06633     0.12195    -0.33865     0.55670     0.22130     0.25131
  largest force 5.3 meV/Å
point 13
DAV:  14    -0.668372977141E+03   -0.19936E-08   -0.20321E-08  2280   0.104E-03
   1 F= -.66837298E+03 E0= -.66837298E+03  d E =-.429417-119
  in kB      -0.06833     0.11980    -0.34094     0.55701     0.22201     0.25106
  largest force 2.1 meV/Å
```

The last point's cell, positions and forces are:

```
  volume of cell :     1255.64
      direct lattice vectors                 reciprocal lattice vectors
     9.503120100 -0.071273400  0.000000000     0.105228788  0.000025433 -0.024201183
    -0.002356100  9.748412100  0.000000000     0.000769357  0.102580995 -0.015193124
     3.116737000  1.984076300 13.553920900    -0.000000000 -0.000000000  0.073779389

 POSITION                                       TOTAL-FORCE (eV/Angst)
 -----------------------------------------------------------------------------------
      9.14923      7.83989     10.06100         0.000208      0.000338      0.000634
      3.67261      7.75137      6.12910         0.000178      0.000550      0.000514
      3.56967      8.29793      9.84903         0.001036      0.000900     -0.000996
     11.72833      3.08845     10.46485        -0.000223      0.000027      0.000352
      8.01520      5.65952      0.62158         0.001920     -0.000299     -0.000769
      5.46006      7.80807      2.43401         0.000114     -0.000646     -0.000113
      6.67209      8.64069     12.80070        -0.000220      0.000108      0.000719
      9.58754     10.98020     12.59693        -0.000243     -0.000561     -0.000020
      4.65003      5.02886     12.34606         0.000063     -0.000366      0.000511
      8.11962      4.41566     11.21118        -0.000244      0.000339      0.000938
      4.69005      3.12947      1.93232         0.000314      0.001108     -0.001332
      3.23901      0.25922      0.42470        -0.000275     -0.001123      0.000059
      1.90964      3.74698      5.05418        -0.000589      0.000526     -0.000122
      8.21248      3.95951      7.09297        -0.000698      0.000214     -0.000592
      8.19949      3.63813      3.41902         0.000076     -0.000086      0.000245
      1.78203      7.04827      2.43080        -0.000071      0.000159     -0.000336
      5.98210      1.08888      4.69180        -0.000207     -0.000105     -0.000657
      9.40642      0.44768      2.03664        -0.000277     -0.000254     -0.000154
      9.41337     10.49781      5.85325        -0.000099      0.000057     -0.000232
      7.81382      7.26026      5.41532         0.000410     -0.000458      0.000269
      6.54668      9.18585      7.94007         0.000556      0.000156     -0.000202
      5.68043      1.84477     10.50585         0.000337      0.000208     -0.000390
      3.42259      1.43881      7.50768        -0.000156      0.000370     -0.000004
      4.80365      4.76573      8.32931         0.000121     -0.000168      0.000470
      6.27536      6.73505     10.18095        -0.000150     -0.000419      0.000189
      4.80420      8.31254      0.30104        -0.000257      0.000039     -0.000189
      9.22610      3.07352      5.31320         0.000615     -0.000981     -0.000049
      4.05533      2.87578      9.22063         0.000058     -0.000529     -0.000321
      7.33553      9.49577      5.74995        -0.000420     -0.000387      0.000879
      6.27089      3.52884     12.04672         0.000151     -0.000374     -0.000561
      4.21771      9.06059      7.85167        -0.000177     -0.000878     -0.000166
      9.03688      1.46563      9.27583         0.000087     -0.000315      0.000139
      7.50282      2.38424      0.02840         0.000225     -0.000329      0.000184
      3.43800     10.21878     12.81180        -0.000198     -0.000534      0.000332
      2.79958     10.17019      3.90335         0.000145     -0.000114      0.000037
     11.00470      5.77956      8.08576         0.000257     -0.000155      0.000070
      5.33544      4.74067      4.94016         0.000104     -0.000283      0.000033
     10.09402      7.69861     12.14069        -0.000171      0.000429      0.001290
      7.51129      8.94130      2.35516        -0.000271      0.001830     -0.000537
      4.21786      4.86629      0.54736        -0.001081      0.000872     -0.000330
      9.47915      7.14844      3.82044        -0.000180      0.001311     -0.000070
      1.32630      4.10002      1.90655        -0.000768     -0.000178      0.000281
 -----------------------------------------------------------------------------------
    total drift:                                0.010321     -0.008889      0.010991
```

### From the stresses to their changes

With a finite basis, VASP's normal stresses carry an offset, which its energies don't, and which falls as one over the volume. It can be read from any strain that changes the volume, provided that both its cells settled and stayed in the same state. Between the two signs, Simpson's rule gives the work per volume as (σ₊ + 4σ₀ + σ₋)·ε/3, and the excess of that over the rise in energy per volume, divided by the change in relative volume, is the offset.

| strain | work (MPa) | rise in energy (MPa) | change in relative volume | offset (GPa) |
| --- | --- | --- | --- | --- |
| 1 | 0.57 | -0.07 | 0.020 | 0.032 |
| 2 | 0.25 | -0.36 | 0.020 | 0.031 |
| 3 | 0.33 | -0.28 | 0.020 | 0.030 |

Their median, 0.031 GPa, times the unstrained volume over the cell's own, is taken off every normal stress from here on. The values span 0.002 GPa. That leaves the unstrained cell with a stress of 0.006 -0.015 -0.009 -0.010 -0.009 0.008 GPa.

Strain 1. Less the offset, the relaxed stress is 0.210 0.066 0.075 0.005 -0.007 0.022 GPa, and the opposite strain's -0.247 -0.100 -0.111 -0.026 -0.006 -0.014. Half their difference is 0.229 0.083 0.093 0.016 0.000 0.018 GPa. From the first points, with the atoms clamped, it is 0.631 0.216 0.254 -0.016 -0.067 0.046 GPa. The atoms relaxed away from where the strain put them. Taking half the difference between the two signs, the root mean square and the largest shift of each element are, in mÅ: Cl 23.4 and 43.7; K 17.7 and 17.7; Zn 17.8 and 25.0; Cs 25.4 and 33.6; Au 23.7 and 31.6; Tl 13.8 and 13.8.

Strain 2. Less the offset, the relaxed stress is 0.083 0.172 0.098 -0.011 -0.004 0.024 GPa, and the opposite strain's -0.079 -0.223 -0.125 -0.007 -0.016 -0.013. Half their difference is 0.081 0.197 0.112 -0.002 0.006 0.018 GPa. From the first points, with the atoms clamped, it is 0.215 0.506 0.223 -0.046 0.021 -0.006 GPa. The atoms relaxed away from where the strain put them. Taking half the difference between the two signs, the root mean square and the largest shift of each element are, in mÅ: Cl 19.5 and 38.1; K 24.1 and 24.1; Zn 11.2 and 13.7; Cs 13.2 and 18.4; Au 19.0 and 28.0; Tl 28.4 and 28.4.

Strain 3. Less the offset, the relaxed stress is 0.093 0.087 0.177 0.001 -0.010 -0.002 GPa, and the opposite strain's -0.097 -0.134 -0.228 -0.020 -0.007 0.016. Half their difference is 0.095 0.111 0.203 0.010 -0.002 -0.009 GPa. From the first points, with the atoms clamped, it is 0.255 0.225 0.625 -0.036 0.023 -0.019 GPa. The atoms relaxed away from where the strain put them. Taking half the difference between the two signs, the root mean square and the largest shift of each element are, in mÅ: Cl 23.9 and 37.3; K 35.2 and 35.2; Zn 11.3 and 15.6; Cs 24.3 and 45.3; Au 28.3 and 38.9; Tl 19.0 and 19.0.

Strain 4. Less the offset, the relaxed stress is 0.028 -0.023 -0.001 0.069 -0.026 0.015 GPa, and the opposite strain's -0.020 -0.015 -0.027 -0.091 0.008 -0.006. Half their difference is 0.024 -0.004 0.013 0.080 -0.017 0.010 GPa. From the first points, with the atoms clamped, it is -0.022 -0.068 -0.053 0.276 -0.029 0.035 GPa. The atoms relaxed away from where the strain put them. Taking half the difference between the two signs, the root mean square and the largest shift of each element are, in mÅ: Cl 23.9 and 45.8; K 22.5 and 22.5; Zn 15.9 and 23.7; Cs 16.2 and 23.6; Au 22.2 and 34.7; Tl 22.8 and 22.8.

Strain 5. Less the offset, the relaxed stress is 0.002 -0.012 -0.010 -0.024 0.086 0.025 GPa, and the opposite strain's -0.001 -0.028 -0.007 0.005 -0.102 -0.011. Half their difference is 0.002 0.008 -0.002 -0.015 0.094 0.018 GPa. From the first points, with the atoms clamped, it is -0.098 0.033 0.036 -0.029 0.320 -0.019 GPa. The atoms relaxed away from where the strain put them. Taking half the difference between the two signs, the root mean square and the largest shift of each element are, in mÅ: Cl 18.9 and 42.3; K 14.5 and 14.5; Zn 12.6 and 18.1; Cs 21.1 and 34.1; Au 24.1 and 27.5; Tl 20.3 and 20.3.

Strain 6. Less the offset, the relaxed stress is 0.028 0.010 -0.025 0.000 0.009 0.065 GPa, and the opposite strain's -0.024 -0.043 0.003 -0.022 -0.025 -0.056. Half their difference is 0.026 0.026 -0.014 0.011 0.017 0.061 GPa. From the first points, with the atoms clamped, it is 0.069 -0.008 -0.028 0.035 -0.019 0.266 GPa. The atoms relaxed away from where the strain put them. Taking half the difference between the two signs, the root mean square and the largest shift of each element are, in mÅ: Cl 21.2 and 45.0; K 8.3 and 8.3; Zn 11.9 and 17.3; Cs 22.2 and 44.9; Au 22.6 and 32.4; Tl 19.0 and 19.0.

### Checks

The energies give a second estimate of each strain's stiffness, ε·Cε/|ε|², which owes nothing to the stresses. It can be much noisier, since the number of plane waves changes in steps with the cell, and so is only a check against gross errors. The sag is the work done on a cell, by the trapezoid rule, less its rise in energy, as a mean over the two signs. It is near zero if the response is linear, and large if the atoms or electrons fell into another state.

| strain | stiffness from the stresses (GPa) | from the energies (GPa) | mean sag (meV/atom) | largest shift of an atom (mÅ) | largest stress that the fit misses (GPa) |
| --- | --- | --- | --- | --- | --- |
| 1 | 22.9 | 22.8 | 0.000 | 48.0 | 0.001 |
| 2 | 19.7 | 19.5 | 0.002 | 41.2 | 0.001 |
| 3 | 20.3 | 20.5 | -0.002 | 46.6 | 0.001 |
| 4 | 5.3 | 5.4 | -0.001 | 50.1 | 0.001 |
| 5 | 6.3 | 6.4 | -0.002 | 43.1 | 0.001 |
| 6 | 4.0 | 4.1 | -0.001 | 52.7 | 0.000 |

To test the k-mesh, strain 1's relaxed cells were calculated again on a 3×3×2 mesh, without relaxing further. Less the offset, the stress came out, in GPa, as:

```
strain 1          0.2102 0.0665 0.0745 0.0050 -0.0068 0.0221
strain 1 reversed -0.2471 -0.0995 -0.1109 -0.0264 -0.0059 -0.0144
```

Divided by the strain's smallest component, 1%, the change in half their difference moves a constant by at most 0.01 GPa.

To test the strain's size, strain 6 was repeated at half of it.

For ε₆ = 0.75%, the points were:

```
point 1
DAV:  12    -0.668371455284E+03    0.13555E-06   -0.46540E-06  3390   0.162E-02
   1 F= -.66837146E+03 E0= -.66837146E+03  d E =-.875688E-31
  in kB      -0.71332    -0.12989    -0.09251    -1.40562    -0.07677     0.18096
  largest force 82.6 meV/Å
point 2
DAV:  11    -0.668374404916E+03   -0.38200E-06   -0.12386E-06  2865   0.105E-02
   1 F= -.66837440E+03 E0= -.66837440E+03  d E =-.182042E-21
  in kB      -0.32023    -0.14752     0.02304    -0.34324     0.01935     0.00693
  largest force 6.8 meV/Å
point 3
DAV:   8    -0.668374435251E+03   -0.14165E-05   -0.86443E-06  4065   0.267E-02
   1 F= -.66837444E+03 E0= -.66837444E+03  d E =-.163359E-19
  in kB      -0.43984    -0.26124    -0.13061    -0.29635     0.05179    -0.02979
  largest force 7.0 meV/Å
point 4
DAV:  11    -0.668373961295E+03    0.17787E-05   -0.10068E-05  4440   0.134E-02
   1 F= -.66837396E+03 E0= -.66837396E+03  d E =-.109865E-17
  in kB      -0.54573    -0.37034    -0.30455    -0.29755     0.09008    -0.07153
  largest force 14.9 meV/Å
point 5
DAV:  14    -0.668374410147E+03   -0.57291E-07   -0.67087E-07  2460   0.677E-03
   1 F= -.66837441E+03 E0= -.66837441E+03  d E =-.207892E-15
  in kB      -0.50037    -0.32632    -0.19773    -0.33575     0.05042    -0.02996
  largest force 4.2 meV/Å
point 6
DAV:  14    -0.668374423819E+03   -0.67615E-07   -0.66897E-07  2280   0.551E-03
   1 F= -.66837442E+03 E0= -.66837442E+03  d E =-.164904E-13
  in kB      -0.48563    -0.29646    -0.18115    -0.37015     0.04537    -0.01948
  largest force 4.1 meV/Å
point 7
DAV:  14    -0.668374465785E+03   -0.47025E-07   -0.36301E-07  2280   0.553E-03
   1 F= -.66837447E+03 E0= -.66837447E+03  d E =-.453193E-12
  in kB      -0.47739    -0.28132    -0.16847    -0.39272     0.04210    -0.00989
  largest force 4.2 meV/Å
point 8
DAV:  14    -0.668374116495E+03    0.64611E-07   -0.44524E-07  2640   0.709E-03
   1 F= -.66837412E+03 E0= -.66837412E+03  d E =-.131048E-10
  in kB      -0.43346    -0.22008    -0.10508    -0.45958     0.02098     0.03311
  largest force 24.0 meV/Å
point 9
DAV:  14    -0.668374491398E+03   -0.48538E-07   -0.15593E-06  2865   0.883E-03
   1 F= -.66837449E+03 E0= -.66837449E+03  d E =-.876407-125
  in kB      -0.47251    -0.28739    -0.15390    -0.36672     0.03445    -0.00277
  largest force 8.5 meV/Å
point 10
DAV:  14    -0.668374389983E+03   -0.28027E-07   -0.30474E-07  2280   0.427E-03
   1 F= -.66837439E+03 E0= -.66837439E+03  d E =-.126905-122
  in kB      -0.49315    -0.26162    -0.15848    -0.36922     0.02925     0.01324
  largest force 7.5 meV/Å
point 11
DAV:  14    -0.668374465393E+03   -0.83157E-07   -0.60145E-07  2280   0.459E-03
   1 F= -.66837447E+03 E0= -.66837447E+03  d E =-.631145-122
  in kB      -0.49330    -0.26793    -0.15997    -0.39276     0.03366     0.00648
  largest force 8.2 meV/Å
point 12
DAV:  14    -0.668374487235E+03    0.43583E-07   -0.34253E-07  2280   0.583E-03
   1 F= -.66837449E+03 E0= -.66837449E+03  d E =-.194530-122
  in kB      -0.48074    -0.27269    -0.15762    -0.38716     0.03224    -0.00519
  largest force 2.9 meV/Å
point 13
DAV:  14    -0.668374487197E+03   -0.10550E-08   -0.13446E-08  2280   0.731E-04
   1 F= -.66837449E+03 E0= -.66837449E+03  d E =-.493827-122
  in kB      -0.47928    -0.27182    -0.15785    -0.38703     0.03212    -0.00497
  largest force 2.8 meV/Å
```

For ε₆ = −0.75%, the points were:

```
point 1
DAV:  13    -0.668372363755E+03    0.13769E-06   -0.20358E-06  2985   0.100E-02
   1 F= -.66837236E+03 E0= -.66837236E+03  d E =-.681626E-27
  in kB      -0.00333    -0.19356    -0.35869     1.25495     0.27494    -0.00672
  largest force 86.0 meV/Å
point 2
DAV:  10    -0.668375300240E+03   -0.16621E-05   -0.90680E-06  4380   0.187E-02
   1 F= -.66837530E+03 E0= -.66837530E+03  d E =-.121063E-19
  in kB      -0.14882     0.06557    -0.21507     0.23437     0.16790     0.14242
  largest force 11.4 meV/Å
point 3
DAV:   9    -0.668375315594E+03    0.74505E-06   -0.17744E-05  4950   0.205E-02
   1 F= -.66837532E+03 E0= -.66837532E+03  d E =-.107544E-15
  in kB      -0.24583    -0.01809    -0.27283     0.16265     0.14741     0.17667
  largest force 14.2 meV/Å
point 4
DAV:   8    -0.668375378968E+03   -0.35213E-06   -0.98861E-07  2685   0.132E-02
   1 F= -.66837538E+03 E0= -.66837538E+03  d E =-.337241E-13
  in kB      -0.17710     0.04971    -0.23464     0.21753     0.15368     0.17075
  largest force 5.1 meV/Å
point 5
DAV:  14    -0.668375325448E+03    0.89785E-08   -0.39313E-07  2280   0.438E-03
   1 F= -.66837533E+03 E0= -.66837533E+03  d E =-.943788E-11
  in kB      -0.23639    -0.03477    -0.32666     0.30204     0.15807     0.15837
  largest force 3.6 meV/Å
point 6
DAV:  14    -0.668375379125E+03   -0.26419E-07   -0.24859E-07  2280   0.448E-03
   1 F= -.66837538E+03 E0= -.66837538E+03  d E =-.250128-121
  in kB      -0.21818    -0.00286    -0.28391     0.26495     0.15516     0.16581
  largest force 4.5 meV/Å
point 7
DAV:  14    -0.668357951039E+03    0.84725E-06   -0.10441E-05  4800   0.170E-02
   1 F= -.66835795E+03 E0= -.66835795E+03  d E =-.562325E-16
  in kB      -0.14590     0.34680     0.40202    -0.75084     0.01822     0.37286
  largest force 99.2 meV/Å
point 8
DAV:  14    -0.668375362460E+03    0.86857E-06   -0.45591E-06  3690   0.179E-02
   1 F= -.66837536E+03 E0= -.66837536E+03  d E =-.341605-120
  in kB      -0.18737     0.03201    -0.22058     0.20748     0.14581     0.17710
  largest force 4.7 meV/Å
point 9
DAV:  14    -0.668375355123E+03   -0.68241E-07   -0.23049E-07  2280   0.478E-03
   1 F= -.66837536E+03 E0= -.66837536E+03  d E =-.134947-119
  in kB      -0.20473     0.01426    -0.23246     0.20470     0.14547     0.17838
  largest force 4.4 meV/Å
point 10
DAV:  14    -0.668375355269E+03   -0.57480E-09   -0.12411E-08  2280   0.980E-04
   1 F= -.66837536E+03 E0= -.66837536E+03  d E =-.154146-118
  in kB      -0.20534     0.01353    -0.23267     0.20496     0.14530     0.17818
  largest force 4.3 meV/Å
```

Less the offset, the relaxed stress is 0.017 -0.004 -0.015 -0.003 0.000 0.039 GPa, and the opposite strain's -0.010 -0.032 -0.008 -0.015 -0.018 -0.020. Half their difference is 0.014 0.014 -0.004 0.006 0.009 0.030 GPa. Doubled, that is 0.027 0.029 -0.007 0.011 0.018 0.059 GPa, against the whole strain's 0.026 0.026 -0.014 0.011 0.017 0.061. The difference has a part of 0.0035 GPa that is common to the three normal stresses, and at most 0.0033 GPa besides. The first is read as noise in the pressure, which any strain would have, and over a normal strain of 1% it is 0.35 GPa in a constant. The second holds noise as well as any curvature, and over the whole strain's smallest component, 1.5%, it is 0.22 GPa.

### The tensor

A least-squares fit of a tensor with the crystal's symmetry to all these stresses has 15 to spare. It leaves at most 0.11 GPa unexplained in a constant, and a standard deviation of 0.08 GPa. With the atoms relaxed it is, in GPa:

```
    22.9      8.2      9.4      1.6      0.1      1.8
     8.2     19.7     11.1     -0.3      0.6      1.8
     9.4     11.1     20.3      0.9     -0.1     -0.9
     1.6     -0.3      0.9      5.3     -1.1      0.7
     0.1      0.6     -0.1     -1.1      6.3      1.2
     1.8      1.8     -0.9      0.7      1.2      4.0
```

With the atoms clamped it is:

```
    63.1     21.6     25.4     -1.5     -6.6      4.6
    21.6     50.6     22.4     -4.5      2.2     -0.6
    25.4     22.4     62.5     -3.6      2.4     -1.9
    -1.5     -4.5     -3.6     18.4     -2.0      2.3
    -6.6      2.2      2.4     -2.0     21.3     -1.3
     4.6     -0.6     -1.9      2.3     -1.3     17.8
```

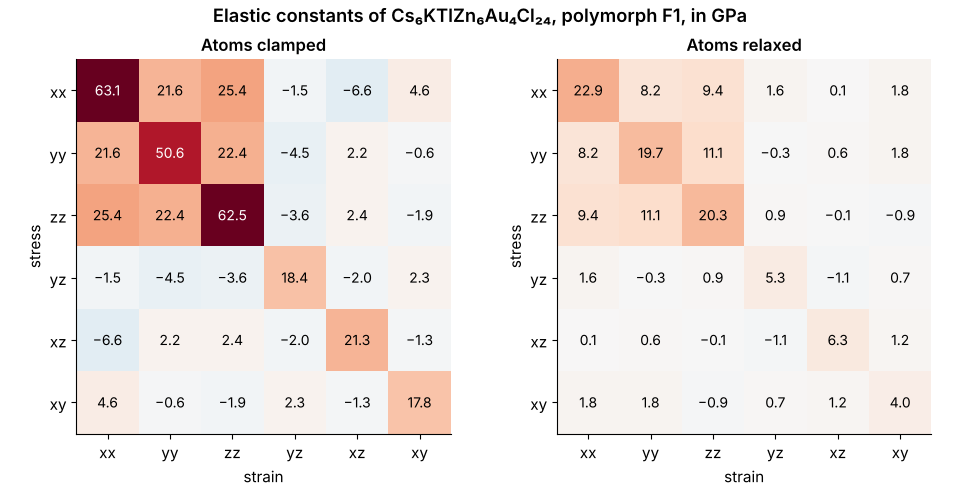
The elastic constants of polymorph F1 in GPa, with the atoms carried along by the strain (left) and after they relax (right). The atoms' own relaxation lowers the six diagonal constants by 61 to 77%.

The error bar of a constant is taken as the root of the summed squares of the fit's scatter, the change with the mesh and the change with the size of the strain, which is √(0.08² + 0.01² + 0.22²) = 0.23 GPa. A constant with an index of 1, 2 or 3 also has the noise in the pressure, which makes √(0.23² + 0.35²) = 0.42 GPa. It covers those alone, as far as the runs here test them. It leaves out the cutoff, the Fourier grids, the limit on forces, the stress left in the unstrained cell, the functional's error and the effect of temperature.

A crystal is mechanically stable if every strain costs energy, which needs all six eigenvalues to be positive in Kelvin's form, where each shear's row and column is multiplied by √2. They are 4.5, 9.3, 10.4, 14.5, 15.2 and 40.4 GPa. It is mechanically stable, since the tensor's least eigenvalue is 4.5 GPa, for a strain in the proportions ε₁ = −0.1, ε₂ = −0.33, ε₃ = 0.37, ε₄ = −0.43, ε₅ = −0.35, ε₆ = 1. This tests uniform strains only. The atoms relax within each strained cell's own size and symmetry, so an unstable vibration need not show.

### A polycrystal's moduli

The compliance is the tensor's inverse. In 1/TPa it is:

```
   59.29    -9.74   -22.79   -10.27     2.94   -25.90
   -9.74    84.87   -45.26    22.10     4.51   -48.66
  -22.79   -45.26    88.10   -19.45    -7.83    55.90
  -10.27    22.10   -19.45   211.95    45.07   -60.18
    2.94     4.51    -7.83    45.07   178.40   -64.71
  -25.90   -48.66    55.90   -60.18   -64.71   322.64
```

Voigt's bound gives every grain the same strain. With A = C₁₁ + C₂₂ + C₃₃ = 62.8, B = C₁₂ + C₁₃ + C₂₃ = 28.7 and D = C₄₄ + C₅₅ + C₆₆ = 15.7 GPa, the bulk modulus is (A + 2B)/9 = 13.4 GPa and the shear modulus (A − B + 3D)/15 = 5.4 GPa. Reuss's bound gives every grain the same stress. The same sums of the compliance are A′ = 232.27, B′ = -77.79 and D′ = 712.99 per TPa, so the bulk modulus is 1/(A′ + 2B′) = 13.0 GPa and the shear modulus 15/(4A′ − 4B′ + 3D′) = 4.4 GPa.

Hill's means of the two bounds are K = 13.2 GPa and G = 4.9 GPa. Young's modulus is then 9KG/(3K + G) = 13.1 GPa, and Poisson's ratio (3K − 2G)/(6K + 2G) = 0.334. The universal index of anisotropy comes from the ratios of the bounds, as 5 × 5.406/4.439 + 13.361/13.041 − 6 = 1.11, where an isotropic solid has 0.

Pugh's ratio K/G is 2.68. The larger it is, the more easily the crystal shears for its resistance to compression.

### How it depends on direction

Written with four indices, C_ijkl is the entry of Voigt's matrix, and S_ijkl is that of the compliance above, halved for each of its two pairs of indices that is a shear. Along a unit vector n, Young's modulus is 1/(S_ijkl n_i n_j n_k n_l), and the linear compressibility, by which a pressure shortens that direction, is S_ijkk n_i n_j. The shear modulus and Poisson's ratio also depend on a second direction at right angles, so the table has their ranges. The squares of the three sound speeds are the eigenvalues of C_ijkl n_j n_l over the density. The directions are those of the conventional cell.

| direction | Young's modulus (GPa) | linear compressibility (1/TPa) | shear modulus (GPa) | Poisson's ratio | sound speeds (km/s) |
| --- | --- | --- | --- | --- | --- |
| [1 0 0] | 16.9 | 26.76 | 2.9 to 6.5 | 0.13 to 0.41 | 0.92, 1.29, 2.38 |
| [0 1 0] | 11.9 | 29.74 | 2.9 to 5.4 | 0.11 to 0.53 | 0.93, 1.18, 2.22 |
| [0 0 1] | 12.3 | 18.86 | 4.7 to 6.5 | 0.15 to 0.62 | 1.14, 1.30, 2.26 |
| [1 1 0] | 13.4 | 19.02 | 4.0 to 6.4 | 0.08 to 0.66 | 1.04, 1.27, 2.36 |
| [1 −1 0] | 6.7 | 37.69 | 5.6 to 7.5 | 0.20 to 0.55 | 1.20, 1.36, 1.94 |
| [1 0 1] | 14.8 | 21.10 | 4.5 to 6.5 | 0.25 to 0.44 | 1.10, 1.28, 2.34 |
| [1 0 −1] | 14.2 | 21.70 | 3.0 to 5.4 | 0.12 to 0.57 | 0.94, 1.20, 2.34 |
| [0 1 1] | 13.7 | 18.52 | 3.8 to 6.9 | 0.25 to 0.49 | 1.03, 1.32, 2.32 |
| [0 1 −1] | 14.2 | 27.47 | 3.0 to 4.8 | 0.08 to 0.53 | 1.00, 1.11, 2.25 |
| [1 1 1] | 15.4 | 16.68 | 5.0 to 6.1 | 0.28 to 0.46 | 1.11, 1.25, 2.40 |
| [1 1 −1] | 8.2 | 22.75 | 5.2 to 7.1 | 0.13 to 0.68 | 1.15, 1.35, 2.09 |
| [1 −1 1] | 13.4 | 30.50 | 3.0 to 6.5 | 0.10 to 0.50 | 0.92, 1.31, 2.22 |
| [1 −1 −1] | 14.2 | 25.09 | 2.8 to 5.7 | 0.08 to 0.56 | 0.87, 1.22, 2.33 |

Over all directions, given as Cartesian unit vectors, Young's modulus runs from 6.6 GPa along (-0.63, 0.78, 0.03) to 19.1 GPa along (0.93, 0.27, 0.26), and the linear compressibility runs from 16.63 per TPa along (0.52, 0.55, 0.65) to 38.21 per TPa along (-0.62, 0.77, -0.15). The shear modulus runs from 2.2 to 7.6 GPa, and Poisson's ratio from 0.02 to 0.76.

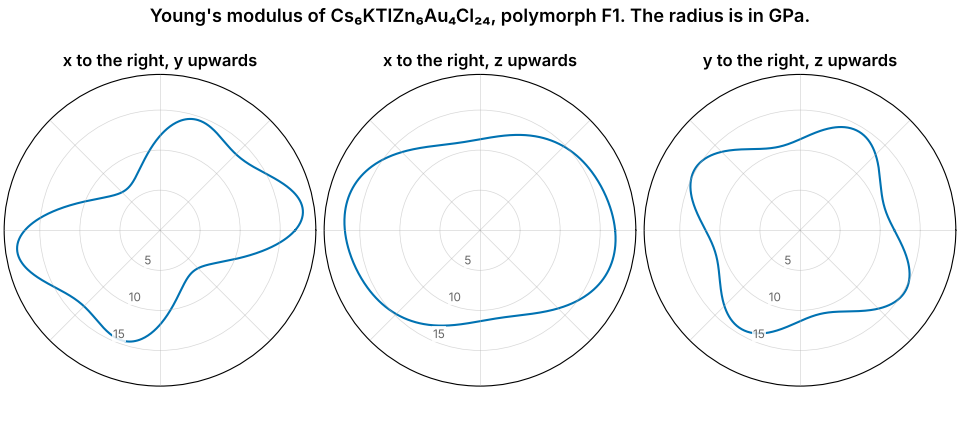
Young's modulus of polymorph F1 along each direction in the three Cartesian planes. An isotropic solid would give three equal circles. Over all directions, in these planes or not, it runs from 6.6 to 19.1 GPa.

### Sound and the Debye temperature

With the standard atomic masses, the cell's 3071.86 u in 1255.71 Å³ make a density ρ of 4.062 g/cm³. In a polycrystal the longitudinal speed is √((K + 4G/3)/ρ) = 2.206 km/s and the transverse √(G/ρ) = 1.101 km/s. With these as v_l and v_t, Debye's mean speed is v = [(2/v_t³ + 1/v_l³)/3]^(−1/3) = 1.235 km/s. Averaging the single crystal's own 1/v³ over directions gives 1.220 km/s instead. With 42 atoms in the cell, Debye's wave number is k_D = (6π² N/V)^(1/3) = 1.2558 per Å, and the Debye temperature is ħ k_D v/k_B = 118 K. It governs the lattice's heat capacity at low temperatures, and ignores the optical branches.

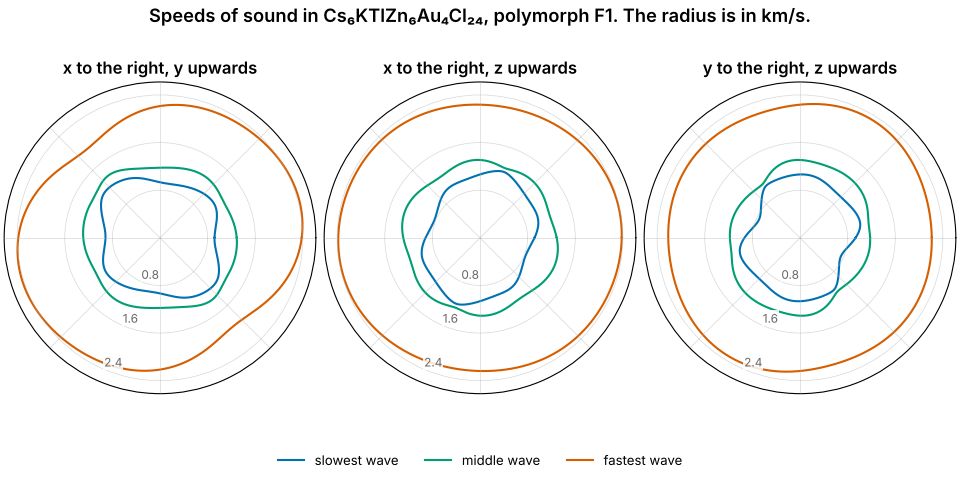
The phase speeds of the three sound waves of polymorph F1 along each direction in the three Cartesian planes. In these planes the slowest falls to 0.75 km/s, and the fastest reaches 2.42 km/s.

For error bars, the working above was repeated on 1,000 tensors. In each, every independent constant was shifted by a Gaussian draw with a standard deviation of 0.23 GPa. The noise in the pressure, 0.35 GPa, was drawn once for all the constants whose indices are both at most 3, and separately for each that has one such index. Half the range that holds the middle 68% of the results gives K = 13.2 ± 0.4 GPa, G = 4.9 ± 0.2 GPa, a Young's modulus of 13.1 ± 0.4 GPa, a Poisson's ratio of 0.334 ± 0.006, a longitudinal speed of 2.21 ± 0.02 km/s, a transverse speed of 1.10 ± 0.02 km/s and a Debye temperature of 118 ± 2 K. These leave out the uncertainty of Hill's mean itself, which the bounds put within ±0.2 GPa for K and ±0.5 GPa for G.

### Films

A film that is held to a substrate has an equal strain e in its plane and no stress on its faces. Its energy per volume is M e², where M is the plane's biaxial modulus, and its strain along the normal is proportional to e. The tensor gives these for the low-index planes:

| plane | biaxial modulus (GPa) | normal strain over e | energy at a misfit of 2% (meV/atom) |
| --- | --- | --- | --- |
| (1 0 0) | 24.4 | -0.76 | 1.8 |
| (0 1 0) | 22.2 | -0.96 | 1.7 |
| (0 0 1) | 19.1 | -1.01 | 1.4 |
| (1 1 0) | 16.8 | -1.12 | 1.3 |
| (1 0 1) | 22.8 | -0.84 | 1.7 |
| (1 0 −1) | 20.8 | -0.95 | 1.6 |
| (1 −1 0) | 14.8 | -1.44 | 1.1 |
| (0 1 1) | 18.5 | -1.01 | 1.4 |
| (0 1 −1) | 23.5 | -0.90 | 1.8 |
| (1 1 1) | 20.8 | -0.83 | 1.6 |
| (1 1 −1) | 14.7 | -1.27 | 1.1 |
| (1 −1 1) | 18.4 | -1.27 | 1.4 |
| (1 −1 −1) | 19.4 | -1.14 | 1.4 |

### How far to trust it

These are the constants of a perfect crystal at 0 K without vibrations. Warming usually softens a crystal, and pores soften a polycrystal much more. No error bar here covers the functional's own error. The cell has no centre of inversion, so a strain may polarise it. These constants are at zero electric field, and the sound speeds leave out the stiffening that such a polarisation would bring.

## Ideal strength of Cs6KTlZn6Au4Cl24, polymorph F1

The ideal strength is the highest stress that a perfect crystal bears before it gives way. A real one fails at its flaws far sooner, but the ideal strength sets the limit, and shows which bonds go first and whether shear or tension is the easier way to fail.

The values are for this polymorph's structure F1-1.

The settings and the unstrained structure are those of the elastic constants: VASP with plane waves up to 600 eV and r²SCAN+rVV10, in a cell of 42 atoms with a 2×2×2 k-mesh. There is no spin polarisation or spin–orbit coupling. A load is applied in steps, each to the last one's relaxed cell. One strain is imposed, and the other five and the atoms relax until those stresses match the unstrained cell's, to forces under 10 meV/Å, or 20 after eight points. A relaxation starts from a guess in the open learned potential PET-OMat, where that stays near the start. That guess could break a bond too soon, so where the stress falls by over 3% straight after its highest, the step is done again without it. A load ends once its stress has fallen by about 2% from its highest, or after twelve steps, or at a step that doesn't settle. So only the first peak is found, which may be a slip or a change of structure rather than a fracture. The first pull is across the most widely spaced planes. The shear slides the most widely spaced planes along their shortest repeat, in one sense only. The cell keeps whatever symmetry the load leaves it, so a weaker way of failing that breaks that symmetry, or needs a larger cell, would be missed. The numbers of k-points and of points in the Fourier grids stay as they were, so along a stretch the k-mesh gets finer and the grids coarser.

For each point the listings have VASP's last cycle, its energy in eV and its stress, and then the largest force. The stress is in kbar, in the order xx, yy, zz, xy, yz, zx, and is positive in compression. In the tables it is multiplied by −0.1 and resolved on the load. It is the true stress, and the strain is the engineering one. Normal stresses first have the finite basis's offset taken off, which is 0.031 GPa, with tension positive, times the unstrained volume over the cell's own. The unstrained cell keeps a stress of 0.006 -0.015 -0.009 -0.010 -0.009 0.008 GPa, with tension positive and in the order xx, yy, zz, yz, xz, xy. Indices are the conventional cell's, and Cartesian directions refer to the frame that has x along a and y in the plane of a and b. The unstrained cell's last point was:

```
DAV:   5    -0.668375824094E+03   -0.61948E-07   -0.86791E-07  2280   0.895E-03
   1 F= -.66837582E+03 E0= -.66837582E+03  d E =-.105701-117
  in kB      -0.36617    -0.16374    -0.21760    -0.07810     0.10144     0.08592
```

Gaps are followed on the k-mesh alone, whose points are in the calculated cell's reciprocal vectors, so the true one may be smaller.

The levels, in eV, are:

```
on the mesh  k = 0.0000 0.5000 0.5000  highest filled 0.7114  lowest empty 4.3006
on the mesh  k = 0.0000 0.0000 0.0000  highest filled 0.6814  lowest empty 4.2522
```

The gap is 4.2522 − 0.7114 = 3.5408 eV.

### The pull across (0 0 1)

In Cartesian axes the pull is along (0.00, 0.00, 1.00). Each step adds a strain of 4% to the last cell. Step 6, where the stress falls, started without a guess.

Step 1:

```
point 1
DAV:  11    -0.668307483436E+03    0.18462E-05   -0.34203E-06  3480   0.189E-02
   1 F= -.66830748E+03 E0= -.66830748E+03  d E =-.281049E-29
  in kB       0.01834     0.03297    -4.15011    -0.02561     0.10830     0.22078
  largest force 23.4 meV/Å
point 2
DAV:  13    -0.668311443907E+03   -0.16280E-06   -0.34204E-06  3150   0.191E-02
   1 F= -.66831144E+03 E0= -.66831144E+03  d E =-.769032E-14
  in kB      -0.40202    -0.16562    -4.41708    -0.01870     0.09287     0.09082
  largest force 13.5 meV/Å
point 3
DAV:  10    -0.668311871390E+03   -0.50299E-07   -0.71557E-06  4080   0.204E-02
   1 F= -.66831187E+03 E0= -.66831187E+03  d E =-.553756-124
  in kB      -0.50400    -0.25263    -4.42627    -0.06489     0.10048     0.06826
  largest force 8.3 meV/Å
point 4
DAV:   9    -0.668311992896E+03    0.18260E-06   -0.25232E-06  3045   0.260E-02
   1 F= -.66831199E+03 E0= -.66831199E+03  d E =-.392165-117
  in kB      -0.41035    -0.17901    -4.34157    -0.07709     0.09102     0.07435
  largest force 6.9 meV/Å
point 5
DAV:  12    -0.668300753439E+03   -0.16519E-05   -0.12760E-05  4665   0.227E-02
   1 F= -.66830075E+03 E0= -.66830075E+03  d E =-.823383-113
  in kB       0.12133     0.10730    -3.81804    -0.11595     0.14265     0.16379
  largest force 32.3 meV/Å
point 6
DAV:  12    -0.668311500589E+03    0.11068E-05   -0.18334E-05  5145   0.217E-02
   1 F= -.66831150E+03 E0= -.66831150E+03  d E =-.261277-109
  in kB      -0.51770    -0.32526    -4.47263    -0.07691     0.09105     0.09682
  largest force 18.1 meV/Å
point 7
DAV:   9    -0.668311937890E+03    0.13360E-05   -0.96308E-06  4245   0.240E-02
   1 F= -.66831194E+03 E0= -.66831194E+03  d E =-.885977-109
  in kB      -0.29663    -0.09864    -4.24952    -0.03607     0.12792     0.07915
  largest force 16.1 meV/Å
point 8
DAV:   9    -0.668311987098E+03    0.85963E-06   -0.26369E-06  2880   0.157E-02
   1 F= -.66831199E+03 E0= -.66831199E+03  d E =-.533778-108
  in kB      -0.34524    -0.13989    -4.31786    -0.06203     0.10861     0.08473
  largest force 4.4 meV/Å
```

The last point's cell, positions and forces are:

```
  volume of cell :     1266.95
      direct lattice vectors                 reciprocal lattice vectors
     9.402711113  0.116662545 -0.000455217     0.106378130 -0.002172242 -0.023271010
     0.189659874  9.561322023 -0.025518405    -0.001298197  0.104575540 -0.014335018
     3.122661627  1.970280346 14.090620883     0.000001086  0.000189318  0.070942481

 POSITION                                       TOTAL-FORCE (eV/Angst)
 -----------------------------------------------------------------------------------
      9.23822      7.79774     10.52481         0.000818     -0.000495     -0.000884
      3.77287      7.73351      6.40691         0.001271      0.001507      0.000462
      3.65250      8.36180     10.11363        -0.001503      0.001051      0.000149
     11.64304      3.30661     10.87962         0.000436      0.001184      0.001214
      8.15658      5.66794      0.52790         0.000183     -0.000138     -0.000408
      5.59742      7.74393      2.38646        -0.001395     -0.000947     -0.000164
      6.82650      8.47198     13.39017        -0.000121     -0.000297     -0.000251
      9.67142     10.88305     12.98265        -0.000417     -0.000289      0.001024
      4.62103      5.07848     12.83750         0.000122      0.000918     -0.000475
      8.07292      4.45608     11.66043         0.000322     -0.000370     -0.000320
      4.66743      3.10697      2.20822        -0.000946     -0.000009      0.000379
      3.20005      0.36369      0.38612        -0.000413      0.000641     -0.000304
      1.93524      3.69224      5.18501         0.000023     -0.000187     -0.001160
      8.21604      4.01917      7.34637         0.000895     -0.000108      0.000447
      8.11332      3.74150      3.62038        -0.000052      0.000161     -0.000248
      1.90459      6.87062      2.44991        -0.001050     -0.001057      0.000834
      5.91849      1.13204      4.91532        -0.000660     -0.000389      0.000742
      9.30555      0.63350      2.07523        -0.001769     -0.001389      0.000478
      9.56695     10.41945      6.05102        -0.000151     -0.000429     -0.000545
      7.88472      7.20800      5.49616        -0.000876      0.000388      0.001618
      6.72754      9.07805      8.18749         0.000251      0.001496      0.000186
      5.67728      1.86734     10.96515         0.000458      0.000055     -0.000466
      3.49486      1.63893      7.81502        -0.001296      0.001480     -0.000185
      4.88820      4.81896      8.79001         0.000717     -0.000135      0.000107
      6.30487      6.79893     10.66180        -0.001697      0.000708      0.000941
      4.95753      8.22397      0.24241         0.000958      0.000352      0.000216
      9.17410      3.19366      5.50535         0.000147      0.000001      0.000683
      4.08550      2.93090      9.65547         0.000735     -0.000347     -0.000884
      7.49130      9.42381      5.99586        -0.001050      0.000025     -0.000359
      6.22665      3.57190     12.50309         0.000535     -0.000372      0.000242
      4.38535      9.03747      8.11133        -0.000294     -0.000961     -0.000759
      9.04887      1.57275      9.60938         0.000502     -0.000687     -0.000332
      7.33310      2.45230      0.02817         0.000082     -0.000093     -0.000497
      3.63373     10.07328     13.28067        -0.000326      0.000769      0.000389
      2.98277      9.94752      3.93421        -0.000166      0.000425     -0.000059
     10.98842      5.90828      8.30783        -0.000670      0.000358      0.001291
      5.30115      4.67051      5.31699        -0.000467      0.000386      0.000419
     10.25934      7.67701     12.56928         0.003215     -0.001721     -0.002392
      7.61711      8.91575      2.34582         0.002285     -0.000593     -0.001410
      4.21428      4.77041      0.73744        -0.000152     -0.000530      0.000213
      9.52844      7.14051      3.87565         0.001064     -0.000291     -0.000332
      1.28631      3.91837      1.96781         0.000453     -0.000068      0.000404
 -----------------------------------------------------------------------------------
    total drift:                                0.012595     -0.005657     -0.008744
```

The levels, in eV, are:

```
on the mesh  k = 0.0000 0.5000 0.5000  highest filled 0.6405  lowest empty 4.2345
on the mesh  k = 0.0000 0.5000 0.0000  highest filled 0.6385  lowest empty 4.2133
```

The gap is 4.2133 − 0.6405 = 3.5728 eV.

Step 2:

```
point 1
DAV:  11    -0.668119344508E+03    0.17528E-05   -0.20413E-06  3180   0.166E-02
   1 F= -.66811934E+03 E0= -.66811934E+03  d E =-.301292E-31
  in kB       0.07667     0.06700    -7.97921    -0.03194     0.04491     0.23823
  largest force 17.7 meV/Å
point 2
DAV:  13    -0.668122490553E+03   -0.97663E-06   -0.51381E-06  3315   0.135E-02
   1 F= -.66812249E+03 E0= -.66812249E+03  d E =-.632760E-13
  in kB      -0.22570    -0.07790    -8.20523    -0.07434     0.06332     0.07331
  largest force 19.9 meV/Å
point 3
DAV:  12    -0.668123187609E+03   -0.70839E-06   -0.25330E-06  2880   0.174E-02
   1 F= -.66812319E+03 E0= -.66812319E+03  d E =-.181270-116
  in kB      -0.44945    -0.22727    -8.32096    -0.08723     0.09293     0.04855
  largest force 13.6 meV/Å
point 4
DAV:  11    -0.668123498600E+03    0.14097E-05   -0.14016E-06  2880   0.805E-03
   1 F= -.66812350E+03 E0= -.66812350E+03  d E =-.154570-110
  in kB      -0.60961    -0.35331    -8.43790    -0.08551     0.12523     0.06837
  largest force 12.4 meV/Å
point 5
DAV:   7    -0.668123550508E+03   -0.86968E-06   -0.13829E-05  5160   0.361E-02
   1 F= -.66812355E+03 E0= -.66812355E+03  d E =-.670352-109
  in kB      -0.25429     0.01832    -8.04792    -0.05433     0.13012     0.08462
  largest force 4.6 meV/Å
point 6
DAV:   7    -0.668123689306E+03   -0.19038E-05   -0.17513E-05  5835   0.289E-02
   1 F= -.66812369E+03 E0= -.66812369E+03  d E =-.851193-108
  in kB      -0.31869    -0.12084    -8.22986    -0.06612     0.11127     0.10952
  largest force 5.9 meV/Å
point 7
DAV:  14    -0.668108362803E+03    0.33156E-06   -0.13579E-05  4425   0.161E-02
   1 F= -.66810836E+03 E0= -.66810836E+03  d E =-.134631-110
  in kB      -0.20461    -0.85311    -8.35087    -0.20874    -0.03933     0.08034
  largest force 81.8 meV/Å
point 8
DAV:  13    -0.668123737195E+03   -0.71507E-06   -0.36432E-06  3390   0.294E-02
   1 F= -.66812374E+03 E0= -.66812374E+03  d E =-.389085-103
  in kB      -0.31815    -0.14871    -8.17361    -0.08302     0.08552     0.09860
  largest force 11.6 meV/Å
point 9
DAV:   8    -0.668123791939E+03   -0.91156E-06   -0.91595E-06  4650   0.479E-02
   1 F= -.66812379E+03 E0= -.66812379E+03  d E =-.525461-102
  in kB      -0.20441    -0.11111    -8.10377    -0.09976     0.07449     0.07024
  largest force 23.4 meV/Å
point 10
DAV:   8    -0.668123751757E+03   -0.34230E-06   -0.11962E-06  2700   0.189E-02
   1 F= -.66812375E+03 E0= -.66812375E+03  d E =-.591572-101
  in kB      -0.35568    -0.20556    -8.24013    -0.09076     0.09331     0.08518
  largest force 4.6 meV/Å
```

The last point's cell, positions and forces are:

```
  volume of cell :     1281.09
      direct lattice vectors                 reciprocal lattice vectors
     9.279790421  0.204395437  0.019225995     0.107878842 -0.003221824 -0.022600812
     0.278282403  9.423228456 -0.015008277    -0.002309621  0.106166813 -0.013898773
     3.131283767  1.987716096 14.662977680    -0.000143814  0.000112891  0.068214380

 POSITION                                       TOTAL-FORCE (eV/Angst)
 -----------------------------------------------------------------------------------
      9.24779      7.75555     11.00410        -0.000118     -0.000306      0.000855
      3.77438      7.74625      6.76074        -0.000105     -0.000621     -0.000788
      3.66688      8.40995     10.47395         0.000325      0.000452     -0.001865
     11.54698      3.45067     11.35476        -0.000079      0.000396      0.000234
      8.11950      5.63289      0.46104        -0.000130      0.000618      0.000511
      5.61616      7.66009      2.39395        -0.000036     -0.000209      0.000454
      6.88266      8.34706     14.03103        -0.000337      0.001216      0.000222
      9.65913     10.79635     13.45711        -0.000895     -0.000346      0.001222
      4.60519      5.10225     13.39097         0.000921     -0.000928     -0.000197
      8.02765      4.48889     12.12706        -0.000062     -0.000232      0.000315
      4.62528      3.08561      2.43909         0.000272      0.000368     -0.000996
      3.18833      0.42255      0.35720        -0.000197     -0.000411      0.000469
      1.97905      3.62216      5.31943        -0.000463     -0.000114     -0.000369
      8.21044      4.02931      7.62506         0.000130     -0.000190      0.000077
      8.01317      3.77392      3.86602         0.000152      0.000468      0.000004
      1.87538      6.74892      2.49705         0.000478      0.000813     -0.000435
      5.81177      1.14791      5.17325         0.000796     -0.000782     -0.000244
      9.18418      0.75021      2.10857        -0.000509      0.000112      0.000280
      9.58343     10.32326      6.31102        -0.000694     -0.000289     -0.000682
      7.83885      7.16186      5.68134        -0.000183     -0.000565     -0.000672
      6.78246      9.01428      8.50155        -0.000376     -0.000408     -0.000424
      5.67289      1.89069     11.46063        -0.000484      0.000113      0.000697
      3.52340      1.80426      8.20877         0.001501      0.000482      0.000460
      4.96796      4.86649      9.26492        -0.000521     -0.000403      0.000680
      6.27647      6.85930     11.19696         0.000247      0.000029     -0.001148
      5.01440      8.11991      0.23304         0.001890     -0.001807     -0.001869
      9.11046      3.23989      5.73683         0.000268     -0.000211     -0.000503
      4.12068      2.98934     10.12446        -0.000418      0.000706      0.001136
      7.49901      9.35894      6.29527        -0.000624      0.003548     -0.001329
      6.20368      3.60073     13.01047         0.000438     -0.002158      0.000133
      4.43169      9.03085      8.46271        -0.000236      0.000646      0.002544
      9.04393      1.63771      9.98972        -0.000923      0.000187      0.000666
      7.14771      2.45906      0.01668         0.001142      0.000316     -0.000596
      3.73036      9.99561     13.82190        -0.000465     -0.000274      0.000101
      3.03962      9.74068      4.03295         0.000246     -0.000187      0.000178
     10.92601      5.94268      8.66821         0.000612     -0.000134      0.000533
      5.25842      4.60955      5.70356         0.000483     -0.000945     -0.000048
     10.27763      7.64099     13.04691        -0.003349      0.000756      0.003089
      7.60533      8.86719      2.38609        -0.000426      0.000036      0.000383
      4.17976      4.68870      0.90328         0.001281      0.000637     -0.001583
      9.42921      7.10654      4.00738         0.000389     -0.000675     -0.001199
      1.23797      3.78991      2.05211         0.000059      0.000299     -0.000297
 -----------------------------------------------------------------------------------
    total drift:                               -0.003572      0.005181      0.023370
```

The levels, in eV, are:

```
on the mesh  k = 0.0000 0.5000 0.5000  highest filled 0.5461  lowest empty 4.1371
on the mesh  k = 0.0000 0.5000 0.0000  highest filled 0.5438  lowest empty 4.1199
```

The gap is 4.1199 − 0.5461 = 3.5738 eV.

Step 3:

```
point 1
DAV:  11    -0.667822132017E+03    0.76724E-06   -0.13350E-06  3060   0.171E-02
   1 F= -.66782213E+03 E0= -.66782213E+03  d E =-.152737E-17
  in kB       0.14456     0.27897   -10.68976     0.01712     0.08035     0.26376
  largest force 20.1 meV/Å
point 2
DAV:  10    -0.667825756534E+03   -0.25713E-06   -0.15716E-05  4560   0.279E-02
   1 F= -.66782576E+03 E0= -.66782576E+03  d E =-.393205-123
  in kB      -0.25981     0.01485   -10.83647    -0.10707     0.11114     0.12465
  largest force 13.5 meV/Å
point 3
DAV:  10    -0.667826590639E+03    0.84976E-07   -0.19661E-06  2985   0.116E-02
   1 F= -.66782659E+03 E0= -.66782659E+03  d E =-.130331-111
  in kB      -0.43996    -0.18698   -10.82932    -0.12873     0.11310     0.06366
  largest force 11.0 meV/Å
point 4
DAV:  10    -0.667827371662E+03    0.90405E-06   -0.42301E-06  3600   0.156E-02
   1 F= -.66782737E+03 E0= -.66782737E+03  d E =-.754427-104
  in kB      -0.50102    -0.28127   -10.80811    -0.11578     0.10840     0.05022
  largest force 9.5 meV/Å
point 5
DAV:   7    -0.667827418540E+03   -0.11604E-06   -0.18497E-05  5970   0.316E-02
   1 F= -.66782742E+03 E0= -.66782742E+03  d E =-.146354-100
  in kB      -0.33276    -0.17608   -10.68672    -0.11116     0.12907     0.02691
  largest force 6.2 meV/Å
```

The last point's cell, positions and forces are:

```
  volume of cell :     1303.76
      direct lattice vectors                 reciprocal lattice vectors
     9.126154699  0.224143518  0.059769561     0.109801457 -0.003304014 -0.022160275
     0.294452769  9.378143994  0.060731374    -0.002530075  0.106802354 -0.014207952
     3.146901974  2.107033753 15.278364407    -0.000419491 -0.000411613  0.065595201

 POSITION                                       TOTAL-FORCE (eV/Angst)
 -----------------------------------------------------------------------------------
      9.11565      7.88744     11.63185        -0.001130      0.001574      0.000143
      3.72421      7.83556      7.20364        -0.001005     -0.000806     -0.000437
      3.64667      8.54624     10.90731         0.000858     -0.000416     -0.000219
     11.40119      3.56086     11.86062         0.001324     -0.000983      0.000607
      7.96016      5.58902      0.47898         0.000299     -0.000739      0.001092
      5.52534      7.61107      2.44716        -0.000023     -0.000918      0.000538
      6.79714      8.38261     14.76239        -0.001382      0.000410      0.000179
      9.52661     10.85684     14.05026         0.000494      0.000496     -0.001076
      4.53111      5.16008     13.98478         0.000706     -0.000329      0.000718
      7.93697      4.59431     12.65215         0.002154      0.001290     -0.002758
      4.63992      3.02830      2.54960         0.000838      0.000581     -0.000583
      3.12672      0.43844      0.33511         0.000212     -0.000191      0.000863
      2.10625      3.52145      5.35980         0.001677     -0.000493     -0.000823
      8.33369      4.13300      7.93458        -0.000002      0.001136     -0.000624
      7.90786      3.84245      4.19486        -0.000869      0.002266     -0.000547
      1.76457      6.73413      2.58780        -0.001303     -0.000067      0.000037
      5.68216      1.20766      5.48414        -0.001599      0.001537      0.001036
      9.00043      0.85449      2.21626        -0.000578      0.000164      0.000644
      9.51517     10.33351      6.66920        -0.000242     -0.000843     -0.000759
      7.69515      7.21721      5.93131        -0.002689     -0.000390     -0.000267
      6.78560      9.03357      8.88198        -0.000338      0.000010      0.000726
      5.63353      1.94924     12.02429         0.001253     -0.000353     -0.000869
      3.59089      1.97512      8.63980        -0.001469     -0.000781      0.000871
      5.05757      4.94729      9.81608        -0.000078      0.000650     -0.001580
      6.15732      6.98636     11.85135         0.000103      0.000277     -0.000641
      4.93174      8.05899      0.27868        -0.001137      0.000007     -0.000972
      9.10188      3.29734      6.00294         0.002304     -0.004079      0.000817
      4.14892      3.06996     10.62454         0.005837     -0.000225      0.002178
      7.42931      9.39279      6.64760        -0.000328      0.000902     -0.000459
      6.14274      3.68164     13.56945         0.000960      0.000185     -0.000577
      4.44036      9.11658      8.88181         0.000714      0.000447      0.001025
      8.92933      1.76707     10.41778        -0.001681     -0.000150     -0.000119
     10.16096      4.52898     15.21893         0.000368     -0.000089      0.000821
      3.71527     10.11165     14.53303        -0.000366      0.000238     -0.000257
      3.04041      9.61361      4.22306        -0.000141     -0.000567      0.000068
     10.83720      6.10573      9.33007        -0.001061     -0.000060      0.000097
      5.23936      4.59953      6.20208        -0.000125      0.000495     -0.000047
     10.14822      7.74314     13.67303         0.000099     -0.000363      0.001244
      7.46534      8.88003      2.50524        -0.000912      0.000355     -0.000191
      4.12331      4.61768      1.02556        -0.000236     -0.000301      0.001175
      9.22532      7.13657      4.20436        -0.001538     -0.000101     -0.001218
      1.19983      3.75625      2.19716         0.000034      0.000228      0.000144
 -----------------------------------------------------------------------------------
    total drift:                                0.007528     -0.007417     -0.005588
```

The levels, in eV, are:

```
on the mesh  k = 0.0000 0.5000 0.5000  highest filled 0.4217  lowest empty 4.0241
on the mesh  k = 0.0000 0.5000 0.0000  highest filled 0.4200  lowest empty 4.0096
```

The gap is 4.0096 − 0.4217 = 3.5879 eV.

Step 4:

```
point 1
DAV:  11    -0.667474844361E+03    0.17129E-05   -0.28317E-06  3390   0.162E-02
   1 F= -.66747484E+03 E0= -.66747484E+03  d E =-.135141E-11
  in kB       0.13223     0.29020   -11.23203     0.11013     0.15627     0.07727
  largest force 22.9 meV/Å
point 2
DAV:  12    -0.667480380662E+03    0.39157E-06   -0.13722E-06  3000   0.128E-02
   1 F= -.66748038E+03 E0= -.66748038E+03  d E =-.860334-112
  in kB      -0.67940    -0.52815   -12.07694    -0.12501     0.11512     0.13310
  largest force 17.1 meV/Å
point 3
DAV:  11    -0.667478844159E+03    0.19674E-05   -0.46042E-06  3480   0.139E-02
   1 F= -.66747884E+03 E0= -.66747884E+03  d E =-.248084-112
  in kB      -0.15719     0.02408   -11.78857    -0.14734     0.12476     0.15817
  largest force 34.2 meV/Å
point 4
DAV:  11    -0.667480862028E+03    0.17376E-05   -0.50356E-06  3660   0.114E-02
   1 F= -.66748086E+03 E0= -.66748086E+03  d E =-.806386-108
  in kB      -0.04070     0.15844   -11.52170    -0.10760     0.13065     0.11250
  largest force 7.7 meV/Å
point 5
DAV:   9    -0.667481438635E+03    0.17915E-05   -0.13244E-05  4740   0.462E-02
   1 F= -.66748144E+03 E0= -.66748144E+03  d E =-.386185-106
  in kB      -0.20673    -0.02791   -11.58169    -0.12571     0.12470     0.08148
  largest force 7.9 meV/Å
```

The last point's cell, positions and forces are:

```
  volume of cell :     1326.15
      direct lattice vectors                 reciprocal lattice vectors
     8.926883498  0.206678276  0.102442736     0.112336114 -0.002826120 -0.021741912
     0.269756436  9.378311644  0.174738705    -0.002305536  0.106973189 -0.014913547
     3.140252369  2.288211940 15.927623249    -0.000697226 -0.001155404  0.063087459

 POSITION                                       TOTAL-FORCE (eV/Angst)
 -----------------------------------------------------------------------------------
      8.89227      8.08607     12.30354         0.002295     -0.000674     -0.001576
      3.60327      7.96560      7.70902        -0.000269     -0.000206      0.000604
      3.60988      8.68915     11.40270         0.000638     -0.000835      0.000065
     11.18448      3.62897     12.41394        -0.001841      0.001712      0.001034
      7.74967      5.51090      0.49431        -0.000357      0.000400      0.001894
      5.38240      7.54903      2.52992        -0.001692      0.002165     -0.000244
      6.61429      8.49648     15.54032         0.000615     -0.001385      0.000959
      9.31136     10.96702     14.72054         0.001185      0.001111     -0.001109
      4.43707      5.22684     14.59578        -0.001349     -0.003660      0.001370
      7.81654      4.71639     13.19131         0.000144      0.000372     -0.000897
      4.62691      2.90027      2.55246        -0.000736     -0.001877      0.001727
      3.06421      0.41729      0.30780        -0.001445      0.001046     -0.000090
      2.21790      3.53173      5.41746        -0.000172      0.001697     -0.002329
      8.43171      4.26455      8.25881        -0.000236      0.001019     -0.001876
      7.73041      3.98311      4.56622        -0.001703     -0.001423     -0.002473
      1.63285      6.79825      2.75088         0.003210     -0.000931     -0.001504
      5.49078      1.36419      5.88518        -0.004724      0.004244     -0.000723
      8.75105      0.96923      2.36258         0.000739     -0.001190     -0.000106
      9.37184     10.43821      7.02605         0.000840     -0.002069     -0.000235
      7.44739      7.37695      6.20920        -0.006302     -0.004058     -0.000300
      6.73466      9.10706      9.29204        -0.001206      0.000962      0.002899
      5.56073      2.01659     12.62103         0.000856      0.000069     -0.000040
      3.62060      2.12119      9.12170        -0.000298     -0.000047     -0.000376
      5.08309      5.03987     10.41373         0.000838      0.001437     -0.001646
      5.97983      7.11431     12.56612         0.000293      0.000778     -0.000171
      4.78548      7.99392      0.36356         0.005850     -0.002364     -0.004422
      9.04871      3.40756      6.27639        -0.003587     -0.003851      0.005891
      4.13989      3.14620     11.15487         0.001715      0.001118      0.000637
      7.28442      9.52780      7.03535        -0.000165      0.004247      0.004412
      6.06253      3.76770     14.15204         0.004361     -0.001934     -0.004506
      4.39610      9.22949      9.36167        -0.002658      0.001770      0.004901
      8.74440      1.91425     10.85664        -0.002276      0.001904     -0.001649
     10.00035      4.63327     15.77559         0.001051      0.000553      0.002439
      3.63771     10.33723     15.37184         0.000035      0.002674      0.000514
      3.01906      9.58582      4.47626         0.001279      0.000352      0.000685
     10.62708      6.26445     10.05993         0.003558     -0.002846     -0.000078
      5.17809      4.68529      6.81394        -0.001276      0.001406     -0.000544
      9.93121      7.89428     14.33895        -0.000726     -0.000355     -0.000983
      7.24321      8.91721      2.66336         0.000286      0.000337      0.000146
      4.01972      4.52069      1.09902         0.000859     -0.001405      0.000837
      8.94299      7.23180      4.45694         0.001755     -0.000257     -0.003516
      1.12636      3.80955      2.39616         0.000613     -0.000009      0.000381
 -----------------------------------------------------------------------------------
    total drift:                                0.005758     -0.011237      0.009258
```

The levels, in eV, are:

```
on the mesh  k = 0.0000 0.5000 0.5000  highest filled 0.3126  lowest empty 3.9069
on the mesh  k = 0.0000 0.5000 0.0000  highest filled 0.3116  lowest empty 3.8940
```

The gap is 3.8940 − 0.3126 = 3.5814 eV.

Step 5:

```
point 1
DAV:  12    -0.667096512364E+03    0.19978E-05   -0.27100E-06  3090   0.141E-02
   1 F= -.66709651E+03 E0= -.66709651E+03  d E =-.809970E-14
  in kB       0.21942     0.51935   -11.32962    -0.00911     0.09177     0.06085
  largest force 34.7 meV/Å
point 2
DAV:  13    -0.667101637890E+03    0.13175E-05   -0.17333E-05  4995   0.201E-02
   1 F= -.66710164E+03 E0= -.66710164E+03  d E =-.965139-116
  in kB      -0.22471    -0.11876   -11.84795    -0.07869     0.07141     0.10774
  largest force 27.7 meV/Å
point 3
DAV:  10    -0.667102142308E+03   -0.38899E-06   -0.18749E-05  5505   0.311E-02
   1 F= -.66710214E+03 E0= -.66710214E+03  d E =-.594437-108
  in kB      -0.39801    -0.26809   -11.98397    -0.10767     0.07334     0.10964
  largest force 35.4 meV/Å
point 4
DAV:  10    -0.667102671676E+03   -0.10488E-05   -0.73087E-06  3630   0.130E-02
   1 F= -.66710267E+03 E0= -.66710267E+03  d E =-.426301-105
  in kB      -0.28010    -0.07235   -11.81336    -0.08893     0.10494     0.08139
  largest force 7.7 meV/Å
```

The last point's cell, positions and forces are:

```
  volume of cell :     1352.65
      direct lattice vectors                 reciprocal lattice vectors
     8.750401959  0.166359614  0.102371542     0.114566042 -0.002203728 -0.020829114
     0.221223830  9.382335710  0.224139479    -0.001860418  0.106981370 -0.014828071
     3.058346622  2.350288766 16.573113556    -0.000682510 -0.001433234  0.060667892

 POSITION                                       TOTAL-FORCE (eV/Angst)
 -----------------------------------------------------------------------------------
      8.64050      8.11821     12.81479         0.001212     -0.000623     -0.000852
      3.45970      8.00095      8.11713        -0.000982     -0.000835     -0.001082
      3.57688      8.66865     11.80411         0.000507      0.000405      0.000020
     10.89615      3.62022     12.85178        -0.000457      0.000620      0.000046
      7.60369      5.44164      0.34775        -0.003179      0.000622      0.001557
      5.27293      7.48612      2.50877        -0.001257     -0.000487     -0.000068
      6.39048      8.50286     16.23201        -0.000506     -0.000734     -0.000521
      9.09667     10.95405     15.28726        -0.000100     -0.000703     -0.001997
      4.25404      5.12615     15.19531         0.000179      0.001893      0.001610
      7.63871      4.71887     13.73974        -0.000726      0.001590      0.001434
      4.49177      2.88024      2.63326        -0.000189     -0.001287      0.000266
      3.11657      0.40963      0.26832        -0.000715      0.000797      0.000162
      2.20982      3.59700      5.57503         0.000493      0.002005     -0.001096
      8.37836      4.23599      8.54851         0.000193      0.001092      0.001409
      7.49516      4.03426      4.88718         0.000037      0.000174      0.000425
      1.54399      6.89483      2.93472         0.001059     -0.001117     -0.000260
      5.28196      1.47715      6.32924        -0.000049     -0.000533     -0.001057
      8.55993      1.05307      2.45754        -0.000302     -0.000595      0.000629
      9.17971     10.43886      7.20689        -0.000135     -0.001323     -0.002996
      7.09700      7.48639      6.31310        -0.001199     -0.000919     -0.000173
      6.66477      9.04541      9.58373         0.001488     -0.000808      0.000384
      5.38871      1.97641     13.21542        -0.000497     -0.000273     -0.000887
      3.65186      2.13291      9.59390         0.000652     -0.000749      0.000284
      5.06005      5.01643     10.96918         0.001732      0.000461      0.001002
      5.75192      7.09568     13.24491         0.001814      0.000583     -0.000072
      4.70448      7.92491      0.32961         0.004323      0.000483      0.006350
      8.89557      3.41598      6.51782        -0.000512      0.000395      0.002372
      4.05462      3.13315     11.66490         0.001235     -0.000503      0.000014
      7.08503      9.57212      7.32947         0.000158      0.001596      0.007357
      5.92022      3.72904     14.71846         0.000146     -0.000277     -0.003543
      4.33101      9.22866      9.75764        -0.001107      0.003296     -0.004366
      8.43093      1.96567     11.29933        -0.000479     -0.001084      0.000156
      9.68301      4.64103     16.41514         0.000254      0.000123      0.000128
      3.51846     10.48788     16.19421        -0.000438     -0.002136     -0.000215
      3.00605      9.60736      4.68320        -0.001109      0.000817     -0.001102
     10.37282      6.27012     10.57036         0.000913     -0.000454     -0.000973
      5.05697      4.74824      7.33463        -0.000406      0.000095     -0.000189
      9.69747      7.90253     14.84009        -0.001796     -0.000025     -0.000919
      7.05591      8.93760      2.72181        -0.000627      0.000759     -0.000500
      3.86409      4.48773      1.17472        -0.000143     -0.001300     -0.001246
      8.65709      7.30407      4.61968        -0.000144     -0.000173     -0.000693
      1.00308      3.90415      2.66884         0.000659     -0.000871     -0.000800
 -----------------------------------------------------------------------------------
    total drift:                                0.005097      0.005158     -0.026143
```

The levels, in eV, are:

```
on the mesh  k = 0.0000 0.5000 0.5000  highest filled 0.1333  lowest empty 3.7402
on the mesh  k = 0.0000 0.5000 0.0000  highest filled 0.1326  lowest empty 3.7287
```

The gap is 3.7287 − 0.1333 = 3.5954 eV.

Step 6:

```
point 1
DAV:  11    -0.666380485604E+03    0.59807E-06   -0.24926E-06  3060   0.145E-02
   1 F= -.66638049E+03 E0= -.66638049E+03  d E =-.192187-103
  in kB      -8.34084    -6.83906   -30.01472     0.27777     1.42145    -0.40324
  largest force 712.9 meV/Å
point 2
DAV:  14    -0.666678426734E+03   -0.15740E-05   -0.57258E-06  3690   0.115E-02
   1 F= -.66667843E+03 E0= -.66667843E+03  d E =-.261134E-98
  in kB      -0.75955    -0.19169   -12.90154    -0.07485    -0.07413     0.26072
  largest force 166.1 meV/Å
point 3
DAV:  17    -0.666711369965E+03    0.13670E-05   -0.13666E-06  2640   0.905E-03
   1 F= -.66671137E+03 E0= -.66671137E+03  d E =-.649750-103
  in kB      -0.44609    -0.04426   -12.43555    -0.09934     0.14707    -0.04836
  largest force 77.6 meV/Å
point 4
DAV:  13    -0.666718890406E+03    0.70278E-06   -0.31478E-06  2820   0.142E-02
   1 F= -.66671889E+03 E0= -.66671889E+03  d E =-.394895-103
  in kB      -0.35219    -0.20067   -12.29122    -0.12664     0.06550     0.03810
  largest force 25.9 meV/Å
point 5
DAV:  13    -0.666725669519E+03   -0.11331E-05   -0.65249E-06  3750   0.141E-02
   1 F= -.66672567E+03 E0= -.66672567E+03  d E =-.335631-106
  in kB      -0.43660    -0.40010   -11.35442    -0.15981    -0.09423     0.21961
  largest force 75.6 meV/Å
point 6
DAV:  11    -0.666733821266E+03    0.12676E-05   -0.14677E-06  3000   0.175E-02
   1 F= -.66673382E+03 E0= -.66673382E+03  d E =-.178477-108
  in kB      -0.47012    -0.40868   -10.98618    -0.07589     0.05447     0.15381
  largest force 60.5 meV/Å
point 7
DAV:  11    -0.666741288786E+03    0.16017E-05   -0.19310E-05  5715   0.244E-02
   1 F= -.66674129E+03 E0= -.66674129E+03  d E =-.203863-108
  in kB      -0.21982    -0.12705   -10.40564     0.02750     0.16789     0.11675
  largest force 52.4 meV/Å
point 8
DAV:  10    -0.666743004639E+03   -0.19768E-05   -0.37680E-06  3345   0.166E-02
   1 F= -.66674300E+03 E0= -.66674300E+03  d E =-.209742-108
  in kB      -0.23306    -0.00642   -10.33863    -0.05360     0.15432     0.06806
  largest force 39.1 meV/Å
point 9
DAV:  11    -0.666744178810E+03    0.15345E-05   -0.89791E-06  4545   0.185E-02
   1 F= -.66674418E+03 E0= -.66674418E+03  d E =-.424873-111
  in kB      -0.62710    -0.52836   -10.52683    -0.04344     0.04503     0.19050
  largest force 57.9 meV/Å
point 10
DAV:  12    -0.666745271529E+03   -0.10984E-05   -0.18594E-06  2925   0.169E-02
   1 F= -.66674527E+03 E0= -.66674527E+03  d E =-.824415-110
  in kB      -0.37514    -0.14289   -10.54329    -0.04729     0.08738     0.13443
  largest force 43.4 meV/Å
point 11
DAV:  10    -0.666746800124E+03    0.32638E-06   -0.41942E-06  3405   0.145E-02
   1 F= -.66674680E+03 E0= -.66674680E+03  d E =-.252368-112
  in kB      -0.20940    -0.04097   -10.36966    -0.05891     0.10393     0.10718
  largest force 28.6 meV/Å
point 12
DAV:  11    -0.666746753550E+03   -0.72418E-06   -0.51005E-06  3450   0.117E-02
   1 F= -.66674675E+03 E0= -.66674675E+03  d E =-.121430-109
  in kB      -0.23021    -0.08455   -10.36521    -0.05785     0.07480     0.12737
  largest force 31.1 meV/Å
point 13
DAV:  10    -0.666747240903E+03    0.98605E-06   -0.97577E-06  4440   0.152E-02
   1 F= -.66674724E+03 E0= -.66674724E+03  d E =-.164026-108
  in kB      -0.28465    -0.12589   -10.40709    -0.07460     0.06364     0.12735
  largest force 10.4 meV/Å
```

The last point's cell, positions and forces are:

```
  volume of cell :     1378.93
      direct lattice vectors                 reciprocal lattice vectors
     8.558265162  0.105681828  0.004298444     0.116871162 -0.001270366 -0.018643350
     0.147577499  9.402464069  0.284443818    -0.001311665  0.106826062 -0.014887440
     2.772353635  2.432940697 17.213508657    -0.000007510 -0.001764925  0.058344571

 POSITION                                       TOTAL-FORCE (eV/Angst)
 -----------------------------------------------------------------------------------
      8.21627      8.21329     13.27498        -0.001670      0.001129     -0.003066
      3.25724      8.02841      8.47095         0.003385      0.000711      0.001028
      3.46477      8.64138     12.13912        -0.003096     -0.002079      0.005438
     10.31016      3.50729     12.83002        -0.007272      0.002012     -0.000818
      7.38899      5.40653      0.19931         0.002486      0.000665      0.004316
      5.08456      7.48372      2.44620         0.001684      0.001177     -0.003064
      5.93582      8.61726     16.84550        -0.000520      0.001269     -0.001096
      8.65823     11.04354     15.83889        -0.000958      0.001057      0.000794
      3.74955      5.04975     15.64180        -0.001500      0.000557     -0.001510
      7.24730      4.76081     14.30681         0.000004     -0.000426     -0.001275
      4.21156      2.96028      2.69424        -0.001065      0.000117     -0.000017
      3.11834      0.46675      0.19226        -0.001737     -0.002113     -0.005744
      2.13110      3.63768      5.81097        -0.001797      0.000284     -0.001205
      8.20934      4.10826      8.77512        -0.000812     -0.002208     -0.000708
      7.19642      4.04076      5.15302         0.002231     -0.002058      0.004439
      1.45037      7.00548      3.20988        -0.003104     -0.000305      0.004298
      5.08924      1.53268      6.75062         0.002550     -0.001125      0.000964
      8.35295      1.11556      2.51838         0.000621      0.000783      0.000500
      8.90368     10.36767      7.29420        -0.003150     -0.000341      0.001340
      6.60631      7.58579      6.27693         0.006711      0.002036     -0.001907
      6.58166      8.73489      9.75551        -0.002158      0.004209     -0.005879
      5.07422     11.37423     14.12714        -0.003721     -0.000418      0.001955
      4.10327      2.06704     10.04357         0.002054      0.005563      0.003847
      4.83863      5.04665     11.52084        -0.002493     -0.006189     -0.001595
      5.36597      7.12728     13.90336        -0.000915     -0.000786     -0.000392
      4.56889      7.95315      0.25377         0.000281      0.002370      0.005634
      8.64907      3.33480      6.70627        -0.001341      0.003925      0.000655
      3.80719      3.13079     12.10218         0.008628      0.000370      0.005805
      6.81754      9.52271      7.56449         0.001947     -0.005703     -0.006732
      5.51564      3.75805     15.23913        -0.001658      0.000596      0.007535
      4.26662      9.14412     10.11016         0.000391     -0.004543     -0.006981
      7.60723      2.03240     11.60132         0.005207     -0.000975     -0.003480
      9.10694      4.72103     17.10675         0.001865      0.001702     -0.002301
      3.15402     10.65756     17.10310         0.000304     -0.001319     -0.002026
      2.96593      9.66826      4.92218        -0.000409      0.001006     -0.000694
      9.85280      6.37765     10.89771         0.000706     -0.000520      0.000040
      4.88195      4.81556      7.77367         0.001049      0.001420     -0.001864
      9.23014      7.97574     15.31829        -0.000179     -0.000570     -0.000824
      6.80579      8.98545      2.75816        -0.002504     -0.000272     -0.000076
      3.63563      4.55221      1.19696         0.000194     -0.001118      0.000353
      8.29530      7.35872      4.71404        -0.002301      0.000280      0.003068
      0.84009      4.01815      3.01125         0.002062     -0.000169      0.001245
 -----------------------------------------------------------------------------------
    total drift:                                0.002633      0.002557      0.014222
```

The levels, in eV, are:

```
on the mesh  k = 0.5000 0.0000 0.5000  highest filled -0.0627  lowest empty 3.7945
on the mesh  k = 0.0000 0.5000 0.0000  highest filled -0.0652  lowest empty 3.5477
```

The gap is 3.5477 − (-0.0627) = 3.6104 eV.

The table follows the longest of each kind of bond that the unstrained crystal has, which are the contacts within 1.2 times an atom's nearest distance and under 1 Å longer than the sum of the covalent radii, or else under 1.1 times that sum, counting only a cation's distances to anions. Together, the steps are:

| strain (%) | stress (GPa) | energy (meV/atom) | volume (Å³/atom) | space group | gap on the mesh (eV) | longest Au–Cl (Å) | longest Cs–Cl (Å) | longest K–Cl (Å) | longest Tl–Cl (Å) | longest Zn–Cl (Å) |
| --- | --- | --- | --- | --- | --- | --- | --- | --- | --- | --- |
| 0.00 | -0.009 | 0.00 | 29.898 | P1 | 3.541 | 2.345 | 3.959 | 3.338 | 3.425 | 2.398 |
| 4.00 | 0.401 | 1.52 | 30.165 | P1 | 3.573 | 2.335 | 4.257 | 3.390 | 3.339 | 2.413 |
| 8.16 | 0.794 | 6.00 | 30.502 | P1 | 3.574 | 2.327 | 4.515 | 3.488 | 3.400 | 2.421 |
| 12.49 | 1.039 | 13.06 | 31.042 | P1 | 3.588 | 2.319 | 4.877 | 3.661 | 3.566 | 2.422 |
| 17.00 | 1.129 | 21.29 | 31.575 | P1 | 3.581 | 2.314 | 5.259 | 3.906 | 3.832 | 2.418 |
| 21.69 | 1.153 | 30.31 | 32.206 | P1 | 3.595 | 2.314 | 5.553 | 4.247 | 4.205 | 2.406 |
| 26.56 | 1.013 | 38.78 | 32.832 | P1 | 3.610 | 2.312 | 5.962 | 4.612 | 4.794 | 2.391 |

In the relaxed steps the other five stresses stay within 0.014 GPa of the unstrained cell's. The first step's rise in stress over its strain is 10.3 GPa, where the elastic tensor, calculated separately, gives 11.4 for a very small one. The work of a step is the mean of stress times volume at its two ends, times its logarithmic strain, summed over the components. Up to step 5 that comes to 30.0 meV per atom, against a rise in energy of 30.3.

The highest stress is 1.15 GPa, at step 5, so the peak lies at a strain between 17.0 and 26.6%. If the curve bends downwards, no step rises by more than the one before it, so the peak is at most 2 × 1.129 − 1.039 = 1.22 GPa. The strength is then 1.15 to 1.22 GPa. At step 6 the bond that has stretched most in proportion, which need not be the longest, is Cs–Cl, from 3.48 Å at rest to 5.45. By the last relaxed step a new bond has formed, Tl–Cl, from 3.89 Å at rest to 3.22, so the structure is rearranging and not only stretching. A contact that was no bond at rest counts as a new one once it comes from beyond 1.25 to within 1.15 times its atom's nearest distance at rest, or from beyond 1.5 to within 1.2, if it is then under 1 Å longer than the sum of the covalent radii.

### The shear on (0 0 −1) along [1 0 0]

In Cartesian axes the plane's normal is (0.00, 0.00, -1.00), and the side that it faces slides along (1.00, 0.00, 0.00). Each step adds a strain of 5.3% to the last cell.

Step 1:

```
point 1
DAV:  13    -0.668299732485E+03    0.50183E-06   -0.17035E-06  3000   0.110E-02
   1 F= -.66829973E+03 E0= -.66829973E+03  d E =-.498597E-25
  in kB      -0.18618    -0.21938    -0.28236    -0.08049     0.13528     2.99214
  largest force 41.9 meV/Å
point 2
DAV:  12    -0.668303252605E+03   -0.19016E-06   -0.25524E-06  3165   0.221E-02
   1 F= -.66830325E+03 E0= -.66830325E+03  d E =-.131252E-14
  in kB      -0.43857    -0.09951    -0.24022    -0.09086     0.07771     2.96469
  largest force 34.1 meV/Å
point 3
DAV:   8    -0.668304151632E+03   -0.79537E-06   -0.38586E-06  3840   0.332E-02
   1 F= -.66830415E+03 E0= -.66830415E+03  d E =-.108357E-11
  in kB      -0.36447    -0.01341    -0.14977    -0.07627     0.07291     2.96564
  largest force 28.5 meV/Å
point 4
DAV:  16    -0.668296199647E+03   -0.28232E-06   -0.33438E-06  3120   0.117E-02
   1 F= -.66829620E+03 E0= -.66829620E+03  d E =-.131539-113
  in kB      -0.65008    -0.51028    -0.49475    -0.18884     0.01822     3.07541
  largest force 55.1 meV/Å
point 5
DAV:  12    -0.668305123132E+03   -0.18029E-05   -0.98645E-06  4575   0.180E-02
   1 F= -.66830512E+03 E0= -.66830512E+03  d E =-.429687-118
  in kB      -0.22348    -0.03407    -0.07571    -0.09492     0.09029     3.04518
  largest force 21.1 meV/Å
point 6
DAV:  11    -0.668305757683E+03   -0.20021E-06   -0.11862E-06  2895   0.764E-03
   1 F= -.66830576E+03 E0= -.66830576E+03  d E =-.988948-120
  in kB      -0.65854    -0.57881    -0.51145    -0.09674     0.08105     3.07210
  largest force 18.3 meV/Å
point 7
DAV:  13    -0.668305155814E+03   -0.16834E-05   -0.11227E-06  2850   0.883E-03
   1 F= -.66830516E+03 E0= -.66830516E+03  d E =-.533916E-11
  in kB      -0.46134    -0.34772    -0.27444    -0.06579     0.09406     3.18861
  largest force 20.1 meV/Å
point 8
DAV:  13    -0.668298169157E+03   -0.11581E-05   -0.95934E-07  2940   0.122E-02
   1 F= -.66829817E+03 E0= -.66829817E+03  d E =-.286772E-12
  in kB      -1.04581    -0.92445    -0.85939    -0.05646     0.09008     3.29288
  largest force 42.3 meV/Å
point 9
DAV:  12    -0.668289896417E+03    0.35460E-06   -0.73019E-06  4050   0.150E-02
   1 F= -.66828990E+03 E0= -.66828990E+03  d E =-.272533E-13
  in kB      -0.58517    -0.45700    -0.47615    -0.08868     0.13137     3.26878
  largest force 47.9 meV/Å
point 10
DAV:  14    -0.668300240332E+03    0.49813E-06   -0.17583E-06  2910   0.115E-02
   1 F= -.66830024E+03 E0= -.66830024E+03  d E =-.107895E-11
  in kB      -0.26569    -0.06766    -0.17551    -0.06810     0.09152     3.23338
  largest force 23.3 meV/Å
point 11
DAV:  11    -0.668302443004E+03    0.24848E-06   -0.21591E-06  3375   0.856E-03
   1 F= -.66830244E+03 E0= -.66830244E+03  d E =-.463355E-11
  in kB      -0.12145     0.12325    -0.04372    -0.09241     0.12157     3.16719
  largest force 40.6 meV/Å
point 12
DAV:  11    -0.668304755290E+03    0.13554E-05   -0.56297E-06  4215   0.127E-02
   1 F= -.66830476E+03 E0= -.66830476E+03  d E =-.904625-123
  in kB      -0.12448     0.05592     0.00638    -0.10669     0.11779     3.16520
  largest force 17.2 meV/Å
```

The last point's cell, positions and forces are:

```
  volume of cell :     1256.45
      direct lattice vectors                 reciprocal lattice vectors
     9.498938708  0.083069114 -0.000124935     0.105290447 -0.001803574 -0.018551024
     0.156055971  9.735352401 -0.060763300    -0.000897807  0.102642225 -0.014513375
     2.425322308  1.940935755 13.576751862    -0.000003049  0.000459363  0.073590194

 POSITION                                       TOTAL-FORCE (eV/Angst)
 -----------------------------------------------------------------------------------
      8.72259      7.87351      9.96976        -0.001925      0.000085      0.004076
      3.42778      7.74276      6.05558         0.000662     -0.001960     -0.003551
      3.21419      8.34599      9.74079        -0.001703     -0.000260      0.003163
     11.17177      3.24245     10.42685        -0.005463      0.001805      0.000011
      8.21167      5.80161      0.53040         0.000043      0.002874      0.005088
      5.57145      7.84966      2.40186        -0.000687     -0.003834      0.002691
      6.19327      8.62646     12.80321        -0.004834      0.001783     -0.006618
      9.07768     11.02620     12.58222        -0.000322      0.001935      0.001415
      4.03156      5.08030     12.34302        -0.002704      0.000723      0.001390
      7.48494      4.41129     11.24808         0.002390      0.000768     -0.000753
      4.53222      3.14908      2.01192         0.002620      0.002557     -0.002671
      3.23448      0.30718      0.43865        -0.001234      0.003027      0.003066
      1.65557      3.74054      5.07493        -0.000834     -0.001296      0.000979
      7.92603      4.07167      7.07702         0.000545     -0.002191     -0.000232
      7.99825      3.77015      3.39749         0.000942     -0.004016      0.000906
      1.83346      7.00637      2.45575         0.003650      0.001087     -0.002499
      5.76011      1.18457      4.69098         0.003401     -0.003950     -0.003566
      9.30149      0.58194      2.02151        -0.000546     -0.002310      0.002105
      9.29895     10.59670      5.83240         0.003103     -0.004918     -0.000065
      7.79240      7.33468      5.37553         0.000289     -0.003797      0.000001
      6.28605      9.18442      7.83311         0.005339     -0.005240     -0.000328
      5.10126      1.81257     10.56737         0.002155      0.000198     -0.001800
      3.00604      1.45681      7.46909        -0.000125      0.006697     -0.013393
      4.41052      4.71639      8.35996         0.001164      0.006213     -0.001322
      5.83709      6.76100     10.17709        -0.001281      0.000040     -0.000940
      4.98830      8.37646      0.25771        -0.002261      0.009277     -0.000289
      8.97424      3.17943      5.31333        -0.001884      0.006052     -0.000577
      3.53230      2.86926      9.22931         0.001824     -0.001790      0.013575
      7.23641      9.55309      5.69942        -0.007657      0.011071      0.010763
      5.61886      3.54588     12.08159        -0.000842     -0.011941     -0.011624
      3.95711      9.07805      7.76333        -0.001603     -0.009265      0.003384
      8.47857      1.56062      9.30697         0.000837      0.000656     -0.001558
      7.42643      2.54213      0.05701         0.003860      0.000415     -0.000796
      2.95414     10.17578     12.75882        -0.000397      0.002248      0.000388
      2.76127     10.19950      3.85012         0.000619      0.001745     -0.001558
     10.67581      5.98008      7.95845        -0.000796      0.000010      0.000589
      5.12529      4.82741      4.97665         0.001249     -0.000919     -0.000027
      9.68080      7.76781     12.03466        -0.001746      0.000640      0.006062
      7.59330      9.03071      2.31431         0.000229     -0.002009      0.000226
      4.18209      4.89731      0.61634         0.000694     -0.000441     -0.002360
      9.49999      7.25343      3.81614         0.002269     -0.002373     -0.002502
      1.19875      4.07474      1.91645         0.000961      0.000604     -0.000850
 -----------------------------------------------------------------------------------
    total drift:                               -0.003557      0.001388     -0.000258
```

The levels, in eV, are:

```
on the mesh  k = 0.0000 0.5000 0.5000  highest filled 0.7006  lowest empty 4.2702
on the mesh  k = 0.0000 0.0000 0.0000  highest filled 0.6774  lowest empty 4.2302
```

The gap is 4.2302 − 0.7006 = 3.5296 eV.

Step 2:

```
point 1
DAV:  13    -0.667944644685E+03    0.10024E-05   -0.26372E-06  2985   0.131E-02
   1 F= -.66794464E+03 E0= -.66794464E+03  d E =-.315230E-32
  in kB      -3.19808     1.26393     2.77085    -0.68466    -0.79088    13.87421
  largest force 627.5 meV/Å
point 2
DAV:  14    -0.668103400223E+03   -0.17477E-05   -0.20311E-06  3060   0.169E-02
   1 F= -.66810340E+03 E0= -.66810340E+03  d E =-.811372-117
  in kB       0.52807    -0.12316     0.41170    -0.18138     0.13985     5.64352
  largest force 126.0 meV/Å
point 3
DAV:  13    -0.668109515989E+03   -0.40932E-06   -0.37569E-06  2850   0.129E-02
   1 F= -.66810952E+03 E0= -.66810952E+03  d E =-.193283-119
  in kB      -0.25420    -0.20163    -0.05626    -0.06410     0.02955     6.16614
  largest force 37.3 meV/Å
point 4
DAV:  11    -0.668111980706E+03    0.71879E-06   -0.27825E-06  3480   0.141E-02
   1 F= -.66811198E+03 E0= -.66811198E+03  d E =-.138128E-99
  in kB      -0.55444    -0.28346    -0.46180    -0.10947     0.15432     6.20361
  largest force 39.3 meV/Å
point 5
DAV:  10    -0.668112999919E+03    0.12131E-05   -0.24434E-06  3195   0.114E-02
   1 F= -.66811300E+03 E0= -.66811300E+03  d E =-.389386E-99
  in kB      -0.46821    -0.28440    -0.32660    -0.12062     0.11284     5.98963
  largest force 16.2 meV/Å
point 6
DAV:  11    -0.668114007246E+03    0.91124E-06   -0.16237E-05  4950   0.232E-02
   1 F= -.66811401E+03 E0= -.66811401E+03  d E =-.273224-100
  in kB      -0.34277    -0.28393    -0.21760    -0.10644     0.11656     5.71952
  largest force 35.0 meV/Å
point 7
DAV:  12    -0.668114395686E+03   -0.93071E-06   -0.85533E-06  4485   0.165E-02
   1 F= -.66811440E+03 E0= -.66811440E+03  d E =-.278870E-99
  in kB      -0.17742    -0.16150     0.04758    -0.08721     0.13167     5.18059
  largest force 54.6 meV/Å
point 8
DAV:  13    -0.668115226131E+03   -0.11118E-05   -0.41201E-06  3375   0.203E-02
   1 F= -.66811523E+03 E0= -.66811523E+03  d E =-.965599E-97
  in kB      -0.25255    -0.15777    -0.08225    -0.11246     0.12818     5.71046
  largest force 14.2 meV/Å
point 9
DAV:  10    -0.668116616861E+03   -0.37289E-06   -0.10619E-05  4245   0.208E-02
   1 F= -.66811662E+03 E0= -.66811662E+03  d E =-.234269E-93
  in kB      -0.31101    -0.07986    -0.15737    -0.06498     0.14512     5.67784
  largest force 26.5 meV/Å
point 10
DAV:  12    -0.668118340725E+03    0.35968E-06   -0.33458E-06  3255   0.150E-02
   1 F= -.66811834E+03 E0= -.66811834E+03  d E =-.319127E-91
  in kB      -0.37726    -0.16246    -0.18406    -0.07470     0.16637     5.52803
  largest force 21.2 meV/Å
point 11
DAV:  11    -0.668120072268E+03    0.57904E-06   -0.52306E-06  3600   0.133E-02
   1 F= -.66812007E+03 E0= -.66812007E+03  d E =-.202386E-93
  in kB      -0.30220    -0.14958    -0.11898    -0.08096     0.15328     5.39466
  largest force 19.0 meV/Å
point 12
DAV:  13    -0.668123424027E+03    0.17504E-05   -0.98011E-06  3870   0.195E-02
   1 F= -.66812342E+03 E0= -.66812342E+03  d E =-.436063-101
  in kB      -0.14823    -0.22290    -0.17091    -0.11116     0.12484     4.95510
  largest force 43.4 meV/Å
point 13
DAV:  14    -0.668126808224E+03   -0.77101E-06   -0.10497E-06  2700   0.937E-03
   1 F= -.66812681E+03 E0= -.66812681E+03  d E =-.147490-107
  in kB      -0.12681    -0.41893    -0.39373    -0.17074     0.07862     4.42881
  largest force 94.5 meV/Å
point 14
DAV:  12    -0.668129842089E+03   -0.41681E-06   -0.21451E-06  3120   0.224E-02
   1 F= -.66812984E+03 E0= -.66812984E+03  d E =-.248495-106
  in kB      -0.14374    -0.38402    -0.60577    -0.20990    -0.03370     4.04046
  largest force 105.0 meV/Å
point 15
DAV:  12    -0.668129839589E+03    0.14146E-05   -0.19927E-06  3060   0.109E-02
   1 F= -.66812984E+03 E0= -.66812984E+03  d E =-.148050E-14
  in kB      -0.12509    -0.35302    -0.57498    -0.20984    -0.03437     4.04437
  largest force 104.8 meV/Å
point 16
DAV:  12    -0.668141456046E+03    0.30204E-06   -0.15092E-06  3000   0.110E-02
   1 F= -.66814146E+03 E0= -.66814146E+03  d E =-.235578-109
  in kB      -0.07202     0.06525    -0.01596    -0.13984     0.11590     4.45479
  largest force 15.8 meV/Å
point 17
DAV:  12    -0.668145089589E+03    0.18466E-05   -0.55690E-06  3840   0.294E-02
   1 F= -.66814509E+03 E0= -.66814509E+03  d E =-.409233E-99
  in kB      -0.52402    -0.39323    -0.49588    -0.17991     0.17626     4.28636
  largest force 24.4 meV/Å
point 18
DAV:  13    -0.668146549678E+03   -0.16853E-06   -0.42204E-06  3465   0.169E-02
   1 F= -.66814655E+03 E0= -.66814655E+03  d E =-.207802E-80
  in kB      -0.88032    -0.62287    -0.56439    -0.14824     0.24602     3.85938
  largest force 53.0 meV/Å
point 19
DAV:  11    -0.668150562288E+03   -0.65777E-06   -0.62614E-06  3900   0.160E-02
   1 F= -.66815056E+03 E0= -.66815056E+03  d E =-.341726E-77
  in kB      -0.59500    -0.38416    -0.41650    -0.10998     0.15792     3.92125
  largest force 19.8 meV/Å
point 20
DAV:  10    -0.668151726270E+03   -0.18367E-06   -0.24595E-06  3030   0.147E-02
   1 F= -.66815173E+03 E0= -.66815173E+03  d E =-.645227E-75
  in kB      -0.66863    -0.43705    -0.53145    -0.07599     0.08925     3.83257
  largest force 9.6 meV/Å
point 21
DAV:   8    -0.668151991353E+03    0.28320E-06   -0.11627E-05  4860   0.380E-02
   1 F= -.66815199E+03 E0= -.66815199E+03  d E =-.247457E-75
  in kB      -0.53229    -0.29740    -0.38306    -0.07454     0.06014     3.83598
  largest force 6.0 meV/Å
point 22
DAV:  10    -0.668152142941E+03   -0.82687E-06   -0.36879E-06  3690   0.161E-02
   1 F= -.66815214E+03 E0= -.66815214E+03  d E =-.241658E-76
  in kB      -0.09671     0.07095     0.02540    -0.06309     0.05969     3.79942
  largest force 9.7 meV/Å
point 23
DAV:  10    -0.668152414357E+03    0.13661E-06   -0.25290E-06  3015   0.127E-02
   1 F= -.66815241E+03 E0= -.66815241E+03  d E =-.307437E-76
  in kB      -0.23322    -0.04481    -0.06623    -0.06876     0.08342     3.77449
  largest force 10.7 meV/Å
```

The last point's cell, positions and forces are:

```
  volume of cell :     1279.07
      direct lattice vectors                 reciprocal lattice vectors
     9.681356307 -0.110602535  0.000272742     0.103296355  0.000409706 -0.012839904
    -0.034385024  9.652691234  0.031379954     0.001184590  0.103652487 -0.015446697
     1.694207627  2.021417582 13.694312616    -0.000004772 -0.000237524  0.073058667

 POSITION                                       TOTAL-FORCE (eV/Angst)
 -----------------------------------------------------------------------------------
      8.21080      7.75116      9.92288         0.001124     -0.001134      0.002844
      2.75437      7.64673      6.15141         0.001722      0.001829      0.001483
      2.75817      8.40540      9.81209        -0.000818     -0.000085     -0.000828
     10.87035      2.76774     10.26549        -0.000498      0.001511      0.000026
      8.19930      5.43969      0.43904         0.000258     -0.000091      0.002420
      5.66674      7.39813      2.37128         0.000451      0.001806     -0.003175
      5.40264      8.59505     12.94781        -0.001834     -0.001120      0.000928
      8.40215     10.88946     12.74968        -0.000687      0.000075     -0.000420
      3.46807      4.96625     12.49347        -0.000604     -0.000042     -0.001314
      6.98729      4.38857     11.40390         0.000500     -0.000781     -0.000718
      3.90845      3.28972      2.42510         0.002098     -0.003342      0.002271
      3.59618      0.27300      0.52337        -0.000992      0.001392     -0.001583
      1.24407      3.89637      5.25213         0.001251      0.000175     -0.000863
      7.61939      4.03652      7.23809         0.001529     -0.000083      0.000708
      7.73470      3.83436      3.61013         0.002011     -0.001612     -0.002340
      1.54408      6.97449      2.48550         0.001225     -0.002014      0.000178
      5.66745      0.84439      4.35413        -0.002520      0.001137     -0.001008
      9.36259      0.54256      1.88702        -0.001333     -0.001133     -0.000256
      8.93221      0.87357      6.00883        -0.002279     -0.002532     -0.001377
      7.75460      7.18043      5.49067        -0.001196      0.005977     -0.000220
      5.83273      8.86081      7.72979        -0.000564      0.000246     -0.001785
      4.63489      1.74736     10.72900         0.000509      0.000270     -0.001544
      3.09469      1.52231      7.30825         0.000185      0.003509      0.000660
      4.00827      4.72158      8.57352         0.000150      0.000060     -0.000142
      5.32415      6.75310     10.39193         0.000853     -0.000343      0.000570
      5.04161      8.16272      0.31162         0.000873     -0.000916      0.004124
      8.75318      3.19810      5.49855        -0.004705     -0.006349      0.007245
      3.15408      2.77585      9.25314         0.000244      0.005657     -0.000692
      6.94521      9.34243      5.69523         0.004284     -0.003858     -0.001815
      5.10320      3.50900     12.19887         0.000159     -0.000969     -0.001753
      3.49398      8.97154      7.78244        -0.003116     -0.001520     -0.000183
      7.87530      1.49931      9.40574         0.000911     -0.000011      0.000664
      6.72528      2.32658      0.75175         0.001470      0.001192     -0.000914
      2.10633     10.21985     12.92236         0.000003     -0.000434      0.000196
      2.25843     10.20261      4.02352         0.001083     -0.001376     -0.001544
     10.41028      5.74623      8.32042        -0.000148      0.001584     -0.000017
      4.83975      4.93741      5.26005        -0.002146      0.000677     -0.002125
      9.06267      7.55291     12.01962         0.001187      0.000393      0.005380
      7.61502      8.70423      2.31509        -0.003135      0.002709      0.000143
      3.79213      4.90023      0.82967         0.001570     -0.002181      0.000169
      9.43786      7.05141      3.90546         0.001057      0.001394     -0.002948
      0.74500      4.00754      2.00234        -0.000134      0.000333     -0.000443
 -----------------------------------------------------------------------------------
    total drift:                                0.004718     -0.003414     -0.011554
```

The levels, in eV, are:

```
on the mesh  k = 0.0000 0.5000 0.0000  highest filled 0.6488  lowest empty 4.0563
on the mesh  k = 0.0000 0.0000 0.0000  highest filled 0.6371  lowest empty 4.0452
```

The gap is 4.0452 − 0.6488 = 3.3964 eV.

Step 3:

```
point 1
DAV:  13    -0.667769178374E+03    0.26208E-06   -0.16114E-06  3000   0.117E-02
   1 F= -.66776918E+03 E0= -.66776918E+03  d E =-.153492-103
  in kB      -3.50082     0.78047     3.08343    -0.66764    -0.68991    14.02745
  largest force 548.4 meV/Å
point 2
DAV:  14    -0.667943905933E+03   -0.17610E-05   -0.10739E-06  3000   0.123E-02
   1 F= -.66794391E+03 E0= -.66794391E+03  d E =-.766462E-56
  in kB       0.67304     0.09894     0.47684    -0.37106     0.20676     5.06640
  largest force 136.6 meV/Å
point 3
DAV:  12    -0.667958355063E+03   -0.79070E-06   -0.20465E-05  5610   0.340E-02
   1 F= -.66795836E+03 E0= -.66795836E+03  d E =-.765755E-58
  in kB      -0.28348    -0.25866    -0.20273    -0.02652     0.12366     5.57245
  largest force 47.0 meV/Å
point 4
DAV:  12    -0.667967725378E+03   -0.17554E-05   -0.39280E-06  3495   0.264E-02
   1 F= -.66796773E+03 E0= -.66796773E+03  d E =-.268078E-56
  in kB      -1.06512    -0.59072    -0.95991    -0.07476     0.16570     5.47462
  largest force 55.1 meV/Å
point 5
DAV:  12    -0.667975694766E+03    0.58097E-06   -0.44262E-06  4005   0.180E-02
   1 F= -.66797569E+03 E0= -.66797569E+03  d E =-.191571E-58
  in kB      -0.84424    -0.57118    -0.75708    -0.04838     0.09782     5.01053
  largest force 52.9 meV/Å
point 6
DAV:  11    -0.667980123653E+03    0.13725E-05   -0.40141E-06  3540   0.153E-02
   1 F= -.66798012E+03 E0= -.66798012E+03  d E =-.193990E-60
  in kB      -0.64881    -0.46078    -0.44276    -0.02837     0.02975     4.74312
  largest force 38.6 meV/Å
point 7
DAV:  10    -0.667981974557E+03   -0.83834E-07   -0.36678E-06  3360   0.163E-02
   1 F= -.66798197E+03 E0= -.66798197E+03  d E =-.141573E-57
  in kB      -0.10773     0.06573     0.10221    -0.04742     0.09635     4.67506
  largest force 27.3 meV/Å
point 8
DAV:  12    -0.667982812583E+03   -0.23184E-06   -0.78557E-06  4110   0.200E-02
   1 F= -.66798281E+03 E0= -.66798281E+03  d E =-.349405E-55
  in kB       0.01388     0.10061     0.11647    -0.04077     0.12274     4.51144
  largest force 46.4 meV/Å
point 9
DAV:  11    -0.667983727498E+03   -0.88724E-06   -0.31248E-06  3315   0.109E-02
   1 F= -.66798373E+03 E0= -.66798373E+03  d E =-.313539E-55
  in kB      -0.36606    -0.05929    -0.16258    -0.08290     0.07991     4.47536
  largest force 15.4 meV/Å
point 10
DAV:  13    -0.667983577428E+03   -0.64646E-06   -0.48477E-06  3645   0.281E-02
   1 F= -.66798358E+03 E0= -.66798358E+03  d E =-.382293E-56
  in kB      -0.45280    -0.21209    -0.30377    -0.08854     0.00042     4.63854
  largest force 33.8 meV/Å
point 11
DAV:  11    -0.667984431983E+03    0.13823E-05   -0.19471E-06  3030   0.133E-02
   1 F= -.66798443E+03 E0= -.66798443E+03  d E =-.771947E-52
  in kB      -0.42315    -0.21781    -0.25743    -0.06695     0.07954     4.45767
  largest force 11.6 meV/Å
point 12
DAV:  11    -0.667984597327E+03    0.26994E-08   -0.24325E-06  2760   0.117E-02
   1 F= -.66798460E+03 E0= -.66798460E+03  d E =-.656680E-53
  in kB      -0.24753    -0.13035    -0.11658    -0.05156     0.04441     4.52389
  largest force 12.8 meV/Å
```

The last point's cell, positions and forces are:

```
  volume of cell :     1286.13
      direct lattice vectors                 reciprocal lattice vectors
     9.632769123 -0.214129425 -0.000576058     0.103846704  0.001566907 -0.007288441
    -0.138720831  9.686151346  0.105865956     0.002298627  0.103448623 -0.016059465
     0.937353425  2.123365460 13.812032477    -0.000013287 -0.000792844  0.072523429

 POSITION                                       TOTAL-FORCE (eV/Angst)
 -----------------------------------------------------------------------------------
      7.58446      7.81844     10.06331        -0.002364      0.004271      0.000589
      2.08497      7.75002      6.27429        -0.004571     -0.001408     -0.006434
      2.29186      8.54887      9.87989        -0.001150      0.001051      0.000663
     10.20158      2.44740      9.86420        -0.004298      0.000383      0.000862
      8.04985      5.34550      0.54958         0.000963     -0.001185      0.001525
      5.54487      7.28184      2.35458         0.001442     -0.006072     -0.000269
      4.43719      8.64635     13.15169        -0.003786      0.000325     -0.000747
      7.42256     10.94259     12.87136         0.000524      0.000798     -0.000923
      2.68907      5.03264     12.58081        -0.000810     -0.003203     -0.002136
      6.27630      4.43907     11.62667        -0.000356      0.000180      0.000843
      3.69269      3.33078      2.61150         0.002595      0.003379      0.000212
      3.53346      0.23507      0.57404        -0.000577      0.000451      0.004247
      0.92913      3.97221      5.53220        -0.000033      0.000989      0.000144
      7.13764      4.08541      7.35503        -0.002613      0.002621      0.002633
      7.41595      3.83374      3.77107        -0.000878     -0.003163      0.000739
      1.42283      7.07821      2.52641         0.009311      0.000722     -0.006657
      5.42668      0.59881      4.22993        -0.002867     -0.000826     -0.006703
      9.25570      0.49435      1.77080         0.002320      0.000408     -0.002255
      8.53365      0.88467      6.19200        -0.000024     -0.000969      0.002169
      7.58282      7.16051      5.52508        -0.001782      0.004159      0.007367
      5.36197      8.50383      7.63092         0.002770     -0.008397      0.000045
      3.92608      1.82669     10.91292        -0.005589      0.006855      0.000688
      3.25659      1.55587      7.31346         0.005063     -0.001116     -0.011660
      3.48663      4.79523      8.67441         0.000341      0.001958     -0.000067
      4.70953      6.80505     10.59809         0.002616      0.000966     -0.000199
      4.83457      8.14189      0.35810        -0.001164      0.000741     -0.005172
      8.37017      3.21997      5.70039        -0.000623     -0.003246      0.003093
      2.66346      2.78472      9.18699         0.006389     -0.001153      0.010116
      6.59867      9.25130      5.73920         0.004645      0.001621      0.003988
      4.34897      3.59445     12.36558        -0.001609      0.000770     -0.006645
      3.06722      8.98334      7.83930        -0.000060     -0.001480      0.003715
      6.99248      1.48187      9.42057        -0.003131     -0.002252     -0.002383
      6.49370      2.25487      0.96395        -0.001059      0.002612      0.001889
      1.18919     10.38710     13.01164         0.000508      0.002146     -0.003693
      2.00320      0.69413      4.11331        -0.000828      0.000899      0.003518
      9.85595      5.75205      8.60608         0.000719     -0.002521      0.003759
      4.46225      5.27164      5.36800         0.003342     -0.001026      0.002099
      8.28601      7.58220     12.20594        -0.000221     -0.001047      0.000492
      7.45342      8.63870      2.29025         0.001157      0.000769      0.000077
      3.56918      4.88508      0.95875         0.000437     -0.000032     -0.000455
      9.25933      7.04643      3.93404        -0.003959      0.000976      0.003073
      0.52948      4.12025      2.25424        -0.000789     -0.000957     -0.002148
 -----------------------------------------------------------------------------------
    total drift:                               -0.006110     -0.006253      0.014134
```

The levels, in eV, are:

```
on the mesh  k = 0.0000 0.0000 0.5000  highest filled 0.6355  lowest empty 4.0721
on the mesh  k = 0.0000 0.0000 0.0000  highest filled 0.6347  lowest empty 3.9957
```

The gap is 3.9957 − 0.6355 = 3.3602 eV.

Step 4:

```
point 1
DAV:  13    -0.667760768943E+03   -0.26828E-06   -0.29476E-06  3000   0.143E-02
   1 F= -.66776077E+03 E0= -.66776077E+03  d E =-.398424-114
  in kB      -0.20687    -0.04320    -0.11073    -0.08383     0.04457     4.67647
  largest force 37.9 meV/Å
point 2
DAV:  12    -0.667770852417E+03    0.75895E-06   -0.87003E-06  4215   0.212E-02
   1 F= -.66777085E+03 E0= -.66777085E+03  d E =-.167186E-96
  in kB      -0.31260    -0.10634    -0.25047    -0.09146     0.13475     4.88738
  largest force 24.5 meV/Å
point 3
DAV:  11    -0.667773196148E+03   -0.57156E-06   -0.15379E-06  3015   0.116E-02
   1 F= -.66777320E+03 E0= -.66777320E+03  d E =-.196399E-76
  in kB      -0.43291    -0.21347    -0.37304    -0.08835     0.10244     4.96327
  largest force 10.5 meV/Å
point 4
DAV:  10    -0.667774199574E+03    0.11919E-05   -0.74417E-06  3975   0.151E-02
   1 F= -.66777420E+03 E0= -.66777420E+03  d E =-.228827E-65
  in kB      -0.29410    -0.11763    -0.19171    -0.08650     0.10509     5.02520
  largest force 9.9 meV/Å
point 5
DAV:  15    -0.667773713346E+03    0.55427E-06   -0.10862E-06  2715   0.691E-03
   1 F= -.66777371E+03 E0= -.66777371E+03  d E =-.538978E-65
  in kB      -0.19381    -0.02393    -0.06863    -0.07375     0.10675     5.20515
  largest force 29.1 meV/Å
point 6
DAV:  12    -0.667774907505E+03   -0.16119E-05   -0.35893E-06  3360   0.155E-02
   1 F= -.66777491E+03 E0= -.66777491E+03  d E =-.155082E-62
  in kB      -0.23837    -0.07373    -0.16012    -0.06692     0.09088     5.08432
  largest force 16.4 meV/Å
point 7
DAV:  12    -0.667775578365E+03   -0.37737E-06   -0.98032E-07  2730   0.998E-03
   1 F= -.66777558E+03 E0= -.66777558E+03  d E =-.818859E-63
  in kB      -0.12743     0.06886     0.13087    -0.08618     0.10678     5.19673
  largest force 14.7 meV/Å
point 8
DAV:  12    -0.667775635497E+03   -0.61086E-06   -0.19532E-06  3210   0.858E-03
   1 F= -.66777564E+03 E0= -.66777564E+03  d E =-.312144E-62
  in kB      -0.45243    -0.20865    -0.26911    -0.07428     0.11099     5.23216
  largest force 16.6 meV/Å
point 9
DAV:   9    -0.667776154470E+03   -0.10035E-05   -0.10743E-05  4560   0.394E-02
   1 F= -.66777615E+03 E0= -.66777615E+03  d E =-.129829E-61
  in kB      -0.26501    -0.06774    -0.06548    -0.06816     0.10387     5.22750
  largest force 12.3 meV/Å
```

The last point's cell, positions and forces are:

```
  volume of cell :     1294.29
      direct lattice vectors                 reciprocal lattice vectors
     9.544761620 -0.278689106 -0.002199992     0.104835966  0.002289782 -0.001741142
    -0.208159438  9.674422075  0.189372288     0.003025613  0.103754047 -0.016531617
     0.184820974  2.236332859 14.069270085    -0.000024332 -0.001396171  0.071299136

 POSITION                                       TOTAL-FORCE (eV/Angst)
 -----------------------------------------------------------------------------------
      7.08090      7.83999     10.28122         0.001701     -0.000039      0.003217
      1.61098      7.79704      6.48137         0.001645     -0.001173     -0.005767
      1.86382      8.60240     10.05564         0.001256     -0.000107     -0.001628
      9.64182      2.32920      9.77642        -0.006800      0.001559      0.001326
      7.88527      5.32742      0.62795        -0.001731      0.001173     -0.003532
      5.34165      7.19167      2.39562        -0.002371      0.003581      0.003089
      3.45458      8.65870     13.47458         0.002529     -0.001030     -0.000480
      6.49046     10.85820     13.12340        -0.000091      0.002167      0.002284
      2.04258      5.06285     12.61466        -0.002972      0.001418      0.001149
      5.69761      4.45747     11.93201        -0.000629      0.001160     -0.002964
      3.36261      3.32762      2.76695         0.003453      0.002251      0.000330
      3.47597      0.19140      0.50497        -0.000542     -0.003710      0.000764
      0.58790      4.05011      5.81343         0.001690      0.000583      0.000668
      6.66560      4.13215      7.55159        -0.002997      0.001553     -0.000995
      7.00458      3.85268      3.98251         0.003155      0.000352      0.001910
      1.21250      7.19505      2.70014        -0.002289     -0.001730     -0.001221
      4.84812     10.12904      4.41972         0.002355      0.003000      0.002522
      9.02716      0.52812      1.73209         0.002165     -0.003511     -0.000122
      8.07843      0.91304      6.36895         0.003674      0.000244      0.002325
      7.22586      7.16525      5.64429         0.001699     -0.001202      0.001376
      4.92837      8.40800      7.76039         0.001038      0.001659      0.001366
      3.33934      1.84057     11.09796        -0.000273     -0.000825      0.001792
      3.04182      1.58915      7.45432         0.000980      0.004752     -0.002327
      3.09255      4.82336      8.85800         0.001582      0.000944     -0.004323
      4.19875      6.85490     10.89690         0.000201     -0.001708     -0.001436
      4.64795      8.03901      0.38717         0.002869      0.001062      0.000563
      7.93148      3.25772      5.93568        -0.006057     -0.003258     -0.000345
      2.23330      2.80685      9.27083         0.000708     -0.001390      0.001872
      6.15978      9.21580      5.90164         0.011673     -0.000909      0.003626
      3.71313      3.62560     12.51480        -0.006465     -0.002467      0.003934
      2.66447      8.99608      8.02396        -0.008272     -0.003423     -0.002624
      6.37527      1.48963      9.55427        -0.000851     -0.001568     -0.004124
      6.21134      2.29534      1.15382         0.000879      0.000849      0.000141
      0.37677     10.64606     13.29476         0.000050     -0.001354     -0.000062
      1.63119      0.79892      4.30721        -0.001759     -0.001066     -0.000110
      9.37282      5.73187      8.90775        -0.000040     -0.000395      0.004664
      4.04399      5.39229      5.51595         0.002692      0.002277      0.000404
      7.58549      7.62535     12.48036         0.005671     -0.000294     -0.002818
      7.19264      8.61975      2.32163         0.000648     -0.005023     -0.003437
      3.26649      4.83816      1.07344        -0.003655      0.003173      0.000775
      8.92325      7.06922      4.06835        -0.004651      0.002108      0.003408
      0.24414      4.27033      2.58148        -0.001866      0.000316     -0.005192
 -----------------------------------------------------------------------------------
    total drift:                                0.007519      0.010606      0.021531
```

The levels, in eV, are:

```
on the mesh  k = 0.0000 0.0000 0.5000  highest filled 0.5832  lowest empty 4.0150
on the mesh  k = 0.0000 0.0000 0.0000  highest filled 0.5819  lowest empty 3.9416
```

The gap is 3.9416 − 0.5832 = 3.3584 eV.

Step 5:

```
point 1
DAV:  13    -0.667346485903E+03   -0.51834E-07   -0.21925E-06  3000   0.128E-02
   1 F= -.66734649E+03 E0= -.66734649E+03  d E =-.869526E-76
  in kB      -3.68217     0.33075     2.46685    -0.31265    -0.30567    14.52698
  largest force 557.0 meV/Å
point 2
DAV:  13    -0.667523045717E+03   -0.88023E-06   -0.15291E-05  4800   0.307E-02
   1 F= -.66752305E+03 E0= -.66752305E+03  d E =-.367871E-72
  in kB       0.28571     0.22380     1.18742    -0.07657     0.29236     6.80723
  largest force 101.0 meV/Å
point 3
DAV:  12    -0.667539545691E+03   -0.16708E-05   -0.13488E-05  4530   0.210E-02
   1 F= -.66753955E+03 E0= -.66753955E+03  d E =-.481123E-85
  in kB      -0.51593    -0.21486    -0.17632    -0.13293     0.23833     6.25610
  largest force 23.3 meV/Å
point 4
DAV:  13    -0.667546957279E+03    0.17835E-06   -0.35777E-06  3225   0.159E-02
   1 F= -.66754696E+03 E0= -.66754696E+03  d E =-.117948E-86
  in kB      -0.78931    -0.48317    -1.16453    -0.19452     0.20310     5.30154
  largest force 70.9 meV/Å
point 5
DAV:  11    -0.667550578745E+03    0.16534E-05   -0.16460E-05  4740   0.180E-02
   1 F= -.66755058E+03 E0= -.66755058E+03  d E =-.197934E-76
  in kB      -0.44756    -0.29173    -0.44568    -0.11329     0.11550     5.52057
  largest force 25.0 meV/Å
point 6
DAV:  13    -0.667554041973E+03    0.48429E-07   -0.47628E-06  3420   0.179E-02
   1 F= -.66755404E+03 E0= -.66755404E+03  d E =-.250635E-72
  in kB      -0.36428    -0.18419     0.00683    -0.06459     0.02924     5.49561
  largest force 46.8 meV/Å
point 7
DAV:  14    -0.667556263461E+03   -0.88778E-06   -0.17584E-05  5325   0.163E-02
   1 F= -.66755626E+03 E0= -.66755626E+03  d E =-.357972E-73
  in kB      -0.33369    -0.10051     0.26705    -0.07050     0.04432     5.52214
  largest force 31.4 meV/Å
point 8
DAV:  11    -0.667557284189E+03    0.88141E-07   -0.23850E-06  3180   0.115E-02
   1 F= -.66755728E+03 E0= -.66755728E+03  d E =-.394498E-73
  in kB      -0.19842     0.01993     0.07243    -0.03959     0.06221     5.46583
  largest force 18.7 meV/Å
point 9
DAV:  14    -0.667558786036E+03   -0.96999E-06   -0.18895E-05  5430   0.169E-02
   1 F= -.66755879E+03 E0= -.66755879E+03  d E =-.288748E-78
  in kB      -0.40418    -0.16784    -0.28179    -0.03788     0.06944     5.26892
  largest force 27.7 meV/Å
point 10
DAV:  14    -0.667560500920E+03    0.11054E-05   -0.18010E-05  4230   0.124E-02
   1 F= -.66756050E+03 E0= -.66756050E+03  d E =-.848227E-78
  in kB      -0.52028    -0.26300    -0.45347    -0.01353     0.05489     5.19917
  largest force 18.6 meV/Å
point 11
DAV:  13    -0.667564246505E+03    0.18335E-05   -0.48922E-06  3555   0.140E-02
   1 F= -.66756425E+03 E0= -.66756425E+03  d E =-.958288E-80
  in kB      -0.54383    -0.26974    -0.62128    -0.04375     0.06964     5.00243
  largest force 56.8 meV/Å
point 12
DAV:  14    -0.667570118607E+03    0.47217E-06   -0.11177E-06  2700   0.947E-03
   1 F= -.66757012E+03 E0= -.66757012E+03  d E =-.229791E-80
  in kB      -0.57461    -0.21095    -0.66054    -0.10302     0.11001     4.79564
  largest force 82.1 meV/Å
point 13
DAV:  13    -0.667579644377E+03    0.20587E-06   -0.52177E-06  3825   0.235E-02
   1 F= -.66757964E+03 E0= -.66757964E+03  d E =-.172307E-80
  in kB      -0.51710    -0.24245    -0.54615    -0.10965     0.11503     4.70703
  largest force 67.1 meV/Å
point 14
DAV:  12    -0.667589390396E+03    0.17812E-05   -0.14394E-05  5115   0.215E-02
   1 F= -.66758939E+03 E0= -.66758939E+03  d E =-.318740E-74
  in kB       0.01093    -0.10106     0.30214    -0.02192     0.08713     4.72715
  largest force 53.1 meV/Å
point 15
DAV:  12    -0.667597502637E+03    0.18869E-05   -0.22762E-06  3195   0.119E-02
   1 F= -.66759750E+03 E0= -.66759750E+03  d E =-.862410E-70
  in kB      -0.44684    -0.29761    -0.58631    -0.08302     0.14721     4.34384
  largest force 38.7 meV/Å
point 16
DAV:  13    -0.667604979133E+03    0.14315E-05   -0.12023E-06  3000   0.151E-02
   1 F= -.66760498E+03 E0= -.66760498E+03  d E =-.145233E-69
  in kB      -0.61464    -0.21379    -0.71520    -0.13096     0.11701     4.08733
  largest force 67.2 meV/Å
point 17
DAV:  12    -0.667609319968E+03    0.12923E-05   -0.73366E-06  3840   0.187E-02
   1 F= -.66760932E+03 E0= -.66760932E+03  d E =-.571133E-64
  in kB      -0.62618    -0.19446    -0.90609    -0.14630     0.15314     3.82276
  largest force 49.3 meV/Å
point 18
DAV:  14    -0.667609914031E+03    0.75298E-06   -0.24668E-06  2820   0.146E-02
   1 F= -.66760991E+03 E0= -.66760991E+03  d E =-.244553E-59
  in kB      -0.38353    -0.11196     0.31005     0.02186     0.01968     3.97784
  largest force 92.0 meV/Å
point 19
DAV:  16    -0.667609315692E+03    0.73063E-06   -0.32480E-06  2970   0.104E-02
   1 F= -.66760932E+03 E0= -.66760932E+03  d E =-.355898E-61
  in kB      -0.55636    -0.11292    -0.80470    -0.15042     0.15193     3.81820
  largest force 57.0 meV/Å
```

The last point's cell, positions and forces are:

```
  volume of cell :     1299.00
      direct lattice vectors                 reciprocal lattice vectors
     9.354650504 -0.262443806 -0.002622568     0.106960752  0.002174670  0.003706567
    -0.201260149  9.543847155  0.208336827     0.002946601  0.105188644 -0.015894005
    -0.551364628  2.222533057 14.606802492    -0.000022823 -0.001499915  0.068688615

 POSITION                                       TOTAL-FORCE (eV/Angst)
 -----------------------------------------------------------------------------------
      6.52588      7.69575     10.59181         0.023218     -0.001498      0.052019
      1.13770      7.73765      6.72415         0.004344      0.003726     -0.002166
      1.55640      8.42076     10.33509        -0.010947      0.004245     -0.004744
     -0.37636      2.56196     10.05480         0.001741      0.003626     -0.003504
      8.72514      4.94337      0.19066        -0.026628     -0.033912      0.011788
      5.31064      6.82556      2.24542        -0.006507      0.009339      0.022759
      2.31933      8.59156     14.01270         0.027933      0.011831      0.007308
      5.60792     10.08820     13.39935        -0.002915     -0.011088      0.024119
      1.59760      4.95316     13.06010         0.010412      0.007749     -0.006759
      5.27936      4.22333     12.47724         0.004204      0.001743      0.004899
      2.72930      3.45472      2.92342        -0.010817      0.008679      0.003451
      3.69207      0.20823      0.46679         0.006155      0.004310     -0.007039
      0.17284      4.02558      6.25223        -0.004630     -0.008700     -0.019208
      6.08900      4.11107      7.92763         0.004650     -0.002156     -0.003428
      6.32460      3.56643      4.38416         0.012463     -0.015325     -0.008657
      1.00857      7.54304      2.81806        -0.021316     -0.001314      0.003489
      4.36012      9.72889      4.51143        -0.002255     -0.018023      0.002179
      8.36340      0.91954      1.92284        -0.010867     -0.003004     -0.005344
      7.52326      0.83837      6.71584        -0.001317     -0.004108      0.003884
      6.80031      7.01393      5.72716         0.018616     -0.000944     -0.008625
      4.51172      8.19840      7.96272         0.001530     -0.000224      0.005867
      2.72117      1.72836     11.54519         0.000572      0.008566     -0.002427
      2.64444      1.57433      7.80298         0.002212      0.002787     -0.003451
      2.72770      4.73891      9.33177         0.001912      0.006237     -0.010828
      3.74926      6.75751     11.55114         0.001272      0.003426     -0.008709
      4.54306      7.75966      0.28517        -0.014010      0.013488     -0.015059
      7.34000      3.17265      6.35023        -0.041723     -0.001922     -0.011613
      1.78320      2.74396      9.64664        -0.002501     -0.001684      0.013299
      5.67108      9.04046      6.10046         0.001882     -0.028181      0.007618
      3.23239      3.47015     12.93112         0.020442      0.007193      0.008432
      2.27571      8.82264      8.28832         0.004456     -0.007749     -0.004127
      5.73078      1.43343      9.89460         0.002913      0.000486      0.002101
      5.80058      3.03996      1.13462         0.017374      0.013375     -0.003711
     -0.40056     11.02670     13.98997        -0.004887      0.002815     -0.002530
      1.20777      0.95508      4.60172        -0.002249      0.004717      0.005580
      8.82384      5.67808      9.24403         0.000277     -0.001118     -0.000047
      3.56679      5.35085      5.83789         0.001630     -0.004605     -0.000978
      7.37388      7.38052     12.68026        -0.008775      0.005751     -0.002160
      6.78219      8.63979      2.31216         0.004253      0.003426      0.003386
      2.65230      4.89435      1.16049         0.017117      0.007508     -0.009624
      8.50232      7.18111      4.16412        -0.003325      0.008943      0.000040
      9.10129      4.32549      3.18557        -0.015912      0.001588     -0.037474
 -----------------------------------------------------------------------------------
    total drift:                               -0.008840     -0.009784      0.017224
```

The levels, in eV, are:

```
on the mesh  k = 0.5000 0.0000 0.5000  highest filled 0.5042  lowest empty 4.1449
on the mesh  k = 0.0000 0.5000 0.0000  highest filled 0.4010  lowest empty 3.8722
```

The gap is 3.8722 − 0.5042 = 3.3680 eV.

The table follows the longest of each kind of bond that the unstrained crystal has, which are the contacts within 1.2 times an atom's nearest distance and under 1 Å longer than the sum of the covalent radii, or else under 1.1 times that sum, counting only a cation's distances to anions. Together, the steps are:

| strain (%) | stress (GPa) | energy (meV/atom) | volume (Å³/atom) | space group | gap on the mesh (eV) | longest Au–Cl (Å) | longest Cs–Cl (Å) | longest K–Cl (Å) | longest Tl–Cl (Å) | longest Zn–Cl (Å) |
| --- | --- | --- | --- | --- | --- | --- | --- | --- | --- | --- |
| 0.00 | 0.009 | 0.00 | 29.898 | P1 | 3.541 | 2.345 | 3.959 | 3.338 | 3.425 | 2.398 |
| 5.33 | 0.317 | 1.69 | 29.916 | P1 | 3.530 | 2.343 | 3.995 | 3.401 | 3.311 | 2.395 |
| 10.88 | 0.377 | 5.32 | 30.454 | P1 | 3.396 | 2.346 | 5.142 | 3.433 | 3.528 | 2.387 |
| 16.19 | 0.452 | 9.31 | 30.622 | P1 | 3.360 | 2.343 | 5.961 | 3.481 | 3.887 | 2.392 |
| 21.42 | 0.523 | 14.28 | 30.817 | P1 | 3.358 | 2.339 | 6.712 | 3.575 | 4.580 | 2.389 |
| 26.40 | 0.382 | 18.25 | 30.929 | P1 | 3.368 | 2.337 | 7.420 | 3.941 | 5.625 | 2.383 |

At step 5 the atoms were still moving when the relaxation stopped, with a force of 57 meV/Å, so that row is no relaxed state. In the relaxed steps the other five stresses stay within 0.024 GPa of the unstrained cell's. The first step's rise in stress over its strain is 5.8 GPa, where the elastic tensor, calculated separately, gives 5.6 for a very small one. The work of a step is the mean of stress times volume at its two ends, times its logarithmic strain, summed over the components. Up to step 4 that comes to 14.0 meV per atom, against a rise in energy of 14.3.

The stress was at its highest in the last relaxed step, and the next step did not settle, so that stress, 0.52 GPa at a strain of 21.4%, is only a lower bound on this path's strength. By the last relaxed step a new bond has formed, Cs–Cl, from 4.81 Å at rest to 3.51, so the structure is rearranging and not only stretching. A contact that was no bond at rest counts as a new one once it comes from beyond 1.25 to within 1.15 times its atom's nearest distance at rest, or from beyond 1.5 to within 1.2, if it is then under 1 Å longer than the sum of the covalent radii.

### All the loads

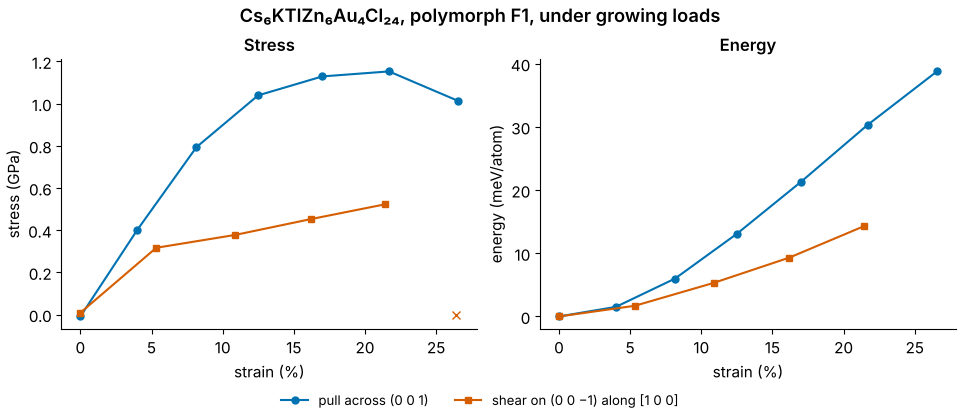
The stress (left) and the energy (right) of polymorph F1 along each load, with the other strains and the atoms relaxed at every step. A curve's peak, which lies near its highest point, is its ideal strength. A curve that ends without a peak gives only a lower bound on its strength. A cross at zero stress marks the strain of a further step, which isn't drawn since its atoms didn't settle.

In the shear on (0 0 −1) along [1 0 0], the atoms were still moving when the last step stopped, with a force of 57 meV/Å. By then one Cs–Cl contact had come from 4.81 Å at rest to a bond's 3.59, so the structure may have been changing into another. These strengths are for a perfect crystal at 0 K, with its symmetry kept, and along these loads alone. The weakest direction may be another, and vibrations and flaws would lower them all. Their ranges come from the steps' size alone, and leave out the k-mesh and the functional's error.

## Vibrations at the zone centre, in DFT: polymorph F1 of Cs6KTlZn6Au4Cl24

The state of this polymorph that was run is F1-1.

### The relaxed cell

Frequencies are curvatures of the energy at its minimum, and a low one moves a lot with a small error in the structure. So the cell and the atoms were relaxed again with the settings that give the forces: r²SCAN+rVV10 in our DFT code, with projector-augmented waves up to 500 eV and a mesh of 3×3×2 k-points through Γ. All the runs here are without spin polarisation or spin–orbit coupling. Our DFT code's steps follow, between which the energy can also shift slightly as the basis follows the cell. The aim was forces under 0.004 eV/Å and stresses under 0.01 GPa.

| Step | Energy above the lowest (meV/atom) | Largest force component (eV/Å) | Pressure (GPa) |
| --- | --- | --- | --- |
| 1 | 0.059 | 0.0225 | -0.029 |
| 2 | 0.035 | 0.0115 | -0.010 |
| 3 | 0.019 | 0.0107 | 0.013 |
| 4 | 0.010 | 0.0099 | 0.012 |
| 5 | 0.004 | 0.0079 | 0.004 |
| 6 | 0.002 | 0.0056 | -0.002 |
| 7 | 0.000 | 0.0025 | -0.003 |
| 8 | 0.000 | 0.0025 | -0.003 |

The volume went from 29.898 to 29.894 Å³ per atom. The total energy at rest is -3469.9848 eV per atom, which compares only with runs of the same build and settings. The space group is P1 and the point group 1. The gap on this mesh is 3.54 eV. The primitive cell that it returned, averaged over that symmetry, has these vectors, as rows in Å. They fix the Cartesian axes x, y and z of every tensor below:

```
 9.4951  -0.0116   0.0112
 0.0589   9.7594   0.0128
 3.1427   2.0236  13.5553
```

| Atom | Fractional coordinates in the primitive cell |
| --- | --- |
| Cl1 | 0.71865 0.65720 0.74313 |
| Cl2 | 0.23988 0.70664 0.45283 |
| Cl3 | 0.13618 0.70627 0.72647 |
| Cl4 | 0.97952 0.16838 0.77216 |
| Cl5 | 0.83337 0.57613 0.04479 |
| Cl6 | 0.51759 0.76689 0.17929 |
| Cl7 | 0.39461 0.69753 0.94425 |
| Cl8 | 0.70514 0.94153 0.92953 |
| Cl9 | 0.18904 0.33294 0.91048 |
| Cl10 | 0.58230 0.28757 0.82717 |
| Cl11 | 0.44493 0.29426 0.14337 |
| Cl12 | 0.33045 0.02249 0.03107 |
| Cl13 | 0.07788 0.30842 0.37239 |
| Cl14 | 0.69239 0.30505 0.52380 |
| Cl15 | 0.77904 0.32708 0.25238 |
| Cl16 | 0.13089 0.68577 0.18059 |
| Cl17 | 0.51519 0.04539 0.34571 |
| Cl18 | 0.93931 0.02046 0.15070 |
| Cl19 | 0.84868 0.99479 0.43172 |
| Cl20 | 0.69157 0.66860 0.40005 |
| Cl21 | 0.49707 0.82807 0.58624 |
| Cl22 | 0.34379 0.03443 0.77520 |
| Cl23 | 0.17771 0.03817 0.55404 |
| Cl24 | 0.30268 0.36592 0.61487 |
| K1 | 0.41365 0.54087 0.75061 |
| Zn1 | 0.49954 0.85083 0.02199 |
| Zn2 | 0.84199 0.24181 0.39214 |
| Zn3 | 0.20267 0.15853 0.68038 |
| Zn4 | 0.63312 0.89293 0.42450 |
| Zn5 | 0.36760 0.18393 0.88826 |
| Zn6 | 0.25426 0.81514 0.57950 |
| Cs1 | 0.72856 0.01522 0.68435 |
| Cs2 | 0.78718 0.24920 0.00243 |
| Cs3 | 0.05328 0.85616 0.94564 |
| Cs4 | 0.20056 0.98623 0.28724 |
| Cs5 | 0.96217 0.48059 0.59422 |
| Cs6 | 0.44071 0.41628 0.36444 |
| Au1 | 0.77142 0.61227 0.89541 |
| Au2 | 0.73387 0.88571 0.17375 |
| Au3 | 0.42999 0.49367 0.04088 |
| Au4 | 0.90637 0.68182 0.28275 |
| Tl1 | 0.09209 0.39312 0.13979 |

### Displaced cells and force constants

Each atom that symmetry doesn't relate to an earlier one was moved by 0.015 Å, in as many directions as its site's symmetry needs, and in both senses unless symmetry turns one into the other. That takes 252 cells, where there would be 252 without symmetry. Our DFT code returned these energies in eV (at zero smearing) and forces along x, y and z in eV/Å, with the shifts in Å:

```
at rest; energy -145739.363627
Cl1 0.00103 -0.00040 0.00222
Cl2 0.00026 0.00058 0.00126
Cl3 0.00083 -0.00025 -0.00102
Cl4 0.00058 -0.00090 -0.00041
Cl5 -0.00129 0.00019 -0.00175
Cl6 0.00013 -0.00061 0.00090
Cl7 0.00053 -0.00146 0.00072
Cl8 -0.00068 0.00048 -0.00083
Cl9 -0.00027 0.00029 -0.00015
Cl10 -0.00127 -0.00104 0.00052
Cl11 0.00027 0.00043 -0.00146
Cl12 0.00012 0.00156 -0.00221
Cl13 -0.00060 -0.00057 -0.00018
Cl14 0.00126 -0.00082 -0.00082
Cl15 0.00178 -0.00044 0.00218
Cl16 -0.00195 0.00017 -0.00088
Cl17 0.00015 -0.00173 0.00058
Cl18 0.00026 -0.00138 0.00003
Cl19 0.00045 0.00060 -0.00021
Cl20 0.00249 0.00172 -0.00097
Cl21 -0.00041 -0.00025 0.00114
Cl22 -0.00045 0.00039 0.00066
Cl23 0.00019 0.00052 0.00113
Cl24 -0.00015 -0.00100 0.00015
K1 -0.00015 0.00030 0.00021
Zn1 0.00018 -0.00044 0.00067
Zn2 -0.00190 0.00064 0.00054
Zn3 -0.00021 0.00013 -0.00180
Zn4 -0.00145 0.00047 -0.00170
Zn5 0.00200 -0.00077 0.00100
Zn6 -0.00089 -0.00078 -0.00069
Cs1 -0.00020 0.00011 -0.00042
Cs2 -0.00002 0.00193 -0.00105
Cs3 0.00056 0.00019 0.00035
Cs4 0.00054 0.00026 0.00042
Cs5 0.00016 -0.00006 -0.00014
Cs6 0.00019 0.00081 -0.00052
Au1 -0.00090 -0.00036 -0.00070
Au2 -0.00046 0.00048 0.00063
Au3 -0.00015 0.00066 -0.00016
Au4 -0.00079 -0.00065 0.00191
Tl1 0.00023 0.00098 0.00084

Cl1 moved by 0.01500 -0.00002 0.00002; energy -145739.363186
Cl1 -0.05968 0.00279 -0.05581
Cl2 0.00062 0.00079 0.00121
Cl3 0.00461 0.00001 -0.00212
Cl4 0.00072 -0.00101 -0.00050
Cl5 -0.00346 -0.00009 0.00783
Cl6 -0.00011 -0.00060 0.00080
Cl7 0.00130 -0.00203 -0.00198
Cl8 -0.00137 0.00152 -0.00041
Cl9 0.00018 0.00038 -0.00061
Cl10 -0.00113 0.00024 -0.00023
Cl11 0.00018 0.00049 -0.00152
Cl12 0.00011 0.00157 -0.00241
Cl13 -0.00066 -0.00078 -0.00035
Cl14 0.00102 -0.00083 -0.00056
Cl15 0.00198 -0.00065 0.00265
Cl16 -0.00179 0.00018 -0.00091
Cl17 0.00021 -0.00189 0.00093
Cl18 0.00030 -0.00137 0.00012
Cl19 0.00032 0.00043 0.00000
Cl20 0.00236 0.00186 -0.00075
Cl21 0.00229 -0.00127 0.00348
Cl22 -0.00020 0.00044 0.00071
Cl23 0.00043 0.00059 0.00112
Cl24 0.00041 -0.00064 0.00046
K1 0.01136 0.00501 -0.00046
Zn1 0.00124 0.00020 0.00112
Zn2 -0.00178 0.00084 0.00006
Zn3 -0.00079 0.00002 -0.00181
Zn4 -0.00105 0.00060 -0.00276
Zn5 0.00149 -0.00102 0.00139
Zn6 -0.00257 -0.00135 0.00025
Cs1 0.00000 0.00054 -0.00033
Cs2 0.00019 0.00239 -0.00102
Cs3 -0.00020 -0.00032 0.00028
Cs4 0.00048 0.00024 0.00042
Cs5 0.00464 -0.00498 -0.00490
Cs6 0.00016 0.00082 -0.00067
Au1 0.03934 -0.00421 0.05394
Au2 -0.00036 0.00036 0.00049
Au3 0.00031 0.00028 0.00013
Au4 -0.00077 -0.00066 0.00178
Tl1 -0.00036 0.00113 0.00091

Cl1 moved by -0.01500 0.00002 -0.00002; energy -145739.363151
Cl1 0.06250 -0.00300 0.05863
Cl2 -0.00010 0.00036 0.00130
Cl3 -0.00287 -0.00049 0.00007
Cl4 0.00044 -0.00078 -0.00032
Cl5 0.00087 0.00047 -0.01117
Cl6 0.00038 -0.00062 0.00100
Cl7 -0.00027 -0.00087 0.00348
Cl8 0.00001 -0.00057 -0.00126
Cl9 -0.00072 0.00019 0.00031
Cl10 -0.00139 -0.00231 0.00127
Cl11 0.00036 0.00037 -0.00140
Cl12 0.00013 0.00154 -0.00201
Cl13 -0.00055 -0.00036 -0.00001
Cl14 0.00151 -0.00083 -0.00109
Cl15 0.00157 -0.00023 0.00171
Cl16 -0.00210 0.00016 -0.00084
Cl17 0.00008 -0.00158 0.00022
Cl18 0.00021 -0.00138 -0.00005
Cl19 0.00059 0.00078 -0.00043
Cl20 0.00262 0.00159 -0.00120
Cl21 -0.00318 0.00081 -0.00128
Cl22 -0.00070 0.00035 0.00062
Cl23 -0.00007 0.00045 0.00115
Cl24 -0.00071 -0.00138 -0.00017
K1 -0.01242 -0.00475 0.00090
Zn1 -0.00090 -0.00108 0.00023
Zn2 -0.00202 0.00044 0.00103
Zn3 0.00037 0.00025 -0.00179
Zn4 -0.00187 0.00034 -0.00062
Zn5 0.00250 -0.00052 0.00060
Zn6 0.00082 -0.00022 -0.00163
Cs1 -0.00041 -0.00037 -0.00051
Cs2 -0.00024 0.00146 -0.00107
Cs3 0.00132 0.00070 0.00041
Cs4 0.00060 0.00028 0.00041
Cs5 -0.00427 0.00473 0.00447
Cs6 0.00023 0.00081 -0.00037
Au1 -0.04114 0.00339 -0.05376
Au2 -0.00056 0.00059 0.00077
Au3 -0.00062 0.00106 -0.00046
Au4 -0.00082 -0.00064 0.00205
Tl1 0.00082 0.00084 0.00078

Cl1 moved by 0.00009 0.01500 0.00002; energy -145739.363396
Cl1 0.00363 -0.03061 0.00836
Cl2 0.00000 0.00020 0.00120
Cl3 0.00147 -0.00075 -0.00101
Cl4 0.00084 -0.00040 -0.00040
Cl5 -0.00166 -0.00670 -0.00267
Cl6 0.00015 -0.00069 0.00108
Cl7 -0.00003 -0.00184 0.00163
Cl8 -0.00093 0.00192 0.00055
Cl9 -0.00005 0.00039 -0.00033
Cl10 0.00086 0.00260 -0.00089
Cl11 0.00033 0.00037 -0.00149
Cl12 0.00001 0.00198 -0.00246
Cl13 -0.00045 -0.00027 0.00009
Cl14 0.00119 -0.00010 -0.00126
Cl15 0.00185 -0.00046 0.00226
Cl16 -0.00204 0.00013 -0.00087
Cl17 0.00005 -0.00167 0.00043
Cl18 0.00027 -0.00134 0.00001
Cl19 0.00043 0.00069 -0.00048
Cl20 0.00253 0.00160 -0.00104
Cl21 -0.00148 -0.00005 0.00010
Cl22 -0.00036 0.00088 0.00090
Cl23 0.00027 0.00065 0.00117
Cl24 -0.00028 -0.00059 0.00007
K1 0.00487 0.00278 -0.00018
Zn1 0.00086 -0.00043 -0.00015
Zn2 -0.00212 0.00024 0.00067
Zn3 -0.00032 -0.00048 -0.00161
Zn4 -0.00140 0.00066 -0.00126
Zn5 0.00074 -0.00161 0.00134
Zn6 -0.00057 -0.00050 -0.00051
Cs1 -0.00022 0.01010 -0.00270
Cs2 0.00011 0.00143 -0.00071
Cs3 0.00030 0.00017 0.00008
Cs4 0.00052 0.00027 0.00047
Cs5 -0.00450 0.00485 0.00494
Cs6 0.00031 0.00077 -0.00061
Au1 -0.00381 0.01395 -0.00787
Au2 -0.00051 0.00052 0.00059
Au3 -0.00018 0.00097 -0.00025
Au4 -0.00079 -0.00064 0.00192
Tl1 0.00010 0.00099 0.00089

Cl1 moved by -0.00009 -0.01500 -0.00002; energy -145739.363410
Cl1 -0.00118 0.02919 -0.00284
Cl2 0.00053 0.00096 0.00132
Cl3 0.00017 0.00025 -0.00102
Cl4 0.00033 -0.00139 -0.00042
Cl5 -0.00091 0.00709 -0.00085
Cl6 0.00012 -0.00054 0.00073
Cl7 0.00110 -0.00109 -0.00021
Cl8 -0.00042 -0.00095 -0.00219
Cl9 -0.00050 0.00019 0.00003
Cl10 -0.00346 -0.00478 0.00200
Cl11 0.00021 0.00048 -0.00143
Cl12 0.00022 0.00113 -0.00196
Cl13 -0.00075 -0.00087 -0.00045
Cl14 0.00134 -0.00154 -0.00041
Cl15 0.00170 -0.00042 0.00209
Cl16 -0.00186 0.00021 -0.00089
Cl17 0.00024 -0.00180 0.00072
Cl18 0.00025 -0.00141 0.00005
Cl19 0.00047 0.00052 0.00005
Cl20 0.00245 0.00185 -0.00090
Cl21 0.00064 -0.00045 0.00218
Cl22 -0.00055 -0.00009 0.00043
Cl23 0.00011 0.00038 0.00110
Cl24 -0.00001 -0.00141 0.00023
K1 -0.00525 -0.00215 0.00059
Zn1 -0.00049 -0.00043 0.00150
Zn2 -0.00169 0.00103 0.00044
Zn3 -0.00011 0.00075 -0.00198
Zn4 -0.00150 0.00029 -0.00214
Zn5 0.00328 0.00006 0.00065
Zn6 -0.00119 -0.00106 -0.00089
Cs1 -0.00019 -0.00927 0.00169
Cs2 -0.00016 0.00243 -0.00138
Cs3 0.00082 0.00022 0.00062
Cs4 0.00055 0.00026 0.00037
Cs5 0.00498 -0.00507 -0.00541
Cs6 0.00007 0.00086 -0.00043
Au1 0.00160 -0.01451 0.00570
Au2 -0.00040 0.00043 0.00067
Au3 -0.00012 0.00035 -0.00007
Au4 -0.00079 -0.00066 0.00191
Tl1 0.00036 0.00097 0.00080

Cl1 moved by 0.00335 0.00216 0.01446; energy -145739.362405
Cl1 -0.06989 0.00240 -0.15745
Cl2 0.00026 0.00055 0.00179
Cl3 0.00192 -0.00015 -0.00288
Cl4 0.00056 -0.00071 -0.00135
Cl5 0.00673 -0.00168 0.01040
Cl6 0.00015 -0.00047 0.00135
Cl7 -0.00235 -0.00035 0.00250
Cl8 -0.00121 0.00382 0.00045
Cl9 0.00001 0.00016 -0.00080
Cl10 -0.00169 -0.00158 -0.00058
Cl11 0.00028 0.00014 -0.00106
Cl12 -0.00011 0.00198 -0.00244
Cl13 -0.00060 -0.00042 0.00105
Cl14 0.00132 -0.00043 0.00012
Cl15 0.00198 -0.00085 0.00374
Cl16 -0.00197 0.00036 -0.00033
Cl17 0.00033 -0.00199 0.00146
Cl18 0.00033 -0.00146 0.00038
Cl19 0.00041 0.00028 0.00034
Cl20 0.00217 0.00191 -0.00027
Cl21 0.00327 -0.00169 0.00390
Cl22 -0.00061 0.00030 -0.00009
Cl23 0.00040 0.00020 0.00096
Cl24 -0.00042 -0.00049 -0.00012
K1 0.00156 0.00096 0.00124
Zn1 0.00079 -0.00111 -0.00036
Zn2 -0.00204 0.00095 -0.00129
Zn3 -0.00018 -0.00030 -0.00080
Zn4 -0.00137 0.00073 -0.00395
Zn5 0.00191 -0.00074 0.00198
Zn6 -0.00228 -0.00104 -0.00001
Cs1 -0.00001 0.00039 0.00049
Cs2 -0.00007 0.00282 -0.00086
Cs3 -0.00018 -0.00067 0.00096
Cs4 0.00051 0.00031 -0.00035
Cs5 -0.00302 0.00381 0.00375
Cs6 0.00028 0.00069 -0.00149
Au1 0.06461 -0.00835 0.13794
Au2 -0.00044 0.00024 0.00026
Au3 -0.00059 0.00064 0.00038
Au4 -0.00031 -0.00064 0.00132
Tl1 -0.00044 0.00150 -0.00029

Cl1 moved by -0.00335 -0.00216 -0.01446; energy -145739.362390
Cl1 0.06667 -0.00213 0.15170
Cl2 0.00026 0.00060 0.00072
Cl3 -0.00028 -0.00034 0.00087
Cl4 0.00060 -0.00108 0.00054
Cl5 -0.00897 0.00199 -0.01340
Cl6 0.00012 -0.00075 0.00044
Cl7 0.00337 -0.00255 -0.00104
Cl8 -0.00015 -0.00283 -0.00209
Cl9 -0.00055 0.00042 0.00050
Cl10 -0.00083 -0.00048 0.00162
Cl11 0.00027 0.00073 -0.00187
Cl12 0.00035 0.00113 -0.00199
Cl13 -0.00061 -0.00072 -0.00141
Cl14 0.00121 -0.00122 -0.00178
Cl15 0.00158 -0.00004 0.00061
Cl16 -0.00192 -0.00001 -0.00143
Cl17 -0.00004 -0.00148 -0.00032
Cl18 0.00019 -0.00129 -0.00032
Cl19 0.00050 0.00094 -0.00078
Cl20 0.00282 0.00154 -0.00168
Cl21 -0.00420 0.00124 -0.00167
Cl22 -0.00029 0.00049 0.00143
Cl23 -0.00004 0.00084 0.00131
Cl24 0.00013 -0.00152 0.00043
K1 -0.00181 -0.00034 -0.00083
Zn1 -0.00044 0.00026 0.00173
Zn2 -0.00177 0.00032 0.00240
Zn3 -0.00024 0.00058 -0.00281
Zn4 -0.00154 0.00020 0.00057
Zn5 0.00208 -0.00081 0.00001
Zn6 0.00055 -0.00052 -0.00140
Cs1 -0.00039 -0.00023 -0.00135
Cs2 0.00003 0.00102 -0.00121
Cs3 0.00130 0.00107 -0.00026
Cs4 0.00056 0.00022 0.00119
Cs5 0.00345 -0.00404 -0.00411
Cs6 0.00011 0.00094 0.00045
Au1 -0.06146 0.00666 -0.12962
Au2 -0.00048 0.00071 0.00100
Au3 0.00026 0.00067 -0.00068
Au4 -0.00129 -0.00066 0.00251
Tl1 0.00089 0.00047 0.00199

Cl2 moved by 0.01500 -0.00002 0.00002; energy -145739.363473
Cl1 0.00139 -0.00067 0.00217
Cl2 -0.02078 -0.01500 -0.01961
Cl3 -0.00090 0.00034 -0.00140
Cl4 0.00032 -0.00056 -0.00050
Cl5 -0.00123 0.00017 -0.00167
Cl6 0.00012 -0.00054 0.00049
Cl7 0.00052 -0.00146 0.00073
Cl8 -0.00065 0.00050 -0.00085
Cl9 -0.00034 0.00034 -0.00002
Cl10 -0.00115 -0.00099 0.00054
Cl11 0.00018 0.00036 -0.00152
Cl12 0.00006 0.00159 -0.00201
Cl13 -0.00040 -0.00042 0.00000
Cl14 0.00180 -0.00064 -0.00069
Cl15 0.00211 -0.00042 0.00219
Cl16 -0.00175 0.00038 -0.00053
Cl17 0.00068 -0.00048 -0.00038
Cl18 0.00046 -0.00136 0.00006
Cl19 0.00143 0.00075 -0.00035
Cl20 0.00381 0.00131 -0.00184
Cl21 0.00920 0.00420 0.00518
Cl22 -0.00051 0.00053 0.00088
Cl23 -0.00096 -0.00016 0.00116
Cl24 -0.00071 -0.00200 0.00058
K1 -0.00025 0.00074 -0.00056
Zn1 0.00039 -0.00058 0.00084
Zn2 -0.00243 0.00064 0.00043
Zn3 0.00040 0.00033 -0.00176
Zn4 -0.00483 -0.00071 0.00051
Zn5 0.00188 -0.00091 0.00072
Zn6 0.00832 0.01242 0.01706
Cs1 -0.00083 -0.00021 -0.00050
Cs2 -0.00007 0.00191 -0.00099
Cs3 0.00055 0.00021 0.00024
Cs4 0.00182 -0.00210 0.00261
Cs5 0.00361 0.00264 -0.00306
Cs6 0.00168 -0.00103 -0.00102
Au1 -0.00084 -0.00040 -0.00076
Au2 -0.00073 0.00054 0.00080
Au3 -0.00019 0.00065 -0.00017
Au4 -0.00131 -0.00076 0.00237
Tl1 0.00015 0.00087 0.00062

Cl2 moved by -0.01500 0.00002 -0.00002; energy -145739.363463
Cl1 0.00067 -0.00013 0.00226
Cl2 0.02161 0.01634 0.02204
Cl3 0.00255 -0.00084 -0.00073
Cl4 0.00086 -0.00124 -0.00033
Cl5 -0.00134 0.00021 -0.00183
Cl6 0.00015 -0.00068 0.00131
Cl7 0.00053 -0.00145 0.00070
Cl8 -0.00071 0.00047 -0.00081
Cl9 -0.00020 0.00024 -0.00029
Cl10 -0.00139 -0.00108 0.00050
Cl11 0.00036 0.00050 -0.00141
Cl12 0.00018 0.00153 -0.00241
Cl13 -0.00080 -0.00073 -0.00035
Cl14 0.00073 -0.00100 -0.00096
Cl15 0.00144 -0.00047 0.00217
Cl16 -0.00215 -0.00003 -0.00124
Cl17 -0.00039 -0.00297 0.00153
Cl18 0.00006 -0.00139 0.00000
Cl19 -0.00052 0.00047 -0.00008
Cl20 0.00120 0.00214 -0.00011
Cl21 -0.00991 -0.00463 -0.00280
Cl22 -0.00040 0.00025 0.00044
Cl23 0.00134 0.00111 0.00107
Cl24 0.00041 -0.00001 -0.00028
K1 -0.00004 -0.00013 0.00097
Zn1 -0.00002 -0.00030 0.00051
Zn2 -0.00138 0.00063 0.00066
Zn3 -0.00082 -0.00005 -0.00181
Zn4 0.00193 0.00163 -0.00392
Zn5 0.00212 -0.00062 0.00128
Zn6 -0.01045 -0.01397 -0.01843
Cs1 0.00042 0.00044 -0.00034
Cs2 0.00002 0.00196 -0.00110
Cs3 0.00056 0.00017 0.00047
Cs4 -0.00071 0.00262 -0.00178
Cs5 -0.00340 -0.00290 0.00290
Cs6 -0.00129 0.00261 -0.00006
Au1 -0.00097 -0.00032 -0.00064
Au2 -0.00019 0.00041 0.00047
Au3 -0.00012 0.00067 -0.00015
Au4 -0.00028 -0.00053 0.00146
Tl1 0.00031 0.00110 0.00107

Cl2 moved by 0.00009 0.01500 0.00002; energy -145739.363135
Cl1 0.00125 -0.00078 0.00220
Cl2 -0.01593 -0.06618 -0.04539
Cl3 0.00146 -0.00078 0.00172
Cl4 0.00017 0.00004 0.00028
Cl5 -0.00126 0.00018 -0.00156
Cl6 0.00010 -0.00090 0.00126
Cl7 0.00056 -0.00149 0.00084
Cl8 -0.00073 0.00041 -0.00060
Cl9 -0.00026 0.00039 -0.00006
Cl10 -0.00116 -0.00087 0.00048
Cl11 0.00034 0.00070 -0.00120
Cl12 0.00028 0.00146 -0.00226
Cl13 -0.00022 0.00041 -0.00007
Cl14 0.00129 -0.00020 -0.00073
Cl15 0.00143 -0.00011 0.00239
Cl16 -0.00162 0.00026 -0.00020
Cl17 0.00105 -0.00070 -0.00039
Cl18 -0.00009 -0.00164 0.00003
Cl19 0.00050 0.00103 -0.00047
Cl20 0.00262 0.00105 -0.00108
Cl21 0.00551 0.00082 0.00348
Cl22 -0.00032 0.00103 0.00090
Cl23 -0.00001 0.01361 0.00775
Cl24 0.00030 0.00300 -0.00174
K1 -0.00018 0.00091 0.00040
Zn1 -0.00002 -0.00016 0.00018
Zn2 -0.00207 -0.00053 0.00061
Zn3 -0.00227 -0.00392 -0.00454
Zn4 -0.00280 0.00171 -0.00007
Zn5 0.00186 -0.00127 0.00086
Zn6 0.01192 0.03618 0.04493
Cs1 -0.00010 -0.00035 -0.00068
Cs2 0.00000 0.00185 -0.00118
Cs3 0.00058 0.00020 -0.00011
Cs4 -0.00180 0.00838 -0.00586
Cs5 0.00242 0.00247 -0.00194
Cs6 -0.00073 0.00268 0.00002
Au1 -0.00088 -0.00041 -0.00083
Au2 -0.00029 0.00086 0.00069
Au3 -0.00014 0.00071 -0.00024
Au4 -0.00099 -0.00062 0.00171
Tl1 0.00023 0.00060 0.00045

Cl2 moved by -0.00009 -0.01500 -0.00002; energy -145739.363123
Cl1 0.00081 -0.00002 0.00223
Cl2 0.01578 0.06624 0.04572
Cl3 0.00021 0.00029 -0.00387
Cl4 0.00099 -0.00184 -0.00109
Cl5 -0.00132 0.00020 -0.00194
Cl6 0.00017 -0.00032 0.00055
Cl7 0.00050 -0.00142 0.00059
Cl8 -0.00063 0.00056 -0.00107
Cl9 -0.00028 0.00019 -0.00026
Cl10 -0.00138 -0.00120 0.00056
Cl11 0.00020 0.00016 -0.00173
Cl12 -0.00004 0.00165 -0.00216
Cl13 -0.00100 -0.00156 -0.00029
Cl14 0.00124 -0.00145 -0.00091
Cl15 0.00213 -0.00078 0.00196
Cl16 -0.00228 0.00009 -0.00155
Cl17 -0.00074 -0.00276 0.00154
Cl18 0.00061 -0.00111 0.00004
Cl19 0.00041 0.00017 0.00004
Cl20 0.00235 0.00240 -0.00085
Cl21 -0.00633 -0.00136 -0.00117
Cl22 -0.00059 -0.00025 0.00043
Cl23 0.00035 -0.01234 -0.00538
Cl24 -0.00058 -0.00506 0.00209
K1 -0.00011 -0.00032 0.00002
Zn1 0.00039 -0.00071 0.00117
Zn2 -0.00173 0.00182 0.00048
Zn3 0.00184 0.00421 0.00092
Zn4 -0.00008 -0.00075 -0.00337
Zn5 0.00214 -0.00027 0.00114
Zn6 -0.01293 -0.03681 -0.04386
Cs1 -0.00029 0.00059 -0.00016
Cs2 -0.00005 0.00201 -0.00091
Cs3 0.00053 0.00019 0.00081
Cs4 0.00276 -0.00761 0.00639
Cs5 -0.00220 -0.00267 0.00173
Cs6 0.00121 -0.00123 -0.00115
Au1 -0.00093 -0.00031 -0.00056
Au2 -0.00062 0.00010 0.00057
Au3 -0.00016 0.00061 -0.00008
Au4 -0.00059 -0.00068 0.00211
Tl1 0.00023 0.00136 0.00124

Cl2 moved by 0.00335 0.00216 0.01446; energy -145739.362796
Cl1 0.00110 -0.00058 0.00275
Cl2 -0.02756 -0.05846 -0.10216
Cl3 0.00026 0.00178 0.01389
Cl4 0.00021 -0.00051 0.00031
Cl5 -0.00112 0.00017 -0.00096
Cl6 0.00001 -0.00099 0.00237
Cl7 0.00074 -0.00134 0.00137
Cl8 -0.00098 0.00042 0.00008
Cl9 -0.00022 0.00023 0.00063
Cl10 -0.00117 -0.00105 0.00095
Cl11 0.00018 0.00020 -0.00085
Cl12 0.00025 0.00124 -0.00113
Cl13 0.00008 -0.00031 -0.00070
Cl14 0.00124 -0.00086 -0.00173
Cl15 0.00153 -0.00032 0.00226
Cl16 -0.00131 0.00075 0.00042
Cl17 -0.00062 -0.00172 -0.00054
Cl18 0.00044 -0.00144 0.00050
Cl19 0.00100 0.00081 -0.00098
Cl20 0.00284 0.00108 -0.00159
Cl21 0.00994 0.00428 0.00284
Cl22 -0.00005 0.00079 0.00154
Cl23 0.00017 0.00787 0.00410
Cl24 0.00010 -0.00161 0.00022
K1 -0.00127 0.00124 -0.00068
Zn1 -0.00009 -0.00037 -0.00127
Zn2 -0.00254 0.00048 0.00152
Zn3 -0.00075 -0.00108 -0.00362
Zn4 -0.00225 0.00073 0.00276
Zn5 0.00167 -0.00087 -0.00047
Zn6 0.01940 0.05187 0.07222
Cs1 -0.00024 -0.00041 -0.00049
Cs2 0.00002 0.00205 -0.00181
Cs3 0.00059 -0.00027 -0.00141
Cs4 0.00223 -0.00423 0.00525
Cs5 -0.00155 -0.00152 0.00355
Cs6 0.00043 0.00084 0.00044
Au1 -0.00099 -0.00043 -0.00145
Au2 -0.00010 0.00077 0.00069
Au3 -0.00026 0.00095 -0.00058
Au4 -0.00144 -0.00078 0.00193
Tl1 0.00007 0.00060 -0.00018

Cl2 moved by -0.00335 -0.00216 -0.01446; energy -145739.362784
Cl1 0.00096 -0.00023 0.00167
Cl2 0.02651 0.05499 0.09989
Cl3 0.00135 -0.00223 -0.01561
Cl4 0.00097 -0.00128 -0.00115
Cl5 -0.00146 0.00021 -0.00255
Cl6 0.00027 -0.00022 -0.00060
Cl7 0.00032 -0.00158 0.00006
Cl8 -0.00037 0.00055 -0.00175
Cl9 -0.00032 0.00034 -0.00095
Cl10 -0.00137 -0.00102 0.00009
Cl11 0.00036 0.00066 -0.00208
Cl12 -0.00001 0.00188 -0.00330
Cl13 -0.00130 -0.00084 0.00036
Cl14 0.00129 -0.00079 0.00009
Cl15 0.00202 -0.00057 0.00211
Cl16 -0.00260 -0.00041 -0.00221
Cl17 0.00091 -0.00176 0.00171
Cl18 0.00008 -0.00131 -0.00043
Cl19 -0.00010 0.00039 0.00056
Cl20 0.00213 0.00238 -0.00033
Cl21 -0.01061 -0.00471 -0.00050
Cl22 -0.00086 0.00000 -0.00022
Cl23 0.00021 -0.00681 -0.00183
Cl24 -0.00040 -0.00041 0.00008
K1 0.00097 -0.00063 0.00110
Zn1 0.00046 -0.00051 0.00264
Zn2 -0.00126 0.00080 -0.00045
Zn3 0.00033 0.00136 0.00005
Zn4 -0.00063 0.00022 -0.00619
Zn5 0.00233 -0.00067 0.00249
Zn6 -0.01963 -0.04908 -0.06901
Cs1 -0.00017 0.00064 -0.00035
Cs2 -0.00007 0.00181 -0.00028
Cs3 0.00052 0.00065 0.00212
Cs4 -0.00121 0.00494 -0.00455
Cs5 0.00183 0.00136 -0.00385
Cs6 -0.00004 0.00078 -0.00151
Au1 -0.00081 -0.00029 0.00006
Au2 -0.00082 0.00018 0.00057
Au3 -0.00004 0.00038 0.00026
Au4 -0.00013 -0.00052 0.00188
Tl1 0.00040 0.00137 0.00187

Cl3 moved by 0.01500 -0.00002 0.00002; energy -145739.363393
Cl1 0.00471 0.00022 0.00239
Cl2 -0.00147 0.00123 0.00106
Cl3 -0.03215 -0.00925 0.03070
Cl4 0.00024 -0.00096 -0.00034
Cl5 -0.00146 0.00023 -0.00232
Cl6 0.00020 -0.00060 0.00084
Cl7 0.00108 -0.00147 0.00104
Cl8 -0.00041 0.00041 -0.00100
Cl9 -0.00061 0.00035 0.00016
Cl10 -0.00068 -0.00122 0.00076
Cl11 0.00031 0.00045 -0.00154
Cl12 0.00015 0.00150 -0.00210
Cl13 -0.00055 -0.00034 -0.00002
Cl14 0.00167 -0.00058 -0.00064
Cl15 0.00180 -0.00040 0.00206
Cl16 -0.00194 0.00017 -0.00103
Cl17 -0.00009 -0.00143 -0.00005
Cl18 0.00029 -0.00139 -0.00015
Cl19 0.00124 0.00113 -0.00058
Cl20 0.00289 0.00121 -0.00151
Cl21 0.00913 0.00274 -0.00625
Cl22 -0.00029 0.00154 0.00119
Cl23 -0.00130 -0.00043 0.00111
Cl24 -0.00074 -0.00178 -0.00001
K1 0.00879 -0.00439 0.00036
Zn1 -0.00036 -0.00065 0.00081
Zn2 -0.00198 0.00020 0.00053
Zn3 0.00113 0.00021 -0.00184
Zn4 -0.00235 0.00035 0.00173
Zn5 0.00183 -0.00106 0.00030
Zn6 0.01188 0.00871 -0.02724
Cs1 -0.00168 0.00056 -0.00087
Cs2 -0.00008 0.00172 -0.00085
Cs3 0.00101 0.00041 0.00052
Cs4 0.00062 0.00025 0.00046
Cs5 0.00108 0.00013 0.00011
Cs6 0.00027 0.00084 -0.00042
Au1 -0.00066 -0.00020 -0.00100
Au2 -0.00052 0.00053 0.00077
Au3 -0.00036 0.00086 -0.00015
Au4 -0.00097 -0.00073 0.00210
Tl1 0.00034 0.00093 0.00090

Cl3 moved by -0.01500 0.00002 -0.00002; energy -145739.363369
Cl1 -0.00277 -0.00104 0.00204
Cl2 0.00199 -0.00005 0.00154
Cl3 0.03365 0.00910 -0.03251
Cl4 0.00094 -0.00083 -0.00049
Cl5 -0.00111 0.00014 -0.00117
Cl6 0.00007 -0.00062 0.00096
Cl7 -0.00002 -0.00144 0.00040
Cl8 -0.00095 0.00056 -0.00065
Cl9 0.00006 0.00023 -0.00047
Cl10 -0.00186 -0.00086 0.00029
Cl11 0.00023 0.00040 -0.00138
Cl12 0.00009 0.00161 -0.00232
Cl13 -0.00065 -0.00080 -0.00033
Cl14 0.00085 -0.00106 -0.00101
Cl15 0.00175 -0.00049 0.00230
Cl16 -0.00195 0.00017 -0.00072
Cl17 0.00038 -0.00204 0.00121
Cl18 0.00024 -0.00136 0.00022
Cl19 -0.00033 0.00008 0.00015
Cl20 0.00209 0.00224 -0.00043
Cl21 -0.00981 -0.00320 0.00842
Cl22 -0.00061 -0.00074 0.00013
Cl23 0.00168 0.00137 0.00119
Cl24 0.00044 -0.00023 0.00031
K1 -0.00856 0.00464 0.00012
Zn1 0.00073 -0.00022 0.00053
Zn2 -0.00183 0.00107 0.00056
Zn3 -0.00155 0.00008 -0.00172
Zn4 -0.00055 0.00060 -0.00512
Zn5 0.00218 -0.00048 0.00170
Zn6 -0.01401 -0.01016 0.02555
Cs1 0.00128 -0.00035 0.00003
Cs2 0.00003 0.00214 -0.00124
Cs3 0.00010 -0.00005 0.00014
Cs4 0.00045 0.00028 0.00036
Cs5 -0.00080 -0.00030 -0.00043
Cs6 0.00012 0.00078 -0.00063
Au1 -0.00116 -0.00054 -0.00038
Au2 -0.00040 0.00042 0.00049
Au3 0.00006 0.00047 -0.00017
Au4 -0.00061 -0.00057 0.00173
Tl1 0.00012 0.00104 0.00078

Cl3 moved by 0.00009 0.01500 0.00002; energy -145739.363384
Cl1 0.00130 -0.00089 0.00233
Cl2 0.00084 0.00006 0.00335
Cl3 -0.00872 -0.03206 0.03085
Cl4 0.00026 0.00021 -0.00014
Cl5 -0.00144 0.00006 -0.00209
Cl6 0.00007 -0.00070 0.00086
Cl7 0.00051 -0.00176 0.00054
Cl8 -0.00082 0.00029 -0.00076
Cl9 -0.00072 0.00140 -0.00057
Cl10 -0.00118 -0.00030 0.00041
Cl11 0.00027 0.00052 -0.00156
Cl12 0.00014 0.00171 -0.00215
Cl13 -0.00088 -0.00012 -0.00037
Cl14 0.00145 -0.00033 -0.00054
Cl15 0.00177 -0.00035 0.00208
Cl16 -0.00188 0.00005 -0.00084
Cl17 0.00022 -0.00176 0.00031
Cl18 0.00021 -0.00123 0.00016
Cl19 0.00051 0.00084 -0.00039
Cl20 0.00264 0.00140 -0.00116
Cl21 0.00311 -0.00061 -0.00140
Cl22 0.00047 0.00259 0.00174
Cl23 -0.00048 0.01038 -0.00475
Cl24 -0.00009 0.00247 0.00072
K1 -0.00393 0.00328 -0.00005
Zn1 0.00029 -0.00003 0.00074
Zn2 -0.00164 0.00013 0.00041
Zn3 -0.00123 -0.00455 -0.00261
Zn4 -0.00162 0.00066 -0.00066
Zn5 0.00206 -0.00249 0.00012
Zn6 0.00844 0.01338 -0.03061
Cs1 0.00027 -0.00021 -0.00055
Cs2 -0.00006 0.00162 -0.00091
Cs3 0.00069 0.00308 0.00376
Cs4 0.00059 0.00049 0.00083
Cs5 0.00046 0.00085 0.00036
Cs6 0.00018 0.00054 -0.00067
Au1 -0.00087 -0.00020 -0.00059
Au2 -0.00041 0.00058 0.00066
Au3 -0.00015 0.00066 -0.00006
Au4 -0.00084 -0.00068 0.00193
Tl1 0.00018 0.00103 0.00128

Cl3 moved by -0.00009 -0.01500 -0.00002; energy -145739.363390
Cl1 0.00076 0.00010 0.00210
Cl2 -0.00031 0.00113 -0.00074
Cl3 0.01011 0.03189 -0.03239
Cl4 0.00091 -0.00200 -0.00068
Cl5 -0.00114 0.00031 -0.00141
Cl6 0.00020 -0.00052 0.00095
Cl7 0.00055 -0.00115 0.00089
Cl8 -0.00054 0.00068 -0.00089
Cl9 0.00019 -0.00083 0.00028
Cl10 -0.00135 -0.00177 0.00064
Cl11 0.00027 0.00033 -0.00136
Cl12 0.00010 0.00140 -0.00226
Cl13 -0.00033 -0.00102 0.00001
Cl14 0.00107 -0.00133 -0.00112
Cl15 0.00178 -0.00054 0.00228
Cl16 -0.00201 0.00030 -0.00091
Cl17 0.00008 -0.00171 0.00085
Cl18 0.00031 -0.00153 -0.00009
Cl19 0.00039 0.00036 -0.00003
Cl20 0.00234 0.00205 -0.00077
Cl21 -0.00397 0.00008 0.00372
Cl22 -0.00135 -0.00177 -0.00039
Cl23 0.00083 -0.00923 0.00690
Cl24 -0.00018 -0.00453 -0.00044
K1 0.00379 -0.00273 0.00049
Zn1 0.00007 -0.00084 0.00061
Zn2 -0.00217 0.00116 0.00068
Zn3 0.00081 0.00483 -0.00098
Zn4 -0.00128 0.00029 -0.00277
Zn5 0.00194 0.00095 0.00187
Zn6 -0.01004 -0.01527 0.02864
Cs1 -0.00067 0.00045 -0.00029
Cs2 0.00001 0.00224 -0.00119
Cs3 0.00041 -0.00267 -0.00295
Cs4 0.00049 0.00005 0.00000
Cs5 -0.00020 -0.00106 -0.00071
Cs6 0.00021 0.00109 -0.00037
Au1 -0.00093 -0.00053 -0.00081
Au2 -0.00051 0.00038 0.00060
Au3 -0.00016 0.00067 -0.00026
Au4 -0.00074 -0.00062 0.00189
Tl1 0.00028 0.00093 0.00040

Cl3 moved by 0.00335 0.00216 0.01446; energy -145739.362983
Cl1 0.00085 -0.00032 0.00063
Cl2 -0.00037 0.00329 0.01576
Cl3 0.02192 0.02251 -0.09618
Cl4 0.00075 -0.00071 -0.00183
Cl5 -0.00137 -0.00010 -0.00091
Cl6 0.00034 -0.00065 0.00179
Cl7 0.00104 -0.00121 0.00161
Cl8 -0.00084 0.00065 -0.00064
Cl9 0.00020 -0.00055 0.00027
Cl10 -0.00085 -0.00117 0.00034
Cl11 0.00025 0.00010 -0.00080
Cl12 0.00038 0.00153 -0.00176
Cl13 -0.00017 -0.00066 0.00076
Cl14 0.00150 -0.00068 -0.00078
Cl15 0.00163 -0.00055 0.00306
Cl16 -0.00190 0.00033 0.00006
Cl17 -0.00011 -0.00182 0.00122
Cl18 0.00011 -0.00114 0.00111
Cl19 0.00034 0.00025 0.00010
Cl20 0.00215 0.00194 -0.00037
Cl21 -0.00574 -0.00196 0.00344
Cl22 -0.00050 0.00157 -0.00017
Cl23 -0.00031 -0.00751 0.00337
Cl24 -0.00061 -0.00045 -0.00089
K1 0.00109 -0.00025 0.00206
Zn1 -0.00043 -0.00105 -0.00074
Zn2 -0.00238 0.00103 -0.00018
Zn3 0.00061 0.00055 0.00241
Zn4 -0.00088 0.00044 -0.00334
Zn5 0.00131 -0.00047 0.00109
Zn6 -0.01907 -0.02211 0.06514
Cs1 -0.00028 0.00020 0.00087
Cs2 0.00009 0.00215 -0.00142
Cs3 0.00089 0.00305 0.00460
Cs4 0.00008 0.00093 -0.00128
Cs5 0.00049 0.00090 0.00273
Cs6 0.00076 0.00019 -0.00142
Au1 -0.00048 -0.00044 -0.00007
Au2 -0.00022 0.00051 0.00036
Au3 -0.00020 0.00131 -0.00064
Au4 -0.00046 -0.00060 0.00136
Tl1 0.00038 0.00098 -0.00072

Cl3 moved by -0.00335 -0.00216 -0.01446; energy -145739.362994
Cl1 0.00122 -0.00048 0.00378
Cl2 0.00091 -0.00221 -0.01356
Cl3 -0.02200 -0.02507 0.09778
Cl4 0.00042 -0.00108 0.00099
Cl5 -0.00120 0.00046 -0.00258
Cl6 -0.00007 -0.00057 0.00002
Cl7 0.00003 -0.00170 -0.00017
Cl8 -0.00052 0.00032 -0.00102
Cl9 -0.00073 0.00112 -0.00059
Cl10 -0.00169 -0.00090 0.00070
Cl11 0.00030 0.00076 -0.00211
Cl12 -0.00014 0.00159 -0.00266
Cl13 -0.00103 -0.00048 -0.00110
Cl14 0.00102 -0.00097 -0.00086
Cl15 0.00192 -0.00034 0.00131
Cl16 -0.00200 0.00002 -0.00181
Cl17 0.00040 -0.00165 -0.00005
Cl18 0.00041 -0.00161 -0.00103
Cl19 0.00056 0.00095 -0.00052
Cl20 0.00283 0.00152 -0.00155
Cl21 0.00487 0.00145 -0.00110
Cl22 -0.00041 -0.00078 0.00147
Cl23 0.00069 0.00858 -0.00111
Cl24 0.00032 -0.00155 0.00119
K1 -0.00140 0.00086 -0.00164
Zn1 0.00079 0.00017 0.00208
Zn2 -0.00143 0.00026 0.00125
Zn3 -0.00103 -0.00027 -0.00597
Zn4 -0.00201 0.00050 -0.00011
Zn5 0.00268 -0.00107 0.00093
Zn6 0.01913 0.02253 -0.07015
Cs1 -0.00012 0.00003 -0.00170
Cs2 -0.00014 0.00171 -0.00067
Cs3 0.00020 -0.00246 -0.00360
Cs4 0.00100 -0.00041 0.00210
Cs5 -0.00026 -0.00114 -0.00308
Cs6 -0.00037 0.00144 0.00037
Au1 -0.00132 -0.00028 -0.00131
Au2 -0.00070 0.00044 0.00090
Au3 -0.00010 0.00002 0.00031
Au4 -0.00112 -0.00070 0.00245
Tl1 0.00008 0.00099 0.00239

Cl4 moved by 0.01500 -0.00002 0.00002; energy -145739.362823
Cl1 0.00117 -0.00015 0.00213
Cl2 -0.00001 0.00017 0.00099
Cl3 0.00047 -0.00057 -0.00072
Cl4 -0.10848 0.00390 0.05507
Cl5 -0.00162 -0.00010 -0.00190
Cl6 0.00028 -0.00049 0.00037
Cl7 0.00106 -0.00122 0.00091
Cl8 0.00254 0.00253 -0.00370
Cl9 0.00304 0.00330 0.00311
Cl10 0.00240 -0.00056 -0.00025
Cl11 0.00056 0.00032 -0.00168
Cl12 0.00087 0.00119 -0.00166
Cl13 -0.00098 -0.00050 -0.00013
Cl14 0.00179 -0.00111 -0.00041
Cl15 0.00166 -0.00051 0.00201
Cl16 -0.00199 0.00020 -0.00088
Cl17 0.00046 -0.00189 0.00038
Cl18 0.00001 -0.00123 -0.00014
Cl19 0.00047 0.00064 0.00010
Cl20 0.00263 0.00170 -0.00109
Cl21 0.00077 0.00001 0.00111
Cl22 0.01367 -0.00393 0.00375
Cl23 0.00106 -0.00405 -0.00466
Cl24 0.00671 0.00476 -0.00705
K1 -0.00115 -0.00014 -0.00036
Zn1 -0.00185 -0.00060 0.00149
Zn2 -0.00156 0.00067 0.00025
Zn3 0.07033 -0.00927 -0.04863
Zn4 -0.00198 0.00045 -0.00158
Zn5 -0.00144 -0.00342 -0.00124
Zn6 -0.00179 0.00102 -0.00096
Cs1 0.00740 0.00538 0.00312
Cs2 0.00063 0.00178 -0.00150
Cs3 0.00225 -0.00045 0.00035
Cs4 0.00073 0.00033 0.00086
Cs5 0.00179 -0.00007 -0.00054
Cs6 -0.00010 0.00086 0.00042
Au1 -0.00077 -0.00038 -0.00055
Au2 -0.00046 0.00051 0.00082
Au3 -0.00030 0.00072 -0.00018
Au4 -0.00077 -0.00068 0.00198
Tl1 0.00050 0.00089 0.00061

Cl4 moved by -0.01500 0.00002 -0.00002; energy -145739.362826
Cl1 0.00089 -0.00066 0.00231
Cl2 0.00053 0.00099 0.00153
Cl3 0.00117 0.00008 -0.00132
Cl4 0.10563 -0.00452 -0.05210
Cl5 -0.00095 0.00048 -0.00160
Cl6 -0.00001 -0.00073 0.00145
Cl7 -0.00001 -0.00169 0.00052
Cl8 -0.00395 -0.00161 0.00210
Cl9 -0.00355 -0.00266 -0.00336
Cl10 -0.00502 -0.00149 0.00132
Cl11 -0.00002 0.00053 -0.00124
Cl12 -0.00063 0.00192 -0.00276
Cl13 -0.00022 -0.00064 -0.00021
Cl14 0.00074 -0.00054 -0.00124
Cl15 0.00189 -0.00038 0.00236
Cl16 -0.00190 0.00015 -0.00088
Cl17 -0.00017 -0.00158 0.00078
Cl18 0.00051 -0.00152 0.00020
Cl19 0.00045 0.00057 -0.00053
Cl20 0.00235 0.00175 -0.00084
Cl21 -0.00160 -0.00052 0.00117
Cl22 -0.01428 0.00458 -0.00238
Cl23 -0.00070 0.00512 0.00693
Cl24 -0.00694 -0.00670 0.00724
K1 0.00087 0.00075 0.00078
Zn1 0.00223 -0.00028 -0.00016
Zn2 -0.00225 0.00060 0.00084
Zn3 -0.06663 0.00871 0.04135
Zn4 -0.00092 0.00049 -0.00182
Zn5 0.00547 0.00187 0.00323
Zn6 0.00004 -0.00261 -0.00043
Cs1 -0.00819 -0.00544 -0.00415
Cs2 -0.00069 0.00208 -0.00058
Cs3 -0.00114 0.00081 0.00037
Cs4 0.00034 0.00020 -0.00003
Cs5 -0.00148 -0.00005 0.00026
Cs6 0.00049 0.00077 -0.00148
Au1 -0.00104 -0.00035 -0.00084
Au2 -0.00046 0.00044 0.00044
Au3 -0.00001 0.00061 -0.00014
Au4 -0.00082 -0.00062 0.00184
Tl1 -0.00004 0.00108 0.00107

Cl4 moved by 0.00009 0.01500 0.00002; energy -145739.363459
Cl1 0.00092 0.00010 0.00236
Cl2 0.00060 0.00152 0.00144
Cl3 0.00076 0.00086 -0.00098
Cl4 0.00448 -0.02152 -0.01359
Cl5 -0.00110 0.00057 -0.00176
Cl6 0.00015 -0.00050 0.00067
Cl7 0.00050 -0.00109 0.00066
Cl8 0.00116 0.00161 -0.00255
Cl9 0.00303 0.00118 0.00226
Cl10 -0.00216 -0.00163 0.00074
Cl11 0.00015 0.00045 -0.00139
Cl12 0.00023 0.00114 -0.00232
Cl13 -0.00054 -0.00091 -0.00027
Cl14 0.00120 -0.00138 -0.00100
Cl15 0.00178 -0.00050 0.00225
Cl16 -0.00195 0.00039 -0.00108
Cl17 0.00002 -0.00175 0.00077
Cl18 0.00033 -0.00156 -0.00004
Cl19 0.00050 0.00043 -0.00002
Cl20 0.00242 0.00192 -0.00098
Cl21 -0.00044 0.00013 0.00138
Cl22 -0.00557 0.00017 -0.00071
Cl23 -0.00178 0.00403 0.00788
Cl24 0.00420 0.00154 -0.00363
K1 -0.00036 -0.00041 0.00011
Zn1 -0.00025 -0.00081 0.00113
Zn2 -0.00197 0.00122 0.00067
Zn3 -0.01068 0.00444 0.00471
Zn4 -0.00132 0.00017 -0.00204
Zn5 0.00197 0.00190 0.00176
Zn6 -0.00044 -0.00294 -0.00087
Cs1 0.00624 0.00430 0.00235
Cs2 -0.00065 0.00293 0.00067
Cs3 0.00007 0.00107 0.00050
Cs4 0.00045 0.00023 0.00013
Cs5 -0.00009 0.00149 -0.00136
Cs6 0.00017 0.00093 -0.00018
Au1 -0.00091 -0.00063 -0.00076
Au2 -0.00043 0.00045 0.00069
Au3 -0.00014 0.00044 -0.00013
Au4 -0.00086 -0.00065 0.00198
Tl1 0.00026 0.00072 0.00052

Cl4 moved by -0.00009 -0.01500 -0.00002; energy -145739.363487
Cl1 0.00114 -0.00090 0.00207
Cl2 -0.00008 -0.00036 0.00108
Cl3 0.00089 -0.00135 -0.00107
Cl4 -0.00275 0.01946 0.01254
Cl5 -0.00148 -0.00019 -0.00174
Cl6 0.00012 -0.00072 0.00113
Cl7 0.00056 -0.00182 0.00077
Cl8 -0.00254 -0.00065 0.00091
Cl9 -0.00352 -0.00060 -0.00254
Cl10 -0.00040 -0.00044 0.00031
Cl11 0.00039 0.00041 -0.00153
Cl12 0.00000 0.00198 -0.00211
Cl13 -0.00066 -0.00023 -0.00008
Cl14 0.00133 -0.00027 -0.00065
Cl15 0.00177 -0.00038 0.00212
Cl16 -0.00194 -0.00005 -0.00068
Cl17 0.00027 -0.00171 0.00039
Cl18 0.00019 -0.00119 0.00010
Cl19 0.00041 0.00078 -0.00041
Cl20 0.00255 0.00154 -0.00095
Cl21 -0.00038 -0.00063 0.00091
Cl22 0.00463 0.00065 0.00203
Cl23 0.00216 -0.00296 -0.00565
Cl24 -0.00451 -0.00360 0.00394
K1 0.00006 0.00102 0.00031
Zn1 0.00061 -0.00007 0.00022
Zn2 -0.00184 0.00006 0.00042
Zn3 0.00988 -0.00392 -0.00805
Zn4 -0.00158 0.00077 -0.00137
Zn5 0.00205 -0.00343 0.00025
Zn6 -0.00133 0.00135 -0.00050
Cs1 -0.00681 -0.00409 -0.00326
Cs2 0.00058 0.00092 -0.00274
Cs3 0.00108 -0.00076 0.00027
Cs4 0.00063 0.00029 0.00070
Cs5 0.00038 -0.00150 0.00096
Cs6 0.00021 0.00070 -0.00088
Au1 -0.00090 -0.00010 -0.00063
Au2 -0.00049 0.00050 0.00057
Au3 -0.00016 0.00089 -0.00019
Au4 -0.00072 -0.00064 0.00184
Tl1 0.00020 0.00125 0.00117

Cl4 moved by 0.00335 0.00216 0.01446; energy -145739.363292
Cl1 0.00096 -0.00026 0.00129
Cl2 0.00017 0.00128 0.00187
Cl3 0.00081 0.00010 -0.00242
Cl4 0.02864 -0.01572 -0.05033
Cl5 -0.00143 0.00028 -0.00169
Cl6 0.00022 -0.00070 0.00154
Cl7 0.00044 -0.00169 0.00069
Cl8 -0.00279 -0.00092 0.00056
Cl9 0.00447 0.00346 0.00239
Cl10 -0.00151 -0.00107 -0.00004
Cl11 -0.00007 0.00049 -0.00087
Cl12 0.00015 0.00142 -0.00203
Cl13 -0.00036 -0.00065 0.00092
Cl14 0.00134 -0.00076 -0.00026
Cl15 0.00178 -0.00052 0.00326
Cl16 -0.00194 0.00029 -0.00037
Cl17 -0.00009 -0.00161 0.00124
Cl18 0.00027 -0.00162 0.00070
Cl19 0.00064 0.00068 0.00016
Cl20 0.00230 0.00185 -0.00051
Cl21 -0.00081 0.00010 0.00124
Cl22 0.00106 -0.00094 -0.00070
Cl23 -0.00380 0.00907 0.00954
Cl24 -0.00483 -0.00398 0.00138
K1 0.00000 0.00018 0.00142
Zn1 0.00073 -0.00002 -0.00025
Zn2 -0.00230 0.00077 -0.00089
Zn3 -0.02962 0.00412 0.02312
Zn4 -0.00140 0.00011 -0.00252
Zn5 0.00059 0.00044 0.00179
Zn6 0.00017 -0.00382 0.00086
Cs1 0.00741 0.00509 0.00401
Cs2 -0.00142 0.00351 0.00334
Cs3 0.00073 0.00028 0.00101
Cs4 0.00032 0.00016 -0.00085
Cs5 0.00010 -0.00115 0.00211
Cs6 0.00042 0.00084 -0.00160
Au1 -0.00064 -0.00035 -0.00007
Au2 -0.00029 0.00054 0.00032
Au3 -0.00025 0.00064 -0.00030
Au4 -0.00051 -0.00060 0.00151
Tl1 0.00034 0.00071 -0.00060

Cl4 moved by -0.00335 -0.00216 -0.01446; energy -145739.363305
Cl1 0.00110 -0.00054 0.00314
Cl2 0.00035 -0.00013 0.00065
Cl3 0.00084 -0.00059 0.00037
Cl4 -0.02806 0.01397 0.04926
Cl5 -0.00114 0.00010 -0.00181
Cl6 0.00005 -0.00052 0.00027
Cl7 0.00062 -0.00122 0.00074
Cl8 0.00140 0.00187 -0.00221
Cl9 -0.00489 -0.00280 -0.00266
Cl10 -0.00103 -0.00101 0.00107
Cl11 0.00060 0.00037 -0.00205
Cl12 0.00009 0.00170 -0.00240
Cl13 -0.00084 -0.00049 -0.00127
Cl14 0.00119 -0.00089 -0.00138
Cl15 0.00178 -0.00037 0.00112
Cl16 -0.00195 0.00006 -0.00138
Cl17 0.00038 -0.00186 -0.00008
Cl18 0.00025 -0.00113 -0.00063
Cl19 0.00027 0.00052 -0.00058
Cl20 0.00268 0.00160 -0.00142
Cl21 0.00000 -0.00060 0.00105
Cl22 -0.00207 0.00176 0.00197
Cl23 0.00425 -0.00816 -0.00740
Cl24 0.00452 0.00196 -0.00103
K1 -0.00029 0.00043 -0.00100
Zn1 -0.00036 -0.00085 0.00160
Zn2 -0.00150 0.00050 0.00196
Zn3 0.03008 -0.00389 -0.02663
Zn4 -0.00150 0.00083 -0.00089
Zn5 0.00341 -0.00195 0.00024
Zn6 -0.00194 0.00225 -0.00226
Cs1 -0.00805 -0.00501 -0.00488
Cs2 0.00125 0.00046 -0.00518
Cs3 0.00040 0.00005 -0.00027
Cs4 0.00075 0.00037 0.00168
Cs5 0.00020 0.00112 -0.00245
Cs6 -0.00003 0.00079 0.00054
Au1 -0.00116 -0.00037 -0.00132
Au2 -0.00063 0.00042 0.00093
Au3 -0.00005 0.00068 -0.00002
Au4 -0.00108 -0.00070 0.00231
Tl1 0.00012 0.00126 0.00228

Cl5 moved by 0.01500 -0.00002 0.00002; energy -145739.363231
Cl1 -0.00110 -0.00076 0.01084
Cl2 0.00031 0.00061 0.00142
Cl3 0.00065 -0.00040 -0.00104
Cl4 0.00025 -0.00070 -0.00051
Cl5 -0.05148 -0.00319 -0.06625
Cl6 0.00163 -0.00213 -0.00036
Cl7 0.00159 -0.00217 0.00082
Cl8 -0.00014 -0.00169 -0.00087
Cl9 0.00050 -0.00003 -0.00040
Cl10 -0.00067 -0.00082 0.00039
Cl11 0.00166 0.00110 -0.00230
Cl12 0.00066 0.00132 -0.00222
Cl13 -0.00071 -0.00064 0.00127
Cl14 0.00118 -0.00074 -0.00035
Cl15 0.00173 -0.00115 0.00328
Cl16 -0.00067 0.00083 -0.00019
Cl17 0.00008 -0.00182 0.00066
Cl18 -0.00019 -0.00134 0.00001
Cl19 0.00037 0.00041 0.00004
Cl20 0.00231 0.00192 -0.00079
Cl21 -0.00022 -0.00031 0.00146
Cl22 -0.00007 0.00050 0.00038
Cl23 0.00022 0.00046 0.00121
Cl24 -0.00017 -0.00092 0.00018
K1 -0.00095 0.00005 0.00025
Zn1 -0.00092 0.00036 0.00111
Zn2 -0.00167 0.00085 -0.00022
Zn3 -0.00009 0.00003 -0.00170
Zn4 -0.00122 0.00039 -0.00209
Zn5 0.00086 -0.00072 0.00120
Zn6 -0.00111 -0.00077 -0.00082
Cs1 -0.00025 0.00067 -0.00080
Cs2 0.00037 0.00488 -0.00041
Cs3 0.00463 0.00631 -0.00243
Cs4 0.00018 0.00038 0.00030
Cs5 0.00054 -0.00048 -0.00072
Cs6 0.00014 0.00074 -0.00037
Au1 0.04110 -0.00160 0.05780
Au2 -0.00002 0.00053 0.00064
Au3 0.00096 0.00089 -0.00078
Au4 -0.00059 -0.00075 0.00184
Tl1 0.00031 -0.00005 0.00052

Cl5 moved by -0.01500 0.00002 -0.00002; energy -145739.363268
Cl1 0.00323 -0.00003 -0.00658
Cl2 0.00021 0.00055 0.00110
Cl3 0.00100 -0.00010 -0.00099
Cl4 0.00092 -0.00109 -0.00031
Cl5 0.04908 0.00332 0.06489
Cl6 -0.00139 0.00096 0.00220
Cl7 -0.00053 -0.00073 0.00061
Cl8 -0.00121 0.00265 -0.00080
Cl9 -0.00103 0.00060 0.00008
Cl10 -0.00185 -0.00124 0.00065
Cl11 -0.00111 -0.00027 -0.00062
Cl12 -0.00041 0.00179 -0.00221
Cl13 -0.00050 -0.00050 -0.00159
Cl14 0.00135 -0.00091 -0.00129
Cl15 0.00180 0.00026 0.00107
Cl16 -0.00318 -0.00046 -0.00153
Cl17 0.00021 -0.00166 0.00050
Cl18 0.00070 -0.00142 0.00006
Cl19 0.00054 0.00080 -0.00046
Cl20 0.00266 0.00154 -0.00114
Cl21 -0.00059 -0.00020 0.00083
Cl22 -0.00083 0.00029 0.00095
Cl23 0.00015 0.00058 0.00106
Cl24 -0.00013 -0.00109 0.00013
K1 0.00064 0.00055 0.00017
Zn1 0.00126 -0.00123 0.00026
Zn2 -0.00213 0.00043 0.00130
Zn3 -0.00033 0.00024 -0.00189
Zn4 -0.00168 0.00055 -0.00132
Zn5 0.00312 -0.00082 0.00081
Zn6 -0.00066 -0.00079 -0.00057
Cs1 -0.00016 -0.00044 -0.00006
Cs2 -0.00039 -0.00099 -0.00167
Cs3 -0.00344 -0.00574 0.00304
Cs4 0.00090 0.00015 0.00052
Cs5 -0.00022 0.00036 0.00042
Cs6 0.00024 0.00089 -0.00068
Au1 -0.04328 0.00092 -0.06122
Au2 -0.00090 0.00042 0.00062
Au3 -0.00130 0.00043 0.00047
Au4 -0.00099 -0.00054 0.00198
Tl1 0.00024 0.00195 0.00121

Cl5 moved by 0.00009 0.01500 0.00002; energy -145739.363357
Cl1 0.00075 -0.00730 0.00148
Cl2 0.00024 0.00057 0.00125
Cl3 0.00086 -0.00037 -0.00130
Cl4 0.00029 -0.00051 -0.00032
Cl5 -0.00527 -0.03613 0.00490
Cl6 -0.00228 0.00024 0.00187
Cl7 0.00057 -0.00186 0.00080
Cl8 -0.00140 0.00330 -0.00122
Cl9 -0.00076 0.00081 -0.00003
Cl10 -0.00105 -0.00080 0.00070
Cl11 0.00028 0.00058 -0.00165
Cl12 0.00015 0.00199 -0.00227
Cl13 -0.00066 -0.00054 -0.00094
Cl14 0.00132 -0.00088 -0.00114
Cl15 0.00108 0.00109 -0.00096
Cl16 -0.00166 -0.00021 -0.00060
Cl17 -0.00006 -0.00141 0.00086
Cl18 0.00052 -0.00042 -0.00003
Cl19 0.00053 0.00087 -0.00027
Cl20 0.00250 0.00168 -0.00088
Cl21 -0.00029 -0.00024 0.00118
Cl22 -0.00013 0.00092 0.00032
Cl23 0.00013 0.00062 0.00113
Cl24 -0.00015 -0.00096 0.00014
K1 -0.00014 0.00050 0.00008
Zn1 0.00114 -0.00050 0.00115
Zn2 -0.00180 0.00031 0.00112
Zn3 0.00004 -0.00014 -0.00165
Zn4 -0.00159 0.00037 -0.00202
Zn5 0.00201 -0.00191 0.00107
Zn6 -0.00095 -0.00092 -0.00052
Cs1 -0.00018 0.00004 -0.00022
Cs2 0.00240 0.01543 0.00103
Cs3 0.00666 0.00873 -0.00431
Cs4 0.00063 -0.00008 0.00037
Cs5 0.00017 0.00006 -0.00018
Cs6 0.00019 0.00103 -0.00036
Au1 -0.00265 0.01220 -0.00196
Au2 -0.00011 0.00073 0.00046
Au3 -0.00004 0.00096 -0.00032
Au4 -0.00068 -0.00052 0.00205
Tl1 -0.00065 0.00269 0.00119

Cl5 moved by -0.00009 -0.01500 -0.00002; energy -145739.363349
Cl1 0.00133 0.00649 0.00295
Cl2 0.00028 0.00059 0.00127
Cl3 0.00078 -0.00012 -0.00074
Cl4 0.00088 -0.00128 -0.00052
Cl5 0.00213 0.03699 -0.00897
Cl6 0.00249 -0.00146 -0.00004
Cl7 0.00050 -0.00106 0.00063
Cl8 0.00001 -0.00234 -0.00048
Cl9 0.00022 -0.00023 -0.00028
Cl10 -0.00149 -0.00126 0.00033
Cl11 0.00026 0.00028 -0.00128
Cl12 0.00009 0.00113 -0.00215
Cl13 -0.00054 -0.00060 0.00059
Cl14 0.00121 -0.00076 -0.00051
Cl15 0.00248 -0.00200 0.00537
Cl16 -0.00223 0.00056 -0.00116
Cl17 0.00035 -0.00205 0.00030
Cl18 0.00001 -0.00232 0.00010
Cl19 0.00038 0.00034 -0.00015
Cl20 0.00247 0.00177 -0.00105
Cl21 -0.00052 -0.00026 0.00112
Cl22 -0.00077 -0.00012 0.00100
Cl23 0.00024 0.00041 0.00114
Cl24 -0.00015 -0.00105 0.00016
K1 -0.00016 0.00010 0.00033
Zn1 -0.00076 -0.00036 0.00021
Zn2 -0.00201 0.00096 -0.00003
Zn3 -0.00047 0.00041 -0.00193
Zn4 -0.00132 0.00058 -0.00139
Zn5 0.00199 0.00036 0.00093
Zn6 -0.00082 -0.00064 -0.00087
Cs1 -0.00022 0.00020 -0.00062
Cs2 -0.00262 -0.01238 -0.00329
Cs3 -0.00527 -0.00801 0.00478
Cs4 0.00045 0.00060 0.00046
Cs5 0.00016 -0.00019 -0.00011
Cs6 0.00019 0.00060 -0.00069
Au1 0.00126 -0.01296 0.00144
Au2 -0.00080 0.00026 0.00081
Au3 -0.00026 0.00037 0.00000
Au4 -0.00090 -0.00078 0.00178
Tl1 0.00115 -0.00073 0.00052

Cl5 moved by 0.00335 0.00216 0.01446; energy -145739.362356
Cl1 0.00950 -0.00238 0.01371
Cl2 0.00034 0.00077 0.00205
Cl3 0.00023 -0.00062 -0.00005
Cl4 0.00032 -0.00080 -0.00032
Cl5 -0.07317 0.00125 -0.15521
Cl6 -0.00173 0.00038 0.00066
Cl7 0.00136 -0.00208 0.00027
Cl8 0.00022 -0.00187 -0.00172
Cl9 -0.00028 0.00042 -0.00083
Cl10 -0.00079 -0.00076 0.00020
Cl11 0.00115 0.00055 -0.00212
Cl12 0.00021 0.00168 -0.00287
Cl13 -0.00042 -0.00053 0.00108
Cl14 0.00122 -0.00060 0.00036
Cl15 0.00333 -0.00412 0.00806
Cl16 -0.00001 0.00083 -0.00030
Cl17 -0.00002 -0.00180 0.00117
Cl18 0.00023 -0.00098 -0.00042
Cl19 0.00043 0.00019 0.00043
Cl20 0.00221 0.00206 -0.00049
Cl21 -0.00022 -0.00051 0.00232
Cl22 -0.00031 0.00041 0.00062
Cl23 0.00029 0.00039 0.00153
Cl24 -0.00022 -0.00093 0.00047
K1 -0.00110 -0.00019 0.00029
Zn1 -0.00004 -0.00046 0.00305
Zn2 -0.00247 0.00080 -0.00149
Zn3 -0.00006 0.00012 -0.00219
Zn4 -0.00105 0.00037 -0.00323
Zn5 0.00148 -0.00105 0.00173
Zn6 -0.00105 -0.00063 -0.00196
Cs1 -0.00027 0.00104 -0.00106
Cs2 0.00112 0.00825 0.00023
Cs3 -0.00109 -0.00248 0.00225
Cs4 0.00029 0.00023 0.00011
Cs5 0.00060 -0.00077 -0.00142
Cs6 0.00054 0.00082 -0.00124
Au1 0.06094 0.00080 0.13252
Au2 -0.00009 0.00060 0.00065
Au3 0.00102 0.00097 -0.00024
Au4 -0.00082 -0.00079 0.00197
Tl1 -0.00181 0.00147 0.00140

Cl5 moved by -0.00335 -0.00216 -0.01446; energy -145739.362361
Cl1 -0.00774 0.00166 -0.00979
Cl2 0.00018 0.00039 0.00048
Cl3 0.00141 0.00013 -0.00198
Cl4 0.00084 -0.00099 -0.00049
Cl5 0.07640 -0.00129 0.16155
Cl6 0.00196 -0.00158 0.00112
Cl7 -0.00030 -0.00083 0.00115
Cl8 -0.00158 0.00284 0.00004
Cl9 -0.00026 0.00015 0.00051
Cl10 -0.00173 -0.00131 0.00084
Cl11 -0.00059 0.00031 -0.00082
Cl12 0.00003 0.00143 -0.00157
Cl13 -0.00078 -0.00060 -0.00142
Cl14 0.00131 -0.00104 -0.00199
Cl15 0.00025 0.00309 -0.00353
Cl16 -0.00380 -0.00046 -0.00144
Cl17 0.00031 -0.00166 -0.00001
Cl18 0.00029 -0.00176 0.00047
Cl19 0.00048 0.00101 -0.00085
Cl20 0.00276 0.00140 -0.00143
Cl21 -0.00060 0.00001 -0.00002
Cl22 -0.00059 0.00038 0.00071
Cl23 0.00008 0.00065 0.00075
Cl24 -0.00008 -0.00108 -0.00016
K1 0.00080 0.00079 0.00011
Zn1 0.00038 -0.00039 -0.00165
Zn2 -0.00135 0.00047 0.00254
Zn3 -0.00036 0.00015 -0.00141
Zn4 -0.00185 0.00056 -0.00019
Zn5 0.00251 -0.00050 0.00027
Zn6 -0.00072 -0.00093 0.00054
Cs1 -0.00014 -0.00081 0.00019
Cs2 -0.00116 -0.00448 -0.00224
Cs3 0.00222 0.00286 -0.00148
Cs4 0.00078 0.00030 0.00072
Cs5 -0.00028 0.00065 0.00111
Cs6 -0.00014 0.00081 0.00019
Au1 -0.06826 -0.00103 -0.14357
Au2 -0.00082 0.00036 0.00061
Au3 -0.00132 0.00035 -0.00006
Au4 -0.00078 -0.00051 0.00187
Tl1 0.00223 0.00052 0.00030

Cl6 moved by 0.01500 -0.00002 0.00002; energy -145739.362804
Cl1 0.00079 -0.00039 0.00229
Cl2 0.00024 0.00054 0.00113
Cl3 0.00089 -0.00031 -0.00081
Cl4 0.00073 -0.00089 -0.00036
Cl5 0.00024 -0.00222 -0.00368
Cl6 -0.11086 -0.04547 -0.01414
Cl7 0.00240 0.00046 0.00460
Cl8 -0.00125 0.00117 -0.00414
Cl9 0.00046 -0.00030 0.00004
Cl10 -0.00167 -0.00107 0.00092
Cl11 0.00019 0.00088 -0.00186
Cl12 0.00395 -0.00412 0.00280
Cl13 -0.00036 -0.00072 -0.00029
Cl14 0.00127 -0.00085 -0.00067
Cl15 0.00193 -0.00021 0.00205
Cl16 0.00157 0.00050 -0.00195
Cl17 -0.00088 0.00015 0.00270
Cl18 0.00625 0.00362 0.00091
Cl19 0.00074 0.00084 -0.00012
Cl20 0.00304 0.00130 0.00198
Cl21 -0.00069 -0.00025 0.00162
Cl22 -0.00014 0.00049 0.00129
Cl23 0.00018 0.00057 0.00133
Cl24 -0.00009 -0.00104 0.00032
K1 -0.00014 0.00019 -0.00043
Zn1 0.00654 -0.00348 0.01416
Zn2 -0.00213 0.00044 0.00042
Zn3 -0.00057 0.00022 -0.00220
Zn4 -0.00160 -0.00009 -0.00258
Zn5 0.00215 0.00019 -0.00130
Zn6 -0.00057 -0.00067 -0.00095
Cs1 -0.00012 0.00006 -0.00066
Cs2 0.00041 0.00159 -0.00060
Cs3 -0.00046 0.00028 0.00092
Cs4 0.00069 -0.00012 0.00064
Cs5 -0.00001 -0.00001 -0.00041
Cs6 0.00058 0.00072 -0.00011
Au1 -0.00054 -0.00049 -0.00039
Au2 0.08597 0.04785 -0.00773
Au3 0.00042 0.00121 0.00026
Au4 0.00129 -0.00144 0.00354
Tl1 -0.00085 0.00087 0.00142

Cl6 moved by -0.01500 0.00002 -0.00002; energy -145739.362831
Cl1 0.00128 -0.00041 0.00215
Cl2 0.00028 0.00061 0.00139
Cl3 0.00076 -0.00018 -0.00123
Cl4 0.00044 -0.00091 -0.00046
Cl5 -0.00278 0.00256 0.00014
Cl6 0.10514 0.04029 0.01632
Cl7 -0.00137 -0.00341 -0.00324
Cl8 -0.00013 -0.00022 0.00252
Cl9 -0.00101 0.00088 -0.00036
Cl10 -0.00087 -0.00100 0.00012
Cl11 0.00036 -0.00003 -0.00106
Cl12 -0.00376 0.00733 -0.00729
Cl13 -0.00085 -0.00042 -0.00005
Cl14 0.00126 -0.00080 -0.00098
Cl15 0.00162 -0.00068 0.00231
Cl16 -0.00561 -0.00017 0.00022
Cl17 0.00118 -0.00363 -0.00156
Cl18 -0.00544 -0.00604 -0.00090
Cl19 0.00016 0.00036 -0.00031
Cl20 0.00195 0.00216 -0.00387
Cl21 -0.00012 -0.00025 0.00067
Cl22 -0.00076 0.00029 0.00003
Cl23 0.00020 0.00047 0.00094
Cl24 -0.00021 -0.00097 -0.00001
K1 -0.00016 0.00042 0.00085
Zn1 -0.00597 0.00261 -0.01289
Zn2 -0.00167 0.00085 0.00067
Zn3 0.00015 0.00005 -0.00139
Zn4 -0.00131 0.00103 -0.00079
Zn5 0.00185 -0.00174 0.00332
Zn6 -0.00121 -0.00090 -0.00043
Cs1 -0.00029 0.00016 -0.00019
Cs2 -0.00046 0.00229 -0.00150
Cs3 0.00160 0.00011 -0.00023
Cs4 0.00035 0.00069 0.00021
Cs5 0.00033 -0.00011 0.00012
Cs6 -0.00020 0.00093 -0.00095
Au1 -0.00127 -0.00024 -0.00101
Au2 -0.08123 -0.04329 0.00878
Au3 -0.00072 0.00013 -0.00058
Au4 -0.00284 0.00011 0.00028
Tl1 0.00132 0.00109 0.00026

Cl6 moved by 0.00009 0.01500 0.00002; energy -145739.363216
Cl1 0.00104 -0.00048 0.00237
Cl2 0.00032 0.00029 0.00089
Cl3 0.00083 -0.00033 -0.00105
Cl4 0.00070 -0.00079 -0.00055
Cl5 -0.00281 0.00103 -0.00053
Cl6 -0.04440 -0.05392 0.02506
Cl7 0.00225 -0.00081 0.00297
Cl8 0.00028 0.00020 -0.00522
Cl9 -0.00040 0.00108 -0.00018
Cl10 -0.00125 -0.00067 0.00047
Cl11 0.00027 0.00136 -0.00178
Cl12 -0.00377 0.00515 -0.00623
Cl13 -0.00052 -0.00039 -0.00026
Cl14 0.00125 -0.00071 -0.00091
Cl15 0.00184 -0.00028 0.00205
Cl16 -0.00066 0.00026 -0.00117
Cl17 0.00003 0.00057 0.00369
Cl18 0.00780 -0.00313 0.00047
Cl19 0.00048 0.00062 -0.00015
Cl20 0.00232 0.00136 -0.00094
Cl21 -0.00049 -0.00043 0.00125
Cl22 -0.00057 0.00035 0.00033
Cl23 0.00016 0.00041 0.00114
Cl24 -0.00009 -0.00086 -0.00004
K1 -0.00019 0.00012 -0.00001
Zn1 -0.00483 0.00589 -0.01785
Zn2 -0.00197 0.00031 0.00068
Zn3 -0.00024 -0.00007 -0.00159
Zn4 -0.00174 0.00144 -0.00187
Zn5 0.00188 -0.00194 0.00232
Zn6 -0.00070 -0.00037 -0.00057
Cs1 -0.00015 0.00016 -0.00021
Cs2 0.00003 0.00112 -0.00093
Cs3 0.00048 0.00079 0.00038
Cs4 -0.00061 0.00173 0.00063
Cs5 0.00013 -0.00015 -0.00007
Cs6 0.00032 0.00108 -0.00067
Au1 -0.00106 -0.00018 -0.00102
Au2 0.04447 0.03848 -0.00429
Au3 0.00022 0.00171 0.00012
Au4 -0.00059 -0.00051 0.00224
Tl1 -0.00006 0.00050 0.00101

Cl6 moved by -0.00009 -0.01500 -0.00002; energy -145739.363235
Cl1 0.00102 -0.00033 0.00206
Cl2 0.00020 0.00087 0.00163
Cl3 0.00082 -0.00016 -0.00099
Cl4 0.00046 -0.00100 -0.00027
Cl5 0.00027 -0.00066 -0.00300
Cl6 0.04281 0.05262 -0.02335
Cl7 -0.00118 -0.00206 -0.00154
Cl8 -0.00163 0.00074 0.00359
Cl9 -0.00015 -0.00051 -0.00013
Cl10 -0.00129 -0.00141 0.00057
Cl11 0.00027 -0.00053 -0.00113
Cl12 0.00396 -0.00203 0.00179
Cl13 -0.00069 -0.00075 -0.00009
Cl14 0.00128 -0.00094 -0.00074
Cl15 0.00172 -0.00061 0.00231
Cl16 -0.00327 0.00010 -0.00057
Cl17 0.00028 -0.00401 -0.00250
Cl18 -0.00709 0.00041 -0.00045
Cl19 0.00043 0.00059 -0.00027
Cl20 0.00267 0.00210 -0.00101
Cl21 -0.00032 -0.00007 0.00103
Cl22 -0.00034 0.00044 0.00100
Cl23 0.00021 0.00063 0.00113
Cl24 -0.00020 -0.00115 0.00035
K1 -0.00011 0.00048 0.00042
Zn1 0.00522 -0.00708 0.01928
Zn2 -0.00183 0.00097 0.00040
Zn3 -0.00018 0.00034 -0.00201
Zn4 -0.00116 -0.00050 -0.00152
Zn5 0.00212 0.00041 -0.00032
Zn6 -0.00108 -0.00120 -0.00082
Cs1 -0.00025 0.00007 -0.00064
Cs2 -0.00008 0.00275 -0.00116
Cs3 0.00064 -0.00042 0.00030
Cs4 0.00165 -0.00117 0.00024
Cs5 0.00020 0.00003 -0.00022
Cs6 0.00006 0.00052 -0.00035
Au1 -0.00074 -0.00055 -0.00037
Au2 -0.04369 -0.03717 0.00553
Au3 -0.00053 -0.00040 -0.00045
Au4 -0.00101 -0.00079 0.00157
Tl1 0.00053 0.00146 0.00068

Cl6 moved by 0.00335 0.00216 0.01446; energy -145739.362891
Cl1 0.00088 -0.00024 0.00271
Cl2 -0.00014 0.00087 0.00271
Cl3 0.00078 -0.00032 -0.00007
Cl4 0.00011 -0.00110 0.00037
Cl5 -0.00240 0.00070 -0.00207
Cl6 -0.04390 0.00487 -0.09226
Cl7 0.00423 0.00134 0.00622
Cl8 -0.00474 -0.00367 0.00806
Cl9 0.00043 -0.00038 -0.00011
Cl10 -0.00135 -0.00134 0.00094
Cl11 0.00016 0.00089 -0.00236
Cl12 0.00462 -0.00390 0.00254
Cl13 -0.00061 -0.00054 -0.00037
Cl14 0.00138 -0.00091 -0.00030
Cl15 0.00224 -0.00038 0.00168
Cl16 -0.00055 -0.00010 -0.00182
Cl17 0.00001 0.00140 0.00369
Cl18 0.00095 -0.00155 -0.00555
Cl19 0.00080 0.00101 0.00013
Cl20 0.00397 0.00155 0.00214
Cl21 -0.00065 -0.00026 0.00220
Cl22 -0.00003 0.00044 0.00151
Cl23 0.00017 0.00089 0.00182
Cl24 -0.00022 -0.00124 0.00084
K1 -0.00031 0.00012 -0.00080
Zn1 0.01792 -0.01448 0.06304
Zn2 -0.00203 0.00026 0.00038
Zn3 -0.00024 0.00019 -0.00320
Zn4 -0.00217 -0.00012 -0.00364
Zn5 0.00182 0.00025 -0.00113
Zn6 -0.00069 -0.00113 -0.00217
Cs1 -0.00039 0.00012 -0.00190
Cs2 0.00043 0.00211 -0.00004
Cs3 0.00037 0.00014 0.00101
Cs4 0.00076 0.00014 0.00129
Cs5 0.00015 0.00007 -0.00094
Cs6 0.00058 0.00109 -0.00045
Au1 -0.00061 -0.00077 -0.00067
Au2 0.01774 0.01213 0.01048
Au3 0.00102 0.00175 0.00107
Au4 0.00004 -0.00116 0.00276
Tl1 -0.00052 0.00123 0.00225

Cl6 moved by -0.00335 -0.00216 -0.01446; energy -145739.362839
Cl1 0.00118 -0.00056 0.00173
Cl2 0.00064 0.00028 -0.00017
Cl3 0.00087 -0.00017 -0.00197
Cl4 0.00106 -0.00070 -0.00119
Cl5 -0.00017 -0.00033 -0.00142
Cl6 0.04584 -0.00782 0.09962
Cl7 -0.00327 -0.00430 -0.00493
Cl8 0.00346 0.00474 -0.00991
Cl9 -0.00097 0.00095 -0.00020
Cl10 -0.00119 -0.00074 0.00011
Cl11 0.00038 -0.00005 -0.00056
Cl12 -0.00442 0.00707 -0.00700
Cl13 -0.00060 -0.00060 0.00002
Cl14 0.00114 -0.00074 -0.00135
Cl15 0.00132 -0.00051 0.00268
Cl16 -0.00336 0.00044 0.00007
Cl17 0.00030 -0.00482 -0.00252
Cl18 -0.00039 -0.00115 0.00550
Cl19 0.00011 0.00020 -0.00056
Cl20 0.00108 0.00190 -0.00401
Cl21 -0.00016 -0.00024 0.00008
Cl22 -0.00087 0.00035 -0.00018
Cl23 0.00020 0.00015 0.00045
Cl24 -0.00007 -0.00077 -0.00054
K1 0.00001 0.00048 0.00121
Zn1 -0.01918 0.01522 -0.06682
Zn2 -0.00178 0.00101 0.00071
Zn3 -0.00019 0.00008 -0.00040
Zn4 -0.00073 0.00106 0.00024
Zn5 0.00218 -0.00178 0.00312
Zn6 -0.00108 -0.00044 0.00078
Cs1 -0.00001 0.00011 0.00105
Cs2 -0.00048 0.00175 -0.00205
Cs3 0.00075 0.00024 -0.00032
Cs4 0.00032 0.00038 -0.00046
Cs5 0.00018 -0.00019 0.00065
Cs6 -0.00019 0.00054 -0.00059
Au1 -0.00119 0.00004 -0.00073
Au2 -0.01871 -0.01124 -0.00928
Au3 -0.00133 -0.00045 -0.00140
Au4 -0.00164 -0.00014 0.00106
Tl1 0.00098 0.00074 -0.00056

Cl7 moved by 0.01500 -0.00002 0.00002; energy -145739.363216
Cl1 0.00182 -0.00098 -0.00089
Cl2 0.00026 0.00061 0.00147
Cl3 0.00137 -0.00027 -0.00063
Cl4 0.00112 -0.00093 -0.00062
Cl5 -0.00022 0.00021 -0.00113
Cl6 0.00202 0.00110 0.00412
Cl7 -0.05534 0.00334 -0.03636
Cl8 0.00640 0.00662 -0.00207
Cl9 -0.00014 0.00107 -0.00026
Cl10 -0.00172 -0.00086 0.00039
Cl11 -0.00531 -0.00213 -0.00024
Cl12 -0.00071 0.00153 -0.00271
Cl13 -0.00060 -0.00052 -0.00030
Cl14 0.00125 -0.00080 -0.00082
Cl15 0.00205 -0.00042 0.00211
Cl16 -0.00031 -0.00010 -0.00278
Cl17 0.00017 -0.00162 0.00083
Cl18 0.00056 -0.00141 -0.00010
Cl19 0.00047 0.00063 -0.00019
Cl20 0.00276 0.00165 -0.00083
Cl21 -0.00055 -0.00034 0.00141
Cl22 -0.00013 -0.00014 0.00095
Cl23 0.00026 0.00050 0.00123
Cl24 0.00006 -0.00091 0.00032
K1 -0.00013 -0.00019 -0.00038
Zn1 0.02000 0.02231 0.01756
Zn2 -0.00198 0.00055 0.00056
Zn3 -0.00083 0.00025 -0.00198
Zn4 -0.00145 0.00053 -0.00217
Zn5 0.00269 -0.00099 0.00141
Zn6 -0.00085 -0.00070 -0.00116
Cs1 0.00012 0.00006 -0.00010
Cs2 -0.00026 0.00180 -0.00121
Cs3 0.00454 -0.00237 0.00032
Cs4 0.00077 0.00029 0.00030
Cs5 -0.00003 0.00002 0.00001
Cs6 0.00025 0.00089 -0.00065
Au1 0.00446 -0.00133 -0.00206
Au2 -0.00087 0.00031 0.00081
Au3 0.02005 -0.02735 0.02266
Au4 -0.00156 -0.00059 0.00181
Tl1 -0.00044 0.00068 0.00136

Cl7 moved by -0.01500 0.00002 -0.00002; energy -145739.363199
Cl1 0.00025 0.00016 0.00524
Cl2 0.00027 0.00054 0.00104
Cl3 0.00027 -0.00022 -0.00143
Cl4 0.00005 -0.00086 -0.00020
Cl5 -0.00234 0.00016 -0.00236
Cl6 -0.00176 -0.00231 -0.00228
Cl7 0.05646 -0.00746 0.03690
Cl8 -0.00769 -0.00555 0.00037
Cl9 -0.00039 -0.00051 -0.00004
Cl10 -0.00082 -0.00120 0.00066
Cl11 0.00579 0.00293 -0.00265
Cl12 0.00100 0.00150 -0.00170
Cl13 -0.00060 -0.00062 -0.00005
Cl14 0.00128 -0.00085 -0.00083
Cl15 0.00151 -0.00046 0.00225
Cl16 -0.00360 0.00045 0.00106
Cl17 0.00012 -0.00185 0.00032
Cl18 -0.00004 -0.00134 0.00017
Cl19 0.00044 0.00058 -0.00024
Cl20 0.00221 0.00180 -0.00111
Cl21 -0.00026 -0.00016 0.00086
Cl22 -0.00078 0.00095 0.00037
Cl23 0.00011 0.00054 0.00103
Cl24 -0.00036 -0.00110 -0.00002
K1 -0.00019 0.00083 0.00082
Zn1 -0.01932 -0.02206 -0.01540
Zn2 -0.00182 0.00072 0.00054
Zn3 0.00042 0.00001 -0.00160
Zn4 -0.00146 0.00041 -0.00122
Zn5 0.00129 -0.00056 0.00056
Zn6 -0.00093 -0.00087 -0.00021
Cs1 -0.00052 0.00017 -0.00075
Cs2 0.00022 0.00206 -0.00089
Cs3 -0.00369 0.00292 0.00037
Cs4 0.00030 0.00023 0.00054
Cs5 0.00036 -0.00014 -0.00029
Cs6 0.00013 0.00075 -0.00039
Au1 -0.00613 0.00055 0.00065
Au2 -0.00004 0.00064 0.00044
Au3 -0.02065 0.02862 -0.02287
Au4 -0.00001 -0.00071 0.00202
Tl1 0.00089 0.00130 0.00032

Cl7 moved by 0.00009 0.01500 0.00002; energy -145739.362564
Cl1 0.00045 -0.00077 0.00353
Cl2 0.00025 0.00054 0.00139
Cl3 0.00082 -0.00055 -0.00071
Cl4 0.00082 -0.00053 -0.00076
Cl5 -0.00200 -0.00021 -0.00217
Cl6 0.00209 0.00002 0.00332
Cl7 0.00357 -0.13995 0.03205
Cl8 0.00699 0.00531 -0.00113
Cl9 0.00010 0.00296 0.00008
Cl10 -0.00122 0.00032 0.00054
Cl11 -0.00341 0.00651 -0.00977
Cl12 -0.00348 0.01694 0.00048
Cl13 -0.00051 -0.00053 -0.00055
Cl14 0.00127 -0.00077 -0.00102
Cl15 0.00207 -0.00037 0.00166
Cl16 -0.00191 -0.00030 -0.00092
Cl17 -0.00026 -0.00107 0.00043
Cl18 0.00030 -0.00126 0.00018
Cl19 0.00040 0.00074 -0.00027
Cl20 0.00246 0.00177 -0.00070
Cl21 -0.00045 -0.00032 0.00115
Cl22 -0.00135 0.00172 -0.00060
Cl23 0.00015 0.00035 0.00097
Cl24 0.00003 -0.00047 -0.00005
K1 0.00016 0.00224 0.00263
Zn1 0.02183 0.02620 0.01798
Zn2 -0.00193 0.00037 0.00095
Zn3 0.00014 -0.00033 -0.00100
Zn4 -0.00124 0.00014 -0.00188
Zn5 0.00250 -0.00404 0.00367
Zn6 -0.00085 -0.00055 -0.00093
Cs1 -0.00029 0.00010 0.00047
Cs2 0.00023 0.00067 -0.00155
Cs3 -0.00204 0.00244 0.00056
Cs4 0.00039 -0.00032 -0.00014
Cs5 0.00022 -0.00020 -0.00021
Cs6 0.00031 0.00134 -0.00004
Au1 -0.00344 -0.00028 0.00039
Au2 -0.00061 0.00027 0.00069
Au3 -0.02153 0.08140 -0.05168
Au4 -0.00069 -0.00088 0.00184
Tl1 -0.00031 0.00139 0.00111

Cl7 moved by -0.00009 -0.01500 -0.00002; energy -145739.362594
Cl1 0.00161 -0.00002 0.00091
Cl2 0.00027 0.00062 0.00112
Cl3 0.00083 0.00006 -0.00132
Cl4 0.00035 -0.00125 -0.00006
Cl5 -0.00058 0.00058 -0.00133
Cl6 -0.00181 -0.00123 -0.00151
Cl7 -0.00606 0.13980 -0.03612
Cl8 -0.00821 -0.00427 -0.00054
Cl9 -0.00065 -0.00239 -0.00039
Cl10 -0.00131 -0.00239 0.00050
Cl11 0.00407 -0.00587 0.00721
Cl12 0.00362 -0.01341 -0.00477
Cl13 -0.00070 -0.00060 0.00020
Cl14 0.00125 -0.00088 -0.00063
Cl15 0.00149 -0.00052 0.00269
Cl16 -0.00197 0.00065 -0.00085
Cl17 0.00056 -0.00240 0.00072
Cl18 0.00022 -0.00150 -0.00011
Cl19 0.00051 0.00047 -0.00016
Cl20 0.00252 0.00168 -0.00124
Cl21 -0.00036 -0.00019 0.00113
Cl22 0.00042 -0.00088 0.00188
Cl23 0.00022 0.00068 0.00130
Cl24 -0.00033 -0.00153 0.00035
K1 -0.00048 -0.00169 -0.00235
Zn1 -0.01987 -0.02559 -0.01532
Zn2 -0.00187 0.00091 0.00014
Zn3 -0.00055 0.00059 -0.00258
Zn4 -0.00166 0.00081 -0.00152
Zn5 0.00150 0.00246 -0.00165
Zn6 -0.00092 -0.00101 -0.00046
Cs1 -0.00011 0.00013 -0.00130
Cs2 -0.00028 0.00318 -0.00055
Cs3 0.00311 -0.00205 0.00013
Cs4 0.00069 0.00085 0.00096
Cs5 0.00010 0.00008 -0.00008
Cs6 0.00008 0.00028 -0.00100
Au1 0.00160 -0.00042 -0.00178
Au2 -0.00031 0.00069 0.00057
Au3 0.02316 -0.08453 0.05519
Au4 -0.00090 -0.00043 0.00199
Tl1 0.00073 0.00055 0.00060

Cl7 moved by 0.00335 0.00216 0.01446; energy -145739.362974
Cl1 -0.00148 0.00031 0.00396
Cl2 0.00027 0.00070 0.00196
Cl3 0.00124 -0.00046 -0.00005
Cl4 0.00092 -0.00090 -0.00057
Cl5 -0.00106 0.00022 -0.00215
Cl6 0.00467 0.00203 0.00643
Cl7 -0.04735 0.01296 -0.08210
Cl8 0.00166 0.00282 -0.00180
Cl9 -0.00040 0.00141 -0.00081
Cl10 -0.00144 -0.00057 0.00010
Cl11 0.00095 -0.00790 -0.00318
Cl12 -0.00186 0.00846 -0.00339
Cl13 -0.00064 -0.00054 -0.00001
Cl14 0.00125 -0.00076 -0.00048
Cl15 0.00187 -0.00045 0.00230
Cl16 -0.00431 0.00039 0.00136
Cl17 0.00030 -0.00164 0.00121
Cl18 0.00050 -0.00129 -0.00036
Cl19 0.00048 0.00068 0.00002
Cl20 0.00232 0.00186 -0.00045
Cl21 -0.00066 -0.00041 0.00183
Cl22 -0.00004 -0.00050 0.00094
Cl23 0.00028 0.00049 0.00144
Cl24 0.00010 -0.00078 0.00052
K1 0.00031 0.00237 0.00331
Zn1 0.02426 0.02727 0.02183
Zn2 -0.00188 0.00056 0.00014
Zn3 -0.00077 0.00013 -0.00212
Zn4 -0.00146 0.00035 -0.00293
Zn5 0.00251 -0.00157 0.00318
Zn6 -0.00079 -0.00061 -0.00195
Cs1 0.00011 0.00052 -0.00061
Cs2 -0.00020 0.00148 -0.00055
Cs3 -0.00004 0.00061 0.00105
Cs4 0.00082 0.00013 -0.00019
Cs5 0.00011 -0.00026 -0.00057
Cs6 0.00025 0.00094 -0.00103
Au1 0.00038 -0.00042 -0.00102
Au2 -0.00114 0.00018 0.00129
Au3 0.02043 -0.04774 0.04971
Au4 -0.00020 -0.00065 0.00181
Tl1 -0.00027 0.00061 0.00194

Cl7 moved by -0.00335 -0.00216 -0.01446; energy -145739.362964
Cl1 0.00361 -0.00113 0.00045
Cl2 0.00025 0.00045 0.00055
Cl3 0.00039 -0.00002 -0.00201
Cl4 0.00024 -0.00089 -0.00025
Cl5 -0.00152 0.00015 -0.00135
Cl6 -0.00428 -0.00320 -0.00444
Cl7 0.04651 -0.01538 0.08238
Cl8 -0.00308 -0.00186 0.00016
Cl9 -0.00013 -0.00085 0.00053
Cl10 -0.00109 -0.00150 0.00097
Cl11 -0.00041 0.00855 0.00027
Cl12 0.00211 -0.00538 -0.00106
Cl13 -0.00057 -0.00060 -0.00035
Cl14 0.00128 -0.00089 -0.00118
Cl15 0.00170 -0.00043 0.00205
Cl16 0.00036 -0.00003 -0.00305
Cl17 -0.00001 -0.00182 -0.00006
Cl18 0.00002 -0.00145 0.00042
Cl19 0.00043 0.00053 -0.00045
Cl20 0.00266 0.00159 -0.00148
Cl21 -0.00014 -0.00009 0.00044
Cl22 -0.00088 0.00133 0.00037
Cl23 0.00009 0.00055 0.00082
Cl24 -0.00040 -0.00123 -0.00023
K1 -0.00065 -0.00196 -0.00313
Zn1 -0.02258 -0.02646 -0.01988
Zn2 -0.00192 0.00071 0.00096
Zn3 0.00037 0.00014 -0.00147
Zn4 -0.00145 0.00059 -0.00046
Zn5 0.00147 0.00002 -0.00123
Zn6 -0.00098 -0.00096 0.00058
Cs1 -0.00052 -0.00031 -0.00023
Cs2 0.00016 0.00238 -0.00155
Cs3 0.00120 -0.00026 -0.00038
Cs4 0.00026 0.00039 0.00103
Cs5 0.00022 0.00014 0.00029
Cs6 0.00013 0.00069 0.00000
Au1 -0.00223 -0.00030 -0.00038
Au2 0.00022 0.00076 -0.00001
Au3 -0.02014 0.04732 -0.04942
Au4 -0.00139 -0.00065 0.00201
Tl1 0.00070 0.00135 -0.00024

Cl8 moved by 0.01500 -0.00002 0.00002; energy -145739.362856
Cl1 0.00034 -0.00065 0.00187
Cl2 0.00029 0.00053 0.00094
Cl3 0.00110 -0.00038 -0.00124
Cl4 0.00386 0.00097 -0.00365
Cl5 -0.00076 -0.00053 -0.00083
Cl6 -0.00043 0.00035 -0.00337
Cl7 0.00753 0.00602 0.00041
Cl8 -0.10169 -0.03103 0.05498
Cl9 0.00052 -0.00013 0.00018
Cl10 -0.00161 -0.00293 0.00176
Cl11 -0.00016 0.00051 -0.00174
Cl12 0.01303 -0.00440 -0.00629
Cl13 -0.00048 -0.00059 -0.00033
Cl14 0.00124 -0.00079 -0.00089
Cl15 0.00199 -0.00039 0.00224
Cl16 -0.00143 0.00011 -0.00094
Cl17 -0.00020 -0.00155 0.00053
Cl18 0.00180 -0.00058 0.00072
Cl19 0.00051 0.00064 -0.00018
Cl20 0.00243 0.00152 -0.00077
Cl21 -0.00044 -0.00027 0.00114
Cl22 0.00060 0.00036 0.00154
Cl23 0.00036 0.00029 0.00094
Cl24 0.00036 -0.00075 -0.00006
K1 -0.00025 0.00013 -0.00047
Zn1 0.06778 0.02701 -0.04900
Zn2 -0.00204 0.00060 0.00056
Zn3 -0.00229 0.00083 -0.00139
Zn4 -0.00123 0.00040 -0.00196
Zn5 0.00079 0.00168 -0.00220
Zn6 -0.00105 -0.00069 -0.00041
Cs1 0.00064 -0.00001 0.00305
Cs2 0.00105 0.00413 -0.00073
Cs3 0.00855 -0.00219 0.00062
Cs4 0.00020 0.00033 0.00126
Cs5 0.00021 -0.00017 0.00011
Cs6 0.00027 0.00071 -0.00019
Au1 -0.00092 -0.00039 -0.00046
Au2 0.00046 0.00065 0.00087
Au3 0.00087 0.00002 0.00039
Au4 -0.00109 -0.00046 0.00182
Tl1 -0.00072 0.00111 0.00117

Cl8 moved by -0.01500 0.00002 -0.00002; energy -145739.362861
Cl1 0.00172 -0.00015 0.00258
Cl2 0.00024 0.00062 0.00157
Cl3 0.00056 -0.00011 -0.00082
Cl4 -0.00263 -0.00269 0.00274
Cl5 -0.00183 0.00090 -0.00267
Cl6 0.00069 -0.00156 0.00513
Cl7 -0.00657 -0.00908 0.00103
Cl8 0.10348 0.03409 -0.06043
Cl9 -0.00105 0.00071 -0.00049
Cl10 -0.00090 0.00087 -0.00072
Cl11 0.00070 0.00035 -0.00118
Cl12 -0.01305 0.00766 0.00200
Cl13 -0.00073 -0.00055 -0.00002
Cl14 0.00129 -0.00086 -0.00075
Cl15 0.00157 -0.00050 0.00212
Cl16 -0.00246 0.00023 -0.00080
Cl17 0.00049 -0.00192 0.00062
Cl18 -0.00127 -0.00217 -0.00063
Cl19 0.00040 0.00057 -0.00025
Cl20 0.00255 0.00193 -0.00117
Cl21 -0.00037 -0.00023 0.00114
Cl22 -0.00150 0.00044 -0.00022
Cl23 0.00001 0.00074 0.00132
Cl24 -0.00065 -0.00125 0.00035
K1 -0.00006 0.00047 0.00089
Zn1 -0.07084 -0.02993 0.05404
Zn2 -0.00176 0.00068 0.00052
Zn3 0.00185 -0.00056 -0.00219
Zn4 -0.00168 0.00054 -0.00144
Zn5 0.00318 -0.00323 0.00420
Zn6 -0.00073 -0.00087 -0.00097
Cs1 -0.00099 0.00024 -0.00384
Cs2 -0.00110 -0.00026 -0.00136
Cs3 -0.00687 0.00242 0.00010
Cs4 0.00087 0.00020 -0.00043
Cs5 0.00012 0.00004 -0.00039
Cs6 0.00011 0.00092 -0.00085
Au1 -0.00089 -0.00029 -0.00092
Au2 -0.00138 0.00031 0.00037
Au3 -0.00118 0.00131 -0.00072
Au4 -0.00049 -0.00084 0.00200
Tl1 0.00118 0.00086 0.00051

Cl8 moved by 0.00009 0.01500 0.00002; energy -145739.363330
Cl1 0.00206 0.00100 0.00517
Cl2 0.00028 0.00050 0.00119
Cl3 0.00076 -0.00044 -0.00081
Cl4 0.00270 0.00024 -0.00255
Cl5 -0.00342 0.00300 -0.00407
Cl6 0.00083 -0.00086 -0.00359
Cl7 0.00662 0.00333 0.00101
Cl8 -0.03377 -0.04011 0.02432
Cl9 -0.00040 0.00086 -0.00002
Cl10 -0.00325 0.00279 -0.00110
Cl11 -0.00003 0.00102 -0.00161
Cl12 -0.00364 0.00219 -0.00140
Cl13 -0.00056 -0.00053 -0.00028
Cl14 0.00131 -0.00079 -0.00094
Cl15 0.00183 -0.00030 0.00209
Cl16 -0.00177 0.00010 -0.00098
Cl17 0.00014 -0.00181 0.00052
Cl18 0.00044 -0.00154 0.00036
Cl19 0.00041 0.00055 -0.00033
Cl20 0.00241 0.00162 -0.00081
Cl21 -0.00043 -0.00038 0.00122
Cl22 -0.00051 0.00019 0.00053
Cl23 0.00025 0.00017 0.00092
Cl24 0.00002 -0.00069 -0.00013
K1 -0.00035 -0.00043 -0.00005
Zn1 0.03048 0.01301 -0.02176
Zn2 -0.00195 0.00063 0.00069
Zn3 -0.00085 0.00034 -0.00112
Zn4 -0.00129 0.00060 -0.00177
Zn5 0.00374 -0.00118 0.00128
Zn6 -0.00091 -0.00044 -0.00086
Cs1 -0.00001 0.00019 -0.00029
Cs2 0.00296 0.00952 0.00161
Cs3 -0.00254 0.00154 -0.00007
Cs4 0.00038 0.00039 0.00026
Cs5 0.00035 -0.00053 -0.00033
Cs6 0.00020 0.00067 -0.00032
Au1 -0.00187 0.00510 0.00020
Au2 0.00000 0.00083 0.00042
Au3 0.00002 -0.00029 0.00046
Au4 -0.00085 -0.00055 0.00187
Tl1 0.00021 0.00049 0.00105

Cl8 moved by -0.00009 -0.01500 -0.00002; energy -145739.363319
Cl1 -0.00002 -0.00184 -0.00082
Cl2 0.00024 0.00065 0.00132
Cl3 0.00090 -0.00005 -0.00123
Cl4 -0.00148 -0.00201 0.00167
Cl5 0.00091 -0.00267 0.00065
Cl6 -0.00055 -0.00032 0.00539
Cl7 -0.00564 -0.00627 0.00040
Cl8 0.03255 0.04036 -0.02629
Cl9 -0.00013 -0.00029 -0.00029
Cl10 0.00064 -0.00477 0.00210
Cl11 0.00057 -0.00017 -0.00131
Cl12 0.00395 0.00085 -0.00303
Cl13 -0.00065 -0.00060 -0.00007
Cl14 0.00122 -0.00086 -0.00071
Cl15 0.00173 -0.00059 0.00228
Cl16 -0.00212 0.00025 -0.00077
Cl17 0.00015 -0.00166 0.00063
Cl18 0.00007 -0.00122 -0.00029
Cl19 0.00050 0.00065 -0.00009
Cl20 0.00257 0.00183 -0.00113
Cl21 -0.00038 -0.00012 0.00106
Cl22 -0.00039 0.00059 0.00081
Cl23 0.00013 0.00086 0.00134
Cl24 -0.00031 -0.00132 0.00043
K1 0.00006 0.00103 0.00046
Zn1 -0.03048 -0.01341 0.02340
Zn2 -0.00186 0.00065 0.00039
Zn3 0.00041 -0.00006 -0.00247
Zn4 -0.00162 0.00034 -0.00163
Zn5 0.00026 -0.00033 0.00068
Zn6 -0.00087 -0.00113 -0.00052
Cs1 -0.00038 0.00004 -0.00048
Cs2 -0.00282 -0.00518 -0.00355
Cs3 0.00363 -0.00113 0.00076
Cs4 0.00070 0.00014 0.00058
Cs5 -0.00003 0.00040 0.00006
Cs6 0.00018 0.00096 -0.00073
Au1 0.00010 -0.00607 -0.00162
Au2 -0.00093 0.00012 0.00081
Au3 -0.00032 0.00162 -0.00078
Au4 -0.00074 -0.00075 0.00195
Tl1 0.00024 0.00147 0.00063

Cl8 moved by 0.00335 0.00216 0.01446; energy -145739.363266
Cl1 0.00143 0.00105 0.00354
Cl2 0.00025 0.00078 0.00206
Cl3 0.00071 -0.00024 -0.00081
Cl4 -0.00117 -0.00197 0.00085
Cl5 -0.00152 0.00008 -0.00271
Cl6 -0.00317 -0.00472 0.00974
Cl7 0.00183 0.00067 0.00004
Cl8 0.02768 0.01164 -0.05694
Cl9 -0.00006 0.00033 -0.00081
Cl10 -0.00011 -0.00266 0.00029
Cl11 0.00017 0.00067 -0.00178
Cl12 -0.00356 0.00274 -0.00360
Cl13 -0.00072 -0.00060 0.00019
Cl14 0.00136 -0.00130 0.00024
Cl15 0.00189 -0.00043 0.00250
Cl16 -0.00172 -0.00016 -0.00106
Cl17 -0.00002 -0.00126 0.00140
Cl18 0.00249 -0.00005 0.00037
Cl19 0.00063 0.00098 0.00090
Cl20 0.00227 0.00157 0.00023
Cl21 -0.00027 -0.00012 0.00198
Cl22 -0.00015 0.00016 0.00040
Cl23 0.00010 0.00081 0.00161
Cl24 -0.00033 -0.00129 0.00059
K1 -0.00057 0.00025 0.00020
Zn1 -0.03291 -0.01421 0.02570
Zn2 -0.00174 0.00061 -0.00063
Zn3 0.00023 0.00013 -0.00270
Zn4 -0.00168 -0.00023 -0.00402
Zn5 0.00081 -0.00081 0.00324
Zn6 -0.00098 -0.00118 -0.00152
Cs1 0.00180 -0.00069 0.01259
Cs2 0.00199 0.00694 0.00153
Cs3 0.00364 -0.00050 0.00146
Cs4 0.00069 -0.00012 -0.00024
Cs5 0.00035 0.00004 -0.00084
Cs6 0.00025 0.00122 -0.00116
Au1 -0.00080 0.00035 -0.00063
Au2 0.00154 0.00034 0.00479
Au3 0.00022 0.00047 0.00044
Au4 -0.00094 -0.00028 0.00138
Tl1 0.00007 0.00099 0.00118

Cl8 moved by -0.00335 -0.00216 -0.01446; energy -145739.363288
Cl1 0.00062 -0.00188 0.00088
Cl2 0.00027 0.00037 0.00045
Cl3 0.00095 -0.00025 -0.00122
Cl4 0.00237 0.00020 -0.00168
Cl5 -0.00106 0.00029 -0.00080
Cl6 0.00334 0.00340 -0.00780
Cl7 -0.00072 -0.00352 0.00141
Cl8 -0.02846 -0.01056 0.05615
Cl9 -0.00047 0.00025 0.00050
Cl10 -0.00243 0.00060 0.00077
Cl11 0.00037 0.00018 -0.00115
Cl12 0.00386 0.00034 -0.00085
Cl13 -0.00049 -0.00054 -0.00055
Cl14 0.00116 -0.00033 -0.00190
Cl15 0.00166 -0.00046 0.00185
Cl16 -0.00217 0.00050 -0.00070
Cl17 0.00031 -0.00221 -0.00025
Cl18 -0.00190 -0.00265 -0.00029
Cl19 0.00028 0.00022 -0.00135
Cl20 0.00271 0.00187 -0.00216
Cl21 -0.00055 -0.00039 0.00031
Cl22 -0.00075 0.00064 0.00094
Cl23 0.00027 0.00022 0.00066
Cl24 0.00004 -0.00071 -0.00029
K1 0.00027 0.00035 0.00020
Zn1 0.03261 0.01302 -0.02462
Zn2 -0.00207 0.00065 0.00174
Zn3 -0.00066 0.00014 -0.00089
Zn4 -0.00121 0.00117 0.00061
Zn5 0.00318 -0.00073 -0.00128
Zn6 -0.00078 -0.00037 0.00013
Cs1 -0.00231 0.00100 -0.01423
Cs2 -0.00200 -0.00296 -0.00364
Cs3 -0.00254 0.00088 -0.00080
Cs4 0.00038 0.00065 0.00109
Cs5 -0.00003 -0.00016 0.00055
Cs6 0.00013 0.00042 0.00012
Au1 -0.00100 -0.00106 -0.00075
Au2 -0.00239 0.00061 -0.00338
Au3 -0.00052 0.00085 -0.00076
Au4 -0.00066 -0.00101 0.00244
Tl1 0.00038 0.00097 0.00052

Cl9 moved by 0.01500 -0.00002 0.00002; energy -145739.362988
Cl1 0.00147 -0.00018 0.00237
Cl2 0.00019 0.00059 0.00133
Cl3 0.00049 -0.00070 -0.00039
Cl4 0.00386 0.00232 0.00315
Cl5 -0.00053 -0.00030 -0.00186
Cl6 0.00087 -0.00074 0.00148
Cl7 0.00065 -0.00107 0.00048
Cl8 0.00010 0.00034 -0.00078
Cl9 -0.08531 0.05625 0.01275
Cl10 0.01385 -0.00306 -0.00473
Cl11 0.00052 0.00011 -0.00051
Cl12 0.00339 -0.00525 0.00114
Cl13 -0.00057 -0.00036 -0.00145
Cl14 0.00149 -0.00093 -0.00134
Cl15 0.00213 -0.00039 0.00185
Cl16 -0.00229 -0.00093 -0.00086
Cl17 0.00023 -0.00173 0.00055
Cl18 0.00063 -0.00101 -0.00024
Cl19 0.00056 0.00068 -0.00038
Cl20 0.00260 0.00168 -0.00105
Cl21 -0.00052 -0.00026 0.00085
Cl22 -0.00094 -0.00221 -0.00118
Cl23 -0.00008 0.00053 0.00117
Cl24 -0.00081 -0.00095 0.00020
K1 0.00397 0.00175 -0.00289
Zn1 -0.00182 0.00086 0.00079
Zn2 -0.00242 0.00051 0.00120
Zn3 0.00217 -0.00096 -0.00211
Zn4 -0.00167 0.00051 -0.00143
Zn5 0.06020 -0.05133 -0.01045
Zn6 -0.00034 -0.00067 -0.00098
Cs1 -0.00086 0.00067 0.00010
Cs2 -0.00079 0.00215 -0.00165
Cs3 0.00101 0.00010 0.00029
Cs4 0.00085 0.00015 0.00009
Cs5 -0.00042 -0.00002 -0.00022
Cs6 0.00024 0.00083 -0.00063
Au1 -0.00142 -0.00021 -0.00121
Au2 -0.00101 0.00032 0.00063
Au3 0.00061 0.00131 0.00011
Au4 -0.00088 -0.00065 0.00200
Tl1 0.00057 0.00226 0.00379

Cl9 moved by -0.01500 0.00002 -0.00002; energy -145739.363010
Cl1 0.00058 -0.00062 0.00206
Cl2 0.00033 0.00056 0.00119
Cl3 0.00117 0.00021 -0.00165
Cl4 -0.00273 -0.00419 -0.00406
Cl5 -0.00206 0.00069 -0.00163
Cl6 -0.00060 -0.00048 0.00032
Cl7 0.00040 -0.00182 0.00094
Cl8 -0.00147 0.00062 -0.00088
Cl9 0.08208 -0.05215 -0.01211
Cl10 -0.01610 0.00095 0.00563
Cl11 0.00002 0.00073 -0.00239
Cl12 -0.00317 0.00833 -0.00556
Cl13 -0.00064 -0.00078 0.00110
Cl14 0.00103 -0.00072 -0.00031
Cl15 0.00144 -0.00050 0.00251
Cl16 -0.00161 0.00127 -0.00090
Cl17 0.00007 -0.00174 0.00061
Cl18 -0.00011 -0.00175 0.00032
Cl19 0.00035 0.00053 -0.00005
Cl20 0.00237 0.00177 -0.00088
Cl21 -0.00030 -0.00025 0.00144
Cl22 0.00004 0.00303 0.00255
Cl23 0.00046 0.00051 0.00110
Cl24 0.00052 -0.00105 0.00012
K1 -0.00421 -0.00105 0.00317
Zn1 0.00222 -0.00175 0.00056
Zn2 -0.00139 0.00076 -0.00012
Zn3 -0.00264 0.00123 -0.00149
Zn4 -0.00123 0.00043 -0.00198
Zn5 -0.05364 0.04630 0.01175
Zn6 -0.00144 -0.00090 -0.00040
Cs1 0.00047 -0.00044 -0.00095
Cs2 0.00061 0.00169 -0.00040
Cs3 0.00009 0.00028 0.00041
Cs4 0.00022 0.00038 0.00074
Cs5 0.00074 -0.00011 -0.00006
Cs6 0.00015 0.00080 -0.00042
Au1 -0.00038 -0.00052 -0.00018
Au2 0.00010 0.00064 0.00063
Au3 -0.00088 0.00004 -0.00041
Au4 -0.00071 -0.00065 0.00182
Tl1 -0.00014 -0.00031 -0.00216

Cl9 moved by 0.00009 0.01500 0.00002; energy -145739.363138
Cl1 0.00113 -0.00030 0.00204
Cl2 0.00031 0.00068 0.00117
Cl3 0.00089 0.00088 -0.00208
Cl4 0.00356 0.00000 0.00202
Cl5 -0.00161 0.00071 -0.00161
Cl6 -0.00045 0.00018 0.00023
Cl7 0.00134 0.00124 0.00131
Cl8 -0.00109 0.00107 -0.00078
Cl9 0.05176 -0.06543 -0.01076
Cl10 -0.00516 -0.00144 0.00143
Cl11 0.00071 -0.00024 -0.00113
Cl12 -0.00682 0.01161 -0.00781
Cl13 -0.00059 -0.00083 0.00160
Cl14 0.00110 -0.00085 -0.00033
Cl15 0.00076 -0.00066 0.00293
Cl16 -0.00185 0.00109 -0.00096
Cl17 0.00015 -0.00188 0.00063
Cl18 0.00058 -0.00118 -0.00025
Cl19 0.00042 0.00043 -0.00007
Cl20 0.00241 0.00183 -0.00097
Cl21 -0.00033 0.00018 0.00138
Cl22 -0.00185 0.00785 0.00693
Cl23 0.00040 0.00112 0.00161
Cl24 -0.00019 -0.00214 0.00065
K1 0.00114 0.00297 -0.00204
Zn1 0.00212 -0.00470 -0.00038
Zn2 -0.00142 0.00102 -0.00032
Zn3 -0.00199 0.00143 -0.00487
Zn4 -0.00136 0.00045 -0.00186
Zn5 -0.04368 0.04388 0.01067
Zn6 -0.00137 -0.00166 -0.00009
Cs1 0.00025 -0.00037 -0.00092
Cs2 0.00100 0.00327 -0.00084
Cs3 -0.00018 -0.00232 0.00069
Cs4 0.00041 0.00054 0.00091
Cs5 0.00036 0.00024 -0.00016
Cs6 0.00011 0.00070 -0.00087
Au1 -0.00065 -0.00050 -0.00045
Au2 -0.00049 0.00033 0.00060
Au3 0.00014 0.00056 0.00015
Au4 -0.00069 -0.00069 0.00186
Tl1 0.00072 0.00097 0.00067

Cl9 moved by -0.00009 -0.01500 -0.00002; energy -145739.363120
Cl1 0.00093 -0.00051 0.00239
Cl2 0.00021 0.00048 0.00134
Cl3 0.00076 -0.00135 0.00001
Cl4 -0.00244 -0.00179 -0.00287
Cl5 -0.00098 -0.00033 -0.00188
Cl6 0.00072 -0.00140 0.00157
Cl7 -0.00026 -0.00410 0.00013
Cl8 -0.00026 -0.00009 -0.00089
Cl9 -0.05551 0.06795 0.01117
Cl10 0.00253 -0.00064 -0.00035
Cl11 -0.00016 0.00109 -0.00180
Cl12 0.00716 -0.00861 0.00349
Cl13 -0.00062 -0.00030 -0.00195
Cl14 0.00142 -0.00080 -0.00132
Cl15 0.00279 -0.00023 0.00143
Cl16 -0.00205 -0.00076 -0.00079
Cl17 0.00014 -0.00158 0.00053
Cl18 -0.00006 -0.00157 0.00031
Cl19 0.00049 0.00078 -0.00036
Cl20 0.00257 0.00162 -0.00097
Cl21 -0.00048 -0.00069 0.00090
Cl22 0.00098 -0.00720 -0.00573
Cl23 -0.00003 -0.00007 0.00066
Cl24 -0.00011 0.00014 -0.00033
K1 -0.00136 -0.00228 0.00233
Zn1 -0.00177 0.00381 0.00173
Zn2 -0.00238 0.00025 0.00141
Zn3 0.00157 -0.00119 0.00126
Zn4 -0.00155 0.00049 -0.00155
Zn5 0.05079 -0.04719 -0.00927
Zn6 -0.00040 0.00009 -0.00129
Cs1 -0.00065 0.00059 0.00007
Cs2 -0.00105 0.00061 -0.00124
Cs3 0.00130 0.00269 0.00000
Cs4 0.00067 -0.00001 -0.00008
Cs5 -0.00004 -0.00036 -0.00013
Cs6 0.00028 0.00093 -0.00018
Au1 -0.00115 -0.00022 -0.00093
Au2 -0.00043 0.00062 0.00066
Au3 -0.00044 0.00076 -0.00046
Au4 -0.00089 -0.00061 0.00196
Tl1 -0.00026 0.00100 0.00099

Cl9 moved by 0.00335 0.00216 0.01446; energy -145739.363435
Cl1 0.00070 -0.00051 0.00170
Cl2 0.00038 0.00069 0.00201
Cl3 0.00106 -0.00060 -0.00061
Cl4 0.00481 0.00221 0.00218
Cl5 -0.00140 0.00027 -0.00239
Cl6 0.00040 -0.00054 0.00093
Cl7 0.00057 -0.00075 0.00006
Cl8 -0.00024 0.00067 -0.00156
Cl9 0.00107 -0.00816 -0.02552
Cl10 -0.00463 -0.00102 -0.00101
Cl11 0.00091 0.00011 -0.00098
Cl12 0.00233 -0.00260 -0.00128
Cl13 -0.00052 -0.00100 0.00290
Cl14 0.00094 -0.00064 0.00019
Cl15 -0.00010 -0.00091 0.00359
Cl16 -0.00175 0.00268 -0.00061
Cl17 0.00020 -0.00191 0.00110
Cl18 -0.00011 -0.00152 -0.00013
Cl19 0.00030 0.00039 0.00024
Cl20 0.00219 0.00195 -0.00056
Cl21 -0.00076 -0.00027 0.00213
Cl22 -0.00152 0.00602 0.00334
Cl23 0.00041 0.00108 0.00199
Cl24 0.00009 -0.00079 0.00348
K1 -0.00114 -0.00012 0.00284
Zn1 -0.00102 -0.00028 0.00163
Zn2 -0.00113 0.00107 -0.00126
Zn3 -0.00134 -0.00172 -0.00453
Zn4 -0.00110 0.00042 -0.00289
Zn5 0.00059 0.00132 0.00595
Zn6 -0.00077 -0.00112 -0.00173
Cs1 -0.00009 -0.00022 -0.00080
Cs2 -0.00032 0.00213 0.00045
Cs3 0.00050 -0.00026 0.00171
Cs4 0.00031 0.00052 -0.00029
Cs5 -0.00043 0.00012 -0.00108
Cs6 0.00019 0.00062 -0.00169
Au1 -0.00081 -0.00031 0.00000
Au2 -0.00035 0.00048 0.00069
Au3 0.00073 0.00103 0.00066
Au4 -0.00029 -0.00074 0.00153
Tl1 0.00116 0.00224 0.00760

Cl9 moved by -0.00335 -0.00216 -0.01446; energy -145739.363442
Cl1 0.00136 -0.00029 0.00273
Cl2 0.00014 0.00047 0.00051
Cl3 0.00059 0.00011 -0.00143
Cl4 -0.00376 -0.00408 -0.00305
Cl5 -0.00118 0.00010 -0.00111
Cl6 -0.00014 -0.00067 0.00087
Cl7 0.00049 -0.00214 0.00136
Cl8 -0.00112 0.00030 -0.00010
Cl9 -0.00111 0.00816 0.02476
Cl10 0.00200 -0.00103 0.00209
Cl11 -0.00036 0.00073 -0.00193
Cl12 -0.00212 0.00575 -0.00318
Cl13 -0.00069 -0.00015 -0.00321
Cl14 0.00159 -0.00101 -0.00183
Cl15 0.00362 0.00001 0.00079
Cl16 -0.00214 -0.00229 -0.00114
Cl17 0.00010 -0.00156 0.00006
Cl18 0.00063 -0.00123 0.00019
Cl19 0.00060 0.00081 -0.00067
Cl20 0.00279 0.00151 -0.00137
Cl21 -0.00005 -0.00024 0.00016
Cl22 0.00063 -0.00526 -0.00200
Cl23 -0.00004 -0.00004 0.00028
Cl24 -0.00038 -0.00123 -0.00326
K1 0.00091 0.00081 -0.00249
Zn1 0.00140 -0.00062 -0.00028
Zn2 -0.00266 0.00021 0.00233
Zn3 0.00092 0.00201 0.00091
Zn4 -0.00180 0.00052 -0.00052
Zn5 0.00304 -0.00251 -0.00381
Zn6 -0.00100 -0.00044 0.00033
Cs1 -0.00031 0.00044 -0.00006
Cs2 0.00028 0.00175 -0.00253
Cs3 0.00061 0.00063 -0.00101
Cs4 0.00076 0.00001 0.00113
Cs5 0.00076 -0.00025 0.00078
Cs6 0.00019 0.00101 0.00065
Au1 -0.00099 -0.00042 -0.00139
Au2 -0.00057 0.00047 0.00058
Au3 -0.00099 0.00032 -0.00096
Au4 -0.00129 -0.00056 0.00229
Tl1 -0.00074 -0.00012 -0.00548

Cl10 moved by 0.01500 -0.00002 0.00002; energy -145739.362747
Cl1 0.00116 0.00176 0.00141
Cl2 0.00038 0.00069 0.00131
Cl3 0.00142 -0.00017 -0.00073
Cl4 0.00434 -0.00181 -0.00140
Cl5 -0.00070 0.00041 -0.00143
Cl6 -0.00027 -0.00058 0.00090
Cl7 0.00008 -0.00141 0.00063
Cl8 -0.00105 -0.00148 0.00076
Cl9 0.01455 -0.00359 -0.00642
Cl10 -0.11530 -0.03640 0.03124
Cl11 -0.00015 0.00048 -0.00149
Cl12 0.00104 0.00467 -0.00490
Cl13 -0.00036 -0.00056 -0.00061
Cl14 0.00121 -0.00098 -0.00156
Cl15 0.00215 -0.00034 0.00216
Cl16 -0.00178 -0.00001 -0.00103
Cl17 0.00002 -0.00172 0.00060
Cl18 0.00084 -0.00174 0.00033
Cl19 0.00044 0.00049 -0.00040
Cl20 0.00244 0.00175 -0.00094
Cl21 -0.00086 -0.00030 0.00149
Cl22 0.00776 0.00884 0.00498
Cl23 0.00064 0.00061 0.00146
Cl24 0.00071 -0.00110 0.00092
K1 0.00613 -0.00461 0.00192
Zn1 0.00293 -0.00124 -0.00006
Zn2 -0.00244 0.00079 0.00098
Zn3 -0.00403 0.00098 -0.00272
Zn4 -0.00111 0.00053 -0.00191
Zn5 0.07892 0.03319 -0.03311
Zn6 -0.00087 -0.00100 -0.00126
Cs1 0.00083 0.00041 -0.00017
Cs2 0.00433 0.00181 0.00358
Cs3 -0.00072 -0.00016 0.00070
Cs4 0.00046 0.00027 0.00074
Cs5 -0.00132 -0.00052 0.00104
Cs6 0.00039 0.00079 -0.00063
Au1 -0.00088 -0.00048 -0.00087
Au2 -0.00036 0.00049 0.00046
Au3 0.00036 0.00033 -0.00026
Au4 -0.00097 -0.00058 0.00196
Tl1 -0.00038 0.00153 0.00230

Cl10 moved by -0.01500 0.00002 -0.00002; energy -145739.362760
Cl1 0.00089 -0.00255 0.00301
Cl2 0.00014 0.00047 0.00120
Cl3 0.00023 -0.00033 -0.00131
Cl4 -0.00308 -0.00001 0.00055
Cl5 -0.00187 -0.00002 -0.00207
Cl6 0.00053 -0.00063 0.00090
Cl7 0.00098 -0.00150 0.00080
Cl8 -0.00034 0.00243 -0.00240
Cl9 -0.01539 0.00426 0.00624
Cl10 0.11782 0.03716 -0.03320
Cl11 0.00069 0.00038 -0.00144
Cl12 -0.00082 -0.00153 0.00045
Cl13 -0.00085 -0.00058 0.00026
Cl14 0.00131 -0.00066 -0.00008
Cl15 0.00140 -0.00054 0.00221
Cl16 -0.00211 0.00036 -0.00073
Cl17 0.00027 -0.00174 0.00055
Cl18 -0.00032 -0.00102 -0.00026
Cl19 0.00047 0.00071 -0.00002
Cl20 0.00254 0.00170 -0.00099
Cl21 0.00005 -0.00020 0.00079
Cl22 -0.00872 -0.00821 -0.00369
Cl23 -0.00026 0.00043 0.00080
Cl24 -0.00100 -0.00090 -0.00062
K1 -0.00655 0.00546 -0.00162
Zn1 -0.00253 0.00034 0.00140
Zn2 -0.00136 0.00049 0.00010
Zn3 0.00356 -0.00071 -0.00085
Zn4 -0.00180 0.00042 -0.00149
Zn5 -0.07974 -0.03771 0.03791
Zn6 -0.00090 -0.00056 -0.00013
Cs1 -0.00121 -0.00018 -0.00068
Cs2 -0.00417 0.00206 -0.00544
Cs3 0.00182 0.00054 0.00000
Cs4 0.00062 0.00025 0.00010
Cs5 0.00163 0.00039 -0.00131
Cs6 0.00000 0.00084 -0.00042
Au1 -0.00092 -0.00025 -0.00052
Au2 -0.00055 0.00047 0.00080
Au3 -0.00066 0.00100 -0.00006
Au4 -0.00062 -0.00071 0.00186
Tl1 0.00083 0.00044 -0.00062

Cl10 moved by 0.00009 0.01500 0.00002; energy -145739.363276
Cl1 0.00233 0.00335 0.00077
Cl2 0.00031 0.00074 0.00121
Cl3 0.00065 0.00049 -0.00122
Cl4 0.00107 -0.00150 -0.00046
Cl5 -0.00107 0.00042 -0.00155
Cl6 0.00010 -0.00024 0.00054
Cl7 0.00070 -0.00009 0.00095
Cl8 -0.00255 0.00422 -0.00261
Cl9 -0.00214 -0.00016 0.00031
Cl10 -0.03815 -0.04556 0.02092
Cl11 0.00025 -0.00017 -0.00059
Cl12 0.00215 0.00484 -0.00671
Cl13 -0.00061 -0.00068 -0.00009
Cl14 0.00128 -0.00114 -0.00088
Cl15 0.00173 -0.00051 0.00235
Cl16 -0.00198 0.00040 -0.00087
Cl17 0.00017 -0.00180 0.00060
Cl18 0.00043 -0.00148 0.00005
Cl19 0.00055 0.00052 0.00003
Cl20 0.00248 0.00180 -0.00100
Cl21 -0.00035 0.00013 0.00109
Cl22 0.00846 0.00674 0.00517
Cl23 0.00042 0.00082 0.00162
Cl24 -0.00039 -0.00202 0.00036
K1 -0.00460 0.00665 -0.00245
Zn1 0.00019 -0.00320 0.00133
Zn2 -0.00201 0.00091 0.00042
Zn3 -0.00212 0.00222 -0.00359
Zn4 -0.00156 0.00033 -0.00171
Zn5 0.03716 0.01833 -0.01584
Zn6 -0.00091 -0.00155 -0.00057
Cs1 -0.00057 0.00289 0.00077
Cs2 -0.00021 0.00241 -0.00129
Cs3 0.00013 -0.00052 0.00064
Cs4 0.00055 0.00036 0.00067
Cs5 -0.00049 0.00007 0.00047
Cs6 0.00017 0.00078 -0.00071
Au1 -0.00064 -0.00030 -0.00087
Au2 -0.00045 0.00044 0.00074
Au3 -0.00021 0.00061 -0.00047
Au4 -0.00080 -0.00061 0.00192
Tl1 0.00054 0.00106 0.00053

Cl10 moved by -0.00009 -0.01500 -0.00002; energy -145739.363309
Cl1 -0.00023 -0.00404 0.00361
Cl2 0.00021 0.00041 0.00130
Cl3 0.00100 -0.00098 -0.00082
Cl4 0.00009 -0.00029 -0.00035
Cl5 -0.00150 -0.00005 -0.00195
Cl6 0.00017 -0.00098 0.00126
Cl7 0.00036 -0.00280 0.00048
Cl8 0.00124 -0.00334 0.00101
Cl9 0.00171 0.00067 -0.00066
Cl10 0.03682 0.04325 -0.01994
Cl11 0.00029 0.00101 -0.00232
Cl12 -0.00193 -0.00172 0.00234
Cl13 -0.00060 -0.00046 -0.00027
Cl14 0.00125 -0.00051 -0.00077
Cl15 0.00182 -0.00038 0.00201
Cl16 -0.00192 -0.00005 -0.00089
Cl17 0.00012 -0.00167 0.00055
Cl18 0.00009 -0.00127 0.00001
Cl19 0.00036 0.00069 -0.00046
Cl20 0.00250 0.00165 -0.00094
Cl21 -0.00046 -0.00063 0.00119
Cl22 -0.00950 -0.00602 -0.00391
Cl23 -0.00005 0.00022 0.00065
Cl24 0.00010 0.00001 -0.00005
K1 0.00402 -0.00574 0.00269
Zn1 0.00019 0.00231 0.00001
Zn2 -0.00180 0.00036 0.00067
Zn3 0.00169 -0.00197 -0.00001
Zn4 -0.00134 0.00061 -0.00169
Zn5 -0.03417 -0.01964 0.01827
Zn6 -0.00085 -0.00002 -0.00081
Cs1 0.00023 -0.00285 -0.00175
Cs2 0.00012 0.00146 -0.00083
Cs3 0.00098 0.00089 0.00006
Cs4 0.00052 0.00017 0.00016
Cs5 0.00081 -0.00019 -0.00075
Cs6 0.00021 0.00085 -0.00034
Au1 -0.00115 -0.00041 -0.00052
Au2 -0.00047 0.00052 0.00051
Au3 -0.00009 0.00072 0.00014
Au4 -0.00079 -0.00068 0.00190
Tl1 -0.00008 0.00091 0.00117

Cl10 moved by 0.00335 0.00216 0.01446; energy -145739.363459
Cl1 0.00052 -0.00078 0.00111
Cl2 0.00031 0.00059 0.00169
Cl3 0.00116 -0.00023 -0.00120
Cl4 0.00073 -0.00097 -0.00105
Cl5 -0.00125 0.00045 -0.00197
Cl6 0.00043 -0.00060 0.00118
Cl7 0.00032 -0.00122 0.00032
Cl8 0.00016 -0.00095 -0.00103
Cl9 -0.00216 0.00023 -0.00204
Cl10 -0.00196 0.00386 -0.02340
Cl11 0.00012 0.00038 0.00008
Cl12 -0.00164 -0.00220 0.00076
Cl13 -0.00088 -0.00056 0.00052
Cl14 0.00067 -0.00027 0.00121
Cl15 0.00176 -0.00048 0.00338
Cl16 -0.00220 0.00017 -0.00056
Cl17 0.00034 -0.00180 0.00110
Cl18 0.00034 -0.00184 0.00045
Cl19 0.00046 0.00081 0.00025
Cl20 0.00232 0.00181 -0.00057
Cl21 -0.00041 -0.00023 0.00167
Cl22 0.00398 0.00531 0.00135
Cl23 0.00033 0.00080 0.00147
Cl24 0.00076 -0.00093 0.00072
K1 0.00195 -0.00192 0.00225
Zn1 -0.00065 0.00053 0.00074
Zn2 -0.00134 0.00027 -0.00123
Zn3 -0.00177 0.00003 -0.00215
Zn4 -0.00159 0.00037 -0.00267
Zn5 -0.00727 -0.00546 0.01014
Zn6 -0.00107 -0.00109 -0.00106
Cs1 -0.00024 0.00127 0.00128
Cs2 0.00687 0.00180 0.00603
Cs3 0.00046 0.00020 0.00117
Cs4 0.00061 0.00030 -0.00041
Cs5 0.00064 0.00034 -0.00050
Cs6 0.00006 0.00075 -0.00155
Au1 -0.00038 -0.00020 0.00026
Au2 -0.00046 0.00055 0.00050
Au3 -0.00025 0.00067 -0.00002
Au4 -0.00050 -0.00061 0.00158
Tl1 0.00074 0.00086 0.00019

Cl10 moved by -0.00335 -0.00216 -0.01446; energy -145739.363458
Cl1 0.00154 -0.00003 0.00333
Cl2 0.00021 0.00057 0.00082
Cl3 0.00050 -0.00026 -0.00084
Cl4 0.00045 -0.00082 0.00023
Cl5 -0.00132 -0.00007 -0.00154
Cl6 -0.00016 -0.00061 0.00062
Cl7 0.00073 -0.00167 0.00110
Cl8 -0.00152 0.00192 -0.00064
Cl9 0.00171 0.00032 0.00168
Cl10 -0.00142 -0.00606 0.02459
Cl11 0.00042 0.00047 -0.00296
Cl12 0.00188 0.00531 -0.00519
Cl13 -0.00033 -0.00057 -0.00087
Cl14 0.00186 -0.00139 -0.00289
Cl15 0.00179 -0.00041 0.00098
Cl16 -0.00169 0.00018 -0.00119
Cl17 -0.00005 -0.00167 0.00006
Cl18 0.00019 -0.00091 -0.00038
Cl19 0.00045 0.00039 -0.00068
Cl20 0.00266 0.00164 -0.00137
Cl21 -0.00041 -0.00027 0.00062
Cl22 -0.00486 -0.00452 0.00003
Cl23 0.00005 0.00023 0.00080
Cl24 -0.00107 -0.00108 -0.00042
K1 -0.00227 0.00258 -0.00183
Zn1 0.00102 -0.00142 0.00061
Zn2 -0.00247 0.00101 0.00233
Zn3 0.00133 0.00026 -0.00146
Zn4 -0.00131 0.00058 -0.00074
Zn5 0.01165 0.00408 -0.00855
Zn6 -0.00071 -0.00048 -0.00033
Cs1 -0.00013 -0.00113 -0.00218
Cs2 -0.00656 0.00205 -0.00784
Cs3 0.00065 0.00018 -0.00047
Cs4 0.00047 0.00023 0.00124
Cs5 -0.00032 -0.00047 0.00022
Cs6 0.00032 0.00088 0.00050
Au1 -0.00142 -0.00053 -0.00165
Au2 -0.00045 0.00041 0.00076
Au3 -0.00006 0.00067 -0.00029
Au4 -0.00108 -0.00069 0.00224
Tl1 -0.00028 0.00111 0.00150

Cl11 moved by 0.01500 -0.00002 0.00002; energy -145739.363408
Cl1 0.00094 -0.00034 0.00223
Cl2 0.00017 0.00065 0.00117
Cl3 0.00086 -0.00025 -0.00105
Cl4 0.00088 -0.00102 -0.00081
Cl5 0.00008 0.00020 -0.00118
Cl6 0.00004 -0.00061 0.00080
Cl7 -0.00502 -0.00516 0.00326
Cl8 -0.00112 0.00018 -0.00079
Cl9 -0.00001 0.00072 0.00038
Cl10 -0.00169 -0.00105 0.00047
Cl11 -0.02953 0.02978 -0.02311
Cl12 0.00023 0.00389 -0.00114
Cl13 0.00032 -0.00049 -0.00086
Cl14 0.00142 -0.00086 -0.00093
Cl15 0.00592 -0.00008 0.00205
Cl16 -0.00210 -0.00080 -0.00121
Cl17 0.00061 -0.00227 0.00124
Cl18 0.00060 -0.00149 0.00029
Cl19 0.00060 0.00067 -0.00022
Cl20 0.00260 0.00166 -0.00098
Cl21 -0.00041 -0.00029 0.00119
Cl22 -0.00037 0.00035 0.00079
Cl23 0.00018 0.00047 0.00105
Cl24 -0.00014 -0.00103 0.00029
K1 -0.00007 0.00024 0.00008
Zn1 0.00128 -0.00029 0.00120
Zn2 -0.00250 0.00056 0.00044
Zn3 -0.00050 0.00023 -0.00173
Zn4 -0.00169 0.00062 -0.00178
Zn5 0.00262 -0.00081 0.00048
Zn6 -0.00087 -0.00076 -0.00066
Cs1 -0.00013 0.00016 -0.00035
Cs2 0.00641 0.00026 -0.00590
Cs3 0.00024 0.00036 0.00021
Cs4 0.00156 0.00090 0.00003
Cs5 0.00016 -0.00003 0.00004
Cs6 0.00054 0.00157 0.00060
Au1 -0.00052 -0.00043 -0.00100
Au2 -0.00059 0.00069 0.00059
Au3 0.01689 -0.02694 0.02154
Au4 -0.00106 -0.00061 0.00201
Tl1 0.00315 0.00147 0.00127

Cl11 moved by -0.01500 0.00002 -0.00002; energy -145739.363404
Cl1 0.00112 -0.00046 0.00220
Cl2 0.00035 0.00051 0.00134
Cl3 0.00079 -0.00025 -0.00099
Cl4 0.00029 -0.00077 -0.00002
Cl5 -0.00268 0.00019 -0.00235
Cl6 0.00021 -0.00061 0.00100
Cl7 0.00609 0.00229 -0.00186
Cl8 -0.00025 0.00078 -0.00087
Cl9 -0.00051 -0.00015 -0.00070
Cl10 -0.00085 -0.00101 0.00058
Cl11 0.02932 -0.02855 0.02021
Cl12 0.00002 -0.00080 -0.00329
Cl13 -0.00152 -0.00064 0.00052
Cl14 0.00110 -0.00078 -0.00071
Cl15 -0.00232 -0.00082 0.00239
Cl16 -0.00178 0.00117 -0.00054
Cl17 -0.00031 -0.00122 -0.00007
Cl18 -0.00008 -0.00126 -0.00022
Cl19 0.00031 0.00053 -0.00020
Cl20 0.00238 0.00179 -0.00096
Cl21 -0.00040 -0.00022 0.00111
Cl22 -0.00053 0.00044 0.00054
Cl23 0.00019 0.00057 0.00122
Cl24 -0.00015 -0.00098 0.00001
K1 -0.00023 0.00036 0.00033
Zn1 -0.00090 -0.00057 0.00015
Zn2 -0.00132 0.00072 0.00063
Zn3 0.00007 0.00003 -0.00186
Zn4 -0.00122 0.00033 -0.00163
Zn5 0.00137 -0.00073 0.00151
Zn6 -0.00090 -0.00080 -0.00073
Cs1 -0.00027 0.00007 -0.00050
Cs2 -0.00613 0.00351 0.00356
Cs3 0.00086 0.00002 0.00049
Cs4 -0.00048 -0.00041 0.00082
Cs5 0.00016 -0.00009 -0.00033
Cs6 -0.00017 0.00004 -0.00166
Au1 -0.00129 -0.00030 -0.00037
Au2 -0.00032 0.00027 0.00067
Au3 -0.01662 0.02794 -0.02165
Au4 -0.00052 -0.00069 0.00181
Tl1 -0.00289 0.00054 0.00040

Cl11 moved by 0.00009 0.01500 0.00002; energy -145739.362701
Cl1 0.00109 -0.00046 0.00191
Cl2 0.00019 0.00084 0.00100
Cl3 0.00085 -0.00015 -0.00138
Cl4 0.00048 -0.00087 -0.00033
Cl5 -0.00060 0.00033 -0.00180
Cl6 0.00059 0.00033 0.00114
Cl7 -0.00209 0.00485 -0.00831
Cl8 -0.00060 0.00107 -0.00069
Cl9 -0.00058 -0.00036 -0.00030
Cl10 -0.00122 -0.00162 0.00056
Cl11 0.02994 -0.12503 0.07845
Cl12 0.00230 0.00734 0.00116
Cl13 -0.00035 -0.00079 -0.00008
Cl14 0.00137 -0.00093 -0.00086
Cl15 0.00086 -0.00075 0.00307
Cl16 -0.00243 0.00025 -0.00056
Cl17 -0.00145 0.00009 -0.00123
Cl18 0.00036 -0.00120 0.00004
Cl19 0.00032 0.00048 -0.00033
Cl20 0.00239 0.00197 -0.00099
Cl21 -0.00033 -0.00001 0.00058
Cl22 -0.00046 0.00059 0.00082
Cl23 0.00016 0.00050 0.00095
Cl24 -0.00025 -0.00114 0.00031
K1 -0.00004 0.00068 0.00063
Zn1 0.00015 -0.00405 -0.00025
Zn2 -0.00209 0.00093 0.00037
Zn3 -0.00004 0.00038 -0.00167
Zn4 -0.00069 -0.00040 -0.00112
Zn5 0.00141 -0.00007 -0.00079
Zn6 -0.00102 -0.00099 -0.00022
Cs1 -0.00023 -0.00003 -0.00026
Cs2 -0.00115 0.00243 -0.00040
Cs3 0.00063 -0.00039 0.00018
Cs4 0.00045 0.00018 0.00055
Cs5 0.00014 0.00002 -0.00001
Cs6 0.00145 0.00408 0.00466
Au1 -0.00042 -0.00009 -0.00118
Au2 -0.00062 0.00002 0.00057
Au3 -0.02531 0.11099 -0.07664
Au4 -0.00066 -0.00061 0.00181
Tl1 -0.00251 0.00161 0.00061

Cl11 moved by -0.00009 -0.01500 -0.00002; energy -145739.362712
Cl1 0.00097 -0.00035 0.00253
Cl2 0.00033 0.00030 0.00152
Cl3 0.00080 -0.00034 -0.00066
Cl4 0.00069 -0.00091 -0.00049
Cl5 -0.00198 0.00004 -0.00170
Cl6 -0.00032 -0.00155 0.00066
Cl7 0.00300 -0.00752 0.00942
Cl8 -0.00076 -0.00011 -0.00097
Cl9 0.00004 0.00096 0.00000
Cl10 -0.00132 -0.00044 0.00049
Cl11 -0.02753 0.12099 -0.07610
Cl12 -0.00216 -0.00439 -0.00570
Cl13 -0.00086 -0.00034 -0.00028
Cl14 0.00115 -0.00072 -0.00078
Cl15 0.00270 -0.00013 0.00128
Cl16 -0.00147 0.00008 -0.00120
Cl17 0.00179 -0.00360 0.00245
Cl18 0.00016 -0.00155 0.00002
Cl19 0.00059 0.00073 -0.00010
Cl20 0.00260 0.00147 -0.00095
Cl21 -0.00048 -0.00049 0.00172
Cl22 -0.00045 0.00020 0.00050
Cl23 0.00021 0.00054 0.00132
Cl24 -0.00004 -0.00086 0.00000
K1 -0.00026 -0.00007 -0.00023
Zn1 0.00020 0.00321 0.00160
Zn2 -0.00172 0.00033 0.00072
Zn3 -0.00038 -0.00012 -0.00192
Zn4 -0.00224 0.00137 -0.00230
Zn5 0.00260 -0.00150 0.00281
Zn6 -0.00075 -0.00057 -0.00117
Cs1 -0.00017 0.00026 -0.00059
Cs2 0.00108 0.00143 -0.00168
Cs3 0.00049 0.00078 0.00052
Cs4 0.00061 0.00031 0.00031
Cs5 0.00018 -0.00015 -0.00028
Cs6 -0.00104 -0.00245 -0.00558
Au1 -0.00138 -0.00063 -0.00022
Au2 -0.00029 0.00094 0.00069
Au3 0.02340 -0.10477 0.07124
Au4 -0.00093 -0.00069 0.00201
Tl1 0.00293 0.00033 0.00111

Cl11 moved by 0.00335 0.00216 0.01446; energy -145739.363069
Cl1 0.00096 -0.00043 0.00260
Cl2 0.00018 0.00089 0.00179
Cl3 0.00076 -0.00033 -0.00039
Cl4 0.00042 -0.00085 0.00015
Cl5 -0.00169 0.00003 -0.00206
Cl6 -0.00020 -0.00079 0.00014
Cl7 0.00006 -0.00947 -0.00076
Cl8 -0.00103 0.00036 -0.00103
Cl9 0.00064 0.00061 0.00016
Cl10 -0.00138 -0.00029 0.00191
Cl11 -0.02271 0.06233 -0.07980
Cl12 0.00162 0.00518 -0.00143
Cl13 -0.00172 -0.00054 -0.00008
Cl14 0.00137 -0.00087 -0.00027
Cl15 0.00413 -0.00034 0.00192
Cl16 -0.00184 -0.00007 -0.00133
Cl17 0.00142 -0.00336 0.00211
Cl18 0.00028 -0.00125 -0.00038
Cl19 0.00049 0.00046 -0.00003
Cl20 0.00277 0.00181 -0.00111
Cl21 -0.00045 -0.00038 0.00178
Cl22 -0.00010 0.00045 0.00123
Cl23 0.00024 0.00062 0.00159
Cl24 -0.00030 -0.00131 0.00118
K1 -0.00041 0.00037 -0.00064
Zn1 0.00173 0.00000 0.00252
Zn2 -0.00136 0.00096 0.00032
Zn3 -0.00022 0.00043 -0.00292
Zn4 -0.00184 0.00091 -0.00224
Zn5 0.00124 -0.00175 -0.00003
Zn6 -0.00088 -0.00081 -0.00163
Cs1 -0.00018 0.00010 -0.00108
Cs2 -0.00379 0.00256 0.00198
Cs3 0.00031 0.00025 0.00047
Cs4 0.00093 0.00078 0.00078
Cs5 0.00033 -0.00020 -0.00077
Cs6 0.00194 0.00539 0.00736
Au1 -0.00123 -0.00062 -0.00033
Au2 -0.00056 0.00058 0.00082
Au3 0.01887 -0.06164 0.06259
Au4 -0.00106 -0.00068 0.00218
Tl1 0.00225 0.00089 0.00270

Cl11 moved by -0.00335 -0.00216 -0.01446; energy -145739.363107
Cl1 0.00110 -0.00038 0.00184
Cl2 0.00034 0.00027 0.00073
Cl3 0.00089 -0.00017 -0.00164
Cl4 0.00075 -0.00094 -0.00096
Cl5 -0.00089 0.00034 -0.00144
Cl6 0.00047 -0.00044 0.00165
Cl7 0.00096 0.00678 0.00218
Cl8 -0.00033 0.00061 -0.00063
Cl9 -0.00119 -0.00003 -0.00047
Cl10 -0.00116 -0.00178 -0.00088
Cl11 0.02348 -0.06452 0.07742
Cl12 -0.00141 -0.00215 -0.00298
Cl13 0.00049 -0.00060 -0.00027
Cl14 0.00116 -0.00078 -0.00137
Cl15 -0.00053 -0.00055 0.00243
Cl16 -0.00205 0.00041 -0.00043
Cl17 -0.00108 -0.00016 -0.00090
Cl18 0.00024 -0.00150 0.00044
Cl19 0.00042 0.00074 -0.00040
Cl20 0.00222 0.00164 -0.00083
Cl21 -0.00036 -0.00013 0.00052
Cl22 -0.00080 0.00034 0.00010
Cl23 0.00013 0.00042 0.00068
Cl24 0.00000 -0.00071 -0.00086
K1 0.00010 0.00023 0.00104
Zn1 -0.00137 -0.00087 -0.00118
Zn2 -0.00244 0.00031 0.00078
Zn3 -0.00021 -0.00016 -0.00068
Zn4 -0.00107 0.00004 -0.00117
Zn5 0.00276 0.00021 0.00202
Zn6 -0.00089 -0.00076 0.00023
Cs1 -0.00022 0.00013 0.00023
Cs2 0.00381 0.00129 -0.00408
Cs3 0.00080 0.00014 0.00022
Cs4 0.00015 -0.00025 0.00006
Cs5 -0.00001 0.00007 0.00047
Cs6 -0.00145 -0.00348 -0.00795
Au1 -0.00058 -0.00011 -0.00107
Au2 -0.00036 0.00037 0.00044
Au3 -0.01957 0.06566 -0.06399
Au4 -0.00053 -0.00062 0.00165
Tl1 -0.00180 0.00108 -0.00097

Cl12 moved by 0.01500 -0.00002 0.00002; energy -145739.363185
Cl1 0.00102 -0.00051 0.00199
Cl2 0.00020 0.00074 0.00138
Cl3 0.00086 -0.00023 -0.00076
Cl4 0.00134 -0.00078 -0.00057
Cl5 -0.00075 0.00021 -0.00179
Cl6 0.00400 -0.00455 0.00531
Cl7 -0.00033 -0.00499 -0.00061
Cl8 0.01249 -0.00342 -0.00721
Cl9 0.00301 -0.00671 0.00243
Cl10 -0.00035 0.00099 -0.00180
Cl11 0.00037 0.00266 -0.00025
Cl12 -0.05926 0.04188 0.00343
Cl13 -0.00056 -0.00059 -0.00034
Cl14 0.00128 -0.00082 -0.00090
Cl15 0.00198 -0.00049 0.00213
Cl16 -0.00173 0.00041 -0.00129
Cl17 0.00011 -0.00165 0.00067
Cl18 0.00376 -0.00044 -0.00110
Cl19 0.00053 0.00064 -0.00028
Cl20 0.00259 0.00173 -0.00077
Cl21 -0.00059 -0.00019 0.00134
Cl22 -0.00033 0.00122 0.00483
Cl23 0.00034 0.00061 0.00132
Cl24 -0.00008 -0.00117 0.00041
K1 0.00053 0.00060 0.00013
Zn1 0.03205 -0.03124 -0.00308
Zn2 -0.00207 0.00065 0.00064
Zn3 -0.00132 0.00061 -0.00239
Zn4 -0.00150 0.00032 -0.00201
Zn5 0.00475 -0.00001 -0.00277
Zn6 -0.00079 -0.00095 -0.00097
Cs1 0.00011 0.00000 0.00040
Cs2 -0.00129 0.00119 -0.00113
Cs3 0.00273 0.00185 0.00189
Cs4 0.00064 -0.00006 -0.00019
Cs5 -0.00008 -0.00002 -0.00010
Cs6 0.00028 0.00102 -0.00082
Au1 -0.00100 0.00004 -0.00069
Au2 -0.00171 -0.00071 0.00018
Au3 -0.00026 0.00091 -0.00016
Au4 -0.00101 -0.00052 0.00191
Tl1 0.00004 0.00178 0.00160

Cl12 moved by -0.01500 0.00002 -0.00002; energy -145739.363187
Cl1 0.00104 -0.00030 0.00244
Cl2 0.00032 0.00042 0.00113
Cl3 0.00079 -0.00027 -0.00128
Cl4 -0.00017 -0.00100 -0.00026
Cl5 -0.00182 0.00015 -0.00171
Cl6 -0.00371 0.00327 -0.00347
Cl7 0.00139 0.00213 0.00206
Cl8 -0.01359 0.00431 0.00539
Cl9 -0.00354 0.00735 -0.00277
Cl10 -0.00220 -0.00307 0.00287
Cl11 0.00016 -0.00179 -0.00267
Cl12 0.05832 -0.03619 -0.00785
Cl13 -0.00065 -0.00054 -0.00001
Cl14 0.00125 -0.00083 -0.00075
Cl15 0.00157 -0.00040 0.00223
Cl16 -0.00217 -0.00007 -0.00045
Cl17 0.00018 -0.00181 0.00049
Cl18 -0.00335 -0.00233 0.00123
Cl19 0.00037 0.00057 -0.00014
Cl20 0.00239 0.00172 -0.00117
Cl21 -0.00023 -0.00031 0.00095
Cl22 -0.00053 -0.00043 -0.00346
Cl23 0.00004 0.00043 0.00095
Cl24 -0.00021 -0.00084 -0.00011
K1 -0.00083 0.00001 0.00028
Zn1 -0.03043 0.02818 0.00429
Zn2 -0.00173 0.00063 0.00045
Zn3 0.00088 -0.00033 -0.00121
Zn4 -0.00140 0.00062 -0.00140
Zn5 -0.00082 -0.00173 0.00503
Zn6 -0.00098 -0.00062 -0.00041
Cs1 -0.00051 0.00022 -0.00124
Cs2 0.00125 0.00266 -0.00096
Cs3 -0.00182 -0.00160 -0.00128
Cs4 0.00045 0.00058 0.00098
Cs5 0.00040 -0.00010 -0.00019
Cs6 0.00011 0.00061 -0.00023
Au1 -0.00080 -0.00076 -0.00069
Au2 0.00080 0.00168 0.00108
Au3 -0.00004 0.00042 -0.00015
Au4 -0.00057 -0.00078 0.00191
Tl1 0.00041 0.00018 0.00008

Cl12 moved by 0.00009 0.01500 0.00002; energy -145739.363031
Cl1 0.00104 0.00002 0.00259
Cl2 0.00029 0.00049 0.00094
Cl3 0.00077 -0.00009 -0.00106
Cl4 0.00022 -0.00131 -0.00041
Cl5 -0.00151 0.00062 -0.00163
Cl6 -0.00550 0.00297 -0.00394
Cl7 0.00055 0.01350 0.00554
Cl8 -0.00666 0.00117 0.00168
Cl9 -0.00709 0.01047 -0.00446
Cl10 0.00186 0.00224 -0.00462
Cl11 0.00267 0.00637 0.00099
Cl12 0.03756 -0.08103 0.02066
Cl13 -0.00058 -0.00060 -0.00009
Cl14 0.00134 -0.00093 -0.00117
Cl15 0.00166 -0.00043 0.00220
Cl16 -0.00082 0.00166 -0.00179
Cl17 0.00015 -0.00198 0.00027
Cl18 -0.00077 -0.00235 0.00038
Cl19 0.00041 0.00041 -0.00031
Cl20 0.00256 0.00156 -0.00136
Cl21 -0.00027 -0.00034 0.00079
Cl22 -0.00094 -0.00126 -0.00099
Cl23 0.00006 0.00021 0.00074
Cl24 -0.00027 -0.00097 -0.00028
K1 -0.00048 -0.00124 0.00027
Zn1 -0.02803 0.02888 0.00260
Zn2 -0.00194 0.00088 0.00077
Zn3 0.00049 0.00020 -0.00087
Zn4 -0.00142 0.00080 -0.00109
Zn5 0.00265 0.01538 -0.01880
Zn6 -0.00093 -0.00044 -0.00034
Cs1 -0.00048 0.00078 -0.00062
Cs2 -0.00017 0.00222 -0.00164
Cs3 0.00324 0.00240 0.00105
Cs4 0.00022 0.00055 0.00090
Cs5 0.00015 -0.00032 0.00023
Cs6 0.00012 0.00043 -0.00023
Au1 -0.00089 -0.00061 -0.00092
Au2 0.00068 0.00152 0.00069
Au3 0.00063 -0.00083 0.00171
Au4 -0.00112 -0.00042 0.00210
Tl1 0.00053 -0.00057 -0.00048

Cl12 moved by -0.00009 -0.01500 -0.00002; energy -145739.362978
Cl1 0.00102 -0.00082 0.00184
Cl2 0.00023 0.00067 0.00158
Cl3 0.00088 -0.00040 -0.00099
Cl4 0.00095 -0.00048 -0.00041
Cl5 -0.00106 -0.00024 -0.00187
Cl6 0.00587 -0.00423 0.00582
Cl7 0.00051 -0.01680 -0.00426
Cl8 0.00526 -0.00019 -0.00331
Cl9 0.00640 -0.00974 0.00405
Cl10 -0.00436 -0.00431 0.00561
Cl11 -0.00203 -0.00537 -0.00380
Cl12 -0.03957 0.08554 -0.02349
Cl13 -0.00062 -0.00054 -0.00026
Cl14 0.00119 -0.00072 -0.00048
Cl15 0.00189 -0.00046 0.00217
Cl16 -0.00311 -0.00135 0.00007
Cl17 0.00014 -0.00148 0.00089
Cl18 0.00131 -0.00040 -0.00032
Cl19 0.00050 0.00080 -0.00012
Cl20 0.00242 0.00190 -0.00057
Cl21 -0.00055 -0.00016 0.00150
Cl22 0.00007 0.00206 0.00240
Cl23 0.00031 0.00083 0.00153
Cl24 -0.00002 -0.00104 0.00058
K1 0.00018 0.00184 0.00016
Zn1 0.03073 -0.03151 -0.00138
Zn2 -0.00186 0.00040 0.00031
Zn3 -0.00094 0.00008 -0.00273
Zn4 -0.00149 0.00014 -0.00232
Zn5 0.00127 -0.01641 0.01944
Zn6 -0.00084 -0.00113 -0.00105
Cs1 0.00008 -0.00055 -0.00023
Cs2 0.00013 0.00165 -0.00045
Cs3 -0.00221 -0.00205 -0.00038
Cs4 0.00087 -0.00003 -0.00012
Cs5 0.00017 0.00020 -0.00052
Cs6 0.00027 0.00120 -0.00082
Au1 -0.00092 -0.00012 -0.00047
Au2 -0.00160 -0.00058 0.00057
Au3 -0.00094 0.00216 -0.00205
Au4 -0.00046 -0.00088 0.00172
Tl1 -0.00006 0.00254 0.00215

Cl12 moved by 0.00335 0.00216 0.01446; energy -145739.363057
Cl1 0.00084 -0.00060 0.00208
Cl2 0.00044 0.00054 0.00229
Cl3 0.00093 -0.00017 -0.00054
Cl4 0.00123 -0.00103 -0.00036
Cl5 -0.00121 0.00020 -0.00238
Cl6 0.00505 -0.00489 0.00541
Cl7 -0.00014 0.00249 -0.00029
Cl8 -0.00266 0.00055 -0.00242
Cl9 0.00271 -0.00527 0.00082
Cl10 -0.00321 -0.00445 0.00349
Cl11 0.00169 0.00512 -0.00081
Cl12 -0.00164 0.01849 -0.07909
Cl13 -0.00078 -0.00036 0.00009
Cl14 0.00112 -0.00071 -0.00010
Cl15 0.00187 -0.00042 0.00234
Cl16 -0.00282 -0.00100 -0.00037
Cl17 0.00046 -0.00170 0.00122
Cl18 -0.00054 -0.00141 -0.00012
Cl19 0.00025 0.00076 0.00022
Cl20 0.00235 0.00192 -0.00043
Cl21 -0.00070 -0.00009 0.00219
Cl22 0.00513 0.00197 0.01574
Cl23 0.00086 0.00130 0.00257
Cl24 0.00002 -0.00173 0.00101
K1 -0.00008 0.00101 -0.00013
Zn1 -0.00567 0.00532 0.00611
Zn2 -0.00163 0.00029 -0.00020
Zn3 -0.00322 0.00187 -0.00410
Zn4 -0.00137 0.00050 -0.00314
Zn5 0.00028 -0.02219 0.03719
Zn6 -0.00099 -0.00155 -0.00203
Cs1 0.00032 -0.00030 -0.00100
Cs2 -0.00040 0.00159 0.00024
Cs3 0.00318 0.00181 0.00325
Cs4 -0.00044 0.00020 0.00794
Cs5 0.00011 0.00014 -0.00082
Cs6 0.00022 0.00100 -0.00132
Au1 -0.00074 -0.00032 -0.00031
Au2 -0.00134 0.00023 0.00072
Au3 0.00051 0.00053 0.00145
Au4 -0.00045 -0.00081 0.00162
Tl1 0.00045 0.00118 0.00195

Cl12 moved by -0.00335 -0.00216 -0.01446; energy -145739.363106
Cl1 0.00122 -0.00020 0.00236
Cl2 0.00008 0.00060 0.00024
Cl3 0.00072 -0.00032 -0.00149
Cl4 -0.00006 -0.00075 -0.00045
Cl5 -0.00137 0.00017 -0.00112
Cl6 -0.00474 0.00362 -0.00359
Cl7 0.00120 -0.00536 0.00176
Cl8 0.00123 0.00045 0.00080
Cl9 -0.00324 0.00587 -0.00115
Cl10 0.00066 0.00240 -0.00245
Cl11 -0.00112 -0.00416 -0.00212
Cl12 0.00231 -0.01759 0.07642
Cl13 -0.00043 -0.00077 -0.00044
Cl14 0.00141 -0.00094 -0.00155
Cl15 0.00168 -0.00046 0.00202
Cl16 -0.00108 0.00134 -0.00139
Cl17 -0.00016 -0.00177 -0.00006
Cl18 0.00105 -0.00135 0.00018
Cl19 0.00065 0.00045 -0.00065
Cl20 0.00263 0.00152 -0.00151
Cl21 -0.00011 -0.00042 0.00010
Cl22 -0.00615 -0.00124 -0.01484
Cl23 -0.00049 -0.00027 -0.00030
Cl24 -0.00032 -0.00027 -0.00071
K1 -0.00022 -0.00040 0.00053
Zn1 0.00584 -0.00595 -0.00462
Zn2 -0.00217 0.00098 0.00129
Zn3 0.00282 -0.00164 0.00049
Zn4 -0.00153 0.00046 -0.00026
Zn5 0.00378 0.02260 -0.03720
Zn6 -0.00078 0.00000 0.00063
Cs1 -0.00073 0.00052 0.00014
Cs2 0.00035 0.00228 -0.00232
Cs3 -0.00217 -0.00149 -0.00257
Cs4 0.00143 0.00033 -0.00664
Cs5 0.00022 -0.00026 0.00052
Cs6 0.00017 0.00063 0.00027
Au1 -0.00106 -0.00041 -0.00109
Au2 0.00043 0.00072 0.00054
Au3 -0.00080 0.00080 -0.00175
Au4 -0.00113 -0.00049 0.00220
Tl1 0.00001 0.00078 -0.00025

Cl13 moved by 0.01500 -0.00002 0.00002; energy -145739.362837
Cl1 0.00098 -0.00025 0.00221
Cl2 0.00046 0.00097 0.00187
Cl3 0.00088 -0.00052 -0.00054
Cl4 0.00020 -0.00083 -0.00008
Cl5 -0.00138 0.00012 -0.00153
Cl6 0.00038 -0.00052 0.00082
Cl7 0.00053 -0.00136 0.00066
Cl8 -0.00056 0.00053 -0.00099
Cl9 -0.00024 0.00031 -0.00006
Cl10 -0.00103 -0.00104 0.00018
Cl11 0.00120 0.00068 -0.00288
Cl12 0.00016 0.00158 -0.00241
Cl13 -0.10383 -0.02244 0.00474
Cl14 0.01054 -0.00174 -0.00742
Cl15 0.01570 -0.00156 0.01244
Cl16 -0.00273 0.00024 -0.00106
Cl17 0.00141 -0.00198 0.00095
Cl18 0.00007 -0.00122 0.00027
Cl19 0.00573 0.00888 -0.00212
Cl20 0.00299 0.00244 -0.00076
Cl21 0.00081 -0.00007 0.00080
Cl22 -0.00014 0.00036 0.00086
Cl23 0.00119 -0.00133 0.00302
Cl24 0.00072 -0.00090 0.00083
K1 -0.00050 0.00038 0.00035
Zn1 -0.00011 -0.00046 0.00085
Zn2 0.06365 0.01661 -0.00858
Zn3 -0.00057 -0.00010 -0.00321
Zn4 -0.00473 -0.00033 -0.00204
Zn5 0.00176 -0.00095 0.00122
Zn6 -0.00212 -0.00005 -0.00139
Cs1 0.00014 -0.00037 0.00062
Cs2 -0.00019 0.00171 -0.00172
Cs3 0.00071 0.00016 0.00023
Cs4 0.00167 0.00036 0.00041
Cs5 0.00207 -0.00039 -0.00121
Cs6 0.00172 0.00258 -0.00061
Au1 -0.00104 -0.00038 -0.00073
Au2 -0.00076 0.00038 0.00052
Au3 -0.00019 0.00019 0.00029
Au4 -0.00002 -0.00068 0.00163
Tl1 0.00447 0.00102 0.00356

Cl13 moved by -0.01500 0.00002 -0.00002; energy -145739.362825
Cl1 0.00108 -0.00055 0.00222
Cl2 0.00006 0.00019 0.00065
Cl3 0.00077 0.00003 -0.00149
Cl4 0.00096 -0.00096 -0.00074
Cl5 -0.00118 0.00025 -0.00197
Cl6 -0.00011 -0.00070 0.00098
Cl7 0.00053 -0.00155 0.00077
Cl8 -0.00080 0.00044 -0.00067
Cl9 -0.00031 0.00028 -0.00023
Cl10 -0.00151 -0.00103 0.00086
Cl11 -0.00065 0.00018 -0.00008
Cl12 0.00008 0.00154 -0.00202
Cl13 0.10862 0.02323 -0.00589
Cl14 -0.00817 0.00010 0.00591
Cl15 -0.01244 0.00066 -0.00830
Cl16 -0.00117 0.00010 -0.00069
Cl17 -0.00110 -0.00150 0.00021
Cl18 0.00046 -0.00153 -0.00020
Cl19 -0.00485 -0.00775 0.00172
Cl20 0.00200 0.00102 -0.00117
Cl21 -0.00162 -0.00043 0.00149
Cl22 -0.00076 0.00042 0.00047
Cl23 -0.00082 0.00235 -0.00073
Cl24 -0.00101 -0.00111 -0.00051
K1 0.00020 0.00022 0.00006
Zn1 0.00047 -0.00041 0.00050
Zn2 -0.07337 -0.01726 0.01055
Zn3 0.00015 0.00038 -0.00040
Zn4 0.00181 0.00127 -0.00137
Zn5 0.00224 -0.00059 0.00078
Zn6 0.00035 -0.00151 0.00000
Cs1 -0.00054 0.00060 -0.00146
Cs2 0.00014 0.00215 -0.00037
Cs3 0.00041 0.00022 0.00046
Cs4 -0.00058 0.00017 0.00043
Cs5 -0.00173 0.00027 0.00092
Cs6 -0.00102 -0.00084 -0.00046
Au1 -0.00077 -0.00034 -0.00066
Au2 -0.00016 0.00057 0.00074
Au3 -0.00011 0.00113 -0.00061
Au4 -0.00157 -0.00061 0.00219
Tl1 -0.00397 0.00095 -0.00190

Cl13 moved by 0.00009 0.01500 0.00002; energy -145739.363442
Cl1 0.00082 -0.00010 0.00238
Cl2 0.00042 0.00157 0.00136
Cl3 0.00105 0.00020 -0.00123
Cl4 0.00065 -0.00123 -0.00045
Cl5 -0.00135 0.00021 -0.00170
Cl6 -0.00001 -0.00043 0.00094
Cl7 0.00058 -0.00142 0.00073
Cl8 -0.00070 0.00052 -0.00086
Cl9 -0.00007 0.00003 -0.00059
Cl10 -0.00126 -0.00114 0.00054
Cl11 0.00035 0.00020 -0.00142
Cl12 0.00009 0.00153 -0.00199
Cl13 -0.02408 -0.02394 0.00228
Cl14 0.00110 -0.00226 -0.00015
Cl15 0.00357 -0.00266 0.00289
Cl16 -0.00174 0.00099 -0.00208
Cl17 0.00049 -0.00179 0.00076
Cl18 0.00065 -0.00092 0.00012
Cl19 0.00728 0.00905 -0.00248
Cl20 0.00244 0.00307 -0.00058
Cl21 0.00015 0.00018 0.00081
Cl22 -0.00048 0.00020 0.00053
Cl23 -0.00128 0.00213 -0.00105
Cl24 0.00006 -0.00133 0.00044
K1 -0.00018 0.00015 0.00025
Zn1 0.00016 -0.00064 0.00060
Zn2 0.01540 0.00967 -0.00113
Zn3 -0.00007 0.00134 -0.00139
Zn4 -0.00434 -0.00144 -0.00217
Zn5 0.00186 -0.00035 0.00091
Zn6 -0.00115 -0.00205 -0.00092
Cs1 -0.00027 0.00029 0.00026
Cs2 0.00004 0.00199 -0.00117
Cs3 0.00060 0.00009 0.00044
Cs4 -0.00005 0.00413 0.00150
Cs5 0.00013 0.00074 0.00057
Cs6 0.00091 0.00156 -0.00035
Au1 -0.00096 -0.00037 -0.00072
Au2 -0.00052 0.00008 0.00075
Au3 -0.00027 0.00074 -0.00015
Au4 -0.00071 -0.00089 0.00209
Tl1 0.00070 0.00230 0.00142

Cl13 moved by -0.00009 -0.01500 -0.00002; energy -145739.363458
Cl1 0.00124 -0.00070 0.00206
Cl2 0.00010 -0.00041 0.00117
Cl3 0.00060 -0.00069 -0.00081
Cl4 0.00052 -0.00056 -0.00037
Cl5 -0.00122 0.00015 -0.00180
Cl6 0.00028 -0.00079 0.00086
Cl7 0.00048 -0.00149 0.00070
Cl8 -0.00066 0.00045 -0.00080
Cl9 -0.00048 0.00056 0.00029
Cl10 -0.00128 -0.00093 0.00050
Cl11 0.00019 0.00065 -0.00150
Cl12 0.00015 0.00159 -0.00244
Cl13 0.02286 0.02295 -0.00272
Cl14 0.00150 0.00060 -0.00155
Cl15 0.00007 0.00177 0.00153
Cl16 -0.00215 -0.00063 0.00029
Cl17 -0.00020 -0.00167 0.00040
Cl18 -0.00013 -0.00182 -0.00005
Cl19 -0.00648 -0.00797 0.00209
Cl20 0.00253 0.00038 -0.00135
Cl21 -0.00097 -0.00068 0.00148
Cl22 -0.00042 0.00059 0.00079
Cl23 0.00169 -0.00111 0.00336
Cl24 -0.00035 -0.00068 -0.00013
K1 -0.00012 0.00046 0.00016
Zn1 0.00020 -0.00023 0.00076
Zn2 -0.01938 -0.00814 0.00222
Zn3 -0.00036 -0.00108 -0.00220
Zn4 0.00145 0.00237 -0.00123
Zn5 0.00214 -0.00120 0.00109
Zn6 -0.00062 0.00047 -0.00048
Cs1 -0.00013 -0.00007 -0.00110
Cs2 -0.00009 0.00187 -0.00092
Cs3 0.00052 0.00029 0.00026
Cs4 0.00121 -0.00392 -0.00079
Cs5 0.00019 -0.00081 -0.00079
Cs6 -0.00052 0.00007 -0.00070
Au1 -0.00085 -0.00036 -0.00068
Au2 -0.00039 0.00086 0.00052
Au3 -0.00003 0.00059 -0.00017
Au4 -0.00087 -0.00040 0.00174
Tl1 -0.00021 -0.00032 0.00029

Cl13 moved by 0.00335 0.00216 0.01446; energy -145739.363431
Cl1 0.00082 -0.00006 0.00347
Cl2 0.00050 0.00091 0.00082
Cl3 0.00102 -0.00043 -0.00002
Cl4 0.00055 -0.00103 0.00076
Cl5 0.00005 -0.00057 -0.00066
Cl6 0.00005 -0.00064 0.00074
Cl7 0.00042 -0.00179 0.00096
Cl8 -0.00081 0.00040 -0.00045
Cl9 -0.00145 0.00195 0.00286
Cl10 -0.00163 -0.00097 0.00122
Cl11 -0.00017 0.00055 -0.00152
Cl12 -0.00003 0.00164 -0.00193
Cl13 -0.02255 -0.00674 -0.02040
Cl14 -0.00335 -0.00032 0.00073
Cl15 0.01043 -0.00152 0.00544
Cl16 -0.00205 -0.00109 -0.00159
Cl17 0.00010 -0.00169 -0.00004
Cl18 0.00064 -0.00100 -0.00011
Cl19 0.00042 0.00073 -0.00161
Cl20 0.00275 0.00168 -0.00144
Cl21 0.00022 -0.00035 0.00092
Cl22 -0.00004 0.00065 0.00175
Cl23 0.00206 -0.00261 0.00334
Cl24 0.00034 -0.00097 0.00109
K1 -0.00021 0.00028 -0.00072
Zn1 0.00058 -0.00022 0.00059
Zn2 0.01232 0.00573 0.00377
Zn3 -0.00099 0.00039 -0.00420
Zn4 -0.00137 0.00051 -0.00099
Zn5 0.00297 -0.00188 -0.00013
Zn6 -0.00171 0.00064 -0.00108
Cs1 0.00016 0.00070 -0.00134
Cs2 -0.00050 0.00134 -0.00200
Cs3 0.00050 0.00047 -0.00040
Cs4 0.00036 0.00245 0.00247
Cs5 0.00005 0.00023 0.00090
Cs6 0.00006 0.00132 0.00101
Au1 -0.00118 -0.00045 -0.00176
Au2 -0.00073 0.00041 0.00081
Au3 -0.00004 0.00089 -0.00046
Au4 -0.00114 -0.00072 0.00252
Tl1 0.00260 0.00117 0.00667

Cl13 moved by -0.00335 -0.00216 -0.01446; energy -145739.363442
Cl1 0.00123 -0.00073 0.00096
Cl2 0.00003 0.00024 0.00169
Cl3 0.00064 -0.00006 -0.00202
Cl4 0.00062 -0.00077 -0.00158
Cl5 -0.00264 0.00095 -0.00285
Cl6 0.00022 -0.00058 0.00107
Cl7 0.00064 -0.00112 0.00047
Cl8 -0.00055 0.00057 -0.00121
Cl9 0.00093 -0.00141 -0.00321
Cl10 -0.00090 -0.00111 -0.00018
Cl11 0.00072 0.00030 -0.00138
Cl12 0.00027 0.00147 -0.00249
Cl13 0.02121 0.00536 0.02034
Cl14 0.00592 -0.00135 -0.00244
Cl15 -0.00694 0.00064 -0.00106
Cl16 -0.00184 0.00146 -0.00014
Cl17 0.00020 -0.00178 0.00120
Cl18 -0.00012 -0.00175 0.00018
Cl19 0.00056 0.00056 0.00116
Cl20 0.00223 0.00178 -0.00049
Cl21 -0.00102 -0.00015 0.00135
Cl22 -0.00086 0.00013 -0.00043
Cl23 -0.00165 0.00357 -0.00104
Cl24 -0.00062 -0.00103 -0.00079
K1 -0.00009 0.00032 0.00114
Zn1 -0.00022 -0.00066 0.00075
Zn2 -0.01592 -0.00438 -0.00252
Zn3 0.00056 -0.00012 0.00061
Zn4 -0.00157 0.00042 -0.00241
Zn5 0.00100 0.00036 0.00212
Zn6 -0.00008 -0.00219 -0.00030
Cs1 -0.00056 -0.00047 0.00051
Cs2 0.00046 0.00253 -0.00010
Cs3 0.00061 -0.00009 0.00109
Cs4 0.00075 -0.00199 -0.00164
Cs5 0.00026 -0.00023 -0.00102
Cs6 0.00031 0.00032 -0.00207
Au1 -0.00063 -0.00027 0.00037
Au2 -0.00018 0.00054 0.00044
Au3 -0.00027 0.00044 0.00014
Au4 -0.00044 -0.00057 0.00130
Tl1 -0.00226 0.00087 -0.00555

Cl14 moved by 0.01500 -0.00002 0.00002; energy -145739.363307
Cl1 0.00079 -0.00048 0.00234
Cl2 0.00079 0.00060 0.00110
Cl3 0.00123 -0.00005 -0.00090
Cl4 0.00111 -0.00096 -0.00044
Cl5 -0.00137 0.00024 -0.00179
Cl6 0.00014 -0.00062 0.00103
Cl7 0.00051 -0.00144 0.00070
Cl8 -0.00071 0.00053 -0.00072
Cl9 -0.00004 0.00013 -0.00052
Cl10 -0.00131 -0.00102 -0.00008
Cl11 0.00043 0.00054 -0.00141
Cl12 0.00013 0.00163 -0.00237
Cl13 0.00882 -0.00081 -0.00717
Cl14 -0.04398 0.02207 0.03949
Cl15 0.00069 -0.00111 0.00265
Cl16 -0.00197 0.00030 -0.00092
Cl17 0.00015 -0.00094 0.00106
Cl18 0.00011 -0.00141 -0.00003
Cl19 -0.00065 -0.00449 -0.00150
Cl20 0.00195 0.00092 -0.00069
Cl21 -0.00034 -0.00019 0.00116
Cl22 -0.00036 0.00047 0.00040
Cl23 0.00055 0.00068 0.00133
Cl24 0.00423 -0.00154 -0.00152
K1 -0.00034 0.00090 0.00089
Zn1 0.00022 -0.00046 0.00057
Zn2 0.02270 -0.01650 -0.03707
Zn3 -0.00179 -0.00096 -0.00120
Zn4 0.00031 0.00039 -0.00173
Zn5 0.00176 -0.00073 0.00152
Zn6 -0.00145 -0.00088 -0.00061
Cs1 0.00105 -0.00295 0.00179
Cs2 0.00010 0.00197 -0.00101
Cs3 0.00049 0.00013 0.00040
Cs4 0.00003 0.00072 0.00065
Cs5 0.00687 0.00406 0.00145
Cs6 0.00052 0.00053 -0.00032
Au1 -0.00096 -0.00038 -0.00071
Au2 -0.00029 0.00044 0.00055
Au3 -0.00014 0.00068 -0.00014
Au4 -0.00047 -0.00085 0.00177
Tl1 0.00051 0.00088 0.00203

Cl14 moved by -0.01500 0.00002 -0.00002; energy -145739.363269
Cl1 0.00128 -0.00032 0.00209
Cl2 -0.00027 0.00056 0.00141
Cl3 0.00042 -0.00043 -0.00114
Cl4 0.00005 -0.00083 -0.00037
Cl5 -0.00120 0.00013 -0.00171
Cl6 0.00013 -0.00059 0.00078
Cl7 0.00055 -0.00147 0.00073
Cl8 -0.00065 0.00044 -0.00094
Cl9 -0.00050 0.00045 0.00021
Cl10 -0.00122 -0.00105 0.00113
Cl11 0.00011 0.00032 -0.00152
Cl12 0.00011 0.00148 -0.00205
Cl13 -0.00989 -0.00032 0.00671
Cl14 0.04641 -0.02343 -0.03997
Cl15 0.00288 0.00021 0.00184
Cl16 -0.00193 0.00004 -0.00083
Cl17 0.00015 -0.00254 0.00010
Cl18 0.00041 -0.00134 0.00010
Cl19 0.00153 0.00573 0.00108
Cl20 0.00304 0.00252 -0.00125
Cl21 -0.00046 -0.00032 0.00112
Cl22 -0.00054 0.00032 0.00093
Cl23 -0.00018 0.00036 0.00094
Cl24 -0.00466 -0.00044 0.00188
K1 0.00004 -0.00031 -0.00049
Zn1 0.00015 -0.00041 0.00078
Zn2 -0.02654 0.01717 0.03689
Zn3 0.00138 0.00125 -0.00240
Zn4 -0.00324 0.00055 -0.00167
Zn5 0.00224 -0.00081 0.00047
Zn6 -0.00033 -0.00068 -0.00077
Cs1 -0.00149 0.00318 -0.00262
Cs2 -0.00015 0.00189 -0.00109
Cs3 0.00062 0.00025 0.00029
Cs4 0.00106 -0.00019 0.00019
Cs5 -0.00623 -0.00394 -0.00161
Cs6 -0.00027 0.00114 -0.00081
Au1 -0.00085 -0.00034 -0.00068
Au2 -0.00062 0.00051 0.00071
Au3 -0.00016 0.00065 -0.00018
Au4 -0.00111 -0.00045 0.00205
Tl1 -0.00003 0.00109 -0.00035

Cl14 moved by 0.00009 0.01500 0.00002; energy -145739.363304
Cl1 0.00103 0.00032 0.00252
Cl2 0.00045 0.00120 0.00108
Cl3 0.00107 0.00026 -0.00100
Cl4 0.00030 -0.00145 -0.00019
Cl5 -0.00120 0.00012 -0.00153
Cl6 0.00011 -0.00050 0.00081
Cl7 0.00056 -0.00141 0.00077
Cl8 -0.00064 0.00052 -0.00134
Cl9 -0.00038 0.00027 0.00007
Cl10 -0.00143 -0.00135 0.00119
Cl11 0.00023 0.00032 -0.00147
Cl12 0.00012 0.00145 -0.00208
Cl13 -0.00152 -0.00199 0.00077
Cl14 0.02341 -0.04229 -0.03287
Cl15 0.00105 -0.00188 0.00452
Cl16 -0.00185 0.00012 -0.00100
Cl17 0.00084 -0.00100 0.00119
Cl18 0.00040 -0.00117 0.00020
Cl19 -0.00209 0.01366 0.00318
Cl20 0.00241 0.00661 -0.00245
Cl21 0.00018 0.00032 0.00097
Cl22 -0.00033 0.00007 0.00074
Cl23 -0.00001 0.00035 0.00087
Cl24 -0.00123 -0.00195 0.00074
K1 0.00023 -0.00034 -0.00055
Zn1 -0.00003 -0.00057 0.00080
Zn2 -0.01853 0.01932 0.03135
Zn3 -0.00006 0.00154 -0.00198
Zn4 -0.00400 -0.00372 -0.00261
Zn5 0.00234 -0.00033 0.00080
Zn6 -0.00138 -0.00150 -0.00058
Cs1 -0.00284 0.00776 -0.00549
Cs2 -0.00009 0.00194 -0.00131
Cs3 0.00062 0.00013 0.00029
Cs4 0.00100 0.00004 0.00005
Cs5 0.00359 0.00234 0.00106
Cs6 0.00015 0.00175 -0.00011
Au1 -0.00100 -0.00035 -0.00087
Au2 -0.00051 0.00025 0.00065
Au3 -0.00017 0.00068 -0.00021
Au4 -0.00132 -0.00069 0.00249
Tl1 0.00055 0.00117 0.00051

Cl14 moved by -0.00009 -0.01500 -0.00002; energy -145739.363328
Cl1 0.00103 -0.00112 0.00191
Cl2 0.00008 -0.00005 0.00143
Cl3 0.00058 -0.00074 -0.00104
Cl4 0.00087 -0.00034 -0.00063
Cl5 -0.00137 0.00025 -0.00197
Cl6 0.00016 -0.00072 0.00100
Cl7 0.00050 -0.00151 0.00066
Cl8 -0.00072 0.00045 -0.00031
Cl9 -0.00017 0.00031 -0.00037
Cl10 -0.00111 -0.00072 -0.00014
Cl11 0.00031 0.00053 -0.00144
Cl12 0.00011 0.00167 -0.00234
Cl13 0.00023 0.00086 -0.00108
Cl14 -0.02162 0.04076 0.03177
Cl15 0.00251 0.00101 -0.00005
Cl16 -0.00204 0.00022 -0.00076
Cl17 -0.00055 -0.00246 -0.00004
Cl18 0.00012 -0.00158 -0.00013
Cl19 0.00310 -0.01267 -0.00369
Cl20 0.00256 -0.00303 0.00044
Cl21 -0.00100 -0.00082 0.00131
Cl22 -0.00058 0.00072 0.00058
Cl23 0.00038 0.00068 0.00140
Cl24 0.00093 -0.00008 -0.00044
K1 -0.00052 0.00094 0.00095
Zn1 0.00040 -0.00030 0.00055
Zn2 0.01520 -0.01786 -0.03114
Zn3 -0.00037 -0.00126 -0.00161
Zn4 0.00111 0.00464 -0.00080
Zn5 0.00167 -0.00121 0.00120
Zn6 -0.00039 -0.00007 -0.00081
Cs1 0.00256 -0.00780 0.00494
Cs2 0.00004 0.00191 -0.00079
Cs3 0.00049 0.00025 0.00041
Cs4 0.00008 0.00048 0.00078
Cs5 -0.00313 -0.00241 -0.00130
Cs6 0.00023 -0.00011 -0.00093
Au1 -0.00081 -0.00037 -0.00053
Au2 -0.00041 0.00070 0.00061
Au3 -0.00014 0.00065 -0.00012
Au4 -0.00028 -0.00060 0.00134
Tl1 -0.00008 0.00081 0.00115

Cl14 moved by 0.00335 0.00216 0.01446; energy -145739.363000
Cl1 0.00123 -0.00073 0.00324
Cl2 0.00054 0.00076 0.00024
Cl3 0.00114 0.00015 -0.00104
Cl4 0.00107 -0.00116 0.00011
Cl5 -0.00084 -0.00011 -0.00061
Cl6 0.00029 -0.00068 0.00142
Cl7 0.00054 -0.00164 0.00110
Cl8 -0.00075 0.00038 0.00022
Cl9 -0.00074 0.00073 0.00085
Cl10 -0.00203 -0.00113 0.00273
Cl11 0.00019 0.00040 -0.00086
Cl12 0.00005 0.00122 -0.00143
Cl13 -0.00510 -0.00013 0.00139
Cl14 0.03155 -0.03204 -0.08818
Cl15 0.00098 0.00010 0.01890
Cl16 -0.00207 -0.00010 -0.00071
Cl17 0.00063 -0.00086 0.00052
Cl18 0.00035 -0.00107 0.00047
Cl19 -0.00151 0.00814 -0.00007
Cl20 0.00293 0.00084 -0.00111
Cl21 -0.00009 -0.00011 -0.00003
Cl22 -0.00063 0.00030 0.00106
Cl23 0.00012 0.00008 0.00045
Cl24 -0.00152 -0.00126 0.00001
K1 0.00057 -0.00061 -0.00073
Zn1 0.00033 -0.00007 -0.00041
Zn2 -0.03205 0.02695 0.06011
Zn3 -0.00017 0.00121 -0.00135
Zn4 -0.00303 -0.00081 -0.00010
Zn5 0.00324 -0.00051 -0.00058
Zn6 -0.00112 -0.00086 0.00013
Cs1 0.00149 -0.00396 0.00387
Cs2 -0.00038 0.00151 -0.00280
Cs3 0.00055 0.00035 -0.00051
Cs4 0.00095 -0.00020 0.00033
Cs5 0.00306 0.00198 0.00194
Cs6 0.00136 0.00104 0.00255
Au1 -0.00148 -0.00040 -0.00175
Au2 -0.00063 0.00031 0.00047
Au3 -0.00034 0.00094 -0.00055
Au4 -0.00075 -0.00031 0.00189
Tl1 0.00208 0.00139 -0.00120

Cl14 moved by -0.00335 -0.00216 -0.01446; energy -145739.363004
Cl1 0.00083 -0.00008 0.00120
Cl2 -0.00001 0.00040 0.00227
Cl3 0.00052 -0.00064 -0.00101
Cl4 0.00011 -0.00063 -0.00093
Cl5 -0.00173 0.00049 -0.00288
Cl6 -0.00001 -0.00054 0.00039
Cl7 0.00052 -0.00127 0.00033
Cl8 -0.00061 0.00058 -0.00188
Cl9 0.00019 -0.00015 -0.00115
Cl10 -0.00053 -0.00094 -0.00163
Cl11 0.00035 0.00046 -0.00205
Cl12 0.00019 0.00189 -0.00298
Cl13 0.00384 -0.00103 -0.00171
Cl14 -0.03157 0.03235 0.08977
Cl15 0.00257 -0.00099 -0.01490
Cl16 -0.00183 0.00044 -0.00104
Cl17 -0.00034 -0.00261 0.00063
Cl18 0.00017 -0.00168 -0.00039
Cl19 0.00245 -0.00693 -0.00034
Cl20 0.00205 0.00261 -0.00082
Cl21 -0.00071 -0.00039 0.00230
Cl22 -0.00028 0.00049 0.00026
Cl23 0.00025 0.00095 0.00181
Cl24 0.00123 -0.00075 0.00027
K1 -0.00085 0.00120 0.00114
Zn1 0.00003 -0.00080 0.00174
Zn2 0.03082 -0.02753 -0.06200
Zn3 -0.00026 -0.00094 -0.00222
Zn4 0.00009 0.00174 -0.00330
Zn5 0.00078 -0.00102 0.00257
Zn6 -0.00066 -0.00070 -0.00151
Cs1 -0.00185 0.00403 -0.00461
Cs2 0.00033 0.00236 0.00070
Cs3 0.00056 0.00004 0.00119
Cs4 0.00014 0.00072 0.00050
Cs5 -0.00263 -0.00203 -0.00221
Cs6 -0.00111 0.00063 -0.00369
Au1 -0.00033 -0.00032 0.00035
Au2 -0.00028 0.00064 0.00079
Au3 0.00003 0.00039 0.00023
Au4 -0.00083 -0.00099 0.00193
Tl1 -0.00163 0.00057 0.00286

Cl15 moved by 0.01500 -0.00002 0.00002; energy -145739.363163
Cl1 0.00123 -0.00033 0.00236
Cl2 0.00060 0.00023 0.00098
Cl3 0.00085 -0.00025 -0.00118
Cl4 0.00046 -0.00089 -0.00038
Cl5 -0.00131 -0.00052 -0.00001
Cl6 0.00029 -0.00055 0.00134
Cl7 0.00080 -0.00116 0.00070
Cl8 -0.00047 0.00053 -0.00077
Cl9 0.00008 -0.00074 -0.00203
Cl10 -0.00089 -0.00108 0.00042
Cl11 0.00436 -0.00053 0.00013
Cl12 0.00032 0.00144 -0.00214
Cl13 0.01360 0.00110 0.00540
Cl14 0.00018 -0.00156 -0.00134
Cl15 -0.06372 0.01318 -0.03713
Cl16 -0.00203 0.00168 -0.00036
Cl17 0.00211 0.00243 -0.00124
Cl18 -0.00020 -0.00273 -0.00072
Cl19 -0.00025 -0.00115 0.00133
Cl20 0.00200 0.00151 -0.00083
Cl21 -0.00039 -0.00019 0.00071
Cl22 -0.00049 0.00027 0.00044
Cl23 0.00038 0.00027 0.00113
Cl24 0.00002 -0.00081 -0.00043
K1 -0.00025 0.00023 0.00058
Zn1 -0.00053 -0.00066 0.00021
Zn2 0.02400 -0.01283 0.04527
Zn3 -0.00027 -0.00009 -0.00158
Zn4 0.00043 0.00006 -0.00068
Zn5 0.00128 -0.00017 0.00125
Zn6 -0.00113 -0.00055 -0.00023
Cs1 -0.00012 0.00011 -0.00047
Cs2 0.00000 0.00163 -0.00185
Cs3 0.00087 0.00011 0.00041
Cs4 -0.00030 0.00084 0.00025
Cs5 0.00022 -0.00036 -0.00047
Cs6 0.00639 -0.00190 -0.00431
Au1 -0.00150 -0.00057 -0.00102
Au2 -0.00011 0.00021 0.00038
Au3 0.00042 0.00159 -0.00118
Au4 0.00001 0.00021 0.00193
Tl1 0.01306 0.00199 -0.00488

Cl15 moved by -0.01500 0.00002 -0.00002; energy -145739.363112
Cl1 0.00083 -0.00047 0.00206
Cl2 -0.00008 0.00093 0.00154
Cl3 0.00080 -0.00024 -0.00087
Cl4 0.00070 -0.00090 -0.00044
Cl5 -0.00124 0.00089 -0.00347
Cl6 -0.00001 -0.00067 0.00047
Cl7 0.00026 -0.00173 0.00073
Cl8 -0.00089 0.00043 -0.00090
Cl9 -0.00062 0.00129 0.00169
Cl10 -0.00164 -0.00099 0.00061
Cl11 -0.00387 0.00136 -0.00308
Cl12 -0.00008 0.00167 -0.00228
Cl13 -0.01456 -0.00222 -0.00561
Cl14 0.00237 -0.00013 -0.00044
Cl15 0.06678 -0.01388 0.04013
Cl16 -0.00187 -0.00132 -0.00138
Cl17 -0.00184 -0.00599 0.00244
Cl18 0.00071 -0.00001 0.00079
Cl19 0.00115 0.00241 -0.00177
Cl20 0.00299 0.00193 -0.00111
Cl21 -0.00041 -0.00031 0.00158
Cl22 -0.00041 0.00051 0.00088
Cl23 -0.00001 0.00076 0.00113
Cl24 -0.00031 -0.00120 0.00074
K1 -0.00006 0.00037 -0.00016
Zn1 0.00088 -0.00023 0.00114
Zn2 -0.02773 0.01368 -0.04262
Zn3 -0.00015 0.00036 -0.00201
Zn4 -0.00338 0.00088 -0.00273
Zn5 0.00271 -0.00135 0.00075
Zn6 -0.00065 -0.00102 -0.00116
Cs1 -0.00028 0.00011 -0.00036
Cs2 -0.00006 0.00224 -0.00024
Cs3 0.00025 0.00027 0.00028
Cs4 0.00140 -0.00031 0.00058
Cs5 0.00012 0.00024 0.00019
Cs6 -0.00642 0.00370 0.00349
Au1 -0.00031 -0.00015 -0.00037
Au2 -0.00082 0.00074 0.00087
Au3 -0.00073 -0.00027 0.00087
Au4 -0.00159 -0.00148 0.00190
Tl1 -0.01192 0.00010 0.00611

Cl15 moved by 0.00009 0.01500 0.00002; energy -145739.363463
Cl1 0.00082 -0.00042 0.00184
Cl2 0.00029 0.00091 0.00134
Cl3 0.00087 -0.00015 -0.00115
Cl4 0.00052 -0.00095 -0.00046
Cl5 -0.00199 0.00175 -0.00559
Cl6 0.00037 -0.00044 0.00089
Cl7 0.00055 -0.00138 0.00069
Cl8 -0.00063 0.00063 -0.00085
Cl9 -0.00021 0.00007 -0.00062
Cl10 -0.00117 -0.00110 0.00047
Cl11 0.00066 0.00011 -0.00138
Cl12 0.00008 0.00157 -0.00218
Cl13 -0.00166 -0.00277 -0.00068
Cl14 0.00059 -0.00228 0.00009
Cl15 0.01491 -0.02161 0.02457
Cl16 -0.00119 0.00017 -0.00158
Cl17 0.00340 0.00177 -0.00105
Cl18 -0.00079 0.00358 0.00218
Cl19 -0.00054 0.00631 -0.00410
Cl20 0.00174 0.00388 -0.00001
Cl21 -0.00029 0.00012 0.00101
Cl22 -0.00047 0.00032 0.00057
Cl23 0.00013 0.00045 0.00096
Cl24 -0.00020 -0.00112 0.00028
K1 -0.00014 0.00026 0.00031
Zn1 0.00005 -0.00067 0.00068
Zn2 -0.01165 0.00912 -0.01777
Zn3 -0.00007 0.00041 -0.00162
Zn4 -0.00228 -0.00255 -0.00122
Zn5 0.00187 -0.00054 0.00110
Zn6 -0.00101 -0.00107 -0.00053
Cs1 -0.00024 0.00017 0.00008
Cs2 -0.00004 0.00290 -0.00004
Cs3 0.00058 -0.00009 0.00030
Cs4 0.00075 -0.00014 0.00010
Cs5 0.00015 0.00001 -0.00013
Cs6 -0.00318 0.00206 0.00113
Au1 -0.00031 -0.00006 -0.00032
Au2 -0.00101 -0.00064 0.00072
Au3 0.00001 0.00078 -0.00014
Au4 -0.00077 -0.00081 0.00192
Tl1 0.00153 0.00145 0.00018

Cl15 moved by -0.00009 -0.01500 -0.00002; energy -145739.363477
Cl1 0.00124 -0.00039 0.00258
Cl2 0.00023 0.00024 0.00118
Cl3 0.00078 -0.00034 -0.00089
Cl4 0.00065 -0.00083 -0.00036
Cl5 -0.00060 -0.00135 0.00199
Cl6 -0.00010 -0.00078 0.00091
Cl7 0.00051 -0.00153 0.00074
Cl8 -0.00074 0.00034 -0.00081
Cl9 -0.00033 0.00051 0.00031
Cl10 -0.00137 -0.00097 0.00057
Cl11 -0.00013 0.00074 -0.00154
Cl12 0.00016 0.00155 -0.00224
Cl13 0.00036 0.00163 0.00031
Cl14 0.00194 0.00061 -0.00181
Cl15 -0.01116 0.02054 -0.02005
Cl16 -0.00267 0.00018 -0.00020
Cl17 -0.00319 -0.00530 0.00225
Cl18 0.00137 -0.00647 -0.00219
Cl19 0.00147 -0.00516 0.00372
Cl20 0.00321 -0.00037 -0.00189
Cl21 -0.00053 -0.00062 0.00128
Cl22 -0.00043 0.00047 0.00075
Cl23 0.00024 0.00059 0.00131
Cl24 -0.00009 -0.00088 0.00002
K1 -0.00016 0.00035 0.00011
Zn1 0.00032 -0.00020 0.00068
Zn2 0.00783 -0.00744 0.01883
Zn3 -0.00036 -0.00015 -0.00197
Zn4 -0.00062 0.00347 -0.00219
Zn5 0.00213 -0.00101 0.00090
Zn6 -0.00075 -0.00050 -0.00086
Cs1 -0.00016 0.00005 -0.00092
Cs2 -0.00001 0.00097 -0.00206
Cs3 0.00053 0.00047 0.00040
Cs4 0.00032 0.00065 0.00073
Cs5 0.00018 -0.00012 -0.00015
Cs6 0.00355 -0.00045 -0.00217
Au1 -0.00148 -0.00066 -0.00107
Au2 0.00010 0.00159 0.00054
Au3 -0.00032 0.00055 -0.00017
Au4 -0.00081 -0.00047 0.00190
Tl1 -0.00114 0.00050 0.00153

Cl15 moved by 0.00335 0.00216 0.01446; energy -145739.362765
Cl1 0.00150 -0.00031 0.00363
Cl2 0.00035 0.00075 0.00125
Cl3 0.00072 -0.00033 -0.00016
Cl4 0.00038 -0.00084 0.00068
Cl5 -0.00035 -0.00275 0.00401
Cl6 0.00008 -0.00069 0.00054
Cl7 0.00052 -0.00188 0.00092
Cl8 -0.00057 0.00042 -0.00049
Cl9 -0.00050 0.00076 0.00074
Cl10 -0.00120 -0.00089 0.00167
Cl11 0.00106 0.00103 -0.00144
Cl12 0.00011 0.00155 -0.00202
Cl13 0.01245 0.00007 0.00185
Cl14 0.00128 0.00101 0.01588
Cl15 -0.04967 0.02248 -0.11460
Cl16 -0.00169 -0.00103 -0.00195
Cl17 -0.00093 -0.00231 -0.00056
Cl18 -0.00040 0.00166 0.00021
Cl19 0.00116 -0.00372 0.00234
Cl20 0.00240 0.00202 -0.00137
Cl21 -0.00078 -0.00042 0.00147
Cl22 -0.00032 0.00050 0.00148
Cl23 0.00037 0.00035 0.00160
Cl24 -0.00040 -0.00115 0.00076
K1 -0.00014 0.00005 -0.00081
Zn1 0.00028 -0.00006 0.00096
Zn2 0.04002 -0.02231 0.08255
Zn3 -0.00001 0.00044 -0.00320
Zn4 0.00064 0.00136 -0.00114
Zn5 0.00235 -0.00135 -0.00012
Zn6 -0.00077 -0.00037 -0.00134
Cs1 -0.00045 0.00106 -0.00226
Cs2 0.00026 0.00207 0.00016
Cs3 0.00075 0.00039 -0.00020
Cs4 0.00025 0.00063 0.00177
Cs5 -0.00056 -0.00105 -0.00129
Cs6 -0.00346 0.00190 0.00311
Au1 -0.00206 -0.00106 -0.00196
Au2 -0.00090 0.00011 0.00105
Au3 -0.00079 0.00072 -0.00012
Au4 -0.00101 -0.00042 0.00274
Tl1 0.00006 0.00164 0.00367

Cl15 moved by -0.00335 -0.00216 -0.01446; energy -145739.362720
Cl1 0.00056 -0.00049 0.00078
Cl2 0.00017 0.00040 0.00126
Cl3 0.00093 -0.00016 -0.00189
Cl4 0.00080 -0.00095 -0.00152
Cl5 -0.00224 0.00325 -0.00767
Cl6 0.00019 -0.00053 0.00127
Cl7 0.00053 -0.00103 0.00051
Cl8 -0.00080 0.00055 -0.00116
Cl9 -0.00004 -0.00017 -0.00103
Cl10 -0.00134 -0.00118 -0.00063
Cl11 -0.00057 -0.00018 -0.00149
Cl12 0.00013 0.00157 -0.00239
Cl13 -0.01351 -0.00122 -0.00215
Cl14 0.00122 -0.00262 -0.01715
Cl15 0.04984 -0.02125 0.11352
Cl16 -0.00221 0.00138 0.00021
Cl17 0.00124 -0.00113 0.00171
Cl18 0.00093 -0.00444 -0.00012
Cl19 -0.00022 0.00491 -0.00275
Cl20 0.00258 0.00143 -0.00056
Cl21 -0.00003 -0.00008 0.00080
Cl22 -0.00058 0.00029 -0.00016
Cl23 0.00000 0.00069 0.00066
Cl24 0.00011 -0.00086 -0.00047
K1 -0.00015 0.00055 0.00123
Zn1 0.00009 -0.00081 0.00037
Zn2 -0.04045 0.02140 -0.07604
Zn3 -0.00042 -0.00017 -0.00038
Zn4 -0.00356 -0.00042 -0.00226
Zn5 0.00166 -0.00018 0.00212
Zn6 -0.00101 -0.00119 -0.00003
Cs1 0.00005 -0.00083 0.00143
Cs2 -0.00036 0.00172 -0.00247
Cs3 0.00036 -0.00001 0.00090
Cs4 0.00084 -0.00010 -0.00095
Cs5 0.00088 0.00093 0.00101
Cs6 0.00381 -0.00027 -0.00419
Au1 0.00027 0.00035 0.00058
Au2 -0.00001 0.00084 0.00021
Au3 0.00048 0.00060 -0.00019
Au4 -0.00056 -0.00087 0.00107
Tl1 0.00038 0.00031 -0.00199

Cl16 moved by 0.01500 -0.00002 0.00002; energy -145739.362749
Cl1 0.00119 -0.00049 0.00216
Cl2 0.00046 0.00091 0.00184
Cl3 0.00083 -0.00018 -0.00098
Cl4 0.00054 -0.00090 -0.00040
Cl5 -0.00004 0.00046 -0.00013
Cl6 0.00380 0.00070 0.00134
Cl7 0.00218 -0.00143 -0.00213
Cl8 -0.00016 0.00066 -0.00074
Cl9 -0.00061 0.00039 0.00011
Cl10 -0.00110 -0.00107 0.00022
Cl11 0.00011 -0.00006 -0.00124
Cl12 0.00034 0.00271 -0.00334
Cl13 -0.00139 -0.00036 -0.00013
Cl14 0.00125 -0.00073 -0.00096
Cl15 0.00170 0.00030 0.00236
Cl16 -0.11433 0.00546 0.07391
Cl17 0.00066 -0.00207 0.00057
Cl18 0.00039 -0.00521 0.00153
Cl19 0.00020 0.00016 -0.00030
Cl20 0.00624 -0.00079 -0.00672
Cl21 0.00024 -0.00055 0.00049
Cl22 -0.00063 0.00036 0.00042
Cl23 0.00023 0.00057 0.00117
Cl24 -0.00016 -0.00097 0.00013
K1 -0.00011 0.00039 0.00065
Zn1 -0.00199 -0.00135 0.00109
Zn2 -0.00145 0.00069 0.00082
Zn3 -0.00007 0.00006 -0.00172
Zn4 -0.00186 0.00228 -0.00142
Zn5 0.00235 -0.00113 0.00185
Zn6 -0.00148 -0.00113 -0.00098
Cs1 -0.00020 0.00015 -0.00018
Cs2 -0.00048 0.00223 -0.00144
Cs3 0.00231 -0.00056 0.00188
Cs4 0.00126 0.00052 0.00044
Cs5 0.00043 -0.00010 0.00002
Cs6 -0.00086 0.00113 -0.00115
Au1 -0.00104 0.00004 -0.00117
Au2 0.00118 -0.00133 0.00126
Au3 0.00035 0.00060 -0.00055
Au4 0.09763 -0.00608 -0.06978
Tl1 0.00209 0.00572 0.00118

Cl16 moved by -0.01500 0.00002 -0.00002; energy -145739.362781
Cl1 0.00088 -0.00031 0.00226
Cl2 0.00006 0.00025 0.00069
Cl3 0.00082 -0.00031 -0.00106
Cl4 0.00063 -0.00089 -0.00043
Cl5 -0.00256 -0.00010 -0.00340
Cl6 -0.00338 -0.00187 0.00047
Cl7 -0.00111 -0.00148 0.00348
Cl8 -0.00119 0.00032 -0.00092
Cl9 0.00006 0.00019 -0.00041
Cl10 -0.00144 -0.00100 0.00082
Cl11 0.00043 0.00089 -0.00167
Cl12 -0.00011 0.00043 -0.00110
Cl13 0.00017 -0.00078 -0.00022
Cl14 0.00128 -0.00092 -0.00070
Cl15 0.00186 -0.00118 0.00200
Cl16 0.11578 -0.00590 -0.08082
Cl17 -0.00036 -0.00140 0.00058
Cl18 0.00014 0.00249 -0.00146
Cl19 0.00071 0.00104 -0.00014
Cl20 -0.00144 0.00428 0.00515
Cl21 -0.00106 0.00005 0.00180
Cl22 -0.00028 0.00043 0.00090
Cl23 0.00014 0.00047 0.00110
Cl24 -0.00014 -0.00104 0.00017
K1 -0.00019 0.00022 -0.00023
Zn1 0.00232 0.00045 0.00028
Zn2 -0.00235 0.00058 0.00027
Zn3 -0.00035 0.00021 -0.00186
Zn4 -0.00106 -0.00134 -0.00197
Zn5 0.00166 -0.00041 0.00016
Zn6 -0.00029 -0.00044 -0.00041
Cs1 -0.00020 0.00008 -0.00066
Cs2 0.00041 0.00163 -0.00066
Cs3 -0.00120 0.00096 -0.00123
Cs4 -0.00017 0.00000 0.00039
Cs5 -0.00010 -0.00003 -0.00029
Cs6 0.00123 0.00051 0.00009
Au1 -0.00078 -0.00077 -0.00022
Au2 -0.00215 0.00228 -0.00002
Au3 -0.00065 0.00073 0.00023
Au4 -0.10450 0.00539 0.07854
Tl1 -0.00156 -0.00369 0.00050

Cl16 moved by 0.00009 0.01500 0.00002; energy -145739.363366
Cl1 0.00104 -0.00044 0.00241
Cl2 0.00047 0.00066 0.00180
Cl3 0.00082 -0.00037 -0.00084
Cl4 0.00061 -0.00068 -0.00033
Cl5 -0.00063 -0.00020 -0.00116
Cl6 0.00049 -0.00052 0.00054
Cl7 0.00026 -0.00193 0.00105
Cl8 -0.00074 0.00041 -0.00115
Cl9 -0.00136 0.00121 0.00251
Cl10 -0.00145 -0.00081 0.00053
Cl11 -0.00071 0.00052 -0.00150
Cl12 0.00037 0.00307 -0.00372
Cl13 -0.00054 0.00024 -0.00162
Cl14 0.00139 -0.00087 -0.00113
Cl15 0.00327 -0.00044 0.00059
Cl16 0.00287 -0.03483 -0.01075
Cl17 0.00037 -0.00150 0.00079
Cl18 -0.00090 0.00398 -0.00131
Cl19 0.00048 0.00130 -0.00019
Cl20 0.00079 -0.00491 -0.00002
Cl21 -0.00025 -0.00032 0.00107
Cl22 -0.00045 0.00070 0.00070
Cl23 0.00020 0.00079 0.00135
Cl24 -0.00012 -0.00098 0.00029
K1 -0.00005 0.00054 -0.00008
Zn1 0.00018 0.00001 0.00160
Zn2 -0.00230 -0.00031 0.00175
Zn3 -0.00027 -0.00020 -0.00205
Zn4 -0.00108 0.00032 -0.00236
Zn5 0.00307 -0.00238 0.00148
Zn6 -0.00098 -0.00112 -0.00123
Cs1 -0.00018 0.00003 -0.00047
Cs2 -0.00061 0.00117 -0.00130
Cs3 0.00035 0.00094 0.00024
Cs4 0.00173 0.00305 0.00219
Cs5 0.00016 0.00019 -0.00025
Cs6 0.00045 0.00116 -0.00015
Au1 -0.00088 -0.00035 -0.00100
Au2 -0.00171 0.00088 0.00025
Au3 -0.00075 0.00152 0.00017
Au4 -0.00558 0.01213 0.00767
Tl1 0.00215 0.01837 0.00361

Cl16 moved by -0.00009 -0.01500 -0.00002; energy -145739.363357
Cl1 0.00102 -0.00036 0.00202
Cl2 0.00005 0.00049 0.00071
Cl3 0.00083 -0.00012 -0.00120
Cl4 0.00056 -0.00111 -0.00050
Cl5 -0.00194 0.00058 -0.00233
Cl6 -0.00022 -0.00070 0.00128
Cl7 0.00080 -0.00098 0.00037
Cl8 -0.00062 0.00055 -0.00051
Cl9 0.00084 -0.00065 -0.00288
Cl10 -0.00108 -0.00126 0.00051
Cl11 0.00127 0.00034 -0.00143
Cl12 -0.00011 0.00005 -0.00072
Cl13 -0.00067 -0.00138 0.00130
Cl14 0.00113 -0.00077 -0.00052
Cl15 0.00027 -0.00042 0.00379
Cl16 -0.00722 0.03604 0.00967
Cl17 -0.00007 -0.00198 0.00037
Cl18 0.00130 -0.00667 0.00138
Cl19 0.00042 -0.00010 -0.00024
Cl20 0.00419 0.00831 -0.00187
Cl21 -0.00056 -0.00019 0.00121
Cl22 -0.00045 0.00008 0.00062
Cl23 0.00018 0.00025 0.00092
Cl24 -0.00017 -0.00102 0.00001
K1 -0.00025 0.00006 0.00050
Zn1 0.00018 -0.00088 -0.00026
Zn2 -0.00150 0.00159 -0.00068
Zn3 -0.00016 0.00047 -0.00154
Zn4 -0.00183 0.00065 -0.00104
Zn5 0.00091 0.00086 0.00053
Zn6 -0.00079 -0.00043 -0.00015
Cs1 -0.00022 0.00020 -0.00038
Cs2 0.00058 0.00270 -0.00079
Cs3 0.00075 -0.00055 0.00042
Cs4 -0.00057 -0.00224 -0.00124
Cs5 0.00016 -0.00032 -0.00003
Cs6 -0.00007 0.00045 -0.00089
Au1 -0.00093 -0.00037 -0.00040
Au2 0.00083 0.00008 0.00101
Au3 0.00046 -0.00020 -0.00050
Au4 0.00460 -0.01356 -0.00443
Tl1 -0.00190 -0.01747 -0.00212

Cl16 moved by 0.00335 0.00216 0.01446; energy -145739.363259
Cl1 0.00103 -0.00042 0.00279
Cl2 0.00068 0.00131 0.00261
Cl3 0.00068 -0.00022 -0.00003
Cl4 0.00058 -0.00106 0.00014
Cl5 -0.00028 0.00045 -0.00093
Cl6 -0.00006 -0.00060 0.00029
Cl7 -0.00097 -0.00154 0.00273
Cl8 -0.00064 0.00041 -0.00100
Cl9 -0.00049 0.00036 0.00057
Cl10 -0.00140 -0.00100 0.00080
Cl11 -0.00023 0.00065 -0.00184
Cl12 -0.00020 0.00114 -0.00194
Cl13 -0.00095 -0.00155 -0.00089
Cl14 0.00123 -0.00092 -0.00071
Cl15 0.00247 -0.00094 0.00089
Cl16 0.04857 -0.01392 -0.05868
Cl17 0.00017 -0.00146 0.00038
Cl18 0.00098 -0.00054 -0.00111
Cl19 0.00045 0.00116 -0.00018
Cl20 -0.00749 0.00266 -0.00094
Cl21 -0.00044 -0.00002 0.00188
Cl22 -0.00040 0.00041 0.00115
Cl23 0.00023 0.00087 0.00160
Cl24 -0.00016 -0.00116 0.00054
K1 -0.00019 0.00034 -0.00041
Zn1 0.00106 -0.00009 0.00140
Zn2 -0.00142 0.00034 0.00126
Zn3 -0.00025 0.00015 -0.00274
Zn4 -0.00126 -0.00133 -0.00207
Zn5 0.00225 -0.00104 0.00047
Zn6 -0.00074 -0.00141 -0.00215
Cs1 -0.00026 0.00009 -0.00098
Cs2 -0.00022 0.00166 -0.00103
Cs3 0.00159 -0.00037 0.00266
Cs4 0.00146 0.00250 0.00251
Cs5 0.00017 0.00014 -0.00100
Cs6 -0.00011 0.00150 -0.00026
Au1 -0.00083 -0.00023 -0.00130
Au2 -0.00101 0.00035 0.00089
Au3 -0.00055 0.00102 0.00022
Au4 -0.04357 0.00513 0.05095
Tl1 0.00052 0.00716 0.00342

Cl16 moved by -0.00335 -0.00216 -0.01446; energy -145739.363296
Cl1 0.00103 -0.00038 0.00164
Cl2 -0.00015 -0.00015 -0.00008
Cl3 0.00097 -0.00027 -0.00202
Cl4 0.00059 -0.00073 -0.00096
Cl5 -0.00232 -0.00009 -0.00259
Cl6 0.00032 -0.00063 0.00152
Cl7 0.00208 -0.00137 -0.00139
Cl8 -0.00072 0.00056 -0.00065
Cl9 -0.00006 0.00022 -0.00087
Cl10 -0.00114 -0.00107 0.00024
Cl11 0.00077 0.00020 -0.00108
Cl12 0.00044 0.00198 -0.00248
Cl13 -0.00027 0.00041 0.00055
Cl14 0.00130 -0.00072 -0.00094
Cl15 0.00108 0.00006 0.00347
Cl16 -0.05082 0.01415 0.05681
Cl17 0.00012 -0.00201 0.00078
Cl18 -0.00046 -0.00225 0.00120
Cl19 0.00046 0.00004 -0.00025
Cl20 0.01230 0.00078 -0.00093
Cl21 -0.00037 -0.00049 0.00040
Cl22 -0.00050 0.00039 0.00018
Cl23 0.00014 0.00017 0.00066
Cl24 -0.00014 -0.00084 -0.00024
K1 -0.00011 0.00027 0.00082
Zn1 -0.00072 -0.00080 -0.00007
Zn2 -0.00238 0.00094 -0.00017
Zn3 -0.00018 0.00012 -0.00085
Zn4 -0.00165 0.00227 -0.00133
Zn5 0.00175 -0.00051 0.00152
Zn6 -0.00103 -0.00016 0.00076
Cs1 -0.00014 0.00013 0.00014
Cs2 0.00016 0.00220 -0.00107
Cs3 -0.00056 0.00082 -0.00215
Cs4 -0.00034 -0.00186 -0.00165
Cs5 0.00016 -0.00026 0.00071
Cs6 0.00050 0.00013 -0.00078
Au1 -0.00098 -0.00050 -0.00009
Au2 0.00011 0.00059 0.00038
Au3 0.00026 0.00030 -0.00054
Au4 0.04053 -0.00638 -0.04691
Tl1 -0.00005 -0.00525 -0.00172

Cl17 moved by 0.01500 -0.00002 0.00002; energy -145739.362982
Cl1 0.00110 -0.00050 0.00241
Cl2 0.00080 0.00146 0.00021
Cl3 0.00059 -0.00017 -0.00124
Cl4 0.00090 -0.00102 -0.00071
Cl5 -0.00135 -0.00002 -0.00188
Cl6 -0.00089 -0.00072 0.00102
Cl7 0.00056 -0.00186 0.00093
Cl8 -0.00102 0.00048 -0.00092
Cl9 -0.00019 0.00029 -0.00012
Cl10 -0.00139 -0.00101 0.00075
Cl11 0.00073 -0.00119 -0.00003
Cl12 0.00009 0.00157 -0.00189
Cl13 0.00065 -0.00022 -0.00057
Cl14 0.00126 -0.00013 -0.00043
Cl15 0.00376 0.00286 0.00009
Cl16 -0.00144 0.00038 -0.00100
Cl17 -0.08618 0.05109 -0.04843
Cl18 0.00245 -0.00073 -0.00060
Cl19 0.01661 0.00241 0.00426
Cl20 0.00365 -0.00037 0.00006
Cl21 -0.00200 -0.00224 0.00456
Cl22 -0.00060 0.00051 0.00064
Cl23 0.00160 0.00033 -0.00143
Cl24 -0.00025 -0.00116 -0.00008
K1 0.00002 0.00054 -0.00007
Zn1 0.00072 -0.00051 0.00048
Zn2 -0.00332 -0.00325 0.00137
Zn3 0.00012 0.00069 -0.00089
Zn4 0.04973 -0.05274 0.03909
Zn5 0.00201 -0.00066 0.00061
Zn6 0.00066 -0.00164 0.00124
Cs1 -0.00043 -0.00014 -0.00135
Cs2 0.00032 0.00179 -0.00106
Cs3 0.00026 0.00025 0.00066
Cs4 0.01233 0.00322 0.00386
Cs5 -0.00037 -0.00002 -0.00017
Cs6 0.00093 0.00165 -0.00011
Au1 -0.00088 -0.00039 -0.00075
Au2 0.00080 -0.00102 -0.00135
Au3 -0.00018 0.00152 -0.00062
Au4 -0.00149 -0.00046 0.00231
Tl1 -0.00065 0.00116 0.00112

Cl17 moved by -0.01500 0.00002 -0.00002; energy -145739.362983
Cl1 0.00096 -0.00031 0.00202
Cl2 -0.00027 -0.00032 0.00232
Cl3 0.00106 -0.00032 -0.00080
Cl4 0.00027 -0.00077 -0.00011
Cl5 -0.00122 0.00039 -0.00163
Cl6 0.00117 -0.00048 0.00080
Cl7 0.00050 -0.00104 0.00050
Cl8 -0.00033 0.00049 -0.00074
Cl9 -0.00035 0.00029 -0.00019
Cl10 -0.00114 -0.00106 0.00029
Cl11 -0.00019 0.00206 -0.00291
Cl12 0.00015 0.00155 -0.00254
Cl13 -0.00187 -0.00091 0.00022
Cl14 0.00126 -0.00151 -0.00122
Cl15 -0.00019 -0.00369 0.00424
Cl16 -0.00246 -0.00004 -0.00075
Cl17 0.08543 -0.05174 0.04763
Cl18 -0.00194 -0.00202 0.00065
Cl19 -0.01536 -0.00118 -0.00456
Cl20 0.00131 0.00381 -0.00198
Cl21 0.00120 0.00176 -0.00236
Cl22 -0.00030 0.00028 0.00068
Cl23 -0.00124 0.00071 0.00376
Cl24 -0.00005 -0.00084 0.00038
K1 -0.00032 0.00005 0.00049
Zn1 -0.00037 -0.00035 0.00087
Zn2 -0.00045 0.00451 -0.00028
Zn3 -0.00055 -0.00043 -0.00271
Zn4 -0.05116 0.05098 -0.04036
Zn5 0.00199 -0.00088 0.00139
Zn6 -0.00248 0.00008 -0.00263
Cs1 0.00004 0.00037 0.00050
Cs2 -0.00037 0.00208 -0.00104
Cs3 0.00085 0.00014 0.00003
Cs4 -0.01200 -0.00287 -0.00325
Cs5 0.00070 -0.00010 -0.00012
Cs6 -0.00056 -0.00003 -0.00094
Au1 -0.00093 -0.00034 -0.00064
Au2 -0.00173 0.00195 0.00258
Au3 -0.00012 -0.00020 0.00031
Au4 -0.00008 -0.00084 0.00150
Tl1 0.00113 0.00080 0.00057

Cl17 moved by 0.00009 0.01500 0.00002; energy -145739.363085
Cl1 0.00088 -0.00033 0.00198
Cl2 0.00150 0.00160 0.00084
Cl3 0.00113 -0.00027 -0.00118
Cl4 0.00043 -0.00092 -0.00024
Cl5 -0.00137 0.00051 -0.00185
Cl6 0.00201 0.00165 0.00332
Cl7 0.00064 -0.00079 0.00068
Cl8 -0.00049 0.00041 -0.00037
Cl9 -0.00027 0.00014 -0.00032
Cl10 -0.00126 -0.00110 0.00046
Cl11 -0.00025 0.00228 -0.00329
Cl12 0.00020 0.00131 -0.00215
Cl13 -0.00084 -0.00063 -0.00007
Cl14 0.00207 -0.00010 -0.00020
Cl15 0.00606 0.00312 0.00003
Cl16 -0.00228 0.00042 -0.00055
Cl17 0.04953 -0.07069 0.04348
Cl18 -0.00088 -0.00204 0.00058
Cl19 -0.00155 -0.00105 -0.00112
Cl20 -0.00118 0.00688 -0.00175
Cl21 -0.00065 0.00137 -0.00562
Cl22 -0.00035 0.00017 0.00074
Cl23 -0.00011 -0.00035 0.00205
Cl24 -0.00023 -0.00083 0.00055
K1 -0.00024 -0.00023 0.00051
Zn1 -0.00059 -0.00013 -0.00044
Zn2 -0.00386 0.00141 -0.00045
Zn3 -0.00016 0.00015 -0.00256
Zn4 -0.04915 0.05186 -0.03917
Zn5 0.00203 -0.00050 0.00103
Zn6 -0.00297 0.00036 -0.00008
Cs1 -0.00005 0.00063 -0.00050
Cs2 -0.00031 0.00228 -0.00055
Cs3 0.00080 0.00012 0.00000
Cs4 0.00527 0.00160 0.00147
Cs5 0.00026 -0.00053 -0.00011
Cs6 -0.00006 0.00131 -0.00067
Au1 -0.00087 -0.00029 -0.00055
Au2 -0.00249 0.00183 0.00309
Au3 -0.00013 -0.00038 0.00027
Au4 -0.00011 -0.00080 0.00126
Tl1 -0.00009 0.00055 0.00143

Cl17 moved by -0.00009 -0.01500 -0.00002; energy -145739.363132
Cl1 0.00118 -0.00047 0.00245
Cl2 -0.00100 -0.00045 0.00170
Cl3 0.00053 -0.00022 -0.00087
Cl4 0.00074 -0.00088 -0.00058
Cl5 -0.00121 -0.00013 -0.00165
Cl6 -0.00177 -0.00292 -0.00158
Cl7 0.00041 -0.00211 0.00074
Cl8 -0.00087 0.00056 -0.00129
Cl9 -0.00027 0.00044 0.00001
Cl10 -0.00128 -0.00097 0.00058
Cl11 0.00078 -0.00139 0.00032
Cl12 0.00004 0.00181 -0.00226
Cl13 -0.00038 -0.00052 -0.00028
Cl14 0.00047 -0.00155 -0.00144
Cl15 -0.00239 -0.00394 0.00428
Cl16 -0.00161 -0.00006 -0.00121
Cl17 -0.05186 0.06828 -0.04415
Cl18 0.00140 -0.00071 -0.00051
Cl19 0.00236 0.00222 0.00068
Cl20 0.00624 -0.00356 -0.00018
Cl21 -0.00015 -0.00184 0.00792
Cl22 -0.00055 0.00061 0.00058
Cl23 0.00049 0.00137 0.00021
Cl24 -0.00007 -0.00118 -0.00024
K1 -0.00006 0.00083 -0.00009
Zn1 0.00096 -0.00075 0.00179
Zn2 0.00003 -0.00008 0.00152
Zn3 -0.00026 0.00013 -0.00103
Zn4 0.04880 -0.05215 0.03774
Zn5 0.00197 -0.00103 0.00097
Zn6 0.00117 -0.00194 -0.00130
Cs1 -0.00035 -0.00040 -0.00033
Cs2 0.00025 0.00159 -0.00154
Cs3 0.00031 0.00026 0.00070
Cs4 -0.00415 -0.00101 -0.00064
Cs5 0.00007 0.00040 -0.00018
Cs6 0.00040 0.00051 -0.00038
Au1 -0.00093 -0.00044 -0.00084
Au2 0.00162 -0.00089 -0.00187
Au3 -0.00017 0.00169 -0.00059
Au4 -0.00147 -0.00051 0.00257
Tl1 0.00055 0.00141 0.00026

Cl17 moved by 0.00335 0.00216 0.01446; energy -145739.363196
Cl1 0.00136 -0.00055 0.00305
Cl2 -0.00035 0.00000 0.00018
Cl3 0.00021 -0.00049 -0.00028
Cl4 0.00044 -0.00075 0.00022
Cl5 -0.00124 0.00045 -0.00126
Cl6 0.00221 0.00261 0.00344
Cl7 0.00079 -0.00159 0.00135
Cl8 -0.00077 0.00042 0.00006
Cl9 -0.00028 0.00032 0.00034
Cl10 -0.00127 -0.00102 0.00107
Cl11 0.00091 -0.00142 0.00020
Cl12 0.00021 0.00122 -0.00146
Cl13 0.00000 -0.00033 -0.00097
Cl14 0.00185 0.00003 -0.00090
Cl15 0.00104 -0.00079 0.00094
Cl16 -0.00189 0.00046 -0.00108
Cl17 -0.05852 0.04327 -0.05292
Cl18 -0.00144 -0.00179 0.00088
Cl19 0.01031 0.00103 0.00044
Cl20 0.00328 0.00214 -0.00148
Cl21 -0.00124 -0.00654 0.01283
Cl22 -0.00030 0.00072 0.00149
Cl23 -0.00154 0.00105 0.00275
Cl24 -0.00020 -0.00094 0.00020
K1 -0.00017 0.00096 -0.00079
Zn1 -0.00024 -0.00025 -0.00121
Zn2 -0.00290 -0.00180 0.00271
Zn3 -0.00009 -0.00044 -0.00294
Zn4 0.04146 -0.04269 0.03227
Zn5 0.00188 -0.00086 -0.00038
Zn6 0.00262 0.00049 -0.00085
Cs1 -0.00074 -0.00028 -0.00170
Cs2 0.00017 0.00229 -0.00194
Cs3 0.00078 0.00001 -0.00067
Cs4 0.00702 0.00175 0.00262
Cs5 0.00011 -0.00003 -0.00014
Cs6 0.00037 0.00183 0.00077
Au1 -0.00110 -0.00041 -0.00142
Au2 -0.00162 0.00050 0.00140
Au3 -0.00012 0.00129 -0.00068
Au4 -0.00095 -0.00096 0.00278
Tl1 -0.00005 0.00108 0.00108

Cl17 moved by -0.00335 -0.00216 -0.01446; energy -145739.363188
Cl1 0.00070 -0.00025 0.00137
Cl2 0.00089 0.00116 0.00233
Cl3 0.00144 0.00000 -0.00177
Cl4 0.00073 -0.00104 -0.00105
Cl5 -0.00133 -0.00008 -0.00224
Cl6 -0.00198 -0.00393 -0.00168
Cl7 0.00026 -0.00132 0.00007
Cl8 -0.00058 0.00055 -0.00172
Cl9 -0.00026 0.00026 -0.00066
Cl10 -0.00127 -0.00105 -0.00003
Cl11 -0.00040 0.00233 -0.00317
Cl12 0.00003 0.00189 -0.00296
Cl13 -0.00121 -0.00081 0.00063
Cl14 0.00069 -0.00167 -0.00075
Cl15 0.00249 -0.00011 0.00345
Cl16 -0.00201 -0.00011 -0.00066
Cl17 0.05739 -0.04470 0.05365
Cl18 0.00199 -0.00095 -0.00082
Cl19 -0.00933 0.00016 -0.00089
Cl20 0.00167 0.00138 -0.00045
Cl21 0.00042 0.00592 -0.01035
Cl22 -0.00061 0.00007 -0.00017
Cl23 0.00187 -0.00001 -0.00047
Cl24 -0.00009 -0.00107 0.00010
K1 -0.00013 -0.00035 0.00121
Zn1 0.00060 -0.00063 0.00257
Zn2 -0.00089 0.00309 -0.00163
Zn3 -0.00034 0.00071 -0.00064
Zn4 -0.04281 0.04175 -0.03535
Zn5 0.00213 -0.00068 0.00239
Zn6 -0.00438 -0.00206 -0.00051
Cs1 0.00034 0.00051 0.00086
Cs2 -0.00023 0.00157 -0.00015
Cs3 0.00033 0.00037 0.00137
Cs4 -0.00609 -0.00125 -0.00177
Cs5 0.00022 -0.00010 -0.00015
Cs6 0.00001 -0.00021 -0.00184
Au1 -0.00070 -0.00031 0.00003
Au2 0.00074 0.00044 -0.00015
Au3 -0.00019 0.00002 0.00037
Au4 -0.00063 -0.00033 0.00102
Tl1 0.00052 0.00088 0.00060

Cl18 moved by 0.01500 -0.00002 0.00002; energy -145739.362668
Cl1 0.00108 -0.00039 0.00228
Cl2 0.00046 0.00022 0.00145
Cl3 0.00085 -0.00030 -0.00117
Cl4 0.00033 -0.00082 -0.00035
Cl5 -0.00173 0.00044 -0.00172
Cl6 0.00582 0.00666 -0.00087
Cl7 0.00082 -0.00142 0.00089
Cl8 0.00086 0.00066 0.00107
Cl9 0.00010 0.00061 -0.00068
Cl10 -0.00068 -0.00087 0.00044
Cl11 0.00062 0.00052 -0.00154
Cl12 0.00374 0.00049 -0.00374
Cl13 -0.00080 -0.00018 0.00021
Cl14 0.00111 -0.00069 -0.00072
Cl15 0.00133 -0.00153 0.00175
Cl16 -0.00182 -0.00095 0.00001
Cl17 0.00235 -0.00289 -0.00153
Cl18 -0.12729 -0.05939 0.00581
Cl19 -0.00027 0.00033 0.00003
Cl20 0.00300 0.00191 -0.00256
Cl21 -0.00025 -0.00027 0.00089
Cl22 -0.00047 0.00034 0.00041
Cl23 0.00031 0.00056 0.00120
Cl24 -0.00015 -0.00097 0.00007
K1 -0.00033 0.00020 0.00033
Zn1 -0.00256 0.00080 -0.00099
Zn2 -0.00119 0.00015 -0.00001
Zn3 -0.00005 0.00000 -0.00174
Zn4 -0.00069 0.00103 -0.00071
Zn5 0.00133 -0.00115 0.00211
Zn6 -0.00121 -0.00080 -0.00070
Cs1 -0.00022 0.00018 -0.00062
Cs2 0.00550 -0.00358 0.00494
Cs3 0.00129 0.00021 0.00002
Cs4 0.00681 0.00039 0.00482
Cs5 0.00032 -0.00015 -0.00012
Cs6 -0.00004 0.00059 -0.00036
Au1 -0.00096 -0.00039 -0.00068
Au2 0.10455 0.05986 -0.00919
Au3 -0.00011 0.00063 -0.00024
Au4 -0.00181 0.00110 0.00089
Tl1 0.00003 -0.00115 0.00063

Cl18 moved by -0.01500 0.00002 -0.00002; energy -145739.362631
Cl1 0.00099 -0.00041 0.00215
Cl2 0.00007 0.00092 0.00107
Cl3 0.00080 -0.00019 -0.00086
Cl4 0.00083 -0.00097 -0.00047
Cl5 -0.00084 -0.00006 -0.00178
Cl6 -0.00589 -0.00818 0.00269
Cl7 0.00023 -0.00150 0.00054
Cl8 -0.00220 0.00031 -0.00273
Cl9 -0.00064 -0.00003 0.00036
Cl10 -0.00185 -0.00120 0.00060
Cl11 -0.00007 0.00033 -0.00138
Cl12 -0.00337 0.00260 -0.00075
Cl13 -0.00041 -0.00095 -0.00055
Cl14 0.00141 -0.00096 -0.00093
Cl15 0.00223 0.00064 0.00261
Cl16 -0.00208 0.00127 -0.00175
Cl17 -0.00204 -0.00058 0.00270
Cl18 0.13360 0.06165 -0.00702
Cl19 0.00117 0.00087 -0.00047
Cl20 0.00198 0.00153 0.00062
Cl21 -0.00056 -0.00023 0.00139
Cl22 -0.00044 0.00045 0.00091
Cl23 0.00006 0.00048 0.00107
Cl24 -0.00015 -0.00104 0.00023
K1 0.00003 0.00041 0.00009
Zn1 0.00289 -0.00166 0.00234
Zn2 -0.00260 0.00113 0.00110
Zn3 -0.00037 0.00027 -0.00185
Zn4 -0.00222 -0.00007 -0.00266
Zn5 0.00266 -0.00040 -0.00008
Zn6 -0.00057 -0.00077 -0.00070
Cs1 -0.00019 0.00005 -0.00022
Cs2 -0.00563 0.00763 -0.00722
Cs3 -0.00017 0.00020 0.00070
Cs4 -0.00539 0.00014 -0.00373
Cs5 0.00001 0.00002 -0.00016
Cs6 0.00042 0.00104 -0.00069
Au1 -0.00084 -0.00033 -0.00071
Au2 -0.11133 -0.06381 0.01167
Au3 -0.00019 0.00070 -0.00008
Au4 0.00023 -0.00235 0.00289
Tl1 0.00044 0.00307 0.00105

Cl18 moved by 0.00009 0.01500 0.00002; energy -145739.363070
Cl1 0.00104 -0.00037 0.00213
Cl2 0.00027 0.00031 0.00123
Cl3 0.00081 -0.00009 -0.00080
Cl4 0.00073 -0.00108 -0.00067
Cl5 -0.00125 0.00114 -0.00150
Cl6 0.00489 -0.00235 -0.00018
Cl7 0.00050 -0.00133 0.00079
Cl8 0.00013 0.00032 0.00038
Cl9 0.00011 0.00048 -0.00043
Cl10 -0.00163 -0.00114 0.00014
Cl11 0.00016 0.00060 -0.00133
Cl12 0.00108 0.00056 -0.00231
Cl13 -0.00045 -0.00012 0.00012
Cl14 0.00123 -0.00062 -0.00053
Cl15 0.00038 0.00466 0.00496
Cl16 -0.00574 0.00547 0.00011
Cl17 0.00081 -0.00242 0.00007
Cl18 -0.05947 -0.07244 0.01100
Cl19 0.00010 -0.00004 0.00041
Cl20 0.00362 0.00184 -0.00319
Cl21 -0.00032 -0.00044 0.00090
Cl22 -0.00058 0.00009 0.00051
Cl23 0.00026 0.00034 0.00107
Cl24 -0.00015 -0.00093 0.00004
K1 -0.00015 0.00004 0.00041
Zn1 -0.00077 0.00045 -0.00050
Zn2 -0.00239 0.00029 -0.00116
Zn3 -0.00034 0.00022 -0.00157
Zn4 -0.00128 0.00206 -0.00135
Zn5 0.00183 -0.00033 0.00143
Zn6 -0.00100 -0.00048 -0.00066
Cs1 -0.00019 0.00026 -0.00042
Cs2 -0.00470 0.00674 -0.00609
Cs3 -0.00019 0.00450 0.00562
Cs4 -0.00032 0.00054 -0.00028
Cs5 0.00025 -0.00029 0.00021
Cs6 0.00032 0.00033 -0.00067
Au1 -0.00093 -0.00027 -0.00071
Au2 0.06628 0.05145 -0.00571
Au3 -0.00002 0.00039 -0.00012
Au4 -0.00203 0.00357 -0.00160
Tl1 -0.00089 -0.00191 0.00025

Cl18 moved by -0.00009 -0.01500 -0.00002; energy -145739.363105
Cl1 0.00102 -0.00043 0.00230
Cl2 0.00025 0.00085 0.00129
Cl3 0.00084 -0.00040 -0.00125
Cl4 0.00044 -0.00071 -0.00015
Cl5 -0.00133 -0.00076 -0.00201
Cl6 -0.00485 0.00116 0.00197
Cl7 0.00056 -0.00157 0.00064
Cl8 -0.00148 0.00065 -0.00202
Cl9 -0.00064 0.00010 0.00011
Cl10 -0.00091 -0.00094 0.00090
Cl11 0.00039 0.00025 -0.00159
Cl12 -0.00085 0.00254 -0.00209
Cl13 -0.00076 -0.00102 -0.00046
Cl14 0.00130 -0.00103 -0.00112
Cl15 0.00310 -0.00539 -0.00050
Cl16 0.00194 -0.00521 -0.00185
Cl17 -0.00051 -0.00107 0.00106
Cl18 0.06325 0.07083 -0.01120
Cl19 0.00080 0.00124 -0.00085
Cl20 0.00135 0.00161 0.00127
Cl21 -0.00049 -0.00006 0.00138
Cl22 -0.00032 0.00069 0.00081
Cl23 0.00012 0.00069 0.00120
Cl24 -0.00015 -0.00108 0.00026
K1 -0.00015 0.00056 0.00001
Zn1 0.00111 -0.00134 0.00184
Zn2 -0.00142 0.00101 0.00222
Zn3 -0.00008 0.00005 -0.00202
Zn4 -0.00163 -0.00112 -0.00203
Zn5 0.00216 -0.00120 0.00057
Zn6 -0.00077 -0.00108 -0.00073
Cs1 -0.00022 -0.00003 -0.00042
Cs2 0.00450 -0.00277 0.00383
Cs3 0.00134 -0.00420 -0.00513
Cs4 0.00135 0.00000 0.00108
Cs5 0.00007 0.00016 -0.00050
Cs6 0.00007 0.00130 -0.00038
Au1 -0.00087 -0.00046 -0.00068
Au2 -0.07006 -0.05164 0.00748
Au3 -0.00029 0.00093 -0.00020
Au4 0.00044 -0.00496 0.00550
Tl1 0.00135 0.00386 0.00142

Cl18 moved by 0.00335 0.00216 0.01446; energy -145739.363377
Cl1 0.00112 -0.00042 0.00255
Cl2 0.00033 0.00045 0.00175
Cl3 0.00065 -0.00011 0.00006
Cl4 0.00038 -0.00097 0.00028
Cl5 -0.00140 0.00032 -0.00213
Cl6 0.00299 0.00123 -0.00543
Cl7 0.00046 -0.00129 0.00038
Cl8 0.00043 0.00081 -0.00010
Cl9 -0.00041 0.00012 -0.00037
Cl10 -0.00091 -0.00100 0.00080
Cl11 0.00057 0.00048 -0.00192
Cl12 -0.00007 0.00152 -0.00250
Cl13 -0.00040 -0.00034 -0.00026
Cl14 0.00116 -0.00060 -0.00034
Cl15 0.00074 0.00216 0.00249
Cl16 -0.00104 -0.00060 -0.00184
Cl17 0.00014 -0.00157 0.00093
Cl18 -0.03174 -0.01463 -0.02501
Cl19 0.00005 0.00100 0.00346
Cl20 0.00212 0.00152 -0.00043
Cl21 -0.00077 -0.00036 0.00175
Cl22 -0.00053 0.00029 0.00101
Cl23 0.00026 0.00072 0.00168
Cl24 -0.00022 -0.00112 0.00050
K1 -0.00013 0.00034 -0.00010
Zn1 -0.00106 -0.00080 0.00133
Zn2 -0.00182 -0.00085 -0.00032
Zn3 0.00000 0.00009 -0.00281
Zn4 -0.00034 0.00105 -0.00230
Zn5 0.00204 -0.00084 0.00113
Zn6 -0.00057 -0.00061 -0.00167
Cs1 -0.00033 0.00007 -0.00131
Cs2 0.00571 -0.00381 0.00504
Cs3 -0.00040 0.00545 0.00760
Cs4 0.00645 0.00010 0.00457
Cs5 0.00005 -0.00008 -0.00071
Cs6 0.00039 0.00064 -0.00045
Au1 -0.00100 -0.00046 -0.00083
Au2 0.01797 0.01281 0.00864
Au3 -0.00011 0.00046 0.00001
Au4 -0.00071 -0.00197 0.00271
Tl1 -0.00009 0.00078 0.00212

Cl18 moved by -0.00335 -0.00216 -0.01446; energy -145739.363380
Cl1 0.00094 -0.00039 0.00188
Cl2 0.00019 0.00070 0.00076
Cl3 0.00100 -0.00038 -0.00212
Cl4 0.00079 -0.00082 -0.00110
Cl5 -0.00117 0.00006 -0.00136
Cl6 -0.00278 -0.00246 0.00725
Cl7 0.00060 -0.00162 0.00105
Cl8 -0.00179 0.00016 -0.00155
Cl9 -0.00014 0.00046 0.00006
Cl10 -0.00163 -0.00107 0.00025
Cl11 -0.00003 0.00037 -0.00099
Cl12 0.00031 0.00159 -0.00192
Cl13 -0.00081 -0.00080 -0.00009
Cl14 0.00136 -0.00104 -0.00131
Cl15 0.00279 -0.00303 0.00186
Cl16 -0.00287 0.00097 0.00008
Cl17 0.00017 -0.00191 0.00020
Cl18 0.03157 0.01157 0.02518
Cl19 0.00084 0.00022 -0.00374
Cl20 0.00286 0.00193 -0.00153
Cl21 -0.00005 -0.00015 0.00054
Cl22 -0.00037 0.00050 0.00032
Cl23 0.00011 0.00032 0.00059
Cl24 -0.00007 -0.00089 -0.00019
K1 -0.00017 0.00026 0.00052
Zn1 0.00142 -0.00007 0.00000
Zn2 -0.00199 0.00210 0.00142
Zn3 -0.00043 0.00017 -0.00078
Zn4 -0.00255 -0.00009 -0.00109
Zn5 0.00197 -0.00071 0.00086
Zn6 -0.00121 -0.00095 0.00029
Cs1 -0.00007 0.00016 0.00046
Cs2 -0.00596 0.00790 -0.00726
Cs3 0.00160 -0.00538 -0.00726
Cs4 -0.00513 0.00042 -0.00364
Cs5 0.00027 -0.00005 0.00043
Cs6 0.00000 0.00098 -0.00060
Au1 -0.00081 -0.00027 -0.00057
Au2 -0.01825 -0.01149 -0.00721
Au3 -0.00020 0.00087 -0.00033
Au4 -0.00089 0.00069 0.00109
Tl1 0.00055 0.00118 -0.00044

Cl19 moved by 0.01500 -0.00002 0.00002; energy -145739.362936
Cl1 0.00090 -0.00042 0.00220
Cl2 0.00124 0.00061 0.00160
Cl3 0.00161 -0.00019 -0.00132
Cl4 0.00059 -0.00085 -0.00022
Cl5 -0.00137 0.00026 -0.00176
Cl6 0.00042 -0.00059 0.00119
Cl7 0.00055 -0.00151 0.00074
Cl8 -0.00063 0.00044 -0.00065
Cl9 -0.00017 0.00026 -0.00033
Cl10 -0.00128 -0.00094 0.00051
Cl11 0.00041 0.00029 -0.00144
Cl12 0.00020 0.00152 -0.00243
Cl13 0.00468 0.00631 -0.00251
Cl14 0.00020 -0.00345 -0.00226
Cl15 0.00108 -0.00147 0.00323
Cl16 -0.00220 0.00020 -0.00083
Cl17 0.01595 -0.00377 0.00729
Cl18 -0.00046 -0.00172 -0.00015
Cl19 -0.09196 -0.01995 -0.00039
Cl20 0.00388 0.00802 0.00047
Cl21 0.00630 0.00264 -0.00293
Cl22 -0.00033 0.00027 0.00072
Cl23 0.00238 0.00053 0.00222
Cl24 0.00007 -0.00071 0.00018
K1 -0.00019 -0.00014 0.00060
Zn1 -0.00006 -0.00021 0.00043
Zn2 0.00502 -0.00947 0.00319
Zn3 -0.00062 -0.00037 -0.00241
Zn4 0.05112 0.02097 -0.00004
Zn5 0.00199 -0.00081 0.00112
Zn6 -0.00442 -0.00001 -0.00132
Cs1 0.00061 0.00003 -0.00204
Cs2 0.00008 0.00197 -0.00119
Cs3 0.00061 0.00025 0.00034
Cs4 0.00452 0.00008 -0.00349
Cs5 0.00036 -0.00025 -0.00057
Cs6 -0.00072 0.00109 -0.00047
Au1 -0.00097 -0.00036 -0.00064
Au2 0.00015 0.00042 0.00036
Au3 -0.00012 0.00074 -0.00019
Au4 0.00007 -0.00046 0.00131
Tl1 0.00051 0.00075 0.00186

Cl19 moved by -0.01500 0.00002 -0.00002; energy -145739.362903
Cl1 0.00116 -0.00038 0.00223
Cl2 -0.00071 0.00053 0.00092
Cl3 0.00004 -0.00031 -0.00071
Cl4 0.00057 -0.00094 -0.00060
Cl5 -0.00120 0.00011 -0.00174
Cl6 -0.00015 -0.00063 0.00061
Cl7 0.00051 -0.00140 0.00069
Cl8 -0.00073 0.00053 -0.00101
Cl9 -0.00037 0.00032 0.00002
Cl10 -0.00125 -0.00113 0.00053
Cl11 0.00013 0.00057 -0.00148
Cl12 0.00004 0.00160 -0.00200
Cl13 -0.00590 -0.00737 0.00214
Cl14 0.00237 0.00175 0.00058
Cl15 0.00248 0.00055 0.00116
Cl16 -0.00170 0.00014 -0.00093
Cl17 -0.01601 0.00036 -0.00629
Cl18 0.00098 -0.00103 0.00023
Cl19 0.09685 0.02374 0.00051
Cl20 0.00108 -0.00461 -0.00240
Cl21 -0.00720 -0.00321 0.00530
Cl22 -0.00057 0.00052 0.00061
Cl23 -0.00194 0.00053 0.00009
Cl24 -0.00036 -0.00130 0.00012
K1 -0.00012 0.00074 -0.00019
Zn1 0.00042 -0.00066 0.00093
Zn2 -0.00868 0.01070 -0.00210
Zn3 0.00019 0.00062 -0.00120
Zn4 -0.05809 -0.02245 -0.00360
Zn5 0.00201 -0.00073 0.00088
Zn6 0.00263 -0.00155 -0.00007
Cs1 -0.00099 0.00018 0.00116
Cs2 -0.00013 0.00189 -0.00090
Cs3 0.00050 0.00013 0.00035
Cs4 -0.00317 0.00041 0.00411
Cs5 -0.00003 0.00013 0.00028
Cs6 0.00109 0.00054 -0.00058
Au1 -0.00083 -0.00037 -0.00075
Au2 -0.00107 0.00053 0.00090
Au3 -0.00018 0.00059 -0.00013
Au4 -0.00164 -0.00084 0.00251
Tl1 -0.00004 0.00122 -0.00018

Cl19 moved by 0.00009 0.01500 0.00002; energy -145739.363035
Cl1 0.00085 -0.00031 0.00190
Cl2 0.00041 0.00101 0.00138
Cl3 0.00136 0.00000 -0.00154
Cl4 0.00062 -0.00107 -0.00031
Cl5 -0.00148 0.00046 -0.00217
Cl6 0.00037 -0.00059 0.00126
Cl7 0.00055 -0.00132 0.00077
Cl8 -0.00064 0.00044 -0.00044
Cl9 -0.00019 0.00011 -0.00037
Cl10 -0.00138 -0.00112 0.00078
Cl11 0.00034 0.00030 -0.00160
Cl12 0.00015 0.00136 -0.00202
Cl13 0.00784 0.00802 -0.00333
Cl14 -0.00392 0.01249 0.00628
Cl15 -0.00001 0.00534 -0.00276
Cl16 -0.00238 0.00088 -0.00030
Cl17 0.00210 -0.00340 0.00093
Cl18 -0.00001 -0.00201 0.00061
Cl19 -0.02137 -0.08007 0.00461
Cl20 0.00714 0.01424 0.00176
Cl21 0.00447 0.00072 -0.00140
Cl22 -0.00044 0.00012 0.00068
Cl23 0.00085 -0.00034 0.00123
Cl24 -0.00048 -0.00106 0.00043
K1 -0.00002 -0.00045 0.00033
Zn1 0.00002 -0.00037 0.00014
Zn2 -0.00661 0.03152 -0.00795
Zn3 -0.00020 0.00077 -0.00192
Zn4 0.01491 0.01059 -0.00168
Zn5 0.00214 -0.00038 0.00080
Zn6 -0.00290 -0.00024 -0.00065
Cs1 -0.00041 0.00197 0.00142
Cs2 0.00002 0.00232 -0.00077
Cs3 0.00057 0.00021 0.00018
Cs4 -0.00031 0.00117 0.00084
Cs5 -0.00024 -0.00179 -0.00047
Cs6 0.00011 -0.00010 -0.00039
Au1 -0.00071 -0.00018 -0.00043
Au2 -0.00034 0.00075 0.00048
Au3 -0.00009 0.00051 -0.00011
Au4 -0.00016 -0.00060 0.00120
Tl1 -0.00052 0.00014 0.00258

Cl19 moved by -0.00009 -0.01500 -0.00002; energy -145739.363035
Cl1 0.00121 -0.00049 0.00253
Cl2 0.00012 0.00015 0.00114
Cl3 0.00030 -0.00048 -0.00050
Cl4 0.00055 -0.00073 -0.00051
Cl5 -0.00109 -0.00008 -0.00133
Cl6 -0.00011 -0.00062 0.00054
Cl7 0.00051 -0.00159 0.00067
Cl8 -0.00072 0.00053 -0.00123
Cl9 -0.00035 0.00046 0.00006
Cl10 -0.00116 -0.00096 0.00026
Cl11 0.00020 0.00055 -0.00132
Cl12 0.00008 0.00175 -0.00240
Cl13 -0.00888 -0.00898 0.00291
Cl14 0.00631 -0.01386 -0.00777
Cl15 0.00353 -0.00614 0.00707
Cl16 -0.00150 -0.00053 -0.00146
Cl17 -0.00169 -0.00009 0.00028
Cl18 0.00054 -0.00073 -0.00053
Cl19 0.02360 0.07758 -0.00404
Cl20 -0.00230 -0.01107 -0.00374
Cl21 -0.00528 -0.00119 0.00368
Cl22 -0.00046 0.00067 0.00065
Cl23 -0.00047 0.00136 0.00103
Cl24 0.00018 -0.00095 -0.00013
K1 -0.00027 0.00105 0.00009
Zn1 0.00035 -0.00050 0.00121
Zn2 0.00249 -0.02671 0.00803
Zn3 -0.00023 -0.00049 -0.00167
Zn4 -0.01876 -0.00974 -0.00180
Zn5 0.00186 -0.00116 0.00119
Zn6 0.00112 -0.00133 -0.00073
Cs1 0.00001 -0.00176 -0.00227
Cs2 -0.00007 0.00155 -0.00132
Cs3 0.00054 0.00017 0.00051
Cs4 0.00134 -0.00063 0.00002
Cs5 0.00056 0.00167 0.00017
Cs6 0.00028 0.00174 -0.00065
Au1 -0.00110 -0.00055 -0.00096
Au2 -0.00057 0.00020 0.00078
Au3 -0.00021 0.00082 -0.00021
Au4 -0.00142 -0.00072 0.00262
Tl1 0.00098 0.00183 -0.00089

Cl19 moved by 0.00335 0.00216 0.01446; energy -145739.363369
Cl1 0.00118 -0.00065 0.00272
Cl2 0.00037 0.00040 0.00064
Cl3 0.00073 -0.00037 -0.00075
Cl4 0.00090 -0.00072 -0.00008
Cl5 -0.00109 0.00018 -0.00122
Cl6 0.00032 -0.00055 0.00134
Cl7 0.00056 -0.00151 0.00097
Cl8 -0.00063 0.00035 0.00041
Cl9 -0.00039 0.00040 0.00025
Cl10 -0.00147 -0.00079 0.00104
Cl11 0.00030 0.00027 -0.00127
Cl12 0.00007 0.00142 -0.00176
Cl13 -0.00009 -0.00003 -0.00177
Cl14 -0.00096 0.00380 -0.00022
Cl15 0.00285 -0.00362 0.00447
Cl16 -0.00214 0.00031 -0.00073
Cl17 0.00821 -0.00331 0.00196
Cl18 0.00030 -0.00095 0.00346
Cl19 -0.02410 -0.01134 -0.02856
Cl20 0.00400 0.00576 -0.00145
Cl21 -0.00264 -0.00118 0.00190
Cl22 -0.00056 0.00054 0.00105
Cl23 0.00122 0.00071 0.00144
Cl24 -0.00016 -0.00085 0.00005
K1 -0.00007 0.00033 -0.00008
Zn1 0.00030 -0.00030 -0.00026
Zn2 0.00013 -0.00285 0.00558
Zn3 -0.00036 -0.00015 -0.00197
Zn4 0.01770 0.00883 0.00270
Zn5 0.00227 -0.00087 0.00012
Zn6 -0.00059 -0.00031 -0.00016
Cs1 -0.00156 0.00213 0.00740
Cs2 -0.00020 0.00200 -0.00183
Cs3 0.00058 0.00011 -0.00038
Cs4 -0.00272 0.00054 0.00285
Cs5 -0.00007 -0.00012 0.00002
Cs6 -0.00010 0.00102 0.00013
Au1 -0.00122 -0.00039 -0.00125
Au2 -0.00057 0.00019 0.00084
Au3 -0.00023 0.00082 -0.00035
Au4 -0.00082 -0.00031 0.00225
Tl1 0.00080 0.00104 0.00051

Cl19 moved by -0.00335 -0.00216 -0.01446; energy -145739.363373
Cl1 0.00088 -0.00015 0.00171
Cl2 0.00016 0.00075 0.00187
Cl3 0.00093 -0.00012 -0.00130
Cl4 0.00028 -0.00106 -0.00074
Cl5 -0.00148 0.00019 -0.00228
Cl6 -0.00005 -0.00067 0.00047
Cl7 0.00050 -0.00141 0.00046
Cl8 -0.00073 0.00062 -0.00205
Cl9 -0.00015 0.00018 -0.00055
Cl10 -0.00107 -0.00128 0.00001
Cl11 0.00024 0.00059 -0.00165
Cl12 0.00016 0.00169 -0.00265
Cl13 -0.00115 -0.00115 0.00142
Cl14 0.00348 -0.00547 -0.00147
Cl15 0.00070 0.00274 -0.00011
Cl16 -0.00175 0.00004 -0.00102
Cl17 -0.00795 -0.00013 -0.00078
Cl18 0.00022 -0.00181 -0.00353
Cl19 0.02517 0.01271 0.02731
Cl20 0.00099 -0.00230 -0.00046
Cl21 0.00185 0.00069 0.00035
Cl22 -0.00035 0.00025 0.00027
Cl23 -0.00082 0.00033 0.00084
Cl24 -0.00013 -0.00115 0.00025
K1 -0.00022 0.00027 0.00050
Zn1 0.00007 -0.00057 0.00160
Zn2 -0.00386 0.00398 -0.00434
Zn3 -0.00007 0.00041 -0.00162
Zn4 -0.02077 -0.00800 -0.00576
Zn5 0.00173 -0.00067 0.00187
Zn6 -0.00120 -0.00124 -0.00123
Cs1 0.00108 -0.00180 -0.00775
Cs2 0.00016 0.00186 -0.00027
Cs3 0.00053 0.00027 0.00107
Cs4 0.00384 -0.00001 -0.00200
Cs5 0.00039 0.00000 -0.00030
Cs6 0.00048 0.00061 -0.00117
Au1 -0.00059 -0.00033 -0.00015
Au2 -0.00035 0.00075 0.00040
Au3 -0.00007 0.00051 0.00003
Au4 -0.00076 -0.00100 0.00157
Tl1 -0.00033 0.00092 0.00116

Cl20 moved by 0.01500 -0.00002 0.00002; energy -145739.362959
Cl1 0.00090 -0.00036 0.00191
Cl2 0.00155 0.00071 0.00131
Cl3 0.00123 -0.00009 -0.00149
Cl4 0.00072 -0.00096 -0.00063
Cl5 -0.00146 0.00020 -0.00200
Cl6 0.00067 -0.00079 0.00228
Cl7 0.00081 -0.00149 0.00048
Cl8 -0.00073 0.00041 -0.00103
Cl9 -0.00016 0.00020 -0.00048
Cl10 -0.00132 -0.00105 0.00036
Cl11 0.00038 0.00032 -0.00118
Cl12 0.00022 0.00162 -0.00239
Cl13 -0.00011 -0.00061 -0.00002
Cl14 0.00073 -0.00091 -0.00024
Cl15 0.00128 -0.00118 0.00231
Cl16 0.00201 -0.00155 -0.01194
Cl17 0.00131 -0.00544 0.00168
Cl18 0.00076 -0.00025 -0.00063
Cl19 0.00185 0.00531 0.00031
Cl20 -0.09217 0.01428 0.07384
Cl21 0.00240 -0.00453 -0.00627
Cl22 -0.00049 0.00014 0.00024
Cl23 0.00051 0.00022 0.00106
Cl24 -0.00004 -0.00094 0.00000
K1 -0.00012 0.00001 0.00086
Zn1 -0.00020 -0.00039 0.00031
Zn2 -0.00144 -0.00011 0.00031
Zn3 -0.00044 0.00021 -0.00139
Zn4 0.00386 -0.00709 -0.00266
Zn5 0.00206 -0.00059 0.00150
Zn6 -0.00285 -0.00083 -0.00041
Cs1 0.00015 0.00029 -0.00034
Cs2 0.00010 0.00183 -0.00082
Cs3 0.00073 0.00009 0.00095
Cs4 -0.00043 -0.00007 -0.00001
Cs5 -0.00017 0.00006 -0.00048
Cs6 0.00324 0.00399 -0.00020
Au1 -0.00086 -0.00037 -0.00043
Au2 -0.00207 0.00070 0.00007
Au3 -0.00015 0.00075 -0.00027
Au4 0.07735 -0.00363 -0.05552
Tl1 0.00039 0.00188 0.00103

Cl20 moved by -0.01500 0.00002 -0.00002; energy -145739.362902
Cl1 0.00117 -0.00045 0.00253
Cl2 -0.00107 0.00045 0.00121
Cl3 0.00042 -0.00040 -0.00055
Cl4 0.00044 -0.00083 -0.00019
Cl5 -0.00111 0.00017 -0.00150
Cl6 -0.00042 -0.00042 -0.00052
Cl7 0.00025 -0.00142 0.00095
Cl8 -0.00062 0.00056 -0.00062
Cl9 -0.00039 0.00037 0.00017
Cl10 -0.00122 -0.00102 0.00069
Cl11 0.00016 0.00053 -0.00174
Cl12 0.00002 0.00149 -0.00203
Cl13 -0.00110 -0.00052 -0.00034
Cl14 0.00181 -0.00075 -0.00142
Cl15 0.00228 0.00029 0.00205
Cl16 -0.00568 0.00185 0.00987
Cl17 -0.00103 0.00201 -0.00056
Cl18 -0.00025 -0.00251 0.00071
Cl19 -0.00096 -0.00409 -0.00075
Cl20 0.09368 -0.01028 -0.07148
Cl21 -0.00318 0.00408 0.00861
Cl22 -0.00042 0.00065 0.00109
Cl23 -0.00014 0.00082 0.00121
Cl24 -0.00026 -0.00108 0.00031
K1 -0.00018 0.00059 -0.00045
Zn1 0.00056 -0.00049 0.00104
Zn2 -0.00238 0.00139 0.00080
Zn3 0.00002 0.00007 -0.00221
Zn4 -0.00663 0.00784 -0.00072
Zn5 0.00194 -0.00095 0.00049
Zn6 0.00109 -0.00075 -0.00099
Cs1 -0.00056 -0.00007 -0.00051
Cs2 -0.00015 0.00204 -0.00128
Cs3 0.00038 0.00029 -0.00026
Cs4 0.00152 0.00060 0.00085
Cs5 0.00051 -0.00019 0.00020
Cs6 -0.00294 -0.00248 -0.00086
Au1 -0.00094 -0.00035 -0.00097
Au2 0.00116 0.00023 0.00126
Au3 -0.00016 0.00058 -0.00005
Au4 -0.07572 0.00209 0.05530
Tl1 0.00008 0.00008 0.00065

Cl20 moved by 0.00009 0.01500 0.00002; energy -145739.362890
Cl1 0.00116 -0.00053 0.00240
Cl2 -0.00015 -0.00009 0.00078
Cl3 0.00031 -0.00057 -0.00064
Cl4 0.00056 -0.00071 -0.00031
Cl5 -0.00110 0.00014 -0.00144
Cl6 -0.00029 -0.00098 0.00089
Cl7 0.00046 -0.00141 0.00086
Cl8 -0.00088 0.00038 -0.00092
Cl9 -0.00032 0.00039 0.00007
Cl10 -0.00124 -0.00096 0.00059
Cl11 0.00021 0.00068 -0.00139
Cl12 0.00013 0.00139 -0.00198
Cl13 0.00011 0.00078 -0.00060
Cl14 0.00047 0.00393 -0.00223
Cl15 0.00157 0.00167 0.00220
Cl16 -0.00445 -0.00643 0.00161
Cl17 -0.00195 0.00352 0.00069
Cl18 0.00045 -0.00126 -0.00024
Cl19 0.00688 0.01339 0.00064
Cl20 0.01512 -0.10103 -0.01236
Cl21 -0.00615 0.00279 0.01035
Cl22 -0.00045 0.00073 0.00097
Cl23 0.00005 0.00085 0.00136
Cl24 -0.00017 -0.00080 -0.00002
K1 -0.00026 0.00074 0.00003
Zn1 0.00057 -0.00023 0.00028
Zn2 -0.00082 -0.00410 0.00157
Zn3 -0.00022 -0.00055 -0.00205
Zn4 -0.01508 0.06637 0.00168
Zn5 0.00192 -0.00101 0.00062
Zn6 0.00118 0.00001 -0.00028
Cs1 -0.00040 -0.00035 -0.00107
Cs2 -0.00004 0.00170 -0.00113
Cs3 0.00038 0.00039 -0.00002
Cs4 0.00078 0.00080 0.00106
Cs5 0.00090 -0.00009 0.00055
Cs6 0.00273 0.00292 0.00030
Au1 -0.00102 -0.00032 -0.00097
Au2 -0.00112 0.00245 -0.00350
Au3 -0.00014 0.00055 -0.00019
Au4 -0.00029 0.01482 0.00151
Tl1 0.00057 0.00006 0.00030

Cl20 moved by -0.00009 -0.01500 -0.00002; energy -145739.362866
Cl1 0.00090 -0.00027 0.00204
Cl2 0.00067 0.00125 0.00174
Cl3 0.00134 0.00008 -0.00140
Cl4 0.00061 -0.00109 -0.00051
Cl5 -0.00148 0.00023 -0.00206
Cl6 0.00056 -0.00024 0.00092
Cl7 0.00060 -0.00150 0.00057
Cl8 -0.00048 0.00058 -0.00074
Cl9 -0.00022 0.00018 -0.00038
Cl10 -0.00130 -0.00111 0.00046
Cl11 0.00033 0.00018 -0.00153
Cl12 0.00011 0.00173 -0.00244
Cl13 -0.00132 -0.00191 0.00024
Cl14 0.00207 -0.00572 0.00067
Cl15 0.00199 -0.00258 0.00214
Cl16 0.00061 0.00678 -0.00336
Cl17 0.00220 -0.00689 0.00049
Cl18 0.00007 -0.00150 0.00031
Cl19 -0.00580 -0.01190 -0.00103
Cl20 -0.00832 0.09895 0.00906
Cl21 0.00530 -0.00324 -0.00799
Cl22 -0.00045 0.00006 0.00036
Cl23 0.00033 0.00018 0.00091
Cl24 -0.00012 -0.00121 0.00033
K1 -0.00004 -0.00014 0.00038
Zn1 -0.00021 -0.00064 0.00106
Zn2 -0.00298 0.00538 -0.00047
Zn3 -0.00021 0.00082 -0.00155
Zn4 0.01087 -0.06017 -0.00430
Zn5 0.00208 -0.00053 0.00137
Zn6 -0.00297 -0.00157 -0.00111
Cs1 0.00000 0.00058 0.00022
Cs2 -0.00001 0.00217 -0.00096
Cs3 0.00073 0.00000 0.00071
Cs4 0.00030 -0.00027 -0.00023
Cs5 -0.00058 -0.00004 -0.00084
Cs6 -0.00248 -0.00139 -0.00137
Au1 -0.00079 -0.00041 -0.00043
Au2 0.00022 -0.00151 0.00474
Au3 -0.00017 0.00078 -0.00012
Au4 -0.00187 -0.01599 0.00271
Tl1 -0.00011 0.00191 0.00139

Cl20 moved by 0.00335 0.00216 0.01446; energy -145739.363189
Cl1 0.00124 -0.00048 0.00284
Cl2 -0.00034 0.00040 0.00077
Cl3 0.00032 -0.00045 -0.00033
Cl4 0.00049 -0.00090 0.00004
Cl5 -0.00113 0.00027 -0.00134
Cl6 0.00297 -0.00069 0.00359
Cl7 0.00071 -0.00120 0.00113
Cl8 -0.00053 0.00060 0.00024
Cl9 -0.00033 0.00028 0.00023
Cl10 -0.00125 -0.00106 0.00090
Cl11 0.00028 0.00042 -0.00152
Cl12 0.00033 0.00117 -0.00167
Cl13 -0.00019 -0.00002 -0.00078
Cl14 0.00130 -0.00155 -0.00090
Cl15 0.00177 0.00060 0.00164
Cl16 -0.00707 -0.00023 -0.00177
Cl17 0.00110 -0.00260 0.00022
Cl18 -0.00113 -0.00324 0.00107
Cl19 0.00307 0.00612 -0.00120
Cl20 0.05261 -0.02057 -0.06945
Cl21 -0.00754 0.00535 0.01111
Cl22 -0.00037 0.00072 0.00130
Cl23 -0.00010 0.00098 0.00120
Cl24 -0.00009 -0.00109 0.00020
K1 -0.00010 0.00071 -0.00062
Zn1 -0.00031 -0.00031 -0.00099
Zn2 -0.00156 -0.00125 0.00203
Zn3 -0.00009 -0.00005 -0.00235
Zn4 -0.00405 0.01066 -0.00014
Zn5 0.00193 -0.00084 0.00003
Zn6 0.00157 -0.00054 -0.00047
Cs1 -0.00052 -0.00030 -0.00125
Cs2 -0.00013 0.00247 -0.00162
Cs3 0.00073 0.00000 -0.00046
Cs4 0.00039 0.00042 0.00133
Cs5 -0.00029 0.00040 -0.00033
Cs6 0.00228 0.00308 0.00039
Au1 -0.00117 -0.00040 -0.00132
Au2 0.00063 -0.00294 0.00533
Au3 -0.00019 0.00067 -0.00022
Au4 -0.04545 0.00462 0.05214
Tl1 0.00022 0.00076 0.00098

Cl20 moved by -0.00335 -0.00216 -0.01446; energy -145739.363189
Cl1 0.00083 -0.00032 0.00160
Cl2 0.00087 0.00075 0.00173
Cl3 0.00133 -0.00004 -0.00171
Cl4 0.00068 -0.00090 -0.00086
Cl5 -0.00144 0.00011 -0.00216
Cl6 -0.00278 -0.00052 -0.00187
Cl7 0.00034 -0.00172 0.00030
Cl8 -0.00083 0.00037 -0.00190
Cl9 -0.00021 0.00029 -0.00053
Cl10 -0.00128 -0.00101 0.00015
Cl11 0.00026 0.00043 -0.00139
Cl12 -0.00010 0.00195 -0.00276
Cl13 -0.00102 -0.00112 0.00042
Cl14 0.00123 -0.00011 -0.00075
Cl15 0.00178 -0.00149 0.00272
Cl16 0.00338 0.00059 0.00001
Cl17 -0.00078 -0.00091 0.00094
Cl18 0.00166 0.00050 -0.00101
Cl19 -0.00216 -0.00491 0.00074
Cl20 -0.04954 0.02402 0.06869
Cl21 0.00658 -0.00571 -0.00865
Cl22 -0.00053 0.00007 0.00003
Cl23 0.00046 0.00005 0.00107
Cl24 -0.00020 -0.00092 0.00011
K1 -0.00020 -0.00010 0.00103
Zn1 0.00067 -0.00056 0.00235
Zn2 -0.00225 0.00254 -0.00094
Zn3 -0.00033 0.00032 -0.00124
Zn4 0.00111 -0.00981 -0.00338
Zn5 0.00207 -0.00070 0.00197
Zn6 -0.00332 -0.00102 -0.00091
Cs1 0.00012 0.00053 0.00040
Cs2 0.00008 0.00139 -0.00048
Cs3 0.00038 0.00039 0.00115
Cs4 0.00069 0.00011 -0.00050
Cs5 0.00062 -0.00053 0.00005
Cs6 -0.00191 -0.00147 -0.00141
Au1 -0.00064 -0.00033 -0.00008
Au2 -0.00153 0.00397 -0.00415
Au3 -0.00011 0.00067 -0.00010
Au4 0.04577 -0.00602 -0.04938
Tl1 0.00024 0.00120 0.00070

Cl21 moved by 0.01500 -0.00002 0.00002; energy -145739.362880
Cl1 0.00379 -0.00150 0.00566
Cl2 0.00973 0.00638 0.00876
Cl3 0.01020 0.00321 -0.00916
Cl4 0.00178 -0.00093 -0.00110
Cl5 -0.00110 0.00030 -0.00160
Cl6 -0.00015 -0.00070 0.00073
Cl7 0.00038 -0.00150 0.00049
Cl8 -0.00071 0.00046 -0.00067
Cl9 -0.00038 0.00037 -0.00051
Cl10 -0.00173 -0.00098 0.00062
Cl11 0.00026 0.00050 -0.00152
Cl12 -0.00006 0.00170 -0.00249
Cl13 0.00061 -0.00001 0.00010
Cl14 0.00132 -0.00024 -0.00061
Cl15 0.00179 -0.00032 0.00177
Cl16 -0.00130 0.00033 -0.00108
Cl17 -0.00143 -0.00201 0.00018
Cl18 0.00042 -0.00130 -0.00039
Cl19 0.00726 0.00548 -0.00487
Cl20 0.00525 -0.00401 -0.00809
Cl21 -0.09837 -0.00788 0.01181
Cl22 -0.00110 -0.00058 -0.00084
Cl23 0.00867 -0.00766 0.00133
Cl24 -0.00047 -0.00114 0.00001
K1 0.00161 0.00031 -0.00002
Zn1 0.00057 -0.00038 0.00091
Zn2 -0.00242 -0.00199 0.00109
Zn3 0.00043 0.00203 0.00098
Zn4 0.00520 0.00363 -0.00821
Zn5 0.00263 -0.00047 0.00151
Zn6 0.04803 0.00258 0.00238
Cs1 0.00348 0.00332 0.00093
Cs2 -0.00009 0.00189 -0.00073
Cs3 0.00033 0.00057 0.00145
Cs4 -0.00022 0.00086 -0.00044
Cs5 -0.00173 -0.00065 -0.00019
Cs6 0.00124 0.00038 -0.00112
Au1 -0.00103 -0.00076 -0.00165
Au2 -0.00030 0.00051 0.00091
Au3 -0.00012 0.00056 -0.00008
Au4 -0.00218 -0.00146 0.00250
Tl1 -0.00010 0.00110 0.00121

Cl21 moved by -0.01500 0.00002 -0.00002; energy -145739.362864
Cl1 -0.00168 0.00067 -0.00115
Cl2 -0.00937 -0.00533 -0.00638
Cl3 -0.00874 -0.00377 0.00727
Cl4 -0.00059 -0.00086 0.00028
Cl5 -0.00147 0.00008 -0.00189
Cl6 0.00042 -0.00052 0.00108
Cl7 0.00067 -0.00141 0.00094
Cl8 -0.00065 0.00051 -0.00098
Cl9 -0.00016 0.00021 0.00020
Cl10 -0.00082 -0.00109 0.00042
Cl11 0.00028 0.00035 -0.00140
Cl12 0.00030 0.00142 -0.00193
Cl13 -0.00182 -0.00112 -0.00046
Cl14 0.00120 -0.00141 -0.00104
Cl15 0.00176 -0.00056 0.00259
Cl16 -0.00260 0.00002 -0.00067
Cl17 0.00175 -0.00151 0.00106
Cl18 0.00010 -0.00146 0.00046
Cl19 -0.00624 -0.00419 0.00435
Cl20 -0.00033 0.00744 0.00614
Cl21 0.10305 0.00754 -0.00908
Cl22 0.00020 0.00136 0.00216
Cl23 -0.00849 0.00885 0.00090
Cl24 0.00017 -0.00087 0.00029
K1 -0.00191 0.00030 0.00042
Zn1 -0.00020 -0.00049 0.00043
Zn2 -0.00137 0.00325 0.00000
Zn3 -0.00087 -0.00176 -0.00457
Zn4 -0.00816 -0.00262 0.00443
Zn5 0.00137 -0.00106 0.00048
Zn6 -0.05502 -0.00453 -0.00400
Cs1 -0.00370 -0.00291 -0.00166
Cs2 0.00004 0.00197 -0.00137
Cs3 0.00078 -0.00019 -0.00076
Cs4 0.00129 -0.00034 0.00127
Cs5 0.00205 0.00053 -0.00009
Cs6 -0.00085 0.00125 0.00008
Au1 -0.00078 0.00003 0.00025
Au2 -0.00061 0.00044 0.00035
Au3 -0.00018 0.00077 -0.00025
Au4 0.00060 0.00017 0.00131
Tl1 0.00056 0.00086 0.00047

Cl21 moved by 0.00009 0.01500 0.00002; energy -145739.363451
Cl1 0.00002 -0.00020 0.00094
Cl2 0.00474 0.00169 0.00478
Cl3 0.00385 -0.00058 -0.00347
Cl4 0.00086 -0.00051 -0.00017
Cl5 -0.00134 0.00020 -0.00200
Cl6 0.00013 -0.00079 0.00092
Cl7 0.00044 -0.00152 0.00058
Cl8 -0.00070 0.00035 -0.00066
Cl9 -0.00028 0.00072 -0.00023
Cl10 -0.00132 -0.00066 0.00050
Cl11 0.00024 0.00067 -0.00162
Cl12 0.00018 0.00147 -0.00204
Cl13 -0.00041 -0.00014 -0.00038
Cl14 0.00133 -0.00025 -0.00079
Cl15 0.00184 -0.00007 0.00193
Cl16 -0.00224 0.00011 -0.00055
Cl17 -0.00186 -0.00013 -0.00565
Cl18 0.00024 -0.00157 -0.00004
Cl19 0.00342 0.00156 -0.00203
Cl20 -0.00179 0.00474 0.00525
Cl21 -0.00895 -0.02316 0.00563
Cl22 -0.00097 0.00264 0.00335
Cl23 -0.00407 0.00333 0.00098
Cl24 0.00011 -0.00006 0.00005
K1 0.00034 0.00230 -0.00121
Zn1 0.00028 -0.00012 0.00067
Zn2 -0.00203 -0.00055 0.00096
Zn3 -0.00013 -0.00144 -0.00231
Zn4 0.00071 0.00396 -0.00563
Zn5 0.00173 -0.00156 0.00060
Zn6 0.00164 0.00221 -0.00138
Cs1 0.00378 0.00324 0.00111
Cs2 -0.00005 0.00181 -0.00097
Cs3 0.00058 0.00053 0.00044
Cs4 0.00075 0.00085 0.00054
Cs5 -0.00003 -0.00069 -0.00009
Cs6 0.00026 -0.00015 -0.00077
Au1 -0.00099 -0.00032 -0.00025
Au2 -0.00053 0.00081 0.00076
Au3 -0.00015 0.00047 -0.00004
Au4 0.00017 0.00006 0.00132
Tl1 0.00020 0.00073 0.00100

Cl21 moved by -0.00009 -0.01500 -0.00002; energy -145739.363458
Cl1 0.00206 -0.00060 0.00351
Cl2 -0.00422 -0.00051 -0.00227
Cl3 -0.00219 0.00011 0.00142
Cl4 0.00032 -0.00128 -0.00065
Cl5 -0.00123 0.00017 -0.00149
Cl6 0.00014 -0.00043 0.00089
Cl7 0.00062 -0.00139 0.00086
Cl8 -0.00066 0.00062 -0.00100
Cl9 -0.00027 -0.00015 -0.00007
Cl10 -0.00122 -0.00141 0.00055
Cl11 0.00030 0.00019 -0.00130
Cl12 0.00006 0.00164 -0.00237
Cl13 -0.00079 -0.00100 0.00003
Cl14 0.00120 -0.00140 -0.00087
Cl15 0.00171 -0.00082 0.00243
Cl16 -0.00165 0.00023 -0.00120
Cl17 0.00214 -0.00336 0.00680
Cl18 0.00028 -0.00119 0.00011
Cl19 -0.00250 -0.00037 0.00160
Cl20 0.00681 -0.00127 -0.00726
Cl21 0.00770 0.02277 -0.00384
Cl22 0.00004 -0.00181 -0.00196
Cl23 0.00442 -0.00231 0.00128
Cl24 -0.00041 -0.00196 0.00025
K1 -0.00066 -0.00180 0.00177
Zn1 0.00009 -0.00075 0.00067
Zn2 -0.00178 0.00183 0.00014
Zn3 -0.00029 0.00172 -0.00127
Zn4 -0.00364 -0.00317 0.00245
Zn5 0.00227 0.00002 0.00139
Zn6 -0.00307 -0.00372 0.00006
Cs1 -0.00406 -0.00296 -0.00188
Cs2 0.00000 0.00205 -0.00112
Cs3 0.00053 -0.00015 0.00025
Cs4 0.00032 -0.00033 0.00028
Cs5 0.00035 0.00056 -0.00019
Cs6 0.00012 0.00178 -0.00027
Au1 -0.00081 -0.00041 -0.00114
Au2 -0.00038 0.00014 0.00050
Au3 -0.00016 0.00086 -0.00028
Au4 -0.00177 -0.00135 0.00250
Tl1 0.00026 0.00124 0.00068

Cl21 moved by 0.00335 0.00216 0.01446; energy -145739.363034
Cl1 0.00382 -0.00165 0.00522
Cl2 0.00684 0.00423 0.00389
Cl3 -0.00369 -0.00194 0.00103
Cl4 0.00086 -0.00062 -0.00047
Cl5 -0.00095 0.00024 -0.00066
Cl6 0.00053 -0.00055 0.00181
Cl7 0.00075 -0.00147 0.00128
Cl8 -0.00069 0.00054 0.00006
Cl9 -0.00059 0.00060 0.00078
Cl10 -0.00104 -0.00102 0.00099
Cl11 0.00030 -0.00007 -0.00079
Cl12 0.00027 0.00123 -0.00119
Cl13 -0.00064 -0.00070 -0.00023
Cl14 0.00131 -0.00077 -0.00192
Cl15 0.00137 -0.00049 0.00251
Cl16 -0.00248 0.00014 0.00002
Cl17 0.00279 -0.00804 0.01128
Cl18 0.00005 -0.00161 0.00062
Cl19 -0.00161 -0.00062 0.00056
Cl20 -0.00460 0.00967 0.00849
Cl21 -0.01454 -0.00100 -0.07910
Cl22 -0.00142 0.00413 0.00378
Cl23 0.00142 -0.00094 -0.00051
Cl24 -0.00034 -0.00102 -0.00058
K1 -0.00022 0.00041 0.00075
Zn1 -0.00012 -0.00043 -0.00098
Zn2 -0.00188 0.00151 0.00126
Zn3 0.00093 -0.00032 -0.00026
Zn4 -0.01116 -0.00658 0.03985
Zn5 0.00148 -0.00151 -0.00087
Zn6 0.02044 0.00033 0.00593
Cs1 0.00294 0.00248 0.00180
Cs2 -0.00006 0.00215 -0.00197
Cs3 0.00075 0.00002 -0.00088
Cs4 -0.00006 0.00047 -0.00008
Cs5 0.00004 0.00006 0.00116
Cs6 -0.00004 0.00084 -0.00022
Au1 -0.00098 -0.00072 -0.00226
Au2 -0.00034 0.00026 -0.00001
Au3 -0.00026 0.00119 -0.00063
Au4 0.00033 0.00090 0.00078
Tl1 0.00046 0.00069 -0.00024

Cl21 moved by -0.00335 -0.00216 -0.01446; energy -145739.362994
Cl1 -0.00168 0.00081 -0.00073
Cl2 -0.00640 -0.00313 -0.00140
Cl3 0.00537 0.00146 -0.00315
Cl4 0.00031 -0.00117 -0.00036
Cl5 -0.00162 0.00013 -0.00284
Cl6 -0.00026 -0.00067 0.00000
Cl7 0.00031 -0.00144 0.00016
Cl8 -0.00067 0.00043 -0.00171
Cl9 0.00004 -0.00002 -0.00108
Cl10 -0.00150 -0.00105 0.00005
Cl11 0.00024 0.00092 -0.00213
Cl12 -0.00003 0.00188 -0.00322
Cl13 -0.00057 -0.00044 -0.00011
Cl14 0.00122 -0.00088 0.00026
Cl15 0.00219 -0.00040 0.00186
Cl16 -0.00142 0.00021 -0.00178
Cl17 -0.00255 0.00473 -0.01032
Cl18 0.00047 -0.00114 -0.00055
Cl19 0.00248 0.00180 -0.00099
Cl20 0.00973 -0.00638 -0.01057
Cl21 0.01230 -0.00019 0.08415
Cl22 0.00047 -0.00324 -0.00238
Cl23 -0.00101 0.00194 0.00278
Cl24 0.00004 -0.00099 0.00088
K1 -0.00007 0.00015 -0.00029
Zn1 0.00048 -0.00045 0.00232
Zn2 -0.00193 -0.00021 -0.00018
Zn3 -0.00134 0.00060 -0.00329
Zn4 0.00963 0.00814 -0.04608
Zn5 0.00251 -0.00004 0.00285
Zn6 -0.02238 -0.00183 -0.00702
Cs1 -0.00322 -0.00217 -0.00262
Cs2 0.00001 0.00172 -0.00012
Cs3 0.00036 0.00037 0.00157
Cs4 0.00114 0.00006 0.00090
Cs5 0.00028 -0.00019 -0.00144
Cs6 0.00042 0.00078 -0.00084
Au1 -0.00083 -0.00001 0.00085
Au2 -0.00058 0.00069 0.00127
Au3 -0.00004 0.00014 0.00031
Au4 -0.00192 -0.00222 0.00305
Tl1 0.00000 0.00127 0.00191

Cl22 moved by 0.01500 -0.00002 0.00002; energy -145739.363107
Cl1 0.00128 -0.00031 0.00197
Cl2 0.00020 0.00071 0.00167
Cl3 0.00098 0.00065 -0.00124
Cl4 0.01442 -0.00601 -0.00124
Cl5 -0.00091 0.00051 -0.00174
Cl6 0.00044 -0.00073 0.00128
Cl7 0.00085 -0.00235 0.00121
Cl8 0.00038 0.00041 -0.00075
Cl9 -0.00075 -0.00116 -0.00097
Cl10 0.00701 0.00796 0.00187
Cl11 0.00035 0.00042 -0.00112
Cl12 0.00019 0.00105 0.00369
Cl13 -0.00029 -0.00060 0.00018
Cl14 0.00135 -0.00070 -0.00105
Cl15 0.00174 -0.00047 0.00233
Cl16 -0.00212 0.00017 -0.00078
Cl17 0.00000 -0.00163 0.00076
Cl18 0.00025 -0.00151 -0.00003
Cl19 0.00057 0.00061 -0.00036
Cl20 0.00245 0.00173 -0.00088
Cl21 -0.00106 -0.00075 0.00039
Cl22 -0.06863 0.01303 -0.03151
Cl23 0.00327 0.00276 0.00661
Cl24 0.00002 -0.00493 0.00291
K1 0.00095 0.00020 0.00097
Zn1 -0.00132 0.00080 -0.00035
Zn2 -0.00233 0.00067 0.00058
Zn3 0.02901 -0.01757 0.01931
Zn4 -0.00139 0.00039 -0.00165
Zn5 0.00686 0.00250 0.00513
Zn6 0.00052 -0.00259 -0.00063
Cs1 0.00358 -0.00061 -0.00198
Cs2 -0.00094 0.00219 -0.00079
Cs3 0.00520 0.00239 -0.00341
Cs4 0.00051 0.00019 -0.00052
Cs5 -0.00083 0.00050 -0.00033
Cs6 0.00045 0.00078 -0.00123
Au1 -0.00108 -0.00035 -0.00087
Au2 -0.00058 0.00044 0.00057
Au3 -0.00040 0.00093 -0.00044
Au4 -0.00071 -0.00067 0.00183
Tl1 0.00049 0.00094 0.00057

Cl22 moved by -0.01500 0.00002 -0.00002; energy -145739.363112
Cl1 0.00078 -0.00050 0.00246
Cl2 0.00032 0.00044 0.00085
Cl3 0.00066 -0.00116 -0.00080
Cl4 -0.01354 0.00436 0.00045
Cl5 -0.00167 -0.00014 -0.00176
Cl6 -0.00018 -0.00049 0.00052
Cl7 0.00021 -0.00057 0.00022
Cl8 -0.00173 0.00055 -0.00090
Cl9 0.00024 0.00166 0.00062
Cl10 -0.00948 -0.00989 -0.00080
Cl11 0.00019 0.00043 -0.00180
Cl12 0.00000 0.00208 -0.00815
Cl13 -0.00091 -0.00054 -0.00054
Cl14 0.00117 -0.00095 -0.00060
Cl15 0.00182 -0.00042 0.00203
Cl16 -0.00177 0.00017 -0.00097
Cl17 0.00029 -0.00183 0.00040
Cl18 0.00028 -0.00124 0.00009
Cl19 0.00034 0.00060 -0.00008
Cl20 0.00253 0.00172 -0.00106
Cl21 0.00024 0.00025 0.00190
Cl22 0.06938 -0.01365 0.03457
Cl23 -0.00293 -0.00173 -0.00442
Cl24 -0.00031 0.00286 -0.00258
K1 -0.00124 0.00041 -0.00056
Zn1 0.00170 -0.00168 0.00167
Zn2 -0.00148 0.00060 0.00052
Zn3 -0.03097 0.01923 -0.02470
Zn4 -0.00152 0.00055 -0.00175
Zn5 -0.00292 -0.00400 -0.00305
Zn6 -0.00228 0.00103 -0.00075
Cs1 -0.00366 0.00079 0.00101
Cs2 0.00088 0.00167 -0.00131
Cs3 -0.00421 -0.00212 0.00428
Cs4 0.00057 0.00034 0.00135
Cs5 0.00115 -0.00063 0.00004
Cs6 -0.00006 0.00085 0.00017
Au1 -0.00073 -0.00037 -0.00053
Au2 -0.00033 0.00052 0.00068
Au3 0.00009 0.00040 0.00012
Au4 -0.00087 -0.00063 0.00200
Tl1 -0.00003 0.00103 0.00113

Cl22 moved by 0.00009 0.01500 0.00002; energy -145739.363068
Cl1 0.00108 0.00008 0.00203
Cl2 0.00040 0.00122 0.00154
Cl3 0.00195 0.00191 -0.00041
Cl4 -0.00357 -0.00116 -0.00080
Cl5 -0.00118 0.00071 -0.00184
Cl6 0.00024 -0.00066 0.00094
Cl7 0.00000 -0.00018 -0.00028
Cl8 -0.00071 0.00029 -0.00104
Cl9 -0.00293 0.00789 0.00523
Cl10 0.00739 0.00538 0.00272
Cl11 0.00023 0.00062 -0.00142
Cl12 0.00094 -0.00009 -0.00047
Cl13 -0.00063 -0.00077 0.00013
Cl14 0.00134 -0.00115 -0.00089
Cl15 0.00165 -0.00052 0.00234
Cl16 -0.00198 0.00049 -0.00090
Cl17 0.00026 -0.00195 0.00093
Cl18 0.00020 -0.00168 -0.00001
Cl19 0.00033 0.00033 0.00001
Cl20 0.00224 0.00206 -0.00062
Cl21 -0.00137 0.00195 0.00480
Cl22 0.01238 -0.07529 -0.01093
Cl23 0.00143 0.00070 0.00321
Cl24 -0.00224 0.00588 -0.00597
K1 -0.00019 -0.00173 0.00050
Zn1 0.00026 0.00009 0.00163
Zn2 -0.00190 0.00113 0.00045
Zn3 -0.02341 0.01916 -0.01844
Zn4 -0.00092 0.00065 -0.00307
Zn5 0.00849 0.03217 0.02424
Zn6 -0.00188 -0.00202 -0.00225
Cs1 0.00065 0.00088 -0.00022
Cs2 -0.00005 0.00211 -0.00172
Cs3 0.00216 0.00126 -0.00109
Cs4 0.00051 0.00031 0.00011
Cs5 0.00045 -0.00060 0.00008
Cs6 0.00007 0.00087 -0.00013
Au1 -0.00091 -0.00042 -0.00056
Au2 -0.00043 0.00048 0.00061
Au3 -0.00003 -0.00023 -0.00008
Au4 -0.00070 -0.00060 0.00184
Tl1 0.00039 0.00043 -0.00019

Cl22 moved by -0.00009 -0.01500 -0.00002; energy -145739.363064
Cl1 0.00098 -0.00089 0.00240
Cl2 0.00012 -0.00006 0.00097
Cl3 -0.00035 -0.00245 -0.00166
Cl4 0.00476 -0.00066 -0.00003
Cl5 -0.00139 -0.00034 -0.00166
Cl6 0.00003 -0.00056 0.00086
Cl7 0.00108 -0.00277 0.00175
Cl8 -0.00064 0.00068 -0.00062
Cl9 0.00232 -0.00718 -0.00544
Cl10 -0.00979 -0.00739 -0.00164
Cl11 0.00032 0.00022 -0.00149
Cl12 -0.00072 0.00325 -0.00403
Cl13 -0.00057 -0.00037 -0.00048
Cl14 0.00119 -0.00050 -0.00075
Cl15 0.00190 -0.00037 0.00203
Cl16 -0.00191 -0.00014 -0.00085
Cl17 0.00003 -0.00151 0.00023
Cl18 0.00032 -0.00107 0.00008
Cl19 0.00058 0.00088 -0.00043
Cl20 0.00274 0.00138 -0.00132
Cl21 0.00058 -0.00250 -0.00263
Cl22 -0.01319 0.07445 0.01098
Cl23 -0.00102 0.00040 -0.00088
Cl24 0.00192 -0.00779 0.00616
K1 -0.00011 0.00236 -0.00008
Zn1 0.00011 -0.00099 -0.00031
Zn2 -0.00190 0.00014 0.00063
Zn3 0.02219 -0.01892 0.01429
Zn4 -0.00200 0.00028 -0.00031
Zn5 -0.00384 -0.03228 -0.02040
Zn6 0.00014 0.00043 0.00090
Cs1 -0.00110 -0.00067 -0.00061
Cs2 0.00001 0.00175 -0.00036
Cs3 -0.00107 -0.00088 0.00181
Cs4 0.00057 0.00021 0.00072
Cs5 -0.00012 0.00048 -0.00037
Cs6 0.00032 0.00076 -0.00093
Au1 -0.00089 -0.00031 -0.00083
Au2 -0.00049 0.00048 0.00065
Au3 -0.00028 0.00158 -0.00025
Au4 -0.00088 -0.00070 0.00198
Tl1 0.00007 0.00154 0.00187

Cl22 moved by 0.00335 0.00216 0.01446; energy -145739.362965
Cl1 0.00114 -0.00008 0.00133
Cl2 0.00048 0.00092 0.00219
Cl3 0.00154 0.00129 -0.00207
Cl4 0.00608 -0.00342 -0.00248
Cl5 -0.00146 0.00001 -0.00170
Cl6 0.00082 -0.00097 0.00174
Cl7 0.00080 -0.00268 0.00108
Cl8 0.00041 0.00030 -0.00129
Cl9 -0.00255 0.00719 0.00261
Cl10 0.00600 0.00625 0.00016
Cl11 0.00040 0.00061 -0.00086
Cl12 0.00428 -0.00049 0.01421
Cl13 -0.00036 -0.00073 0.00101
Cl14 0.00104 -0.00077 -0.00044
Cl15 0.00153 -0.00055 0.00312
Cl16 -0.00223 0.00026 -0.00033
Cl17 0.00011 -0.00167 0.00149
Cl18 0.00000 -0.00159 0.00044
Cl19 0.00052 0.00058 0.00016
Cl20 0.00204 0.00207 -0.00021
Cl21 -0.00212 0.00247 0.00450
Cl22 -0.04530 -0.01937 -0.07898
Cl23 0.00610 0.00425 0.00935
Cl24 0.00161 -0.00912 0.00398
K1 0.00082 -0.00022 0.00219
Zn1 -0.00279 0.00254 0.00022
Zn2 -0.00211 0.00081 -0.00065
Zn3 0.01994 -0.01155 0.01771
Zn4 -0.00095 0.00033 -0.00352
Zn5 0.00966 0.02430 0.02493
Zn6 -0.00045 -0.00429 -0.00089
Cs1 -0.00132 0.00030 0.00119
Cs2 -0.00048 0.00202 -0.00107
Cs3 -0.00177 -0.00123 0.00448
Cs4 0.00046 0.00012 -0.00172
Cs5 -0.00106 0.00037 0.00002
Cs6 0.00046 0.00083 -0.00212
Au1 -0.00082 -0.00032 -0.00020
Au2 -0.00049 0.00045 0.00040
Au3 -0.00045 0.00079 -0.00051
Au4 -0.00031 -0.00060 0.00139
Tl1 0.00076 0.00059 -0.00089

Cl22 moved by -0.00335 -0.00216 -0.01446; energy -145739.362954
Cl1 0.00092 -0.00072 0.00310
Cl2 0.00004 0.00023 0.00033
Cl3 0.00011 -0.00179 0.00004
Cl4 -0.00484 0.00162 0.00166
Cl5 -0.00111 0.00037 -0.00181
Cl6 -0.00055 -0.00025 0.00006
Cl7 0.00026 -0.00025 0.00035
Cl8 -0.00176 0.00067 -0.00038
Cl9 0.00201 -0.00657 -0.00292
Cl10 -0.00851 -0.00827 0.00085
Cl11 0.00014 0.00025 -0.00206
Cl12 -0.00395 0.00358 -0.01816
Cl13 -0.00085 -0.00040 -0.00136
Cl14 0.00148 -0.00088 -0.00121
Cl15 0.00202 -0.00034 0.00124
Cl16 -0.00167 0.00009 -0.00143
Cl17 0.00018 -0.00180 -0.00034
Cl18 0.00052 -0.00116 -0.00037
Cl19 0.00039 0.00063 -0.00059
Cl20 0.00294 0.00138 -0.00173
Cl21 0.00135 -0.00307 -0.00230
Cl22 0.04528 0.01682 0.07930
Cl23 -0.00588 -0.00329 -0.00729
Cl24 -0.00191 0.00718 -0.00367
K1 -0.00112 0.00083 -0.00178
Zn1 0.00314 -0.00339 0.00114
Zn2 -0.00169 0.00046 0.00174
Zn3 -0.02192 0.01292 -0.02211
Zn4 -0.00196 0.00062 0.00012
Zn5 -0.00494 -0.02356 -0.02135
Zn6 -0.00133 0.00275 -0.00050
Cs1 0.00090 -0.00008 -0.00203
Cs2 0.00043 0.00184 -0.00101
Cs3 0.00281 0.00157 -0.00375
Cs4 0.00062 0.00041 0.00255
Cs5 0.00138 -0.00049 -0.00031
Cs6 -0.00008 0.00080 0.00107
Au1 -0.00099 -0.00040 -0.00119
Au2 -0.00042 0.00051 0.00086
Au3 0.00014 0.00053 0.00019
Au4 -0.00128 -0.00070 0.00244
Tl1 -0.00030 0.00138 0.00258

Cl23 moved by 0.01500 -0.00002 0.00002; energy -145739.363395
Cl1 0.00128 -0.00033 0.00238
Cl2 -0.00088 0.00042 0.00154
Cl3 -0.00066 -0.00088 -0.00111
Cl4 0.00149 -0.00287 -0.00450
Cl5 -0.00125 0.00013 -0.00165
Cl6 0.00012 -0.00064 0.00090
Cl7 0.00060 -0.00149 0.00080
Cl8 -0.00050 0.00054 -0.00097
Cl9 -0.00054 0.00051 0.00011
Cl10 -0.00082 -0.00081 0.00053
Cl11 0.00027 0.00040 -0.00139
Cl12 0.00027 0.00143 -0.00153
Cl13 0.00040 -0.00205 0.00173
Cl14 0.00163 -0.00102 -0.00095
Cl15 0.00197 -0.00050 0.00233
Cl16 -0.00190 0.00018 -0.00085
Cl17 0.00157 -0.00204 -0.00149
Cl18 0.00039 -0.00131 0.00007
Cl19 0.00258 0.00124 0.00023
Cl20 0.00282 0.00158 -0.00132
Cl21 0.00825 -0.00460 0.00106
Cl22 0.00266 0.00159 0.00601
Cl23 -0.03105 0.01904 -0.02228
Cl24 -0.00026 0.00297 0.00076
K1 -0.00023 0.00051 -0.00024
Zn1 -0.00013 -0.00037 0.00062
Zn2 -0.00290 0.00103 0.00033
Zn3 0.00829 0.00941 0.01245
Zn4 -0.00346 -0.00001 0.00041
Zn5 0.00168 -0.00217 -0.00006
Zn6 0.01076 -0.02441 0.00498
Cs1 -0.00225 -0.00008 0.00013
Cs2 -0.00014 0.00200 -0.00091
Cs3 0.00088 0.00016 0.00031
Cs4 0.00076 0.00004 -0.00018
Cs5 0.00021 0.00044 0.00000
Cs6 0.00042 0.00078 -0.00028
Au1 -0.00089 -0.00041 -0.00081
Au2 -0.00054 0.00051 0.00073
Au3 -0.00020 0.00074 -0.00022
Au4 -0.00095 -0.00070 0.00198
Tl1 0.00024 0.00102 0.00036

Cl23 moved by -0.01500 0.00002 -0.00002; energy -145739.363387
Cl1 0.00078 -0.00048 0.00206
Cl2 0.00141 0.00078 0.00100
Cl3 0.00231 0.00044 -0.00099
Cl4 -0.00027 0.00107 0.00367
Cl5 -0.00132 0.00024 -0.00186
Cl6 0.00014 -0.00058 0.00091
Cl7 0.00046 -0.00142 0.00063
Cl8 -0.00086 0.00042 -0.00069
Cl9 0.00000 0.00007 -0.00042
Cl10 -0.00172 -0.00126 0.00052
Cl11 0.00027 0.00046 -0.00153
Cl12 -0.00003 0.00168 -0.00290
Cl13 -0.00162 0.00094 -0.00212
Cl14 0.00089 -0.00063 -0.00070
Cl15 0.00158 -0.00038 0.00203
Cl16 -0.00199 0.00017 -0.00091
Cl17 -0.00127 -0.00144 0.00261
Cl18 0.00013 -0.00145 0.00000
Cl19 -0.00174 -0.00005 -0.00069
Cl20 0.00216 0.00186 -0.00062
Cl21 -0.00892 0.00400 0.00124
Cl22 -0.00354 -0.00081 -0.00463
Cl23 0.03186 -0.01760 0.02441
Cl24 -0.00005 -0.00500 -0.00046
K1 -0.00006 0.00009 0.00066
Zn1 0.00050 -0.00050 0.00073
Zn2 -0.00089 0.00024 0.00077
Zn3 -0.00903 -0.00905 -0.01593
Zn4 0.00058 0.00096 -0.00381
Zn5 0.00232 0.00062 0.00206
Zn6 -0.01282 0.02236 -0.00629
Cs1 0.00184 0.00031 -0.00098
Cs2 0.00009 0.00186 -0.00117
Cs3 0.00023 0.00022 0.00040
Cs4 0.00031 0.00050 0.00103
Cs5 0.00011 -0.00058 -0.00029
Cs6 -0.00003 0.00085 -0.00078
Au1 -0.00092 -0.00032 -0.00058
Au2 -0.00038 0.00045 0.00053
Au3 -0.00010 0.00059 -0.00010
Au4 -0.00064 -0.00060 0.00184
Tl1 0.00022 0.00095 0.00134

Cl23 moved by 0.00009 0.01500 0.00002; energy -145739.362773
Cl1 0.00110 -0.00026 0.00185
Cl2 -0.00036 0.01341 0.00702
Cl3 -0.00005 0.00950 -0.01054
Cl4 -0.00402 0.00260 0.00909
Cl5 -0.00135 0.00029 -0.00189
Cl6 0.00019 -0.00072 0.00129
Cl7 0.00051 -0.00162 0.00071
Cl8 -0.00090 0.00014 -0.00042
Cl9 -0.00026 0.00088 0.00034
Cl10 -0.00118 -0.00074 0.00075
Cl11 0.00022 0.00041 -0.00134
Cl12 0.00021 0.00125 -0.00137
Cl13 -0.00245 0.00106 -0.00322
Cl14 0.00143 -0.00099 -0.00129
Cl15 0.00153 -0.00052 0.00207
Cl16 -0.00190 0.00044 -0.00057
Cl17 -0.00005 -0.00259 0.00130
Cl18 0.00030 -0.00155 0.00026
Cl19 0.00047 -0.00024 0.00012
Cl20 0.00219 0.00206 -0.00047
Cl21 -0.00857 0.00258 0.00114
Cl22 0.00180 0.00053 0.00405
Cl23 0.01677 -0.11387 -0.01934
Cl24 0.00556 0.01324 0.00236
K1 0.00017 -0.00158 0.00018
Zn1 0.00017 0.00009 0.00003
Zn2 -0.00121 0.00182 0.00102
Zn3 0.00731 0.01921 0.01837
Zn4 -0.00024 0.00089 -0.00401
Zn5 0.00166 -0.00145 -0.00049
Zn6 -0.01891 0.05215 -0.00903
Cs1 0.00054 0.00173 0.00015
Cs2 0.00015 0.00159 -0.00187
Cs3 0.00056 0.00128 0.00038
Cs4 0.00024 0.00138 -0.00022
Cs5 0.00032 -0.00282 0.00034
Cs6 0.00002 -0.00047 0.00063
Au1 -0.00097 -0.00024 -0.00038
Au2 -0.00035 0.00052 0.00052
Au3 -0.00023 0.00058 -0.00021
Au4 -0.00068 -0.00062 0.00170
Tl1 0.00029 0.00066 0.00095

Cl23 moved by -0.00009 -0.01500 -0.00002; energy -145739.362737
Cl1 0.00096 -0.00054 0.00258
Cl2 0.00090 -0.01254 -0.00465
Cl3 0.00172 -0.01013 0.00867
Cl4 0.00516 -0.00441 -0.00983
Cl5 -0.00123 0.00008 -0.00162
Cl6 0.00008 -0.00050 0.00051
Cl7 0.00055 -0.00129 0.00072
Cl8 -0.00046 0.00083 -0.00124
Cl9 -0.00027 -0.00031 -0.00065
Cl10 -0.00136 -0.00134 0.00029
Cl11 0.00032 0.00044 -0.00158
Cl12 0.00003 0.00187 -0.00306
Cl13 0.00120 -0.00218 0.00280
Cl14 0.00110 -0.00066 -0.00036
Cl15 0.00202 -0.00037 0.00229
Cl16 -0.00200 -0.00010 -0.00119
Cl17 0.00033 -0.00087 -0.00013
Cl18 0.00022 -0.00120 -0.00019
Cl19 0.00044 0.00145 -0.00054
Cl20 0.00279 0.00139 -0.00147
Cl21 0.00782 -0.00310 0.00117
Cl22 -0.00274 0.00025 -0.00277
Cl23 -0.01923 0.11898 0.01901
Cl24 -0.00571 -0.01497 -0.00201
K1 -0.00047 0.00218 0.00023
Zn1 0.00020 -0.00097 0.00132
Zn2 -0.00259 -0.00053 0.00006
Zn3 -0.00716 -0.01804 -0.02034
Zn4 -0.00266 0.00005 0.00059
Zn5 0.00235 -0.00007 0.00250
Zn6 0.01925 -0.05851 0.00852
Cs1 -0.00094 -0.00150 -0.00099
Cs2 -0.00020 0.00227 -0.00022
Cs3 0.00055 -0.00090 0.00032
Cs4 0.00084 -0.00086 0.00105
Cs5 0.00001 0.00269 -0.00064
Cs6 0.00036 0.00210 -0.00167
Au1 -0.00084 -0.00048 -0.00101
Au2 -0.00056 0.00043 0.00074
Au3 -0.00007 0.00075 -0.00011
Au4 -0.00090 -0.00067 0.00212
Tl1 0.00016 0.00131 0.00074

Cl23 moved by 0.00335 0.00216 0.01446; energy -145739.363025
Cl1 0.00108 -0.00033 0.00202
Cl2 -0.00004 0.00871 0.00418
Cl3 0.00031 -0.00460 0.00065
Cl4 -0.00552 0.00578 0.00890
Cl5 -0.00122 0.00018 -0.00137
Cl6 0.00033 -0.00063 0.00160
Cl7 0.00064 -0.00165 0.00104
Cl8 -0.00086 0.00025 -0.00026
Cl9 -0.00030 0.00088 0.00075
Cl10 -0.00084 -0.00047 0.00074
Cl11 0.00018 0.00024 -0.00093
Cl12 0.00034 0.00110 -0.00049
Cl13 0.00114 -0.00278 0.00189
Cl14 0.00155 -0.00114 -0.00160
Cl15 0.00178 -0.00064 0.00270
Cl16 -0.00190 0.00042 -0.00039
Cl17 -0.00205 -0.00103 0.00227
Cl18 0.00035 -0.00145 0.00061
Cl19 0.00194 0.00071 -0.00002
Cl20 0.00245 0.00196 -0.00092
Cl21 0.00051 -0.00093 -0.00055
Cl22 0.00595 0.00262 0.00923
Cl23 -0.02719 -0.03207 -0.07398
Cl24 0.00169 0.00527 0.00024
K1 -0.00057 -0.00023 0.00029
Zn1 -0.00006 0.00003 -0.00059
Zn2 -0.00300 0.00167 0.00070
Zn3 0.01725 0.02981 0.04033
Zn4 -0.00131 -0.00084 -0.00062
Zn5 0.00140 -0.00275 -0.00150
Zn6 0.00630 -0.01336 0.00617
Cs1 -0.00053 0.00078 0.00120
Cs2 0.00012 0.00171 -0.00227
Cs3 0.00079 0.00073 -0.00090
Cs4 0.00025 0.00059 -0.00031
Cs5 0.00029 -0.00069 0.00133
Cs6 0.00072 0.00110 -0.00045
Au1 -0.00093 -0.00032 -0.00079
Au2 -0.00036 0.00033 0.00036
Au3 -0.00030 0.00091 -0.00049
Au4 -0.00074 -0.00067 0.00171
Tl1 0.00033 0.00083 -0.00051

Cl23 moved by -0.00335 -0.00216 -0.01446; energy -145739.363005
Cl1 0.00098 -0.00047 0.00241
Cl2 0.00057 -0.00759 -0.00164
Cl3 0.00133 0.00411 -0.00272
Cl4 0.00659 -0.00744 -0.00958
Cl5 -0.00136 0.00019 -0.00213
Cl6 -0.00006 -0.00059 0.00020
Cl7 0.00042 -0.00126 0.00038
Cl8 -0.00050 0.00072 -0.00141
Cl9 -0.00024 -0.00030 -0.00107
Cl10 -0.00170 -0.00159 0.00030
Cl11 0.00036 0.00061 -0.00200
Cl12 -0.00010 0.00201 -0.00394
Cl13 -0.00239 0.00170 -0.00228
Cl14 0.00097 -0.00050 -0.00004
Cl15 0.00177 -0.00025 0.00166
Cl16 -0.00200 -0.00007 -0.00136
Cl17 0.00238 -0.00245 -0.00113
Cl18 0.00017 -0.00130 -0.00055
Cl19 -0.00107 0.00049 -0.00041
Cl20 0.00253 0.00149 -0.00101
Cl21 -0.00137 0.00045 0.00284
Cl22 -0.00670 -0.00181 -0.00772
Cl23 0.02654 0.02990 0.07369
Cl24 -0.00199 -0.00728 0.00008
K1 0.00028 0.00083 0.00014
Zn1 0.00042 -0.00090 0.00195
Zn2 -0.00079 -0.00041 0.00038
Zn3 -0.01651 -0.02672 -0.04123
Zn4 -0.00158 0.00181 -0.00283
Zn5 0.00261 0.00119 0.00351
Zn6 -0.00818 0.01205 -0.00781
Cs1 0.00012 -0.00055 -0.00205
Cs2 -0.00017 0.00215 0.00019
Cs3 0.00032 -0.00035 0.00161
Cs4 0.00081 -0.00010 0.00102
Cs5 0.00003 0.00056 -0.00163
Cs6 -0.00034 0.00052 -0.00060
Au1 -0.00088 -0.00040 -0.00060
Au2 -0.00056 0.00063 0.00090
Au3 0.00000 0.00042 0.00017
Au4 -0.00085 -0.00063 0.00211
Tl1 0.00013 0.00114 0.00220

Cl24 moved by 0.01500 -0.00002 0.00002; energy -145739.363331
Cl1 0.00159 -0.00054 0.00183
Cl2 -0.00030 0.00101 0.00158
Cl3 0.00023 -0.00020 -0.00138
Cl4 0.00738 0.00340 -0.00743
Cl5 -0.00131 0.00019 -0.00182
Cl6 0.00019 -0.00055 0.00080
Cl7 0.00074 -0.00127 0.00090
Cl8 -0.00018 0.00065 -0.00116
Cl9 -0.00094 0.00025 0.00024
Cl10 -0.00041 -0.00129 0.00132
Cl11 0.00027 0.00032 -0.00160
Cl12 0.00019 0.00143 -0.00203
Cl13 0.00027 -0.00037 0.00009
Cl14 0.00577 -0.00195 -0.00315
Cl15 0.00194 -0.00050 0.00188
Cl16 -0.00196 0.00020 -0.00089
Cl17 0.00004 -0.00182 0.00056
Cl18 0.00026 -0.00138 -0.00004
Cl19 0.00067 0.00027 -0.00024
Cl20 0.00260 0.00170 -0.00094
Cl21 -0.00073 0.00001 0.00098
Cl22 -0.00032 -0.00168 0.00275
Cl23 0.00010 0.00614 0.00222
Cl24 -0.03932 -0.03923 0.01611
K1 0.00267 0.00405 0.00396
Zn1 -0.00033 -0.00058 0.00083
Zn2 -0.00292 0.00130 0.00184
Zn3 0.01559 0.03097 -0.01582
Zn4 -0.00153 0.00043 -0.00157
Zn5 0.00230 -0.00040 -0.00039
Zn6 0.00071 -0.00262 -0.00027
Cs1 -0.00145 0.00020 -0.00084
Cs2 -0.00030 0.00221 -0.00049
Cs3 0.00091 -0.00009 0.00067
Cs4 0.00053 0.00024 0.00013
Cs5 0.00863 -0.00249 0.00041
Cs6 0.00057 0.00094 -0.00154
Au1 -0.00084 -0.00039 -0.00070
Au2 -0.00050 0.00047 0.00068
Au3 -0.00019 0.00066 -0.00019
Au4 -0.00088 -0.00062 0.00200
Tl1 0.00024 0.00096 0.00070

Cl24 moved by -0.01500 0.00002 -0.00002; energy -145739.363335
Cl1 0.00047 -0.00026 0.00261
Cl2 0.00082 0.00014 0.00094
Cl3 0.00142 -0.00029 -0.00067
Cl4 -0.00627 -0.00524 0.00671
Cl5 -0.00126 0.00019 -0.00168
Cl6 0.00008 -0.00066 0.00100
Cl7 0.00032 -0.00163 0.00053
Cl8 -0.00119 0.00032 -0.00050
Cl9 0.00039 0.00032 -0.00057
Cl10 -0.00212 -0.00079 -0.00026
Cl11 0.00027 0.00053 -0.00132
Cl12 0.00005 0.00169 -0.00240
Cl13 -0.00146 -0.00077 -0.00045
Cl14 -0.00312 0.00026 0.00143
Cl15 0.00161 -0.00039 0.00247
Cl16 -0.00194 0.00015 -0.00087
Cl17 0.00024 -0.00165 0.00060
Cl18 0.00026 -0.00137 0.00011
Cl19 0.00024 0.00093 -0.00019
Cl20 0.00238 0.00175 -0.00100
Cl21 -0.00009 -0.00051 0.00131
Cl22 -0.00065 0.00252 -0.00149
Cl23 0.00030 -0.00509 0.00005
Cl24 0.03916 0.03747 -0.01613
K1 -0.00293 -0.00332 -0.00344
Zn1 0.00070 -0.00030 0.00052
Zn2 -0.00089 -0.00001 -0.00073
Zn3 -0.01566 -0.03125 0.01247
Zn4 -0.00137 0.00051 -0.00184
Zn5 0.00173 -0.00111 0.00240
Zn6 -0.00246 0.00103 -0.00112
Cs1 0.00105 0.00003 -0.00001
Cs2 0.00025 0.00166 -0.00160
Cs3 0.00020 0.00047 0.00003
Cs4 0.00055 0.00029 0.00071
Cs5 -0.00887 0.00257 -0.00075
Cs6 -0.00020 0.00069 0.00054
Au1 -0.00097 -0.00033 -0.00070
Au2 -0.00041 0.00048 0.00058
Au3 -0.00011 0.00067 -0.00013
Au4 -0.00070 -0.00067 0.00183
Tl1 0.00021 0.00101 0.00099

Cl24 moved by 0.00009 0.01500 0.00002; energy -145739.362815
Cl1 0.00141 0.00001 0.00260
Cl2 -0.00075 0.00465 0.00024
Cl3 0.00004 0.00329 -0.00079
Cl4 0.00636 0.00167 -0.00524
Cl5 -0.00120 0.00023 -0.00170
Cl6 0.00010 -0.00046 0.00065
Cl7 0.00063 -0.00092 0.00085
Cl8 -0.00042 0.00080 -0.00124
Cl9 -0.00023 -0.00086 0.00023
Cl10 -0.00137 -0.00205 0.00078
Cl11 0.00025 0.00029 -0.00174
Cl12 -0.00005 0.00159 -0.00293
Cl13 -0.00049 -0.00089 -0.00012
Cl14 0.00073 -0.00176 -0.00083
Cl15 0.00197 -0.00057 0.00200
Cl16 -0.00191 0.00019 -0.00105
Cl17 -0.00002 -0.00156 0.00066
Cl18 0.00029 -0.00130 -0.00011
Cl19 0.00075 0.00055 -0.00012
Cl20 0.00256 0.00192 -0.00110
Cl21 -0.00054 0.00071 0.00101
Cl22 -0.00429 0.00718 -0.00782
Cl23 0.00412 0.01451 0.00458
Cl24 -0.03766 -0.10625 0.03601
K1 0.00325 0.00529 0.00450
Zn1 0.00015 -0.00109 0.00119
Zn2 -0.00225 0.00102 0.00084
Zn3 0.02988 0.07385 -0.03574
Zn4 -0.00150 -0.00032 -0.00155
Zn5 0.00284 0.00223 0.00292
Zn6 0.00086 -0.00743 0.00025
Cs1 -0.00038 -0.00030 -0.00082
Cs2 -0.00013 0.00232 -0.00052
Cs3 0.00028 -0.00060 0.00093
Cs4 0.00049 -0.00006 0.00012
Cs5 -0.00152 0.00165 -0.00065
Cs6 0.00007 0.00144 0.00111
Au1 -0.00097 -0.00036 -0.00103
Au2 -0.00049 0.00038 0.00069
Au3 -0.00010 0.00057 -0.00012
Au4 -0.00096 -0.00059 0.00216
Tl1 0.00020 0.00104 0.00091

Cl24 moved by -0.00009 -0.01500 -0.00002; energy -145739.362820
Cl1 0.00066 -0.00081 0.00183
Cl2 0.00124 -0.00343 0.00222
Cl3 0.00158 -0.00372 -0.00122
Cl4 -0.00518 -0.00346 0.00442
Cl5 -0.00137 0.00014 -0.00180
Cl6 0.00017 -0.00076 0.00116
Cl7 0.00044 -0.00199 0.00058
Cl8 -0.00093 0.00017 -0.00043
Cl9 -0.00032 0.00142 -0.00056
Cl10 -0.00117 -0.00002 0.00026
Cl11 0.00029 0.00057 -0.00118
Cl12 0.00029 0.00152 -0.00149
Cl13 -0.00071 -0.00024 -0.00023
Cl14 0.00178 0.00012 -0.00081
Cl15 0.00158 -0.00032 0.00236
Cl16 -0.00198 0.00015 -0.00070
Cl17 0.00031 -0.00191 0.00050
Cl18 0.00023 -0.00145 0.00017
Cl19 0.00016 0.00067 -0.00031
Cl20 0.00242 0.00152 -0.00083
Cl21 -0.00027 -0.00120 0.00127
Cl22 0.00345 -0.00652 0.00930
Cl23 -0.00388 -0.01372 -0.00240
Cl24 0.03989 0.10928 -0.03904
K1 -0.00336 -0.00450 -0.00386
Zn1 0.00021 0.00022 0.00016
Zn2 -0.00156 0.00024 0.00024
Zn3 -0.03289 -0.07854 0.03514
Zn4 -0.00141 0.00126 -0.00184
Zn5 0.00117 -0.00378 -0.00090
Zn6 -0.00264 0.00584 -0.00164
Cs1 -0.00003 0.00052 -0.00003
Cs2 0.00008 0.00154 -0.00156
Cs3 0.00084 0.00098 -0.00024
Cs4 0.00059 0.00058 0.00072
Cs5 0.00184 -0.00176 0.00035
Cs6 0.00031 0.00020 -0.00210
Au1 -0.00083 -0.00036 -0.00036
Au2 -0.00043 0.00057 0.00057
Au3 -0.00020 0.00076 -0.00020
Au4 -0.00062 -0.00070 0.00167
Tl1 0.00026 0.00093 0.00077

Cl24 moved by 0.00335 0.00216 0.01446; energy -145739.363365
Cl1 0.00151 -0.00045 0.00185
Cl2 0.00040 -0.00058 0.00144
Cl3 0.00042 0.00084 -0.00216
Cl4 -0.00395 -0.00316 0.00064
Cl5 -0.00126 0.00018 -0.00145
Cl6 0.00030 -0.00076 0.00152
Cl7 0.00075 -0.00153 0.00114
Cl8 -0.00073 0.00030 -0.00044
Cl9 -0.00038 0.00059 0.00332
Cl10 -0.00034 -0.00105 0.00110
Cl11 0.00040 0.00053 -0.00057
Cl12 0.00036 0.00112 -0.00141
Cl13 0.00024 -0.00030 0.00064
Cl14 0.00054 -0.00062 -0.00117
Cl15 0.00128 -0.00035 0.00281
Cl16 -0.00196 0.00032 -0.00053
Cl17 -0.00012 -0.00135 0.00063
Cl18 0.00019 -0.00147 0.00037
Cl19 0.00058 0.00079 -0.00035
Cl20 0.00238 0.00158 -0.00087
Cl21 -0.00064 -0.00015 0.00041
Cl22 0.00166 -0.00497 0.00398
Cl23 0.00134 0.00593 0.00153
Cl24 0.00094 0.01070 -0.03799
K1 0.00503 0.00717 0.00794
Zn1 -0.00023 -0.00016 -0.00028
Zn2 -0.00251 0.00035 0.00049
Zn3 -0.00586 -0.01600 0.00983
Zn4 -0.00143 0.00035 -0.00122
Zn5 0.00074 0.00000 -0.00148
Zn6 0.00019 -0.00176 0.00151
Cs1 -0.00043 0.00034 0.00051
Cs2 0.00011 0.00181 -0.00187
Cs3 0.00083 0.00049 -0.00025
Cs4 0.00040 0.00014 -0.00027
Cs5 0.00202 -0.00058 0.00130
Cs6 -0.00096 0.00057 0.00931
Au1 -0.00093 -0.00037 -0.00081
Au2 -0.00034 0.00049 0.00049
Au3 -0.00038 0.00095 -0.00058
Au4 -0.00061 -0.00064 0.00165
Tl1 0.00046 0.00073 -0.00075

Cl24 moved by -0.00335 -0.00216 -0.01446; energy -145739.363363
Cl1 0.00055 -0.00035 0.00258
Cl2 0.00011 0.00176 0.00108
Cl3 0.00122 -0.00132 0.00012
Cl4 0.00514 0.00139 -0.00151
Cl5 -0.00132 0.00019 -0.00206
Cl6 -0.00003 -0.00046 0.00028
Cl7 0.00031 -0.00138 0.00029
Cl8 -0.00063 0.00067 -0.00123
Cl9 -0.00016 -0.00001 -0.00355
Cl10 -0.00218 -0.00102 -0.00005
Cl11 0.00014 0.00032 -0.00236
Cl12 -0.00012 0.00200 -0.00301
Cl13 -0.00146 -0.00084 -0.00099
Cl14 0.00198 -0.00102 -0.00046
Cl15 0.00228 -0.00055 0.00155
Cl16 -0.00193 0.00003 -0.00122
Cl17 0.00041 -0.00212 0.00053
Cl18 0.00033 -0.00128 -0.00031
Cl19 0.00033 0.00042 -0.00007
Cl20 0.00260 0.00187 -0.00106
Cl21 -0.00018 -0.00035 0.00189
Cl22 -0.00256 0.00573 -0.00268
Cl23 -0.00095 -0.00485 0.00078
Cl24 -0.00169 -0.01334 0.03897
K1 -0.00505 -0.00618 -0.00727
Zn1 0.00060 -0.00072 0.00164
Zn2 -0.00129 0.00093 0.00058
Zn3 0.00546 0.01642 -0.01384
Zn4 -0.00148 0.00059 -0.00220
Zn5 0.00326 -0.00151 0.00348
Zn6 -0.00195 0.00018 -0.00290
Cs1 0.00002 -0.00012 -0.00136
Cs2 -0.00017 0.00205 -0.00022
Cs3 0.00028 -0.00011 0.00095
Cs4 0.00068 0.00038 0.00110
Cs5 -0.00169 0.00046 -0.00158
Cs6 0.00147 0.00109 -0.01094
Au1 -0.00088 -0.00036 -0.00058
Au2 -0.00057 0.00046 0.00077
Au3 0.00008 0.00037 0.00026
Au4 -0.00097 -0.00066 0.00217
Tl1 0.00000 0.00123 0.00244

K1 moved by 0.01500 -0.00002 0.00002; energy -145739.363364
Cl1 0.01332 0.00476 0.00045
Cl2 0.00015 0.00054 0.00013
Cl3 0.00924 -0.00399 -0.00119
Cl4 -0.00043 -0.00110 0.00001
Cl5 -0.00208 0.00020 -0.00255
Cl6 0.00014 -0.00065 0.00074
Cl7 0.00056 -0.00114 0.00116
Cl8 -0.00078 0.00028 -0.00121
Cl9 0.00379 0.00146 -0.00228
Cl10 0.00514 -0.00551 0.00195
Cl11 0.00035 0.00053 -0.00176
Cl12 0.00080 0.00123 -0.00225
Cl13 -0.00095 -0.00059 -0.00015
Cl14 0.00108 -0.00045 -0.00010
Cl15 0.00168 -0.00043 0.00221
Cl16 -0.00191 0.00028 -0.00095
Cl17 0.00032 -0.00182 0.00053
Cl18 0.00008 -0.00137 0.00010
Cl19 0.00042 0.00073 -0.00015
Cl20 0.00252 0.00162 -0.00091
Cl21 0.00135 0.00023 0.00059
Cl22 0.00064 0.00035 0.00143
Cl23 0.00010 0.00084 0.00067
Cl24 0.00262 0.00221 0.00418
K1 -0.03496 -0.00135 -0.00528
Zn1 -0.00003 -0.00008 0.00123
Zn2 -0.00130 0.00048 0.00010
Zn3 0.00058 0.00224 -0.00298
Zn4 -0.00166 0.00070 -0.00159
Zn5 -0.00325 -0.00051 0.00156
Zn6 -0.00250 -0.00338 0.00333
Cs1 0.00019 0.00052 -0.00090
Cs2 0.00081 0.00166 -0.00083
Cs3 0.00111 -0.00014 -0.00066
Cs4 0.00062 0.00018 0.00075
Cs5 0.00310 -0.00015 -0.00042
Cs6 -0.00017 0.00093 0.00019
Au1 0.00028 -0.00038 0.00169
Au2 -0.00040 0.00056 0.00069
Au3 -0.00021 0.00060 0.00024
Au4 -0.00069 -0.00068 0.00192
Tl1 0.00031 0.00061 0.00031

K1 moved by -0.01500 0.00002 -0.00002; energy -145739.363370
Cl1 -0.01046 -0.00521 0.00395
Cl2 0.00037 0.00061 0.00239
Cl3 -0.00812 0.00385 -0.00092
Cl4 0.00159 -0.00069 -0.00083
Cl5 -0.00050 0.00017 -0.00095
Cl6 0.00013 -0.00057 0.00106
Cl7 0.00050 -0.00178 0.00026
Cl8 -0.00058 0.00068 -0.00045
Cl9 -0.00439 -0.00098 0.00210
Cl10 -0.00754 0.00321 -0.00080
Cl11 0.00019 0.00032 -0.00116
Cl12 -0.00056 0.00189 -0.00217
Cl13 -0.00026 -0.00054 -0.00020
Cl14 0.00146 -0.00120 -0.00155
Cl15 0.00187 -0.00046 0.00216
Cl16 -0.00199 0.00007 -0.00081
Cl17 -0.00003 -0.00165 0.00062
Cl18 0.00044 -0.00138 -0.00003
Cl19 0.00049 0.00048 -0.00028
Cl20 0.00246 0.00183 -0.00103
Cl21 -0.00217 -0.00075 0.00171
Cl22 -0.00155 0.00044 -0.00010
Cl23 0.00027 0.00019 0.00160
Cl24 -0.00297 -0.00436 -0.00400
K1 0.03434 0.00169 0.00574
Zn1 0.00038 -0.00080 0.00012
Zn2 -0.00250 0.00080 0.00098
Zn3 -0.00100 -0.00197 -0.00062
Zn4 -0.00125 0.00024 -0.00180
Zn5 0.00724 -0.00101 0.00042
Zn6 0.00075 0.00184 -0.00474
Cs1 -0.00060 -0.00029 0.00005
Cs2 -0.00086 0.00219 -0.00126
Cs3 0.00000 0.00053 0.00136
Cs4 0.00046 0.00035 0.00008
Cs5 -0.00277 0.00002 0.00011
Cs6 0.00055 0.00070 -0.00124
Au1 -0.00207 -0.00034 -0.00307
Au2 -0.00052 0.00040 0.00057
Au3 -0.00010 0.00074 -0.00056
Au4 -0.00090 -0.00062 0.00191
Tl1 0.00016 0.00136 0.00137

K1 moved by 0.00009 0.01500 0.00002; energy -145739.363401
Cl1 0.00603 0.00205 0.00138
Cl2 0.00070 0.00119 0.00203
Cl3 -0.00371 0.00280 -0.00102
Cl4 0.00013 -0.00161 -0.00033
Cl5 -0.00154 0.00039 -0.00224
Cl6 0.00002 -0.00079 0.00077
Cl7 0.00003 0.00055 0.00286
Cl8 -0.00085 -0.00025 -0.00073
Cl9 0.00112 0.00287 -0.00131
Cl10 -0.00611 0.00501 -0.00148
Cl11 0.00021 0.00080 -0.00143
Cl12 0.00042 0.00002 -0.00132
Cl13 -0.00053 -0.00073 -0.00019
Cl14 0.00187 -0.00147 -0.00180
Cl15 0.00171 -0.00049 0.00195
Cl16 -0.00186 0.00041 -0.00090
Cl17 0.00039 -0.00226 0.00128
Cl18 0.00015 -0.00164 0.00014
Cl19 0.00001 -0.00015 0.00003
Cl20 0.00220 0.00216 -0.00055
Cl21 -0.00038 0.00187 0.00090
Cl22 -0.00055 -0.00166 0.00046
Cl23 0.00039 -0.00136 0.00082
Cl24 0.00345 0.00378 0.00540
K1 -0.00189 -0.03038 0.00294
Zn1 0.00077 0.00183 0.00140
Zn2 -0.00223 0.00157 0.00128
Zn3 0.00107 0.00400 -0.00181
Zn4 -0.00015 0.00072 -0.00457
Zn5 0.00318 0.00542 -0.00265
Zn6 -0.00374 0.00110 -0.00375
Cs1 0.00011 0.00206 -0.00016
Cs2 -0.00010 0.00180 -0.00173
Cs3 0.00017 0.00121 0.00090
Cs4 0.00043 0.00043 0.00021
Cs5 0.00027 -0.00120 -0.00009
Cs6 0.00017 0.00072 0.00023
Au1 -0.00062 -0.00030 0.00047
Au2 -0.00032 0.00055 0.00055
Au3 0.00007 -0.00078 0.00006
Au4 -0.00073 -0.00057 0.00180
Tl1 0.00024 0.00033 0.00020

K1 moved by -0.00009 -0.01500 -0.00002; energy -145739.363390
Cl1 -0.00388 -0.00287 0.00305
Cl2 -0.00017 -0.00003 0.00049
Cl3 0.00520 -0.00323 -0.00105
Cl4 0.00104 -0.00018 -0.00050
Cl5 -0.00103 -0.00001 -0.00126
Cl6 0.00025 -0.00043 0.00104
Cl7 0.00105 -0.00339 -0.00129
Cl8 -0.00051 0.00122 -0.00093
Cl9 -0.00173 -0.00237 0.00110
Cl10 0.00385 -0.00739 0.00270
Cl11 0.00033 0.00005 -0.00149
Cl12 -0.00018 0.00311 -0.00311
Cl13 -0.00068 -0.00041 -0.00016
Cl14 0.00066 -0.00018 0.00016
Cl15 0.00185 -0.00040 0.00242
Cl16 -0.00204 -0.00007 -0.00085
Cl17 -0.00010 -0.00120 -0.00012
Cl18 0.00037 -0.00112 -0.00007
Cl19 0.00089 0.00136 -0.00046
Cl20 0.00278 0.00129 -0.00139
Cl21 -0.00041 -0.00224 0.00125
Cl22 -0.00035 0.00244 0.00087
Cl23 -0.00002 0.00240 0.00145
Cl24 -0.00397 -0.00600 -0.00535
K1 0.00166 0.03141 -0.00257
Zn1 -0.00041 -0.00271 -0.00005
Zn2 -0.00157 -0.00030 -0.00020
Zn3 -0.00152 -0.00373 -0.00181
Zn4 -0.00275 0.00023 0.00115
Zn5 0.00083 -0.00702 0.00474
Zn6 0.00194 -0.00267 0.00236
Cs1 -0.00050 -0.00184 -0.00068
Cs2 0.00005 0.00206 -0.00036
Cs3 0.00094 -0.00082 -0.00020
Cs4 0.00064 0.00009 0.00063
Cs5 0.00005 0.00108 -0.00020
Cs6 0.00022 0.00091 -0.00128
Au1 -0.00118 -0.00042 -0.00187
Au2 -0.00059 0.00040 0.00071
Au3 -0.00037 0.00210 -0.00039
Au4 -0.00086 -0.00073 0.00202
Tl1 0.00022 0.00164 0.00148

K1 moved by 0.00335 0.00216 0.01446; energy -145739.363455
Cl1 0.00373 0.00069 0.00294
Cl2 -0.00043 0.00084 0.00037
Cl3 0.00224 -0.00095 0.00082
Cl4 -0.00025 -0.00113 0.00104
Cl5 -0.00146 0.00010 -0.00189
Cl6 -0.00050 -0.00085 0.00002
Cl7 -0.00009 0.00141 0.00424
Cl8 -0.00138 0.00009 -0.00071
Cl9 -0.00211 -0.00119 0.00287
Cl10 0.00114 -0.00363 0.00254
Cl11 0.00016 0.00092 -0.00240
Cl12 0.00024 0.00131 -0.00241
Cl13 -0.00053 -0.00056 -0.00114
Cl14 0.00197 -0.00156 -0.00179
Cl15 0.00210 -0.00035 0.00104
Cl16 -0.00150 -0.00005 -0.00157
Cl17 -0.00005 -0.00154 -0.00032
Cl18 0.00032 -0.00122 -0.00030
Cl19 0.00076 0.00064 -0.00056
Cl20 0.00309 0.00159 -0.00184
Cl21 -0.00022 -0.00125 0.00175
Cl22 0.00051 0.00036 0.00257
Cl23 -0.00024 0.00030 0.00116
Cl24 0.00443 0.00423 0.00787
K1 -0.01325 -0.00167 -0.02063
Zn1 0.00212 0.00181 0.00231
Zn2 -0.00222 0.00071 0.00217
Zn3 0.00087 0.00351 -0.00495
Zn4 -0.00206 0.00014 0.00055
Zn5 0.00161 -0.00400 -0.00004
Zn6 0.00147 -0.00288 0.00000
Cs1 -0.00032 0.00025 -0.00159
Cs2 0.00027 0.00164 -0.00086
Cs3 0.00001 0.00065 0.00002
Cs4 0.00057 0.00012 0.00139
Cs5 0.00104 -0.00019 -0.00049
Cs6 0.00025 0.00120 0.00141
Au1 -0.00044 -0.00024 -0.00078
Au2 -0.00033 0.00056 0.00081
Au3 0.00065 -0.00020 0.00126
Au4 -0.00151 -0.00063 0.00255
Tl1 -0.00067 0.00103 0.00254

K1 moved by -0.00335 -0.00216 -0.01446; energy -145739.363448
Cl1 -0.00168 -0.00150 0.00148
Cl2 0.00096 0.00031 0.00214
Cl3 -0.00057 0.00046 -0.00285
Cl4 0.00143 -0.00065 -0.00187
Cl5 -0.00111 0.00028 -0.00160
Cl6 0.00076 -0.00037 0.00179
Cl7 0.00120 -0.00410 -0.00254
Cl8 0.00002 0.00088 -0.00095
Cl9 0.00150 0.00169 -0.00311
Cl10 -0.00365 0.00150 -0.00151
Cl11 0.00038 -0.00007 -0.00053
Cl12 0.00000 0.00180 -0.00200
Cl13 -0.00067 -0.00058 0.00079
Cl14 0.00055 -0.00009 0.00014
Cl15 0.00145 -0.00053 0.00333
Cl16 -0.00240 0.00040 -0.00019
Cl17 0.00034 -0.00193 0.00147
Cl18 0.00020 -0.00153 0.00037
Cl19 0.00015 0.00057 0.00013
Cl20 0.00189 0.00186 -0.00010
Cl21 -0.00058 0.00082 0.00047
Cl22 -0.00142 0.00043 -0.00125
Cl23 0.00061 0.00074 0.00110
Cl24 -0.00502 -0.00665 -0.00786
K1 0.01326 0.00250 0.02104
Zn1 -0.00175 -0.00267 -0.00095
Zn2 -0.00159 0.00056 -0.00109
Zn3 -0.00130 -0.00325 0.00136
Zn4 -0.00085 0.00082 -0.00394
Zn5 0.00240 0.00247 0.00201
Zn6 -0.00326 0.00135 -0.00136
Cs1 -0.00008 -0.00003 0.00075
Cs2 -0.00031 0.00222 -0.00124
Cs3 0.00110 -0.00026 0.00067
Cs4 0.00050 0.00040 -0.00056
Cs5 -0.00072 0.00007 0.00022
Cs6 0.00013 0.00043 -0.00247
Au1 -0.00137 -0.00049 -0.00063
Au2 -0.00059 0.00040 0.00045
Au3 -0.00094 0.00153 -0.00154
Au4 -0.00007 -0.00067 0.00127
Tl1 0.00112 0.00093 -0.00086

Zn1 moved by 0.01500 -0.00002 0.00002; energy -145739.362642
Cl1 0.00210 0.00027 0.00251
Cl2 0.00047 0.00037 0.00095
Cl3 0.00028 -0.00013 -0.00155
Cl4 -0.00146 -0.00131 0.00068
Cl5 -0.00237 0.00115 -0.00186
Cl6 0.00620 -0.00576 0.01956
Cl7 0.02002 0.01869 0.01701
Cl8 0.07030 0.03157 -0.05714
Cl9 -0.00229 0.00226 -0.00124
Cl10 0.00147 -0.00105 -0.00098
Cl11 0.00136 0.00039 -0.00010
Cl12 0.03071 -0.02699 -0.01092
Cl13 -0.00089 -0.00059 0.00031
Cl14 0.00130 -0.00104 -0.00065
Cl15 0.00107 -0.00058 0.00246
Cl16 -0.00409 0.00019 0.00054
Cl17 0.00069 -0.00251 0.00013
Cl18 -0.00247 -0.00230 -0.00048
Cl19 0.00021 0.00044 -0.00002
Cl20 0.00211 0.00211 -0.00145
Cl21 -0.00002 -0.00016 0.00073
Cl22 -0.00196 0.00048 -0.00208
Cl23 -0.00013 0.00050 0.00096
Cl24 -0.00066 -0.00103 -0.00016
K1 -0.00036 0.00089 0.00218
Zn1 -0.13183 -0.01907 0.02320
Zn2 -0.00144 0.00100 0.00026
Zn3 0.00254 -0.00071 -0.00130
Zn4 -0.00152 0.00073 -0.00041
Zn5 0.00097 -0.00645 0.01201
Zn6 -0.00096 -0.00067 -0.00009
Cs1 -0.00146 0.00046 -0.00288
Cs2 0.00028 0.00446 -0.00028
Cs3 0.00744 0.00007 0.00079
Cs4 0.00039 0.00054 -0.00193
Cs5 0.00040 -0.00010 -0.00031
Cs6 -0.00015 0.00009 -0.00055
Au1 -0.00122 -0.00185 -0.00147
Au2 0.00437 0.00253 0.00540
Au3 -0.00278 0.00382 -0.00319
Au4 0.00089 -0.00151 0.00173
Tl1 0.00249 0.00082 -0.00041

Zn1 moved by -0.01500 0.00002 -0.00002; energy -145739.362643
Cl1 -0.00004 -0.00107 0.00192
Cl2 0.00005 0.00078 0.00156
Cl3 0.00137 -0.00036 -0.00050
Cl4 0.00263 -0.00048 -0.00152
Cl5 -0.00020 -0.00077 -0.00164
Cl6 -0.00629 0.00447 -0.01771
Cl7 -0.01930 -0.02268 -0.01625
Cl8 -0.06833 -0.02865 0.05191
Cl9 0.00174 -0.00167 0.00093
Cl10 -0.00400 -0.00103 0.00202
Cl11 -0.00082 0.00045 -0.00282
Cl12 -0.03178 0.03219 0.00669
Cl13 -0.00031 -0.00055 -0.00066
Cl14 0.00123 -0.00061 -0.00100
Cl15 0.00248 -0.00031 0.00190
Cl16 0.00022 0.00017 -0.00231
Cl17 -0.00039 -0.00096 0.00102
Cl18 0.00298 -0.00046 0.00055
Cl19 0.00070 0.00077 -0.00041
Cl20 0.00288 0.00133 -0.00049
Cl21 -0.00079 -0.00034 0.00156
Cl22 0.00106 0.00031 0.00341
Cl23 0.00050 0.00053 0.00131
Cl24 0.00037 -0.00098 0.00046
K1 0.00006 -0.00028 -0.00176
Zn1 0.13090 0.01526 -0.01784
Zn2 -0.00237 0.00028 0.00083
Zn3 -0.00297 0.00098 -0.00228
Zn4 -0.00139 0.00021 -0.00298
Zn5 0.00302 0.00492 -0.01001
Zn6 -0.00081 -0.00089 -0.00130
Cs1 0.00107 -0.00023 0.00205
Cs2 -0.00034 -0.00060 -0.00182
Cs3 -0.00635 0.00032 -0.00012
Cs4 0.00069 -0.00001 0.00276
Cs5 -0.00007 -0.00003 0.00002
Cs6 0.00053 0.00154 -0.00050
Au1 -0.00060 0.00114 0.00008
Au2 -0.00530 -0.00157 -0.00413
Au3 0.00248 -0.00247 0.00286
Au4 -0.00248 0.00021 0.00210
Tl1 -0.00202 0.00113 0.00208

Zn1 moved by 0.00009 0.01500 0.00002; energy -145739.362984
Cl1 0.00168 -0.00041 0.00136
Cl2 0.00012 0.00085 0.00132
Cl3 0.00061 0.00016 -0.00167
Cl4 0.00041 -0.00126 0.00011
Cl5 -0.00050 0.00011 -0.00196
Cl6 -0.00283 0.00602 -0.01466
Cl7 0.02207 0.02365 0.01902
Cl8 0.02827 0.01345 -0.02382
Cl9 0.00101 -0.00396 0.00035
Cl10 -0.00205 -0.00379 0.00213
Cl11 0.00042 -0.00321 -0.00048
Cl12 -0.03046 0.03262 0.00602
Cl13 -0.00063 -0.00077 0.00009
Cl14 0.00124 -0.00096 -0.00042
Cl15 0.00156 -0.00068 0.00265
Cl16 -0.00286 0.00062 -0.00036
Cl17 0.00007 -0.00142 0.00074
Cl18 0.00148 -0.00049 -0.00077
Cl19 0.00068 0.00067 -0.00013
Cl20 0.00254 0.00193 -0.00088
Cl21 -0.00035 0.00007 0.00109
Cl22 0.00077 0.00092 0.00336
Cl23 0.00025 0.00104 0.00152
Cl24 -0.00029 -0.00166 0.00057
K1 0.00021 0.00258 0.00213
Zn1 -0.01603 -0.08524 0.01843
Zn2 -0.00193 0.00085 0.00004
Zn3 -0.00075 0.00085 -0.00321
Zn4 -0.00184 -0.00003 -0.00176
Zn5 -0.00029 0.00832 -0.01006
Zn6 -0.00088 -0.00158 -0.00032
Cs1 -0.00040 -0.00058 -0.00182
Cs2 0.00087 0.00472 -0.00046
Cs3 0.00123 -0.00304 0.00011
Cs4 0.00055 0.00008 0.00284
Cs5 0.00009 0.00043 -0.00017
Cs6 0.00014 0.00104 -0.00125
Au1 -0.00112 -0.00104 -0.00069
Au2 -0.00254 -0.00146 0.00212
Au3 -0.00169 0.00883 -0.00323
Au4 -0.00022 -0.00080 0.00186
Tl1 0.00138 0.00256 0.00025

Zn1 moved by -0.00009 -0.01500 -0.00002; energy -145739.362997
Cl1 0.00038 -0.00040 0.00307
Cl2 0.00040 0.00030 0.00120
Cl3 0.00104 -0.00065 -0.00037
Cl4 0.00076 -0.00052 -0.00094
Cl5 -0.00207 0.00025 -0.00155
Cl6 0.00310 -0.00692 0.01625
Cl7 -0.02262 -0.02811 -0.01899
Cl8 -0.02941 -0.01299 0.02208
Cl9 -0.00156 0.00455 -0.00066
Cl10 -0.00049 0.00171 -0.00107
Cl11 0.00014 0.00405 -0.00244
Cl12 0.02854 -0.02776 -0.01027
Cl13 -0.00058 -0.00036 -0.00045
Cl14 0.00129 -0.00069 -0.00123
Cl15 0.00200 -0.00021 0.00170
Cl16 -0.00104 -0.00028 -0.00139
Cl17 0.00022 -0.00204 0.00042
Cl18 -0.00095 -0.00225 0.00084
Cl19 0.00023 0.00054 -0.00030
Cl20 0.00244 0.00152 -0.00105
Cl21 -0.00047 -0.00057 0.00120
Cl22 -0.00168 -0.00013 -0.00203
Cl23 0.00013 -0.00001 0.00075
Cl24 0.00000 -0.00035 -0.00027
K1 -0.00051 -0.00197 -0.00171
Zn1 0.02005 0.08436 -0.01556
Zn2 -0.00188 0.00042 0.00105
Zn3 0.00032 -0.00058 -0.00038
Zn4 -0.00107 0.00097 -0.00165
Zn5 0.00424 -0.00983 0.01204
Zn6 -0.00089 0.00001 -0.00107
Cs1 0.00000 0.00081 0.00098
Cs2 -0.00090 -0.00086 -0.00164
Cs3 -0.00011 0.00343 0.00058
Cs4 0.00053 0.00043 -0.00201
Cs5 0.00024 -0.00056 -0.00012
Cs6 0.00025 0.00060 0.00021
Au1 -0.00070 0.00034 -0.00069
Au2 0.00156 0.00239 -0.00089
Au3 0.00137 -0.00754 0.00290
Au4 -0.00137 -0.00050 0.00196
Tl1 -0.00093 -0.00060 0.00144

Zn1 moved by 0.00335 0.00216 0.01446; energy -145739.362784
Cl1 0.00179 -0.00105 0.00113
Cl2 0.00045 0.00010 -0.00072
Cl3 0.00081 -0.00010 -0.00269
Cl4 0.00091 -0.00060 -0.00127
Cl5 -0.00101 0.00084 0.00038
Cl6 0.01486 -0.01968 0.07000
Cl7 0.02340 0.02202 0.02164
Cl8 -0.03063 -0.01231 0.02380
Cl9 -0.00042 -0.00090 0.00075
Cl10 -0.00147 -0.00079 0.00055
Cl11 0.00103 -0.00101 0.00085
Cl12 -0.00053 0.00105 0.00285
Cl13 -0.00051 -0.00068 -0.00014
Cl14 0.00117 -0.00077 -0.00180
Cl15 0.00114 -0.00051 0.00271
Cl16 -0.00217 0.00114 0.00002
Cl17 0.00007 -0.00294 -0.00119
Cl18 -0.00178 -0.00257 0.00101
Cl19 0.00019 0.00007 -0.00096
Cl20 0.00206 0.00147 -0.00260
Cl21 -0.00008 -0.00018 -0.00066
Cl22 -0.00158 0.00142 0.00006
Cl23 0.00007 -0.00003 -0.00001
Cl24 -0.00013 -0.00061 -0.00093
K1 0.00039 0.00145 0.00233
Zn1 -0.01239 0.00160 -0.11541
Zn2 -0.00194 0.00122 0.00121
Zn3 0.00038 -0.00022 0.00040
Zn4 -0.00094 0.00138 0.00176
Zn5 0.00381 -0.00154 -0.00142
Zn6 -0.00101 -0.00025 0.00191
Cs1 -0.00046 -0.00045 0.00248
Cs2 -0.00054 0.00232 -0.00313
Cs3 0.00178 -0.00055 -0.00168
Cs4 -0.00112 0.00223 0.00159
Cs5 0.00009 -0.00007 0.00120
Cs6 -0.00017 -0.00085 0.00063
Au1 -0.00210 0.00059 -0.00160
Au2 0.00901 0.00530 0.00134
Au3 -0.00377 0.00452 -0.00538
Au4 -0.00025 -0.00074 0.00233
Tl1 0.00160 0.00071 -0.00138

Zn1 moved by -0.00335 -0.00216 -0.01446; energy -145739.362788
Cl1 0.00027 0.00025 0.00330
Cl2 0.00007 0.00106 0.00323
Cl3 0.00084 -0.00039 0.00064
Cl4 0.00027 -0.00119 0.00044
Cl5 -0.00156 -0.00046 -0.00388
Cl6 -0.01296 0.01688 -0.06303
Cl7 -0.02357 -0.02651 -0.02082
Cl8 0.02956 0.01350 -0.02508
Cl9 -0.00012 0.00148 -0.00107
Cl10 -0.00106 -0.00128 0.00049
Cl11 -0.00050 0.00185 -0.00377
Cl12 0.00117 0.00166 -0.00739
Cl13 -0.00070 -0.00046 -0.00021
Cl14 0.00136 -0.00088 0.00015
Cl15 0.00242 -0.00038 0.00165
Cl16 -0.00173 -0.00079 -0.00178
Cl17 0.00022 -0.00053 0.00234
Cl18 0.00230 -0.00017 -0.00094
Cl19 0.00072 0.00114 0.00053
Cl20 0.00292 0.00198 0.00066
Cl21 -0.00073 -0.00032 0.00295
Cl22 0.00068 -0.00065 0.00126
Cl23 0.00030 0.00106 0.00228
Cl24 -0.00017 -0.00140 0.00123
K1 -0.00069 -0.00085 -0.00191
Zn1 0.01156 0.00080 0.11187
Zn2 -0.00186 0.00006 -0.00012
Zn3 -0.00082 0.00050 -0.00399
Zn4 -0.00197 -0.00044 -0.00517
Zn5 0.00020 0.00001 0.00347
Zn6 -0.00076 -0.00132 -0.00329
Cs1 0.00007 0.00069 -0.00333
Cs2 0.00049 0.00154 0.00103
Cs3 -0.00067 0.00094 0.00237
Cs4 0.00219 -0.00170 -0.00075
Cs5 0.00024 -0.00006 -0.00148
Cs6 0.00056 0.00248 -0.00168
Au1 0.00029 -0.00131 0.00021
Au2 -0.00987 -0.00434 -0.00005
Au3 0.00350 -0.00315 0.00508
Au4 -0.00134 -0.00056 0.00149
Tl1 -0.00113 0.00126 0.00306

Zn2 moved by 0.01500 -0.00002 0.00002; energy -145739.362664
Cl1 0.00115 -0.00062 0.00207
Cl2 -0.00026 0.00041 0.00074
Cl3 0.00075 0.00002 -0.00154
Cl4 0.00093 -0.00096 -0.00090
Cl5 -0.00106 0.00029 -0.00240
Cl6 -0.00010 -0.00068 0.00084
Cl7 0.00045 -0.00148 0.00076
Cl8 -0.00082 0.00044 -0.00062
Cl9 -0.00078 0.00077 0.00068
Cl10 -0.00181 -0.00114 0.00125
Cl11 -0.00032 0.00024 -0.00073
Cl12 -0.00005 0.00152 -0.00189
Cl13 0.07081 0.01736 -0.00436
Cl14 0.02591 -0.01758 -0.03606
Cl15 0.02764 -0.01027 0.03890
Cl16 -0.00150 -0.00023 -0.00042
Cl17 -0.00128 -0.00365 0.00017
Cl18 0.00096 -0.00187 0.00003
Cl19 0.00725 -0.00389 0.00094
Cl20 0.00295 0.00281 -0.00088
Cl21 -0.00093 -0.00037 0.00131
Cl22 -0.00088 0.00040 0.00054
Cl23 -0.00082 0.00122 0.00011
Cl24 -0.00116 -0.00134 -0.00020
K1 0.00045 -0.00004 -0.00020
Zn1 0.00065 -0.00046 0.00053
Zn2 -0.12753 0.01378 0.00712
Zn3 0.00066 0.00092 -0.00042
Zn4 -0.00408 0.00281 -0.00319
Zn5 0.00286 -0.00064 0.00056
Zn6 0.00030 -0.00173 -0.00015
Cs1 -0.00131 0.00124 -0.00104
Cs2 0.00002 0.00240 0.00007
Cs3 0.00032 0.00025 0.00033
Cs4 0.00221 -0.00293 -0.00087
Cs5 -0.00182 0.00127 0.00251
Cs6 0.00779 -0.00038 -0.00038
Au1 -0.00053 -0.00018 -0.00059
Au2 -0.00048 0.00082 0.00088
Au3 -0.00006 0.00087 -0.00041
Au4 -0.00174 -0.00073 0.00204
Tl1 -0.00475 0.00136 -0.00512

Zn2 moved by -0.01500 0.00002 -0.00002; energy -145739.362749
Cl1 0.00091 -0.00019 0.00236
Cl2 0.00078 0.00074 0.00177
Cl3 0.00090 -0.00051 -0.00051
Cl4 0.00024 -0.00083 0.00007
Cl5 -0.00152 0.00008 -0.00110
Cl6 0.00036 -0.00054 0.00097
Cl7 0.00061 -0.00143 0.00067
Cl8 -0.00054 0.00053 -0.00104
Cl9 0.00024 -0.00019 -0.00099
Cl10 -0.00073 -0.00093 -0.00020
Cl11 0.00086 0.00061 -0.00219
Cl12 0.00029 0.00160 -0.00254
Cl13 -0.06620 -0.01663 0.00317
Cl14 -0.02333 0.01634 0.03539
Cl15 -0.02411 0.00968 -0.03573
Cl16 -0.00240 0.00058 -0.00133
Cl17 0.00158 0.00023 0.00100
Cl18 -0.00044 -0.00089 0.00003
Cl19 -0.00648 0.00538 -0.00142
Cl20 0.00202 0.00064 -0.00106
Cl21 0.00011 -0.00013 0.00097
Cl22 -0.00003 0.00039 0.00078
Cl23 0.00119 -0.00017 0.00214
Cl24 0.00086 -0.00067 0.00050
K1 -0.00075 0.00064 0.00062
Zn1 -0.00028 -0.00041 0.00082
Zn2 0.11802 -0.01538 -0.00493
Zn3 -0.00108 -0.00064 -0.00316
Zn4 0.00125 -0.00190 -0.00019
Zn5 0.00114 -0.00090 0.00144
Zn6 -0.00207 0.00016 -0.00123
Cs1 0.00091 -0.00101 0.00018
Cs2 -0.00007 0.00147 -0.00215
Cs3 0.00079 0.00014 0.00036
Cs4 -0.00114 0.00344 0.00169
Cs5 0.00214 -0.00138 -0.00279
Cs6 -0.00745 0.00204 -0.00068
Au1 -0.00127 -0.00055 -0.00080
Au2 -0.00043 0.00013 0.00037
Au3 -0.00025 0.00046 0.00009
Au4 0.00016 -0.00057 0.00179
Tl1 0.00519 0.00060 0.00681

Zn2 moved by 0.00009 0.01500 0.00002; energy -145739.363119
Cl1 0.00123 -0.00080 0.00255
Cl2 0.00026 -0.00060 0.00126
Cl3 0.00039 -0.00075 -0.00045
Cl4 0.00062 -0.00032 -0.00037
Cl5 -0.00108 -0.00013 -0.00159
Cl6 -0.00007 -0.00093 0.00061
Cl7 0.00044 -0.00172 0.00070
Cl8 -0.00072 0.00047 -0.00084
Cl9 -0.00040 0.00067 0.00026
Cl10 -0.00112 -0.00076 0.00007
Cl11 0.00018 0.00073 -0.00115
Cl12 0.00013 0.00180 -0.00260
Cl13 0.01668 0.00823 -0.00019
Cl14 -0.01565 0.01770 0.02871
Cl15 -0.01115 0.00769 -0.01820
Cl16 -0.00189 -0.00077 -0.00105
Cl17 -0.00372 -0.00099 -0.00117
Cl18 -0.00023 -0.00174 -0.00132
Cl19 -0.00940 0.02800 -0.00533
Cl20 0.00174 -0.00301 -0.00205
Cl21 -0.00303 -0.00142 0.00281
Cl22 -0.00042 0.00088 0.00076
Cl23 0.00057 0.00169 0.00194
Cl24 0.00050 -0.00062 -0.00036
K1 -0.00031 0.00123 0.00018
Zn1 0.00054 -0.00023 0.00116
Zn2 0.01187 -0.06782 0.00030
Zn3 -0.00069 -0.00173 -0.00215
Zn4 0.01367 0.01046 -0.00072
Zn5 0.00181 -0.00162 0.00131
Zn6 0.00052 -0.00033 -0.00121
Cs1 0.00035 -0.00231 -0.00321
Cs2 0.00000 0.00126 -0.00152
Cs3 0.00046 0.00036 0.00048
Cs4 -0.00216 0.00017 0.00230
Cs5 0.00177 0.00255 0.00163
Cs6 -0.00093 0.00149 -0.00095
Au1 -0.00102 -0.00048 -0.00101
Au2 -0.00016 0.00118 0.00085
Au3 -0.00023 0.00086 -0.00022
Au4 -0.00107 0.00032 0.00234
Tl1 0.00167 0.00133 -0.00257

Zn2 moved by -0.00009 -0.01500 -0.00002; energy -145739.363078
Cl1 0.00083 0.00000 0.00188
Cl2 0.00026 0.00176 0.00125
Cl3 0.00126 0.00027 -0.00160
Cl4 0.00055 -0.00148 -0.00045
Cl5 -0.00150 0.00051 -0.00192
Cl6 0.00034 -0.00028 0.00120
Cl7 0.00062 -0.00119 0.00073
Cl8 -0.00064 0.00050 -0.00082
Cl9 -0.00014 -0.00010 -0.00058
Cl10 -0.00142 -0.00131 0.00098
Cl11 0.00036 0.00012 -0.00178
Cl12 0.00011 0.00131 -0.00182
Cl13 -0.01795 -0.00957 -0.00018
Cl14 0.01785 -0.01949 -0.02977
Cl15 0.01486 -0.00893 0.02281
Cl16 -0.00201 0.00113 -0.00069
Cl17 0.00404 -0.00249 0.00233
Cl18 0.00074 -0.00102 0.00141
Cl19 0.01061 -0.03029 0.00579
Cl20 0.00324 0.00645 0.00012
Cl21 0.00223 0.00092 -0.00054
Cl22 -0.00048 -0.00010 0.00057
Cl23 -0.00021 -0.00066 0.00032
Cl24 -0.00080 -0.00139 0.00067
K1 0.00001 -0.00064 0.00023
Zn1 -0.00018 -0.00065 0.00018
Zn2 -0.01570 0.07338 -0.00097
Zn3 0.00026 0.00201 -0.00144
Zn4 -0.01667 -0.00959 -0.00267
Zn5 0.00219 0.00008 0.00069
Zn6 -0.00231 -0.00123 -0.00018
Cs1 -0.00075 0.00256 0.00236
Cs2 -0.00005 0.00261 -0.00057
Cs3 0.00066 0.00002 0.00021
Cs4 0.00326 0.00036 -0.00148
Cs5 -0.00144 -0.00268 -0.00190
Cs6 0.00131 0.00012 -0.00010
Au1 -0.00078 -0.00024 -0.00038
Au2 -0.00076 -0.00023 0.00041
Au3 -0.00007 0.00046 -0.00010
Au4 -0.00051 -0.00163 0.00149
Tl1 -0.00122 0.00061 0.00428

Zn2 moved by 0.00335 0.00216 0.01446; energy -145739.362504
Cl1 0.00062 -0.00039 0.00048
Cl2 0.00004 0.00043 0.00214
Cl3 0.00073 -0.00038 -0.00175
Cl4 0.00039 -0.00070 -0.00190
Cl5 -0.00194 0.00073 -0.00381
Cl6 -0.00007 -0.00054 0.00069
Cl7 0.00051 -0.00111 0.00025
Cl8 -0.00070 0.00062 -0.00200
Cl9 0.00023 -0.00038 -0.00173
Cl10 -0.00094 -0.00114 -0.00124
Cl11 0.00003 0.00026 -0.00144
Cl12 0.00018 0.00181 -0.00300
Cl13 0.00762 0.00281 0.00449
Cl14 -0.03253 0.02920 0.06165
Cl15 0.04630 -0.01846 0.07700
Cl16 -0.00157 0.00112 -0.00033
Cl17 0.00006 -0.00301 0.00236
Cl18 -0.00019 -0.00315 -0.00066
Cl19 0.00307 -0.00377 0.00470
Cl20 0.00225 0.00226 0.00029
Cl21 -0.00038 -0.00006 0.00196
Cl22 -0.00051 0.00038 -0.00054
Cl23 -0.00020 0.00131 0.00117
Cl24 0.00095 -0.00075 -0.00038
K1 -0.00046 0.00107 0.00173
Zn1 0.00007 -0.00090 0.00152
Zn2 -0.01818 -0.00748 -0.14967
Zn3 -0.00040 -0.00091 -0.00048
Zn4 -0.00373 0.00095 -0.00421
Zn5 0.00114 -0.00037 0.00309
Zn6 -0.00081 -0.00156 -0.00085
Cs1 0.00012 -0.00304 0.00358
Cs2 0.00056 0.00301 0.00233
Cs3 0.00039 -0.00002 0.00160
Cs4 -0.00014 0.00044 -0.00090
Cs5 0.00293 0.00303 0.00158
Cs6 0.00198 -0.00001 -0.00502
Au1 0.00017 -0.00018 0.00095
Au2 0.00035 0.00104 0.00043
Au3 0.00027 0.00044 0.00012
Au4 -0.00060 -0.00149 0.00097
Tl1 -0.00761 -0.00111 0.00481

Zn2 moved by -0.00335 -0.00216 -0.01446; energy -145739.362481
Cl1 0.00144 -0.00041 0.00395
Cl2 0.00048 0.00072 0.00037
Cl3 0.00091 -0.00011 -0.00029
Cl4 0.00078 -0.00109 0.00107
Cl5 -0.00064 -0.00035 0.00030
Cl6 0.00034 -0.00068 0.00111
Cl7 0.00055 -0.00180 0.00118
Cl8 -0.00066 0.00035 0.00033
Cl9 -0.00078 0.00096 0.00142
Cl10 -0.00160 -0.00093 0.00229
Cl11 0.00051 0.00059 -0.00148
Cl12 0.00006 0.00131 -0.00143
Cl13 -0.00942 -0.00418 -0.00486
Cl14 0.03273 -0.02912 -0.06044
Cl15 -0.04602 0.01961 -0.07800
Cl16 -0.00232 -0.00077 -0.00143
Cl17 0.00023 -0.00045 -0.00121
Cl18 0.00071 0.00042 0.00074
Cl19 -0.00217 0.00532 -0.00527
Cl20 0.00273 0.00118 -0.00222
Cl21 -0.00044 -0.00045 0.00033
Cl22 -0.00039 0.00041 0.00186
Cl23 0.00056 -0.00027 0.00110
Cl24 -0.00125 -0.00126 0.00068
K1 0.00017 -0.00047 -0.00132
Zn1 0.00030 0.00003 -0.00017
Zn2 0.02056 0.00481 0.15339
Zn3 -0.00002 0.00118 -0.00311
Zn4 0.00086 0.00001 0.00081
Zn5 0.00286 -0.00117 -0.00109
Zn6 -0.00096 -0.00001 -0.00053
Cs1 -0.00053 0.00325 -0.00439
Cs2 -0.00061 0.00086 -0.00441
Cs3 0.00072 0.00040 -0.00091
Cs4 0.00122 0.00008 0.00175
Cs5 -0.00260 -0.00313 -0.00186
Cs6 -0.00159 0.00164 0.00397
Au1 -0.00197 -0.00054 -0.00234
Au2 -0.00127 -0.00010 0.00083
Au3 -0.00058 0.00088 -0.00044
Au4 -0.00099 0.00018 0.00286
Tl1 0.00808 0.00310 -0.00315

Zn3 moved by 0.01500 -0.00002 0.00002; energy -145739.362675
Cl1 0.00045 -0.00050 0.00240
Cl2 0.00086 -0.00148 0.00087
Cl3 0.00216 -0.00128 -0.00032
Cl4 0.06703 -0.01112 -0.04391
Cl5 -0.00116 0.00044 -0.00167
Cl6 -0.00023 -0.00064 0.00097
Cl7 -0.00010 -0.00111 0.00022
Cl8 -0.00275 -0.00014 0.00020
Cl9 0.00213 -0.00151 -0.00162
Cl10 -0.00507 -0.00292 0.00007
Cl11 -0.00002 0.00060 -0.00143
Cl12 -0.00098 0.00228 -0.00520
Cl13 -0.00097 -0.00042 -0.00092
Cl14 -0.00032 -0.00066 -0.00042
Cl15 0.00172 -0.00030 0.00239
Cl16 -0.00181 0.00012 -0.00094
Cl17 0.00048 -0.00169 0.00062
Cl18 0.00042 -0.00151 0.00024
Cl19 0.00005 0.00062 -0.00028
Cl20 0.00226 0.00172 -0.00079
Cl21 0.00025 -0.00017 0.00216
Cl22 0.03029 -0.02333 0.01971
Cl23 0.00899 0.00770 0.01555
Cl24 0.01527 0.03027 -0.01406
K1 0.00063 0.00159 0.00095
Zn1 0.00294 -0.00099 0.00074
Zn2 -0.00103 0.00016 0.00021
Zn3 -0.12638 -0.01075 0.01805
Zn4 -0.00091 0.00077 -0.00254
Zn5 0.00589 0.00842 0.01075
Zn6 -0.00456 0.00393 -0.00295
Cs1 0.00632 0.00142 0.00011
Cs2 0.00102 0.00079 -0.00360
Cs3 -0.00222 0.00099 -0.00018
Cs4 0.00061 0.00043 0.00144
Cs5 0.00055 -0.00344 0.00192
Cs6 0.00016 0.00074 -0.00190
Au1 -0.00092 -0.00031 -0.00065
Au2 -0.00031 0.00054 0.00050
Au3 0.00012 0.00029 0.00008
Au4 -0.00078 -0.00060 0.00184
Tl1 -0.00009 0.00105 0.00135

Zn3 moved by -0.01500 0.00002 -0.00002; energy -145739.362667
Cl1 0.00161 -0.00030 0.00203
Cl2 -0.00034 0.00263 0.00165
Cl3 -0.00051 0.00078 -0.00172
Cl4 -0.06993 0.01017 0.04660
Cl5 -0.00141 -0.00007 -0.00184
Cl6 0.00050 -0.00058 0.00084
Cl7 0.00115 -0.00180 0.00121
Cl8 0.00139 0.00111 -0.00186
Cl9 -0.00267 0.00208 0.00131
Cl10 0.00252 0.00085 0.00096
Cl11 0.00056 0.00026 -0.00150
Cl12 0.00122 0.00083 0.00077
Cl13 -0.00024 -0.00071 0.00057
Cl14 0.00284 -0.00099 -0.00121
Cl15 0.00183 -0.00059 0.00198
Cl16 -0.00209 0.00023 -0.00081
Cl17 -0.00019 -0.00178 0.00053
Cl18 0.00010 -0.00124 -0.00017
Cl19 0.00085 0.00059 -0.00015
Cl20 0.00272 0.00173 -0.00115
Cl21 -0.00105 -0.00032 0.00013
Cl22 -0.02969 0.02279 -0.01678
Cl23 -0.00833 -0.00662 -0.01331
Cl24 -0.01599 -0.03201 0.01417
K1 -0.00094 -0.00098 -0.00054
Zn1 -0.00258 0.00011 0.00060
Zn2 -0.00277 0.00111 0.00086
Zn3 0.12869 0.01115 -0.02661
Zn4 -0.00200 0.00018 -0.00087
Zn5 -0.00188 -0.00995 -0.00871
Zn6 0.00277 -0.00547 0.00156
Cs1 -0.00672 -0.00120 -0.00094
Cs2 -0.00107 0.00307 0.00151
Cs3 0.00334 -0.00061 0.00087
Cs4 0.00047 0.00009 -0.00060
Cs5 -0.00023 0.00335 -0.00221
Cs6 0.00022 0.00089 0.00086
Au1 -0.00088 -0.00041 -0.00075
Au2 -0.00060 0.00041 0.00076
Au3 -0.00043 0.00104 -0.00040
Au4 -0.00080 -0.00070 0.00198
Tl1 0.00055 0.00092 0.00033

Zn3 moved by 0.00009 0.01500 0.00002; energy -145739.362692
Cl1 0.00091 -0.00101 0.00188
Cl2 0.00045 -0.00351 0.00055
Cl3 0.00089 -0.00493 0.00010
Cl4 -0.00771 0.00312 0.00475
Cl5 -0.00139 -0.00008 -0.00170
Cl6 0.00021 -0.00082 0.00097
Cl7 0.00064 -0.00192 0.00075
Cl8 0.00001 0.00068 -0.00103
Cl9 -0.00135 0.00160 -0.00206
Cl10 -0.00044 0.00104 -0.00011
Cl11 0.00037 0.00067 -0.00121
Cl12 0.00058 0.00162 -0.00053
Cl13 -0.00085 0.00064 -0.00004
Cl14 0.00015 0.00059 0.00034
Cl15 0.00155 -0.00016 0.00251
Cl16 -0.00202 -0.00016 -0.00079
Cl17 0.00071 -0.00173 -0.00015
Cl18 0.00012 -0.00129 0.00001
Cl19 -0.00004 0.00123 -0.00049
Cl20 0.00256 0.00104 -0.00107
Cl21 0.00149 -0.00184 0.00048
Cl22 -0.01832 0.01940 -0.01026
Cl23 0.00920 0.01870 0.02493
Cl24 0.03243 0.07762 -0.03677
K1 0.00197 0.00417 0.00265
Zn1 -0.00065 0.00028 0.00039
Zn2 -0.00112 -0.00124 -0.00044
Zn3 -0.01366 -0.12536 0.02110
Zn4 -0.00207 0.00152 -0.00054
Zn5 0.00271 -0.00970 -0.00158
Zn6 -0.00367 0.01279 0.00038
Cs1 -0.00053 -0.00089 -0.00070
Cs2 -0.00039 0.00200 -0.00049
Cs3 0.00165 0.00070 -0.00149
Cs4 0.00091 0.00067 0.00203
Cs5 -0.00397 0.00287 -0.00112
Cs6 0.00051 0.00005 -0.00406
Au1 -0.00079 -0.00046 -0.00062
Au2 -0.00047 0.00063 0.00069
Au3 -0.00017 0.00094 -0.00023
Au4 -0.00067 -0.00073 0.00175
Tl1 0.00025 0.00128 0.00122

Zn3 moved by -0.00009 -0.01500 -0.00002; energy -145739.362706
Cl1 0.00115 0.00021 0.00255
Cl2 0.00007 0.00465 0.00196
Cl3 0.00076 0.00446 -0.00214
Cl4 0.00955 -0.00523 -0.00600
Cl5 -0.00118 0.00046 -0.00180
Cl6 0.00005 -0.00040 0.00083
Cl7 0.00041 -0.00100 0.00068
Cl8 -0.00137 0.00029 -0.00063
Cl9 0.00080 -0.00101 0.00173
Cl10 -0.00210 -0.00311 0.00115
Cl11 0.00017 0.00018 -0.00171
Cl12 -0.00034 0.00150 -0.00389
Cl13 -0.00036 -0.00178 -0.00031
Cl14 0.00237 -0.00223 -0.00199
Cl15 0.00200 -0.00073 0.00185
Cl16 -0.00188 0.00051 -0.00096
Cl17 -0.00042 -0.00174 0.00131
Cl18 0.00040 -0.00146 0.00006
Cl19 0.00095 -0.00003 0.00006
Cl20 0.00242 0.00241 -0.00086
Cl21 -0.00231 0.00134 0.00182
Cl22 0.01797 -0.01861 0.01205
Cl23 -0.00939 -0.01852 -0.02413
Cl24 -0.03026 -0.07478 0.03423
K1 -0.00225 -0.00355 -0.00224
Zn1 0.00101 -0.00115 0.00095
Zn2 -0.00269 0.00251 0.00153
Zn3 0.01018 0.12199 -0.02029
Zn4 -0.00083 -0.00058 -0.00287
Zn5 0.00128 0.00813 0.00356
Zn6 0.00189 -0.01440 -0.00186
Cs1 0.00013 0.00113 -0.00014
Cs2 0.00034 0.00186 -0.00161
Cs3 -0.00054 -0.00031 0.00221
Cs4 0.00017 -0.00015 -0.00120
Cs5 0.00427 -0.00298 0.00081
Cs6 -0.00012 0.00158 0.00302
Au1 -0.00102 -0.00027 -0.00077
Au2 -0.00045 0.00032 0.00057
Au3 -0.00014 0.00039 -0.00009
Au4 -0.00091 -0.00057 0.00207
Tl1 0.00021 0.00069 0.00047

Zn3 moved by 0.00335 0.00216 0.01446; energy -145739.362868
Cl1 0.00087 -0.00034 0.00319
Cl2 0.00044 -0.00309 -0.00038
Cl3 0.00107 -0.00194 0.00361
Cl4 -0.02909 0.00373 0.02418
Cl5 -0.00118 0.00034 -0.00216
Cl6 -0.00032 -0.00044 -0.00042
Cl7 0.00022 -0.00069 0.00022
Cl8 -0.00066 0.00102 -0.00172
Cl9 -0.00020 -0.00288 -0.00297
Cl10 -0.00291 -0.00287 0.00045
Cl11 0.00029 0.00062 -0.00257
Cl12 -0.00063 0.00264 -0.00493
Cl13 -0.00207 0.00004 -0.00247
Cl14 0.00133 -0.00077 -0.00024
Cl15 0.00194 -0.00020 0.00079
Cl16 -0.00186 -0.00014 -0.00180
Cl17 0.00118 -0.00246 -0.00076
Cl18 0.00033 -0.00118 -0.00099
Cl19 -0.00029 0.00058 -0.00029
Cl20 0.00285 0.00138 -0.00155
Cl21 0.00268 -0.00098 0.00225
Cl22 0.02550 -0.01843 0.02087
Cl23 0.01656 0.02201 0.04138
Cl24 -0.00591 -0.01734 0.01226
K1 -0.00081 0.00116 -0.00217
Zn1 0.00115 -0.00182 0.00294
Zn2 -0.00029 -0.00009 0.00140
Zn3 -0.00853 0.00179 -0.10106
Zn4 -0.00202 0.00176 -0.00117
Zn5 0.00791 0.00464 0.00993
Zn6 -0.00793 0.01354 -0.00605
Cs1 0.00166 -0.00117 -0.00407
Cs2 -0.00039 0.00251 0.00109
Cs3 -0.00078 -0.00221 0.00268
Cs4 0.00116 0.00075 0.00413
Cs5 0.00221 -0.00063 -0.00225
Cs6 -0.00081 0.00004 0.00177
Au1 -0.00090 -0.00045 -0.00107
Au2 -0.00060 0.00059 0.00108
Au3 0.00029 0.00019 0.00045
Au4 -0.00125 -0.00068 0.00251
Tl1 -0.00024 0.00145 0.00387

Zn3 moved by -0.00335 -0.00216 -0.01446; energy -145739.362911
Cl1 0.00119 -0.00047 0.00124
Cl2 0.00008 0.00425 0.00289
Cl3 0.00058 0.00145 -0.00566
Cl4 0.02962 -0.00546 -0.02517
Cl5 -0.00139 0.00003 -0.00135
Cl6 0.00059 -0.00078 0.00222
Cl7 0.00083 -0.00223 0.00121
Cl8 -0.00071 -0.00006 0.00006
Cl9 -0.00036 0.00344 0.00264
Cl10 0.00035 0.00081 0.00059
Cl11 0.00025 0.00023 -0.00035
Cl12 0.00086 0.00049 0.00052
Cl13 0.00087 -0.00118 0.00213
Cl14 0.00120 -0.00088 -0.00141
Cl15 0.00162 -0.00069 0.00357
Cl16 -0.00204 0.00048 0.00005
Cl17 -0.00089 -0.00100 0.00192
Cl18 0.00019 -0.00158 0.00105
Cl19 0.00120 0.00063 -0.00014
Cl20 0.00213 0.00207 -0.00039
Cl21 -0.00350 0.00048 0.00004
Cl22 -0.02493 0.01821 -0.01878
Cl23 -0.01731 -0.02362 -0.04179
Cl24 0.00548 0.01495 -0.01141
K1 0.00051 -0.00055 0.00257
Zn1 -0.00078 0.00095 -0.00160
Zn2 -0.00353 0.00137 -0.00030
Zn3 0.00842 0.00251 0.09892
Zn4 -0.00088 -0.00082 -0.00224
Zn5 -0.00380 -0.00621 -0.00789
Zn6 0.00618 -0.01516 0.00468
Cs1 -0.00206 0.00141 0.00323
Cs2 0.00033 0.00135 -0.00319
Cs3 0.00188 0.00259 -0.00199
Cs4 -0.00008 -0.00023 -0.00329
Cs5 -0.00188 0.00051 0.00198
Cs6 0.00120 0.00160 -0.00281
Au1 -0.00090 -0.00028 -0.00032
Au2 -0.00031 0.00036 0.00018
Au3 -0.00059 0.00114 -0.00077
Au4 -0.00034 -0.00061 0.00131
Tl1 0.00070 0.00052 -0.00218

Zn4 moved by 0.01500 -0.00002 0.00002; energy -145739.362679
Cl1 0.00144 -0.00035 0.00220
Cl2 -0.00310 -0.00076 0.00139
Cl3 -0.00008 -0.00041 -0.00020
Cl4 0.00005 -0.00076 -0.00026
Cl5 -0.00106 0.00005 -0.00137
Cl6 -0.00002 -0.00090 0.00023
Cl7 0.00053 -0.00124 0.00068
Cl8 -0.00046 0.00065 -0.00116
Cl9 -0.00049 0.00039 0.00024
Cl10 -0.00092 -0.00115 0.00031
Cl11 0.00004 0.00121 -0.00192
Cl12 0.00007 0.00159 -0.00212
Cl13 -0.00388 -0.00344 0.00112
Cl14 0.00304 -0.00339 -0.00247
Cl15 0.00368 -0.00129 0.00405
Cl16 -0.00235 0.00055 -0.00063
Cl17 0.04988 -0.04995 0.03905
Cl18 0.00103 -0.00121 0.00098
Cl19 0.05708 0.01828 0.00475
Cl20 0.00758 -0.01122 -0.00289
Cl21 0.00634 0.00185 -0.01137
Cl22 -0.00039 0.00093 0.00109
Cl23 -0.00183 0.00173 0.00156
Cl24 -0.00023 -0.00104 0.00020
K1 -0.00035 0.00160 -0.00056
Zn1 0.00012 -0.00082 0.00129
Zn2 -0.00455 0.01585 -0.00350
Zn3 0.00033 -0.00049 -0.00241
Zn4 -0.12532 0.03510 -0.02713
Zn5 0.00167 -0.00119 0.00073
Zn6 0.00637 -0.00066 -0.00456
Cs1 -0.00130 0.00005 0.00282
Cs2 -0.00041 0.00192 -0.00104
Cs3 0.00071 0.00009 -0.00016
Cs4 0.00681 -0.00006 0.00009
Cs5 0.00137 0.00020 0.00054
Cs6 -0.00025 -0.00079 -0.00069
Au1 -0.00079 -0.00040 -0.00097
Au2 -0.00206 0.00168 0.00199
Au3 -0.00024 0.00024 0.00009
Au4 0.00102 -0.00322 0.00060
Tl1 0.00090 0.00082 -0.00059

Zn4 moved by -0.01500 0.00002 -0.00002; energy -145739.362735
Cl1 0.00062 -0.00045 0.00223
Cl2 0.00365 0.00193 0.00110
Cl3 0.00171 -0.00008 -0.00184
Cl4 0.00112 -0.00103 -0.00057
Cl5 -0.00151 0.00032 -0.00213
Cl6 0.00028 -0.00032 0.00157
Cl7 0.00053 -0.00166 0.00075
Cl8 -0.00091 0.00032 -0.00051
Cl9 -0.00005 0.00019 -0.00055
Cl10 -0.00161 -0.00092 0.00073
Cl11 0.00050 -0.00035 -0.00100
Cl12 0.00017 0.00152 -0.00230
Cl13 0.00267 0.00231 -0.00147
Cl14 -0.00051 0.00173 0.00082
Cl15 -0.00013 0.00039 0.00032
Cl16 -0.00154 -0.00020 -0.00112
Cl17 -0.05101 0.04894 -0.03994
Cl18 -0.00050 -0.00154 -0.00091
Cl19 -0.05212 -0.01475 -0.00494
Cl20 -0.00290 0.01490 0.00102
Cl21 -0.00703 -0.00244 0.01378
Cl22 -0.00052 -0.00014 0.00024
Cl23 0.00220 -0.00070 0.00070
Cl24 -0.00007 -0.00096 0.00010
K1 0.00005 -0.00099 0.00097
Zn1 0.00025 -0.00005 0.00007
Zn2 0.00074 -0.01452 0.00458
Zn3 -0.00075 0.00076 -0.00117
Zn4 0.11996 -0.03913 0.02529
Zn5 0.00233 -0.00035 0.00127
Zn6 -0.00815 -0.00090 0.00327
Cs1 0.00089 0.00018 -0.00367
Cs2 0.00036 0.00194 -0.00105
Cs3 0.00041 0.00030 0.00085
Cs4 -0.00573 0.00061 0.00073
Cs5 -0.00105 -0.00033 -0.00083
Cs6 0.00064 0.00241 -0.00036
Au1 -0.00102 -0.00033 -0.00042
Au2 0.00114 -0.00071 -0.00071
Au3 -0.00006 0.00108 -0.00041
Au4 -0.00264 0.00192 0.00322
Tl1 -0.00043 0.00115 0.00227

Zn4 moved by 0.00009 0.01500 0.00002; energy -145739.362654
Cl1 0.00116 -0.00022 0.00243
Cl2 -0.00093 0.00180 0.00161
Cl3 0.00069 -0.00006 -0.00105
Cl4 0.00056 -0.00119 -0.00074
Cl5 -0.00137 0.00008 -0.00181
Cl6 -0.00042 0.00036 0.00027
Cl7 0.00059 -0.00179 0.00062
Cl8 -0.00075 0.00062 -0.00156
Cl9 -0.00023 0.00027 -0.00021
Cl10 -0.00121 -0.00117 0.00042
Cl11 0.00041 -0.00045 -0.00091
Cl12 -0.00003 0.00189 -0.00221
Cl13 -0.00142 -0.00248 0.00035
Cl14 0.00118 -0.00503 -0.00151
Cl15 0.00137 -0.00346 0.00367
Cl16 -0.00013 0.00000 -0.00314
Cl17 -0.05243 0.05085 -0.03966
Cl18 0.00082 0.00021 0.00027
Cl19 0.02280 0.01073 0.00207
Cl20 -0.00427 0.06234 0.00148
Cl21 0.00280 0.00342 -0.00791
Cl22 -0.00053 0.00059 0.00050
Cl23 -0.00030 0.00095 -0.00019
Cl24 -0.00019 -0.00179 0.00015
K1 0.00008 0.00056 -0.00024
Zn1 0.00044 -0.00094 0.00164
Zn2 0.00049 0.01076 -0.00105
Zn3 0.00008 0.00118 -0.00068
Zn4 0.03486 -0.12985 0.03779
Zn5 0.00187 -0.00071 0.00112
Zn6 0.00110 -0.00316 -0.00059
Cs1 -0.00001 -0.00003 0.00222
Cs2 0.00016 0.00182 -0.00133
Cs3 0.00059 -0.00005 0.00086
Cs4 -0.00074 -0.00168 -0.00121
Cs5 -0.00071 0.00089 -0.00091
Cs6 0.00147 0.00516 -0.00025
Au1 -0.00091 -0.00047 -0.00069
Au2 0.00027 -0.00207 0.00055
Au3 -0.00026 0.00133 -0.00051
Au4 -0.00731 -0.00177 0.00974
Tl1 0.00035 0.00261 0.00060

Zn4 moved by -0.00009 -0.01500 -0.00002; energy -145739.362620
Cl1 0.00090 -0.00059 0.00200
Cl2 0.00145 -0.00066 0.00089
Cl3 0.00095 -0.00043 -0.00099
Cl4 0.00061 -0.00059 -0.00008
Cl5 -0.00121 0.00029 -0.00169
Cl6 0.00069 -0.00159 0.00154
Cl7 0.00047 -0.00112 0.00081
Cl8 -0.00061 0.00035 -0.00010
Cl9 -0.00031 0.00031 -0.00010
Cl10 -0.00132 -0.00090 0.00063
Cl11 0.00013 0.00131 -0.00201
Cl12 0.00027 0.00122 -0.00221
Cl13 0.00022 0.00136 -0.00070
Cl14 0.00133 0.00336 -0.00014
Cl15 0.00218 0.00256 0.00071
Cl16 -0.00375 0.00035 0.00138
Cl17 0.05035 -0.05319 0.03903
Cl18 -0.00030 -0.00296 -0.00020
Cl19 -0.02124 -0.00953 -0.00242
Cl20 0.01048 -0.06414 -0.00430
Cl21 -0.00354 -0.00371 0.00989
Cl22 -0.00037 0.00021 0.00082
Cl23 0.00067 0.00009 0.00246
Cl24 -0.00010 -0.00022 0.00015
K1 -0.00038 0.00006 0.00065
Zn1 -0.00008 0.00007 -0.00029
Zn2 -0.00422 -0.00946 0.00213
Zn3 -0.00051 -0.00092 -0.00290
Zn4 -0.03750 0.13475 -0.03824
Zn5 0.00213 -0.00083 0.00088
Zn6 -0.00281 0.00161 -0.00079
Cs1 -0.00038 0.00025 -0.00305
Cs2 -0.00021 0.00204 -0.00077
Cs3 0.00053 0.00044 -0.00017
Cs4 0.00182 0.00221 0.00204
Cs5 0.00104 -0.00101 0.00063
Cs6 -0.00109 -0.00354 -0.00081
Au1 -0.00089 -0.00026 -0.00070
Au2 -0.00118 0.00302 0.00073
Au3 -0.00004 0.00000 0.00019
Au4 0.00576 0.00044 -0.00598
Tl1 0.00012 -0.00065 0.00108

Zn4 moved by 0.00335 0.00216 0.01446; energy -145739.362950
Cl1 0.00011 0.00007 0.00016
Cl2 0.00147 0.00203 0.00509
Cl3 0.00391 0.00074 -0.00337
Cl4 0.00058 -0.00123 -0.00121
Cl5 -0.00161 -0.00016 -0.00307
Cl6 -0.00084 -0.00070 -0.00106
Cl7 0.00008 -0.00163 -0.00041
Cl8 -0.00089 0.00048 -0.00325
Cl9 -0.00005 0.00016 -0.00130
Cl10 -0.00138 -0.00109 -0.00046
Cl11 0.00016 0.00105 -0.00209
Cl12 -0.00021 0.00221 -0.00365
Cl13 -0.00177 -0.00193 0.00104
Cl14 0.00161 -0.00287 0.00046
Cl15 0.00313 -0.00060 0.00307
Cl16 -0.00151 -0.00040 -0.00149
Cl17 0.04147 -0.04169 0.03405
Cl18 0.00145 -0.00078 -0.00060
Cl19 0.01750 0.00580 0.00488
Cl20 0.00167 0.01092 0.00049
Cl21 -0.00524 -0.00345 0.04338
Cl22 -0.00040 -0.00079 -0.00089
Cl23 0.00170 -0.00138 0.00201
Cl24 -0.00004 -0.00099 0.00061
K1 -0.00006 -0.00213 0.00260
Zn1 0.00143 -0.00066 0.00413
Zn2 -0.00359 0.00640 -0.00289
Zn3 -0.00086 0.00127 -0.00123
Zn4 -0.04735 0.02586 -0.08496
Zn5 0.00229 -0.00026 0.00362
Zn6 -0.01534 -0.00161 -0.00463
Cs1 0.00219 0.00265 0.00307
Cs2 0.00002 0.00119 0.00052
Cs3 0.00000 0.00063 0.00262
Cs4 0.00335 0.00022 -0.00061
Cs5 -0.00016 -0.00054 -0.00099
Cs6 0.00114 -0.00014 -0.00192
Au1 -0.00031 -0.00015 0.00113
Au2 -0.00124 0.00134 0.00180
Au3 -0.00002 0.00007 0.00042
Au4 -0.00241 0.00080 0.00367
Tl1 -0.00001 0.00132 0.00127

Zn4 moved by -0.00335 -0.00216 -0.01446; energy -145739.363016
Cl1 0.00195 -0.00087 0.00427
Cl2 -0.00095 -0.00088 -0.00257
Cl3 -0.00226 -0.00123 0.00133
Cl4 0.00059 -0.00056 0.00040
Cl5 -0.00096 0.00054 -0.00044
Cl6 0.00110 -0.00053 0.00286
Cl7 0.00098 -0.00128 0.00184
Cl8 -0.00047 0.00049 0.00160
Cl9 -0.00049 0.00042 0.00099
Cl10 -0.00115 -0.00098 0.00150
Cl11 0.00038 -0.00018 -0.00084
Cl12 0.00045 0.00090 -0.00077
Cl13 0.00057 0.00080 -0.00140
Cl14 0.00091 0.00123 -0.00209
Cl15 0.00043 -0.00028 0.00128
Cl16 -0.00239 0.00075 -0.00028
Cl17 -0.04255 0.03995 -0.03321
Cl18 -0.00093 -0.00196 0.00065
Cl19 -0.01654 -0.00455 -0.00558
Cl20 0.00334 -0.00722 -0.00228
Cl21 0.00319 0.00242 -0.03836
Cl22 -0.00051 0.00158 0.00222
Cl23 -0.00132 0.00242 0.00027
Cl24 -0.00026 -0.00102 -0.00030
K1 -0.00024 0.00274 -0.00219
Zn1 -0.00109 -0.00022 -0.00280
Zn2 -0.00022 -0.00518 0.00400
Zn3 0.00043 -0.00101 -0.00238
Zn4 0.04699 -0.02638 0.07915
Zn5 0.00171 -0.00128 -0.00163
Zn6 0.01354 0.00005 0.00322
Cs1 -0.00257 -0.00240 -0.00389
Cs2 -0.00008 0.00269 -0.00261
Cs3 0.00112 -0.00026 -0.00194
Cs4 -0.00227 0.00032 0.00147
Cs5 0.00049 0.00042 0.00069
Cs6 -0.00075 0.00176 0.00087
Au1 -0.00149 -0.00058 -0.00252
Au2 0.00032 -0.00038 -0.00047
Au3 -0.00029 0.00125 -0.00074
Au4 0.00082 -0.00213 0.00020
Tl1 0.00047 0.00065 0.00043

Zn5 moved by 0.01500 -0.00002 0.00002; energy -145739.362558
Cl1 0.00053 -0.00166 0.00243
Cl2 0.00014 0.00044 0.00097
Cl3 0.00065 -0.00018 -0.00170
Cl4 -0.00287 -0.00092 -0.00106
Cl5 -0.00242 0.00021 -0.00202
Cl6 0.00028 -0.00072 0.00069
Cl7 0.00123 -0.00095 0.00102
Cl8 -0.00188 0.00225 -0.00205
Cl9 0.05539 -0.04571 -0.00717
Cl10 0.08043 0.03561 -0.03426
Cl11 0.00090 -0.00017 -0.00230
Cl12 0.00289 0.00235 -0.00495
Cl13 -0.00084 -0.00071 0.00092
Cl14 0.00102 -0.00049 0.00045
Cl15 0.00106 -0.00057 0.00273
Cl16 -0.00160 0.00125 -0.00086
Cl17 0.00015 -0.00171 0.00044
Cl18 -0.00040 -0.00154 0.00025
Cl19 0.00044 0.00074 0.00005
Cl20 0.00255 0.00165 -0.00105
Cl21 0.00022 -0.00052 0.00050
Cl22 0.00452 0.00654 0.00624
Cl23 -0.00013 0.00018 0.00063
Cl24 0.00013 -0.00017 -0.00135
K1 -0.00540 0.00149 0.00084
Zn1 -0.00085 -0.00273 0.00313
Zn2 -0.00104 0.00045 -0.00052
Zn3 0.00368 0.00081 0.00326
Zn4 -0.00178 0.00034 -0.00130
Zn5 -0.14494 0.00132 0.03956
Zn6 -0.00110 -0.00032 0.00015
Cs1 0.00028 -0.00229 -0.00264
Cs2 0.00538 0.00246 0.00077
Cs3 0.00247 0.00201 -0.00080
Cs4 0.00044 0.00035 0.00081
Cs5 0.00198 0.00011 -0.00090
Cs6 -0.00002 0.00088 -0.00021
Au1 -0.00038 -0.00030 0.00009
Au2 -0.00012 0.00059 0.00086
Au3 -0.00083 0.00116 -0.00001
Au4 -0.00068 -0.00069 0.00188
Tl1 0.00052 -0.00081 -0.00355

Zn5 moved by -0.01500 0.00002 -0.00002; energy -145739.362510
Cl1 0.00153 0.00086 0.00200
Cl2 0.00038 0.00072 0.00155
Cl3 0.00100 -0.00031 -0.00034
Cl4 0.00405 -0.00087 0.00026
Cl5 -0.00016 0.00017 -0.00148
Cl6 -0.00001 -0.00049 0.00111
Cl7 -0.00017 -0.00196 0.00041
Cl8 0.00052 -0.00125 0.00037
Cl9 -0.05844 0.04953 0.00756
Cl10 -0.07823 -0.03483 0.03266
Cl11 -0.00035 0.00102 -0.00062
Cl12 -0.00268 0.00108 0.00001
Cl13 -0.00036 -0.00043 -0.00127
Cl14 0.00151 -0.00116 -0.00210
Cl15 0.00249 -0.00031 0.00163
Cl16 -0.00230 -0.00090 -0.00089
Cl17 0.00014 -0.00176 0.00071
Cl18 0.00093 -0.00121 -0.00019
Cl19 0.00047 0.00046 -0.00048
Cl20 0.00243 0.00180 -0.00089
Cl21 -0.00103 0.00002 0.00178
Cl22 -0.00527 -0.00567 -0.00479
Cl23 0.00050 0.00086 0.00163
Cl24 -0.00044 -0.00184 0.00166
K1 0.00510 -0.00090 -0.00042
Zn1 0.00117 0.00184 -0.00176
Zn2 -0.00276 0.00083 0.00161
Zn3 -0.00408 -0.00057 -0.00689
Zn4 -0.00112 0.00060 -0.00210
Zn5 0.14659 -0.00930 -0.03517
Zn6 -0.00067 -0.00124 -0.00153
Cs1 -0.00068 0.00251 0.00178
Cs2 -0.00541 0.00142 -0.00287
Cs3 -0.00136 -0.00166 0.00150
Cs4 0.00064 0.00017 0.00002
Cs5 -0.00165 -0.00023 0.00061
Cs6 0.00041 0.00075 -0.00084
Au1 -0.00143 -0.00043 -0.00148
Au2 -0.00080 0.00036 0.00040
Au3 0.00052 0.00015 -0.00032
Au4 -0.00090 -0.00061 0.00194
Tl1 -0.00006 0.00277 0.00522

Zn5 moved by 0.00009 0.01500 0.00002; energy -145739.362717
Cl1 0.00077 -0.00124 0.00244
Cl2 0.00011 0.00008 0.00126
Cl3 0.00053 -0.00197 -0.00038
Cl4 -0.00208 0.00179 0.00104
Cl5 -0.00125 -0.00095 -0.00188
Cl6 0.00110 -0.00179 0.00191
Cl7 0.00031 -0.00470 0.00042
Cl8 0.00176 0.00005 -0.00138
Cl9 -0.05012 0.04665 0.00654
Cl10 0.03498 0.01777 -0.01578
Cl11 0.00023 0.00114 -0.00258
Cl12 0.00110 0.01722 -0.02731
Cl13 -0.00078 -0.00015 -0.00135
Cl14 0.00130 -0.00038 -0.00063
Cl15 0.00236 -0.00021 0.00140
Cl16 -0.00231 -0.00144 -0.00082
Cl17 0.00025 -0.00147 0.00042
Cl18 -0.00012 -0.00094 -0.00001
Cl19 0.00042 0.00100 -0.00037
Cl20 0.00267 0.00148 -0.00105
Cl21 -0.00011 -0.00105 0.00043
Cl22 0.00254 0.03192 0.01912
Cl23 -0.00121 -0.00017 -0.00049
Cl24 0.00021 0.00201 0.00039
K1 0.00008 0.00657 -0.00417
Zn1 -0.00549 0.00865 -0.00014
Zn2 -0.00177 -0.00021 0.00105
Zn3 0.00899 -0.00883 0.00309
Zn4 -0.00188 0.00053 -0.00107
Zn5 0.00767 -0.12056 0.01464
Zn6 -0.00027 0.00110 -0.00057
Cs1 -0.00206 -0.00090 0.00012
Cs2 -0.00063 0.00049 0.00072
Cs3 0.00371 0.00275 -0.00091
Cs4 0.00085 -0.00018 -0.00075
Cs5 0.00074 0.00019 -0.00100
Cs6 0.00018 0.00102 -0.00009
Au1 -0.00089 -0.00003 -0.00074
Au2 -0.00084 0.00051 0.00054
Au3 0.00027 0.00209 0.00031
Au4 -0.00079 -0.00072 0.00193
Tl1 -0.00059 0.00290 0.00568

Zn5 moved by -0.00009 -0.01500 -0.00002; energy -145739.362737
Cl1 0.00128 0.00044 0.00200
Cl2 0.00041 0.00108 0.00126
Cl3 0.00112 0.00147 -0.00165
Cl4 0.00326 -0.00358 -0.00186
Cl5 -0.00133 0.00132 -0.00163
Cl6 -0.00082 0.00057 -0.00010
Cl7 0.00074 0.00179 0.00099
Cl8 -0.00313 0.00091 -0.00029
Cl9 0.04674 -0.04444 -0.00629
Cl10 -0.03680 -0.02019 0.01652
Cl11 0.00031 -0.00028 -0.00034
Cl12 -0.00074 -0.01458 0.02423
Cl13 -0.00042 -0.00099 0.00100
Cl14 0.00122 -0.00127 -0.00102
Cl15 0.00119 -0.00068 0.00296
Cl16 -0.00159 0.00178 -0.00093
Cl17 0.00004 -0.00200 0.00074
Cl18 0.00064 -0.00182 0.00008
Cl19 0.00049 0.00021 -0.00006
Cl20 0.00231 0.00197 -0.00089
Cl21 -0.00071 0.00054 0.00186
Cl22 -0.00407 -0.03258 -0.01951
Cl23 0.00158 0.00121 0.00276
Cl24 -0.00050 -0.00401 -0.00009
K1 -0.00038 -0.00589 0.00452
Zn1 0.00584 -0.00951 0.00155
Zn2 -0.00204 0.00149 0.00004
Zn3 -0.00942 0.00912 -0.00668
Zn4 -0.00103 0.00041 -0.00233
Zn5 -0.00101 0.11960 -0.01250
Zn6 -0.00150 -0.00266 -0.00081
Cs1 0.00166 0.00114 -0.00097
Cs2 0.00058 0.00337 -0.00281
Cs3 -0.00262 -0.00238 0.00161
Cs4 0.00023 0.00070 0.00157
Cs5 -0.00042 -0.00032 0.00072
Cs6 0.00020 0.00061 -0.00096
Au1 -0.00091 -0.00070 -0.00065
Au2 -0.00008 0.00044 0.00072
Au3 -0.00057 -0.00078 -0.00064
Au4 -0.00079 -0.00058 0.00189
Tl1 0.00104 -0.00094 -0.00401

Zn5 moved by 0.00335 0.00216 0.01446; energy -145739.363101
Cl1 0.00126 -0.00047 0.00314
Cl2 -0.00006 0.00034 -0.00021
Cl3 0.00007 -0.00132 -0.00072
Cl4 -0.00271 0.00022 0.00081
Cl5 -0.00135 0.00009 -0.00115
Cl6 -0.00191 0.00048 -0.00079
Cl7 0.00107 0.00075 0.00247
Cl8 -0.00368 0.00112 0.00175
Cl9 -0.00495 0.00567 0.00494
Cl10 -0.01298 -0.00682 0.01070
Cl11 -0.00010 -0.00135 -0.00247
Cl12 -0.00296 -0.01534 0.03535
Cl13 -0.00047 -0.00062 -0.00126
Cl14 0.00172 -0.00088 -0.00217
Cl15 0.00195 -0.00034 0.00100
Cl16 -0.00111 0.00063 -0.00165
Cl17 -0.00021 -0.00165 -0.00078
Cl18 0.00112 -0.00094 -0.00009
Cl19 0.00056 0.00050 -0.00105
Cl20 0.00301 0.00131 -0.00202
Cl21 0.00027 -0.00081 -0.00102
Cl22 0.00472 0.02680 0.02290
Cl23 -0.00111 -0.00109 -0.00127
Cl24 -0.00136 0.00146 -0.00259
K1 -0.00073 -0.00209 -0.00089
Zn1 0.00975 -0.01034 -0.00220
Zn2 -0.00212 0.00077 0.00252
Zn3 0.01130 -0.00358 0.00713
Zn4 -0.00185 0.00057 0.00114
Zn5 0.00663 -0.00161 -0.07540
Zn6 -0.00034 0.00144 0.00106
Cs1 -0.00250 0.00101 -0.00002
Cs2 0.00113 0.00238 -0.00242
Cs3 0.00056 0.00035 -0.00355
Cs4 0.00030 0.00045 0.00401
Cs5 0.00094 -0.00049 0.00032
Cs6 0.00009 0.00085 0.00156
Au1 -0.00106 -0.00055 -0.00158
Au2 -0.00012 0.00046 0.00076
Au3 0.00003 0.00163 -0.00063
Au4 -0.00155 -0.00059 0.00261
Tl1 -0.00125 0.00163 0.00178

Zn5 moved by -0.00335 -0.00216 -0.01446; energy -145739.363061
Cl1 0.00080 -0.00032 0.00129
Cl2 0.00058 0.00081 0.00272
Cl3 0.00158 0.00083 -0.00132
Cl4 0.00390 -0.00201 -0.00164
Cl5 -0.00123 0.00029 -0.00235
Cl6 0.00219 -0.00171 0.00261
Cl7 -0.00001 -0.00366 -0.00103
Cl8 0.00232 -0.00015 -0.00340
Cl9 0.00503 -0.00559 -0.00546
Cl10 0.00981 0.00454 -0.00916
Cl11 0.00063 0.00218 -0.00046
Cl12 0.00319 0.01672 -0.03777
Cl13 -0.00074 -0.00051 0.00091
Cl14 0.00081 -0.00077 0.00053
Cl15 0.00161 -0.00055 0.00336
Cl16 -0.00279 -0.00029 -0.00011
Cl17 0.00050 -0.00181 0.00194
Cl18 -0.00059 -0.00181 0.00016
Cl19 0.00035 0.00071 0.00062
Cl20 0.00197 0.00214 0.00009
Cl21 -0.00109 0.00031 0.00330
Cl22 -0.00632 -0.02814 -0.02315
Cl23 0.00148 0.00213 0.00353
Cl24 0.00109 -0.00348 0.00291
K1 0.00044 0.00271 0.00132
Zn1 -0.00936 0.00947 0.00356
Zn2 -0.00169 0.00050 -0.00144
Zn3 -0.01181 0.00379 -0.01078
Zn4 -0.00106 0.00038 -0.00454
Zn5 -0.00188 0.00469 0.07677
Zn6 -0.00143 -0.00300 -0.00244
Cs1 0.00210 -0.00078 -0.00082
Cs2 -0.00116 0.00149 0.00031
Cs3 0.00056 0.00004 0.00424
Cs4 0.00077 0.00007 -0.00318
Cs5 -0.00062 0.00037 -0.00060
Cs6 0.00029 0.00078 -0.00261
Au1 -0.00075 -0.00017 0.00019
Au2 -0.00080 0.00049 0.00050
Au3 -0.00034 -0.00029 0.00029
Au4 -0.00003 -0.00071 0.00121
Tl1 0.00169 0.00034 -0.00011

Zn6 moved by 0.01500 -0.00002 0.00002; energy -145739.362923
Cl1 -0.00066 -0.00008 0.00108
Cl2 0.00979 0.01301 0.01760
Cl3 0.01391 0.00889 -0.02506
Cl4 -0.00034 -0.00044 0.00084
Cl5 -0.00151 0.00012 -0.00186
Cl6 0.00046 -0.00042 0.00100
Cl7 0.00057 -0.00142 0.00080
Cl8 -0.00084 0.00046 -0.00090
Cl9 0.00028 -0.00020 -0.00009
Cl10 -0.00125 -0.00106 0.00033
Cl11 0.00029 0.00029 -0.00144
Cl12 0.00022 0.00151 -0.00233
Cl13 -0.00185 -0.00083 -0.00070
Cl14 0.00071 -0.00132 -0.00085
Cl15 0.00154 -0.00057 0.00238
Cl16 -0.00255 0.00008 -0.00057
Cl17 0.00172 -0.00383 0.00416
Cl18 -0.00006 -0.00149 0.00046
Cl19 -0.00307 -0.00139 0.00122
Cl20 0.00051 0.00382 0.00172
Cl21 0.05367 0.00196 0.01126
Cl22 0.00095 -0.00062 0.00095
Cl23 0.01206 -0.01856 0.00878
Cl24 0.00145 0.00074 0.00064
K1 -0.00178 -0.00255 0.00347
Zn1 0.00011 -0.00043 0.00056
Zn2 -0.00071 0.00205 0.00013
Zn3 -0.00389 -0.00264 -0.00788
Zn4 0.00586 0.00241 -0.01870
Zn5 0.00179 -0.00015 0.00152
Zn6 -0.09399 -0.00523 -0.00086
Cs1 0.00360 0.00182 0.00103
Cs2 0.00016 0.00195 -0.00146
Cs3 0.00058 -0.00042 -0.00104
Cs4 0.00069 -0.00043 0.00227
Cs5 0.00309 0.00208 -0.00016
Cs6 -0.00120 0.00135 0.00008
Au1 -0.00065 -0.00013 -0.00004
Au2 -0.00047 0.00030 0.00017
Au3 -0.00009 0.00072 -0.00024
Au4 0.00044 -0.00022 0.00098
Tl1 0.00047 0.00087 0.00076

Zn6 moved by -0.01500 0.00002 -0.00002; energy -145739.362979
Cl1 0.00272 -0.00072 0.00333
Cl2 -0.00898 -0.01168 -0.01486
Cl3 -0.01198 -0.00939 0.02303
Cl4 0.00150 -0.00135 -0.00165
Cl5 -0.00106 0.00025 -0.00164
Cl6 -0.00019 -0.00080 0.00080
Cl7 0.00049 -0.00149 0.00063
Cl8 -0.00052 0.00050 -0.00076
Cl9 -0.00082 0.00077 -0.00022
Cl10 -0.00128 -0.00101 0.00071
Cl11 0.00025 0.00056 -0.00148
Cl12 0.00002 0.00161 -0.00209
Cl13 0.00063 -0.00031 0.00034
Cl14 0.00182 -0.00033 -0.00079
Cl15 0.00201 -0.00032 0.00199
Cl16 -0.00135 0.00027 -0.00118
Cl17 -0.00142 0.00035 -0.00299
Cl18 0.00058 -0.00126 -0.00039
Cl19 0.00399 0.00259 -0.00164
Cl20 0.00445 -0.00036 -0.00364
Cl21 -0.04935 -0.00211 -0.00873
Cl22 -0.00185 0.00141 0.00038
Cl23 -0.01153 0.01986 -0.00656
Cl24 -0.00173 -0.00275 -0.00034
K1 0.00147 0.00313 -0.00304
Zn1 0.00026 -0.00044 0.00079
Zn2 -0.00309 -0.00076 0.00095
Zn3 0.00345 0.00289 0.00427
Zn4 -0.00870 -0.00146 0.01521
Zn5 0.00221 -0.00139 0.00048
Zn6 0.08630 0.00295 -0.00091
Cs1 -0.00400 -0.00159 -0.00187
Cs2 -0.00021 0.00191 -0.00063
Cs3 0.00053 0.00080 0.00172
Cs4 0.00040 0.00096 -0.00143
Cs5 -0.00276 -0.00223 -0.00013
Cs6 0.00157 0.00028 -0.00112
Au1 -0.00115 -0.00060 -0.00134
Au2 -0.00044 0.00065 0.00109
Au3 -0.00021 0.00061 -0.00008
Au4 -0.00201 -0.00107 0.00284
Tl1 -0.00001 0.00109 0.00093

Zn6 moved by 0.00009 0.01500 0.00002; energy -145739.362730
Cl1 0.00046 -0.00012 0.00203
Cl2 0.01323 0.03663 0.04420
Cl3 0.01035 0.01424 -0.02839
Cl4 0.00240 -0.00305 -0.00365
Cl5 -0.00127 0.00005 -0.00158
Cl6 0.00025 -0.00019 0.00045
Cl7 0.00062 -0.00123 0.00084
Cl8 -0.00059 0.00083 -0.00133
Cl9 -0.00015 -0.00059 -0.00041
Cl10 -0.00149 -0.00180 0.00037
Cl11 0.00029 0.00022 -0.00146
Cl12 -0.00005 0.00191 -0.00303
Cl13 0.00012 -0.00184 0.00131
Cl14 0.00116 -0.00154 -0.00077
Cl15 0.00201 -0.00073 0.00260
Cl16 -0.00229 -0.00017 -0.00140
Cl17 -0.00070 -0.00059 0.00195
Cl18 0.00024 -0.00108 0.00017
Cl19 0.00121 0.00114 0.00002
Cl20 0.00244 0.00252 -0.00081
Cl21 0.00323 0.00264 0.00106
Cl22 -0.00225 -0.00082 -0.00239
Cl23 -0.02410 0.05827 -0.01531
Cl24 -0.00197 -0.00760 0.00056
K1 -0.00275 0.00219 -0.00163
Zn1 0.00029 -0.00123 0.00133
Zn2 -0.00284 0.00110 -0.00011
Zn3 0.00445 0.01371 0.00994
Zn4 -0.00131 -0.00191 -0.00232
Zn5 0.00246 0.00112 0.00292
Zn6 -0.00403 -0.11957 -0.00488
Cs1 -0.00122 -0.00037 0.00038
Cs2 -0.00009 0.00224 -0.00064
Cs3 0.00045 -0.00119 0.00019
Cs4 0.00047 -0.00270 -0.00069
Cs5 0.00287 0.00416 -0.00094
Cs6 -0.00033 0.00387 -0.00054
Au1 -0.00068 -0.00039 -0.00081
Au2 -0.00061 0.00005 0.00046
Au3 -0.00008 0.00088 -0.00020
Au4 -0.00049 -0.00053 0.00210
Tl1 0.00029 0.00150 0.00040

Zn6 moved by -0.00009 -0.01500 -0.00002; energy -145739.362774
Cl1 0.00161 -0.00069 0.00240
Cl2 -0.01332 -0.03635 -0.04383
Cl3 -0.00871 -0.01440 0.02661
Cl4 -0.00122 0.00125 0.00282
Cl5 -0.00130 0.00032 -0.00192
Cl6 0.00002 -0.00102 0.00135
Cl7 0.00044 -0.00168 0.00059
Cl8 -0.00077 0.00014 -0.00034
Cl9 -0.00039 0.00116 0.00009
Cl10 -0.00105 -0.00027 0.00067
Cl11 0.00025 0.00064 -0.00146
Cl12 0.00028 0.00121 -0.00139
Cl13 -0.00133 0.00070 -0.00166
Cl14 0.00136 -0.00011 -0.00087
Cl15 0.00154 -0.00015 0.00177
Cl16 -0.00160 0.00052 -0.00036
Cl17 0.00099 -0.00287 -0.00079
Cl18 0.00028 -0.00167 -0.00010
Cl19 -0.00029 0.00008 -0.00045
Cl20 0.00254 0.00092 -0.00113
Cl21 -0.00451 -0.00327 0.00121
Cl22 0.00134 0.00161 0.00370
Cl23 0.02240 -0.05246 0.01671
Cl24 0.00168 0.00563 -0.00027
K1 0.00248 -0.00158 0.00208
Zn1 0.00007 0.00036 0.00003
Zn2 -0.00096 0.00017 0.00119
Zn3 -0.00491 -0.01336 -0.01351
Zn4 -0.00162 0.00284 -0.00104
Zn5 0.00154 -0.00265 -0.00091
Zn6 0.00546 0.11380 0.00619
Cs1 0.00081 0.00058 -0.00123
Cs2 0.00005 0.00163 -0.00145
Cs3 0.00066 0.00157 0.00051
Cs4 0.00061 0.00322 0.00153
Cs5 -0.00258 -0.00429 0.00065
Cs6 0.00071 -0.00224 -0.00052
Au1 -0.00113 -0.00034 -0.00059
Au2 -0.00030 0.00090 0.00080
Au3 -0.00022 0.00045 -0.00012
Au4 -0.00110 -0.00077 0.00172
Tl1 0.00017 0.00047 0.00128

Zn6 moved by 0.00335 0.00216 0.01446; energy -145739.362479
Cl1 0.00148 -0.00012 0.00240
Cl2 0.02061 0.04912 0.06921
Cl3 -0.02135 -0.02557 0.06919
Cl4 0.00039 -0.00129 0.00105
Cl5 -0.00145 0.00032 -0.00300
Cl6 -0.00003 -0.00038 -0.00057
Cl7 0.00009 -0.00164 -0.00038
Cl8 -0.00043 0.00037 -0.00177
Cl9 -0.00040 0.00063 -0.00123
Cl10 -0.00184 -0.00104 0.00020
Cl11 0.00031 0.00082 -0.00246
Cl12 -0.00015 0.00194 -0.00368
Cl13 -0.00144 -0.00102 -0.00028
Cl14 0.00120 -0.00093 -0.00004
Cl15 0.00221 -0.00036 0.00150
Cl16 -0.00240 -0.00041 -0.00220
Cl17 0.00223 -0.00146 0.00088
Cl18 0.00019 -0.00132 -0.00084
Cl19 -0.00082 0.00027 0.00081
Cl20 0.00232 0.00270 -0.00025
Cl21 0.01461 -0.00009 0.00912
Cl22 -0.00034 -0.00153 0.00030
Cl23 0.00501 -0.00455 0.00764
Cl24 0.00035 -0.00067 0.00230
K1 0.00300 -0.00303 0.00089
Zn1 0.00076 -0.00020 0.00315
Zn2 -0.00125 0.00052 0.00015
Zn3 -0.00253 0.00258 -0.00650
Zn4 -0.00358 0.00068 -0.00862
Zn5 0.00283 -0.00024 0.00294
Zn6 -0.01989 -0.02039 -0.14964
Cs1 0.00024 0.00112 -0.00113
Cs2 -0.00007 0.00158 -0.00009
Cs3 0.00022 0.00167 0.00389
Cs4 0.00230 -0.00264 0.00456
Cs5 0.00146 0.00026 -0.00460
Cs6 -0.00148 0.00331 0.00050
Au1 -0.00120 -0.00028 0.00022
Au2 -0.00085 0.00040 0.00086
Au3 -0.00002 0.00001 0.00048
Au4 -0.00047 -0.00044 0.00234
Tl1 0.00019 0.00129 0.00268

Zn6 moved by -0.00335 -0.00216 -0.01446; energy -145739.362495
Cl1 0.00058 -0.00069 0.00204
Cl2 -0.02159 -0.05216 -0.07124
Cl3 0.02129 0.02326 -0.06775
Cl4 0.00079 -0.00051 -0.00187
Cl5 -0.00112 0.00005 -0.00050
Cl6 0.00029 -0.00084 0.00238
Cl7 0.00096 -0.00127 0.00180
Cl8 -0.00093 0.00060 0.00012
Cl9 -0.00013 -0.00006 0.00092
Cl10 -0.00070 -0.00104 0.00084
Cl11 0.00023 0.00003 -0.00046
Cl12 0.00039 0.00117 -0.00075
Cl13 0.00023 -0.00012 -0.00007
Cl14 0.00133 -0.00072 -0.00161
Cl15 0.00134 -0.00053 0.00286
Cl16 -0.00149 0.00076 0.00044
Cl17 -0.00196 -0.00202 0.00027
Cl18 0.00033 -0.00143 0.00091
Cl19 0.00174 0.00093 -0.00124
Cl20 0.00265 0.00075 -0.00168
Cl21 -0.01553 -0.00041 -0.00704
Cl22 -0.00056 0.00230 0.00102
Cl23 -0.00436 0.00503 -0.00516
Cl24 -0.00065 -0.00134 -0.00199
K1 -0.00329 0.00362 -0.00048
Zn1 -0.00039 -0.00068 -0.00180
Zn2 -0.00255 0.00076 0.00094
Zn3 0.00209 -0.00229 0.00287
Zn4 0.00068 0.00026 0.00524
Zn5 0.00117 -0.00128 -0.00093
Zn6 0.02119 0.02540 0.14934
Cs1 -0.00064 -0.00090 0.00028
Cs2 0.00002 0.00229 -0.00200
Cs3 0.00089 -0.00130 -0.00319
Cs4 -0.00124 0.00317 -0.00376
Cs5 -0.00113 -0.00037 0.00431
Cs6 0.00186 -0.00168 -0.00154
Au1 -0.00060 -0.00044 -0.00161
Au2 -0.00006 0.00055 0.00040
Au3 -0.00028 0.00132 -0.00080
Au4 -0.00111 -0.00086 0.00148
Tl1 0.00027 0.00068 -0.00100

Cs1 moved by 0.01500 -0.00002 0.00002; energy -145739.363454
Cl1 0.00123 -0.00041 0.00237
Cl2 -0.00036 0.00068 0.00135
Cl3 -0.00066 0.00024 -0.00083
Cl4 0.00859 0.00574 0.00495
Cl5 -0.00133 0.00021 -0.00181
Cl6 0.00022 -0.00056 0.00068
Cl7 0.00084 -0.00154 0.00098
Cl8 0.00012 0.00066 0.00108
Cl9 -0.00094 0.00074 0.00005
Cl10 -0.00026 -0.00145 0.00030
Cl11 0.00034 0.00040 -0.00145
Cl12 0.00043 0.00128 -0.00170
Cl13 -0.00026 -0.00064 0.00013
Cl14 0.00255 -0.00355 0.00103
Cl15 0.00185 -0.00048 0.00190
Cl16 -0.00194 0.00019 -0.00094
Cl17 -0.00009 -0.00158 0.00005
Cl18 0.00025 -0.00136 -0.00010
Cl19 0.00124 0.00039 -0.00171
Cl20 0.00284 0.00152 -0.00135
Cl21 0.00308 0.00355 0.00287
Cl22 0.00300 0.00127 -0.00140
Cl23 -0.00185 0.00127 0.00116
Cl24 -0.00139 -0.00118 0.00024
K1 0.00025 0.00060 -0.00005
Zn1 -0.00108 -0.00063 0.00072
Zn2 -0.00302 0.00119 0.00107
Zn3 0.00631 -0.00022 -0.00132
Zn4 -0.00253 0.00067 0.00099
Zn5 0.00249 -0.00261 -0.00121
Zn6 0.00292 -0.00183 -0.00097
Cs1 -0.02291 -0.00735 -0.00927
Cs2 -0.00029 0.00224 -0.00044
Cs3 0.00158 0.00002 0.00103
Cs4 0.00061 0.00021 0.00013
Cs5 -0.00003 0.00059 -0.00073
Cs6 0.00047 0.00076 -0.00045
Au1 -0.00082 -0.00052 -0.00077
Au2 -0.00049 0.00050 0.00077
Au3 -0.00031 0.00077 -0.00020
Au4 -0.00094 -0.00073 0.00207
Tl1 0.00027 0.00098 0.00079

Cs1 moved by -0.01500 0.00002 -0.00002; energy -145739.363459
Cl1 0.00083 -0.00035 0.00205
Cl2 0.00088 0.00048 0.00117
Cl3 0.00230 -0.00072 -0.00121
Cl4 -0.00700 -0.00721 -0.00555
Cl5 -0.00124 0.00016 -0.00169
Cl6 0.00005 -0.00066 0.00112
Cl7 0.00021 -0.00136 0.00045
Cl8 -0.00151 0.00031 -0.00279
Cl9 0.00040 -0.00017 -0.00036
Cl10 -0.00229 -0.00063 0.00075
Cl11 0.00020 0.00045 -0.00147
Cl12 -0.00020 0.00184 -0.00273
Cl13 -0.00094 -0.00049 -0.00048
Cl14 0.00001 0.00190 -0.00268
Cl15 0.00170 -0.00040 0.00246
Cl16 -0.00195 0.00016 -0.00081
Cl17 0.00038 -0.00188 0.00111
Cl18 0.00028 -0.00139 0.00017
Cl19 -0.00036 0.00082 0.00131
Cl20 0.00213 0.00193 -0.00058
Cl21 -0.00410 -0.00424 -0.00069
Cl22 -0.00425 -0.00045 0.00284
Cl23 0.00224 -0.00023 0.00111
Cl24 0.00110 -0.00084 0.00007
K1 -0.00054 0.00000 0.00047
Zn1 0.00146 -0.00024 0.00062
Zn2 -0.00080 0.00008 0.00003
Zn3 -0.00673 0.00052 -0.00226
Zn4 -0.00034 0.00028 -0.00441
Zn5 0.00153 0.00111 0.00323
Zn6 -0.00468 0.00024 -0.00043
Cs1 0.02262 0.00733 0.00818
Cs2 0.00023 0.00162 -0.00165
Cs3 -0.00047 0.00036 -0.00032
Cs4 0.00046 0.00031 0.00070
Cs5 0.00033 -0.00072 0.00044
Cs6 -0.00008 0.00087 -0.00060
Au1 -0.00099 -0.00020 -0.00064
Au2 -0.00043 0.00045 0.00049
Au3 0.00001 0.00055 -0.00012
Au4 -0.00065 -0.00057 0.00175
Tl1 0.00018 0.00099 0.00090

Cs1 moved by 0.00009 0.01500 0.00002; energy -145739.363400
Cl1 0.00150 0.00897 0.00106
Cl2 -0.00007 0.00011 0.00086
Cl3 0.00127 -0.00058 -0.00098
Cl4 0.00613 0.00333 0.00303
Cl5 -0.00074 0.00010 -0.00092
Cl6 0.00008 -0.00056 0.00091
Cl7 0.00048 -0.00148 0.00116
Cl8 -0.00081 0.00056 -0.00169
Cl9 0.00029 -0.00019 -0.00056
Cl10 -0.00099 0.00193 0.00134
Cl11 0.00031 0.00028 -0.00146
Cl12 0.00002 0.00223 -0.00271
Cl13 -0.00109 -0.00038 0.00051
Cl14 -0.00184 0.00710 -0.00556
Cl15 0.00178 -0.00038 0.00315
Cl16 -0.00191 0.00008 -0.00089
Cl17 -0.00011 -0.00122 0.00015
Cl18 0.00032 -0.00123 -0.00005
Cl19 0.00038 0.00248 0.00157
Cl20 0.00267 0.00126 -0.00137
Cl21 0.00266 0.00282 0.00236
Cl22 -0.00112 0.00118 0.00089
Cl23 -0.00001 0.00213 0.00163
Cl24 -0.00007 -0.00141 0.00043
K1 0.00026 0.00225 -0.00003
Zn1 0.00052 -0.00113 0.00011
Zn2 -0.00078 -0.00181 -0.00260
Zn3 0.00114 -0.00089 -0.00328
Zn4 -0.00152 0.00034 0.00097
Zn5 -0.00041 -0.00180 0.00262
Zn6 0.00084 -0.00127 0.00003
Cs1 -0.00766 -0.03035 -0.00048
Cs2 0.00018 0.00241 -0.00025
Cs3 0.00021 -0.00048 0.00029
Cs4 0.00053 0.00008 0.00058
Cs5 0.00086 0.00297 -0.00020
Cs6 -0.00009 0.00107 -0.00097
Au1 -0.00182 -0.00063 -0.00269
Au2 -0.00051 0.00041 0.00063
Au3 -0.00018 0.00107 -0.00019
Au4 -0.00090 -0.00066 0.00198
Tl1 0.00022 0.00130 0.00062

Cs1 moved by -0.00009 -0.01500 -0.00002; energy -145739.363396
Cl1 0.00056 -0.01040 0.00352
Cl2 0.00059 0.00104 0.00166
Cl3 0.00037 0.00008 -0.00105
Cl4 -0.00478 -0.00507 -0.00377
Cl5 -0.00184 0.00027 -0.00260
Cl6 0.00018 -0.00066 0.00090
Cl7 0.00058 -0.00144 0.00026
Cl8 -0.00057 0.00041 -0.00002
Cl9 -0.00082 0.00077 0.00025
Cl10 -0.00160 -0.00380 -0.00016
Cl11 0.00023 0.00058 -0.00146
Cl12 0.00022 0.00089 -0.00171
Cl13 -0.00012 -0.00075 -0.00086
Cl14 0.00424 -0.00846 0.00361
Cl15 0.00178 -0.00051 0.00121
Cl16 -0.00198 0.00026 -0.00086
Cl17 0.00040 -0.00225 0.00101
Cl18 0.00020 -0.00152 0.00012
Cl19 0.00052 -0.00125 -0.00199
Cl20 0.00231 0.00219 -0.00056
Cl21 -0.00361 -0.00339 -0.00013
Cl22 0.00024 -0.00039 0.00043
Cl23 0.00039 -0.00110 0.00064
Cl24 -0.00022 -0.00058 -0.00014
K1 -0.00057 -0.00165 0.00045
Zn1 -0.00014 0.00027 0.00123
Zn2 -0.00302 0.00307 0.00369
Zn3 -0.00157 0.00114 -0.00030
Zn4 -0.00137 0.00062 -0.00438
Zn5 0.00439 0.00023 -0.00062
Zn6 -0.00262 -0.00028 -0.00142
Cs1 0.00739 0.03073 -0.00031
Cs2 -0.00023 0.00144 -0.00184
Cs3 0.00090 0.00087 0.00040
Cs4 0.00055 0.00045 0.00025
Cs5 -0.00052 -0.00310 -0.00010
Cs6 0.00048 0.00056 -0.00008
Au1 0.00002 -0.00010 0.00133
Au2 -0.00040 0.00054 0.00063
Au3 -0.00012 0.00026 -0.00013
Au4 -0.00068 -0.00063 0.00184
Tl1 0.00024 0.00067 0.00107

Cs1 moved by 0.00335 0.00216 0.01446; energy -145739.363294
Cl1 0.00123 -0.00112 0.00329
Cl2 0.00000 0.00028 0.00120
Cl3 0.00013 -0.00031 0.00043
Cl4 0.00672 0.00391 0.00450
Cl5 -0.00157 0.00038 -0.00221
Cl6 -0.00008 -0.00038 -0.00060
Cl7 0.00091 -0.00062 0.00045
Cl8 0.00286 0.00055 0.01253
Cl9 0.00017 -0.00015 -0.00058
Cl10 -0.00077 0.00054 0.00210
Cl11 0.00037 0.00056 -0.00216
Cl12 0.00097 0.00140 -0.00289
Cl13 0.00041 0.00009 -0.00126
Cl14 0.00320 -0.00526 0.00337
Cl15 0.00174 0.00004 0.00036
Cl16 -0.00171 0.00012 -0.00150
Cl17 -0.00083 -0.00170 -0.00066
Cl18 0.00007 -0.00135 -0.00085
Cl19 -0.00090 0.00255 0.00711
Cl20 0.00268 0.00100 -0.00186
Cl21 0.00202 0.00244 0.00340
Cl22 -0.00119 0.00089 0.00213
Cl23 0.00024 0.00146 0.00263
Cl24 -0.00082 -0.00148 0.00130
K1 -0.00045 0.00091 -0.00099
Zn1 -0.00244 -0.00193 0.00428
Zn2 -0.00259 -0.00225 0.00471
Zn3 0.00195 -0.00037 -0.00563
Zn4 0.00140 0.00299 0.00164
Zn5 -0.00038 -0.00079 0.00154
Zn6 0.00160 -0.00032 -0.00179
Cs1 -0.01481 -0.00598 -0.04139
Cs2 0.00048 0.00276 0.00055
Cs3 0.00151 -0.00029 0.00116
Cs4 0.00009 0.00046 0.00155
Cs5 -0.00033 0.00007 -0.00154
Cs6 0.00062 0.00056 0.00007
Au1 -0.00081 -0.00096 -0.00090
Au2 -0.00024 0.00068 0.00128
Au3 0.00007 0.00033 0.00025
Au4 -0.00131 -0.00071 0.00257
Tl1 -0.00021 0.00103 0.00239

Cs1 moved by -0.00335 -0.00216 -0.01446; energy -145739.363308
Cl1 0.00084 0.00034 0.00115
Cl2 0.00052 0.00087 0.00131
Cl3 0.00153 -0.00018 -0.00247
Cl4 -0.00533 -0.00555 -0.00528
Cl5 -0.00100 0.00000 -0.00128
Cl6 0.00034 -0.00084 0.00240
Cl7 0.00015 -0.00228 0.00098
Cl8 -0.00408 0.00035 -0.01335
Cl9 -0.00071 0.00073 0.00027
Cl10 -0.00180 -0.00253 -0.00099
Cl11 0.00018 0.00030 -0.00076
Cl12 -0.00072 0.00171 -0.00153
Cl13 -0.00162 -0.00123 0.00091
Cl14 -0.00072 0.00379 -0.00514
Cl15 0.00181 -0.00093 0.00401
Cl16 -0.00219 0.00023 -0.00025
Cl17 0.00113 -0.00177 0.00182
Cl18 0.00045 -0.00140 0.00092
Cl19 0.00187 -0.00145 -0.00806
Cl20 0.00230 0.00246 -0.00007
Cl21 -0.00297 -0.00305 -0.00117
Cl22 0.00029 -0.00010 -0.00082
Cl23 0.00014 -0.00043 -0.00037
Cl24 0.00052 -0.00052 -0.00100
K1 0.00016 -0.00030 0.00140
Zn1 0.00279 0.00104 -0.00290
Zn2 -0.00122 0.00357 -0.00365
Zn3 -0.00236 0.00062 0.00204
Zn4 -0.00434 -0.00209 -0.00508
Zn5 0.00436 -0.00075 0.00043
Zn6 -0.00338 -0.00124 0.00041
Cs1 0.01421 0.00606 0.04032
Cs2 -0.00053 0.00112 -0.00264
Cs3 -0.00038 0.00067 -0.00047
Cs4 0.00099 0.00007 -0.00072
Cs5 0.00065 -0.00020 0.00126
Cs6 -0.00023 0.00107 -0.00111
Au1 -0.00100 0.00023 -0.00051
Au2 -0.00067 0.00028 -0.00002
Au3 -0.00037 0.00100 -0.00057
Au4 -0.00027 -0.00059 0.00125
Tl1 0.00067 0.00094 -0.00071

Cs2 moved by 0.01500 -0.00002 0.00002; energy -145739.363434
Cl1 0.00124 -0.00027 0.00209
Cl2 0.00022 0.00060 0.00131
Cl3 0.00077 -0.00028 -0.00088
Cl4 0.00125 -0.00152 -0.00187
Cl5 -0.00092 0.00266 -0.00104
Cl6 0.00057 -0.00056 0.00127
Cl7 0.00028 -0.00120 0.00054
Cl8 0.00040 0.00335 0.00056
Cl9 -0.00089 0.00133 -0.00049
Cl10 0.00286 -0.00124 0.00641
Cl11 0.00638 -0.00067 -0.00654
Cl12 -0.00115 0.00143 -0.00228
Cl13 -0.00077 -0.00050 -0.00065
Cl14 0.00139 -0.00089 -0.00121
Cl15 0.00181 -0.00046 0.00250
Cl16 -0.00239 -0.00042 -0.00088
Cl17 0.00049 -0.00202 0.00074
Cl18 0.00588 -0.00611 0.00560
Cl19 0.00056 0.00064 -0.00043
Cl20 0.00261 0.00171 -0.00110
Cl21 -0.00047 -0.00028 0.00113
Cl22 -0.00136 0.00037 0.00041
Cl23 0.00008 0.00069 0.00128
Cl24 -0.00042 -0.00111 0.00038
K1 0.00069 0.00022 0.00032
Zn1 0.00051 0.00044 -0.00006
Zn2 -0.00186 0.00066 0.00113
Zn3 0.00082 -0.00023 -0.00235
Zn4 -0.00184 0.00066 -0.00159
Zn5 0.00739 -0.00141 0.00101
Zn6 -0.00070 -0.00085 -0.00077
Cs1 -0.00046 0.00032 0.00013
Cs2 -0.02566 0.00509 -0.00889
Cs3 0.00089 -0.00107 -0.00008
Cs4 0.00119 0.00045 0.00026
Cs5 -0.00014 0.00007 -0.00010
Cs6 0.00008 0.00062 -0.00105
Au1 -0.00153 -0.00109 -0.00070
Au2 -0.00179 -0.00020 0.00076
Au3 0.00105 -0.00122 0.00053
Au4 -0.00083 -0.00070 0.00199
Tl1 0.00377 0.00300 0.00263

Cs2 moved by -0.01500 0.00002 -0.00002; energy -145739.363433
Cl1 0.00081 -0.00053 0.00234
Cl2 0.00030 0.00055 0.00120
Cl3 0.00088 -0.00021 -0.00116
Cl4 -0.00007 -0.00029 0.00102
Cl5 -0.00168 -0.00232 -0.00247
Cl6 -0.00031 -0.00066 0.00053
Cl7 0.00077 -0.00171 0.00089
Cl8 -0.00175 -0.00240 -0.00222
Cl9 0.00051 -0.00073 0.00012
Cl10 -0.00564 -0.00083 -0.00564
Cl11 -0.00617 0.00163 0.00389
Cl12 0.00139 0.00171 -0.00214
Cl13 -0.00044 -0.00063 0.00029
Cl14 0.00114 -0.00075 -0.00043
Cl15 0.00176 -0.00043 0.00187
Cl16 -0.00150 0.00076 -0.00087
Cl17 -0.00020 -0.00145 0.00041
Cl18 -0.00526 0.00319 -0.00534
Cl19 0.00035 0.00056 0.00000
Cl20 0.00236 0.00174 -0.00083
Cl21 -0.00034 -0.00023 0.00116
Cl22 0.00046 0.00042 0.00093
Cl23 0.00030 0.00034 0.00099
Cl24 0.00013 -0.00090 -0.00007
K1 -0.00099 0.00039 0.00008
Zn1 -0.00011 -0.00132 0.00141
Zn2 -0.00195 0.00062 -0.00006
Zn3 -0.00127 0.00050 -0.00124
Zn4 -0.00106 0.00028 -0.00182
Zn5 -0.00340 -0.00015 0.00095
Zn6 -0.00107 -0.00071 -0.00062
Cs1 0.00006 -0.00009 -0.00098
Cs2 0.02593 -0.00117 0.00670
Cs3 0.00021 0.00145 0.00077
Cs4 -0.00011 0.00008 0.00058
Cs5 0.00046 -0.00020 -0.00018
Cs6 0.00031 0.00101 0.00001
Au1 -0.00026 0.00034 -0.00068
Au2 0.00088 0.00116 0.00048
Au3 -0.00140 0.00259 -0.00084
Au4 -0.00076 -0.00060 0.00183
Tl1 -0.00328 -0.00099 -0.00089

Cs2 moved by 0.00009 0.01500 0.00002; energy -145739.363335
Cl1 0.00150 -0.00091 0.00312
Cl2 0.00024 0.00050 0.00140
Cl3 0.00061 -0.00056 -0.00070
Cl4 0.00045 0.00010 0.00103
Cl5 0.00176 0.01450 0.00220
Cl6 -0.00022 -0.00142 0.00129
Cl7 0.00039 -0.00271 0.00047
Cl8 0.00143 0.00758 0.00262
Cl9 -0.00004 0.00162 -0.00021
Cl10 -0.00135 -0.00056 0.00041
Cl11 -0.00132 0.00093 -0.00053
Cl12 -0.00062 0.00184 -0.00244
Cl13 -0.00082 -0.00051 -0.00076
Cl14 0.00130 -0.00081 -0.00128
Cl15 0.00147 0.00052 0.00230
Cl16 -0.00165 -0.00060 -0.00111
Cl17 0.00001 -0.00139 0.00094
Cl18 -0.00520 0.00333 -0.00532
Cl19 0.00049 0.00099 -0.00021
Cl20 0.00238 0.00149 -0.00035
Cl21 -0.00045 -0.00037 0.00140
Cl22 -0.00020 0.00057 0.00067
Cl23 0.00026 0.00018 0.00094
Cl24 0.00013 -0.00061 -0.00010
K1 -0.00041 0.00017 -0.00001
Zn1 0.00271 0.00234 0.00007
Zn2 -0.00144 -0.00004 0.00166
Zn3 -0.00135 0.00021 -0.00094
Zn4 -0.00146 0.00036 -0.00246
Zn5 0.00256 -0.00220 0.00155
Zn6 -0.00086 -0.00048 -0.00111
Cs1 0.00011 0.00060 0.00029
Cs2 0.00281 -0.04097 -0.00243
Cs3 -0.00042 0.00293 0.00083
Cs4 0.00036 -0.00001 0.00014
Cs5 0.00036 -0.00039 -0.00046
Cs6 0.00008 0.00107 -0.00005
Au1 -0.00303 0.00711 -0.00565
Au2 0.00011 0.00326 -0.00117
Au3 -0.00164 0.00150 -0.00001
Au4 -0.00096 -0.00024 0.00171
Tl1 0.00192 0.00109 0.00224

Cs2 moved by -0.00009 -0.01500 -0.00002; energy -145739.363279
Cl1 0.00056 0.00010 0.00132
Cl2 0.00029 0.00066 0.00112
Cl3 0.00103 0.00007 -0.00134
Cl4 0.00074 -0.00189 -0.00189
Cl5 -0.00415 -0.01329 -0.00551
Cl6 0.00049 0.00020 0.00051
Cl7 0.00067 -0.00020 0.00096
Cl8 -0.00298 -0.00712 -0.00447
Cl9 -0.00050 -0.00105 -0.00010
Cl10 -0.00117 -0.00152 0.00066
Cl11 0.00187 -0.00008 -0.00240
Cl12 0.00087 0.00126 -0.00198
Cl13 -0.00038 -0.00063 0.00041
Cl14 0.00123 -0.00084 -0.00037
Cl15 0.00209 -0.00141 0.00208
Cl16 -0.00224 0.00095 -0.00064
Cl17 0.00029 -0.00208 0.00022
Cl18 0.00590 -0.00619 0.00558
Cl19 0.00042 0.00022 -0.00022
Cl20 0.00260 0.00196 -0.00159
Cl21 -0.00037 -0.00013 0.00089
Cl22 -0.00071 0.00021 0.00065
Cl23 0.00012 0.00085 0.00133
Cl24 -0.00042 -0.00139 0.00040
K1 0.00011 0.00043 0.00042
Zn1 -0.00237 -0.00323 0.00129
Zn2 -0.00237 0.00132 -0.00057
Zn3 0.00092 0.00006 -0.00264
Zn4 -0.00144 0.00059 -0.00095
Zn5 0.00145 0.00069 0.00044
Zn6 -0.00091 -0.00108 -0.00028
Cs1 -0.00051 -0.00036 -0.00114
Cs2 -0.00302 0.04445 0.00024
Cs3 0.00155 -0.00256 -0.00014
Cs4 0.00072 0.00054 0.00069
Cs5 -0.00004 0.00026 0.00018
Cs6 0.00030 0.00056 -0.00100
Au1 0.00117 -0.00756 0.00409
Au2 -0.00102 -0.00237 0.00250
Au3 0.00131 -0.00017 -0.00030
Au4 -0.00063 -0.00106 0.00212
Tl1 -0.00145 0.00086 -0.00055

Cs2 moved by 0.00335 0.00216 0.01446; energy -145739.363390
Cl1 0.00117 -0.00012 0.00243
Cl2 0.00030 0.00044 0.00053
Cl3 0.00097 -0.00016 -0.00139
Cl4 0.00032 0.00069 0.00345
Cl5 -0.00016 0.00485 -0.00026
Cl6 0.00062 -0.00061 0.00193
Cl7 0.00030 -0.00206 0.00125
Cl8 0.00016 0.00461 0.00214
Cl9 -0.00099 0.00090 0.00137
Cl10 0.00382 -0.00126 0.00765
Cl11 -0.00316 0.00089 0.00151
Cl12 -0.00035 0.00099 -0.00088
Cl13 -0.00133 -0.00066 -0.00114
Cl14 0.00134 -0.00109 -0.00270
Cl15 0.00098 0.00072 0.00374
Cl16 -0.00238 -0.00031 -0.00077
Cl17 0.00020 -0.00126 -0.00030
Cl18 0.00664 -0.00666 0.00605
Cl19 0.00035 0.00094 -0.00105
Cl20 0.00272 0.00160 -0.00151
Cl21 -0.00012 -0.00020 0.00017
Cl22 -0.00037 -0.00024 0.00061
Cl23 0.00030 -0.00029 0.00000
Cl24 0.00036 -0.00047 -0.00086
K1 0.00020 -0.00040 0.00045
Zn1 0.00136 0.00073 -0.00191
Zn2 -0.00076 0.00007 0.00404
Zn3 -0.00260 0.00061 0.00082
Zn4 -0.00154 0.00022 -0.00018
Zn5 0.00502 0.00058 -0.00094
Zn6 -0.00124 -0.00036 0.00022
Cs1 0.00036 0.00099 0.00114
Cs2 -0.01280 -0.00458 -0.02840
Cs3 0.00012 0.00086 -0.00128
Cs4 0.00085 0.00006 0.00078
Cs5 0.00021 -0.00047 0.00144
Cs6 -0.00037 0.00121 0.00057
Au1 -0.00129 -0.00216 -0.00124
Au2 -0.00154 -0.00172 0.00127
Au3 -0.00053 0.00130 -0.00131
Au4 -0.00073 -0.00072 0.00217
Tl1 0.00358 0.00257 0.00036

Cs2 moved by -0.00335 -0.00216 -0.01446; energy -145739.363410
Cl1 0.00089 -0.00068 0.00199
Cl2 0.00022 0.00071 0.00198
Cl3 0.00068 -0.00033 -0.00066
Cl4 0.00097 -0.00260 -0.00455
Cl5 -0.00240 -0.00441 -0.00326
Cl6 -0.00035 -0.00061 -0.00012
Cl7 0.00075 -0.00085 0.00018
Cl8 -0.00155 -0.00374 -0.00380
Cl9 0.00046 -0.00033 -0.00168
Cl10 -0.00672 -0.00080 -0.00691
Cl11 0.00363 -0.00002 -0.00442
Cl12 0.00059 0.00212 -0.00355
Cl13 0.00011 -0.00048 0.00079
Cl14 0.00119 -0.00056 0.00105
Cl15 0.00261 -0.00152 0.00087
Cl16 -0.00152 0.00066 -0.00098
Cl17 0.00010 -0.00220 0.00146
Cl18 -0.00594 0.00369 -0.00584
Cl19 0.00056 0.00028 0.00062
Cl20 0.00226 0.00185 -0.00042
Cl21 -0.00070 -0.00030 0.00212
Cl22 -0.00054 0.00103 0.00071
Cl23 0.00007 0.00132 0.00227
Cl24 -0.00066 -0.00154 0.00116
K1 -0.00051 0.00101 -0.00003
Zn1 -0.00100 -0.00160 0.00326
Zn2 -0.00304 0.00120 -0.00293
Zn3 0.00219 -0.00035 -0.00443
Zn4 -0.00137 0.00071 -0.00322
Zn5 -0.00106 -0.00211 0.00295
Zn6 -0.00053 -0.00120 -0.00160
Cs1 -0.00077 -0.00077 -0.00200
Cs2 0.01282 0.00875 0.02651
Cs3 0.00099 -0.00048 0.00198
Cs4 0.00023 0.00047 0.00005
Cs5 0.00012 0.00036 -0.00173
Cs6 0.00075 0.00042 -0.00162
Au1 -0.00050 0.00143 -0.00013
Au2 0.00062 0.00264 -0.00001
Au3 0.00024 0.00002 0.00099
Au4 -0.00086 -0.00058 0.00165
Tl1 -0.00307 -0.00059 0.00131

Cs3 moved by 0.01500 -0.00002 0.00002; energy -145739.363368
Cl1 0.00027 -0.00065 0.00167
Cl2 0.00025 0.00060 0.00128
Cl3 0.00128 -0.00010 -0.00078
Cl4 0.00227 -0.00140 -0.00056
Cl5 0.00271 0.00603 -0.00524
Cl6 -0.00090 -0.00069 0.00095
Cl7 0.00480 -0.00414 -0.00049
Cl8 0.00672 -0.00258 0.00104
Cl9 0.00020 -0.00046 -0.00020
Cl10 -0.00254 -0.00145 0.00078
Cl11 -0.00004 0.00050 -0.00165
Cl12 0.00250 0.00434 -0.00032
Cl13 -0.00045 -0.00053 -0.00027
Cl14 0.00120 -0.00076 -0.00082
Cl15 0.00209 -0.00042 0.00231
Cl16 -0.00018 -0.00005 -0.00012
Cl17 -0.00015 -0.00149 0.00084
Cl18 0.00100 -0.00216 -0.00107
Cl19 0.00051 0.00062 -0.00021
Cl20 0.00267 0.00155 -0.00080
Cl21 -0.00063 -0.00023 0.00139
Cl22 0.00431 0.00204 -0.00312
Cl23 0.00051 0.00052 0.00130
Cl24 0.00021 -0.00128 0.00039
K1 0.00040 -0.00009 -0.00043
Zn1 0.00708 0.00020 0.00026
Zn2 -0.00214 0.00054 0.00045
Zn3 -0.00300 0.00124 -0.00269
Zn4 -0.00130 0.00050 -0.00232
Zn5 0.00391 0.00239 0.00007
Zn6 -0.00087 -0.00089 -0.00102
Cs1 0.00083 -0.00024 0.00037
Cs2 0.00032 0.00095 -0.00143
Cs3 -0.03515 -0.00517 0.00695
Cs4 0.00053 0.00037 0.00093
Cs5 -0.00008 -0.00003 0.00011
Cs6 0.00035 0.00084 -0.00056
Au1 0.00189 0.00186 0.00098
Au2 0.00067 -0.00026 -0.00147
Au3 0.00052 -0.00036 0.00047
Au4 -0.00174 -0.00034 0.00193
Tl1 -0.00084 0.00066 0.00108

Cs3 moved by -0.01500 0.00002 -0.00002; energy -145739.363350
Cl1 0.00179 -0.00014 0.00277
Cl2 0.00027 0.00055 0.00122
Cl3 0.00037 -0.00037 -0.00124
Cl4 -0.00112 -0.00037 -0.00028
Cl5 -0.00536 -0.00584 0.00183
Cl6 0.00116 -0.00053 0.00084
Cl7 -0.00343 0.00107 0.00193
Cl8 -0.00870 0.00370 -0.00274
Cl9 -0.00072 0.00103 -0.00011
Cl10 0.00001 -0.00062 0.00027
Cl11 0.00058 0.00035 -0.00127
Cl12 -0.00205 -0.00109 -0.00401
Cl13 -0.00075 -0.00061 -0.00008
Cl14 0.00133 -0.00089 -0.00083
Cl15 0.00147 -0.00046 0.00205
Cl16 -0.00370 0.00038 -0.00160
Cl17 0.00044 -0.00198 0.00031
Cl18 -0.00047 -0.00062 0.00111
Cl19 0.00040 0.00059 -0.00022
Cl20 0.00231 0.00190 -0.00114
Cl21 -0.00018 -0.00028 0.00089
Cl22 -0.00509 -0.00114 0.00428
Cl23 -0.00013 0.00052 0.00097
Cl24 -0.00050 -0.00073 -0.00009
K1 -0.00071 0.00069 0.00084
Zn1 -0.00671 -0.00107 0.00111
Zn2 -0.00167 0.00074 0.00064
Zn3 0.00256 -0.00098 -0.00090
Zn4 -0.00160 0.00044 -0.00108
Zn5 0.00008 -0.00391 0.00191
Zn6 -0.00092 -0.00069 -0.00035
Cs1 -0.00123 0.00047 -0.00123
Cs2 -0.00036 0.00292 -0.00066
Cs3 0.03636 0.00554 -0.00628
Cs4 0.00054 0.00015 -0.00009
Cs5 0.00041 -0.00010 -0.00040
Cs6 0.00003 0.00079 -0.00049
Au1 -0.00376 -0.00267 -0.00239
Au2 -0.00159 0.00123 0.00277
Au3 -0.00081 0.00168 -0.00079
Au4 0.00016 -0.00096 0.00189
Tl1 0.00130 0.00131 0.00061

Cs3 moved by 0.00009 0.01500 0.00002; energy -145739.363437
Cl1 0.00052 -0.00042 0.00143
Cl2 0.00028 0.00058 0.00077
Cl3 0.00106 0.00261 0.00130
Cl4 -0.00006 0.00006 -0.00032
Cl5 0.00462 0.00839 -0.00707
Cl6 0.00021 -0.00001 0.00074
Cl7 -0.00205 0.00079 0.00144
Cl8 -0.00293 0.00180 -0.00120
Cl9 -0.00037 -0.00222 -0.00022
Cl10 -0.00163 -0.00174 0.00073
Cl11 0.00044 -0.00016 -0.00136
Cl12 0.00190 0.00381 -0.00120
Cl13 -0.00063 -0.00067 0.00013
Cl14 0.00121 -0.00088 -0.00064
Cl15 0.00170 -0.00072 0.00245
Cl16 -0.00269 0.00092 -0.00141
Cl17 0.00020 -0.00180 0.00039
Cl18 0.00026 0.00301 0.00510
Cl19 0.00052 0.00062 -0.00031
Cl20 0.00240 0.00192 -0.00118
Cl21 -0.00002 0.00009 0.00082
Cl22 0.00185 0.00147 -0.00151
Cl23 0.00016 0.00161 0.00154
Cl24 -0.00043 -0.00179 0.00065
K1 -0.00048 0.00132 0.00060
Zn1 0.00010 -0.00367 0.00040
Zn2 -0.00185 0.00081 0.00029
Zn3 0.00058 0.00063 -0.00455
Zn4 -0.00156 0.00023 -0.00118
Zn5 0.00387 0.00179 0.00034
Zn6 -0.00150 -0.00217 0.00120
Cs1 -0.00036 -0.00056 -0.00078
Cs2 -0.00129 0.00469 -0.00047
Cs3 -0.00493 -0.02549 -0.00076
Cs4 0.00076 0.00018 0.00089
Cs5 0.00013 0.00069 -0.00009
Cs6 0.00016 0.00088 -0.00074
Au1 0.00207 0.00088 0.00113
Au2 -0.00169 -0.00051 0.00127
Au3 -0.00011 0.00131 -0.00040
Au4 -0.00034 -0.00091 0.00178
Tl1 -0.00006 0.00265 -0.00001

Cs3 moved by -0.00009 -0.01500 -0.00002; energy -145739.363430
Cl1 0.00154 -0.00038 0.00300
Cl2 0.00024 0.00058 0.00174
Cl3 0.00059 -0.00315 -0.00347
Cl4 0.00118 -0.00177 -0.00057
Cl5 -0.00750 -0.00835 0.00380
Cl6 0.00005 -0.00121 0.00106
Cl7 0.00318 -0.00371 0.00000
Cl8 0.00157 -0.00086 -0.00046
Cl9 -0.00019 0.00279 -0.00009
Cl10 -0.00091 -0.00033 0.00032
Cl11 0.00010 0.00102 -0.00156
Cl12 -0.00159 -0.00066 -0.00319
Cl13 -0.00057 -0.00047 -0.00049
Cl14 0.00132 -0.00077 -0.00100
Cl15 0.00186 -0.00016 0.00191
Cl16 -0.00120 -0.00058 -0.00032
Cl17 0.00009 -0.00166 0.00077
Cl18 0.00024 -0.00568 -0.00484
Cl19 0.00039 0.00059 -0.00011
Cl20 0.00258 0.00153 -0.00076
Cl21 -0.00079 -0.00059 0.00147
Cl22 -0.00271 -0.00066 0.00279
Cl23 0.00022 -0.00057 0.00073
Cl24 0.00013 -0.00021 -0.00035
K1 0.00019 -0.00071 -0.00019
Zn1 0.00027 0.00280 0.00094
Zn2 -0.00196 0.00046 0.00080
Zn3 -0.00099 -0.00038 0.00095
Zn4 -0.00135 0.00072 -0.00223
Zn5 0.00018 -0.00335 0.00165
Zn6 -0.00027 0.00060 -0.00259
Cs1 -0.00004 0.00079 -0.00007
Cs2 0.00122 -0.00081 -0.00161
Cs3 0.00625 0.02612 0.00125
Cs4 0.00032 0.00034 -0.00006
Cs5 0.00019 -0.00081 -0.00020
Cs6 0.00022 0.00075 -0.00031
Au1 -0.00395 -0.00164 -0.00255
Au2 0.00078 0.00146 -0.00002
Au3 -0.00019 0.00002 0.00008
Au4 -0.00124 -0.00039 0.00204
Tl1 0.00052 -0.00068 0.00172

Cs3 moved by 0.00335 0.00216 0.01446; energy -145739.363441
Cl1 0.00072 -0.00072 0.00264
Cl2 0.00015 0.00014 -0.00048
Cl3 0.00116 0.00331 0.00278
Cl4 0.00085 -0.00074 0.00017
Cl5 -0.00215 -0.00164 -0.00020
Cl6 0.00047 -0.00051 0.00142
Cl7 0.00103 -0.00150 0.00124
Cl8 0.00096 -0.00042 0.00068
Cl9 -0.00024 0.00009 0.00115
Cl10 -0.00127 -0.00095 0.00131
Cl11 0.00009 0.00020 -0.00131
Cl12 0.00245 0.00319 0.00081
Cl13 -0.00068 -0.00049 -0.00088
Cl14 0.00130 -0.00087 -0.00165
Cl15 0.00190 -0.00053 0.00169
Cl16 -0.00012 0.00010 0.00138
Cl17 0.00039 -0.00203 -0.00043
Cl18 0.00007 0.00440 0.00741
Cl19 0.00047 0.00045 -0.00092
Cl20 0.00310 0.00136 -0.00184
Cl21 0.00067 -0.00011 -0.00033
Cl22 -0.00276 -0.00046 0.00469
Cl23 0.00021 0.00070 -0.00002
Cl24 0.00020 -0.00062 -0.00048
K1 -0.00104 0.00090 -0.00005
Zn1 0.00215 -0.00099 -0.00156
Zn2 -0.00197 0.00077 0.00173
Zn3 -0.00123 -0.00132 0.00033
Zn4 -0.00192 0.00094 0.00055
Zn5 0.00158 -0.00090 -0.00276
Zn6 -0.00230 -0.00116 0.00337
Cs1 0.00065 -0.00012 0.00038
Cs2 -0.00053 0.00258 -0.00266
Cs3 -0.00187 -0.00579 -0.02505
Cs4 0.00128 0.00073 0.00181
Cs5 0.00076 0.00014 0.00089
Cs6 0.00003 0.00074 0.00025
Au1 0.00022 0.00097 -0.00154
Au2 -0.00314 0.00035 0.00249
Au3 0.00002 0.00075 -0.00041
Au4 -0.00200 -0.00083 0.00298
Tl1 0.00031 -0.00012 0.00041

Cs3 moved by -0.00335 -0.00216 -0.01446; energy -145739.363427
Cl1 0.00134 -0.00008 0.00178
Cl2 0.00037 0.00101 0.00299
Cl3 0.00052 -0.00404 -0.00516
Cl4 0.00030 -0.00100 -0.00105
Cl5 -0.00041 0.00203 -0.00332
Cl6 -0.00020 -0.00071 0.00039
Cl7 0.00000 -0.00140 0.00020
Cl8 -0.00232 0.00139 -0.00231
Cl9 -0.00030 0.00048 -0.00146
Cl10 -0.00127 -0.00112 -0.00026
Cl11 0.00045 0.00066 -0.00161
Cl12 -0.00211 -0.00001 -0.00520
Cl13 -0.00053 -0.00065 0.00054
Cl14 0.00123 -0.00077 0.00000
Cl15 0.00165 -0.00036 0.00268
Cl16 -0.00368 0.00018 -0.00294
Cl17 -0.00010 -0.00144 0.00158
Cl18 0.00039 -0.00686 -0.00699
Cl19 0.00044 0.00075 0.00050
Cl20 0.00188 0.00209 -0.00009
Cl21 -0.00149 -0.00039 0.00262
Cl22 0.00192 0.00129 -0.00341
Cl23 0.00016 0.00033 0.00229
Cl24 -0.00050 -0.00139 0.00078
K1 0.00075 -0.00030 0.00047
Zn1 -0.00178 0.00011 0.00289
Zn2 -0.00184 0.00051 -0.00064
Zn3 0.00081 0.00161 -0.00391
Zn4 -0.00098 0.00001 -0.00396
Zn5 0.00240 -0.00065 0.00476
Zn6 0.00054 -0.00041 -0.00478
Cs1 -0.00106 0.00035 -0.00122
Cs2 0.00049 0.00128 0.00056
Cs3 0.00284 0.00599 0.02555
Cs4 -0.00019 -0.00020 -0.00098
Cs5 -0.00044 -0.00027 -0.00118
Cs6 0.00035 0.00089 -0.00130
Au1 -0.00203 -0.00170 0.00017
Au2 0.00217 0.00061 -0.00119
Au3 -0.00033 0.00059 0.00008
Au4 0.00041 -0.00047 0.00085
Tl1 0.00014 0.00208 0.00125

Cs4 moved by 0.01500 -0.00002 0.00002; energy -145739.363370
Cl1 0.00097 -0.00042 0.00221
Cl2 0.00152 -0.00173 0.00311
Cl3 0.00091 -0.00019 -0.00153
Cl4 0.00078 -0.00099 -0.00067
Cl5 -0.00164 0.00028 -0.00194
Cl6 0.00033 -0.00177 0.00125
Cl7 0.00077 -0.00161 0.00097
Cl8 -0.00102 0.00032 -0.00056
Cl9 0.00004 0.00016 -0.00044
Cl10 -0.00135 -0.00102 0.00061
Cl11 0.00130 0.00035 -0.00129
Cl12 0.00021 0.00123 -0.00313
Cl13 0.00051 -0.00120 -0.00054
Cl14 0.00075 -0.00037 -0.00035
Cl15 0.00092 -0.00023 0.00204
Cl16 -0.00124 0.00131 -0.00029
Cl17 0.01272 0.00299 0.00399
Cl18 0.00617 -0.00226 0.00463
Cl19 0.00415 -0.00022 -0.00427
Cl20 0.00151 0.00197 -0.00094
Cl21 -0.00116 -0.00003 0.00065
Cl22 -0.00048 0.00036 0.00059
Cl23 0.00042 0.00021 0.00083
Cl24 -0.00016 -0.00105 0.00001
K1 -0.00007 0.00020 0.00024
Zn1 0.00002 -0.00042 -0.00102
Zn2 -0.00022 -0.00206 -0.00014
Zn3 -0.00014 0.00050 -0.00122
Zn4 0.00483 -0.00085 -0.00002
Zn5 0.00190 -0.00046 0.00074
Zn6 -0.00075 -0.00086 0.00112
Cs1 -0.00013 0.00010 -0.00090
Cs2 0.00062 0.00175 -0.00085
Cs3 0.00055 0.00041 0.00108
Cs4 -0.03481 0.00103 -0.00565
Cs5 -0.00020 -0.00018 -0.00037
Cs6 0.00053 0.00152 -0.00029
Au1 -0.00088 -0.00040 -0.00057
Au2 0.00225 0.00138 0.00005
Au3 -0.00036 0.00121 -0.00074
Au4 0.00030 0.00057 0.00166
Tl1 -0.00038 0.00046 0.00192

Cs4 moved by -0.01500 0.00002 -0.00002; energy -145739.363355
Cl1 0.00109 -0.00039 0.00223
Cl2 -0.00101 0.00288 -0.00058
Cl3 0.00074 -0.00030 -0.00051
Cl4 0.00039 -0.00080 -0.00015
Cl5 -0.00093 0.00009 -0.00156
Cl6 0.00000 0.00050 0.00053
Cl7 0.00029 -0.00130 0.00046
Cl8 -0.00034 0.00064 -0.00109
Cl9 -0.00059 0.00042 0.00013
Cl10 -0.00119 -0.00105 0.00043
Cl11 -0.00074 0.00053 -0.00165
Cl12 0.00002 0.00188 -0.00127
Cl13 -0.00173 0.00007 0.00019
Cl14 0.00178 -0.00129 -0.00130
Cl15 0.00262 -0.00067 0.00232
Cl16 -0.00266 -0.00098 -0.00148
Cl17 -0.01162 -0.00627 -0.00259
Cl18 -0.00603 -0.00050 -0.00483
Cl19 -0.00354 0.00146 0.00407
Cl20 0.00346 0.00149 -0.00100
Cl21 0.00035 -0.00047 0.00162
Cl22 -0.00043 0.00042 0.00074
Cl23 -0.00004 0.00082 0.00144
Cl24 -0.00014 -0.00096 0.00029
K1 -0.00023 0.00041 0.00017
Zn1 0.00032 -0.00044 0.00236
Zn2 -0.00357 0.00337 0.00124
Zn3 -0.00028 -0.00024 -0.00238
Zn4 -0.00771 0.00179 -0.00334
Zn5 0.00210 -0.00109 0.00127
Zn6 -0.00104 -0.00071 -0.00252
Cs1 -0.00027 0.00013 0.00006
Cs2 -0.00068 0.00212 -0.00125
Cs3 0.00056 -0.00003 -0.00039
Cs4 0.03574 -0.00068 0.00628
Cs5 0.00053 0.00006 0.00008
Cs6 -0.00016 0.00012 -0.00075
Au1 -0.00093 -0.00033 -0.00082
Au2 -0.00318 -0.00043 0.00119
Au3 0.00006 0.00012 0.00042
Au4 -0.00189 -0.00190 0.00215
Tl1 0.00086 0.00151 -0.00024

Cs4 moved by 0.00009 0.01500 0.00002; energy -145739.363470
Cl1 0.00101 -0.00040 0.00227
Cl2 -0.00201 0.00844 -0.00398
Cl3 0.00081 -0.00002 -0.00037
Cl4 0.00065 -0.00093 -0.00054
Cl5 -0.00117 -0.00016 -0.00176
Cl6 -0.00025 0.00081 0.00064
Cl7 0.00056 -0.00205 0.00066
Cl8 -0.00062 0.00061 -0.00126
Cl9 -0.00038 0.00057 0.00009
Cl10 -0.00126 -0.00094 0.00054
Cl11 0.00095 0.00039 -0.00108
Cl12 -0.00020 0.00185 -0.00223
Cl13 -0.00054 0.00361 0.00157
Cl14 0.00172 -0.00104 -0.00137
Cl15 0.00235 -0.00084 0.00249
Cl16 -0.00173 0.00268 0.00087
Cl17 0.00325 -0.00045 0.00126
Cl18 0.00045 -0.00112 -0.00016
Cl19 0.00032 0.00150 -0.00006
Cl20 0.00215 0.00226 -0.00080
Cl21 0.00019 0.00033 0.00113
Cl22 -0.00053 0.00045 0.00052
Cl23 -0.00004 0.00164 0.00138
Cl24 -0.00017 -0.00132 0.00008
K1 -0.00023 0.00047 0.00006
Zn1 0.00045 -0.00060 0.00266
Zn2 -0.00510 0.00053 0.00148
Zn3 -0.00004 0.00054 -0.00138
Zn4 -0.00175 -0.00146 -0.00138
Zn5 0.00209 -0.00122 0.00125
Zn6 -0.00158 -0.00373 -0.00308
Cs1 -0.00025 -0.00007 -0.00018
Cs2 0.00017 0.00165 -0.00126
Cs3 0.00067 0.00012 0.00082
Cs4 0.00114 -0.02113 0.00164
Cs5 0.00047 0.00081 -0.00023
Cs6 0.00080 0.00286 -0.00009
Au1 -0.00086 -0.00046 -0.00069
Au2 -0.00112 -0.00036 0.00055
Au3 -0.00058 0.00175 -0.00079
Au4 0.00103 0.00023 0.00130
Tl1 -0.00081 0.00421 -0.00057

Cs4 moved by -0.00009 -0.01500 -0.00002; energy -145739.363461
Cl1 0.00105 -0.00041 0.00217
Cl2 0.00265 -0.00755 0.00680
Cl3 0.00084 -0.00047 -0.00168
Cl4 0.00052 -0.00086 -0.00029
Cl5 -0.00140 0.00053 -0.00174
Cl6 0.00056 -0.00208 0.00114
Cl7 0.00050 -0.00087 0.00077
Cl8 -0.00074 0.00036 -0.00040
Cl9 -0.00016 0.00002 -0.00040
Cl10 -0.00128 -0.00113 0.00050
Cl11 -0.00037 0.00053 -0.00188
Cl12 0.00044 0.00127 -0.00216
Cl13 -0.00075 -0.00443 -0.00180
Cl14 0.00081 -0.00060 -0.00028
Cl15 0.00121 -0.00004 0.00188
Cl16 -0.00225 -0.00262 -0.00277
Cl17 -0.00299 -0.00307 -0.00011
Cl18 0.00011 -0.00165 0.00025
Cl19 0.00061 -0.00029 -0.00039
Cl20 0.00284 0.00118 -0.00113
Cl21 -0.00100 -0.00084 0.00116
Cl22 -0.00038 0.00034 0.00081
Cl23 0.00042 -0.00060 0.00090
Cl24 -0.00012 -0.00069 0.00022
K1 -0.00007 0.00013 0.00036
Zn1 -0.00009 -0.00025 -0.00132
Zn2 0.00126 0.00072 -0.00038
Zn3 -0.00039 -0.00028 -0.00221
Zn4 -0.00115 0.00244 -0.00203
Zn5 0.00191 -0.00034 0.00076
Zn6 -0.00019 0.00218 0.00170
Cs1 -0.00015 0.00030 -0.00066
Cs2 -0.00021 0.00221 -0.00083
Cs3 0.00045 0.00027 -0.00013
Cs4 -0.00008 0.02189 -0.00107
Cs5 -0.00015 -0.00093 -0.00005
Cs6 -0.00040 -0.00122 -0.00095
Au1 -0.00095 -0.00027 -0.00071
Au2 0.00022 0.00133 0.00071
Au3 0.00028 -0.00042 0.00047
Au4 -0.00267 -0.00156 0.00252
Tl1 0.00125 -0.00223 0.00223

Cs4 moved by 0.00335 0.00216 0.01446; energy -145739.363395
Cl1 0.00102 -0.00035 0.00144
Cl2 0.00234 -0.00481 0.00627
Cl3 0.00089 0.00020 -0.00280
Cl4 0.00107 -0.00120 -0.00181
Cl5 -0.00146 0.00012 -0.00207
Cl6 0.00032 -0.00047 0.00174
Cl7 0.00047 -0.00210 0.00026
Cl8 0.00007 0.00031 -0.00166
Cl9 -0.00053 0.00077 -0.00089
Cl10 -0.00098 -0.00077 -0.00039
Cl11 0.00021 0.00052 -0.00094
Cl12 -0.00044 0.00201 0.00468
Cl13 -0.00036 0.00100 0.00188
Cl14 0.00143 -0.00110 -0.00088
Cl15 0.00151 -0.00075 0.00364
Cl16 -0.00174 0.00241 0.00133
Cl17 0.00681 0.00049 0.00266
Cl18 0.00562 -0.00221 0.00425
Cl19 -0.00240 0.00096 0.00210
Cl20 0.00181 0.00248 -0.00002
Cl21 -0.00132 0.00001 0.00072
Cl22 -0.00137 0.00011 -0.00126
Cl23 -0.00037 0.00002 0.00073
Cl24 -0.00043 -0.00135 -0.00047
K1 0.00018 0.00010 0.00112
Zn1 -0.00206 0.00187 0.00193
Zn2 -0.00321 0.00184 -0.00079
Zn3 0.00081 0.00183 0.00165
Zn4 -0.00040 -0.00165 -0.00203
Zn5 0.00237 -0.00188 0.00464
Zn6 0.00083 -0.00233 0.00329
Cs1 -0.00047 0.00024 0.00068
Cs2 -0.00001 0.00159 -0.00059
Cs3 0.00106 0.00068 0.00179
Cs4 -0.01294 -0.00115 -0.02949
Cs5 -0.00045 -0.00025 0.00045
Cs6 0.00085 0.00138 -0.00163
Au1 -0.00077 -0.00032 -0.00012
Au2 0.00057 0.00084 -0.00001
Au3 -0.00014 0.00071 0.00010
Au4 0.00070 -0.00018 0.00065
Tl1 0.00091 0.00041 -0.00017

Cs4 moved by -0.00335 -0.00216 -0.01446; energy -145739.363376
Cl1 0.00104 -0.00045 0.00299
Cl2 -0.00175 0.00575 -0.00359
Cl3 0.00076 -0.00069 0.00076
Cl4 0.00010 -0.00059 0.00099
Cl5 -0.00112 0.00026 -0.00143
Cl6 -0.00005 -0.00075 0.00005
Cl7 0.00058 -0.00080 0.00117
Cl8 -0.00144 0.00066 0.00000
Cl9 -0.00001 -0.00020 0.00058
Cl10 -0.00156 -0.00130 0.00143
Cl11 0.00033 0.00034 -0.00199
Cl12 0.00075 0.00110 -0.00960
Cl13 -0.00087 -0.00208 -0.00223
Cl14 0.00109 -0.00054 -0.00076
Cl15 0.00204 -0.00013 0.00072
Cl16 -0.00218 -0.00216 -0.00312
Cl17 -0.00635 -0.00394 -0.00151
Cl18 -0.00537 -0.00053 -0.00430
Cl19 0.00325 0.00025 -0.00252
Cl20 0.00317 0.00097 -0.00192
Cl21 0.00049 -0.00052 0.00158
Cl22 0.00046 0.00068 0.00258
Cl23 0.00076 0.00106 0.00168
Cl24 0.00014 -0.00066 0.00077
K1 -0.00047 0.00051 -0.00071
Zn1 0.00245 -0.00277 -0.00058
Zn2 -0.00058 -0.00058 0.00187
Zn3 -0.00123 -0.00155 -0.00523
Zn4 -0.00248 0.00262 -0.00139
Zn5 0.00164 0.00035 -0.00266
Zn6 -0.00258 0.00073 -0.00465
Cs1 0.00007 -0.00002 -0.00153
Cs2 -0.00004 0.00228 -0.00150
Cs3 0.00005 -0.00030 -0.00110
Cs4 0.01402 0.00191 0.03068
Cs5 0.00078 0.00012 -0.00075
Cs6 -0.00046 0.00025 0.00057
Au1 -0.00103 -0.00041 -0.00127
Au2 -0.00150 0.00011 0.00126
Au3 -0.00016 0.00061 -0.00041
Au4 -0.00229 -0.00111 0.00318
Tl1 -0.00045 0.00156 0.00187

Cs5 moved by 0.01500 -0.00002 0.00002; energy -145739.363408
Cl1 0.00545 -0.00509 -0.00139
Cl2 0.00383 0.00293 -0.00171
Cl3 0.00179 0.00011 -0.00088
Cl4 0.00223 -0.00115 -0.00080
Cl5 -0.00091 0.00019 -0.00139
Cl6 -0.00004 -0.00064 0.00093
Cl7 0.00033 -0.00139 0.00070
Cl8 -0.00063 0.00067 -0.00067
Cl9 -0.00085 0.00049 -0.00068
Cl10 -0.00274 -0.00167 0.00145
Cl11 0.00027 0.00041 -0.00128
Cl12 -0.00012 0.00155 -0.00222
Cl13 0.00129 -0.00061 -0.00072
Cl14 0.00766 0.00237 0.00005
Cl15 0.00182 -0.00046 0.00143
Cl16 -0.00168 0.00017 -0.00093
Cl17 -0.00039 -0.00163 0.00063
Cl18 0.00042 -0.00129 -0.00013
Cl19 0.00064 0.00021 -0.00044
Cl20 0.00214 0.00247 -0.00147
Cl21 -0.00230 -0.00043 0.00149
Cl22 -0.00144 0.00069 -0.00042
Cl23 0.00024 0.00068 0.00123
Cl24 0.00889 -0.00283 0.00034
K1 0.00278 0.00040 0.00044
Zn1 0.00042 -0.00051 0.00055
Zn2 -0.00387 0.00225 0.00362
Zn3 0.00017 -0.00403 0.00087
Zn4 -0.00024 -0.00041 -0.00219
Zn5 0.00381 -0.00020 0.00131
Zn6 0.00204 0.00193 -0.00044
Cs1 -0.00038 0.00080 -0.00099
Cs2 -0.00032 0.00213 -0.00096
Cs3 0.00031 0.00016 0.00103
Cs4 0.00017 0.00057 -0.00018
Cs5 -0.02942 -0.00028 0.00387
Cs6 0.00201 0.00020 -0.00192
Au1 -0.00159 -0.00031 -0.00191
Au2 -0.00035 0.00039 0.00071
Au3 -0.00009 0.00066 -0.00021
Au4 -0.00129 -0.00062 0.00230
Tl1 -0.00008 0.00113 0.00096

Cs5 moved by -0.01500 0.00002 -0.00002; energy -145739.363405
Cl1 -0.00346 0.00443 0.00597
Cl2 -0.00318 -0.00164 0.00409
Cl3 -0.00009 -0.00054 -0.00113
Cl4 -0.00104 -0.00065 -0.00002
Cl5 -0.00167 0.00018 -0.00211
Cl6 0.00031 -0.00058 0.00088
Cl7 0.00072 -0.00152 0.00073
Cl8 -0.00073 0.00030 -0.00099
Cl9 0.00031 0.00008 0.00036
Cl10 0.00020 -0.00039 -0.00042
Cl11 0.00027 0.00045 -0.00164
Cl12 0.00036 0.00157 -0.00221
Cl13 -0.00251 -0.00053 0.00036
Cl14 -0.00544 -0.00426 -0.00182
Cl15 0.00172 -0.00043 0.00294
Cl16 -0.00221 0.00017 -0.00082
Cl17 0.00068 -0.00184 0.00053
Cl18 0.00010 -0.00146 0.00020
Cl19 0.00026 0.00100 0.00001
Cl20 0.00282 0.00098 -0.00046
Cl21 0.00149 -0.00007 0.00080
Cl22 0.00054 0.00011 0.00174
Cl23 0.00014 0.00036 0.00104
Cl24 -0.00861 0.00064 0.00002
K1 -0.00308 0.00021 0.00000
Zn1 -0.00005 -0.00036 0.00079
Zn2 0.00009 -0.00098 -0.00255
Zn3 -0.00062 0.00424 -0.00443
Zn4 -0.00266 0.00136 -0.00122
Zn5 0.00018 -0.00134 0.00070
Zn6 -0.00381 -0.00347 -0.00095
Cs1 -0.00001 -0.00057 0.00015
Cs2 0.00028 0.00173 -0.00114
Cs3 0.00080 0.00022 -0.00034
Cs4 0.00091 -0.00005 0.00101
Cs5 0.02935 0.00027 -0.00414
Cs6 -0.00162 0.00142 0.00085
Au1 -0.00023 -0.00041 0.00052
Au2 -0.00057 0.00056 0.00055
Au3 -0.00021 0.00067 -0.00011
Au4 -0.00029 -0.00068 0.00152
Tl1 0.00054 0.00084 0.00073

Cs5 moved by 0.00009 0.01500 0.00002; energy -145739.363460
Cl1 -0.00389 0.00462 0.00674
Cl2 0.00311 0.00319 -0.00132
Cl3 0.00108 0.00075 -0.00012
Cl4 0.00061 0.00054 -0.00175
Cl5 -0.00170 0.00031 -0.00241
Cl6 0.00018 -0.00070 0.00104
Cl7 0.00061 -0.00160 0.00051
Cl8 -0.00079 0.00002 -0.00063
Cl9 -0.00023 0.00059 -0.00002
Cl10 -0.00173 -0.00091 0.00103
Cl11 0.00030 0.00051 -0.00162
Cl12 0.00016 0.00130 -0.00198
Cl13 -0.00092 0.00018 -0.00002
Cl14 0.00524 0.00151 -0.00005
Cl15 0.00148 -0.00038 0.00121
Cl16 -0.00198 0.00043 -0.00070
Cl17 0.00018 -0.00220 0.00068
Cl18 0.00018 -0.00160 0.00007
Cl19 0.00027 -0.00113 0.00003
Cl20 0.00261 0.00171 -0.00051
Cl21 -0.00101 -0.00087 0.00151
Cl22 0.00010 -0.00015 0.00105
Cl23 0.00069 -0.00223 0.00078
Cl24 -0.00260 0.00070 -0.00005
K1 -0.00022 -0.00084 0.00027
Zn1 0.00015 0.00006 0.00060
Zn2 -0.00059 0.00326 0.00305
Zn3 -0.00357 0.00306 -0.00202
Zn4 -0.00118 0.00141 -0.00242
Zn5 0.00218 -0.00051 0.00048
Zn6 0.00131 0.00345 -0.00151
Cs1 0.00045 0.00315 -0.00089
Cs2 0.00011 0.00161 -0.00146
Cs3 0.00059 0.00094 0.00045
Cs4 0.00042 0.00114 0.00012
Cs5 -0.00031 -0.02220 -0.00500
Cs6 0.00002 0.00012 0.00006
Au1 -0.00036 -0.00014 0.00074
Au2 -0.00040 0.00062 0.00059
Au3 -0.00021 0.00044 -0.00006
Au4 -0.00060 -0.00071 0.00175
Tl1 0.00027 0.00054 0.00175

Cs5 moved by -0.00009 -0.01500 -0.00002; energy -145739.363462
Cl1 0.00579 -0.00531 -0.00212
Cl2 -0.00247 -0.00195 0.00374
Cl3 0.00064 -0.00116 -0.00186
Cl4 0.00060 -0.00246 0.00105
Cl5 -0.00087 0.00006 -0.00109
Cl6 0.00009 -0.00052 0.00077
Cl7 0.00045 -0.00131 0.00092
Cl8 -0.00057 0.00095 -0.00103
Cl9 -0.00031 -0.00001 -0.00029
Cl10 -0.00081 -0.00117 0.00001
Cl11 0.00024 0.00034 -0.00130
Cl12 0.00008 0.00182 -0.00245
Cl13 -0.00028 -0.00137 -0.00041
Cl14 -0.00285 -0.00323 -0.00166
Cl15 0.00207 -0.00052 0.00316
Cl16 -0.00191 -0.00008 -0.00105
Cl17 0.00011 -0.00127 0.00048
Cl18 0.00034 -0.00115 0.00000
Cl19 0.00065 0.00233 -0.00045
Cl20 0.00237 0.00175 -0.00142
Cl21 0.00019 0.00037 0.00078
Cl22 -0.00101 0.00093 0.00027
Cl23 -0.00033 0.00328 0.00148
Cl24 0.00234 -0.00272 0.00036
K1 -0.00008 0.00144 0.00015
Zn1 0.00021 -0.00093 0.00075
Zn2 -0.00323 -0.00197 -0.00198
Zn3 0.00320 -0.00279 -0.00155
Zn4 -0.00173 -0.00048 -0.00100
Zn5 0.00182 -0.00103 0.00152
Zn6 -0.00304 -0.00501 0.00011
Cs1 -0.00087 -0.00292 0.00006
Cs2 -0.00016 0.00225 -0.00064
Cs3 0.00052 -0.00056 0.00025
Cs4 0.00066 -0.00061 0.00071
Cs5 0.00063 0.02203 0.00455
Cs6 0.00036 0.00151 -0.00110
Au1 -0.00145 -0.00058 -0.00212
Au2 -0.00051 0.00033 0.00067
Au3 -0.00010 0.00089 -0.00026
Au4 -0.00098 -0.00059 0.00207
Tl1 0.00019 0.00142 -0.00007

Cs5 moved by 0.00335 0.00216 0.01446; energy -145739.363507
Cl1 -0.00326 0.00434 0.00631
Cl2 -0.00142 -0.00028 0.00488
Cl3 0.00137 0.00053 0.00194
Cl4 0.00057 -0.00190 0.00187
Cl5 -0.00181 0.00018 -0.00290
Cl6 -0.00015 -0.00055 0.00018
Cl7 0.00064 -0.00153 0.00023
Cl8 -0.00044 0.00027 -0.00149
Cl9 -0.00048 0.00037 -0.00116
Cl10 -0.00053 -0.00058 0.00010
Cl11 0.00045 0.00056 -0.00212
Cl12 0.00011 0.00188 -0.00291
Cl13 -0.00124 0.00014 0.00075
Cl14 0.00472 0.00134 0.00105
Cl15 0.00143 -0.00043 0.00079
Cl16 -0.00174 0.00010 -0.00174
Cl17 0.00001 -0.00175 0.00061
Cl18 0.00030 -0.00105 -0.00062
Cl19 0.00006 -0.00004 0.00007
Cl20 0.00210 0.00256 -0.00123
Cl21 -0.00096 -0.00033 0.00258
Cl22 -0.00077 0.00060 0.00066
Cl23 0.00041 0.00063 0.00249
Cl24 0.00201 -0.00164 0.00153
K1 0.00024 0.00021 -0.00004
Zn1 0.00007 -0.00041 0.00202
Zn2 0.00038 0.00304 0.00247
Zn3 0.00138 -0.00129 -0.00368
Zn4 -0.00048 -0.00033 -0.00279
Zn5 0.00170 -0.00144 0.00174
Zn6 0.00006 -0.00034 -0.00510
Cs1 -0.00071 0.00067 -0.00189
Cs2 -0.00004 0.00162 0.00054
Cs3 0.00075 0.00034 0.00148
Cs4 0.00023 0.00037 0.00091
Cs5 -0.00251 -0.00789 -0.01473
Cs6 -0.00035 0.00100 -0.00021
Au1 -0.00052 -0.00014 0.00061
Au2 -0.00036 0.00035 0.00095
Au3 -0.00014 0.00040 0.00022
Au4 -0.00118 -0.00071 0.00243
Tl1 0.00010 0.00115 0.00320

Cs5 moved by -0.00335 -0.00216 -0.01446; energy -145739.363510
Cl1 0.00518 -0.00499 -0.00178
Cl2 0.00198 0.00147 -0.00236
Cl3 0.00037 -0.00092 -0.00390
Cl4 0.00062 0.00001 -0.00262
Cl5 -0.00076 0.00019 -0.00061
Cl6 0.00042 -0.00066 0.00163
Cl7 0.00042 -0.00138 0.00121
Cl8 -0.00092 0.00070 -0.00017
Cl9 -0.00007 0.00021 0.00085
Cl10 -0.00200 -0.00149 0.00095
Cl11 0.00009 0.00029 -0.00080
Cl12 0.00012 0.00123 -0.00151
Cl13 0.00005 -0.00140 -0.00126
Cl14 -0.00230 -0.00308 -0.00273
Cl15 0.00213 -0.00046 0.00357
Cl16 -0.00215 0.00025 -0.00001
Cl17 0.00029 -0.00172 0.00055
Cl18 0.00022 -0.00170 0.00069
Cl19 0.00085 0.00125 -0.00050
Cl20 0.00287 0.00089 -0.00072
Cl21 0.00015 -0.00017 -0.00029
Cl22 -0.00013 0.00019 0.00068
Cl23 -0.00003 0.00041 -0.00022
Cl24 -0.00229 -0.00039 -0.00124
K1 -0.00053 0.00039 0.00045
Zn1 0.00030 -0.00046 -0.00067
Zn2 -0.00422 -0.00180 -0.00138
Zn3 -0.00181 0.00158 0.00007
Zn4 -0.00243 0.00128 -0.00061
Zn5 0.00230 -0.00011 0.00025
Zn6 -0.00185 -0.00124 0.00369
Cs1 0.00031 -0.00043 0.00104
Cs2 -0.00001 0.00224 -0.00263
Cs3 0.00036 0.00004 -0.00079
Cs4 0.00086 0.00016 -0.00007
Cs5 0.00296 0.00782 0.01445
Cs6 0.00074 0.00063 -0.00083
Au1 -0.00129 -0.00058 -0.00201
Au2 -0.00056 0.00061 0.00031
Au3 -0.00017 0.00093 -0.00054
Au4 -0.00040 -0.00058 0.00138
Tl1 0.00036 0.00081 -0.00152

Cs6 moved by 0.01500 -0.00002 0.00002; energy -145739.363444
Cl1 0.00100 -0.00028 0.00229
Cl2 0.00174 -0.00037 0.00132
Cl3 0.00090 -0.00026 -0.00045
Cl4 0.00029 -0.00091 -0.00011
Cl5 -0.00133 0.00018 -0.00139
Cl6 0.00053 -0.00048 0.00119
Cl7 0.00059 -0.00134 0.00074
Cl8 -0.00060 0.00050 -0.00079
Cl9 -0.00023 0.00020 -0.00015
Cl10 -0.00107 -0.00106 0.00034
Cl11 0.00063 0.00168 0.00003
Cl12 0.00020 0.00148 -0.00219
Cl13 0.00058 0.00008 -0.00071
Cl14 0.00173 -0.00089 0.00043
Cl15 0.00839 -0.00394 -0.00269
Cl16 -0.00299 0.00044 -0.00099
Cl17 0.00089 -0.00197 0.00063
Cl18 0.00003 -0.00125 0.00027
Cl19 -0.00045 0.00053 -0.00029
Cl20 0.00564 0.00439 0.00012
Cl21 0.00064 -0.00019 0.00065
Cl22 -0.00019 0.00027 0.00090
Cl23 0.00041 0.00035 0.00165
Cl24 0.00024 -0.00113 -0.00118
K1 -0.00051 0.00028 0.00036
Zn1 -0.00015 -0.00049 0.00039
Zn2 0.00574 -0.00055 0.00080
Zn3 -0.00024 0.00046 -0.00288
Zn4 -0.00190 0.00175 -0.00081
Zn5 0.00178 -0.00078 0.00095
Zn6 -0.00227 -0.00130 -0.00203
Cs1 0.00007 -0.00017 0.00000
Cs2 -0.00014 0.00182 -0.00158
Cs3 0.00072 0.00016 0.00015
Cs4 0.00089 0.00085 0.00093
Cs5 0.00198 -0.00024 -0.00109
Cs6 -0.02467 0.00113 0.00318
Au1 -0.00111 -0.00038 -0.00085
Au2 -0.00063 0.00050 0.00034
Au3 -0.00011 0.00041 0.00011
Au4 0.00038 -0.00071 0.00095
Tl1 0.00262 0.00126 0.00146

Cs6 moved by -0.01500 0.00002 -0.00002; energy -145739.363440
Cl1 0.00106 -0.00052 0.00214
Cl2 -0.00123 0.00159 0.00123
Cl3 0.00075 -0.00023 -0.00159
Cl4 0.00088 -0.00088 -0.00071
Cl5 -0.00124 0.00019 -0.00211
Cl6 -0.00026 -0.00074 0.00061
Cl7 0.00047 -0.00157 0.00069
Cl8 -0.00076 0.00047 -0.00087
Cl9 -0.00032 0.00038 -0.00015
Cl10 -0.00146 -0.00101 0.00070
Cl11 -0.00007 -0.00081 -0.00295
Cl12 0.00003 0.00163 -0.00223
Cl13 -0.00216 -0.00134 0.00039
Cl14 0.00095 -0.00080 -0.00198
Cl15 -0.00441 0.00285 0.00680
Cl16 -0.00090 -0.00010 -0.00076
Cl17 -0.00059 -0.00150 0.00053
Cl18 0.00049 -0.00150 -0.00020
Cl19 0.00137 0.00069 -0.00014
Cl20 -0.00054 -0.00078 -0.00203
Cl21 -0.00145 -0.00032 0.00163
Cl22 -0.00071 0.00052 0.00043
Cl23 -0.00004 0.00069 0.00061
Cl24 -0.00052 -0.00089 0.00146
K1 0.00021 0.00032 0.00005
Zn1 0.00052 -0.00038 0.00097
Zn2 -0.00950 0.00179 0.00030
Zn3 -0.00017 -0.00017 -0.00072
Zn4 -0.00102 -0.00080 -0.00260
Zn5 0.00221 -0.00076 0.00105
Zn6 0.00050 -0.00027 0.00064
Cs1 -0.00048 0.00040 -0.00084
Cs2 0.00009 0.00204 -0.00051
Cs3 0.00040 0.00022 0.00054
Cs4 0.00020 -0.00033 -0.00009
Cs5 -0.00165 0.00012 0.00082
Cs6 0.02466 0.00068 -0.00414
Au1 -0.00070 -0.00035 -0.00054
Au2 -0.00029 0.00046 0.00092
Au3 -0.00020 0.00091 -0.00043
Au4 -0.00196 -0.00059 0.00288
Tl1 -0.00215 0.00070 0.00020

Cs6 moved by 0.00009 0.01500 0.00002; energy -145739.363515
Cl1 0.00104 -0.00044 0.00209
Cl2 -0.00161 0.00264 0.00147
Cl3 0.00086 -0.00052 -0.00164
Cl4 0.00063 -0.00079 -0.00041
Cl5 -0.00136 0.00040 -0.00176
Cl6 0.00003 -0.00030 0.00115
Cl7 0.00060 -0.00092 0.00075
Cl8 -0.00078 0.00034 -0.00037
Cl9 -0.00026 0.00017 -0.00035
Cl10 -0.00130 -0.00107 0.00046
Cl11 0.00103 0.00368 0.00243
Cl12 0.00033 0.00117 -0.00201
Cl13 0.00110 0.00017 -0.00016
Cl14 0.00097 0.00010 -0.00067
Cl15 -0.00097 0.00082 0.00373
Cl16 -0.00164 0.00053 -0.00029
Cl17 0.00101 -0.00146 0.00137
Cl18 0.00003 -0.00186 -0.00002
Cl19 0.00072 -0.00033 0.00007
Cl20 0.00582 0.00394 0.00035
Cl21 -0.00084 -0.00122 0.00141
Cl22 -0.00048 0.00045 0.00068
Cl23 0.00015 -0.00077 0.00163
Cl24 -0.00002 -0.00038 -0.00025
K1 -0.00003 0.00020 0.00060
Zn1 -0.00055 -0.00021 -0.00092
Zn2 -0.00306 0.00134 -0.00014
Zn3 -0.00029 -0.00062 -0.00247
Zn4 -0.00303 0.00484 -0.00296
Zn5 0.00206 -0.00056 0.00099
Zn6 -0.00036 0.00227 0.00132
Cs1 -0.00025 0.00037 -0.00071
Cs2 -0.00022 0.00219 -0.00063
Cs3 0.00058 0.00025 0.00025
Cs4 0.00123 0.00230 0.00053
Cs5 -0.00044 -0.00076 0.00028
Cs6 0.00022 -0.01574 -0.00895
Au1 -0.00091 -0.00031 -0.00064
Au2 0.00024 0.00131 0.00091
Au3 0.00003 -0.00046 0.00031
Au4 -0.00037 -0.00095 0.00109
Tl1 0.00011 0.00020 0.00144

Cs6 moved by -0.00009 -0.01500 -0.00002; energy -145739.363492
Cl1 0.00102 -0.00036 0.00234
Cl2 0.00201 -0.00128 0.00114
Cl3 0.00080 0.00003 -0.00041
Cl4 0.00054 -0.00101 -0.00041
Cl5 -0.00121 -0.00002 -0.00175
Cl6 0.00024 -0.00087 0.00062
Cl7 0.00046 -0.00198 0.00068
Cl8 -0.00058 0.00063 -0.00129
Cl9 -0.00028 0.00040 0.00004
Cl10 -0.00124 -0.00100 0.00058
Cl11 -0.00051 -0.00285 -0.00548
Cl12 -0.00009 0.00194 -0.00241
Cl13 -0.00234 -0.00131 -0.00019
Cl14 0.00157 -0.00176 -0.00098
Cl15 0.00456 -0.00169 0.00061
Cl16 -0.00225 -0.00018 -0.00146
Cl17 -0.00067 -0.00224 -0.00024
Cl18 0.00048 -0.00090 0.00009
Cl19 0.00018 0.00152 -0.00050
Cl20 -0.00069 -0.00036 -0.00225
Cl21 0.00002 0.00071 0.00086
Cl22 -0.00042 0.00034 0.00065
Cl23 0.00022 0.00180 0.00063
Cl24 -0.00027 -0.00163 0.00052
K1 -0.00027 0.00040 -0.00018
Zn1 0.00091 -0.00066 0.00226
Zn2 -0.00073 -0.00003 0.00123
Zn3 -0.00013 0.00092 -0.00112
Zn4 0.00016 -0.00390 -0.00043
Zn5 0.00194 -0.00097 0.00100
Zn6 -0.00142 -0.00382 -0.00268
Cs1 -0.00015 -0.00013 -0.00014
Cs2 0.00017 0.00168 -0.00146
Cs3 0.00053 0.00013 0.00044
Cs4 -0.00017 -0.00177 0.00029
Cs5 0.00077 0.00062 -0.00057
Cs6 0.00007 0.01720 0.00802
Au1 -0.00090 -0.00041 -0.00075
Au2 -0.00114 -0.00035 0.00034
Au3 -0.00033 0.00179 -0.00063
Au4 -0.00121 -0.00035 0.00272
Tl1 0.00035 0.00176 0.00026

Cs6 moved by 0.00335 0.00216 0.01446; energy -145739.363413
Cl1 0.00088 -0.00046 0.00129
Cl2 -0.00014 0.00122 0.00229
Cl3 0.00095 -0.00044 -0.00187
Cl4 0.00145 -0.00055 -0.00167
Cl5 -0.00116 0.00038 -0.00244
Cl6 0.00061 -0.00069 0.00099
Cl7 0.00043 -0.00089 0.00017
Cl8 -0.00036 0.00066 -0.00150
Cl9 -0.00036 -0.00008 -0.00128
Cl10 -0.00133 -0.00122 -0.00050
Cl11 0.00150 0.00595 0.00586
Cl12 -0.00012 0.00177 -0.00295
Cl13 -0.00013 -0.00014 0.00124
Cl14 0.00160 -0.00032 0.00253
Cl15 -0.00093 0.00059 0.00563
Cl16 -0.00273 0.00064 -0.00048
Cl17 0.00083 -0.00187 0.00194
Cl18 0.00034 -0.00156 0.00014
Cl19 0.00034 0.00058 0.00043
Cl20 0.00398 0.00343 0.00015
Cl21 -0.00082 -0.00062 0.00156
Cl22 -0.00107 0.00077 -0.00078
Cl23 0.00047 0.00141 0.00118
Cl24 -0.00111 0.00059 0.01023
K1 0.00047 0.00101 0.00197
Zn1 -0.00002 -0.00112 0.00166
Zn2 -0.00022 0.00007 -0.00398
Zn3 -0.00158 -0.00333 0.00098
Zn4 -0.00194 0.00166 -0.00310
Zn5 0.00227 -0.00033 0.00294
Zn6 -0.00054 -0.00048 0.00018
Cs1 -0.00008 -0.00034 0.00026
Cs2 -0.00059 0.00240 0.00004
Cs3 0.00056 -0.00001 0.00110
Cs4 0.00094 0.00111 -0.00066
Cs5 -0.00085 0.00037 0.00023
Cs6 -0.00169 -0.00952 -0.02751
Au1 -0.00060 -0.00037 0.00006
Au2 -0.00106 0.00039 0.00038
Au3 0.00027 -0.00064 0.00138
Au4 0.00002 -0.00092 0.00076
Tl1 0.00153 0.00093 0.00112

Cs6 moved by -0.00335 -0.00216 -0.01446; energy -145739.363424
Cl1 0.00118 -0.00034 0.00314
Cl2 0.00065 -0.00004 0.00024
Cl3 0.00070 -0.00006 -0.00016
Cl4 -0.00027 -0.00124 0.00085
Cl5 -0.00142 0.00000 -0.00106
Cl6 -0.00034 -0.00051 0.00079
Cl7 0.00063 -0.00202 0.00126
Cl8 -0.00100 0.00030 -0.00016
Cl9 -0.00018 0.00066 0.00097
Cl10 -0.00121 -0.00085 0.00154
Cl11 -0.00105 -0.00540 -0.00927
Cl12 0.00036 0.00135 -0.00148
Cl13 -0.00109 -0.00100 -0.00158
Cl14 0.00105 -0.00135 -0.00407
Cl15 0.00453 -0.00148 -0.00126
Cl16 -0.00116 -0.00030 -0.00128
Cl17 -0.00054 -0.00159 -0.00078
Cl18 0.00018 -0.00120 -0.00007
Cl19 0.00057 0.00063 -0.00086
Cl20 0.00103 0.00005 -0.00211
Cl21 0.00000 0.00011 0.00074
Cl22 0.00017 0.00003 0.00210
Cl23 -0.00010 -0.00036 0.00110
Cl24 0.00070 -0.00261 -0.00932
K1 -0.00077 -0.00039 -0.00155
Zn1 0.00039 0.00025 -0.00029
Zn2 -0.00358 0.00120 0.00504
Zn3 0.00114 0.00357 -0.00456
Zn4 -0.00097 -0.00072 -0.00033
Zn5 0.00173 -0.00122 -0.00093
Zn6 -0.00123 -0.00109 -0.00158
Cs1 -0.00032 0.00057 -0.00111
Cs2 0.00055 0.00146 -0.00213
Cs3 0.00055 0.00040 -0.00041
Cs4 0.00014 -0.00058 0.00150
Cs5 0.00118 -0.00049 -0.00053
Cs6 0.00217 0.01144 0.02626
Au1 -0.00121 -0.00036 -0.00145
Au2 0.00015 0.00056 0.00088
Au3 -0.00058 0.00197 -0.00174
Au4 -0.00161 -0.00038 0.00307
Tl1 -0.00109 0.00103 0.00058

Au1 moved by 0.01500 -0.00002 0.00002; energy -145739.362951
Cl1 0.04126 -0.00339 0.05786
Cl2 0.00033 0.00060 0.00114
Cl3 0.00107 -0.00022 -0.00063
Cl4 0.00072 -0.00090 -0.00017
Cl5 0.04111 -0.00215 0.05704
Cl6 0.00050 -0.00077 0.00114
Cl7 0.00573 -0.00398 0.00124
Cl8 -0.00069 -0.00052 -0.00058
Cl9 -0.00078 0.00054 0.00002
Cl10 -0.00125 -0.00079 0.00102
Cl11 0.00065 0.00091 -0.00196
Cl12 0.00002 0.00157 -0.00202
Cl13 -0.00074 -0.00062 -0.00042
Cl14 0.00121 -0.00092 -0.00140
Cl15 0.00119 0.00014 0.00103
Cl16 -0.00207 0.00020 -0.00078
Cl17 0.00017 -0.00170 0.00036
Cl18 0.00020 -0.00140 -0.00005
Cl19 0.00039 0.00080 -0.00055
Cl20 0.00253 0.00161 -0.00124
Cl21 -0.00055 -0.00034 0.00110
Cl22 -0.00062 0.00039 0.00079
Cl23 0.00020 0.00045 0.00112
Cl24 -0.00008 -0.00107 0.00012
K1 0.00104 0.00058 0.00036
Zn1 -0.00012 -0.00062 -0.00045
Zn2 -0.00153 0.00051 0.00159
Zn3 -0.00023 0.00025 -0.00181
Zn4 -0.00134 0.00046 -0.00111
Zn5 0.00252 -0.00077 0.00071
Zn6 -0.00062 -0.00055 -0.00111
Cs1 -0.00012 -0.00082 -0.00021
Cs2 -0.00066 -0.00017 -0.00099
Cs3 0.00342 0.00323 0.00043
Cs4 0.00056 0.00031 0.00054
Cs5 -0.00053 0.00049 0.00033
Cs6 -0.00002 0.00081 -0.00016
Au1 -0.08919 0.00593 -0.11739
Au2 -0.00058 0.00072 0.00077
Au3 -0.00346 0.00097 0.00123
Au4 -0.00067 -0.00053 0.00216
Tl1 0.00103 0.00078 0.00091

Au1 moved by -0.01500 0.00002 -0.00002; energy -145739.362979
Cl1 -0.03920 0.00270 -0.05540
Cl2 0.00019 0.00055 0.00137
Cl3 0.00058 -0.00028 -0.00138
Cl4 0.00045 -0.00089 -0.00065
Cl5 -0.04327 0.00246 -0.05832
Cl6 -0.00024 -0.00045 0.00066
Cl7 -0.00484 0.00113 0.00022
Cl8 -0.00066 0.00146 -0.00109
Cl9 0.00025 0.00004 -0.00033
Cl10 -0.00129 -0.00130 0.00003
Cl11 -0.00011 -0.00005 -0.00097
Cl12 0.00022 0.00154 -0.00240
Cl13 -0.00047 -0.00052 0.00007
Cl14 0.00132 -0.00073 -0.00025
Cl15 0.00237 -0.00104 0.00334
Cl16 -0.00181 0.00015 -0.00098
Cl17 0.00012 -0.00176 0.00080
Cl18 0.00032 -0.00135 0.00011
Cl19 0.00052 0.00041 0.00012
Cl20 0.00245 0.00184 -0.00070
Cl21 -0.00030 -0.00016 0.00118
Cl22 -0.00028 0.00040 0.00053
Cl23 0.00017 0.00058 0.00115
Cl24 -0.00022 -0.00093 0.00018
K1 -0.00131 0.00003 0.00003
Zn1 0.00050 -0.00021 0.00183
Zn2 -0.00228 0.00076 -0.00050
Zn3 -0.00019 0.00002 -0.00179
Zn4 -0.00156 0.00048 -0.00229
Zn5 0.00147 -0.00078 0.00128
Zn6 -0.00113 -0.00100 -0.00031
Cs1 -0.00029 0.00103 -0.00064
Cs2 0.00061 0.00405 -0.00110
Cs3 -0.00224 -0.00276 0.00030
Cs4 0.00051 0.00022 0.00029
Cs5 0.00083 -0.00061 -0.00062
Cs6 0.00040 0.00082 -0.00089
Au1 0.08708 -0.00684 0.11569
Au2 -0.00033 0.00023 0.00049
Au3 0.00318 0.00035 -0.00156
Au4 -0.00092 -0.00077 0.00166
Tl1 -0.00063 0.00121 0.00079

Au1 moved by 0.00009 0.01500 0.00002; energy -145739.363311
Cl1 -0.00231 0.01374 -0.00610
Cl2 0.00022 0.00053 0.00120
Cl3 0.00099 -0.00008 -0.00116
Cl4 0.00056 -0.00116 -0.00035
Cl5 -0.00230 0.01277 -0.00212
Cl6 0.00001 -0.00042 0.00048
Cl7 -0.00036 -0.00140 0.00087
Cl8 -0.00072 0.00616 -0.00092
Cl9 -0.00012 0.00015 -0.00011
Cl10 -0.00138 -0.00099 0.00072
Cl11 0.00021 0.00070 -0.00175
Cl12 0.00052 0.00131 -0.00222
Cl13 -0.00063 -0.00057 -0.00027
Cl14 0.00124 -0.00082 -0.00087
Cl15 0.00157 -0.00015 0.00145
Cl16 -0.00154 0.00018 -0.00083
Cl17 0.00012 -0.00166 0.00051
Cl18 0.00023 -0.00128 -0.00007
Cl19 0.00046 0.00079 -0.00027
Cl20 0.00248 0.00177 -0.00101
Cl21 -0.00081 -0.00020 0.00086
Cl22 -0.00044 0.00034 0.00072
Cl23 0.00014 0.00064 0.00117
Cl24 -0.00018 -0.00101 0.00015
K1 -0.00015 0.00037 0.00032
Zn1 -0.00135 -0.00113 0.00213
Zn2 -0.00172 0.00051 0.00071
Zn3 -0.00016 0.00004 -0.00189
Zn4 -0.00149 0.00037 -0.00144
Zn5 0.00206 -0.00044 0.00073
Zn6 -0.00064 -0.00081 -0.00067
Cs1 -0.00036 -0.00017 -0.00097
Cs2 -0.00071 0.00914 -0.00378
Cs3 0.00288 0.00147 0.00103
Cs4 0.00050 0.00017 0.00049
Cs5 0.00020 0.00017 0.00004
Cs6 0.00018 0.00087 -0.00053
Au1 0.00470 -0.04175 0.00945
Au2 -0.00031 0.00032 0.00070
Au3 -0.00130 0.00095 0.00086
Au4 -0.00087 -0.00067 0.00193
Tl1 0.00057 0.00127 0.00082

Au1 moved by -0.00009 -0.01500 -0.00002; energy -145739.363321
Cl1 0.00461 -0.01473 0.01093
Cl2 0.00030 0.00062 0.00131
Cl3 0.00065 -0.00041 -0.00087
Cl4 0.00060 -0.00063 -0.00046
Cl5 -0.00048 -0.01237 -0.00190
Cl6 0.00025 -0.00079 0.00131
Cl7 0.00145 -0.00153 0.00057
Cl8 -0.00064 -0.00500 -0.00074
Cl9 -0.00042 0.00042 -0.00020
Cl10 -0.00114 -0.00110 0.00033
Cl11 0.00034 0.00015 -0.00117
Cl12 -0.00027 0.00180 -0.00221
Cl13 -0.00058 -0.00057 -0.00008
Cl14 0.00128 -0.00083 -0.00078
Cl15 0.00199 -0.00075 0.00292
Cl16 -0.00235 0.00017 -0.00092
Cl17 0.00017 -0.00181 0.00064
Cl18 0.00029 -0.00147 0.00013
Cl19 0.00045 0.00042 -0.00015
Cl20 0.00250 0.00168 -0.00093
Cl21 -0.00002 -0.00030 0.00142
Cl22 -0.00046 0.00045 0.00062
Cl23 0.00023 0.00040 0.00110
Cl24 -0.00012 -0.00101 0.00015
K1 -0.00013 0.00025 0.00008
Zn1 0.00166 0.00024 -0.00072
Zn2 -0.00209 0.00076 0.00037
Zn3 -0.00026 0.00023 -0.00171
Zn4 -0.00142 0.00057 -0.00195
Zn5 0.00192 -0.00111 0.00126
Zn6 -0.00112 -0.00076 -0.00072
Cs1 -0.00004 0.00037 0.00011
Cs2 0.00070 -0.00550 0.00181
Cs3 -0.00169 -0.00107 -0.00031
Cs4 0.00057 0.00036 0.00035
Cs5 0.00011 -0.00028 -0.00033
Cs6 0.00021 0.00076 -0.00052
Au1 -0.00658 0.04125 -0.01090
Au2 -0.00060 0.00063 0.00057
Au3 0.00099 0.00038 -0.00118
Au4 -0.00072 -0.00064 0.00189
Tl1 -0.00015 0.00071 0.00087

Au1 moved by 0.00335 0.00216 0.01446; energy -145739.361434
Cl1 0.05879 -0.00557 0.13151
Cl2 0.00021 0.00045 0.00050
Cl3 0.00062 -0.00011 -0.00028
Cl4 0.00075 -0.00100 0.00026
Cl5 0.06804 -0.00096 0.14096
Cl6 0.00049 -0.00093 0.00090
Cl7 0.00028 -0.00097 0.00068
Cl8 -0.00047 0.00194 -0.00092
Cl9 -0.00086 0.00056 0.00067
Cl10 -0.00145 -0.00115 0.00168
Cl11 0.00004 0.00011 -0.00111
Cl12 0.00016 0.00130 -0.00175
Cl13 -0.00067 -0.00060 -0.00130
Cl14 0.00123 -0.00101 -0.00198
Cl15 0.00130 0.00009 0.00057
Cl16 -0.00237 -0.00011 -0.00131
Cl17 0.00009 -0.00158 -0.00022
Cl18 0.00025 -0.00138 -0.00014
Cl19 0.00049 0.00093 -0.00090
Cl20 0.00276 0.00145 -0.00167
Cl21 -0.00141 0.00017 -0.00031
Cl22 -0.00065 0.00051 0.00122
Cl23 0.00007 0.00083 0.00102
Cl24 -0.00014 -0.00135 0.00008
K1 0.00242 0.00149 -0.00052
Zn1 -0.00086 -0.00056 -0.00009
Zn2 -0.00170 0.00028 0.00246
Zn3 -0.00016 0.00022 -0.00222
Zn4 -0.00170 0.00045 0.00036
Zn5 0.00288 -0.00077 -0.00016
Zn6 -0.00016 -0.00084 0.00000
Cs1 -0.00027 -0.00208 -0.00035
Cs2 -0.00027 -0.00223 -0.00126
Cs3 0.00318 0.00284 -0.00103
Cs4 0.00066 0.00027 0.00100
Cs5 -0.00116 0.00148 0.00135
Cs6 0.00000 0.00087 0.00034
Au1 -0.13215 0.00573 -0.27266
Au2 -0.00055 0.00088 0.00098
Au3 0.00070 0.00097 -0.00074
Au4 -0.00101 -0.00054 0.00251
Tl1 0.00259 -0.00008 0.00184

Au1 moved by -0.00335 -0.00216 -0.01446; energy -145739.361464
Cl1 -0.06171 0.00573 -0.13678
Cl2 0.00031 0.00071 0.00202
Cl3 0.00106 -0.00038 -0.00175
Cl4 0.00042 -0.00079 -0.00107
Cl5 -0.06499 0.00076 -0.13477
Cl6 -0.00023 -0.00028 0.00089
Cl7 0.00080 -0.00195 0.00076
Cl8 -0.00090 -0.00097 -0.00077
Cl9 0.00032 0.00002 -0.00098
Cl10 -0.00109 -0.00094 -0.00063
Cl11 0.00051 0.00074 -0.00182
Cl12 0.00009 0.00181 -0.00268
Cl13 -0.00054 -0.00054 0.00095
Cl14 0.00129 -0.00064 0.00033
Cl15 0.00226 -0.00099 0.00380
Cl16 -0.00151 0.00046 -0.00045
Cl17 0.00019 -0.00189 0.00137
Cl18 0.00026 -0.00136 0.00019
Cl19 0.00042 0.00028 0.00047
Cl20 0.00222 0.00201 -0.00027
Cl21 0.00058 -0.00067 0.00260
Cl22 -0.00025 0.00028 0.00012
Cl23 0.00030 0.00021 0.00125
Cl24 -0.00016 -0.00067 0.00023
K1 -0.00270 -0.00088 0.00091
Zn1 0.00121 -0.00028 0.00148
Zn2 -0.00212 0.00099 -0.00138
Zn3 -0.00026 0.00005 -0.00139
Zn4 -0.00120 0.00048 -0.00375
Zn5 0.00111 -0.00078 0.00215
Zn6 -0.00159 -0.00071 -0.00140
Cs1 -0.00013 0.00229 -0.00052
Cs2 0.00024 0.00599 -0.00078
Cs3 -0.00200 -0.00239 0.00174
Cs4 0.00041 0.00026 -0.00016
Cs5 0.00146 -0.00159 -0.00166
Cs6 0.00039 0.00076 -0.00138
Au1 0.12969 -0.00681 0.27120
Au2 -0.00036 0.00007 0.00029
Au3 -0.00105 0.00036 0.00047
Au4 -0.00058 -0.00077 0.00131
Tl1 -0.00218 0.00207 -0.00015

Au2 moved by 0.01500 -0.00002 0.00002; energy -145739.362101
Cl1 0.00113 -0.00046 0.00222
Cl2 -0.00001 0.00074 0.00167
Cl3 0.00076 -0.00020 -0.00077
Cl4 0.00058 -0.00086 -0.00024
Cl5 -0.00084 0.00054 -0.00152
Cl6 0.08082 0.04106 -0.00598
Cl7 0.00010 -0.00161 0.00011
Cl8 0.00027 0.00095 0.00088
Cl9 -0.00083 0.00026 0.00009
Cl10 -0.00117 -0.00103 0.00049
Cl11 0.00013 0.00026 -0.00151
Cl12 -0.00113 0.00271 -0.00302
Cl13 -0.00090 -0.00063 -0.00038
Cl14 0.00143 -0.00087 -0.00104
Cl15 0.00212 -0.00100 0.00172
Cl16 -0.00026 -0.00113 -0.00166
Cl17 0.00143 -0.00378 -0.00061
Cl18 0.11114 0.06868 -0.01691
Cl19 0.00106 0.00071 -0.00048
Cl20 0.00087 0.00107 0.00061
Cl21 -0.00025 -0.00033 0.00124
Cl22 -0.00058 0.00042 0.00065
Cl23 0.00011 0.00062 0.00124
Cl24 -0.00019 -0.00103 0.00028
K1 -0.00009 0.00044 0.00031
Zn1 0.00498 -0.00254 0.00969
Zn2 -0.00192 0.00094 0.00134
Zn3 -0.00007 0.00012 -0.00197
Zn4 -0.00306 0.00123 -0.00220
Zn5 0.00234 -0.00116 0.00134
Zn6 -0.00091 -0.00094 -0.00107
Cs1 -0.00023 0.00006 -0.00018
Cs2 -0.00135 0.00251 -0.00195
Cs3 0.00171 -0.00105 -0.00252
Cs4 0.00325 -0.00043 0.00094
Cs5 0.00028 -0.00001 -0.00007
Cs6 0.00002 0.00151 -0.00122
Au1 -0.00103 -0.00021 -0.00079
Au2 -0.20327 -0.10400 0.01603
Au3 -0.00025 0.00091 0.00005
Au4 0.00246 -0.00465 0.00452
Tl1 0.00133 0.00218 0.00064

Au2 moved by -0.01500 0.00002 -0.00002; energy -145739.362117
Cl1 0.00093 -0.00035 0.00221
Cl2 0.00053 0.00041 0.00085
Cl3 0.00089 -0.00029 -0.00128
Cl4 0.00059 -0.00093 -0.00058
Cl5 -0.00172 -0.00015 -0.00197
Cl6 -0.08637 -0.04609 0.00794
Cl7 0.00093 -0.00132 0.00129
Cl8 -0.00157 0.00004 -0.00265
Cl9 0.00028 0.00032 -0.00040
Cl10 -0.00136 -0.00104 0.00055
Cl11 0.00041 0.00059 -0.00141
Cl12 0.00137 0.00042 -0.00143
Cl13 -0.00031 -0.00050 0.00003
Cl14 0.00110 -0.00077 -0.00061
Cl15 0.00142 0.00011 0.00265
Cl16 -0.00360 0.00144 -0.00011
Cl17 -0.00109 0.00035 0.00181
Cl18 -0.10477 -0.06633 0.01572
Cl19 -0.00016 0.00049 0.00006
Cl20 0.00411 0.00241 -0.00260
Cl21 -0.00056 -0.00018 0.00103
Cl22 -0.00033 0.00036 0.00067
Cl23 0.00027 0.00041 0.00103
Cl24 -0.00010 -0.00097 0.00002
K1 -0.00021 0.00017 0.00011
Zn1 -0.00467 0.00163 -0.00827
Zn2 -0.00188 0.00034 -0.00026
Zn3 -0.00036 0.00015 -0.00161
Zn4 0.00014 -0.00026 -0.00110
Zn5 0.00166 -0.00039 0.00068
Zn6 -0.00088 -0.00063 -0.00031
Cs1 -0.00017 0.00017 -0.00065
Cs2 0.00131 0.00137 -0.00016
Cs3 -0.00054 0.00142 0.00314
Cs4 -0.00217 0.00095 -0.00014
Cs5 0.00005 -0.00012 -0.00021
Cs6 0.00036 0.00013 0.00016
Au1 -0.00078 -0.00050 -0.00060
Au2 0.20189 0.10396 -0.01389
Au3 -0.00005 0.00043 -0.00037
Au4 -0.00373 0.00301 -0.00037
Tl1 -0.00086 -0.00024 0.00103

Au2 moved by 0.00009 0.01500 0.00002; energy -145739.362920
Cl1 0.00092 -0.00036 0.00199
Cl2 0.00032 0.00096 0.00150
Cl3 0.00088 -0.00015 -0.00101
Cl4 0.00062 -0.00092 -0.00036
Cl5 -0.00122 0.00042 -0.00168
Cl6 0.04511 0.03701 -0.00321
Cl7 0.00036 -0.00167 0.00047
Cl8 -0.00049 0.00085 -0.00105
Cl9 -0.00043 0.00015 -0.00010
Cl10 -0.00126 -0.00107 0.00059
Cl11 0.00048 -0.00004 -0.00133
Cl12 -0.00109 0.00263 -0.00236
Cl13 -0.00070 -0.00095 -0.00016
Cl14 0.00123 -0.00105 -0.00096
Cl15 0.00151 -0.00156 0.00203
Cl16 -0.00377 0.00059 -0.00063
Cl17 -0.00134 -0.00038 0.00073
Cl18 0.06436 0.05081 -0.00972
Cl19 0.00039 0.00088 -0.00053
Cl20 0.00274 0.00371 -0.00489
Cl21 -0.00037 0.00009 0.00085
Cl22 -0.00049 0.00039 0.00063
Cl23 0.00022 0.00056 0.00096
Cl24 -0.00015 -0.00110 0.00018
K1 -0.00007 0.00038 0.00027
Zn1 0.00226 -0.00240 0.00559
Zn2 -0.00155 0.00134 0.00095
Zn3 -0.00015 0.00029 -0.00171
Zn4 -0.00026 -0.00207 -0.00068
Zn5 0.00211 -0.00074 0.00096
Zn6 -0.00107 -0.00121 -0.00066
Cs1 -0.00018 0.00005 -0.00020
Cs2 -0.00070 0.00479 -0.00361
Cs3 -0.00018 -0.00078 0.00051
Cs4 0.00145 -0.00059 0.00070
Cs5 0.00008 0.00009 -0.00027
Cs6 0.00021 0.00166 -0.00075
Au1 -0.00066 -0.00052 -0.00032
Au2 -0.10632 -0.09422 0.01529
Au3 -0.00013 0.00098 -0.00028
Au4 -0.00296 0.00108 0.00140
Tl1 0.00031 0.00211 0.00082

Au2 moved by -0.00009 -0.01500 -0.00002; energy -145739.362910
Cl1 0.00115 -0.00045 0.00244
Cl2 0.00020 0.00020 0.00102
Cl3 0.00077 -0.00034 -0.00104
Cl4 0.00055 -0.00087 -0.00047
Cl5 -0.00133 -0.00006 -0.00183
Cl6 -0.04704 -0.03861 0.00494
Cl7 0.00069 -0.00125 0.00094
Cl8 -0.00085 0.00013 -0.00060
Cl9 -0.00010 0.00043 -0.00022
Cl10 -0.00128 -0.00100 0.00044
Cl11 0.00006 0.00089 -0.00159
Cl12 0.00132 0.00050 -0.00207
Cl13 -0.00051 -0.00017 -0.00018
Cl14 0.00130 -0.00059 -0.00069
Cl15 0.00204 0.00068 0.00234
Cl16 -0.00018 -0.00021 -0.00109
Cl17 0.00162 -0.00311 0.00040
Cl18 -0.06065 -0.05235 0.00920
Cl19 0.00050 0.00032 0.00011
Cl20 0.00227 -0.00024 0.00295
Cl21 -0.00044 -0.00059 0.00142
Cl22 -0.00041 0.00039 0.00068
Cl23 0.00016 0.00047 0.00130
Cl24 -0.00015 -0.00091 0.00012
K1 -0.00023 0.00023 0.00016
Zn1 -0.00189 0.00150 -0.00414
Zn2 -0.00225 -0.00007 0.00013
Zn3 -0.00028 -0.00002 -0.00187
Zn4 -0.00262 0.00303 -0.00267
Zn5 0.00188 -0.00080 0.00106
Zn6 -0.00072 -0.00036 -0.00071
Cs1 -0.00022 0.00018 -0.00063
Cs2 0.00066 -0.00086 0.00145
Cs3 0.00130 0.00119 0.00018
Cs4 -0.00039 0.00112 0.00010
Cs5 0.00025 -0.00021 0.00000
Cs6 0.00017 -0.00001 -0.00031
Au1 -0.00115 -0.00020 -0.00109
Au2 0.10417 0.09443 -0.01353
Au3 -0.00017 0.00035 -0.00004
Au4 0.00162 -0.00252 0.00256
Tl1 0.00016 -0.00020 0.00085

Au2 moved by 0.00335 0.00216 0.01446; energy -145739.363296
Cl1 0.00090 -0.00044 0.00185
Cl2 0.00037 0.00072 0.00140
Cl3 0.00096 -0.00019 -0.00127
Cl4 0.00077 -0.00084 -0.00072
Cl5 -0.00117 0.00014 -0.00165
Cl6 0.01714 0.00971 0.01123
Cl7 0.00059 -0.00146 0.00114
Cl8 -0.00020 0.00046 0.00349
Cl9 -0.00042 0.00024 -0.00004
Cl10 -0.00140 -0.00093 0.00041
Cl11 0.00024 0.00027 -0.00125
Cl12 -0.00076 0.00203 -0.00224
Cl13 -0.00079 -0.00053 -0.00002
Cl14 0.00121 -0.00085 -0.00103
Cl15 0.00158 -0.00064 0.00252
Cl16 -0.00123 -0.00043 -0.00084
Cl17 -0.00170 0.00042 0.00117
Cl18 0.02309 0.01470 0.00602
Cl19 0.00033 0.00053 0.00000
Cl20 0.00158 -0.00217 0.00432
Cl21 -0.00009 -0.00009 0.00039
Cl22 -0.00054 0.00038 0.00044
Cl23 0.00027 0.00044 0.00086
Cl24 -0.00011 -0.00097 0.00003
K1 -0.00007 0.00026 0.00042
Zn1 0.00609 0.00023 0.00286
Zn2 -0.00161 0.00102 0.00048
Zn3 -0.00029 0.00021 -0.00135
Zn4 -0.00032 0.00018 -0.00083
Zn5 0.00231 -0.00094 0.00117
Zn6 -0.00136 -0.00105 -0.00041
Cs1 -0.00007 0.00009 0.00028
Cs2 -0.00028 0.00071 -0.00073
Cs3 -0.00131 0.00040 0.00194
Cs4 0.00072 -0.00009 0.00007
Cs5 0.00025 -0.00007 0.00016
Cs6 -0.00013 0.00137 -0.00094
Au1 -0.00076 -0.00029 -0.00036
Au2 -0.04592 -0.02212 -0.03230
Au3 -0.00011 0.00110 -0.00016
Au4 0.00188 -0.00239 0.00303
Tl1 0.00036 0.00088 0.00044

Au2 moved by -0.00335 -0.00216 -0.01446; energy -145739.363276
Cl1 0.00116 -0.00036 0.00258
Cl2 0.00016 0.00043 0.00112
Cl3 0.00069 -0.00030 -0.00077
Cl4 0.00039 -0.00095 -0.00010
Cl5 -0.00140 0.00024 -0.00186
Cl6 -0.01739 -0.01118 -0.00933
Cl7 0.00047 -0.00145 0.00027
Cl8 -0.00113 0.00055 -0.00535
Cl9 -0.00012 0.00034 -0.00028
Cl10 -0.00113 -0.00115 0.00063
Cl11 0.00031 0.00058 -0.00167
Cl12 0.00101 0.00109 -0.00221
Cl13 -0.00042 -0.00061 -0.00032
Cl14 0.00131 -0.00080 -0.00061
Cl15 0.00197 -0.00025 0.00185
Cl16 -0.00269 0.00077 -0.00090
Cl17 0.00194 -0.00385 -0.00004
Cl18 -0.02285 -0.01760 -0.00638
Cl19 0.00059 0.00069 -0.00039
Cl20 0.00340 0.00550 -0.00619
Cl21 -0.00072 -0.00041 0.00188
Cl22 -0.00037 0.00040 0.00088
Cl23 0.00010 0.00059 0.00141
Cl24 -0.00019 -0.00104 0.00028
K1 -0.00023 0.00034 0.00000
Zn1 -0.00584 -0.00113 -0.00138
Zn2 -0.00219 0.00026 0.00059
Zn3 -0.00013 0.00006 -0.00224
Zn4 -0.00254 0.00078 -0.00257
Zn5 0.00168 -0.00061 0.00086
Zn6 -0.00042 -0.00052 -0.00097
Cs1 -0.00033 0.00014 -0.00113
Cs2 0.00025 0.00318 -0.00135
Cs3 0.00249 -0.00003 -0.00129
Cs4 0.00035 0.00061 0.00073
Cs5 0.00008 -0.00006 -0.00045
Cs6 0.00051 0.00027 -0.00012
Au1 -0.00105 -0.00044 -0.00104
Au2 0.04564 0.02364 0.03391
Au3 -0.00020 0.00023 -0.00016
Au4 -0.00329 0.00097 0.00086
Tl1 0.00010 0.00106 0.00124

Au3 moved by 0.01500 -0.00002 0.00002; energy -145739.363311
Cl1 0.00150 -0.00043 0.00167
Cl2 0.00023 0.00059 0.00115
Cl3 0.00061 -0.00024 -0.00102
Cl4 0.00044 -0.00088 -0.00048
Cl5 -0.00014 0.00029 -0.00081
Cl6 0.00070 -0.00024 0.00194
Cl7 0.02096 -0.02382 0.02035
Cl8 0.00035 0.00065 -0.00072
Cl9 0.00047 0.00057 0.00052
Cl10 -0.00076 -0.00109 0.00031
Cl11 0.01675 -0.02424 0.01843
Cl12 0.00001 0.00236 -0.00163
Cl13 -0.00065 -0.00069 -0.00004
Cl14 0.00127 -0.00084 -0.00101
Cl15 0.00236 -0.00028 0.00135
Cl16 -0.00146 -0.00042 -0.00131
Cl17 0.00012 -0.00172 0.00062
Cl18 0.00030 -0.00124 0.00005
Cl19 0.00048 0.00067 -0.00031
Cl20 0.00249 0.00174 -0.00101
Cl21 -0.00038 -0.00025 0.00102
Cl22 -0.00070 0.00053 0.00039
Cl23 0.00013 0.00044 0.00100
Cl24 -0.00019 -0.00095 -0.00008
K1 -0.00021 0.00053 0.00102
Zn1 -0.00249 -0.00199 -0.00228
Zn2 -0.00181 0.00055 0.00098
Zn3 0.00007 0.00011 -0.00140
Zn4 -0.00155 0.00037 -0.00153
Zn5 0.00134 -0.00037 0.00129
Zn6 -0.00083 -0.00071 -0.00058
Cs1 -0.00036 0.00009 -0.00015
Cs2 0.00121 0.00042 -0.00151
Cs3 0.00124 0.00023 0.00036
Cs4 0.00034 -0.00016 0.00053
Cs5 0.00022 -0.00012 -0.00013
Cs6 0.00024 0.00099 -0.00012
Au1 -0.00426 -0.00150 0.00118
Au2 -0.00056 0.00050 0.00070
Au3 -0.04175 0.04952 -0.03972
Au4 -0.00058 -0.00081 0.00188
Tl1 0.00484 0.00186 -0.00091

Au3 moved by -0.01500 0.00002 -0.00002; energy -145739.363312
Cl1 0.00057 -0.00037 0.00276
Cl2 0.00029 0.00057 0.00136
Cl3 0.00103 -0.00025 -0.00101
Cl4 0.00073 -0.00090 -0.00034
Cl5 -0.00240 0.00009 -0.00269
Cl6 -0.00043 -0.00099 -0.00012
Cl7 -0.01976 0.02145 -0.01928
Cl8 -0.00171 0.00031 -0.00095
Cl9 -0.00103 0.00000 -0.00084
Cl10 -0.00178 -0.00097 0.00073
Cl11 -0.01677 0.02513 -0.02134
Cl12 0.00022 0.00078 -0.00280
Cl13 -0.00056 -0.00045 -0.00033
Cl14 0.00126 -0.00081 -0.00063
Cl15 0.00120 -0.00061 0.00299
Cl16 -0.00245 0.00080 -0.00042
Cl17 0.00019 -0.00177 0.00055
Cl18 0.00022 -0.00151 0.00002
Cl19 0.00043 0.00054 -0.00012
Cl20 0.00249 0.00171 -0.00092
Cl21 -0.00044 -0.00026 0.00127
Cl22 -0.00021 0.00028 0.00093
Cl23 0.00024 0.00060 0.00127
Cl24 -0.00011 -0.00105 0.00039
K1 -0.00009 0.00009 -0.00059
Zn1 0.00278 0.00106 0.00360
Zn2 -0.00200 0.00072 0.00012
Zn3 -0.00048 0.00015 -0.00219
Zn4 -0.00137 0.00059 -0.00189
Zn5 0.00268 -0.00122 0.00072
Zn6 -0.00094 -0.00085 -0.00081
Cs1 -0.00004 0.00014 -0.00069
Cs2 -0.00124 0.00339 -0.00058
Cs3 -0.00010 0.00016 0.00032
Cs4 0.00076 0.00070 0.00029
Cs5 0.00011 -0.00001 -0.00016
Cs6 0.00014 0.00063 -0.00094
Au1 0.00239 0.00076 -0.00252
Au2 -0.00036 0.00046 0.00057
Au3 0.04212 -0.04862 0.03959
Au4 -0.00100 -0.00049 0.00195
Tl1 -0.00459 0.00005 0.00272

Au3 moved by 0.00009 0.01500 0.00002; energy -145739.362153
Cl1 0.00064 -0.00009 0.00224
Cl2 0.00025 0.00062 0.00155
Cl3 0.00101 -0.00025 -0.00040
Cl4 0.00064 -0.00112 -0.00041
Cl5 -0.00106 0.00048 -0.00152
Cl6 0.00071 0.00048 0.00183
Cl7 -0.02821 0.08379 -0.05650
Cl8 -0.00131 -0.00046 -0.00073
Cl9 0.00037 0.00020 0.00009
Cl10 -0.00159 -0.00108 0.00059
Cl11 -0.02601 0.10587 -0.07448
Cl12 0.00036 0.00008 -0.00217
Cl13 -0.00108 -0.00049 0.00015
Cl14 0.00128 -0.00081 -0.00054
Cl15 0.00272 -0.00034 0.00200
Cl16 -0.00201 0.00103 -0.00061
Cl17 0.00101 -0.00278 0.00120
Cl18 0.00023 -0.00164 -0.00013
Cl19 0.00053 0.00045 -0.00005
Cl20 0.00257 0.00161 -0.00097
Cl21 -0.00051 -0.00044 0.00174
Cl22 -0.00019 -0.00050 0.00087
Cl23 0.00026 0.00044 0.00138
Cl24 -0.00016 -0.00110 0.00046
K1 -0.00022 -0.00112 -0.00046
Zn1 0.00330 0.00772 0.00264
Zn2 -0.00170 0.00084 0.00025
Zn3 -0.00058 0.00041 -0.00224
Zn4 -0.00188 0.00115 -0.00232
Zn5 0.00250 0.00064 0.00167
Zn6 -0.00083 -0.00057 -0.00142
Cs1 -0.00009 0.00052 -0.00085
Cs2 -0.00191 0.00275 -0.00007
Cs3 -0.00045 0.00084 0.00057
Cs4 0.00109 0.00135 0.00017
Cs5 0.00016 -0.00029 -0.00039
Cs6 -0.00005 -0.00031 -0.00165
Au1 -0.00059 -0.00008 -0.00050
Au2 -0.00021 0.00079 0.00099
Au3 0.04846 -0.19759 0.12518
Au4 -0.00110 -0.00045 0.00205
Tl1 0.00365 -0.00054 0.00078

Au3 moved by -0.00009 -0.01500 -0.00002; energy -145739.362132
Cl1 0.00142 -0.00072 0.00219
Cl2 0.00027 0.00053 0.00097
Cl3 0.00064 -0.00024 -0.00165
Cl4 0.00053 -0.00066 -0.00041
Cl5 -0.00153 -0.00011 -0.00198
Cl6 -0.00038 -0.00163 0.00009
Cl7 0.02716 -0.08220 0.05373
Cl8 -0.00003 0.00144 -0.00093
Cl9 -0.00091 0.00041 -0.00040
Cl10 -0.00094 -0.00097 0.00043
Cl11 0.02822 -0.10993 0.07687
Cl12 -0.00012 0.00306 -0.00224
Cl13 -0.00013 -0.00065 -0.00051
Cl14 0.00125 -0.00083 -0.00111
Cl15 0.00085 -0.00055 0.00235
Cl16 -0.00189 -0.00068 -0.00113
Cl17 -0.00070 -0.00070 -0.00003
Cl18 0.00030 -0.00111 0.00020
Cl19 0.00038 0.00076 -0.00038
Cl20 0.00241 0.00184 -0.00096
Cl21 -0.00031 -0.00006 0.00055
Cl22 -0.00072 0.00131 0.00045
Cl23 0.00011 0.00060 0.00089
Cl24 -0.00014 -0.00091 -0.00016
K1 -0.00008 0.00175 0.00085
Zn1 -0.00296 -0.00858 -0.00137
Zn2 -0.00211 0.00043 0.00085
Zn3 0.00016 -0.00015 -0.00135
Zn4 -0.00104 -0.00019 -0.00109
Zn5 0.00150 -0.00224 0.00034
Zn6 -0.00094 -0.00099 0.00003
Cs1 -0.00031 -0.00030 0.00001
Cs2 0.00189 0.00108 -0.00202
Cs3 0.00159 -0.00046 0.00012
Cs4 0.00000 -0.00081 0.00065
Cs5 0.00017 0.00016 0.00010
Cs6 0.00044 0.00193 0.00061
Au1 -0.00118 -0.00063 -0.00092
Au2 -0.00070 0.00017 0.00028
Au3 -0.04838 0.19921 -0.12668
Au4 -0.00049 -0.00084 0.00178
Tl1 -0.00329 0.00249 0.00097

Au3 moved by 0.00335 0.00216 0.01446; energy -145739.362865
Cl1 0.00136 -0.00045 0.00257
Cl2 0.00024 0.00051 0.00087
Cl3 0.00082 -0.00015 -0.00142
Cl4 0.00054 -0.00089 -0.00056
Cl5 -0.00161 0.00010 -0.00144
Cl6 0.00074 -0.00011 0.00236
Cl7 0.02260 -0.04507 0.04903
Cl8 0.00000 0.00098 -0.00040
Cl9 0.00024 0.00063 0.00074
Cl10 -0.00130 -0.00134 0.00069
Cl11 0.02094 -0.06242 0.06179
Cl12 0.00013 0.00333 -0.00075
Cl13 -0.00025 -0.00057 -0.00050
Cl14 0.00129 -0.00087 -0.00121
Cl15 0.00106 -0.00037 0.00223
Cl16 -0.00222 0.00049 -0.00053
Cl17 -0.00018 -0.00147 0.00019
Cl18 0.00019 -0.00135 0.00020
Cl19 0.00044 0.00065 -0.00040
Cl20 0.00240 0.00168 -0.00101
Cl21 -0.00033 -0.00016 0.00069
Cl22 -0.00074 0.00039 0.00034
Cl23 0.00013 0.00044 0.00084
Cl24 -0.00019 -0.00096 -0.00027
K1 0.00021 0.00037 0.00155
Zn1 -0.00288 -0.00255 -0.00384
Zn2 -0.00209 0.00059 0.00094
Zn3 0.00003 0.00009 -0.00120
Zn4 -0.00130 0.00022 -0.00118
Zn5 0.00206 -0.00004 0.00059
Zn6 -0.00094 -0.00078 -0.00011
Cs1 -0.00026 0.00014 0.00000
Cs2 0.00063 0.00186 -0.00232
Cs3 0.00118 0.00006 0.00003
Cs4 0.00001 -0.00027 0.00088
Cs5 0.00013 -0.00001 0.00020
Cs6 0.00043 0.00114 0.00084
Au1 -0.00025 0.00040 -0.00133
Au2 -0.00024 0.00041 0.00067
Au3 -0.04037 0.10504 -0.11165
Au4 -0.00075 -0.00064 0.00192
Tl1 -0.00190 0.00099 -0.00006

Au3 moved by -0.00335 -0.00216 -0.01446; energy -145739.362869
Cl1 0.00070 -0.00036 0.00185
Cl2 0.00028 0.00064 0.00164
Cl3 0.00083 -0.00034 -0.00062
Cl4 0.00063 -0.00089 -0.00025
Cl5 -0.00098 0.00027 -0.00207
Cl6 -0.00048 -0.00112 -0.00054
Cl7 -0.02212 0.04442 -0.04830
Cl8 -0.00135 0.00000 -0.00126
Cl9 -0.00078 -0.00005 -0.00105
Cl10 -0.00123 -0.00071 0.00037
Cl11 -0.01999 0.06033 -0.06353
Cl12 0.00012 -0.00021 -0.00368
Cl13 -0.00096 -0.00056 0.00014
Cl14 0.00124 -0.00078 -0.00043
Cl15 0.00251 -0.00051 0.00212
Cl16 -0.00166 -0.00014 -0.00124
Cl17 0.00049 -0.00202 0.00097
Cl18 0.00033 -0.00140 -0.00013
Cl19 0.00047 0.00056 -0.00003
Cl20 0.00258 0.00177 -0.00093
Cl21 -0.00048 -0.00034 0.00160
Cl22 -0.00017 0.00043 0.00099
Cl23 0.00024 0.00060 0.00143
Cl24 -0.00011 -0.00104 0.00058
K1 -0.00052 0.00026 -0.00118
Zn1 0.00321 0.00164 0.00512
Zn2 -0.00171 0.00068 0.00015
Zn3 -0.00044 0.00017 -0.00239
Zn4 -0.00162 0.00074 -0.00223
Zn5 0.00192 -0.00157 0.00140
Zn6 -0.00083 -0.00078 -0.00128
Cs1 -0.00014 0.00008 -0.00084
Cs2 -0.00068 0.00200 0.00025
Cs3 -0.00004 0.00032 0.00066
Cs4 0.00108 0.00081 -0.00005
Cs5 0.00020 -0.00011 -0.00049
Cs6 -0.00004 0.00048 -0.00188
Au1 -0.00154 -0.00112 -0.00008
Au2 -0.00067 0.00054 0.00059
Au3 0.04021 -0.10296 0.11091
Au4 -0.00084 -0.00067 0.00190
Tl1 0.00235 0.00097 0.00177

Au4 moved by 0.01500 -0.00002 0.00002; energy -145739.362237
Cl1 0.00106 -0.00040 0.00272
Cl2 -0.00026 0.00038 0.00073
Cl3 0.00064 -0.00030 -0.00063
Cl4 0.00061 -0.00096 -0.00011
Cl5 -0.00108 0.00029 -0.00182
Cl6 0.00218 -0.00042 0.00125
Cl7 -0.00025 -0.00135 0.00149
Cl8 -0.00098 0.00043 -0.00090
Cl9 -0.00035 0.00039 0.00036
Cl10 -0.00144 -0.00104 0.00086
Cl11 0.00001 0.00056 -0.00169
Cl12 -0.00010 0.00123 -0.00176
Cl13 0.00017 -0.00049 -0.00072
Cl14 0.00159 -0.00135 -0.00078
Cl15 0.00258 -0.00042 0.00176
Cl16 0.10178 -0.00580 -0.06964
Cl17 -0.00056 -0.00105 0.00047
Cl18 -0.00078 -0.00264 0.00057
Cl19 0.00132 0.00123 -0.00054
Cl20 0.07739 0.00229 -0.06388
Cl21 -0.00181 0.00073 0.00250
Cl22 -0.00038 0.00048 0.00113
Cl23 0.00003 0.00063 0.00121
Cl24 -0.00024 -0.00118 0.00039
K1 -0.00004 0.00037 -0.00057
Zn1 0.00185 0.00012 0.00077
Zn2 -0.00285 0.00036 0.00102
Zn3 -0.00020 0.00025 -0.00229
Zn4 0.00035 -0.00610 -0.00281
Zn5 0.00211 -0.00077 0.00018
Zn6 0.00035 -0.00049 -0.00069
Cs1 -0.00035 0.00001 -0.00091
Cs2 -0.00006 0.00177 -0.00095
Cs3 -0.00039 0.00065 -0.00076
Cs4 0.00166 0.00213 0.00143
Cs5 -0.00033 0.00013 -0.00045
Cs6 0.00136 0.00123 -0.00001
Au1 -0.00078 -0.00043 -0.00094
Au2 0.00249 -0.00166 0.00281
Au3 0.00005 0.00036 -0.00011
Au4 -0.18503 0.01332 0.13063
Tl1 -0.00133 -0.00250 0.00065

Au4 moved by -0.01500 0.00002 -0.00002; energy -145739.362269
Cl1 0.00101 -0.00040 0.00172
Cl2 0.00077 0.00078 0.00179
Cl3 0.00100 -0.00020 -0.00141
Cl4 0.00056 -0.00083 -0.00071
Cl5 -0.00148 0.00008 -0.00166
Cl6 -0.00196 -0.00081 0.00053
Cl7 0.00131 -0.00156 -0.00007
Cl8 -0.00038 0.00054 -0.00076
Cl9 -0.00019 0.00019 -0.00068
Cl10 -0.00109 -0.00103 0.00018
Cl11 0.00054 0.00029 -0.00123
Cl12 0.00034 0.00189 -0.00266
Cl13 -0.00139 -0.00065 0.00038
Cl14 0.00094 -0.00030 -0.00087
Cl15 0.00098 -0.00045 0.00260
Cl16 -0.10033 0.00546 0.06276
Cl17 0.00085 -0.00241 0.00067
Cl18 0.00128 -0.00016 -0.00048
Cl19 -0.00039 -0.00002 0.00011
Cl20 -0.07570 0.00151 0.06628
Cl21 0.00098 -0.00122 -0.00018
Cl22 -0.00053 0.00031 0.00019
Cl23 0.00034 0.00040 0.00106
Cl24 -0.00006 -0.00083 -0.00008
K1 -0.00026 0.00024 0.00098
Zn1 -0.00152 -0.00101 0.00059
Zn2 -0.00095 0.00090 0.00009
Zn3 -0.00022 0.00001 -0.00131
Zn4 -0.00330 0.00697 -0.00057
Zn5 0.00189 -0.00077 0.00182
Zn6 -0.00210 -0.00108 -0.00070
Cs1 -0.00006 0.00022 0.00006
Cs2 0.00001 0.00210 -0.00115
Cs3 0.00152 -0.00027 0.00144
Cs4 -0.00053 -0.00156 -0.00061
Cs5 0.00066 -0.00026 0.00018
Cs6 -0.00098 0.00041 -0.00104
Au1 -0.00104 -0.00028 -0.00046
Au2 -0.00370 0.00298 -0.00181
Au3 -0.00036 0.00098 -0.00021
Au4 0.18169 -0.01462 -0.12581
Tl1 0.00184 0.00449 0.00101

Au4 moved by 0.00009 0.01500 0.00002; energy -145739.363341
Cl1 0.00102 -0.00040 0.00223
Cl2 0.00014 0.00061 0.00114
Cl3 0.00074 -0.00027 -0.00094
Cl4 0.00056 -0.00090 -0.00035
Cl5 -0.00139 0.00032 -0.00189
Cl6 -0.00062 -0.00045 0.00053
Cl7 0.00059 -0.00168 0.00073
Cl8 -0.00049 0.00058 -0.00051
Cl9 -0.00028 0.00025 -0.00024
Cl10 -0.00120 -0.00100 0.00055
Cl11 0.00031 0.00046 -0.00150
Cl12 0.00025 0.00179 -0.00244
Cl13 -0.00064 -0.00081 -0.00021
Cl14 0.00107 -0.00088 -0.00043
Cl15 0.00262 -0.00061 0.00224
Cl16 -0.00729 0.01306 0.00434
Cl17 0.00033 -0.00187 0.00023
Cl18 0.00199 0.00289 -0.00239
Cl19 0.00066 0.00069 0.00010
Cl20 0.00012 0.01706 0.00256
Cl21 -0.00123 0.00048 0.00285
Cl22 -0.00047 0.00044 0.00071
Cl23 0.00013 0.00055 0.00112
Cl24 -0.00012 -0.00095 0.00015
K1 -0.00017 0.00039 0.00022
Zn1 -0.00068 -0.00059 0.00080
Zn2 -0.00198 0.00161 -0.00043
Zn3 -0.00016 0.00006 -0.00183
Zn4 -0.00403 -0.00069 0.00058
Zn5 0.00196 -0.00084 0.00107
Zn6 -0.00045 -0.00067 -0.00059
Cs1 -0.00028 0.00010 -0.00046
Cs2 -0.00008 0.00234 -0.00117
Cs3 0.00087 -0.00007 0.00013
Cs4 0.00181 0.00117 0.00048
Cs5 0.00019 -0.00012 -0.00021
Cs6 0.00014 0.00053 -0.00074
Au1 -0.00078 -0.00038 -0.00060
Au2 -0.00438 0.00236 -0.00055
Au3 -0.00031 0.00086 -0.00014
Au4 0.01232 -0.03754 -0.00728
Tl1 -0.00079 0.00217 0.00215

Au4 moved by -0.00009 -0.01500 -0.00002; energy -145739.363362
Cl1 0.00104 -0.00041 0.00220
Cl2 0.00037 0.00055 0.00137
Cl3 0.00091 -0.00022 -0.00109
Cl4 0.00061 -0.00089 -0.00047
Cl5 -0.00118 0.00005 -0.00161
Cl6 0.00090 -0.00075 0.00127
Cl7 0.00048 -0.00123 0.00069
Cl8 -0.00086 0.00039 -0.00114
Cl9 -0.00027 0.00032 -0.00007
Cl10 -0.00133 -0.00107 0.00050
Cl11 0.00023 0.00039 -0.00141
Cl12 -0.00001 0.00133 -0.00198
Cl13 -0.00058 -0.00033 -0.00014
Cl14 0.00146 -0.00078 -0.00124
Cl15 0.00092 -0.00026 0.00212
Cl16 0.00313 -0.01262 -0.00579
Cl17 -0.00004 -0.00159 0.00092
Cl18 -0.00146 -0.00560 0.00243
Cl19 0.00027 0.00057 -0.00051
Cl20 0.00503 -0.01377 -0.00458
Cl21 0.00041 -0.00095 -0.00056
Cl22 -0.00044 0.00035 0.00062
Cl23 0.00024 0.00049 0.00114
Cl24 -0.00017 -0.00106 0.00015
K1 -0.00012 0.00022 0.00019
Zn1 0.00102 -0.00031 0.00055
Zn2 -0.00181 -0.00034 0.00156
Zn3 -0.00026 0.00021 -0.00176
Zn4 0.00110 0.00155 -0.00397
Zn5 0.00204 -0.00070 0.00092
Zn6 -0.00131 -0.00090 -0.00080
Cs1 -0.00012 0.00013 -0.00038
Cs2 0.00002 0.00153 -0.00094
Cs3 0.00026 0.00044 0.00057
Cs4 -0.00068 -0.00063 0.00035
Cs5 0.00014 0.00000 -0.00008
Cs6 0.00025 0.00113 -0.00030
Au1 -0.00103 -0.00035 -0.00079
Au2 0.00322 -0.00126 0.00168
Au3 0.00000 0.00047 -0.00018
Au4 -0.01365 0.03606 0.01103
Tl1 0.00129 -0.00017 -0.00049

Au4 moved by 0.00335 0.00216 0.01446; energy -145739.363020
Cl1 0.00091 -0.00039 0.00177
Cl2 0.00056 0.00034 0.00107
Cl3 0.00095 -0.00024 -0.00151
Cl4 0.00066 -0.00084 -0.00076
Cl5 -0.00133 0.00036 -0.00176
Cl6 0.00207 -0.00023 0.00138
Cl7 0.00027 -0.00153 0.00082
Cl8 -0.00080 0.00045 -0.00130
Cl9 -0.00020 0.00026 -0.00044
Cl10 -0.00125 -0.00102 0.00026
Cl11 0.00031 0.00036 -0.00126
Cl12 0.00009 0.00170 -0.00246
Cl13 -0.00071 -0.00041 0.00034
Cl14 0.00117 -0.00039 -0.00083
Cl15 0.00209 -0.00045 0.00292
Cl16 -0.05075 0.00692 0.04957
Cl17 0.00040 -0.00223 0.00138
Cl18 -0.00071 -0.00447 0.00137
Cl19 0.00010 0.00009 0.00034
Cl20 -0.03535 0.00376 0.04891
Cl21 -0.00028 -0.00049 0.00053
Cl22 -0.00052 0.00035 0.00028
Cl23 0.00021 0.00035 0.00096
Cl24 -0.00008 -0.00080 -0.00011
K1 -0.00012 0.00023 0.00069
Zn1 0.00024 -0.00038 0.00117
Zn2 -0.00201 0.00112 -0.00052
Zn3 -0.00027 0.00000 -0.00127
Zn4 -0.00268 0.00638 -0.00072
Zn5 0.00199 -0.00076 0.00153
Zn6 -0.00144 -0.00051 -0.00006
Cs1 -0.00009 0.00015 0.00007
Cs2 0.00003 0.00176 -0.00078
Cs3 0.00041 0.00012 0.00114
Cs4 0.00073 0.00022 -0.00047
Cs5 0.00043 -0.00018 0.00024
Cs6 -0.00048 0.00009 -0.00126
Au1 -0.00063 -0.00036 -0.00020
Au2 0.00194 -0.00026 0.00156
Au3 -0.00017 0.00076 -0.00015
Au4 0.08416 -0.01237 -0.10340
Tl1 0.00015 0.00257 0.00093

Au4 moved by -0.00335 -0.00216 -0.01446; energy -145739.362978
Cl1 0.00116 -0.00041 0.00266
Cl2 -0.00005 0.00081 0.00143
Cl3 0.00070 -0.00025 -0.00053
Cl4 0.00051 -0.00095 -0.00006
Cl5 -0.00126 0.00000 -0.00177
Cl6 -0.00177 -0.00099 0.00045
Cl7 0.00080 -0.00137 0.00060
Cl8 -0.00055 0.00052 -0.00034
Cl9 -0.00034 0.00031 0.00013
Cl10 -0.00128 -0.00105 0.00078
Cl11 0.00023 0.00048 -0.00166
Cl12 0.00015 0.00142 -0.00196
Cl13 -0.00051 -0.00071 -0.00070
Cl14 0.00136 -0.00126 -0.00082
Cl15 0.00146 -0.00042 0.00144
Cl16 0.04873 -0.00663 -0.05155
Cl17 -0.00012 -0.00123 -0.00024
Cl18 0.00119 0.00169 -0.00126
Cl19 0.00082 0.00116 -0.00076
Cl20 0.03816 -0.00018 -0.04951
Cl21 -0.00057 0.00002 0.00180
Cl22 -0.00039 0.00044 0.00105
Cl23 0.00015 0.00069 0.00130
Cl24 -0.00022 -0.00121 0.00041
K1 -0.00017 0.00038 -0.00028
Zn1 0.00009 -0.00050 0.00016
Zn2 -0.00180 0.00015 0.00163
Zn3 -0.00015 0.00027 -0.00233
Zn4 -0.00025 -0.00554 -0.00266
Zn5 0.00201 -0.00078 0.00046
Zn6 -0.00031 -0.00105 -0.00132
Cs1 -0.00031 0.00007 -0.00093
Cs2 -0.00009 0.00211 -0.00133
Cs3 0.00072 0.00025 -0.00046
Cs4 0.00036 0.00031 0.00130
Cs5 -0.00010 0.00006 -0.00052
Cs6 0.00087 0.00155 0.00022
Au1 -0.00119 -0.00036 -0.00120
Au2 -0.00305 0.00139 -0.00040
Au3 -0.00014 0.00057 -0.00017
Au4 -0.08522 0.01082 0.10615
Tl1 0.00033 -0.00058 0.00076

Tl1 moved by 0.01500 -0.00002 0.00002; energy -145739.363444
Cl1 0.00044 -0.00053 0.00168
Cl2 0.00018 0.00058 0.00110
Cl3 0.00094 -0.00029 -0.00089
Cl4 0.00086 -0.00087 -0.00037
Cl5 -0.00132 -0.00067 -0.00374
Cl6 -0.00095 -0.00090 0.00042
Cl7 -0.00013 -0.00197 0.00044
Cl8 -0.00163 0.00047 -0.00077
Cl9 0.00011 0.00076 0.00067
Cl10 -0.00186 -0.00072 0.00115
Cl11 0.00344 -0.00239 0.00038
Cl12 -0.00006 0.00185 -0.00198
Cl13 0.00360 -0.00015 0.00133
Cl14 0.00153 -0.00052 0.00098
Cl15 0.01392 0.00077 -0.00087
Cl16 -0.00013 0.00219 -0.00130
Cl17 -0.00074 -0.00205 0.00053
Cl18 0.00004 -0.00249 -0.00008
Cl19 0.00073 -0.00014 0.00042
Cl20 0.00264 0.00207 -0.00106
Cl21 -0.00073 -0.00028 0.00146
Cl22 -0.00019 0.00055 0.00112
Cl23 0.00020 0.00058 0.00123
Cl24 -0.00013 -0.00103 0.00039
K1 -0.00008 0.00031 -0.00074
Zn1 0.00243 0.00071 0.00140
Zn2 -0.00682 0.00211 -0.00663
Zn3 -0.00053 0.00016 -0.00221
Zn4 -0.00079 0.00058 -0.00212
Zn5 0.00226 -0.00157 -0.00047
Zn6 -0.00065 -0.00072 -0.00080
Cs1 -0.00015 0.00010 -0.00088
Cs2 0.00349 0.00357 0.00131
Cs3 -0.00051 -0.00010 0.00073
Cs4 -0.00009 -0.00077 0.00142
Cs5 -0.00015 -0.00002 -0.00022
Cs6 0.00257 0.00069 0.00032
Au1 -0.00009 -0.00001 0.00153
Au2 0.00064 0.00054 0.00050
Au3 0.00472 0.00420 -0.00409
Au4 -0.00235 -0.00168 0.00232
Tl1 -0.02464 -0.00291 0.00635

Tl1 moved by -0.01500 0.00002 -0.00002; energy -145739.363436
Cl1 0.00162 -0.00027 0.00276
Cl2 0.00034 0.00058 0.00141
Cl3 0.00071 -0.00020 -0.00115
Cl4 0.00031 -0.00093 -0.00045
Cl5 -0.00140 0.00113 0.00020
Cl6 0.00121 -0.00032 0.00138
Cl7 0.00120 -0.00094 0.00098
Cl8 0.00027 0.00049 -0.00089
Cl9 -0.00061 -0.00021 -0.00100
Cl10 -0.00066 -0.00134 -0.00010
Cl11 -0.00260 0.00310 -0.00324
Cl12 0.00031 0.00125 -0.00244
Cl13 -0.00484 -0.00100 -0.00164
Cl14 0.00099 -0.00113 -0.00265
Cl15 -0.01106 -0.00176 0.00563
Cl16 -0.00378 -0.00180 -0.00044
Cl17 0.00104 -0.00141 0.00062
Cl18 0.00045 -0.00026 0.00015
Cl19 0.00017 0.00136 -0.00085
Cl20 0.00233 0.00139 -0.00087
Cl21 -0.00008 -0.00022 0.00082
Cl22 -0.00071 0.00023 0.00020
Cl23 0.00018 0.00045 0.00104
Cl24 -0.00016 -0.00098 -0.00009
K1 -0.00023 0.00029 0.00115
Zn1 -0.00207 -0.00156 -0.00004
Zn2 0.00311 -0.00085 0.00777
Zn3 0.00011 0.00011 -0.00138
Zn4 -0.00211 0.00036 -0.00128
Zn5 0.00169 0.00005 0.00247
Zn6 -0.00113 -0.00084 -0.00059
Cs1 -0.00025 0.00013 0.00004
Cs2 -0.00356 0.00025 -0.00345
Cs3 0.00163 0.00048 -0.00003
Cs4 0.00115 0.00129 -0.00059
Cs5 0.00048 -0.00011 -0.00008
Cs6 -0.00220 0.00095 -0.00134
Au1 -0.00174 -0.00072 -0.00293
Au2 -0.00154 0.00041 0.00076
Au3 -0.00473 -0.00270 0.00355
Au4 0.00081 0.00037 0.00148
Tl1 0.02535 0.00490 -0.00490

Tl1 moved by 0.00009 0.01500 0.00002; energy -145739.363456
Cl1 0.00117 -0.00039 0.00271
Cl2 0.00014 0.00020 0.00093
Cl3 0.00077 -0.00019 -0.00102
Cl4 0.00049 -0.00116 -0.00064
Cl5 -0.00231 0.00191 -0.00131
Cl6 0.00002 -0.00109 0.00126
Cl7 0.00021 -0.00102 0.00034
Cl8 -0.00056 0.00000 -0.00077
Cl9 0.00103 0.00026 0.00076
Cl10 -0.00072 -0.00096 0.00025
Cl11 0.00076 0.00105 -0.00176
Cl12 0.00091 -0.00001 -0.00194
Cl13 -0.00054 0.00075 -0.00020
Cl14 0.00116 -0.00064 -0.00038
Cl15 0.00280 0.00005 0.00258
Cl16 0.00292 0.01865 0.00192
Cl17 0.00032 -0.00218 0.00071
Cl18 -0.00185 -0.00428 0.00075
Cl19 0.00022 -0.00026 0.00003
Cl20 0.00340 0.00079 -0.00127
Cl21 -0.00029 -0.00051 0.00085
Cl22 -0.00049 -0.00017 0.00035
Cl23 0.00022 0.00019 0.00101
Cl24 -0.00018 -0.00094 -0.00011
K1 -0.00053 -0.00036 0.00044
Zn1 0.00004 0.00115 0.00018
Zn2 -0.00155 0.00103 -0.00185
Zn3 -0.00015 0.00043 -0.00137
Zn4 -0.00161 0.00212 -0.00156
Zn5 0.00019 0.00118 0.00178
Zn6 -0.00100 -0.00026 -0.00043
Cs1 -0.00020 0.00043 -0.00042
Cs2 0.00199 0.00206 0.00013
Cs3 0.00023 0.00186 -0.00098
Cs4 0.00003 0.00349 -0.00053
Cs5 0.00031 -0.00051 0.00007
Cs6 0.00048 0.00002 -0.00052
Au1 -0.00111 -0.00007 -0.00179
Au2 0.00076 0.00162 0.00008
Au3 0.00077 -0.00086 -0.00015
Au4 -0.00434 0.00056 0.00421
Tl1 -0.00393 -0.02392 -0.00235

Tl1 moved by -0.00009 -0.01500 -0.00002; energy -145739.363433
Cl1 0.00089 -0.00041 0.00172
Cl2 0.00037 0.00096 0.00157
Cl3 0.00088 -0.00029 -0.00102
Cl4 0.00068 -0.00063 -0.00019
Cl5 -0.00032 -0.00151 -0.00222
Cl6 0.00025 -0.00013 0.00055
Cl7 0.00084 -0.00186 0.00109
Cl8 -0.00080 0.00097 -0.00088
Cl9 -0.00155 0.00030 -0.00113
Cl10 -0.00181 -0.00111 0.00079
Cl11 -0.00021 -0.00019 -0.00118
Cl12 -0.00068 0.00311 -0.00246
Cl13 -0.00067 -0.00187 -0.00014
Cl14 0.00137 -0.00100 -0.00125
Cl15 0.00078 -0.00091 0.00180
Cl16 -0.00656 -0.01716 -0.00343
Cl17 -0.00003 -0.00131 0.00045
Cl18 0.00238 0.00149 -0.00068
Cl19 0.00068 0.00144 -0.00046
Cl20 0.00160 0.00265 -0.00067
Cl21 -0.00052 0.00000 0.00143
Cl22 -0.00041 0.00095 0.00098
Cl23 0.00015 0.00084 0.00126
Cl24 -0.00012 -0.00106 0.00042
K1 0.00022 0.00095 -0.00002
Zn1 0.00033 -0.00203 0.00115
Zn2 -0.00224 0.00029 0.00288
Zn3 -0.00027 -0.00016 -0.00222
Zn4 -0.00129 -0.00115 -0.00183
Zn5 0.00378 -0.00268 0.00020
Zn6 -0.00078 -0.00129 -0.00095
Cs1 -0.00020 -0.00020 -0.00042
Cs2 -0.00204 0.00183 -0.00222
Cs3 0.00088 -0.00147 0.00164
Cs4 0.00107 -0.00295 0.00139
Cs5 0.00002 0.00037 -0.00036
Cs6 -0.00010 0.00159 -0.00053
Au1 -0.00070 -0.00064 0.00040
Au2 -0.00168 -0.00067 0.00118
Au3 -0.00109 0.00214 -0.00015
Au4 0.00268 -0.00181 -0.00033
Tl1 0.00422 0.02464 0.00383

Tl1 moved by 0.00335 0.00216 0.01446; energy -145739.363461
Cl1 0.00099 -0.00039 0.00100
Cl2 0.00001 0.00014 0.00027
Cl3 0.00090 0.00017 -0.00262
Cl4 0.00041 -0.00123 -0.00177
Cl5 -0.00178 0.00057 -0.00157
Cl6 0.00043 -0.00059 0.00210
Cl7 0.00083 -0.00126 0.00153
Cl8 -0.00056 0.00062 -0.00058
Cl9 0.00285 0.00015 0.00585
Cl10 0.00008 -0.00127 -0.00031
Cl11 0.00144 -0.00034 0.00067
Cl12 0.00092 0.00014 -0.00101
Cl13 0.00304 0.00021 0.00588
Cl14 0.00246 -0.00104 -0.00260
Cl15 -0.00062 -0.00073 0.00569
Cl16 -0.00053 0.00604 0.00149
Cl17 0.00024 -0.00130 0.00069
Cl18 -0.00030 -0.00261 0.00152
Cl19 0.00147 0.00199 -0.00084
Cl20 0.00283 0.00114 -0.00086
Cl21 -0.00011 -0.00014 0.00000
Cl22 -0.00067 -0.00064 -0.00080
Cl23 -0.00028 0.00060 -0.00013
Cl24 -0.00029 -0.00093 -0.00140
K1 -0.00069 -0.00040 0.00194
Zn1 -0.00053 -0.00053 -0.00109
Zn2 -0.00879 -0.00227 0.00439
Zn3 0.00021 0.00053 0.00103
Zn4 -0.00271 0.00051 -0.00101
Zn5 -0.00238 0.00399 0.00201
Zn6 -0.00093 -0.00112 0.00124
Cs1 -0.00025 -0.00007 0.00107
Cs2 0.00273 0.00365 -0.00140
Cs3 0.00050 -0.00047 -0.00010
Cs4 0.00136 -0.00086 -0.00057
Cs5 0.00022 0.00076 0.00208
Cs6 0.00138 0.00124 -0.00030
Au1 -0.00069 -0.00027 0.00064
Au2 -0.00022 0.00065 0.00017
Au3 -0.00073 0.00112 -0.00149
Au4 -0.00181 0.00056 0.00226
Tl1 -0.00046 -0.00632 -0.02305

Tl1 moved by -0.00335 -0.00216 -0.01446; energy -145739.363431
Cl1 0.00107 -0.00042 0.00342
Cl2 0.00051 0.00101 0.00226
Cl3 0.00075 -0.00067 0.00058
Cl4 0.00076 -0.00055 0.00095
Cl5 -0.00084 -0.00018 -0.00198
Cl6 -0.00017 -0.00063 -0.00030
Cl7 0.00023 -0.00164 -0.00011
Cl8 -0.00080 0.00035 -0.00108
Cl9 -0.00340 0.00030 -0.00660
Cl10 -0.00264 -0.00080 0.00136
Cl11 -0.00088 0.00120 -0.00361
Cl12 -0.00069 0.00300 -0.00343
Cl13 -0.00411 -0.00139 -0.00562
Cl14 0.00008 -0.00060 0.00096
Cl15 0.00413 -0.00018 -0.00128
Cl16 -0.00336 -0.00552 -0.00325
Cl17 0.00006 -0.00217 0.00048
Cl18 0.00081 -0.00015 -0.00146
Cl19 -0.00055 -0.00077 0.00042
Cl20 0.00214 0.00231 -0.00107
Cl21 -0.00071 -0.00036 0.00230
Cl22 -0.00024 0.00144 0.00213
Cl23 0.00065 0.00045 0.00239
Cl24 -0.00001 -0.00107 0.00171
K1 0.00041 0.00102 -0.00153
Zn1 0.00090 -0.00036 0.00245
Zn2 0.00485 0.00351 -0.00332
Zn3 -0.00064 -0.00027 -0.00462
Zn4 -0.00020 0.00043 -0.00241
Zn5 0.00645 -0.00560 -0.00001
Zn6 -0.00083 -0.00045 -0.00263
Cs1 -0.00015 0.00029 -0.00191
Cs2 -0.00282 0.00020 -0.00067
Cs3 0.00061 0.00085 0.00081
Cs4 -0.00029 0.00138 0.00138
Cs5 0.00010 -0.00088 -0.00236
Cs6 -0.00097 0.00039 -0.00076
Au1 -0.00112 -0.00045 -0.00201
Au2 -0.00069 0.00031 0.00109
Au3 0.00039 0.00019 0.00121
Au4 0.00024 -0.00186 0.00154
Tl1 0.00096 0.00836 0.02458
```

The force constants are Φ(iα, jβ) = −ΔF(jβ)/Δu(iα), with the forces at rest taken off. In the first cell the force on Cl1 changes by -0.06078 eV/Å along its shift, so its spring that way is 0.06078/0.015 = 4.052 eV/Å² from this one sense. The two senses are averaged, and symmetry supplies the other atoms.

An exact Φ is symmetric, and each row sums to zero over the atoms, since moving the whole crystal costs nothing. The raw one is asymmetric by 0.00029 eV/Å² in root mean square and 0.0082 at most, and its sums miss zero by up to 0.00017. Both faults were taken out. That repair, weighted by the masses and applied to a mode's eigenvector, measures the mode's noise, which is taken as no less than the root-mean-square asymmetry divided by the mode's mean mass, weighted by the squared displacements. For the lowest mode its size is 1.14e-05 eV/Å²/amu, which is worth 521.47 × √1.14e-05 = 1.8 cm⁻¹. A mode whose frequency is under its own noise can't be told from zero.

Each site's own block of Φ gives the springs that hold it when all other atoms stand still, and the frequencies at which it would rattle alone:

| Site | Atoms | Principal springs (eV/Å²) | Lone frequencies (cm⁻¹) |
| --- | --- | --- | --- |
| Cl1 | 1 | 1.97 2.18 11.77 | 123 129 301 |
| Cl2 | 1 | 1.01 2.15 8.87 | 88 129 261 |
| Cl3 | 1 | 1.33 1.55 8.96 | 101 109 262 |
| Cl4 | 1 | 0.91 2.16 9.58 | 83 129 271 |
| Cl5 | 1 | 1.06 2.55 12.18 | 90 140 306 |
| Cl6 | 1 | 1.29 7.32 8.78 | 99 237 259 |
| Cl7 | 1 | 1.85 5.99 10.68 | 119 214 286 |
| Cl8 | 1 | 1.74 2.00 10.83 | 116 124 288 |
| Cl9 | 1 | 1.37 1.65 8.85 | 103 112 261 |
| Cl10 | 1 | 1.26 2.15 9.67 | 98 128 272 |
| Cl11 | 1 | 1.41 1.77 12.87 | 104 117 314 |
| Cl12 | 1 | 1.66 5.58 7.93 | 113 207 247 |
| Cl13 | 1 | 1.15 1.51 7.50 | 94 108 240 |
| Cl14 | 1 | 1.34 1.90 9.00 | 101 121 263 |
| Cl15 | 1 | 1.02 2.92 9.34 | 88 150 268 |
| Cl16 | 1 | 0.98 2.39 11.76 | 87 135 300 |
| Cl17 | 1 | 0.91 1.75 11.09 | 84 116 292 |
| Cl18 | 1 | 1.62 2.49 11.29 | 112 138 294 |
| Cl19 | 1 | 1.94 4.25 7.33 | 122 180 237 |
| Cl20 | 1 | 1.14 6.40 11.12 | 94 222 292 |
| Cl21 | 1 | 1.46 5.46 7.18 | 106 205 235 |
| Cl22 | 1 | 2.09 5.43 6.93 | 127 204 231 |
| Cl23 | 1 | 0.94 5.19 8.28 | 85 200 252 |
| Cl24 | 1 | 1.46 2.10 9.52 | 106 127 270 |
| K1 | 1 | 1.20 2.11 2.44 | 92 121 130 |
| Zn1 | 1 | 5.10 7.17 10.49 | 146 173 209 |
| Zn2 | 1 | 4.46 8.37 10.65 | 136 187 211 |
| Zn3 | 1 | 6.10 7.62 10.50 | 159 178 209 |
| Zn4 | 1 | 4.19 6.08 12.39 | 132 159 227 |
| Zn5 | 1 | 4.47 8.26 10.97 | 136 185 214 |
| Zn6 | 1 | 5.97 7.77 10.34 | 158 180 207 |
| Cs1 | 1 | 1.06 2.21 2.97 | 47 67 78 |
| Cs2 | 1 | 1.20 2.25 2.88 | 50 68 77 |
| Cs3 | 1 | 1.39 1.84 2.72 | 53 61 75 |
| Cs4 | 1 | 1.42 1.75 2.62 | 54 60 73 |
| Cs5 | 1 | 0.81 1.61 2.04 | 41 57 65 |
| Cs6 | 1 | 0.78 1.57 2.22 | 40 57 67 |
| Au1 | 1 | 1.91 2.73 21.11 | 51 61 171 |
| Au2 | 1 | 1.91 2.69 17.83 | 51 61 157 |
| Au3 | 1 | 1.73 2.10 20.55 | 49 54 168 |
| Au4 | 1 | 1.97 2.41 19.45 | 52 58 164 |
| Tl1 | 1 | 1.10 1.83 2.07 | 38 49 52 |

### The modes

Dividing Φ by the square roots of the two masses gives the dynamical matrix, whose eigenvalues are the squared frequencies. Three are the crystal's rigid translations, which leaves 123 optical modes. The matrix was first split by the point group's representations, so that each mode has a label however close two frequencies lie. By symmetry the optical modes are 123A, allowed in both Raman and infrared spectra.

For the highest mode the eigenvalue is 0.4532 eV/Å²/amu, and 521.47 × √0.4532 = 351.0 cm⁻¹. These are transverse frequencies, without the field of a long polar wave. The number of atoms that take part is the inverse of the sum of the squares of their shares of the kinetic energy.

| Mode | cm⁻¹ | THz | Symmetry | Allowed in | Atoms taking part | Kinetic energy and motion |
| --- | --- | --- | --- | --- | --- | --- |
| 1 | 16.1 | 0.48 | A | Raman and infrared | 8.9 | Au 43%, Cs 21%, Cl 20% |
| 2 | 20.7 | 0.62 | A | Raman and infrared | 10.0 | Cs 40%, Cl 23%, Au 22% |
| 3 | 22.8 | 0.68 | A | Raman and infrared | 16.5 | Au 34%, Cl 29%, Cs 26% |
| 4 | 24.2 | 0.72 | A | Raman and infrared | 14.2 | Cs 39%, Cl 21%, Au 20% |
| 5 | 24.8 | 0.74 | A | Raman and infrared | 6.3 | Au 58%, Cl 24%, Cs 16% |
| 6 | 26.0 | 0.78 | A | Raman and infrared | 7.5 | Tl 30%, Cs 29%, Cl 18% |
| 7 | 26.8 | 0.80 | A | Raman and infrared | 16.4 | Cs 31%, Au 25%, Cl 23% |
| 8 | 27.2 | 0.82 | A | Raman and infrared | 10.0 | Cs 45%, Au 25%, Cl 19% |
| 9 | 28.0 | 0.84 | A | Raman and infrared | 12.6 | Cs 39%, Cl 24%, Au 18% |
| 10 | 31.0 | 0.93 | A | Raman and infrared | 8.7 | Cs 35%, Au 33%, Cl 21% |
| 11 | 32.9 | 0.99 | A | Raman and infrared | 11.2 | Au 35%, Cs 22%, Cl 19% |
| 12 | 34.1 | 1.02 | A | Raman and infrared | 11.4 | Cs 38%, Au 26%, Cl 20% |
| 13 | 35.0 | 1.05 | A | Raman and infrared | 10.7 | Au 25%, Cl 25%, Tl 22% |
| 14 | 35.8 | 1.07 | A | Raman and infrared | 11.6 | Cs 32%, Au 30%, Cl 24% |
| 15 | 36.1 | 1.08 | A | Raman and infrared | 16.1 | Cs 39%, Cl 24%, Au 23% |
| 16 | 39.1 | 1.17 | A | Raman and infrared | 13.3 | Au 29%, Cs 24%, Tl 17% |
| 17 | 40.0 | 1.20 | A | Raman and infrared | 13.8 | Cs 38%, Au 27%, Cl 20% |
| 18 | 41.1 | 1.23 | A | Raman and infrared | 11.3 | Cs 48%, Cl 19%, Au 16% |
| 19 | 42.9 | 1.29 | A | Raman and infrared | 13.9 | Cs 38%, Cl 24%, Au 24% |
| 20 | 44.0 | 1.32 | A | Raman and infrared | 15.0 | Cs 39%, Au 25%, Cl 21% |
| 21 | 44.7 | 1.34 | A | Raman and infrared | 13.2 | Cs 36%, Au 25%, Cl 20% |
| 22 | 45.3 | 1.36 | A | Raman and infrared | 15.4 | Cs 42%, Cl 22%, Au 21% |
| 23 | 46.0 | 1.38 | A | Raman and infrared | 16.5 | Cs 41%, Cl 24% |
| 24 | 48.1 | 1.44 | A | Raman and infrared | 7.3 | Cs 42%, Au 31% |
| 25 | 48.9 | 1.47 | A | Raman and infrared | 15.9 | Cs 40%, Cl 27%, Zn 18% |
| 26 | 49.7 | 1.49 | A | Raman and infrared | 20.6 | Cs 31%, Cl 28%, Au 21% |
| 27 | 51.4 | 1.54 | A | Raman and infrared | 10.9 | Cs 35%, Au 25%, Cl 23% |
| 28 | 53.2 | 1.60 | A | Raman and infrared | 13.2 | Cs 40%, Au 27%, Cl 15% |
| 29 | 54.3 | 1.63 | A | Raman and infrared | 15.1 | Cl 32%, Cs 31%, Au 27% |
| 30 | 54.7 | 1.64 | A | Raman and infrared | 20.0 | Cs 32%, Au 22%, Cl 22% |
| 31 | 57.3 | 1.72 | A | Raman and infrared | 16.5 | Cs 29%, Cl 27%, Zn 15% |
| 32 | 57.9 | 1.73 | A | Raman and infrared | 18.1 | Cl 44%, Cs 26%, Zn 24% |
| 33 | 58.9 | 1.77 | A | Raman and infrared | 23.7 | Cl 37%, Cs 29%, Zn 22% |
| 34 | 60.2 | 1.81 | A | Raman and infrared | 15.1 | Au 29%, Cl 26%, Zn 21% |
| 35 | 61.4 | 1.84 | A | Raman and infrared | 16.4 | Cs 38%, Cl 32%, Au 18% |
| 36 | 62.5 | 1.87 | A | Raman and infrared | 15.9 | Cl 37%, Zn 28%, Cs 27% |
| 37 | 63.2 | 1.90 | A | Raman and infrared | 20.7 | Cl 45%, Zn 27%, Cs 19% |
| 38 | 64.4 | 1.93 | A | Raman and infrared | 21.6 | Cl 33%, Zn 28%, Cs 18% |
| 39 | 67.2 | 2.01 | A | Raman and infrared | 14.8 | Cl 45%, Cs 35% |
| 40 | 67.9 | 2.04 | A | Raman and infrared | 10.7 | Cs 29%, Cl 26%, Au 23% |
| 41 | 71.2 | 2.13 | A | Raman and infrared | 16.7 | Cl 52%, Zn 29%, Cs 16% |
| 42 | 71.7 | 2.15 | A | Raman and infrared | 20.5 | Cl 44%, Cs 24%, Zn 18% |
| 43 | 72.4 | 2.17 | A | Raman and infrared | 20.6 | Cl 42%, Cs 20%, Zn 19% |
| 44 | 75.1 | 2.25 | A | Raman and infrared | 15.1 | Cl 43%, Cs 27%, Zn 25% |
| 45 | 77.8 | 2.33 | A | Raman and infrared | 16.1 | Cl 51%, Cs 23%, Zn 17% |
| 46 | 79.1 | 2.37 | A | Raman and infrared | 14.6 | Cl 40%, Zn 32%, Cs 21% |
| 47 | 80.2 | 2.41 | A | Raman and infrared | 21.0 | Cl 59%, Zn 15% |
| 48 | 81.9 | 2.46 | A | Raman and infrared | 13.7 | Cl 60%, Zn 26% |
| 49 | 84.0 | 2.52 | A | Raman and infrared | 22.0 | Cl 47%, Zn 32% |
| 50 | 85.1 | 2.55 | A | Raman and infrared | 17.3 | Cl 61%, Zn 21% |
| 51 | 86.3 | 2.59 | A | Raman and infrared | 22.6 | Cl 67%, Zn 19% |
| 52 | 87.4 | 2.62 | A | Raman and infrared | 25.8 | Cl 51%, Zn 23%, Cs 19% |
| 53 | 89.8 | 2.69 | A | Raman and infrared | 16.0 | Cl 68% |
| 54 | 90.0 | 2.70 | A | Raman and infrared | 19.6 | Cl 58%, Zn 21%, Cs 17% |
| 55 | 91.1 | 2.73 | A | Raman and infrared | 22.1 | Cl 68% |
| 56 | 92.3 | 2.77 | A | Raman and infrared | 13.8 | Cl 69% |
| 57 | 94.7 | 2.84 | A | Raman and infrared | 14.1 | Cl 68% |
| 58 | 97.2 | 2.91 | A | Raman and infrared | 18.0 | Cl 58% |
| 59 | 98.0 | 2.94 | A | Raman and infrared | 17.1 | Cl 52%, Zn 31% |
| 60 | 101.6 | 3.04 | A | Raman and infrared | 13.6 | Cl 79% |
| 61 | 102.3 | 3.07 | A | Raman and infrared | 8.1 | Cl 73%, Zn 15% |
| 62 | 106.4 | 3.19 | A | Raman and infrared | 17.0 | Cl 88% |
| 63 | 107.4 | 3.22 | A | Raman and infrared | 11.7 | Cl 64%, Zn 19% |
| 64 | 108.7 | 3.26 | A | Raman and infrared | 15.3 | Cl 85% |
| 65 | 109.8 | 3.29 | A | Raman and infrared | 13.6 | Cl 77% |
| 66 | 111.0 | 3.33 | A | Raman and infrared | 19.0 | Cl 71%, Zn 22% |
| 67 | 112.3 | 3.37 | A | Raman and infrared | 15.6 | Cl 78% |
| 68 | 114.0 | 3.42 | A | Raman and infrared | 9.5 | Cl 83% |
| 69 | 115.0 | 3.45 | A | Raman and infrared | 9.6 | Cl 77% |
| 70 | 118.1 | 3.54 | A | Raman and infrared | 13.0 | Cl 85% |
| 71 | 119.8 | 3.59 | A | Raman and infrared | 17.1 | Cl 80% |
| 72 | 121.2 | 3.63 | A | Raman and infrared | 19.5 | Cl 78%, Zn 16% |
| 73 | 122.0 | 3.66 | A | Raman and infrared | 18.4 | Cl 74% |
| 74 | 125.7 | 3.77 | A | Raman and infrared | 10.4 | Cl 77% |
| 75 | 126.8 | 3.80 | A | Raman and infrared | 16.5 | Cl 76% |
| 76 | 128.8 | 3.86 | A | Raman and infrared | 17.0 | Cl 81% |
| 77 | 132.7 | 3.98 | A | Raman and infrared | 13.7 | Cl 73% |
| 78 | 133.6 | 4.00 | A | Raman and infrared | 6.2 | Cl 83% |
| 79 | 136.2 | 4.08 | A | Raman and infrared | 12.3 | Cl 82% |
| 80 | 136.8 | 4.10 | A | Raman and infrared | 19.1 | Cl 81% |
| 81 | 138.4 | 4.15 | A | Raman and infrared | 15.5 | Cl 82% |
| 82 | 140.6 | 4.21 | A | Raman and infrared | 17.7 | Cl 81% |
| 83 | 141.3 | 4.24 | A | Raman and infrared | 6.1 | Cl 85% |
| 84 | 143.2 | 4.29 | A | Raman and infrared | 7.7 | Cl 85% |
| 85 | 146.6 | 4.39 | A | Raman and infrared | 11.4 | Cl 84% |
| 86 | 149.4 | 4.48 | A | Raman and infrared | 6.9 | Cl 85% |
| 87 | 150.0 | 4.50 | A | Raman and infrared | 5.5 | Cl 88% |
| 88 | 151.7 | 4.55 | A | Raman and infrared | 3.2 | Cl 86% |
| 89 | 154.2 | 4.62 | A | Raman and infrared | 5.5 | Cl 74%, K 18% |
| 90 | 162.0 | 4.86 | A | Raman and infrared | 3.7 | Cl 57%, K 40% |
| 91 | 163.2 | 4.89 | A | Raman and infrared | 2.3 | Cl 92% |
| 92 | 203.1 | 6.09 | A | Raman and infrared | 1.9 | Cl 79%, Zn 21%; stretches Zn–Cl |
| 93 | 223.1 | 6.69 | A | Raman and infrared | 4.8 | Cl 75%, Zn 25%; stretches Zn–Cl |
| 94 | 227.5 | 6.82 | A | Raman and infrared | 3.3 | Cl 79%, Zn 21%; stretches Zn–Cl |
| 95 | 235.9 | 7.07 | A | Raman and infrared | 5.2 | Cl 79%, Zn 21%; stretches Zn–Cl |
| 96 | 239.6 | 7.18 | A | Raman and infrared | 3.1 | Cl 75%, Zn 25%; stretches Zn–Cl |
| 97 | 243.2 | 7.29 | A | Raman and infrared | 3.7 | Cl 79%, Zn 21%; stretches Zn–Cl |
| 98 | 244.7 | 7.34 | A | Raman and infrared | 8.0 | Cl 74%, Zn 25%; stretches Zn–Cl |
| 99 | 253.5 | 7.60 | A | Raman and infrared | 8.3 | Cl 76%, Zn 24%; stretches Zn–Cl |
| 100 | 256.5 | 7.69 | A | Raman and infrared | 3.7 | Cl 79%, Zn 21%; stretches Zn–Cl |
| 101 | 264.8 | 7.94 | A | Raman and infrared | 6.6 | Cl 84%; stretches Zn–Cl |
| 102 | 271.1 | 8.13 | A | Raman and infrared | 4.9 | Cl 81%, Zn 16%; stretches Zn–Cl |
| 103 | 274.5 | 8.23 | A | Raman and infrared | 2.5 | Cl 75%, Zn 24%; stretches Zn–Cl |
| 104 | 276.0 | 8.27 | A | Raman and infrared | 2.9 | Cl 78%, Zn 22%; stretches Zn–Cl |
| 105 | 277.5 | 8.32 | A | Raman and infrared | 4.4 | Cl 89%; stretches Zn–Cl |
| 106 | 278.3 | 8.34 | A | Raman and infrared | 4.1 | Cl 82%, Zn 17%; stretches Zn–Cl |
| 107 | 298.3 | 8.94 | A | Raman and infrared | 3.7 | Cl 87%; stretches Zn–Cl |
| 108 | 302.8 | 9.08 | A | Raman and infrared | 9.1 | Cl 83%, Zn 16%; stretches Zn–Cl |
| 109 | 304.0 | 9.11 | A | Raman and infrared | 2.4 | Cl 91%; stretches Au–Cl |
| 110 | 304.6 | 9.13 | A | Raman and infrared | 7.2 | Cl 80%, Zn 20%; stretches Zn–Cl |
| 111 | 307.5 | 9.22 | A | Raman and infrared | 2.3 | Cl 97%; stretches Au–Cl |
| 112 | 312.1 | 9.36 | A | Raman and infrared | 5.4 | Cl 78%, Zn 22%; stretches Zn–Cl |
| 113 | 314.2 | 9.42 | A | Raman and infrared | 5.6 | Cl 76%, Zn 23%; stretches Zn–Cl |
| 114 | 316.1 | 9.48 | A | Raman and infrared | 9.7 | Cl 73%, Zn 26%; stretches Zn–Cl |
| 115 | 318.7 | 9.55 | A | Raman and infrared | 6.5 | Cl 73%, Zn 25%; stretches Zn–Cl |
| 116 | 319.9 | 9.59 | A | Raman and infrared | 1.8 | Cl 81%, Au 18%; stretches Au–Cl |
| 117 | 322.5 | 9.67 | A | Raman and infrared | 4.4 | Cl 63%, Zn 36%; stretches Zn–Cl |
| 118 | 325.7 | 9.76 | A | Raman and infrared | 3.1 | Cl 64%, Zn 35%; stretches Zn–Cl |
| 119 | 329.2 | 9.87 | A | Raman and infrared | 2.7 | Cl 77%, Au 21%; stretches Au–Cl |
| 120 | 336.6 | 10.09 | A | Raman and infrared | 3.5 | Cl 75%, Au 21%; stretches Au–Cl |
| 121 | 339.1 | 10.17 | A | Raman and infrared | 4.0 | Cl 72%, Zn 24%; stretches Zn–Cl |
| 122 | 341.1 | 10.23 | A | Raman and infrared | 3.2 | Cl 76%; stretches Au–Cl |
| 123 | 351.0 | 10.52 | A | Raman and infrared | 2.4 | Cl 67%, Zn 32%; stretches Zn–Cl |

The eigenvectors of the lowest and highest modes follow, weighted by mass and of unit length, with one partner of any degenerate set:

| Atom | 16 cm⁻¹ (A) | 21 cm⁻¹ (A) | 23 cm⁻¹ (A) | 341 cm⁻¹ (A) | 351 cm⁻¹ (A) |
| --- | --- | --- | --- | --- | --- |
| Cl1 | 0.007 0.006 -0.100 | 0.053 0.038 -0.078 | 0.038 0.053 -0.142 | -0.011 0.001 -0.031 | 0.017 -0.003 0.036 |
| Cl2 | -0.047 0.031 0.020 | -0.022 -0.066 0.089 | 0.154 0.055 -0.006 | 0.001 0.003 0.005 | -0.007 -0.011 -0.023 |
| Cl3 | 0.000 0.043 0.013 | 0.069 -0.051 0.081 | 0.060 -0.021 0.004 | 0.003 0.005 -0.014 | -0.003 0.000 0.000 |
| Cl4 | 0.032 -0.006 0.052 | 0.091 -0.071 0.100 | -0.004 0.103 0.018 | -0.065 0.002 0.044 | 0.007 0.000 -0.003 |
| Cl5 | 0.122 -0.029 -0.161 | -0.028 0.028 -0.038 | -0.059 -0.055 -0.099 | -0.020 0.001 -0.046 | 0.017 -0.002 0.035 |
| Cl6 | 0.104 -0.058 -0.016 | -0.028 0.042 -0.016 | -0.089 -0.073 0.013 | -0.005 0.003 -0.007 | -0.002 0.002 0.003 |
| Cl7 | 0.057 -0.068 0.052 | 0.009 0.078 -0.068 | -0.015 -0.077 0.024 | 0.057 -0.145 0.111 | 0.020 -0.046 0.036 |
| Cl8 | 0.059 -0.050 -0.041 | 0.008 0.035 -0.013 | -0.045 -0.025 0.019 | 0.297 0.128 -0.229 | -0.014 -0.005 0.014 |
| Cl9 | 0.034 -0.056 0.034 | 0.063 0.038 -0.050 | 0.003 0.045 -0.023 | 0.004 -0.012 -0.003 | -0.004 0.002 0.003 |
| Cl10 | 0.025 0.006 -0.040 | 0.054 0.002 -0.041 | -0.001 0.022 0.080 | 0.070 0.022 -0.030 | -0.012 -0.006 0.007 |
| Cl11 | -0.112 -0.044 0.140 | -0.026 0.103 -0.024 | 0.010 -0.077 0.018 | 0.155 -0.545 0.433 | 0.058 -0.205 0.165 |
| Cl12 | 0.112 -0.032 -0.011 | 0.024 0.074 0.026 | -0.059 -0.044 0.010 | -0.017 0.034 0.003 | -0.002 0.007 0.013 |
| Cl13 | -0.080 0.021 -0.023 | 0.030 -0.054 -0.015 | 0.073 0.017 -0.044 | -0.001 -0.001 0.003 | 0.021 0.003 -0.004 |
| Cl14 | -0.057 -0.015 0.004 | 0.058 0.062 0.001 | 0.091 0.130 -0.026 | -0.004 0.004 0.009 | 0.004 -0.009 -0.012 |
| Cl15 | -0.106 0.065 0.001 | -0.007 0.068 -0.002 | 0.048 0.027 -0.020 | 0.001 -0.005 0.023 | -0.036 0.002 -0.036 |
| Cl16 | 0.020 0.029 0.011 | -0.102 -0.069 -0.032 | -0.087 -0.063 0.073 | -0.053 0.004 0.042 | 0.036 0.001 -0.030 |
| Cl17 | 0.002 -0.029 -0.028 | -0.086 0.056 -0.007 | -0.024 0.054 -0.010 | 0.124 -0.108 0.093 | -0.483 0.437 -0.368 |
| Cl18 | 0.025 0.072 -0.013 | -0.026 0.052 0.008 | -0.072 -0.105 0.056 | -0.007 -0.004 0.000 | 0.019 0.016 -0.002 |
| Cl19 | -0.020 0.016 -0.039 | -0.068 0.032 -0.041 | -0.002 0.083 0.021 | -0.006 0.000 0.001 | 0.019 -0.001 0.004 |
| Cl20 | 0.009 -0.011 0.002 | -0.114 0.044 -0.051 | -0.029 0.085 0.129 | -0.009 -0.032 0.010 | -0.031 0.126 0.032 |
| Cl21 | -0.007 0.008 -0.005 | -0.012 0.057 -0.009 | 0.013 0.181 0.050 | 0.007 0.005 -0.003 | -0.002 -0.015 -0.008 |
| Cl22 | 0.056 -0.009 -0.020 | 0.084 -0.051 0.049 | -0.030 0.027 0.035 | -0.010 0.002 -0.013 | -0.002 0.007 0.003 |
| Cl23 | 0.022 0.049 0.005 | -0.064 -0.057 0.083 | -0.092 0.016 0.060 | 0.001 -0.005 -0.002 | -0.005 0.011 -0.012 |
| Cl24 | -0.004 0.036 0.061 | 0.093 -0.104 0.040 | 0.065 -0.028 -0.046 | -0.004 -0.013 0.003 | -0.002 -0.004 -0.002 |
| K1 | -0.005 0.028 0.047 | 0.091 0.002 -0.049 | 0.073 -0.003 -0.075 | -0.003 0.005 0.009 | 0.002 0.005 -0.004 |
| Zn1 | 0.121 -0.076 -0.011 | -0.005 0.074 -0.029 | -0.067 -0.057 0.004 | -0.195 -0.099 0.140 | 0.011 -0.003 -0.015 |
| Zn2 | -0.106 0.021 -0.032 | 0.011 0.063 -0.024 | 0.090 0.105 -0.016 | -0.003 0.004 -0.021 | 0.005 -0.015 0.041 |
| Zn3 | 0.033 0.018 0.053 | 0.090 -0.114 0.080 | -0.020 0.049 0.028 | 0.045 0.001 -0.022 | 0.001 0.002 0.007 |
| Zn4 | -0.009 -0.020 0.001 | -0.096 0.063 -0.044 | -0.016 0.143 0.049 | -0.087 0.100 -0.067 | 0.324 -0.381 0.248 |
| Zn5 | 0.072 -0.031 -0.009 | 0.069 0.028 -0.021 | -0.024 0.019 0.055 | -0.050 -0.018 0.034 | 0.009 0.002 -0.014 |
| Zn6 | -0.014 0.044 0.009 | -0.008 -0.053 0.086 | 0.044 0.087 0.038 | -0.010 -0.003 0.004 | 0.023 -0.002 0.022 |
| Cs1 | 0.134 -0.008 -0.080 | 0.153 0.034 -0.078 | -0.010 0.265 0.038 | 0.000 0.000 0.005 | -0.001 -0.002 -0.003 |
| Cs2 | -0.266 -0.019 0.120 | -0.049 0.088 0.031 | 0.039 -0.091 0.083 | 0.002 0.000 -0.001 | 0.002 -0.001 -0.004 |
| Cs3 | 0.156 0.135 0.017 | 0.028 0.047 0.080 | -0.067 -0.083 0.008 | 0.000 0.000 0.002 | 0.000 0.000 -0.002 |
| Cs4 | -0.002 0.047 -0.023 | -0.117 -0.248 0.083 | -0.055 -0.037 0.020 | -0.002 -0.003 -0.004 | 0.005 0.001 0.003 |
| Cs5 | -0.022 -0.095 0.000 | 0.221 -0.276 0.366 | 0.233 0.175 -0.189 | 0.002 0.001 0.000 | -0.002 0.001 0.000 |
| Cs6 | -0.150 0.029 0.150 | -0.032 -0.028 0.048 | 0.116 0.100 -0.117 | 0.000 0.000 -0.002 | 0.001 0.005 0.003 |
| Au1 | 0.299 -0.032 -0.383 | 0.035 0.094 -0.140 | 0.035 -0.055 -0.324 | 0.014 -0.002 0.029 | -0.014 0.001 -0.028 |
| Au2 | 0.163 0.008 -0.027 | -0.088 0.148 -0.017 | -0.185 -0.240 0.083 | 0.001 0.001 0.004 | -0.004 -0.009 -0.003 |
| Au3 | -0.223 -0.135 0.306 | -0.009 0.226 -0.100 | -0.044 -0.192 0.055 | -0.079 0.288 -0.221 | -0.027 0.101 -0.078 |
| Au4 | 0.048 0.032 0.026 | -0.278 -0.045 -0.125 | -0.128 -0.028 0.269 | 0.027 -0.001 -0.022 | -0.009 -0.003 0.009 |
| Tl1 | -0.320 0.074 -0.056 | 0.074 -0.260 -0.053 | 0.094 -0.091 -0.092 | -0.005 0.001 -0.003 | -0.002 0.002 -0.001 |

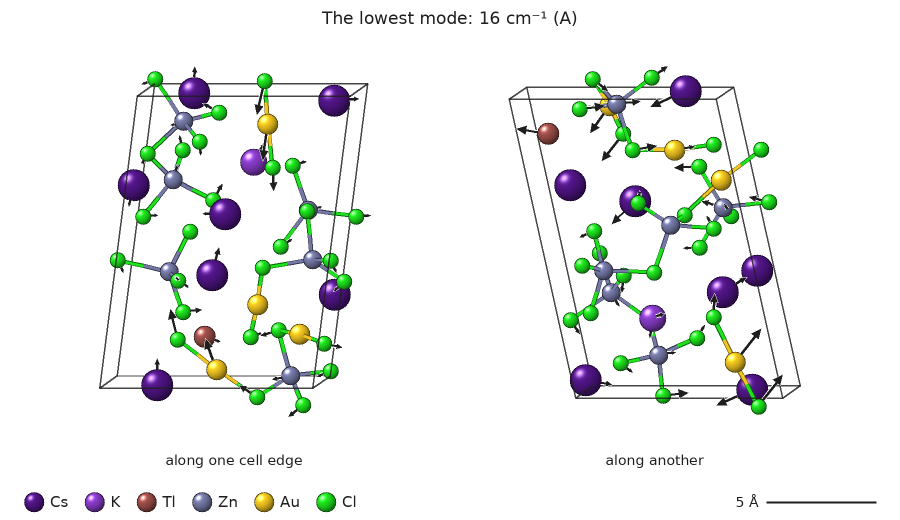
The lowest mode of polymorph F1 of Cs6KTlZn6Au4Cl24, at 16 cm⁻¹ (A). Its kinetic energy and motion: Au 43%, Cs 21%, Cl 20%. The arrows give the atoms' displacements, much enlarged and seen along two edges of the cell. Those under 15% of the largest are left out.

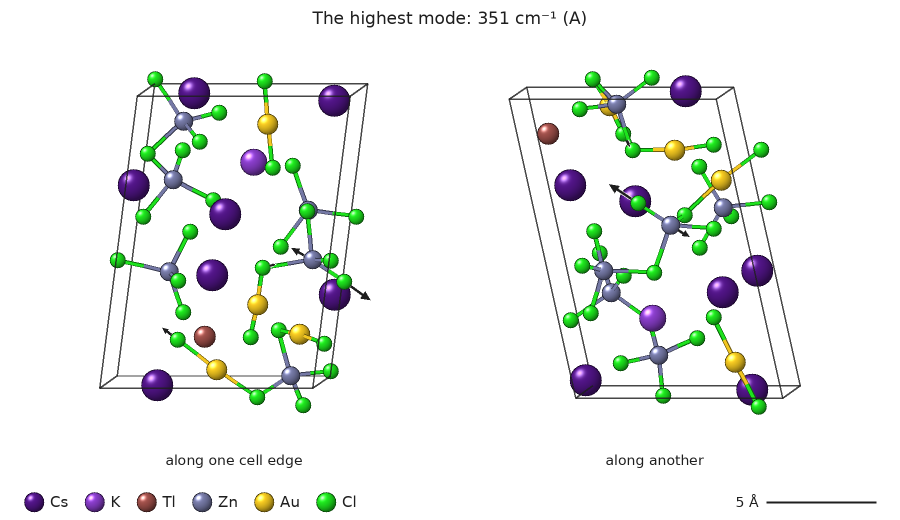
The highest mode of polymorph F1 of Cs6KTlZn6Au4Cl24, at 351 cm⁻¹ (A). Its kinetic energy and motion: Cl 67%, Zn 32%; stretches Zn–Cl. The arrows give the atoms' displacements, much enlarged and seen along two edges of the cell. Those under 15% of the largest are left out.

### Convergence and error bars

To test the settings, a mode was frozen in, by 0.03 Å for the atom that moves most, in both senses. The table has its normal coordinate Q in Å √amu, and the returned forces projected on it, in eV/(Å √amu). The frequency is 521.47 times the root of (F₋ − F₊)/2Q.

| Mode | k-mesh | Cutoff (eV) | Q | F₊ | F₋ | cm⁻¹ |
| --- | --- | --- | --- | --- | --- | --- |
| 21 cm⁻¹ (A) | 3×3×2 | 500 | 0.67944 | -0.001063 | 0.001090 | 20.75 |
| 21 cm⁻¹ (A) | 4×4×3 | 500 | 0.67944 | -0.001063 | 0.001089 | 20.75 |
| 21 cm⁻¹ (A) | 3×3×2 | 650 | 0.67944 | -0.001066 | 0.001092 | 20.78 |
| 351 cm⁻¹ (A) | 3×3×2 | 500 | 0.23880 | -0.118282 | 0.099376 | 352.03 |
| 351 cm⁻¹ (A) | 4×4×3 | 500 | 0.23880 | -0.118281 | 0.099376 | 352.03 |
| 351 cm⁻¹ (A) | 3×3×2 | 650 | 0.23880 | -0.118271 | 0.099414 | 352.06 |

So the mode at 21 cm⁻¹ (A) moves by 0.00 for the finer mesh, 0.03 for the higher cutoff, 0.02 for freezing the mode in place of single atoms and 0.05 for the noise in the force constants, which add in quadrature to ±0.1 cm⁻¹.

So the mode at 351 cm⁻¹ (A) moves by 0.00 for the finer mesh, 0.02 for the higher cutoff, 0.98 for freezing the mode in place of single atoms and 0.01 for the noise in the force constants, which add in quadrature to ±1.0 cm⁻¹.

The error bars are numerical, and rounded up. They leave out the functional's own error, which is usually the larger, and all effects of temperature.

### Against the learned potential

The search for structures calculated the same modes in its learned interatomic potential, which is neither PET-MAD nor PET-OMat, and returned the frequencies in the last column.

| Place | DFT (cm⁻¹) | Potential (cm⁻¹) |
| --- | --- | --- |
| 1 | 16 | 18 |
| 2 | 21 | 19 |
| 3 | 23 | 22 |
| 4 | 24 | 24 |
| 5 | 25 | 24 |
| 6 | 26 | 25 |
| 7 | 27 | 26 |
| 8 | 27 | 27 |
| 9 | 28 | 27 |
| 10 | 31 | 31 |
| 11 | 33 | 32 |
| 12 | 34 | 33 |
| 13 | 35 | 33 |
| 14 | 36 | 36 |
| 15 | 36 | 36 |
| 16 | 39 | 38 |
| 17 | 40 | 39 |
| 18 | 41 | 40 |
| 19 | 43 | 42 |
| 20 | 44 | 43 |
| 21 | 45 | 44 |
| 22 | 45 | 45 |
| 23 | 46 | 46 |
| 24 | 48 | 47 |
| 25 | 49 | 48 |
| 26 | 50 | 49 |
| 27 | 51 | 51 |
| 28 | 53 | 52 |
| 29 | 54 | 53 |
| 30 | 55 | 54 |
| 31 | 57 | 56 |
| 32 | 58 | 57 |
| 33 | 59 | 57 |
| 34 | 60 | 59 |
| 35 | 61 | 60 |
| 36 | 63 | 63 |
| 37 | 63 | 63 |
| 38 | 64 | 65 |
| 39 | 67 | 66 |
| 40 | 68 | 68 |
| 41 | 71 | 70 |
| 42 | 72 | 71 |
| 43 | 72 | 72 |
| 44 | 75 | 74 |
| 45 | 78 | 77 |
| 46 | 79 | 78 |
| 47 | 80 | 79 |
| 48 | 82 | 82 |
| 49 | 84 | 83 |
| 50 | 85 | 85 |
| 51 | 86 | 85 |
| 52 | 87 | 86 |
| 53 | 90 | 88 |
| 54 | 90 | 89 |
| 55 | 91 | 90 |
| 56 | 92 | 91 |
| 57 | 95 | 93 |
| 58 | 97 | 96 |
| 59 | 98 | 98 |
| 60 | 102 | 100 |
| 61 | 102 | 100 |
| 62 | 106 | 102 |
| 63 | 107 | 104 |
| 64 | 109 | 107 |
| 65 | 110 | 110 |
| 66 | 111 | 111 |
| 67 | 112 | 112 |
| 68 | 114 | 113 |
| 69 | 115 | 114 |
| 70 | 118 | 117 |
| 71 | 120 | 119 |
| 72 | 121 | 120 |
| 73 | 122 | 121 |
| 74 | 126 | 124 |
| 75 | 127 | 126 |
| 76 | 129 | 127 |
| 77 | 133 | 132 |
| 78 | 134 | 133 |
| 79 | 136 | 134 |
| 80 | 137 | 136 |
| 81 | 138 | 137 |
| 82 | 141 | 139 |
| 83 | 141 | 140 |
| 84 | 143 | 141 |
| 85 | 147 | 146 |
| 86 | 149 | 147 |
| 87 | 150 | 148 |
| 88 | 152 | 152 |
| 89 | 154 | 156 |
| 90 | 162 | 160 |
| 91 | 163 | 162 |
| 92 | 203 | 206 |
| 93 | 223 | 225 |
| 94 | 227 | 233 |
| 95 | 236 | 239 |
| 96 | 240 | 246 |
| 97 | 243 | 246 |
| 98 | 245 | 249 |
| 99 | 254 | 259 |
| 100 | 256 | 260 |
| 101 | 265 | 270 |
| 102 | 271 | 277 |
| 103 | 274 | 281 |
| 104 | 276 | 282 |
| 105 | 278 | 285 |
| 106 | 278 | 290 |
| 107 | 298 | 303 |
| 108 | 303 | 306 |
| 109 | 304 | 310 |
| 110 | 305 | 315 |
| 111 | 308 | 318 |
| 112 | 312 | 319 |
| 113 | 314 | 320 |
| 114 | 316 | 321 |
| 115 | 319 | 325 |
| 116 | 320 | 328 |
| 117 | 322 | 330 |
| 118 | 326 | 334 |
| 119 | 329 | 342 |
| 120 | 337 | 344 |
| 121 | 339 | 347 |
| 122 | 341 | 351 |
| 123 | 351 | 357 |

Paired in order of frequency, the learned potential's 123 optical modes differ from DFT's by 4 cm⁻¹ in root mean square, and by 13 at most. Above 100 cm⁻¹ the potential is 1.0% higher at the median. Its lowest is 18 cm⁻¹ and its highest 357. Each method is on its own relaxed cell.

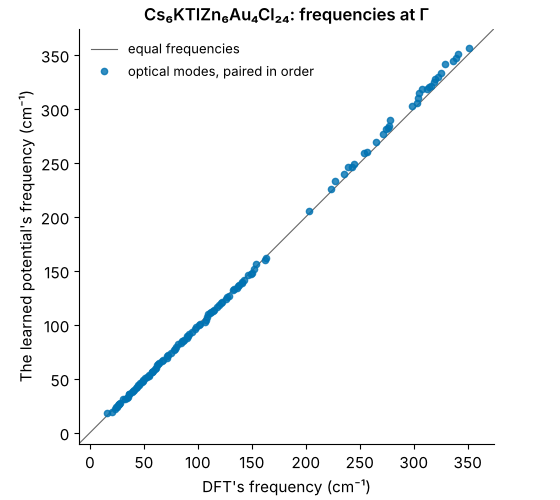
The optical frequencies at Γ of polymorph F1 of Cs6KTlZn6Au4Cl24, in the learned potential against DFT, paired in order of frequency and not by symmetry. An imaginary frequency is drawn as negative.

```
Our DFT code, r²SCAN+rVV10, a relaxation of the cell and the atoms: 42 atoms (P1 at rest), 3×3×2 k-points, 500 eV, 33 s on one NVIDIA GB200 GPU
Our DFT code, r²SCAN+rVV10, the forces and stress at rest: 42 atoms (P1 at rest), 3×3×2 k-points, 500 eV, 6 s on one NVIDIA GB200 GPU
Our DFT code, r²SCAN+rVV10, the forces of a displaced cell: 42 atoms (P1 at rest), 3×3×2 k-points, 500 eV, 5 s (median of 252 runs) on one NVIDIA GB200 GPU
Our DFT code, r²SCAN+rVV10, the forces of a frozen mode: 42 atoms (P1 at rest), 3×3×2 k-points, 500 eV, 5 s (median of 4 runs) on one NVIDIA GB200 GPU
Our DFT code, r²SCAN+rVV10, the forces of a frozen mode: 42 atoms (P1 at rest), 4×4×3 k-points, 500 eV, 8 s (median of 4 runs) on one NVIDIA GB200 GPU
Our DFT code, r²SCAN+rVV10, the forces of a frozen mode: 42 atoms (P1 at rest), 3×3×2 k-points, 650 eV, 7 s (median of 4 runs) on one NVIDIA GB200 GPU
```

### Limits

Only Γ was calculated, so these modes say nothing of distortions that enlarge the cell. They are harmonic, at 0 K.

## Permittivity and Born charges: polymorph F1 of Cs6KTlZn6Au4Cl24

The state of this polymorph that was run is F1-1.

### The electrons' response

A steady field polarises the electrons while the nuclei stay where they are. Density-functional perturbation theory gives that response, local fields included, here in r²SCAN in our DFT code, starting from a mesh of 2×2×2 k-points. The cell is the one that was relaxed for the vibrations, in r²SCAN+rVV10, and the axes are its Cartesian ones. The gap in this run is 3.57 eV.

It printed the following, with the sites numbered from 0 in the order Cl1, Cl2, Cl3, Cl4, Cl5, Cl6, Cl7, Cl8, Cl9, Cl10, Cl11, Cl12, Cl13, Cl14, Cl15, Cl16, Cl17, Cl18, Cl19, Cl20, Cl21, Cl22, Cl23, Cl24, K1, Zn1, Zn2, Zn3, Zn4, Zn5, Zn6, Cs1, Cs2, Cs3, Cs4, Cs5, Cs6, Au1, Au2, Au3, Au4, Tl1.

```
  ε∞ (high-frequency dielectric tensor):
        2.947955     0.010969    -0.029701
        0.010969     2.870361    -0.029761
       -0.029701    -0.029761     2.901610
  Born effective charges Z* (e; rows j = field, columns β = displacement):
    site 0:
        -0.73301    0.00742   -0.16778
         0.00388   -0.68452    0.00842
        -0.19121    0.01197   -1.22051
    site 1:
        -0.85316   -0.13203   -0.12800
        -0.10489   -1.14949   -0.19557
        -0.07120   -0.24362   -1.27852
    site 2:
        -0.89230   -0.08892    0.24140
        -0.08232   -0.90059    0.16350
         0.20147    0.12060   -1.46939
    site 3:
        -1.32360    0.04775    0.29996
         0.03565   -0.81532   -0.01673
         0.27056    0.00565   -1.14319
    site 4:
        -0.97013    0.01438   -0.42399
         0.00312   -0.81870    0.05095
        -0.37378    0.06454   -0.92543
    site 5:
        -1.01929   -0.18425   -0.33280
        -0.15724   -0.57171    0.03211
        -0.27537    0.06837   -0.91584
    site 6:
        -0.78991   -0.05334   -0.19936
        -0.15560   -1.20579   -0.08616
        -0.10281    0.05041   -0.58378
    site 7:
        -1.16278   -0.08456    0.10762
        -0.09629   -1.01591    0.01545
         0.14793    0.07013   -1.08630
    site 8:
        -1.12400    0.23547    0.18907
         0.26133   -1.14853   -0.26870
         0.18660   -0.27698   -1.11098
    site 9:
        -1.27281   -0.17445    0.15644
        -0.14737   -0.98783    0.02123
         0.10172   -0.03787   -0.87703
    site 10:
        -0.89836    0.16266    0.00678
         0.12400   -0.86598    0.22423
         0.05337    0.18026   -0.76184
    site 11:
        -0.97059    0.42553   -0.11459
         0.36001   -1.26243    0.30238
        -0.07123    0.35342   -1.05116
    site 12:
        -1.40113   -0.17301    0.03381
        -0.16236   -0.89849    0.07535
         0.01875    0.01418   -1.28519
    site 13:
        -0.88952    0.05795    0.10893
         0.08651   -0.95644   -0.08537
         0.11322   -0.13529   -1.35578
    site 14:
        -1.36731    0.00528    0.20041
        -0.02262   -0.81497    0.18777
         0.13086    0.15855   -1.39615
    site 15:
        -0.96666    0.00463    0.32551
         0.03610   -1.23233   -0.26953
         0.16716   -0.15645   -0.68557
    site 16:
        -1.17083    0.26797   -0.16343
         0.26311   -1.02100    0.03766
        -0.11339    0.06697   -0.96276
    site 17:
        -0.99077   -0.18627   -0.07483
        -0.36877   -1.02653    0.15266
         0.01475    0.12143   -0.70307
    site 18:
        -1.11631   -0.33390    0.07360
        -0.31440   -1.43062    0.10626
         0.02063    0.02957   -0.78398
    site 19:
        -0.67140    0.21521    0.17216
         0.11392   -0.99801   -0.06456
         0.37192   -0.24689   -0.82270
    site 20:
        -1.46234   -0.13374    0.31869
        -0.12721   -0.63496    0.07499
         0.36120    0.10095   -1.40794
    site 21:
        -1.11204    0.00258   -0.40134
         0.01256   -0.96041   -0.10158
        -0.40548   -0.16948   -1.24066
    site 22:
        -0.68136    0.14856   -0.09662
         0.07033   -1.46481   -0.34972
        -0.14291   -0.37011   -1.04510
    site 23:
        -0.88192   -0.19920    0.04622
        -0.21632   -1.24975    0.20169
         0.06421    0.25648   -1.05645
    site 24:
         1.17012    0.07990    0.11191
         0.02814    1.24187   -0.03962
         0.18638   -0.08369    1.23792
    site 25:
         2.13642   -0.12341    0.23519
         0.02495    2.03930    0.28081
         0.06885   -0.20205    1.62191
    site 26:
         1.65868    0.18462   -0.16204
        -0.03282    1.92652   -0.24085
        -0.11349   -0.12106    1.97336
    site 27:
         1.85225   -0.04610   -0.02736
         0.19644    1.86630    0.15780
         0.09270   -0.05175    2.05126
    site 28:
         1.85088   -0.19170   -0.24845
         0.09851    1.92661   -0.03426
        -0.18708    0.15932    2.13984
    site 29:
         1.79993    0.07800    0.08587
        -0.02374    2.03107   -0.16659
        -0.07581    0.19604    1.81992
    site 30:
         1.81864    0.08233   -0.04826
         0.03070    1.92097   -0.02388
        -0.27550    0.11794    1.99375
    site 31:
         1.24600    0.05089    0.07094
         0.00280    1.24055   -0.05624
         0.10553   -0.09848    1.53549
    site 32:
         1.31340   -0.05545    0.06352
        -0.09226    1.47962    0.09031
         0.05956   -0.00474    1.21766
    site 33:
         1.41508    0.09711   -0.15282
         0.09720    1.18072   -0.04991
        -0.04381    0.00897    1.32773
    site 34:
         1.54189   -0.00839    0.11699
         0.04640    1.25799    0.05159
         0.07945   -0.01138    1.30706
    site 35:
         1.32426    0.06641    0.02512
         0.04215    1.30055    0.03292
         0.00819    0.14414    1.39427
    site 36:
         1.43674   -0.02870   -0.02720
        -0.02278    1.29857   -0.01559
        -0.09429    0.07847    1.36911
    site 37:
         0.29727   -0.03693    0.54802
        -0.02459    0.07511   -0.01261
         0.43844    0.02529    1.03767
    site 38:
         0.97793    0.38638   -0.02502
         0.43769    0.59930    0.00947
        -0.03330    0.07704    0.35016
    site 39:
         0.20932   -0.18201    0.19371
        -0.19898    0.85796   -0.43303
         0.13347   -0.36574    0.44571
    site 40:
         0.73658   -0.08499   -0.45950
        -0.16224    0.27938    0.05906
        -0.51456   -0.05107    0.60826
    site 41:
         1.93615   -0.11966   -0.47844
         0.13730    1.59272    0.17390
        -0.31169    0.14592    1.73821
  Z* charge neutrality: 1.044e-1 e pre-enforcement
  solved inside a basis spanned on kpoints, on 4×4×4 k-points, taken by the longest dipole's decay: ε∞ is read to err by 1.4e-2, Z* by 1.3e-1 e
```

From the change between its meshes, our DFT code puts the error of ε∞ at 0.014 and that of the charges at 0.13 e.

The principal values of the electronic permittivity ε∞ are 2.852, 2.900 and 2.968, with a mean of 2.907. Their square roots, 1.689, 1.703 and 1.723, are the refractive indices well below the gap and above the vibrations.

### Born charges

A Born charge Z*(αβ) is the dipole along α that appears for each Å that the atom moves along β, which is also the force along β in a field along α. The charges have to sum to zero over the cell. Our DFT code's raw ones missed that by 0.1 e, which it took off itself. The printed tensors come to the following in e, for one atom of each site:

| Site | Atoms | Mean | Principal values of the symmetric part |
| --- | --- | --- | --- |
| Cl1 | 1 | -0.879 | -1.28 -0.68 -0.67 |
| Cl2 | 1 | -1.094 | -1.48 -0.99 -0.81 |
| Cl3 | 1 | -1.087 | -1.58 -0.88 -0.80 |
| Cl4 | 1 | -1.094 | -1.53 -0.94 -0.81 |
| Cl5 | 1 | -0.905 | -1.35 -0.82 -0.54 |
| Cl6 | 1 | -0.836 | -1.29 -0.76 -0.45 |
| Cl7 | 1 | -0.860 | -1.24 -0.84 -0.50 |
| Cl8 | 1 | -1.088 | -1.29 -1.01 -0.97 |
| Cl9 | 1 | -1.128 | -1.60 -0.93 -0.85 |
| Cl10 | 1 | -1.046 | -1.37 -0.95 -0.82 |
| Cl11 | 1 | -0.842 | -1.08 -0.88 -0.57 |
| Cl12 | 1 | -1.095 | -1.70 -0.93 -0.65 |
| Cl13 | 1 | -1.195 | -1.46 -1.28 -0.84 |
| Cl14 | 1 | -1.067 | -1.41 -0.95 -0.84 |
| Cl15 | 1 | -1.193 | -1.57 -1.24 -0.77 |
| Cl16 | 1 | -0.962 | -1.34 -1.05 -0.50 |
| Cl17 | 1 | -1.052 | -1.42 -0.93 -0.81 |
| Cl18 | 1 | -0.907 | -1.30 -0.83 -0.60 |
| Cl19 | 1 | -1.110 | -1.64 -0.91 -0.78 |
| Cl20 | 1 | -0.831 | -1.24 -0.79 -0.46 |
| Cl21 | 1 | -1.168 | -1.80 -1.10 -0.61 |
| Cl22 | 1 | -1.104 | -1.60 -0.98 -0.73 |
| Cl23 | 1 | -1.064 | -1.67 -0.94 -0.58 |
| Cl24 | 1 | -1.063 | -1.47 -0.94 -0.78 |
| K1 | 1 | 1.217 | 1.02 1.27 1.36 |
| Zn1 | 1 | 1.933 | 1.57 2.04 2.19 |
| Zn2 | 1 | 1.853 | 1.61 1.77 2.18 |
| Zn3 | 1 | 1.923 | 1.78 1.91 2.08 |
| Zn4 | 1 | 1.972 | 1.73 1.91 2.27 |
| Zn5 | 1 | 1.884 | 1.80 1.82 2.04 |
| Zn6 | 1 | 1.911 | 1.70 1.94 2.09 |
| Cs1 | 1 | 1.341 | 1.18 1.27 1.57 |
| Cs2 | 1 | 1.337 | 1.17 1.33 1.51 |
| Cs3 | 1 | 1.308 | 1.14 1.27 1.51 |
| Cs4 | 1 | 1.369 | 1.25 1.28 1.58 |
| Cs5 | 1 | 1.340 | 1.23 1.33 1.46 |
| Cs6 | 1 | 1.368 | 1.29 1.34 1.48 |
| Au1 | 1 | 0.470 | 0.03 0.10 1.28 |
| Au2 | 1 | 0.642 | 0.29 0.40 1.24 |
| Au3 | 1 | 0.504 | 0.13 0.22 1.17 |
| Au4 | 1 | 0.541 | 0.14 0.31 1.17 |
| Tl1 | 1 | 1.756 | 1.35 1.66 2.26 |

The mean Born charges are -1.03 on Cl (nominally -1), +1.22 on K (nominally +1), +1.91 on Zn (nominally +2), +1.34 on Cs (nominally +1), +0.54 on Au (nominally +1) and +1.76 on Tl (nominally +1). A Born charge differs from the ion's own charge because electrons shift along the bonds as their lengths change. The nominal charges are only those assumed for the formula, and needn't be the ions' own.

### The lattice's part

In a slow field the ions move too, along the modes that were calculated for the vibrations at Γ. A mode with the mass-weighted eigenvector e has the dipole p(α) = Σ Z*(αβ) e(β)/√m, summed over the atoms, and adds 4π(e²/4πε₀) p(α) p(β)/(V ω²) to the permittivity, where e²/4πε₀ = 14.400 eV Å.

For the mode that adds most, at 21 cm⁻¹ (A), |p|² is 0.00626 e²/amu, ω² is 0.00158 eV/Å²/amu and V is 1255.54 Å³. So it adds 4π × 14.400 × 0.00626/(1255.54 × 0.00158) = 0.570 to the trace, or 0.190 to the mean. All the real modes that carry a dipole follow.

| cm⁻¹ | Symmetry | Dipole p (e/√amu) | Δε xx | yy | zz | yz | xz | xy | Mean |
| --- | --- | --- | --- | --- | --- | --- | --- | --- | --- |
| 16.1 | A | -0.0487 0.0057 0.0313 | 0.356 | 0.005 | 0.147 | 0.027 | -0.229 | -0.042 | 0.169 |
| 20.7 | A | 0.0339 -0.0630 0.0337 | 0.105 | 0.362 | 0.104 | -0.194 | 0.104 | -0.195 | 0.190 |
| 22.8 | A | 0.0359 0.0198 -0.0250 | 0.097 | 0.029 | 0.047 | -0.037 | -0.068 | 0.053 | 0.058 |
| 24.2 | A | 0.0127 -0.0279 -0.0265 | 0.011 | 0.052 | 0.047 | 0.050 | -0.023 | -0.024 | 0.037 |
| 24.8 | A | 0.0323 -0.0009 -0.0319 | 0.067 | 0.000 | 0.065 | 0.002 | -0.066 | -0.002 | 0.044 |
| 26.0 | A | -0.0298 -0.0250 0.0386 | 0.051 | 0.036 | 0.086 | -0.056 | -0.067 | 0.043 | 0.058 |
| 26.8 | A | -0.0231 0.0130 -0.0222 | 0.029 | 0.009 | 0.027 | -0.016 | 0.028 | -0.016 | 0.022 |
| 27.2 | A | 0.0007 -0.0381 0.0507 | 0.000 | 0.077 | 0.136 | -0.103 | 0.002 | -0.001 | 0.071 |
| 28.0 | A | 0.0232 0.0226 0.0506 | 0.027 | 0.026 | 0.129 | 0.057 | 0.059 | 0.026 | 0.060 |
| 31.0 | A | -0.0706 0.0299 -0.0278 | 0.202 | 0.036 | 0.031 | -0.034 | 0.080 | -0.086 | 0.090 |
| 32.9 | A | 0.0044 0.0074 -0.0161 | 0.001 | 0.002 | 0.009 | -0.004 | -0.003 | 0.001 | 0.004 |
| 34.1 | A | -0.0213 -0.0352 0.0382 | 0.015 | 0.042 | 0.049 | -0.045 | -0.027 | 0.025 | 0.035 |
| 35.0 | A | 0.0270 -0.0308 0.0494 | 0.023 | 0.030 | 0.078 | -0.049 | 0.043 | -0.027 | 0.044 |
| 35.8 | A | -0.0082 -0.0253 0.0502 | 0.002 | 0.020 | 0.077 | -0.039 | -0.013 | 0.006 | 0.033 |
| 36.1 | A | 0.0350 -0.0031 -0.0160 | 0.037 | 0.000 | 0.008 | 0.001 | -0.017 | -0.003 | 0.015 |
| 39.1 | A | -0.0230 0.0145 0.0076 | 0.014 | 0.005 | 0.001 | 0.003 | -0.004 | -0.009 | 0.007 |
| 40.0 | A | -0.0224 0.0310 -0.0058 | 0.012 | 0.024 | 0.001 | -0.004 | 0.003 | -0.017 | 0.012 |
| 41.1 | A | 0.0308 -0.0252 0.0194 | 0.022 | 0.015 | 0.009 | -0.011 | 0.014 | -0.018 | 0.015 |
| 42.9 | A | -0.0257 -0.0163 -0.0369 | 0.014 | 0.006 | 0.029 | 0.013 | 0.020 | 0.009 | 0.016 |
| 44.0 | A | 0.0163 -0.0689 -0.0304 | 0.005 | 0.096 | 0.019 | 0.042 | -0.010 | -0.023 | 0.040 |
| 44.7 | A | 0.0230 0.0295 -0.0263 | 0.010 | 0.017 | 0.014 | -0.015 | -0.012 | 0.013 | 0.014 |
| 45.3 | A | 0.0196 -0.0458 -0.0038 | 0.007 | 0.040 | 0.000 | 0.003 | -0.001 | -0.017 | 0.016 |
| 46.0 | A | 0.0198 0.0284 -0.0200 | 0.007 | 0.015 | 0.007 | -0.011 | -0.007 | 0.010 | 0.010 |
| 48.1 | A | -0.0426 0.0192 -0.0241 | 0.031 | 0.006 | 0.010 | -0.008 | 0.017 | -0.014 | 0.016 |
| 48.9 | A | 0.0319 0.0403 0.0246 | 0.017 | 0.027 | 0.010 | 0.016 | 0.013 | 0.021 | 0.018 |
| 49.7 | A | -0.0274 -0.0016 -0.0081 | 0.012 | 0.000 | 0.001 | 0.000 | 0.004 | 0.001 | 0.004 |
| 51.4 | A | 0.0425 -0.0395 0.0104 | 0.027 | 0.023 | 0.002 | -0.006 | 0.007 | -0.025 | 0.017 |
| 53.2 | A | -0.0060 0.0054 0.0162 | 0.000 | 0.000 | 0.004 | 0.001 | -0.001 | 0.000 | 0.002 |
| 54.3 | A | 0.0544 0.0499 0.0150 | 0.039 | 0.033 | 0.003 | 0.010 | 0.011 | 0.036 | 0.025 |
| 54.7 | A | -0.0853 0.0125 -0.0060 | 0.095 | 0.002 | 0.000 | -0.001 | 0.007 | -0.014 | 0.033 |
| 57.3 | A | 0.0487 -0.0553 0.0196 | 0.028 | 0.037 | 0.005 | -0.013 | 0.011 | -0.032 | 0.023 |
| 57.9 | A | -0.0693 0.0733 -0.0278 | 0.056 | 0.063 | 0.009 | -0.024 | 0.023 | -0.059 | 0.043 |
| 58.9 | A | -0.0601 -0.0286 0.0720 | 0.041 | 0.009 | 0.059 | -0.023 | -0.049 | 0.019 | 0.036 |
| 60.2 | A | -0.0113 -0.0680 -0.0478 | 0.001 | 0.050 | 0.025 | 0.035 | 0.006 | 0.008 | 0.025 |
| 61.4 | A | 0.0651 0.0047 -0.0764 | 0.044 | 0.000 | 0.061 | -0.004 | -0.052 | 0.003 | 0.035 |
| 62.5 | A | -0.0407 -0.0042 0.0506 | 0.017 | 0.000 | 0.026 | -0.002 | -0.021 | 0.002 | 0.014 |
| 63.2 | A | 0.0363 0.0009 0.0991 | 0.013 | 0.000 | 0.096 | 0.001 | 0.035 | 0.000 | 0.036 |
| 64.4 | A | 0.0129 0.0169 0.0065 | 0.002 | 0.003 | 0.000 | 0.001 | 0.001 | 0.002 | 0.002 |
| 67.2 | A | 0.0426 0.0014 -0.0704 | 0.016 | 0.000 | 0.043 | -0.001 | -0.026 | 0.001 | 0.020 |
| 67.9 | A | 0.0447 -0.1092 -0.0486 | 0.017 | 0.101 | 0.020 | 0.045 | -0.018 | -0.041 | 0.046 |
| 71.2 | A | 0.0092 0.0494 -0.1375 | 0.001 | 0.019 | 0.146 | -0.053 | -0.010 | 0.004 | 0.055 |
| 71.7 | A | -0.0378 -0.0303 -0.0890 | 0.011 | 0.007 | 0.060 | 0.021 | 0.026 | 0.009 | 0.026 |
| 72.4 | A | -0.0392 0.0115 -0.0178 | 0.012 | 0.001 | 0.002 | -0.002 | 0.005 | -0.003 | 0.005 |
| 75.1 | A | -0.0106 0.0582 -0.0609 | 0.001 | 0.024 | 0.026 | -0.025 | 0.005 | -0.004 | 0.017 |
| 77.8 | A | -0.1649 -0.0736 0.0486 | 0.176 | 0.035 | 0.015 | -0.023 | -0.052 | 0.079 | 0.076 |
| 79.1 | A | 0.0624 -0.0770 -0.0426 | 0.024 | 0.037 | 0.011 | 0.021 | -0.017 | -0.030 | 0.024 |
| 80.2 | A | -0.0484 -0.0857 -0.0019 | 0.014 | 0.045 | 0.000 | 0.001 | 0.001 | 0.025 | 0.020 |
| 81.9 | A | -0.0865 0.0540 0.1525 | 0.044 | 0.017 | 0.136 | 0.048 | -0.077 | -0.027 | 0.066 |
| 84.0 | A | -0.0334 0.0832 0.0808 | 0.006 | 0.038 | 0.036 | 0.037 | -0.015 | -0.015 | 0.027 |
| 85.1 | A | -0.0542 -0.0689 -0.0663 | 0.016 | 0.026 | 0.024 | 0.025 | 0.019 | 0.020 | 0.022 |
| 86.3 | A | 0.0081 -0.0255 -0.0697 | 0.000 | 0.003 | 0.026 | 0.009 | -0.003 | -0.001 | 0.010 |
| 87.4 | A | -0.0635 0.0417 0.0446 | 0.021 | 0.009 | 0.010 | 0.010 | -0.015 | -0.014 | 0.013 |
| 89.8 | A | 0.0771 0.0229 0.0662 | 0.029 | 0.003 | 0.021 | 0.007 | 0.025 | 0.009 | 0.018 |
| 90.0 | A | -0.0099 0.0260 -0.0161 | 0.000 | 0.003 | 0.001 | -0.002 | 0.001 | -0.001 | 0.002 |
| 91.1 | A | -0.0652 0.0061 0.0145 | 0.020 | 0.000 | 0.001 | 0.000 | -0.004 | -0.002 | 0.007 |
| 92.3 | A | 0.0276 -0.0553 -0.0431 | 0.003 | 0.014 | 0.009 | 0.011 | -0.005 | -0.007 | 0.009 |
| 94.7 | A | -0.0460 0.0250 0.0293 | 0.009 | 0.003 | 0.004 | 0.003 | -0.006 | -0.005 | 0.005 |
| 97.2 | A | -0.0477 -0.0571 0.1608 | 0.009 | 0.014 | 0.107 | -0.038 | -0.032 | 0.011 | 0.043 |
| 98.0 | A | 0.0046 -0.0638 0.0736 | 0.000 | 0.017 | 0.022 | -0.019 | 0.001 | -0.001 | 0.013 |
| 101.6 | A | 0.1159 -0.0309 -0.0132 | 0.051 | 0.004 | 0.001 | 0.002 | -0.006 | -0.014 | 0.018 |
| 102.3 | A | 0.0147 -0.0941 0.0060 | 0.001 | 0.033 | 0.000 | -0.002 | 0.000 | -0.005 | 0.011 |
| 106.4 | A | 0.0811 -0.0084 -0.0797 | 0.023 | 0.000 | 0.022 | 0.002 | -0.022 | -0.002 | 0.015 |
| 107.4 | A | 0.0810 0.0661 0.0341 | 0.022 | 0.015 | 0.004 | 0.008 | 0.009 | 0.018 | 0.014 |
| 108.7 | A | -0.1210 -0.1790 -0.0876 | 0.049 | 0.106 | 0.025 | 0.052 | 0.035 | 0.072 | 0.060 |
| 109.8 | A | -0.0431 0.0130 -0.2072 | 0.006 | 0.001 | 0.140 | -0.009 | 0.029 | -0.002 | 0.049 |
| 111.0 | A | -0.0638 -0.0392 0.0266 | 0.013 | 0.005 | 0.002 | -0.003 | -0.005 | 0.008 | 0.007 |
| 112.3 | A | -0.0110 0.0239 0.0144 | 0.000 | 0.002 | 0.001 | 0.001 | 0.000 | -0.001 | 0.001 |
| 114.0 | A | 0.2208 0.2150 0.1379 | 0.147 | 0.139 | 0.057 | 0.089 | 0.092 | 0.143 | 0.115 |
| 115.0 | A | 0.0661 -0.0372 0.2458 | 0.013 | 0.004 | 0.179 | -0.027 | 0.048 | -0.007 | 0.065 |
| 118.1 | A | 0.0054 0.1505 0.1292 | 0.000 | 0.064 | 0.047 | 0.055 | 0.002 | 0.002 | 0.037 |
| 119.8 | A | 0.0561 0.0879 0.0019 | 0.009 | 0.021 | 0.000 | 0.000 | 0.000 | 0.013 | 0.010 |
| 121.2 | A | -0.0392 -0.1568 0.1294 | 0.004 | 0.066 | 0.045 | -0.054 | -0.014 | 0.016 | 0.038 |
| 122.0 | A | -0.1590 0.0911 -0.0634 | 0.067 | 0.022 | 0.011 | -0.015 | 0.027 | -0.038 | 0.033 |
| 125.7 | A | -0.0830 0.3165 0.1158 | 0.017 | 0.248 | 0.033 | 0.091 | -0.024 | -0.065 | 0.100 |
| 126.8 | A | -0.0453 0.0714 0.0438 | 0.005 | 0.012 | 0.005 | 0.008 | -0.005 | -0.008 | 0.007 |
| 128.8 | A | 0.0542 -0.0022 -0.1144 | 0.007 | 0.000 | 0.031 | 0.001 | -0.015 | 0.000 | 0.013 |
| 132.7 | A | -0.1925 0.1709 0.0038 | 0.083 | 0.065 | 0.000 | 0.001 | -0.002 | -0.073 | 0.049 |
| 133.6 | A | 0.0578 -0.0041 0.2218 | 0.007 | 0.000 | 0.108 | -0.002 | 0.028 | -0.001 | 0.038 |
| 136.2 | A | -0.0893 0.0674 0.0445 | 0.017 | 0.010 | 0.004 | 0.006 | -0.008 | -0.013 | 0.010 |
| 136.8 | A | -0.0960 -0.1886 -0.0216 | 0.019 | 0.075 | 0.001 | 0.009 | 0.004 | 0.038 | 0.032 |
| 138.4 | A | -0.0336 -0.1727 0.1048 | 0.002 | 0.061 | 0.022 | -0.037 | -0.007 | 0.012 | 0.029 |
| 140.6 | A | 0.0227 0.1258 -0.0915 | 0.001 | 0.031 | 0.017 | -0.023 | -0.004 | 0.006 | 0.016 |
| 141.3 | A | -0.0890 0.1428 0.0791 | 0.016 | 0.040 | 0.012 | 0.022 | -0.014 | -0.025 | 0.023 |
| 143.2 | A | 0.1094 0.0999 -0.1708 | 0.023 | 0.019 | 0.056 | -0.033 | -0.036 | 0.021 | 0.033 |
| 146.6 | A | -0.1947 -0.0049 0.0257 | 0.069 | 0.000 | 0.001 | 0.000 | -0.009 | 0.002 | 0.023 |
| 149.4 | A | -0.0492 -0.0194 0.1147 | 0.004 | 0.001 | 0.023 | -0.004 | -0.010 | 0.002 | 0.009 |
| 150.0 | A | -0.0751 -0.0137 -0.0734 | 0.010 | 0.000 | 0.009 | 0.002 | 0.010 | 0.002 | 0.007 |
| 151.7 | A | -0.0254 0.0922 -0.0870 | 0.001 | 0.014 | 0.013 | -0.014 | 0.004 | -0.004 | 0.009 |
| 154.2 | A | -0.0067 -0.1909 0.0585 | 0.000 | 0.060 | 0.006 | -0.018 | -0.001 | 0.002 | 0.022 |
| 162.0 | A | 0.2061 0.0952 0.0809 | 0.063 | 0.014 | 0.010 | 0.012 | 0.025 | 0.029 | 0.029 |
| 163.2 | A | 0.1769 -0.0449 -0.1082 | 0.046 | 0.003 | 0.017 | 0.007 | -0.028 | -0.012 | 0.022 |
| 203.1 | A | 0.0011 0.2635 0.0087 | 0.000 | 0.066 | 0.000 | 0.002 | 0.000 | 0.000 | 0.022 |
| 223.1 | A | -0.1361 -0.0864 -0.3935 | 0.015 | 0.006 | 0.122 | 0.027 | 0.042 | 0.009 | 0.047 |
| 227.5 | A | -0.0647 0.0166 0.1852 | 0.003 | 0.000 | 0.026 | 0.002 | -0.009 | -0.001 | 0.010 |
| 235.9 | A | 0.0754 0.1009 -0.0551 | 0.004 | 0.007 | 0.002 | -0.004 | -0.003 | 0.005 | 0.004 |
| 239.6 | A | 0.0603 0.2876 0.1507 | 0.002 | 0.057 | 0.016 | 0.030 | 0.006 | 0.012 | 0.025 |
| 243.2 | A | -0.2976 0.0486 0.0469 | 0.059 | 0.002 | 0.001 | 0.002 | -0.009 | -0.010 | 0.021 |
| 244.7 | A | -0.0929 -0.0168 -0.1108 | 0.006 | 0.000 | 0.008 | 0.001 | 0.007 | 0.001 | 0.005 |
| 253.5 | A | -0.2931 -0.1885 0.1749 | 0.052 | 0.022 | 0.019 | -0.020 | -0.031 | 0.034 | 0.031 |
| 256.5 | A | 0.3742 -0.0869 0.1913 | 0.083 | 0.004 | 0.022 | -0.010 | 0.043 | -0.019 | 0.037 |
| 264.8 | A | -0.0069 -0.0572 -0.0621 | 0.000 | 0.002 | 0.002 | 0.002 | 0.000 | 0.000 | 0.001 |
| 271.1 | A | 0.1670 -0.2066 0.0546 | 0.015 | 0.023 | 0.002 | -0.006 | 0.005 | -0.018 | 0.013 |
| 274.5 | A | 0.0620 0.1168 0.1629 | 0.002 | 0.007 | 0.014 | 0.010 | 0.005 | 0.004 | 0.008 |
| 276.0 | A | -0.0733 0.3595 0.0004 | 0.003 | 0.067 | 0.000 | 0.000 | 0.000 | -0.014 | 0.023 |
| 277.5 | A | -0.0023 -0.0969 0.0153 | 0.000 | 0.005 | 0.000 | -0.001 | 0.000 | 0.000 | 0.002 |
| 278.3 | A | 0.1503 0.0828 0.0476 | 0.011 | 0.003 | 0.001 | 0.002 | 0.004 | 0.006 | 0.005 |
| 298.3 | A | 0.0159 0.1582 -0.0288 | 0.000 | 0.011 | 0.000 | -0.002 | 0.000 | 0.001 | 0.004 |
| 302.8 | A | -0.0895 0.1849 -0.0147 | 0.003 | 0.015 | 0.000 | -0.001 | 0.001 | -0.007 | 0.006 |
| 304.0 | A | 0.1505 0.0318 -0.0198 | 0.010 | 0.000 | 0.000 | 0.000 | -0.001 | 0.002 | 0.003 |
| 304.6 | A | -0.1393 -0.0625 -0.0009 | 0.008 | 0.002 | 0.000 | 0.000 | 0.000 | 0.004 | 0.003 |
| 307.5 | A | 0.0090 -0.0326 0.0061 | 0.000 | 0.000 | 0.000 | 0.000 | 0.000 | 0.000 | 0.000 |
| 312.1 | A | -0.2426 0.1178 0.1851 | 0.024 | 0.006 | 0.014 | 0.009 | -0.018 | -0.011 | 0.014 |
| 314.2 | A | 0.0095 0.0586 0.2281 | 0.000 | 0.001 | 0.021 | 0.005 | 0.001 | 0.000 | 0.007 |
| 316.1 | A | 0.0206 0.0980 -0.0722 | 0.000 | 0.004 | 0.002 | -0.003 | -0.001 | 0.001 | 0.002 |
| 318.7 | A | 0.0925 0.0412 -0.5147 | 0.003 | 0.001 | 0.102 | -0.008 | -0.018 | 0.001 | 0.035 |
| 319.9 | A | 0.2401 0.2005 -0.0343 | 0.022 | 0.015 | 0.000 | -0.003 | -0.003 | 0.018 | 0.013 |
| 322.5 | A | 0.2027 0.1514 -0.1688 | 0.015 | 0.009 | 0.011 | -0.010 | -0.013 | 0.012 | 0.012 |
| 325.7 | A | -0.2563 -0.0215 0.0594 | 0.024 | 0.000 | 0.001 | 0.000 | -0.006 | 0.002 | 0.009 |
| 329.2 | A | -0.1295 0.0865 0.1066 | 0.006 | 0.003 | 0.004 | 0.003 | -0.005 | -0.004 | 0.004 |
| 336.6 | A | -0.1570 -0.0043 -0.1448 | 0.009 | 0.000 | 0.007 | 0.000 | 0.008 | 0.000 | 0.005 |
| 339.1 | A | 0.0480 0.2010 -0.1897 | 0.001 | 0.014 | 0.012 | -0.013 | -0.003 | 0.003 | 0.009 |
| 341.1 | A | -0.1882 0.1407 -0.0465 | 0.012 | 0.007 | 0.001 | -0.002 | 0.003 | -0.009 | 0.006 |
| 351.0 | A | 0.1846 -0.1580 0.0873 | 0.011 | 0.008 | 0.002 | -0.004 | 0.005 | -0.009 | 0.007 |

With ε∞, the static permittivity is:

```
 6.116  -0.198  -0.297
-0.198   5.982  -0.256
-0.297  -0.256   6.369
```

Its principal values are 5.64, 6.24 and 6.59, with a mean of 6.16, of which the lattice gives 53%. It is the value at fixed cell shape, harmonic and at 0 K.

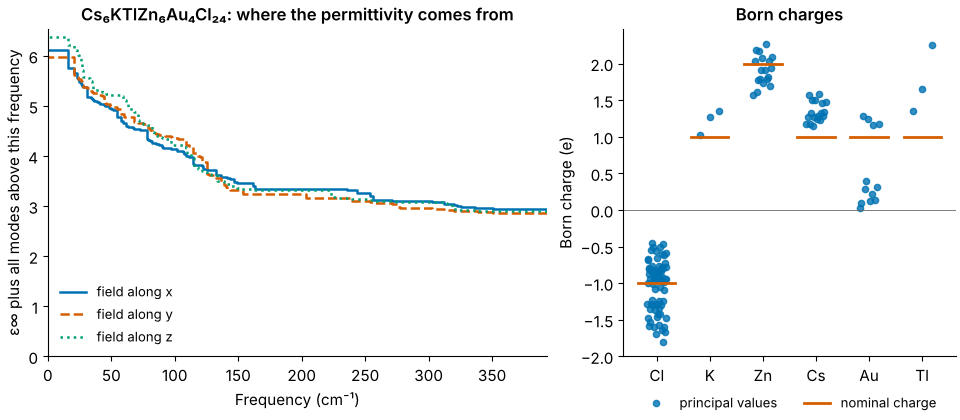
Left: the diagonal entries of the permittivity of polymorph F1 of Cs6KTlZn6Au4Cl24, as ε∞ plus what each real polar mode adds, summed from the highest mode down, so that they reach the static values at zero frequency. Right: the three principal values of the Born charge of each site, by element.

### Longitudinal modes

A long longitudinal wave of polarisation carries its own field, which stiffens it. For a wave along the unit vector q, the dynamical matrix gains 4π(e²/4πε₀) (q·p)(q·p)′/(V q·ε∞·q) between any two polar modes. The table has the polar modes' frequencies in cm⁻¹, in order, without that field and for waves along each axis. A row needn't be one mode throughout, since the field mixes them.

| No field | q along x | q along y | q along z |
| --- | --- | --- | --- |
| 16.1 | 16.6 | 16.1 | 16.3 |
| 20.7 | 20.9 | 21.3 | 20.9 |
| 22.8 | 23.0 | 22.9 | 22.9 |
| 24.2 | 24.2 | 24.3 | 24.2 |
| 24.8 | 24.9 | 24.8 | 24.9 |
| 26.0 | 26.1 | 26.1 | 26.1 |
| 26.8 | 26.9 | 26.8 | 26.9 |
| 27.2 | 27.2 | 27.4 | 27.4 |
| 28.0 | 28.0 | 28.0 | 28.4 |
| 31.0 | 31.6 | 31.2 | 31.1 |
| 32.9 | 32.9 | 32.9 | 32.9 |
| 34.1 | 34.1 | 34.2 | 34.2 |
| 35.0 | 35.1 | 35.1 | 35.2 |
| 35.8 | 35.8 | 35.9 | 36.1 |
| 36.1 | 36.3 | 36.1 | 36.3 |
| 39.1 | 39.1 | 39.1 | 39.1 |
| 40.0 | 40.0 | 40.0 | 40.0 |
| 41.1 | 41.2 | 41.2 | 41.1 |
| 42.9 | 43.0 | 43.0 | 43.1 |
| 44.0 | 44.0 | 44.3 | 44.1 |
| 44.7 | 44.8 | 44.8 | 44.8 |
| 45.3 | 45.3 | 45.5 | 45.3 |
| 46.0 | 46.0 | 46.1 | 46.0 |
| 48.1 | 48.2 | 48.1 | 48.2 |
| 48.9 | 49.0 | 49.1 | 49.0 |
| 49.7 | 49.7 | 49.7 | 49.7 |
| 51.4 | 51.5 | 51.5 | 51.4 |
| 53.2 | 53.2 | 53.2 | 53.2 |
| 54.3 | 54.4 | 54.5 | 54.3 |
| 54.7 | 55.3 | 54.8 | 54.8 |
| 57.3 | 57.4 | 57.4 | 57.3 |
| 57.9 | 58.2 | 58.2 | 57.9 |
| 58.9 | 59.2 | 58.9 | 59.1 |
| 60.2 | 60.2 | 60.6 | 60.3 |
| 61.4 | 61.7 | 61.4 | 61.7 |
| 62.5 | 62.7 | 62.5 | 62.6 |
| 63.2 | 63.4 | 63.2 | 63.8 |
| 64.4 | 64.4 | 64.4 | 64.4 |
| 67.2 | 67.3 | 67.2 | 67.4 |
| 67.9 | 68.1 | 68.6 | 68.1 |
| 71.2 | 71.2 | 71.3 | 71.5 |
| 71.7 | 71.7 | 71.7 | 72.4 |
| 72.4 | 72.5 | 72.4 | 72.8 |
| 75.1 | 75.1 | 75.2 | 75.3 |
| 77.8 | 78.7 | 78.0 | 77.9 |
| 79.1 | 79.5 | 79.3 | 79.2 |
| 80.2 | 80.5 | 80.6 | 80.2 |
| 81.9 | 82.5 | 82.1 | 82.8 |
| 84.0 | 84.0 | 84.3 | 84.3 |
| 85.1 | 85.3 | 85.4 | 85.4 |
| 86.3 | 86.3 | 86.3 | 86.6 |
| 87.4 | 87.6 | 87.5 | 87.6 |
| 89.8 | 90.0 | 89.8 | 90.0 |
| 90.0 | 90.1 | 90.1 | 90.1 |
| 91.1 | 91.4 | 91.1 | 91.1 |
| 92.3 | 92.3 | 92.4 | 92.4 |
| 94.7 | 94.8 | 94.7 | 94.7 |
| 97.2 | 97.3 | 97.3 | 97.7 |
| 98.0 | 98.0 | 98.2 | 98.7 |
| 101.6 | 102.0 | 101.6 | 101.6 |
| 102.3 | 102.3 | 102.6 | 102.3 |
| 106.4 | 106.6 | 106.4 | 106.5 |
| 107.4 | 107.6 | 107.5 | 107.5 |
| 108.7 | 109.2 | 109.5 | 108.8 |
| 109.8 | 109.8 | 109.8 | 110.8 |
| 111.0 | 111.1 | 111.0 | 111.1 |
| 112.3 | 112.3 | 112.3 | 112.3 |
| 114.0 | 114.8 | 114.9 | 114.2 |
| 115.0 | 116.3 | 115.3 | 117.0 |
| 118.1 | 118.1 | 118.6 | 119.4 |
| 119.8 | 119.9 | 120.0 | 119.8 |
| 121.2 | 121.2 | 121.7 | 121.8 |
| 122.0 | 123.2 | 122.4 | 122.9 |
| 125.7 | 126.1 | 126.8 | 126.4 |
| 126.8 | 126.9 | 128.8 | 127.0 |
| 128.8 | 128.9 | 129.4 | 129.4 |
| 132.7 | 133.4 | 133.6 | 132.7 |
| 133.6 | 134.2 | 133.8 | 135.6 |
| 136.2 | 136.4 | 136.2 | 136.4 |
| 136.8 | 137.5 | 137.6 | 136.8 |
| 138.4 | 138.5 | 139.7 | 139.0 |
| 140.6 | 140.6 | 140.9 | 140.8 |
| 141.3 | 141.6 | 142.7 | 141.7 |
| 143.2 | 143.6 | 146.5 | 145.5 |
| 146.6 | 148.3 | 146.7 | 146.6 |
| 149.4 | 149.6 | 149.5 | 149.8 |
| 150.0 | 150.6 | 150.0 | 150.7 |
| 151.7 | 151.8 | 152.1 | 152.7 |
| 154.2 | 154.2 | 157.5 | 154.6 |
| 162.0 | 162.6 | 162.7 | 162.3 |
| 163.2 | 166.3 | 163.6 | 164.1 |
| 203.1 | 203.1 | 205.5 | 203.1 |
| 223.1 | 223.5 | 223.3 | 225.8 |
| 227.5 | 227.6 | 227.5 | 229.7 |
| 235.9 | 236.0 | 236.0 | 236.0 |
| 239.6 | 239.6 | 241.7 | 240.3 |
| 243.2 | 244.3 | 243.3 | 243.3 |
| 244.7 | 245.3 | 244.7 | 245.1 |
| 253.5 | 254.4 | 254.4 | 254.2 |
| 256.5 | 261.5 | 256.7 | 257.9 |
| 264.8 | 264.8 | 264.9 | 264.9 |
| 271.1 | 272.0 | 271.7 | 271.2 |
| 274.5 | 274.6 | 274.6 | 275.2 |
| 276.0 | 276.2 | 277.4 | 276.0 |
| 277.5 | 277.5 | 278.1 | 277.5 |
| 278.3 | 279.1 | 281.0 | 278.3 |
| 298.3 | 298.3 | 298.9 | 298.3 |
| 302.8 | 302.9 | 303.6 | 302.8 |
| 304.0 | 304.2 | 304.1 | 304.0 |
| 304.6 | 305.2 | 304.8 | 304.6 |
| 307.5 | 307.5 | 307.6 | 307.5 |
| 312.1 | 313.2 | 312.4 | 312.4 |
| 314.2 | 314.2 | 314.3 | 314.7 |
| 316.1 | 316.1 | 316.3 | 316.1 |
| 318.7 | 318.8 | 318.7 | 319.9 |
| 319.9 | 320.8 | 320.8 | 321.9 |
| 322.5 | 323.3 | 323.4 | 325.4 |
| 325.7 | 327.6 | 325.7 | 326.8 |
| 329.2 | 330.2 | 329.5 | 330.0 |
| 336.6 | 337.3 | 336.6 | 337.2 |
| 339.1 | 339.2 | 339.9 | 340.6 |
| 341.1 | 342.4 | 342.0 | 341.5 |
| 351.0 | 352.2 | 351.8 | 351.3 |

The Lyddane–Sachs–Teller relation checks the bookkeeping: the product of the squared frequencies with the field, over that without it, has to equal ε(0)/ε∞ along q. Along x the product is 2.075, and 6.116/2.948 = 2.075. Along y the product is 2.084, and 5.982/2.870 = 2.084. Along z the product is 2.195, and 6.369/2.902 = 2.195.

Over all directions the highest polar vibration reaches 353 cm⁻¹, against 351 without the field.

### Error bars

The mean of ε∞ is 2.91 ± 0.02. Worked out again, it changes by 0.014 with ε∞ raised by the program's estimate of its error.

The mean static permittivity is 6.16 ± 0.41. Worked out again, it changes by 0.017 with every frequency raised by 0.16%, as the tests moved the first frozen mode, with its noise added in quadrature; by 0.407 with the Born charges raised by the program's estimate of their error; by 0.014 with ε∞ raised by the program's estimate of its error. In quadrature those give 0.407.

The error bars are numerical, and rounded up. They leave out the functional's own error, which is usually the larger, and all effects of temperature.

```
Our DFT code, r²SCAN, ε∞ and the Born charges: 42 atoms (P1 at rest), 2×2×2 k-points, 500 eV, 148 s on one NVIDIA GB200 GPU
```

### Limits

The static value is harmonic, at 0 K and fixed cell shape, and leaves out any conduction by ions or electrons.

## Raman spectrum: polymorph F1 of Cs6KTlZn6Au4Cl24

The state of this polymorph that was run is F1-1.

### The Raman tensors

A vibration scatters light if it changes the polarisability. The modes are from r²SCAN+rVV10. Third-order perturbation theory in r²SCAN, in our DFT code, gives how a shift of each atom changes the cell's polarisability. It bounds its own error by the change between its k-meshes and by a sum rule.

It returned these slopes of the polarisability in Å², for a shift of each atom along each axis, and 0.551 Å² as the bound on any one's error. They were then made to sum to zero over the atoms, and averaged over the symmetry.

| Atom | Shift | xx | yy | zz | yz | xz | xy |
| --- | --- | --- | --- | --- | --- | --- | --- |
| Cl1 | x | -2.4905 | -0.5993 | -0.9819 | 0.8348 | -2.5651 | -0.0595 |
| Cl1 | y | 0.3047 | 1.0702 | 0.1991 | -2.7267 | 1.1139 | -0.6977 |
| Cl1 | z | -2.7594 | -2.1920 | -5.3364 | -0.1027 | -0.7108 | 0.5658 |
| Cl2 | x | -1.0750 | -0.2092 | -0.6112 | 0.6136 | -1.6765 | -1.1445 |
| Cl2 | y | -1.2810 | -3.5086 | -0.8226 | -1.2263 | 0.6964 | -0.3804 |
| Cl2 | z | -1.7242 | -1.5162 | -3.8827 | -0.5976 | -0.9271 | 0.4969 |
| Cl3 | x | -2.8275 | -0.4355 | -1.7069 | 0.0924 | 2.5723 | -1.2295 |
| Cl3 | y | -1.1244 | -1.5898 | -0.1668 | 1.1293 | -0.0700 | -0.1482 |
| Cl3 | z | 2.7310 | 1.2785 | 5.3429 | -0.2744 | -1.7783 | -0.0040 |
| Cl4 | x | -4.2800 | -1.3670 | -1.9543 | 0.1092 | 1.1782 | -0.3779 |
| Cl4 | y | -0.2150 | 0.7747 | 0.6880 | 0.9658 | 0.1413 | -1.3162 |
| Cl4 | z | 1.3362 | 1.1071 | 3.1448 | 0.5913 | -1.7460 | 0.2227 |
| Cl5 | x | 3.8696 | 1.2488 | 2.0759 | -1.0621 | 2.0825 | -0.6030 |
| Cl5 | y | -1.2165 | 0.4263 | 0.0931 | 2.6186 | -1.0685 | 1.9230 |
| Cl5 | z | 2.4757 | 2.4921 | 5.9791 | -0.1463 | 2.2702 | -0.6383 |
| Cl6 | x | -3.1482 | -1.9162 | -1.6350 | -0.0704 | 1.8599 | -0.6863 |
| Cl6 | y | -1.0626 | -3.4873 | -1.4076 | 0.2922 | 0.0783 | -1.8304 |
| Cl6 | z | 2.2065 | 1.2845 | 2.7944 | -1.0042 | -0.9822 | -0.1202 |
| Cl7 | x | -4.1955 | -1.6686 | -2.1969 | 0.5016 | -0.9758 | 0.7032 |
| Cl7 | y | 1.5825 | 1.4873 | 1.1403 | -0.8542 | -0.0285 | -0.9582 |
| Cl7 | z | -2.9554 | -1.3953 | -4.1105 | 0.2731 | -1.2177 | 0.5087 |
| Cl8 | x | 3.4607 | 2.3521 | 1.7102 | -0.0300 | -0.6042 | 0.7670 |
| Cl8 | y | 0.8757 | 0.5752 | 1.4527 | -1.0385 | -0.0068 | 1.4821 |
| Cl8 | z | -1.5590 | -1.6488 | -2.9660 | 1.1638 | 1.4176 | 0.1201 |
| Cl9 | x | -3.9489 | -1.2180 | -2.1213 | -0.3601 | 0.3713 | 0.9501 |
| Cl9 | y | 0.7996 | 2.3387 | 2.2361 | 0.5607 | 0.0060 | -0.7727 |
| Cl9 | z | -0.1063 | 0.1083 | 1.2333 | 2.4704 | -1.2859 | -0.5994 |
| Cl10 | x | 4.5907 | 2.1452 | 1.7764 | 0.4675 | -0.3685 | 0.6104 |
| Cl10 | y | 0.4061 | 2.4566 | 0.7326 | -0.1073 | 0.2643 | 1.8002 |
| Cl10 | z | -0.8384 | -0.7103 | -2.2045 | 0.8023 | 1.6997 | 0.1237 |
| Cl11 | x | 3.2883 | 1.1588 | 1.8306 | -0.5467 | 0.6153 | -1.5503 |
| Cl11 | y | -3.1313 | -6.4922 | -1.7929 | 1.6895 | 0.5304 | 0.6434 |
| Cl11 | z | 2.2677 | 2.0201 | 4.2681 | -2.2404 | 1.3717 | -0.0173 |
| Cl12 | x | -2.8603 | -0.4145 | -1.1470 | 0.1643 | 1.2609 | -0.7050 |
| Cl12 | y | 0.0222 | 1.2986 | 0.7003 | 0.8269 | 0.0053 | -0.3668 |
| Cl12 | z | 1.3254 | 1.1677 | 2.5457 | 0.7514 | -1.2097 | 0.4300 |
| Cl13 | x | 4.6860 | 1.5462 | 1.8947 | -0.0222 | 1.0209 | 0.2809 |
| Cl13 | y | 0.5727 | 0.7779 | 1.1878 | 0.5216 | 0.4521 | 1.1100 |
| Cl13 | z | 1.1480 | 0.9250 | -0.7238 | 1.0597 | 1.1861 | -0.1018 |
| Cl14 | x | -2.9364 | -0.7388 | -1.2348 | 0.2223 | 1.6105 | 1.1505 |
| Cl14 | y | 1.2159 | 2.1191 | 0.6370 | 0.9364 | 0.1590 | -0.1488 |
| Cl14 | z | 1.1408 | 1.3195 | 4.7924 | 0.2577 | -0.7914 | 0.1382 |
| Cl15 | x | -3.4013 | -1.7098 | -1.0170 | -0.4533 | -1.8328 | 0.9320 |
| Cl15 | y | 0.6197 | 1.4670 | 0.6790 | -0.8916 | -0.2461 | -0.8450 |
| Cl15 | z | -2.3745 | -0.6239 | -3.6566 | 0.7539 | -0.1555 | -0.7710 |
| Cl16 | x | 6.8765 | 1.6964 | 2.3832 | 0.3503 | -1.4725 | 0.7045 |
| Cl16 | y | 1.8882 | -2.8131 | 0.7972 | -1.8272 | 0.0063 | 2.4485 |
| Cl16 | z | -1.0828 | -1.6131 | -2.2589 | 0.2695 | 2.0646 | 0.6521 |
| Cl17 | x | -4.5341 | -1.0194 | -1.7733 | 0.6352 | -1.0019 | 1.0784 |
| Cl17 | y | 1.8039 | 4.9437 | 1.6179 | -1.4005 | 0.3578 | -0.6901 |
| Cl17 | z | -1.7185 | -2.1489 | -2.0916 | 0.6189 | -0.7362 | 0.9960 |
| Cl18 | x | 6.4463 | 2.6339 | 1.6353 | 0.6679 | 0.1386 | 2.0265 |
| Cl18 | y | 3.1469 | 6.4185 | 1.1231 | -0.6399 | 0.9051 | 1.9077 |
| Cl18 | z | -0.7518 | 0.0803 | -1.2562 | 1.0314 | 1.2830 | 0.8433 |
| Cl19 | x | 3.4476 | 0.8590 | 1.9586 | 0.0863 | -0.0301 | -0.8351 |
| Cl19 | y | -0.4770 | -0.5414 | -0.4477 | -0.5464 | -0.3618 | 0.7356 |
| Cl19 | z | 0.0012 | -0.7466 | 1.9489 | -0.6309 | 1.1499 | -0.1595 |
| Cl20 | x | -2.9429 | -1.3233 | -0.3448 | 0.2223 | 0.7962 | -1.0421 |
| Cl20 | y | -1.9782 | -4.5679 | -1.1188 | 2.0957 | -0.3669 | -1.0564 |
| Cl20 | z | 2.6949 | 2.7153 | 3.7235 | -0.6765 | -0.1351 | -1.1450 |
| Cl21 | x | 1.0854 | 0.8046 | 2.3536 | -0.2109 | 1.9416 | 0.0229 |
| Cl21 | y | -0.2169 | -0.3048 | -0.6733 | 1.5778 | 0.0664 | 0.7629 |
| Cl21 | z | 1.6189 | 1.7858 | 3.0370 | 0.0503 | 1.7557 | -0.1326 |
| Cl22 | x | 1.9645 | 0.7301 | 0.7718 | 0.6335 | -0.3702 | -1.4377 |
| Cl22 | y | -1.7088 | -3.8603 | -2.3031 | 0.1964 | 0.4662 | 0.6362 |
| Cl22 | z | -0.4773 | -0.0691 | -0.4748 | -1.4487 | 0.5080 | 0.2948 |
| Cl23 | x | -2.7689 | -0.4123 | -1.2764 | 0.5548 | -1.5017 | 0.3388 |
| Cl23 | y | 0.6249 | 0.8589 | 1.1391 | -0.8970 | 0.3778 | -0.2366 |
| Cl23 | z | -1.6750 | -1.0580 | -3.9940 | 0.9321 | -1.2176 | 0.4458 |
| Cl24 | x | 1.2071 | 0.3115 | 1.7788 | 0.3480 | -1.0731 | 1.2651 |
| Cl24 | y | 1.3702 | 3.9403 | 1.6600 | -0.4283 | 0.2740 | 0.3551 |
| Cl24 | z | -0.8355 | -0.5912 | -2.8647 | 1.6444 | 1.2764 | 0.1839 |
| K1 | x | 0.2274 | -0.0546 | 0.1620 | 0.1458 | -0.2122 | 0.3105 |
| K1 | y | 0.2911 | 0.0347 | 0.1982 | -0.1836 | 0.2200 | -0.1717 |
| K1 | z | -0.1757 | -0.2187 | 0.0646 | -0.0104 | -0.0209 | 0.0561 |
| Zn1 | x | -1.2157 | -1.4658 | -0.3451 | 0.3782 | -0.0623 | -0.2869 |
| Zn1 | y | -0.0167 | -1.5129 | -0.7692 | -0.6341 | 0.3616 | -1.1472 |
| Zn1 | z | 0.7272 | -0.2782 | 0.9972 | -0.0796 | 0.0991 | -0.4149 |
| Zn2 | x | 1.1922 | 0.3145 | -0.6737 | -0.0004 | -0.9506 | 0.1555 |
| Zn2 | y | -0.3865 | -1.6553 | -0.7275 | 0.5245 | -0.0852 | -0.5451 |
| Zn2 | z | 0.9536 | -0.3330 | 0.0112 | -0.1801 | -0.6846 | 0.3126 |
| Zn3 | x | 0.5139 | -0.0965 | 0.5793 | -0.4166 | 0.3217 | 0.0300 |
| Zn3 | y | -0.4261 | -0.2243 | -0.5451 | -0.0234 | -0.1441 | -0.1986 |
| Zn3 | z | 0.1051 | -0.3623 | 0.0088 | -0.5727 | 0.4051 | -0.2353 |
| Zn4 | x | 0.6878 | 0.7329 | 0.3145 | 0.2035 | 0.4802 | -0.0651 |
| Zn4 | y | -0.7743 | -1.0209 | -0.8467 | -0.5847 | 0.2856 | 0.8609 |
| Zn4 | z | 0.1153 | -0.3131 | -0.8678 | -1.2312 | -0.4362 | 0.4403 |
| Zn5 | x | -0.1909 | -0.0886 | 0.2697 | -0.0165 | 0.0281 | -0.1371 |
| Zn5 | y | -0.3478 | -0.1546 | -1.0764 | -0.4402 | -0.1292 | -0.2905 |
| Zn5 | z | 0.4050 | 1.0057 | 0.4265 | -0.6029 | -0.1478 | 0.0000 |
| Zn6 | x | 1.2716 | -0.2266 | -0.2866 | -0.1192 | -0.3528 | 0.2773 |
| Zn6 | y | 0.4128 | 0.6682 | 0.0584 | -0.0004 | -0.2427 | -0.3805 |
| Zn6 | z | -0.2661 | 0.2864 | -0.3562 | -0.2005 | 0.5117 | -0.0262 |
| Cs1 | x | 0.4637 | -0.2269 | -0.0720 | -0.2346 | 0.2023 | 0.4043 |
| Cs1 | y | 0.3753 | -0.7858 | 0.2856 | 0.3828 | -0.3568 | -0.1353 |
| Cs1 | z | 0.2170 | 0.2749 | -0.7517 | 0.0728 | -0.1950 | -0.2735 |
| Cs2 | x | 0.1450 | 0.1827 | 0.6960 | -0.2654 | -0.0289 | 0.4256 |
| Cs2 | y | 0.3615 | 0.4036 | -0.6158 | 0.0729 | -0.1145 | -0.1852 |
| Cs2 | z | -0.1133 | 0.3461 | 0.0352 | -0.3910 | 0.5403 | -0.3079 |
| Cs3 | x | 0.6579 | -0.1623 | 0.4598 | -0.5523 | 0.4222 | -0.3462 |
| Cs3 | y | -0.1580 | -0.1109 | 0.1743 | -0.2794 | -0.2906 | -0.2093 |
| Cs3 | z | -0.0009 | -0.6292 | -0.0161 | 0.4487 | -0.0983 | -0.2359 |
| Cs4 | x | 0.0331 | -0.4441 | 0.3655 | -0.7363 | -0.0267 | -0.0614 |
| Cs4 | y | 0.1533 | 1.3966 | -0.3006 | -0.1781 | -0.5114 | -0.6604 |
| Cs4 | z | -0.0537 | -0.7318 | -0.3401 | -0.2199 | 0.5694 | -0.8392 |
| Cs5 | x | 0.2602 | 0.1661 | -1.5832 | -0.9121 | -0.0410 | -0.1779 |
| Cs5 | y | -0.0139 | -0.0890 | 0.3159 | 0.2838 | -0.9786 | 0.2093 |
| Cs5 | z | -0.3019 | 0.3717 | -0.5413 | 0.3333 | -1.0727 | -0.7061 |
| Cs6 | x | -0.6095 | -0.0109 | -0.8678 | -0.3043 | -0.1770 | -0.4223 |
| Cs6 | y | -0.4493 | 0.7971 | -0.0203 | -0.2359 | -0.5446 | 0.3897 |
| Cs6 | z | -0.2648 | -0.1395 | 0.3411 | -0.4674 | -0.7735 | -0.1003 |
| Au1 | x | -2.7506 | -0.4474 | -0.0878 | -0.0135 | 1.7373 | -0.7643 |
| Au1 | y | -1.6925 | 0.1437 | -1.1535 | 1.2710 | 0.2156 | -0.7650 |
| Au1 | z | 3.5420 | 0.9483 | -1.2455 | -0.2935 | -0.4965 | 0.2986 |
| Au2 | x | -0.5223 | 2.6107 | 0.4697 | -2.6347 | 0.1174 | -2.0223 |
| Au2 | y | -3.4754 | -0.9266 | -0.6840 | 1.3273 | -2.8385 | 1.2549 |
| Au2 | z | 1.5508 | 1.8020 | 1.5368 | -0.4713 | -0.5656 | -1.9095 |
| Au3 | x | -3.1784 | -0.7438 | -0.2858 | -0.0683 | 1.0180 | -0.6735 |
| Au3 | y | 0.6275 | 1.5217 | -0.5596 | -0.8024 | -0.7217 | 0.4525 |
| Au3 | z | 1.4681 | -1.1300 | -1.7058 | 0.0484 | 0.2781 | -0.5218 |
| Au4 | x | -0.1997 | -2.2166 | -1.7350 | 1.5182 | -0.9136 | 1.2725 |
| Au4 | y | 1.9570 | -1.7196 | 0.5325 | -1.4407 | 1.4823 | -0.8803 |
| Au4 | z | -2.3725 | -2.2803 | 0.1306 | 0.5721 | -1.2217 | 1.8345 |
| Tl1 | x | 3.7011 | -0.2778 | 0.4521 | 0.2802 | -3.5379 | 0.9221 |
| Tl1 | y | 0.7407 | -0.5532 | -1.6165 | 0.1135 | 0.6409 | -1.9552 |
| Tl1 | z | -5.6235 | -0.5899 | -0.7168 | -2.3034 | 0.2200 | 0.2957 |

Summing over the atoms with a mode's eigenvector, over the roots of the masses, gives its Raman tensor, in Å²/√amu. A degenerate mode has one for each partner.

| cm⁻¹ | Symmetry | xx | yy | zz | yz | xz | xy |
| --- | --- | --- | --- | --- | --- | --- | --- |
| 16.1 | A | -0.149 | 0.060 | 0.006 | -0.081 | 0.174 | -0.045 |
| 20.7 | A | -0.160 | 0.056 | -0.048 | 0.051 | -0.071 | 0.007 |
| 22.8 | A | -0.117 | -0.075 | 0.036 | 0.045 | 0.016 | -0.039 |
| 24.2 | A | -0.146 | 0.142 | 0.042 | 0.014 | 0.065 | -0.006 |
| 24.8 | A | -0.049 | 0.112 | -0.085 | -0.064 | -0.092 | 0.034 |
| 26.0 | A | -0.032 | 0.126 | -0.031 | -0.038 | -0.020 | -0.040 |
| 26.8 | A | 0.011 | -0.056 | -0.046 | 0.093 | 0.060 | -0.021 |
| 27.2 | A | -0.049 | -0.111 | 0.034 | 0.011 | -0.098 | -0.001 |
| 28.0 | A | 0.085 | -0.024 | -0.019 | -0.056 | 0.016 | -0.006 |
| 31.0 | A | -0.053 | 0.022 | -0.075 | 0.052 | 0.096 | -0.031 |
| 32.9 | A | -0.012 | -0.115 | 0.067 | -0.042 | -0.008 | -0.051 |
| 34.1 | A | -0.047 | -0.038 | -0.118 | -0.059 | 0.111 | -0.010 |
| 35.0 | A | -0.293 | 0.022 | 0.028 | 0.072 | -0.117 | 0.051 |
| 35.8 | A | -0.007 | 0.130 | 0.010 | 0.025 | -0.016 | 0.084 |
| 36.1 | A | 0.185 | -0.065 | -0.083 | -0.034 | -0.072 | 0.081 |
| 39.1 | A | -0.179 | -0.050 | -0.030 | -0.100 | 0.055 | 0.066 |
| 40.0 | A | 0.106 | 0.076 | -0.054 | -0.160 | 0.081 | -0.058 |
| 41.1 | A | -0.138 | -0.018 | 0.009 | 0.017 | -0.031 | 0.038 |
| 42.9 | A | 0.124 | -0.187 | -0.057 | 0.013 | -0.051 | 0.017 |
| 44.0 | A | 0.046 | 0.015 | 0.039 | 0.057 | -0.038 | -0.010 |
| 44.7 | A | 0.099 | 0.200 | -0.086 | 0.026 | -0.065 | 0.006 |
| 45.3 | A | -0.012 | 0.140 | 0.048 | -0.004 | 0.042 | 0.110 |
| 46.0 | A | -0.028 | 0.018 | 0.093 | -0.087 | 0.103 | -0.069 |
| 48.1 | A | -0.254 | -0.089 | -0.010 | -0.028 | 0.056 | -0.033 |
| 48.9 | A | -0.083 | 0.013 | 0.035 | -0.037 | -0.125 | 0.041 |
| 49.7 | A | -0.038 | -0.023 | 0.118 | -0.041 | -0.008 | 0.005 |
| 51.4 | A | 0.290 | -0.031 | -0.106 | 0.016 | -0.038 | 0.059 |
| 53.2 | A | 0.180 | -0.145 | -0.065 | 0.003 | 0.000 | 0.124 |
| 54.3 | A | -0.058 | -0.261 | -0.178 | 0.168 | -0.066 | 0.173 |
| 54.7 | A | -0.212 | 0.102 | -0.004 | 0.078 | 0.033 | 0.039 |
| 57.3 | A | -0.031 | 0.099 | -0.081 | 0.002 | 0.204 | -0.095 |
| 57.9 | A | 0.186 | -0.037 | -0.086 | -0.058 | 0.100 | 0.048 |
| 58.9 | A | -0.112 | -0.064 | -0.150 | -0.048 | -0.023 | -0.061 |
| 60.2 | A | -0.163 | -0.062 | -0.066 | 0.152 | -0.008 | 0.135 |
| 61.4 | A | 0.309 | -0.038 | -0.177 | 0.147 | -0.035 | -0.005 |
| 62.5 | A | 0.040 | -0.061 | -0.091 | 0.078 | 0.063 | 0.023 |
| 63.2 | A | -0.201 | -0.239 | 0.082 | 0.076 | 0.113 | -0.034 |
| 64.4 | A | -0.004 | -0.200 | -0.019 | 0.121 | -0.109 | 0.071 |
| 67.2 | A | -0.014 | -0.108 | -0.032 | 0.002 | -0.004 | -0.005 |
| 67.9 | A | 0.203 | -0.088 | 0.020 | 0.050 | 0.135 | -0.052 |
| 71.2 | A | 0.138 | -0.052 | 0.054 | 0.014 | -0.131 | -0.071 |
| 71.7 | A | 0.129 | 0.182 | -0.027 | 0.037 | -0.063 | -0.021 |
| 72.4 | A | 0.149 | -0.047 | -0.136 | 0.167 | -0.007 | -0.110 |
| 75.1 | A | 0.071 | -0.257 | 0.041 | 0.116 | 0.156 | 0.083 |
| 77.8 | A | 0.020 | 0.155 | -0.098 | -0.192 | 0.133 | -0.102 |
| 79.1 | A | 0.020 | 0.032 | 0.117 | 0.024 | -0.023 | -0.089 |
| 80.2 | A | -0.461 | 0.099 | 0.082 | 0.071 | -0.154 | -0.008 |
| 81.9 | A | 0.003 | -0.167 | 0.098 | 0.129 | -0.172 | -0.004 |
| 84.0 | A | -0.159 | 0.032 | -0.129 | -0.114 | -0.085 | -0.178 |
| 85.1 | A | 0.139 | -0.147 | 0.123 | -0.111 | -0.014 | -0.064 |
| 86.3 | A | 0.043 | -0.011 | -0.236 | -0.063 | 0.228 | 0.138 |
| 87.4 | A | 0.206 | 0.086 | 0.002 | 0.117 | 0.001 | -0.025 |
| 89.8 | A | -0.030 | -0.095 | -0.096 | -0.061 | -0.072 | 0.132 |
| 90.0 | A | -0.044 | 0.049 | 0.014 | 0.121 | -0.083 | 0.124 |
| 91.1 | A | 0.229 | 0.026 | 0.101 | 0.094 | 0.043 | -0.006 |
| 92.3 | A | -0.097 | -0.175 | 0.169 | 0.283 | -0.285 | -0.172 |
| 94.7 | A | -0.060 | -0.061 | 0.076 | 0.090 | 0.218 | -0.182 |
| 97.2 | A | 0.075 | -0.169 | -0.008 | -0.126 | 0.006 | -0.163 |
| 98.0 | A | -0.043 | 0.076 | -0.038 | 0.045 | 0.027 | 0.167 |
| 101.6 | A | -0.266 | 0.069 | 0.250 | 0.117 | -0.122 | 0.189 |
| 102.3 | A | -0.185 | 0.175 | 0.178 | -0.073 | -0.123 | 0.173 |
| 106.4 | A | 0.104 | 0.005 | 0.109 | -0.101 | -0.065 | -0.069 |
| 107.4 | A | -0.243 | -0.091 | -0.057 | 0.070 | 0.102 | 0.164 |
| 108.7 | A | -0.295 | -0.149 | 0.292 | -0.051 | 0.018 | 0.105 |
| 109.8 | A | -0.045 | -0.128 | 0.158 | 0.199 | 0.087 | 0.156 |
| 111.0 | A | -0.396 | -0.169 | 0.355 | 0.093 | -0.062 | -0.157 |
| 112.3 | A | -0.074 | -0.050 | -0.126 | 0.035 | 0.028 | 0.075 |
| 114.0 | A | 0.140 | -0.283 | -0.340 | -0.088 | -0.225 | 0.018 |
| 115.0 | A | 0.050 | -0.305 | 0.068 | -0.486 | 0.109 | 0.159 |
| 118.1 | A | -0.188 | 0.039 | 0.234 | -0.235 | -0.243 | -0.247 |
| 119.8 | A | 0.332 | -0.284 | 0.149 | -0.138 | 0.010 | -0.300 |
| 121.2 | A | -0.143 | 0.054 | -0.063 | 0.168 | -0.078 | 0.020 |
| 122.0 | A | 0.271 | -0.008 | -0.005 | 0.231 | -0.138 | 0.029 |
| 125.7 | A | 0.185 | -0.228 | 0.170 | 0.185 | -0.364 | 0.053 |
| 126.8 | A | 0.056 | -0.067 | -0.026 | 0.093 | 0.206 | -0.181 |
| 128.8 | A | -0.084 | 0.094 | -0.139 | 0.230 | 0.406 | -0.006 |
| 132.7 | A | -0.221 | 0.131 | 0.127 | -0.219 | 0.102 | 0.060 |
| 133.6 | A | 0.084 | -0.010 | 0.320 | -0.304 | -0.087 | -0.117 |
| 136.2 | A | -0.362 | 0.131 | -0.045 | 0.249 | -0.142 | -0.282 |
| 136.8 | A | 0.193 | 0.036 | 0.150 | 0.125 | -0.149 | 0.344 |
| 138.4 | A | 0.145 | 0.299 | -0.059 | -0.184 | 0.079 | 0.035 |
| 140.6 | A | -0.218 | 0.372 | -0.386 | -0.043 | 0.179 | 0.067 |
| 141.3 | A | -0.104 | 0.447 | -0.278 | 0.153 | -0.114 | -0.042 |
| 143.2 | A | 0.107 | -0.076 | 0.253 | -0.280 | 0.156 | 0.096 |
| 146.6 | A | -0.011 | -0.169 | 0.110 | 0.037 | 0.124 | -0.070 |
| 149.4 | A | 0.121 | -0.420 | -0.002 | 0.025 | -0.177 | 0.066 |
| 150.0 | A | 0.138 | -0.537 | 0.008 | -0.072 | 0.031 | 0.302 |
| 151.7 | A | 0.071 | -0.061 | -0.028 | -0.114 | 0.124 | -0.175 |
| 154.2 | A | -0.142 | 0.114 | 0.118 | -0.019 | -0.063 | 0.268 |
| 162.0 | A | -0.026 | -0.117 | -0.008 | -0.075 | 0.024 | 0.029 |
| 163.2 | A | 0.616 | 0.143 | -0.127 | 0.084 | 0.174 | -0.078 |
| 203.1 | A | 0.365 | 0.209 | 0.287 | -0.018 | 0.092 | -0.190 |
| 223.1 | A | -0.129 | -0.405 | -0.231 | 0.036 | -0.051 | 0.096 |
| 227.5 | A | -0.506 | -0.300 | -0.975 | -0.014 | -0.377 | 0.133 |
| 235.9 | A | 0.891 | 0.690 | 0.867 | 0.000 | -0.306 | -0.003 |
| 239.6 | A | 0.461 | 0.164 | 0.439 | -0.272 | 0.292 | -0.050 |
| 243.2 | A | 0.588 | 0.654 | 0.601 | -0.136 | 0.244 | 0.035 |
| 244.7 | A | 0.161 | -0.071 | 0.203 | 0.323 | -0.138 | -0.120 |
| 253.5 | A | 0.085 | -0.519 | 0.085 | 0.032 | 0.112 | -0.049 |
| 256.5 | A | -0.046 | -0.210 | 0.101 | 0.156 | -0.083 | 0.165 |
| 264.8 | A | 0.922 | 0.532 | 0.620 | -0.184 | -0.042 | -0.027 |
| 271.1 | A | 0.853 | 0.775 | 0.512 | -0.064 | -0.029 | 0.036 |
| 274.5 | A | -0.425 | -0.487 | -0.311 | 0.214 | 0.232 | -0.257 |
| 276.0 | A | 0.111 | 0.153 | 0.035 | 0.089 | -0.090 | 0.102 |
| 277.5 | A | -0.473 | -0.437 | -0.230 | -0.027 | 0.051 | -0.302 |
| 278.3 | A | -0.114 | 0.053 | -0.211 | -0.046 | -0.238 | 0.032 |
| 298.3 | A | 0.571 | 0.468 | 0.821 | 0.026 | -0.085 | 0.022 |
| 302.8 | A | -0.776 | -0.526 | -0.639 | 0.018 | -0.022 | 0.172 |
| 304.0 | A | -0.591 | -0.488 | -0.442 | 0.289 | -0.083 | 0.168 |
| 304.6 | A | -0.315 | -0.264 | -0.417 | 0.139 | 0.144 | -0.039 |
| 307.5 | A | -0.527 | -0.099 | -0.306 | -0.101 | 0.366 | 0.003 |
| 312.1 | A | -1.087 | -0.800 | -1.264 | -0.073 | 0.234 | 0.007 |
| 314.2 | A | -0.650 | -0.271 | -1.041 | 0.235 | -0.116 | 0.136 |
| 316.1 | A | 0.182 | 0.227 | 0.446 | 0.064 | 0.406 | -0.189 |
| 318.7 | A | -0.705 | -0.470 | -0.694 | 0.107 | -0.523 | -0.027 |
| 319.9 | A | -1.130 | -0.742 | -0.343 | -0.059 | -0.106 | -0.392 |
| 322.5 | A | 0.039 | -0.382 | -0.302 | 0.084 | -0.001 | 0.000 |
| 325.7 | A | 0.241 | 0.254 | 0.132 | 0.005 | -0.140 | 0.146 |
| 329.2 | A | 0.533 | 0.176 | 0.215 | 0.036 | -0.333 | 0.071 |
| 336.6 | A | 0.268 | 0.131 | 0.447 | -0.051 | 0.128 | 0.010 |
| 339.1 | A | -0.507 | -0.093 | -0.273 | -0.061 | 0.286 | -0.151 |
| 341.1 | A | 0.562 | 0.860 | 0.568 | -0.333 | -0.133 | 0.123 |
| 351.0 | A | 0.949 | 0.907 | 0.662 | -0.281 | 0.155 | -0.267 |

### The lines of a powder

A powder sees only a tensor's mean a and its anisotropy γ, summed in squares over any partners. The activity, here for each primitive cell, is 45a² + 7γ², and the depolarisation ratio is 3γ²/(45a² + 4γ²), which is 0.75 unless the mode keeps the whole symmetry. For the strongest line, at 16 cm⁻¹ (A), a² = 0.0008 and γ² = 0.1512 Å⁴/amu, so 45a² + 7γ² = 1.09. A line's area is the activity times (ν₀ − ν)⁴ (n + 1)/ν, where ν₀ is the laser's 18,797 cm⁻¹ and n is the mode's occupation, here 12.428 at 300 K. These modes include polar ones. Light that is sent straight back makes a wave along its own path, whose field mixes those modes and moves some of their scattering to other frequencies. So the waves were found for 300 directions, and each one's scattering was shared among the modes that it is made of, with a weight of 1/(1 + (Δ/15 cm⁻¹)⁴) for its distance Δ from each. That usually lowers a polar line's activity, and mixing can raise it. The depolarisation ratios are those of the plain tensors. For this line the activity that is seen becomes 1.07. As the share of the light that is sent straight back, this line's is 51.4 × 10⁻⁹ per cm and steradian.

| cm⁻¹ | Symmetry | a² | γ² | Activity (Å⁴/amu) | Activity seen | Depolarisation | Area (strongest = 100) | Kinetic energy and motion |
| --- | --- | --- | --- | --- | --- | --- | --- | --- |
| 16.1 | A | 0.0008 | 0.151 | 1.09 | 1.07 | 0.71 | 100.0 | Au 43%, Cs 21%, Cl 20% |
| 20.7 | A | 0.0026 | 0.0579 | 0.521 | 0.522 | 0.50 | 29.9 | Cs 40%, Cl 23%, Au 22% |
| 22.8 | A | 0.0027 | 0.0303 | 0.334 | 0.355 | 0.37 | 16.9 | Au 34%, Cl 29%, Cs 26% |
| 24.2 | A | 0.0002 | 0.0775 | 0.550 | 0.536 | 0.73 | 22.8 | Cs 39%, Cl 21%, Au 20% |
| 24.8 | A | 0.0001 | 0.0743 | 0.522 | 0.562 | 0.74 | 22.8 | Au 58%, Cl 24%, Cs 16% |
| 26.0 | A | 0.0004 | 0.0354 | 0.268 | 0.259 | 0.66 | 9.6 | Tl 30%, Cs 29%, Cl 18% |
| 26.8 | A | 0.0009 | 0.0421 | 0.335 | 0.298 | 0.60 | 10.3 | Cs 31%, Au 25%, Cl 23% |
| 27.2 | A | 0.0018 | 0.0449 | 0.394 | 0.348 | 0.52 | 11.8 | Cs 45%, Au 25%, Cl 19% |
| 28.0 | A | 0.0002 | 0.0215 | 0.159 | 0.195 | 0.68 | 6.2 | Cs 39%, Cl 24%, Au 18% |
| 31.0 | A | 0.0013 | 0.0462 | 0.380 | 0.435 | 0.57 | 11.4 | Cs 35%, Au 33%, Cl 21% |
| 32.9 | A | 0.0004 | 0.0382 | 0.286 | 0.285 | 0.67 | 6.6 | Au 35%, Cs 22%, Cl 19% |
| 34.1 | A | 0.0046 | 0.0535 | 0.581 | 0.652 | 0.38 | 14.2 | Cs 38%, Au 26%, Cl 20% |
| 35.0 | A | 0.0066 | 0.165 | 1.46 | 1.26 | 0.52 | 26.3 | Au 25%, Cl 25%, Tl 22% |
| 35.8 | A | 0.0020 | 0.0407 | 0.373 | 0.466 | 0.49 | 9.3 | Cs 32%, Au 30%, Cl 24% |
| 36.1 | A | 0.0002 | 0.107 | 0.753 | 0.695 | 0.74 | 13.6 | Cs 39%, Cl 24%, Au 23% |
| 39.1 | A | 0.0075 | 0.0721 | 0.841 | 0.816 | 0.35 | 13.7 | Au 29%, Cs 24%, Tl 17% |
| 40.0 | A | 0.0018 | 0.128 | 0.979 | 0.981 | 0.65 | 15.8 | Cs 38%, Au 27%, Cl 20% |
| 41.1 | A | 0.0024 | 0.0265 | 0.293 | 0.324 | 0.37 | 4.9 | Cs 48%, Cl 19%, Au 16% |
| 42.9 | A | 0.0016 | 0.0822 | 0.647 | 0.650 | 0.62 | 9.1 | Cs 38%, Cl 24%, Au 24% |
| 44.0 | A | 0.0011 | 0.0152 | 0.156 | 0.230 | 0.41 | 3.1 | Cs 39%, Au 25%, Cl 21% |
| 44.7 | A | 0.0051 | 0.0779 | 0.773 | 0.722 | 0.43 | 9.4 | Cs 36%, Au 25%, Cl 20% |
| 45.3 | A | 0.0034 | 0.0595 | 0.572 | 0.586 | 0.45 | 7.4 | Cs 42%, Cl 22%, Au 21% |
| 46.0 | A | 0.0008 | 0.0800 | 0.594 | 0.602 | 0.68 | 7.4 | Cs 41%, Cl 24% |
| 48.1 | A | 0.0139 | 0.0613 | 1.05 | 1.04 | 0.21 | 11.7 | Cs 42%, Au 31% |
| 48.9 | A | 0.0001 | 0.0676 | 0.479 | 0.480 | 0.73 | 5.2 | Cs 40%, Cl 27%, Zn 18% |
| 49.7 | A | 0.0004 | 0.0276 | 0.210 | 0.190 | 0.65 | 2.0 | Cs 31%, Cl 28%, Au 21% |
| 51.4 | A | 0.0026 | 0.148 | 1.15 | 1.22 | 0.63 | 12.1 | Cs 35%, Au 25%, Cl 23% |
| 53.2 | A | 0.0001 | 0.132 | 0.931 | 0.928 | 0.74 | 8.6 | Cs 40%, Au 27%, Cl 15% |
| 54.3 | A | 0.0274 | 0.219 | 2.77 | 2.52 | 0.31 | 22.6 | Cl 32%, Cs 31%, Au 27% |
| 54.7 | A | 0.0015 | 0.103 | 0.785 | 1.11 | 0.65 | 9.8 | Cs 32%, Au 22%, Cl 22% |
| 57.3 | A | 0 | 0.178 | 1.25 | 1.24 | 0.75 | 10.0 | Cs 29%, Cl 27%, Zn 15% |
| 57.9 | A | 0.0004 | 0.110 | 0.787 | 0.718 | 0.72 | 5.7 | Cl 44%, Cs 26%, Zn 24% |
| 58.9 | A | 0.0119 | 0.0252 | 0.711 | 0.605 | 0.12 | 4.7 | Cl 37%, Cs 29%, Zn 22% |
| 60.2 | A | 0.0094 | 0.134 | 1.36 | 1.37 | 0.42 | 10.2 | Au 29%, Cl 26%, Zn 21% |
| 61.4 | A | 0.0010 | 0.257 | 1.84 | 1.80 | 0.72 | 12.8 | Cs 38%, Cl 32%, Au 18% |
| 62.5 | A | 0.0014 | 0.0461 | 0.386 | 0.372 | 0.56 | 2.6 | Cl 37%, Zn 28%, Cs 27% |
| 63.2 | A | 0.0143 | 0.152 | 1.71 | 1.60 | 0.36 | 10.8 | Cl 45%, Zn 27%, Cs 19% |
| 64.4 | A | 0.0056 | 0.130 | 1.16 | 1.18 | 0.51 | 7.7 | Cl 33%, Zn 28%, Cs 18% |
| 67.2 | A | 0.0026 | 0.0076 | 0.172 | 0.211 | 0.15 | 1.3 | Cl 45%, Cs 35% |
| 67.9 | A | 0.0020 | 0.136 | 1.04 | 0.961 | 0.64 | 5.7 | Cs 29%, Cl 26%, Au 23% |
| 71.2 | A | 0.0022 | 0.0948 | 0.762 | 0.879 | 0.59 | 4.8 | Cl 52%, Zn 29%, Cs 16% |
| 71.7 | A | 0.0090 | 0.0528 | 0.774 | 0.830 | 0.26 | 4.4 | Cl 44%, Cs 24%, Zn 18% |
| 72.4 | A | 0.0001 | 0.184 | 1.29 | 1.34 | 0.74 | 7.0 | Cl 42%, Cs 20%, Zn 19% |
| 75.1 | A | 0.0023 | 0.232 | 1.73 | 1.62 | 0.67 | 7.9 | Cl 43%, Cs 27%, Zn 25% |
| 77.8 | A | 0.0006 | 0.244 | 1.73 | 1.78 | 0.73 | 8.2 | Cl 51%, Cs 23%, Zn 17% |
| 79.1 | A | 0.0032 | 0.0356 | 0.393 | 0.847 | 0.37 | 3.8 | Cl 40%, Zn 32%, Cs 21% |
| 80.2 | A | 0.0087 | 0.391 | 3.13 | 2.74 | 0.60 | 11.9 | Cl 59%, Zn 15% |
| 81.9 | A | 0.0005 | 0.193 | 1.37 | 1.43 | 0.73 | 6.0 | Cl 60%, Zn 26% |
| 84.0 | A | 0.0073 | 0.188 | 1.65 | 1.35 | 0.52 | 5.4 | Cl 47%, Zn 32% |
| 85.1 | A | 0.0014 | 0.127 | 0.953 | 1.18 | 0.66 | 4.6 | Cl 61%, Zn 21% |
| 86.3 | A | 0.0046 | 0.291 | 2.24 | 2.45 | 0.64 | 9.3 | Cl 67%, Zn 19% |
| 87.4 | A | 0.0096 | 0.0745 | 0.952 | 0.781 | 0.31 | 2.9 | Cl 51%, Zn 23%, Cs 19% |
| 89.8 | A | 0.0054 | 0.0829 | 0.824 | 0.764 | 0.43 | 2.7 | Cl 68% |
| 90.0 | A | 0 | 0.117 | 0.823 | 0.831 | 0.75 | 2.9 | Cl 58%, Zn 21%, Cs 17% |
| 91.1 | A | 0.0141 | 0.0639 | 1.08 | 1.08 | 0.21 | 3.7 | Cl 68% |
| 92.3 | A | 0.0012 | 0.668 | 4.73 | 4.70 | 0.74 | 15.8 | Cl 69% |
| 94.7 | A | 0.0002 | 0.285 | 2.00 | 1.87 | 0.74 | 6.0 | Cl 68% |
| 97.2 | A | 0.0012 | 0.173 | 1.27 | 1.22 | 0.70 | 3.7 | Cl 58% |
| 98.0 | A | 0 | 0.106 | 0.740 | 0.718 | 0.75 | 2.2 | Cl 52%, Zn 31% |
| 101.6 | A | 0.0003 | 0.400 | 2.81 | 2.88 | 0.74 | 8.1 | Cl 79% |
| 102.3 | A | 0.0032 | 0.281 | 2.11 | 2.20 | 0.67 | 6.1 | Cl 73%, Zn 15% |
| 106.4 | A | 0.0053 | 0.0674 | 0.709 | 0.870 | 0.40 | 2.3 | Cl 88% |
| 107.4 | A | 0.0170 | 0.156 | 1.86 | 2.20 | 0.34 | 5.6 | Cl 64%, Zn 19% |
| 108.7 | A | 0.0026 | 0.322 | 2.37 | 1.90 | 0.69 | 4.8 | Cl 85% |
| 109.8 | A | 0 | 0.280 | 1.96 | 2.08 | 0.75 | 5.1 | Cl 77% |
| 111.0 | A | 0.0049 | 0.557 | 4.12 | 4.12 | 0.68 | 9.9 | Cl 71%, Zn 22% |
| 112.3 | A | 0.0069 | 0.0274 | 0.503 | 0.513 | 0.20 | 1.2 | Cl 78% |
| 114.0 | A | 0.0259 | 0.382 | 3.84 | 4.29 | 0.43 | 9.8 | Cl 83% |
| 115.0 | A | 0.0039 | 0.952 | 6.84 | 5.68 | 0.72 | 12.8 | Cl 77% |
| 118.1 | A | 0.0008 | 0.660 | 4.65 | 4.69 | 0.74 | 10.1 | Cl 85% |
| 119.8 | A | 0.0043 | 0.628 | 4.59 | 3.82 | 0.70 | 8.0 | Cl 80% |
| 121.2 | A | 0.0025 | 0.134 | 1.05 | 1.68 | 0.62 | 3.5 | Cl 78%, Zn 16% |
| 122.0 | A | 0.0074 | 0.296 | 2.41 | 2.24 | 0.59 | 4.6 | Cl 74% |
| 125.7 | A | 0.0018 | 0.674 | 4.80 | 4.49 | 0.73 | 8.7 | Cl 77% |
| 126.8 | A | 0.0002 | 0.263 | 1.85 | 2.98 | 0.75 | 5.7 | Cl 76% |
| 128.8 | A | 0.0019 | 0.697 | 4.96 | 4.35 | 0.73 | 8.1 | Cl 81% |
| 132.7 | A | 0.0002 | 0.308 | 2.17 | 2.95 | 0.75 | 5.2 | Cl 73% |
| 133.6 | A | 0.0172 | 0.428 | 3.77 | 4.01 | 0.52 | 7.0 | Cl 83% |
| 136.2 | A | 0.0085 | 0.673 | 5.09 | 4.25 | 0.66 | 7.1 | Cl 82% |
| 136.8 | A | 0.0160 | 0.488 | 4.14 | 3.26 | 0.55 | 5.4 | Cl 81% |
| 138.4 | A | 0.0165 | 0.221 | 2.29 | 3.02 | 0.41 | 4.9 | Cl 82% |
| 140.6 | A | 0.0060 | 0.591 | 4.41 | 3.97 | 0.67 | 6.3 | Cl 81% |
| 141.3 | A | 0.0005 | 0.544 | 3.83 | 3.49 | 0.74 | 5.5 | Cl 85% |
| 143.2 | A | 0.0091 | 0.418 | 3.33 | 3.42 | 0.60 | 5.3 | Cl 85% |
| 146.6 | A | 0.0006 | 0.124 | 0.891 | 1.57 | 0.71 | 2.3 | Cl 84% |
| 149.4 | A | 0.0101 | 0.350 | 2.91 | 3.56 | 0.57 | 5.1 | Cl 85% |
| 150.0 | A | 0.0170 | 0.677 | 5.51 | 4.01 | 0.58 | 5.7 | Cl 88% |
| 151.7 | A | 0 | 0.191 | 1.34 | 1.25 | 0.75 | 1.7 | Cl 86% |
| 154.2 | A | 0.0009 | 0.296 | 2.11 | 2.10 | 0.73 | 2.8 | Cl 74%, K 18% |
| 162.0 | A | 0.0025 | 0.0313 | 0.332 | 1.48 | 0.39 | 1.8 | Cl 57%, K 40% |
| 163.2 | A | 0.0443 | 0.554 | 5.87 | 5.13 | 0.39 | 6.3 | Cl 92% |
| 203.1 | A | 0.0823 | 0.153 | 4.77 | 4.51 | 0.11 | 3.9 | Cl 79%, Zn 21%; stretches Zn–Cl |
| 223.1 | A | 0.0651 | 0.0974 | 3.61 | 5.64 | 0.09 | 4.1 | Cl 75%, Zn 25%; stretches Zn–Cl |
| 227.5 | A | 0.352 | 0.839 | 21.7 | 20.1 | 0.13 | 14.3 | Cl 79%, Zn 21%; stretches Zn–Cl |
| 235.9 | A | 0.666 | 0.317 | 32.2 | 32.4 | 0.03 | 21.8 | Cl 79%, Zn 21%; stretches Zn–Cl |
| 239.6 | A | 0.126 | 0.568 | 9.65 | 11.1 | 0.21 | 7.3 | Cl 75%, Zn 25%; stretches Zn–Cl |
| 243.2 | A | 0.377 | 0.241 | 18.7 | 14.8 | 0.04 | 9.5 | Cl 79%, Zn 21%; stretches Zn–Cl |
| 244.7 | A | 0.0096 | 0.479 | 3.78 | 7.74 | 0.61 | 4.9 | Cl 74%, Zn 25%; stretches Zn–Cl |
| 253.5 | A | 0.0136 | 0.413 | 3.50 | 3.54 | 0.55 | 2.1 | Cl 76%, Zn 24%; stretches Zn–Cl |
| 256.5 | A | 0.0027 | 0.248 | 1.86 | 2.29 | 0.67 | 1.4 | Cl 79%, Zn 21%; stretches Zn–Cl |
| 264.8 | A | 0.477 | 0.235 | 23.1 | 21.6 | 0.03 | 12.1 | Cl 84%; stretches Zn–Cl |
| 271.1 | A | 0.509 | 0.115 | 23.7 | 22.5 | 0.01 | 12.2 | Cl 81%, Zn 16%; stretches Zn–Cl |
| 274.5 | A | 0.166 | 0.522 | 11.1 | 9.97 | 0.16 | 5.3 | Cl 75%, Zn 24%; stretches Zn–Cl |
| 276.0 | A | 0.0100 | 0.0901 | 1.08 | 3.28 | 0.33 | 1.7 | Cl 78%, Zn 22%; stretches Zn–Cl |
| 277.5 | A | 0.145 | 0.334 | 8.84 | 7.38 | 0.13 | 3.9 | Cl 89%; stretches Zn–Cl |
| 278.3 | A | 0.0083 | 0.233 | 2.00 | 2.24 | 0.54 | 1.2 | Cl 82%, Zn 17%; stretches Zn–Cl |
| 298.3 | A | 0.384 | 0.124 | 18.2 | 21.0 | 0.02 | 9.8 | Cl 87%; stretches Zn–Cl |
| 302.8 | A | 0.419 | 0.138 | 19.8 | 16.7 | 0.02 | 7.6 | Cl 83%, Zn 16%; stretches Zn–Cl |
| 304.0 | A | 0.257 | 0.373 | 14.2 | 15.0 | 0.09 | 6.8 | Cl 91%; stretches Au–Cl |
| 304.6 | A | 0.110 | 0.143 | 5.96 | 5.06 | 0.08 | 2.3 | Cl 80%, Zn 20%; stretches Zn–Cl |
| 307.5 | A | 0.0965 | 0.570 | 8.33 | 8.63 | 0.26 | 3.8 | Cl 97%; stretches Au–Cl |
| 312.1 | A | 1.10 | 0.345 | 52.1 | 48.9 | 0.02 | 21.3 | Cl 78%, Zn 22%; stretches Zn–Cl |
| 314.2 | A | 0.427 | 0.706 | 24.2 | 34.8 | 0.10 | 15.0 | Cl 76%, Zn 23%; stretches Zn–Cl |
| 316.1 | A | 0.0812 | 0.676 | 8.38 | 11.4 | 0.32 | 4.9 | Cl 73%, Zn 26%; stretches Zn–Cl |
| 318.7 | A | 0.388 | 0.910 | 23.8 | 15.4 | 0.13 | 6.5 | Cl 73%, Zn 25%; stretches Zn–Cl |
| 319.9 | A | 0.546 | 0.971 | 31.4 | 22.7 | 0.10 | 9.5 | Cl 81%, Au 18%; stretches Au–Cl |
| 322.5 | A | 0.0463 | 0.171 | 3.28 | 6.25 | 0.19 | 2.6 | Cl 63%, Zn 36%; stretches Zn–Cl |
| 325.7 | A | 0.0436 | 0.136 | 2.91 | 3.50 | 0.16 | 1.4 | Cl 64%, Zn 35%; stretches Zn–Cl |
| 329.2 | A | 0.0948 | 0.467 | 7.53 | 7.26 | 0.23 | 2.9 | Cl 77%, Au 21%; stretches Au–Cl |
| 336.6 | A | 0.0796 | 0.133 | 4.51 | 5.07 | 0.10 | 2.0 | Cl 75%, Au 21%; stretches Au–Cl |
| 339.1 | A | 0.0847 | 0.453 | 6.99 | 10.0 | 0.24 | 3.9 | Cl 72%, Zn 24%; stretches Zn–Cl |
| 341.1 | A | 0.440 | 0.518 | 23.4 | 23.2 | 0.07 | 8.9 | Cl 76%; stretches Au–Cl |
| 351.0 | A | 0.704 | 0.595 | 35.9 | 33.3 | 0.05 | 12.2 | Cl 67%, Zn 32%; stretches Zn–Cl |

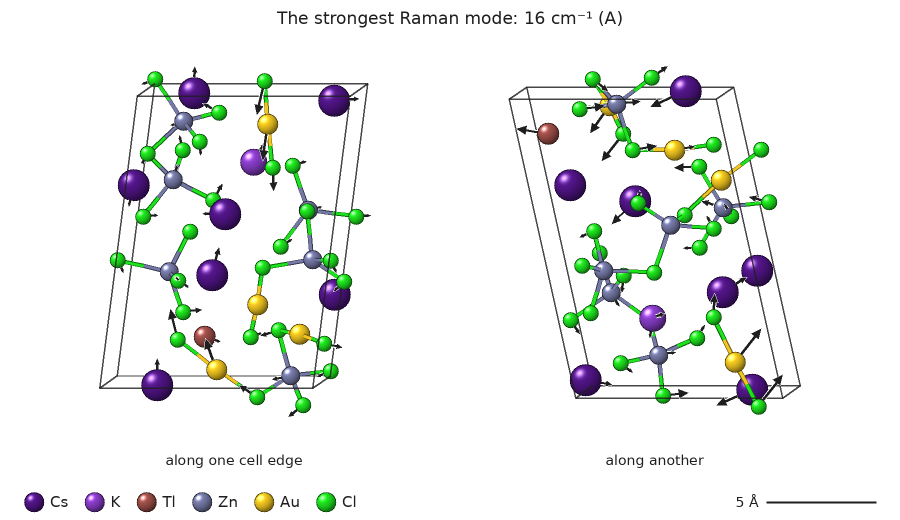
The strongest Raman mode of polymorph F1 of Cs6KTlZn6Au4Cl24, at 16 cm⁻¹ (A). Its kinetic energy and motion: Au 43%, Cs 21%, Cl 20%. The arrows give the atoms' displacements, much enlarged and seen along two edges of the cell. Those under 15% of the largest are left out.

With each line a Lorentzian of 6 cm⁻¹, an assumed width, the spectrum's peaks are as follows, in % of the tallest.

| cm⁻¹ | Height |
| --- | --- |
| 16 | 100.0 |
| 24 | 92.8 |
| 35 | 78.9 |
| 44 | 55.5 |
| 54 | 60.5 |
| 72 | 29.9 |
| 80 | 33.3 |
| 85 | 31.0 |
| 92 | 31.7 |
| 102 | 23.2 |
| 114 | 34.6 |
| 126 | 25.5 |
| 136 | 25.6 |
| 150 | 15.7 |
| 163 | 8.7 |
| 203 | 4.2 |
| 228 | 15.9 |
| 236 | 23.5 |
| 243 | 17.2 |
| 254 | 5.7 |
| 265 | 13.6 |
| 271 | 15.7 |
| 304 | 19.9 |
| 313 | 33.5 |
| 340 | 12.0 |
| 351 | 11.3 |

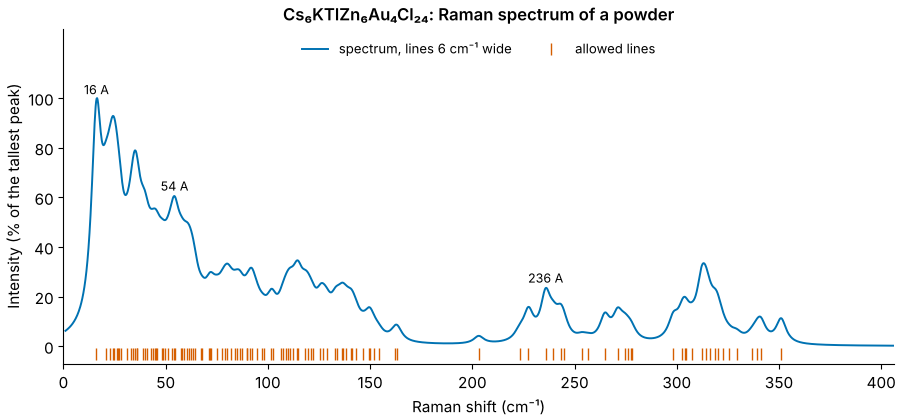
The Stokes Raman spectrum of a powder of polymorph F1 of Cs6KTlZn6Au4Cl24, for a laser at 532 nm and 300 K, with resonance left out, with an assumed width of 6 cm⁻¹. The ticks mark every real line that symmetry allows.

### Error bars

The program's bound of 0.551 Å² is 8% of the largest slope, 6.88 Å². An area goes as a slope's square, so the strongest lines' areas are within about 17%, and weak lines' less well.

The error bars are numerical, and rounded up. They leave out the functional's own error, which is usually the larger, and all effects of temperature.

```
Our DFT code, r²SCAN, the Raman tensors by third-order perturbation theory: 42 atoms (P1 at rest), 2×2×2 k-points, 500 eV, 10.5 min on one NVIDIA GB200 GPU
```

### Limits

The polarisability is the static one. Widths are assumed, and overtones and longitudinal lines are left out.

## The vibrations under pressure: polymorph F1 of Cs6KTlZn6Au4Cl24

The state of this polymorph that was run is F1-1.

The modes are from r²SCAN+rVV10, in our DFT code.

Pressure shortens bonds and usually raises their frequencies, and a mode that falls instead may point to a coming distortion. The elastic constants and the atoms' shifts under strain, from strained cells, gave the cell and the atoms for a small pressure of each sign. Each of those cells then had its force constants calculated as the relaxed one had, by displacements of 0.015 Å in r²SCAN+rVV10, in our DFT code.

### The squeezed cell

Its vectors, as rows in Å, are:

```
 9.4548   0.0045   0.0102
 0.0751   9.7136   0.0198
 3.1316   2.0291  13.5150
```

It returned this stress in GPa, positive in tension:

```
-0.1553   0.0011   0.0007
 0.0011  -0.1553  -0.0012
 0.0007  -0.0012  -0.1548
```

So its pressure is +0.1580 GPa from the relaxed cell's -0.0028, at a volume -1.20% from it. The largest force left on an atom is 3.7 meV/Å. Its displaced cells returned these forces in eV/Å, with the shifts in Å:

```
at rest
Cl1 0.00122 -0.00108 0.00304
Cl2 0.00007 0.00133 0.00193
Cl3 0.00127 0.00024 -0.00180
Cl4 0.00103 -0.00099 -0.00128
Cl5 -0.00146 0.00027 -0.00248
Cl6 0.00088 0.00022 0.00020
Cl7 0.00095 -0.00117 0.00118
Cl8 -0.00135 0.00054 -0.00065
Cl9 0.00007 0.00031 0.00003
Cl10 -0.00160 -0.00139 0.00064
Cl11 0.00038 0.00091 -0.00176
Cl12 0.00041 0.00178 -0.00299
Cl13 -0.00200 -0.00134 -0.00110
Cl14 0.00194 -0.00182 -0.00142
Cl15 0.00240 -0.00049 0.00278
Cl16 -0.00275 -0.00004 -0.00071
Cl17 0.00047 -0.00216 0.00131
Cl18 -0.00016 -0.00174 0.00005
Cl19 0.00007 0.00085 -0.00032
Cl20 0.00207 0.00224 -0.00126
Cl21 -0.00068 0.00055 -0.00037
Cl22 -0.00058 0.00077 0.00088
Cl23 0.00094 0.00019 0.00196
Cl24 -0.00068 -0.00131 0.00035
K1 -0.00001 -0.00035 0.00091
Zn1 0.00014 -0.00068 0.00056
Zn2 -0.00173 0.00064 0.00097
Zn3 -0.00021 0.00015 -0.00186
Zn4 -0.00166 0.00056 -0.00185
Zn5 0.00205 -0.00094 0.00112
Zn6 -0.00095 -0.00084 -0.00044
Cs1 0.00016 0.00058 -0.00026
Cs2 -0.00023 0.00172 -0.00063
Cs3 0.00014 0.00016 0.00024
Cs4 0.00045 0.00032 0.00069
Cs5 0.00020 0.00031 0.00086
Cs6 0.00059 0.00001 -0.00052
Au1 -0.00101 -0.00009 -0.00102
Au2 -0.00041 0.00042 0.00064
Au3 -0.00011 0.00071 -0.00016
Au4 -0.00084 -0.00033 0.00159
Tl1 0.00050 0.00098 0.00094

Cl1 moved by 0.01500 0.00001 0.00002
Cl1 -0.06072 0.00157 -0.05493
Cl2 0.00043 0.00154 0.00189
Cl3 0.00538 0.00056 -0.00300
Cl4 0.00116 -0.00110 -0.00137
Cl5 -0.00361 0.00005 0.00704
Cl6 0.00063 0.00023 0.00010
Cl7 0.00184 -0.00179 -0.00168
Cl8 -0.00204 0.00160 -0.00022
Cl9 0.00052 0.00040 -0.00043
Cl10 -0.00142 0.00000 -0.00015
Cl11 0.00029 0.00097 -0.00183
Cl12 0.00041 0.00179 -0.00319
Cl13 -0.00205 -0.00157 -0.00130
Cl14 0.00170 -0.00182 -0.00116
Cl15 0.00260 -0.00071 0.00325
Cl16 -0.00259 -0.00003 -0.00075
Cl17 0.00053 -0.00231 0.00166
Cl18 -0.00011 -0.00174 0.00014
Cl19 -0.00005 0.00067 -0.00011
Cl20 0.00194 0.00237 -0.00104
Cl21 0.00219 -0.00052 0.00208
Cl22 -0.00033 0.00082 0.00094
Cl23 0.00119 0.00026 0.00194
Cl24 -0.00014 -0.00094 0.00067
K1 0.01205 0.00452 0.00028
Zn1 0.00121 -0.00003 0.00101
Zn2 -0.00161 0.00084 0.00050
Zn3 -0.00078 0.00004 -0.00188
Zn4 -0.00125 0.00069 -0.00291
Zn5 0.00152 -0.00119 0.00152
Zn6 -0.00265 -0.00143 0.00057
Cs1 0.00027 0.00110 -0.00018
Cs2 -0.00001 0.00217 -0.00059
Cs3 -0.00062 -0.00034 0.00017
Cs4 0.00039 0.00030 0.00070
Cs5 0.00476 -0.00481 -0.00421
Cs6 0.00056 0.00002 -0.00066
Au1 0.03927 -0.00359 0.05405
Au2 -0.00031 0.00030 0.00050
Au3 0.00037 0.00033 0.00013
Au4 -0.00082 -0.00034 0.00146
Tl1 -0.00009 0.00112 0.00101

Cl1 moved by -0.01500 -0.00001 -0.00002
Cl1 0.06395 -0.00313 0.05940
Cl2 -0.00029 0.00112 0.00197
Cl3 -0.00274 -0.00007 -0.00060
Cl4 0.00089 -0.00088 -0.00118
Cl5 0.00067 0.00050 -0.01184
Cl6 0.00113 0.00021 0.00030
Cl7 0.00004 -0.00054 0.00412
Cl8 -0.00066 -0.00055 -0.00110
Cl9 -0.00039 0.00021 0.00050
Cl10 -0.00176 -0.00278 0.00143
Cl11 0.00046 0.00085 -0.00170
Cl12 0.00041 0.00177 -0.00280
Cl13 -0.00195 -0.00112 -0.00092
Cl14 0.00218 -0.00183 -0.00168
Cl15 0.00220 -0.00027 0.00230
Cl16 -0.00291 -0.00005 -0.00067
Cl17 0.00040 -0.00200 0.00095
Cl18 -0.00020 -0.00175 -0.00004
Cl19 0.00020 0.00103 -0.00053
Cl20 0.00220 0.00211 -0.00148
Cl21 -0.00362 0.00167 -0.00290
Cl22 -0.00083 0.00071 0.00083
Cl23 0.00069 0.00012 0.00198
Cl24 -0.00123 -0.00168 0.00003
K1 -0.01287 -0.00559 0.00157
Zn1 -0.00095 -0.00133 0.00011
Zn2 -0.00185 0.00044 0.00146
Zn3 0.00037 0.00028 -0.00185
Zn4 -0.00208 0.00043 -0.00077
Zn5 0.00257 -0.00068 0.00072
Zn6 0.00077 -0.00026 -0.00143
Cs1 0.00004 0.00000 -0.00034
Cs2 -0.00045 0.00126 -0.00065
Cs3 0.00090 0.00067 0.00030
Cs4 0.00051 0.00034 0.00068
Cs5 -0.00431 0.00530 0.00579
Cs6 0.00062 0.00001 -0.00037
Au1 -0.04128 0.00334 -0.05452
Au2 -0.00051 0.00054 0.00078
Au3 -0.00058 0.00111 -0.00047
Au4 -0.00086 -0.00032 0.00172
Tl1 0.00110 0.00083 0.00087

Cl1 moved by 0.00012 0.01500 0.00003
Cl1 0.00318 -0.03264 0.00820
Cl2 -0.00019 0.00096 0.00187
Cl3 0.00200 -0.00026 -0.00181
Cl4 0.00130 -0.00049 -0.00126
Cl5 -0.00179 -0.00657 -0.00328
Cl6 0.00089 0.00015 0.00037
Cl7 0.00034 -0.00156 0.00216
Cl8 -0.00161 0.00200 0.00072
Cl9 0.00030 0.00041 -0.00015
Cl10 0.00069 0.00255 -0.00089
Cl11 0.00044 0.00085 -0.00179
Cl12 0.00031 0.00220 -0.00325
Cl13 -0.00184 -0.00103 -0.00082
Cl14 0.00184 -0.00108 -0.00189
Cl15 0.00248 -0.00052 0.00286
Cl16 -0.00284 -0.00008 -0.00070
Cl17 0.00037 -0.00209 0.00116
Cl18 -0.00015 -0.00171 0.00003
Cl19 0.00005 0.00093 -0.00059
Cl20 0.00211 0.00211 -0.00133
Cl21 -0.00179 0.00076 -0.00146
Cl22 -0.00047 0.00125 0.00112
Cl23 0.00103 0.00032 0.00199
Cl24 -0.00081 -0.00090 0.00028
K1 0.00519 0.00211 0.00054
Zn1 0.00081 -0.00068 -0.00026
Zn2 -0.00197 0.00025 0.00111
Zn3 -0.00031 -0.00045 -0.00168
Zn4 -0.00160 0.00075 -0.00142
Zn5 0.00075 -0.00177 0.00147
Zn6 -0.00065 -0.00057 -0.00024
Cs1 0.00022 0.01169 -0.00284
Cs2 -0.00010 0.00122 -0.00030
Cs3 -0.00013 0.00013 -0.00003
Cs4 0.00044 0.00033 0.00074
Cs5 -0.00468 0.00540 0.00634
Cs6 0.00072 -0.00003 -0.00060
Au1 -0.00346 0.01391 -0.00732
Au2 -0.00046 0.00047 0.00060
Au3 -0.00013 0.00103 -0.00025
Au4 -0.00084 -0.00032 0.00159
Tl1 0.00036 0.00099 0.00098

Cl1 moved by -0.00012 -0.01500 -0.00003
Cl1 -0.00035 0.02986 -0.00099
Cl2 0.00034 0.00171 0.00200
Cl3 0.00053 0.00073 -0.00177
Cl4 0.00077 -0.00148 -0.00130
Cl5 -0.00114 0.00713 -0.00169
Cl6 0.00087 0.00029 0.00003
Cl7 0.00158 -0.00080 0.00019
Cl8 -0.00108 -0.00093 -0.00200
Cl9 -0.00016 0.00021 0.00021
Cl10 -0.00396 -0.00544 0.00224
Cl11 0.00032 0.00096 -0.00173
Cl12 0.00050 0.00135 -0.00273
Cl13 -0.00215 -0.00166 -0.00140
Cl14 0.00204 -0.00255 -0.00096
Cl15 0.00232 -0.00047 0.00268
Cl16 -0.00266 0.00000 -0.00072
Cl17 0.00056 -0.00222 0.00145
Cl18 -0.00017 -0.00178 0.00007
Cl19 0.00010 0.00077 -0.00005
Cl20 0.00203 0.00237 -0.00119
Cl21 0.00041 0.00034 0.00070
Cl22 -0.00070 0.00027 0.00064
Cl23 0.00086 0.00005 0.00192
Cl24 -0.00054 -0.00171 0.00043
K1 -0.00529 -0.00279 0.00128
Zn1 -0.00053 -0.00066 0.00138
Zn2 -0.00150 0.00103 0.00085
Zn3 -0.00011 0.00076 -0.00204
Zn4 -0.00172 0.00037 -0.00227
Zn5 0.00337 -0.00010 0.00077
Zn6 -0.00124 -0.00111 -0.00065
Cs1 0.00009 -0.00988 0.00214
Cs2 -0.00037 0.00220 -0.00096
Cs3 0.00041 0.00020 0.00050
Cs4 0.00046 0.00032 0.00063
Cs5 0.00525 -0.00488 -0.00482
Cs6 0.00047 0.00006 -0.00043
Au1 0.00102 -0.01393 0.00450
Au2 -0.00035 0.00038 0.00068
Au3 -0.00008 0.00040 -0.00008
Au4 -0.00085 -0.00034 0.00159
Tl1 0.00065 0.00096 0.00090

Cl1 moved by 0.00335 0.00217 0.01446
Cl1 -0.07002 0.00060 -0.15770
Cl2 0.00007 0.00131 0.00247
Cl3 0.00244 0.00035 -0.00375
Cl4 0.00100 -0.00081 -0.00223
Cl5 0.00654 -0.00147 0.00959
Cl6 0.00089 0.00036 0.00066
Cl7 -0.00211 0.00000 0.00308
Cl8 -0.00188 0.00393 0.00065
Cl9 0.00035 0.00017 -0.00063
Cl10 -0.00203 -0.00196 -0.00050
Cl11 0.00039 0.00061 -0.00136
Cl12 0.00018 0.00221 -0.00322
Cl13 -0.00199 -0.00117 0.00016
Cl14 0.00200 -0.00144 -0.00049
Cl15 0.00260 -0.00091 0.00435
Cl16 -0.00278 0.00014 -0.00016
Cl17 0.00065 -0.00241 0.00220
Cl18 -0.00009 -0.00183 0.00040
Cl19 0.00003 0.00052 0.00024
Cl20 0.00175 0.00242 -0.00056
Cl21 0.00322 -0.00096 0.00249
Cl22 -0.00074 0.00067 0.00012
Cl23 0.00117 -0.00013 0.00179
Cl24 -0.00096 -0.00080 0.00008
K1 0.00188 0.00035 0.00191
Zn1 0.00074 -0.00135 -0.00049
Zn2 -0.00190 0.00096 -0.00086
Zn3 -0.00017 -0.00029 -0.00086
Zn4 -0.00157 0.00083 -0.00412
Zn5 0.00195 -0.00091 0.00211
Zn6 -0.00239 -0.00111 0.00026
Cs1 0.00034 0.00076 0.00060
Cs2 -0.00028 0.00258 -0.00043
Cs3 -0.00059 -0.00070 0.00086
Cs4 0.00043 0.00037 -0.00008
Cs5 -0.00334 0.00457 0.00513
Cs6 0.00069 -0.00011 -0.00149
Au1 0.06500 -0.00738 0.13827
Au2 -0.00038 0.00018 0.00026
Au3 -0.00058 0.00067 0.00042
Au4 -0.00036 -0.00031 0.00101
Tl1 -0.00018 0.00150 -0.00021

Cl1 moved by -0.00335 -0.00217 -0.01446
Cl1 0.06714 -0.00173 0.15356
Cl2 0.00007 0.00136 0.00139
Cl3 0.00010 0.00012 0.00018
Cl4 0.00106 -0.00117 -0.00031
Cl5 -0.00912 0.00196 -0.01404
Cl6 0.00087 0.00008 -0.00027
Cl7 0.00398 -0.00233 -0.00069
Cl8 -0.00082 -0.00283 -0.00194
Cl9 -0.00022 0.00044 0.00069
Cl10 -0.00116 -0.00080 0.00178
Cl11 0.00038 0.00121 -0.00217
Cl12 0.00064 0.00135 -0.00277
Cl13 -0.00201 -0.00152 -0.00238
Cl14 0.00188 -0.00222 -0.00236
Cl15 0.00220 -0.00008 0.00119
Cl16 -0.00272 -0.00022 -0.00127
Cl17 0.00028 -0.00190 0.00040
Cl18 -0.00023 -0.00166 -0.00031
Cl19 0.00011 0.00119 -0.00088
Cl20 0.00239 0.00206 -0.00197
Cl21 -0.00470 0.00212 -0.00329
Cl22 -0.00041 0.00086 0.00165
Cl23 0.00071 0.00051 0.00213
Cl24 -0.00039 -0.00182 0.00063
K1 -0.00186 -0.00105 -0.00009
Zn1 -0.00048 0.00002 0.00164
Zn2 -0.00157 0.00032 0.00283
Zn3 -0.00025 0.00061 -0.00288
Zn4 -0.00174 0.00028 0.00045
Zn5 0.00214 -0.00097 0.00013
Zn6 0.00052 -0.00057 -0.00116
Cs1 -0.00003 0.00033 -0.00114
Cs2 -0.00017 0.00083 -0.00080
Cs3 0.00088 0.00103 -0.00038
Cs4 0.00047 0.00027 0.00147
Cs5 0.00386 -0.00407 -0.00350
Cs6 0.00050 0.00014 0.00047
Au1 -0.06203 0.00631 -0.13056
Au2 -0.00044 0.00067 0.00102
Au3 0.00035 0.00075 -0.00073
Au4 -0.00134 -0.00035 0.00218
Tl1 0.00117 0.00046 0.00210

Cl2 moved by 0.01500 0.00001 0.00002
Cl1 0.00158 -0.00135 0.00300
Cl2 -0.02108 -0.01395 -0.01879
Cl3 -0.00043 0.00082 -0.00229
Cl4 0.00075 -0.00065 -0.00136
Cl5 -0.00140 0.00026 -0.00240
Cl6 0.00088 0.00029 -0.00027
Cl7 0.00095 -0.00118 0.00119
Cl8 -0.00132 0.00056 -0.00068
Cl9 0.00000 0.00036 0.00016
Cl10 -0.00147 -0.00134 0.00066
Cl11 0.00028 0.00083 -0.00182
Cl12 0.00035 0.00181 -0.00280
Cl13 -0.00181 -0.00119 -0.00092
Cl14 0.00248 -0.00165 -0.00128
Cl15 0.00274 -0.00046 0.00278
Cl16 -0.00256 0.00018 -0.00030
Cl17 0.00104 -0.00089 0.00036
Cl18 0.00004 -0.00174 0.00008
Cl19 0.00106 0.00095 -0.00044
Cl20 0.00339 0.00182 -0.00211
Cl21 0.00892 0.00496 0.00372
Cl22 -0.00064 0.00091 0.00111
Cl23 -0.00021 -0.00046 0.00200
Cl24 -0.00124 -0.00238 0.00082
K1 -0.00011 0.00009 0.00014
Zn1 0.00035 -0.00082 0.00073
Zn2 -0.00226 0.00068 0.00086
Zn3 0.00041 0.00035 -0.00184
Zn4 -0.00510 -0.00060 0.00034
Zn5 0.00193 -0.00109 0.00084
Zn6 0.00808 0.01237 0.01735
Cs1 -0.00046 0.00026 -0.00033
Cs2 -0.00028 0.00169 -0.00057
Cs3 0.00013 0.00019 0.00013
Cs4 0.00170 -0.00216 0.00298
Cs5 0.00382 0.00318 -0.00222
Cs6 0.00218 -0.00212 -0.00113
Au1 -0.00095 -0.00013 -0.00108
Au2 -0.00069 0.00049 0.00081
Au3 -0.00014 0.00070 -0.00017
Au4 -0.00133 -0.00046 0.00203
Tl1 0.00042 0.00086 0.00071

Cl2 moved by -0.01500 -0.00001 -0.00002
Cl1 0.00086 -0.00081 0.00309
Cl2 0.02154 0.01681 0.02258
Cl3 0.00297 -0.00035 -0.00140
Cl4 0.00131 -0.00133 -0.00121
Cl5 -0.00152 0.00029 -0.00256
Cl6 0.00088 0.00015 0.00067
Cl7 0.00096 -0.00116 0.00116
Cl8 -0.00138 0.00052 -0.00063
Cl9 0.00014 0.00026 -0.00011
Cl10 -0.00173 -0.00143 0.00063
Cl11 0.00047 0.00098 -0.00171
Cl12 0.00047 0.00175 -0.00320
Cl13 -0.00219 -0.00150 -0.00128
Cl14 0.00140 -0.00200 -0.00155
Cl15 0.00205 -0.00052 0.00277
Cl16 -0.00294 -0.00026 -0.00114
Cl17 -0.00011 -0.00340 0.00226
Cl18 -0.00035 -0.00175 0.00002
Cl19 -0.00092 0.00075 -0.00020
Cl20 0.00077 0.00266 -0.00042
Cl21 -0.01017 -0.00379 -0.00436
Cl22 -0.00053 0.00062 0.00064
Cl23 0.00210 0.00075 0.00188
Cl24 -0.00012 -0.00024 -0.00012
K1 0.00010 -0.00080 0.00168
Zn1 -0.00007 -0.00054 0.00039
Zn2 -0.00121 0.00060 0.00109
Zn3 -0.00082 -0.00003 -0.00186
Zn4 0.00178 0.00170 -0.00404
Zn5 0.00218 -0.00078 0.00141
Zn6 -0.01034 -0.01404 -0.01821
Cs1 0.00078 0.00090 -0.00020
Cs2 -0.00019 0.00174 -0.00068
Cs3 0.00015 0.00014 0.00036
Cs4 -0.00078 0.00279 -0.00161
Cs5 -0.00353 -0.00271 0.00408
Cs6 -0.00099 0.00210 0.00007
Au1 -0.00108 -0.00005 -0.00096
Au2 -0.00013 0.00035 0.00047
Au3 -0.00007 0.00073 -0.00016
Au4 -0.00035 -0.00020 0.00117
Tl1 0.00059 0.00110 0.00117

Cl2 moved by 0.00012 0.01500 0.00003
Cl1 0.00143 -0.00145 0.00303
Cl2 -0.01577 -0.06699 -0.04480
Cl3 0.00190 -0.00025 0.00098
Cl4 0.00063 -0.00006 -0.00060
Cl5 -0.00143 0.00026 -0.00228
Cl6 0.00084 -0.00008 0.00057
Cl7 0.00099 -0.00121 0.00131
Cl8 -0.00140 0.00046 -0.00041
Cl9 0.00008 0.00040 0.00013
Cl10 -0.00149 -0.00122 0.00060
Cl11 0.00045 0.00119 -0.00150
Cl12 0.00057 0.00168 -0.00306
Cl13 -0.00162 -0.00036 -0.00101
Cl14 0.00196 -0.00119 -0.00133
Cl15 0.00204 -0.00015 0.00299
Cl16 -0.00241 0.00007 0.00002
Cl17 0.00136 -0.00112 0.00034
Cl18 -0.00051 -0.00202 0.00005
Cl19 0.00009 0.00127 -0.00057
Cl20 0.00222 0.00157 -0.00137
Cl21 0.00522 0.00162 0.00199
Cl22 -0.00046 0.00141 0.00110
Cl23 0.00076 0.01334 0.00856
Cl24 -0.00027 0.00288 -0.00167
K1 -0.00005 0.00026 0.00109
Zn1 -0.00007 -0.00039 0.00005
Zn2 -0.00189 -0.00054 0.00104
Zn3 -0.00230 -0.00390 -0.00458
Zn4 -0.00299 0.00182 -0.00022
Zn5 0.00191 -0.00143 0.00099
Zn6 0.01183 0.03624 0.04566
Cs1 0.00027 0.00012 -0.00052
Cs2 -0.00020 0.00164 -0.00076
Cs3 0.00016 0.00016 -0.00022
Cs4 -0.00201 0.00892 -0.00604
Cs5 0.00261 0.00293 -0.00104
Cs6 -0.00062 0.00240 0.00025
Au1 -0.00098 -0.00013 -0.00116
Au2 -0.00024 0.00082 0.00069
Au3 -0.00009 0.00076 -0.00024
Au4 -0.00105 -0.00030 0.00138
Tl1 0.00051 0.00058 0.00055

Cl2 moved by -0.00012 -0.01500 -0.00003
Cl1 0.00101 -0.00069 0.00306
Cl2 0.01525 0.06856 0.04649
Cl3 0.00066 0.00073 -0.00468
Cl4 0.00142 -0.00192 -0.00195
Cl5 -0.00149 0.00029 -0.00267
Cl6 0.00092 0.00052 -0.00017
Cl7 0.00092 -0.00114 0.00105
Cl8 -0.00130 0.00061 -0.00089
Cl9 0.00005 0.00021 -0.00007
Cl10 -0.00171 -0.00155 0.00068
Cl11 0.00030 0.00062 -0.00203
Cl12 0.00025 0.00188 -0.00294
Cl13 -0.00239 -0.00234 -0.00120
Cl14 0.00192 -0.00246 -0.00151
Cl15 0.00277 -0.00084 0.00256
Cl16 -0.00310 -0.00014 -0.00144
Cl17 -0.00042 -0.00320 0.00227
Cl18 0.00020 -0.00147 0.00005
Cl19 0.00005 0.00041 -0.00006
Cl20 0.00192 0.00292 -0.00113
Cl21 -0.00658 -0.00054 -0.00271
Cl22 -0.00070 0.00011 0.00066
Cl23 0.00110 -0.01272 -0.00455
Cl24 -0.00107 -0.00554 0.00243
K1 0.00003 -0.00099 0.00074
Zn1 0.00035 -0.00096 0.00107
Zn2 -0.00157 0.00184 0.00090
Zn3 0.00188 0.00423 0.00083
Zn4 -0.00031 -0.00069 -0.00351
Zn5 0.00219 -0.00044 0.00126
Zn6 -0.01298 -0.03699 -0.04406
Cs1 0.00005 0.00105 0.00000
Cs2 -0.00026 0.00180 -0.00049
Cs3 0.00011 0.00016 0.00071
Cs4 0.00279 -0.00802 0.00708
Cs5 -0.00231 -0.00238 0.00285
Cs6 0.00191 -0.00258 -0.00138
Au1 -0.00104 -0.00004 -0.00088
Au2 -0.00057 0.00003 0.00058
Au3 -0.00012 0.00067 -0.00008
Au4 -0.00063 -0.00036 0.00179
Tl1 0.00050 0.00137 0.00133

Cl2 moved by 0.00335 0.00217 0.01446
Cl1 0.00129 -0.00126 0.00359
Cl2 -0.02752 -0.05789 -0.10265
Cl3 0.00063 0.00231 0.01307
Cl4 0.00065 -0.00060 -0.00055
Cl5 -0.00128 0.00026 -0.00167
Cl6 0.00073 -0.00017 0.00176
Cl7 0.00116 -0.00105 0.00184
Cl8 -0.00166 0.00047 0.00026
Cl9 0.00012 0.00025 0.00083
Cl10 -0.00150 -0.00140 0.00107
Cl11 0.00028 0.00067 -0.00113
Cl12 0.00054 0.00146 -0.00191
Cl13 -0.00131 -0.00108 -0.00165
Cl14 0.00191 -0.00185 -0.00233
Cl15 0.00215 -0.00036 0.00286
Cl16 -0.00210 0.00056 0.00069
Cl17 -0.00029 -0.00212 0.00018
Cl18 0.00002 -0.00181 0.00051
Cl19 0.00061 0.00105 -0.00108
Cl20 0.00244 0.00159 -0.00190
Cl21 0.00972 0.00507 0.00142
Cl22 -0.00018 0.00115 0.00176
Cl23 0.00093 0.00758 0.00494
Cl24 -0.00041 -0.00206 0.00050
K1 -0.00112 0.00058 0.00001
Zn1 -0.00013 -0.00060 -0.00141
Zn2 -0.00236 0.00048 0.00196
Zn3 -0.00074 -0.00103 -0.00369
Zn4 -0.00250 0.00082 0.00261
Zn5 0.00173 -0.00104 -0.00036
Zn6 0.01924 0.05218 0.07300
Cs1 0.00014 0.00005 -0.00033
Cs2 -0.00018 0.00184 -0.00140
Cs3 0.00016 -0.00029 -0.00153
Cs4 0.00223 -0.00458 0.00582
Cs5 -0.00157 -0.00117 0.00454
Cs6 0.00068 0.00030 0.00051
Au1 -0.00109 -0.00016 -0.00179
Au2 -0.00004 0.00073 0.00069
Au3 -0.00021 0.00100 -0.00059
Au4 -0.00149 -0.00046 0.00162
Tl1 0.00033 0.00060 -0.00009

Cl2 moved by -0.00335 -0.00217 -0.01446
Cl1 0.00115 -0.00090 0.00249
Cl2 0.02610 0.05589 0.10170
Cl3 0.00188 -0.00180 -0.01635
Cl4 0.00141 -0.00137 -0.00202
Cl5 -0.00164 0.00029 -0.00328
Cl6 0.00104 0.00062 -0.00139
Cl7 0.00075 -0.00130 0.00051
Cl8 -0.00104 0.00060 -0.00158
Cl9 0.00001 0.00036 -0.00078
Cl10 -0.00170 -0.00138 0.00021
Cl11 0.00048 0.00114 -0.00239
Cl12 0.00028 0.00210 -0.00409
Cl13 -0.00269 -0.00161 -0.00054
Cl14 0.00197 -0.00179 -0.00050
Cl15 0.00265 -0.00063 0.00270
Cl16 -0.00343 -0.00065 -0.00215
Cl17 0.00121 -0.00221 0.00246
Cl18 -0.00033 -0.00168 -0.00041
Cl19 -0.00047 0.00064 0.00045
Cl20 0.00169 0.00289 -0.00060
Cl21 -0.01093 -0.00390 -0.00211
Cl22 -0.00099 0.00038 -0.00002
Cl23 0.00096 -0.00718 -0.00102
Cl24 -0.00094 -0.00056 0.00020
K1 0.00110 -0.00129 0.00182
Zn1 0.00041 -0.00076 0.00255
Zn2 -0.00110 0.00081 -0.00003
Zn3 0.00032 0.00135 -0.00001
Zn4 -0.00080 0.00030 -0.00633
Zn5 0.00237 -0.00084 0.00262
Zn6 -0.01961 -0.04949 -0.06924
Cs1 0.00018 0.00112 -0.00019
Cs2 -0.00028 0.00160 0.00015
Cs3 0.00012 0.00061 0.00201
Cs4 -0.00138 0.00542 -0.00459
Cs5 0.00194 0.00177 -0.00284
Cs6 0.00051 -0.00029 -0.00156
Au1 -0.00092 -0.00001 -0.00024
Au2 -0.00078 0.00011 0.00057
Au3 0.00000 0.00043 0.00027
Au4 -0.00018 -0.00019 0.00155
Tl1 0.00068 0.00136 0.00197

Cl3 moved by 0.01500 0.00001 0.00002
Cl1 0.00522 -0.00039 0.00321
Cl2 -0.00163 0.00198 0.00165
Cl3 -0.03265 -0.00911 0.03101
Cl4 0.00067 -0.00106 -0.00120
Cl5 -0.00164 0.00031 -0.00306
Cl6 0.00094 0.00023 0.00014
Cl7 0.00151 -0.00119 0.00150
Cl8 -0.00108 0.00047 -0.00083
Cl9 -0.00027 0.00036 0.00035
Cl10 -0.00099 -0.00157 0.00087
Cl11 0.00042 0.00093 -0.00185
Cl12 0.00044 0.00173 -0.00289
Cl13 -0.00195 -0.00111 -0.00095
Cl14 0.00235 -0.00159 -0.00123
Cl15 0.00243 -0.00045 0.00265
Cl16 -0.00275 -0.00004 -0.00086
Cl17 0.00024 -0.00185 0.00068
Cl18 -0.00013 -0.00176 -0.00013
Cl19 0.00086 0.00136 -0.00068
Cl20 0.00248 0.00172 -0.00179
Cl21 0.00900 0.00350 -0.00773
Cl22 -0.00040 0.00193 0.00142
Cl23 -0.00056 -0.00065 0.00187
Cl24 -0.00126 -0.00210 0.00018
K1 0.00905 -0.00506 0.00102
Zn1 -0.00041 -0.00089 0.00070
Zn2 -0.00181 0.00022 0.00097
Zn3 0.00113 0.00020 -0.00194
Zn4 -0.00258 0.00044 0.00159
Zn5 0.00187 -0.00123 0.00041
Zn6 0.01222 0.00884 -0.02784
Cs1 -0.00137 0.00110 -0.00072
Cs2 -0.00028 0.00151 -0.00043
Cs3 0.00057 0.00043 0.00047
Cs4 0.00054 0.00030 0.00074
Cs5 0.00110 0.00047 0.00108
Cs6 0.00066 0.00004 -0.00041
Au1 -0.00072 0.00010 -0.00139
Au2 -0.00047 0.00048 0.00078
Au3 -0.00033 0.00090 -0.00015
Au4 -0.00102 -0.00041 0.00177
Tl1 0.00061 0.00092 0.00100

Cl3 moved by -0.01500 -0.00001 -0.00002
Cl1 -0.00290 -0.00179 0.00288
Cl2 0.00177 0.00071 0.00231
Cl3 0.03505 0.00992 -0.03433
Cl4 0.00139 -0.00092 -0.00137
Cl5 -0.00128 0.00024 -0.00187
Cl6 0.00082 0.00021 0.00027
Cl7 0.00040 -0.00115 0.00086
Cl8 -0.00162 0.00061 -0.00047
Cl9 0.00040 0.00025 -0.00029
Cl10 -0.00220 -0.00122 0.00041
Cl11 0.00034 0.00088 -0.00167
Cl12 0.00037 0.00184 -0.00310
Cl13 -0.00204 -0.00158 -0.00125
Cl14 0.00153 -0.00205 -0.00161
Cl15 0.00237 -0.00053 0.00291
Cl16 -0.00276 -0.00003 -0.00055
Cl17 0.00069 -0.00246 0.00194
Cl18 -0.00018 -0.00173 0.00023
Cl19 -0.00070 0.00034 0.00004
Cl20 0.00166 0.00276 -0.00072
Cl21 -0.01022 -0.00235 0.00687
Cl22 -0.00077 -0.00039 0.00033
Cl23 0.00245 0.00094 0.00207
Cl24 -0.00010 -0.00051 0.00052
K1 -0.00853 0.00399 0.00087
Zn1 0.00069 -0.00047 0.00041
Zn2 -0.00166 0.00106 0.00098
Zn3 -0.00155 0.00013 -0.00176
Zn4 -0.00074 0.00067 -0.00527
Zn5 0.00224 -0.00063 0.00183
Zn6 -0.01448 -0.01040 0.02662
Cs1 0.00169 0.00005 0.00020
Cs2 -0.00018 0.00193 -0.00082
Cs3 -0.00030 -0.00013 -0.00002
Cs4 0.00036 0.00034 0.00062
Cs5 -0.00074 0.00010 0.00061
Cs6 0.00053 -0.00002 -0.00063
Au1 -0.00132 -0.00028 -0.00064
Au2 -0.00035 0.00037 0.00049
Au3 0.00012 0.00053 -0.00018
Au4 -0.00067 -0.00025 0.00141
Tl1 0.00039 0.00103 0.00087

Cl3 moved by 0.00012 0.01500 0.00003
Cl1 0.00157 -0.00157 0.00316
Cl2 0.00065 0.00086 0.00408
Cl3 -0.00859 -0.03148 0.02973
Cl4 0.00071 0.00012 -0.00101
Cl5 -0.00162 0.00015 -0.00282
Cl6 0.00082 0.00013 0.00016
Cl7 0.00094 -0.00147 0.00101
Cl8 -0.00149 0.00033 -0.00058
Cl9 -0.00040 0.00144 -0.00042
Cl10 -0.00152 -0.00066 0.00053
Cl11 0.00038 0.00100 -0.00186
Cl12 0.00043 0.00194 -0.00294
Cl13 -0.00228 -0.00088 -0.00130
Cl14 0.00212 -0.00133 -0.00115
Cl15 0.00239 -0.00040 0.00268
Cl16 -0.00269 -0.00016 -0.00067
Cl17 0.00054 -0.00219 0.00104
Cl18 -0.00021 -0.00159 0.00019
Cl19 0.00012 0.00107 -0.00049
Cl20 0.00222 0.00192 -0.00144
Cl21 0.00279 0.00016 -0.00285
Cl22 0.00034 0.00294 0.00194
Cl23 0.00036 0.01006 -0.00399
Cl24 -0.00066 0.00223 0.00096
K1 -0.00382 0.00261 0.00067
Zn1 0.00025 -0.00027 0.00062
Zn2 -0.00147 0.00014 0.00085
Zn3 -0.00126 -0.00453 -0.00265
Zn4 -0.00181 0.00076 -0.00084
Zn5 0.00213 -0.00265 0.00025
Zn6 0.00862 0.01308 -0.03029
Cs1 0.00068 0.00026 -0.00038
Cs2 -0.00027 0.00140 -0.00049
Cs3 0.00032 0.00315 0.00385
Cs4 0.00050 0.00055 0.00110
Cs5 0.00049 0.00118 0.00136
Cs6 0.00058 -0.00027 -0.00067
Au1 -0.00097 0.00008 -0.00092
Au2 -0.00036 0.00053 0.00067
Au3 -0.00011 0.00071 -0.00006
Au4 -0.00089 -0.00036 0.00160
Tl1 0.00046 0.00102 0.00137

Cl3 moved by -0.00012 -0.01500 -0.00003
Cl1 0.00087 -0.00058 0.00292
Cl2 -0.00049 0.00184 -0.00012
Cl3 0.01087 0.03229 -0.03285
Cl4 0.00135 -0.00210 -0.00155
Cl5 -0.00130 0.00040 -0.00213
Cl6 0.00094 0.00031 0.00025
Cl7 0.00096 -0.00087 0.00135
Cl8 -0.00121 0.00074 -0.00072
Cl9 0.00054 -0.00084 0.00049
Cl10 -0.00168 -0.00211 0.00075
Cl11 0.00038 0.00081 -0.00166
Cl12 0.00039 0.00162 -0.00304
Cl13 -0.00171 -0.00180 -0.00091
Cl14 0.00176 -0.00232 -0.00170
Cl15 0.00241 -0.00059 0.00288
Cl16 -0.00282 0.00009 -0.00074
Cl17 0.00039 -0.00213 0.00158
Cl18 -0.00010 -0.00190 -0.00009
Cl19 0.00002 0.00062 -0.00014
Cl20 0.00191 0.00257 -0.00106
Cl21 -0.00419 0.00091 0.00215
Cl22 -0.00147 -0.00137 -0.00016
Cl23 0.00150 -0.00958 0.00778
Cl24 -0.00068 -0.00490 -0.00028
K1 0.00395 -0.00337 0.00119
Zn1 0.00003 -0.00108 0.00049
Zn2 -0.00200 0.00115 0.00110
Zn3 0.00085 0.00485 -0.00107
Zn4 -0.00150 0.00036 -0.00289
Zn5 0.00197 0.00078 0.00199
Zn6 -0.01035 -0.01510 0.02886
Cs1 -0.00036 0.00092 -0.00014
Cs2 -0.00020 0.00204 -0.00077
Cs3 -0.00005 -0.00280 -0.00326
Cs4 0.00040 0.00010 0.00027
Cs5 -0.00015 -0.00064 0.00031
Cs6 0.00061 0.00029 -0.00037
Au1 -0.00105 -0.00026 -0.00112
Au2 -0.00046 0.00032 0.00061
Au3 -0.00010 0.00072 -0.00027
Au4 -0.00079 -0.00030 0.00158
Tl1 0.00055 0.00093 0.00049

Cl3 moved by 0.00335 0.00217 0.01446
Cl1 0.00102 -0.00100 0.00139
Cl2 -0.00065 0.00407 0.01641
Cl3 0.02306 0.02262 -0.09738
Cl4 0.00120 -0.00079 -0.00272
Cl5 -0.00153 -0.00001 -0.00160
Cl6 0.00108 0.00018 0.00110
Cl7 0.00144 -0.00092 0.00207
Cl8 -0.00152 0.00069 -0.00046
Cl9 0.00056 -0.00057 0.00047
Cl10 -0.00118 -0.00151 0.00045
Cl11 0.00035 0.00057 -0.00110
Cl12 0.00068 0.00175 -0.00254
Cl13 -0.00156 -0.00144 -0.00015
Cl14 0.00218 -0.00167 -0.00138
Cl15 0.00225 -0.00060 0.00366
Cl16 -0.00270 0.00011 0.00024
Cl17 0.00021 -0.00224 0.00195
Cl18 -0.00031 -0.00150 0.00116
Cl19 -0.00002 0.00051 0.00000
Cl20 0.00174 0.00245 -0.00067
Cl21 -0.00598 -0.00111 0.00187
Cl22 -0.00062 0.00193 0.00005
Cl23 0.00039 -0.00790 0.00424
Cl24 -0.00115 -0.00070 -0.00067
K1 0.00127 -0.00094 0.00277
Zn1 -0.00046 -0.00127 -0.00088
Zn2 -0.00222 0.00103 0.00024
Zn3 0.00060 0.00054 0.00236
Zn4 -0.00110 0.00052 -0.00347
Zn5 0.00136 -0.00063 0.00123
Zn6 -0.01974 -0.02199 0.06549
Cs1 0.00008 0.00067 0.00105
Cs2 -0.00011 0.00193 -0.00100
Cs3 0.00052 0.00327 0.00483
Cs4 -0.00001 0.00099 -0.00103
Cs5 0.00049 0.00124 0.00369
Cs6 0.00117 -0.00061 -0.00144
Au1 -0.00059 -0.00017 -0.00036
Au2 -0.00016 0.00046 0.00036
Au3 -0.00014 0.00135 -0.00064
Au4 -0.00052 -0.00028 0.00104
Tl1 0.00065 0.00097 -0.00064

Cl3 moved by -0.00335 -0.00217 -0.01446
Cl1 0.00142 -0.00116 0.00468
Cl2 0.00082 -0.00148 -0.01285
Cl3 -0.02228 -0.02420 0.09740
Cl4 0.00086 -0.00118 0.00014
Cl5 -0.00139 0.00055 -0.00334
Cl6 0.00068 0.00027 -0.00070
Cl7 0.00048 -0.00142 0.00031
Cl8 -0.00118 0.00038 -0.00085
Cl9 -0.00041 0.00117 -0.00042
Cl10 -0.00202 -0.00126 0.00082
Cl11 0.00041 0.00123 -0.00242
Cl12 0.00014 0.00181 -0.00345
Cl13 -0.00244 -0.00125 -0.00204
Cl14 0.00170 -0.00198 -0.00145
Cl15 0.00254 -0.00039 0.00190
Cl16 -0.00281 -0.00019 -0.00165
Cl17 0.00072 -0.00208 0.00068
Cl18 -0.00001 -0.00198 -0.00104
Cl19 0.00016 0.00119 -0.00062
Cl20 0.00240 0.00204 -0.00184
Cl21 0.00458 0.00221 -0.00256
Cl22 -0.00054 -0.00039 0.00169
Cl23 0.00151 0.00830 -0.00034
Cl24 -0.00020 -0.00191 0.00138
K1 -0.00130 0.00023 -0.00094
Zn1 0.00073 -0.00009 0.00199
Zn2 -0.00125 0.00026 0.00169
Zn3 -0.00101 -0.00022 -0.00605
Zn4 -0.00221 0.00060 -0.00028
Zn5 0.00274 -0.00124 0.00104
Zn6 0.01970 0.02226 -0.06996
Cs1 0.00024 0.00050 -0.00157
Cs2 -0.00035 0.00150 -0.00024
Cs3 -0.00026 -0.00273 -0.00404
Cs4 0.00091 -0.00035 0.00238
Cs5 -0.00017 -0.00073 -0.00204
Cs6 0.00002 0.00064 0.00039
Au1 -0.00142 0.00000 -0.00167
Au2 -0.00065 0.00039 0.00091
Au3 -0.00007 0.00009 0.00031
Au4 -0.00115 -0.00038 0.00213
Tl1 0.00036 0.00098 0.00250

Cl4 moved by 0.01500 0.00001 0.00002
Cl1 0.00135 -0.00082 0.00294
Cl2 -0.00021 0.00094 0.00166
Cl3 0.00091 -0.00007 -0.00150
Cl4 -0.10867 0.00337 0.05451
Cl5 -0.00180 -0.00002 -0.00262
Cl6 0.00102 0.00034 -0.00033
Cl7 0.00149 -0.00094 0.00138
Cl8 0.00187 0.00259 -0.00352
Cl9 0.00355 0.00348 0.00342
Cl10 0.00224 -0.00094 -0.00018
Cl11 0.00068 0.00080 -0.00198
Cl12 0.00115 0.00142 -0.00245
Cl13 -0.00238 -0.00127 -0.00106
Cl14 0.00247 -0.00211 -0.00102
Cl15 0.00228 -0.00056 0.00259
Cl16 -0.00280 -0.00002 -0.00071
Cl17 0.00077 -0.00231 0.00112
Cl18 -0.00040 -0.00160 -0.00012
Cl19 0.00008 0.00088 0.00000
Cl20 0.00221 0.00221 -0.00138
Cl21 0.00050 0.00081 -0.00041
Cl22 0.01361 -0.00360 0.00394
Cl23 0.00176 -0.00432 -0.00384
Cl24 0.00616 0.00450 -0.00688
K1 -0.00102 -0.00079 0.00035
Zn1 -0.00188 -0.00085 0.00136
Zn2 -0.00140 0.00068 0.00070
Zn3 0.07020 -0.00920 -0.04910
Zn4 -0.00219 0.00054 -0.00172
Zn5 -0.00140 -0.00359 -0.00111
Zn6 -0.00183 0.00092 -0.00070
Cs1 0.00815 0.00625 0.00350
Cs2 0.00046 0.00149 -0.00130
Cs3 0.00187 -0.00056 0.00030
Cs4 0.00064 0.00039 0.00113
Cs5 0.00182 0.00025 0.00050
Cs6 0.00030 0.00006 0.00043
Au1 -0.00087 -0.00009 -0.00087
Au2 -0.00041 0.00045 0.00083
Au3 -0.00026 0.00078 -0.00019
Au4 -0.00081 -0.00036 0.00166
Tl1 0.00078 0.00088 0.00070

Cl4 moved by -0.01500 -0.00001 -0.00002
Cl1 0.00109 -0.00134 0.00314
Cl2 0.00035 0.00173 0.00221
Cl3 0.00163 0.00055 -0.00210
Cl4 0.10674 -0.00418 -0.05327
Cl5 -0.00112 0.00057 -0.00233
Cl6 0.00074 0.00010 0.00074
Cl7 0.00041 -0.00140 0.00098
Cl8 -0.00462 -0.00157 0.00228
Cl9 -0.00338 -0.00279 -0.00330
Cl10 -0.00553 -0.00181 0.00150
Cl11 0.00008 0.00101 -0.00154
Cl12 -0.00033 0.00214 -0.00354
Cl13 -0.00162 -0.00141 -0.00114
Cl14 0.00141 -0.00153 -0.00183
Cl15 0.00252 -0.00043 0.00297
Cl16 -0.00271 -0.00006 -0.00071
Cl17 0.00015 -0.00200 0.00150
Cl18 0.00009 -0.00189 0.00022
Cl19 0.00007 0.00082 -0.00064
Cl20 0.00193 0.00227 -0.00113
Cl21 -0.00187 0.00029 -0.00034
Cl22 -0.01448 0.00499 -0.00214
Cl23 0.00011 0.00473 0.00775
Cl24 -0.00745 -0.00703 0.00747
K1 0.00101 0.00009 0.00148
Zn1 0.00217 -0.00051 -0.00025
Zn2 -0.00208 0.00060 0.00125
Zn3 -0.06653 0.00869 0.04168
Zn4 -0.00113 0.00058 -0.00197
Zn5 0.00554 0.00172 0.00333
Zn6 -0.00005 -0.00264 -0.00016
Cs1 -0.00822 -0.00539 -0.00422
Cs2 -0.00093 0.00195 0.00006
Cs3 -0.00159 0.00086 0.00020
Cs4 0.00026 0.00026 0.00024
Cs5 -0.00142 0.00037 0.00123
Cs6 0.00089 -0.00003 -0.00147
Au1 -0.00115 -0.00008 -0.00117
Au2 -0.00041 0.00039 0.00044
Au3 0.00005 0.00065 -0.00014
Au4 -0.00087 -0.00030 0.00151
Tl1 0.00022 0.00107 0.00117

Cl4 moved by 0.00012 0.01500 0.00003
Cl1 0.00111 -0.00058 0.00318
Cl2 0.00041 0.00226 0.00212
Cl3 0.00120 0.00135 -0.00175
Cl4 0.00439 -0.02216 -0.01487
Cl5 -0.00127 0.00066 -0.00249
Cl6 0.00089 0.00033 -0.00003
Cl7 0.00092 -0.00080 0.00113
Cl8 0.00050 0.00168 -0.00239
Cl9 0.00353 0.00131 0.00258
Cl10 -0.00254 -0.00198 0.00087
Cl11 0.00025 0.00092 -0.00168
Cl12 0.00052 0.00136 -0.00310
Cl13 -0.00194 -0.00169 -0.00120
Cl14 0.00189 -0.00239 -0.00158
Cl15 0.00241 -0.00055 0.00286
Cl16 -0.00275 0.00018 -0.00091
Cl17 0.00034 -0.00218 0.00150
Cl18 -0.00008 -0.00193 -0.00002
Cl19 0.00013 0.00069 -0.00012
Cl20 0.00200 0.00244 -0.00128
Cl21 -0.00069 0.00094 -0.00013
Cl22 -0.00570 0.00054 -0.00048
Cl23 -0.00098 0.00365 0.00874
Cl24 0.00370 0.00131 -0.00348
K1 -0.00022 -0.00108 0.00082
Zn1 -0.00029 -0.00105 0.00102
Zn2 -0.00180 0.00122 0.00108
Zn3 -0.01059 0.00432 0.00463
Zn4 -0.00154 0.00024 -0.00219
Zn5 0.00201 0.00175 0.00188
Zn6 -0.00052 -0.00298 -0.00064
Cs1 0.00702 0.00507 0.00273
Cs2 -0.00093 0.00276 0.00135
Cs3 -0.00041 0.00118 0.00027
Cs4 0.00036 0.00029 0.00039
Cs5 -0.00006 0.00189 -0.00039
Cs6 0.00057 0.00013 -0.00017
Au1 -0.00101 -0.00037 -0.00109
Au2 -0.00038 0.00040 0.00070
Au3 -0.00010 0.00048 -0.00013
Au4 -0.00091 -0.00034 0.00166
Tl1 0.00054 0.00071 0.00060

Cl4 moved by -0.00012 -0.01500 -0.00003
Cl1 0.00133 -0.00158 0.00290
Cl2 -0.00026 0.00041 0.00175
Cl3 0.00135 -0.00087 -0.00186
Cl4 -0.00175 0.01994 0.01207
Cl5 -0.00165 -0.00011 -0.00246
Cl6 0.00087 0.00011 0.00043
Cl7 0.00099 -0.00154 0.00123
Cl8 -0.00322 -0.00062 0.00111
Cl9 -0.00335 -0.00070 -0.00248
Cl10 -0.00068 -0.00080 0.00041
Cl11 0.00051 0.00089 -0.00184
Cl12 0.00029 0.00220 -0.00290
Cl13 -0.00206 -0.00100 -0.00101
Cl14 0.00199 -0.00126 -0.00126
Cl15 0.00239 -0.00043 0.00270
Cl16 -0.00275 -0.00026 -0.00051
Cl17 0.00059 -0.00214 0.00112
Cl18 -0.00023 -0.00156 0.00012
Cl19 0.00002 0.00101 -0.00052
Cl20 0.00214 0.00205 -0.00124
Cl21 -0.00067 0.00016 -0.00061
Cl22 0.00450 0.00101 0.00223
Cl23 0.00287 -0.00324 -0.00486
Cl24 -0.00507 -0.00397 0.00420
K1 0.00020 0.00037 0.00101
Zn1 0.00057 -0.00031 0.00010
Zn2 -0.00167 0.00006 0.00086
Zn3 0.00979 -0.00376 -0.00810
Zn4 -0.00178 0.00087 -0.00151
Zn5 0.00211 -0.00361 0.00039
Zn6 -0.00139 0.00127 -0.00022
Cs1 -0.00688 -0.00393 -0.00333
Cs2 0.00045 0.00066 -0.00258
Cs3 0.00073 -0.00094 0.00029
Cs4 0.00054 0.00035 0.00098
Cs5 0.00043 -0.00116 0.00200
Cs6 0.00061 -0.00010 -0.00087
Au1 -0.00100 0.00020 -0.00096
Au2 -0.00044 0.00045 0.00058
Au3 -0.00011 0.00095 -0.00020
Au4 -0.00077 -0.00032 0.00152
Tl1 0.00047 0.00124 0.00127

Cl4 moved by 0.00335 0.00217 0.01446
Cl1 0.00114 -0.00092 0.00210
Cl2 -0.00001 0.00203 0.00256
Cl3 0.00126 0.00059 -0.00321
Cl4 0.02920 -0.01643 -0.05274
Cl5 -0.00161 0.00036 -0.00240
Cl6 0.00097 0.00013 0.00084
Cl7 0.00087 -0.00140 0.00115
Cl8 -0.00347 -0.00088 0.00075
Cl9 0.00499 0.00365 0.00270
Cl10 -0.00187 -0.00142 0.00008
Cl11 0.00002 0.00097 -0.00115
Cl12 0.00044 0.00164 -0.00281
Cl13 -0.00176 -0.00142 0.00001
Cl14 0.00201 -0.00176 -0.00085
Cl15 0.00240 -0.00056 0.00387
Cl16 -0.00275 0.00008 -0.00019
Cl17 0.00023 -0.00202 0.00198
Cl18 -0.00014 -0.00200 0.00073
Cl19 0.00027 0.00093 0.00006
Cl20 0.00188 0.00236 -0.00080
Cl21 -0.00106 0.00090 -0.00028
Cl22 0.00086 -0.00056 -0.00051
Cl23 -0.00301 0.00880 0.01055
Cl24 -0.00539 -0.00433 0.00165
K1 0.00014 -0.00048 0.00215
Zn1 0.00069 -0.00026 -0.00037
Zn2 -0.00214 0.00078 -0.00048
Zn3 -0.02998 0.00413 0.02332
Zn4 -0.00162 0.00020 -0.00267
Zn5 0.00064 0.00030 0.00194
Zn6 0.00009 -0.00389 0.00112
Cs1 0.00812 0.00590 0.00433
Cs2 -0.00185 0.00355 0.00437
Cs3 0.00037 0.00011 0.00100
Cs4 0.00024 0.00022 -0.00060
Cs5 0.00015 -0.00083 0.00315
Cs6 0.00082 0.00004 -0.00161
Au1 -0.00075 -0.00008 -0.00038
Au2 -0.00024 0.00048 0.00033
Au3 -0.00021 0.00069 -0.00031
Au4 -0.00056 -0.00028 0.00118
Tl1 0.00061 0.00069 -0.00054

Cl4 moved by -0.00335 -0.00217 -0.01446
Cl1 0.00130 -0.00123 0.00398
Cl2 0.00016 0.00063 0.00131
Cl3 0.00128 -0.00011 -0.00039
Cl4 -0.02774 0.01450 0.04993
Cl5 -0.00131 0.00019 -0.00255
Cl6 0.00079 0.00031 -0.00044
Cl7 0.00103 -0.00095 0.00121
Cl8 0.00074 0.00194 -0.00205
Cl9 -0.00473 -0.00294 -0.00259
Cl10 -0.00134 -0.00136 0.00119
Cl11 0.00073 0.00084 -0.00236
Cl12 0.00037 0.00192 -0.00319
Cl13 -0.00224 -0.00127 -0.00221
Cl14 0.00187 -0.00189 -0.00198
Cl15 0.00240 -0.00042 0.00169
Cl16 -0.00276 -0.00016 -0.00122
Cl17 0.00070 -0.00229 0.00065
Cl18 -0.00017 -0.00150 -0.00063
Cl19 -0.00012 0.00077 -0.00069
Cl20 0.00225 0.00212 -0.00171
Cl21 -0.00029 0.00020 -0.00045
Cl22 -0.00213 0.00212 0.00222
Cl23 0.00498 -0.00855 -0.00677
Cl24 0.00402 0.00171 -0.00090
K1 -0.00016 -0.00023 -0.00031
Zn1 -0.00040 -0.00109 0.00149
Zn2 -0.00133 0.00050 0.00241
Zn3 0.03047 -0.00386 -0.02698
Zn4 -0.00170 0.00092 -0.00104
Zn5 0.00346 -0.00214 0.00035
Zn6 -0.00199 0.00220 -0.00201
Cs1 -0.00805 -0.00489 -0.00487
Cs2 0.00125 0.00000 -0.00535
Cs3 -0.00007 0.00016 -0.00048
Cs4 0.00066 0.00043 0.00197
Cs5 0.00023 0.00155 -0.00149
Cs6 0.00037 -0.00001 0.00056
Au1 -0.00127 -0.00009 -0.00165
Au2 -0.00058 0.00037 0.00095
Au3 -0.00001 0.00074 -0.00002
Au4 -0.00112 -0.00038 0.00199
Tl1 0.00040 0.00126 0.00240

Cl5 moved by 0.01500 0.00001 0.00002
Cl1 -0.00089 -0.00140 0.01163
Cl2 0.00013 0.00136 0.00211
Cl3 0.00109 0.00008 -0.00180
Cl4 0.00068 -0.00079 -0.00138
Cl5 -0.05217 -0.00337 -0.06698
Cl6 0.00252 -0.00139 -0.00115
Cl7 0.00204 -0.00191 0.00129
Cl8 -0.00078 -0.00174 -0.00068
Cl9 0.00085 -0.00002 -0.00022
Cl10 -0.00100 -0.00119 0.00051
Cl11 0.00182 0.00157 -0.00261
Cl12 0.00096 0.00154 -0.00300
Cl13 -0.00212 -0.00140 0.00039
Cl14 0.00186 -0.00174 -0.00095
Cl15 0.00230 -0.00121 0.00387
Cl16 -0.00143 0.00063 -0.00003
Cl17 0.00040 -0.00224 0.00139
Cl18 -0.00062 -0.00171 0.00002
Cl19 -0.00002 0.00065 -0.00007
Cl20 0.00190 0.00243 -0.00108
Cl21 -0.00049 0.00049 -0.00005
Cl22 -0.00019 0.00087 0.00059
Cl23 0.00098 0.00012 0.00203
Cl24 -0.00070 -0.00122 0.00038
K1 -0.00080 -0.00061 0.00095
Zn1 -0.00099 0.00011 0.00099
Zn2 -0.00149 0.00086 0.00021
Zn3 -0.00009 0.00005 -0.00177
Zn4 -0.00143 0.00048 -0.00223
Zn5 0.00090 -0.00089 0.00132
Zn6 -0.00118 -0.00082 -0.00058
Cs1 0.00012 0.00114 -0.00064
Cs2 0.00014 0.00473 0.00002
Cs3 0.00434 0.00654 -0.00272
Cs4 0.00008 0.00046 0.00056
Cs5 0.00058 -0.00011 0.00027
Cs6 0.00053 -0.00007 -0.00036
Au1 0.04093 -0.00100 0.05763
Au2 0.00001 0.00045 0.00064
Au3 0.00105 0.00098 -0.00077
Au4 -0.00065 -0.00043 0.00155
Tl1 0.00082 -0.00028 0.00071

Cl5 moved by -0.01500 -0.00001 -0.00002
Cl1 0.00339 -0.00074 -0.00572
Cl2 0.00002 0.00130 0.00177
Cl3 0.00145 0.00039 -0.00179
Cl4 0.00137 -0.00118 -0.00118
Cl5 0.04942 0.00369 0.06418
Cl6 -0.00078 0.00189 0.00159
Cl7 -0.00013 -0.00043 0.00107
Cl8 -0.00191 0.00280 -0.00064
Cl9 -0.00071 0.00062 0.00027
Cl10 -0.00218 -0.00158 0.00077
Cl11 -0.00105 0.00021 -0.00090
Cl12 -0.00013 0.00201 -0.00299
Cl13 -0.00188 -0.00129 -0.00257
Cl14 0.00202 -0.00190 -0.00189
Cl15 0.00247 0.00023 0.00167
Cl16 -0.00403 -0.00068 -0.00136
Cl17 0.00053 -0.00207 0.00123
Cl18 0.00030 -0.00178 0.00008
Cl19 0.00016 0.00105 -0.00056
Cl20 0.00224 0.00205 -0.00143
Cl21 -0.00086 0.00061 -0.00068
Cl22 -0.00097 0.00066 0.00117
Cl23 0.00090 0.00025 0.00188
Cl24 -0.00066 -0.00139 0.00033
K1 0.00077 -0.00010 0.00088
Zn1 0.00124 -0.00146 0.00014
Zn2 -0.00197 0.00043 0.00173
Zn3 -0.00033 0.00026 -0.00196
Zn4 -0.00189 0.00064 -0.00147
Zn5 0.00318 -0.00098 0.00093
Zn6 -0.00072 -0.00086 -0.00030
Cs1 0.00020 0.00003 0.00011
Cs2 -0.00057 -0.00127 -0.00125
Cs3 -0.00399 -0.00603 0.00310
Cs4 0.00082 0.00019 0.00080
Cs5 -0.00017 0.00073 0.00144
Cs6 0.00065 0.00009 -0.00068
Au1 -0.04333 0.00086 -0.06170
Au2 -0.00083 0.00039 0.00064
Au3 -0.00130 0.00045 0.00046
Au4 -0.00104 -0.00023 0.00163
Tl1 0.00028 0.00215 0.00121

Cl5 moved by 0.00012 0.01500 0.00003
Cl1 0.00100 -0.00793 0.00244
Cl2 0.00005 0.00132 0.00193
Cl3 0.00131 0.00011 -0.00207
Cl4 0.00073 -0.00060 -0.00119
Cl5 -0.00579 -0.03686 0.00356
Cl6 -0.00169 0.00109 0.00123
Cl7 0.00100 -0.00159 0.00126
Cl8 -0.00211 0.00344 -0.00108
Cl9 -0.00043 0.00084 0.00015
Cl10 -0.00139 -0.00114 0.00082
Cl11 0.00036 0.00108 -0.00195
Cl12 0.00045 0.00221 -0.00305
Cl13 -0.00206 -0.00132 -0.00190
Cl14 0.00200 -0.00188 -0.00174
Cl15 0.00167 0.00122 -0.00067
Cl16 -0.00246 -0.00043 -0.00042
Cl17 0.00024 -0.00182 0.00161
Cl18 0.00014 -0.00075 -0.00001
Cl19 0.00015 0.00113 -0.00038
Cl20 0.00209 0.00219 -0.00116
Cl21 -0.00056 0.00056 -0.00033
Cl22 -0.00025 0.00129 0.00052
Cl23 0.00089 0.00029 0.00195
Cl24 -0.00068 -0.00126 0.00034
K1 -0.00001 -0.00016 0.00079
Zn1 0.00110 -0.00071 0.00105
Zn2 -0.00162 0.00031 0.00156
Zn3 0.00004 -0.00012 -0.00171
Zn4 -0.00180 0.00046 -0.00220
Zn5 0.00207 -0.00209 0.00120
Zn6 -0.00102 -0.00098 -0.00027
Cs1 0.00018 0.00051 -0.00005
Cs2 0.00219 0.01536 0.00155
Cs3 0.00645 0.00897 -0.00465
Cs4 0.00055 -0.00004 0.00064
Cs5 0.00022 0.00042 0.00082
Cs6 0.00059 0.00023 -0.00036
Au1 -0.00236 0.01224 -0.00141
Au2 -0.00002 0.00077 0.00052
Au3 0.00003 0.00101 -0.00033
Au4 -0.00072 -0.00019 0.00175
Tl1 -0.00055 0.00283 0.00124

Cl5 moved by -0.00012 -0.01500 -0.00003
Cl1 0.00144 0.00577 0.00365
Cl2 0.00009 0.00134 0.00194
Cl3 0.00123 0.00036 -0.00152
Cl4 0.00133 -0.00138 -0.00138
Cl5 0.00230 0.03787 -0.00907
Cl6 0.00339 -0.00064 -0.00080
Cl7 0.00091 -0.00077 0.00109
Cl8 -0.00063 -0.00238 -0.00026
Cl9 0.00057 -0.00022 -0.00009
Cl10 -0.00181 -0.00162 0.00046
Cl11 0.00040 0.00074 -0.00157
Cl12 0.00037 0.00135 -0.00294
Cl13 -0.00194 -0.00136 -0.00031
Cl14 0.00188 -0.00176 -0.00110
Cl15 0.00314 -0.00223 0.00627
Cl16 -0.00304 0.00035 -0.00099
Cl17 0.00069 -0.00249 0.00101
Cl18 -0.00044 -0.00273 0.00012
Cl19 0.00000 0.00057 -0.00025
Cl20 0.00205 0.00229 -0.00135
Cl21 -0.00079 0.00054 -0.00041
Cl22 -0.00091 0.00024 0.00122
Cl23 0.00100 0.00008 0.00196
Cl24 -0.00068 -0.00135 0.00036
K1 -0.00001 -0.00055 0.00104
Zn1 -0.00081 -0.00063 0.00007
Zn2 -0.00184 0.00097 0.00040
Zn3 -0.00047 0.00043 -0.00201
Zn4 -0.00152 0.00066 -0.00151
Zn5 0.00203 0.00021 0.00105
Zn6 -0.00088 -0.00071 -0.00060
Cs1 0.00014 0.00066 -0.00047
Cs2 -0.00283 -0.01274 -0.00297
Cs3 -0.00589 -0.00831 0.00489
Cs4 0.00035 0.00068 0.00073
Cs5 0.00020 0.00019 0.00089
Cs6 0.00059 -0.00021 -0.00068
Au1 0.00077 -0.01244 0.00024
Au2 -0.00078 0.00011 0.00077
Au3 -0.00023 0.00042 -0.00001
Au4 -0.00096 -0.00047 0.00143
Tl1 0.00161 -0.00088 0.00066

Cl5 moved by 0.00335 0.00217 0.01446
Cl1 0.00964 -0.00296 0.01446
Cl2 0.00016 0.00152 0.00273
Cl3 0.00066 -0.00015 -0.00078
Cl4 0.00076 -0.00090 -0.00118
Cl5 -0.07352 0.00080 -0.15666
Cl6 -0.00111 0.00125 -0.00001
Cl7 0.00181 -0.00182 0.00074
Cl8 -0.00041 -0.00190 -0.00154
Cl9 0.00003 0.00047 -0.00065
Cl10 -0.00113 -0.00112 0.00033
Cl11 0.00131 0.00104 -0.00244
Cl12 0.00050 0.00190 -0.00366
Cl13 -0.00182 -0.00129 0.00016
Cl14 0.00189 -0.00161 -0.00023
Cl15 0.00398 -0.00448 0.00900
Cl16 -0.00077 0.00060 -0.00014
Cl17 0.00028 -0.00222 0.00192
Cl18 -0.00018 -0.00131 -0.00041
Cl19 0.00006 0.00043 0.00034
Cl20 0.00179 0.00257 -0.00078
Cl21 -0.00048 0.00029 0.00081
Cl22 -0.00044 0.00078 0.00084
Cl23 0.00105 0.00006 0.00236
Cl24 -0.00075 -0.00123 0.00068
K1 -0.00095 -0.00084 0.00099
Zn1 -0.00009 -0.00071 0.00297
Zn2 -0.00232 0.00079 -0.00107
Zn3 -0.00006 0.00014 -0.00228
Zn4 -0.00126 0.00047 -0.00339
Zn5 0.00155 -0.00122 0.00186
Zn6 -0.00111 -0.00069 -0.00173
Cs1 0.00010 0.00150 -0.00091
Cs2 0.00090 0.00824 0.00066
Cs3 -0.00159 -0.00263 0.00217
Cs4 0.00020 0.00029 0.00038
Cs5 0.00062 -0.00039 -0.00043
Cs6 0.00094 0.00002 -0.00123
Au1 0.06098 0.00174 0.13237
Au2 -0.00002 0.00061 0.00068
Au3 0.00108 0.00105 -0.00025
Au4 -0.00086 -0.00045 0.00172
Tl1 -0.00144 0.00137 0.00159

Cl5 moved by -0.00335 -0.00217 -0.01446
Cl1 -0.00752 0.00088 -0.00888
Cl2 -0.00001 0.00114 0.00114
Cl3 0.00188 0.00062 -0.00280
Cl4 0.00129 -0.00108 -0.00137
Cl5 0.07642 -0.00058 0.16156
Cl6 0.00283 -0.00079 0.00039
Cl7 0.00010 -0.00052 0.00161
Cl8 -0.00228 0.00298 0.00022
Cl9 0.00010 0.00014 0.00069
Cl10 -0.00206 -0.00164 0.00095
Cl11 -0.00054 0.00078 -0.00110
Cl12 0.00032 0.00166 -0.00234
Cl13 -0.00217 -0.00139 -0.00236
Cl14 0.00199 -0.00204 -0.00259
Cl15 0.00084 0.00335 -0.00327
Cl16 -0.00465 -0.00066 -0.00126
Cl17 0.00065 -0.00209 0.00070
Cl18 -0.00013 -0.00216 0.00050
Cl19 0.00009 0.00126 -0.00096
Cl20 0.00234 0.00192 -0.00172
Cl21 -0.00088 0.00081 -0.00154
Cl22 -0.00072 0.00075 0.00092
Cl23 0.00084 0.00032 0.00156
Cl24 -0.00061 -0.00138 0.00003
K1 0.00092 0.00013 0.00083
Zn1 0.00034 -0.00063 -0.00180
Zn2 -0.00116 0.00049 0.00299
Zn3 -0.00035 0.00017 -0.00146
Zn4 -0.00206 0.00064 -0.00032
Zn5 0.00255 -0.00065 0.00040
Zn6 -0.00078 -0.00099 0.00083
Cs1 0.00021 -0.00034 0.00037
Cs2 -0.00136 -0.00490 -0.00183
Cs3 0.00187 0.00294 -0.00162
Cs4 0.00069 0.00035 0.00099
Cs5 -0.00022 0.00101 0.00213
Cs6 0.00026 0.00001 0.00019
Au1 -0.06853 -0.00149 -0.14409
Au2 -0.00078 0.00024 0.00059
Au3 -0.00129 0.00037 -0.00006
Au4 -0.00083 -0.00021 0.00148
Tl1 0.00240 0.00061 0.00031

Cl6 moved by 0.01500 0.00001 0.00002
Cl1 0.00097 -0.00106 0.00311
Cl2 0.00007 0.00130 0.00178
Cl3 0.00134 0.00018 -0.00160
Cl4 0.00117 -0.00098 -0.00122
Cl5 0.00021 -0.00229 -0.00454
Cl6 -0.11079 -0.04480 -0.01448
Cl7 0.00277 0.00067 0.00498
Cl8 -0.00188 0.00124 -0.00397
Cl9 0.00079 -0.00028 0.00023
Cl10 -0.00199 -0.00141 0.00104
Cl11 0.00030 0.00135 -0.00215
Cl12 0.00420 -0.00384 0.00197
Cl13 -0.00176 -0.00151 -0.00122
Cl14 0.00195 -0.00185 -0.00127
Cl15 0.00255 -0.00025 0.00265
Cl16 0.00122 0.00041 -0.00183
Cl17 -0.00055 -0.00020 0.00350
Cl18 0.00576 0.00318 0.00092
Cl19 0.00036 0.00108 -0.00023
Cl20 0.00264 0.00181 0.00163
Cl21 -0.00095 0.00055 0.00010
Cl22 -0.00028 0.00086 0.00149
Cl23 0.00093 0.00024 0.00215
Cl24 -0.00062 -0.00134 0.00052
K1 -0.00001 -0.00046 0.00028
Zn1 0.00633 -0.00375 0.01400
Zn2 -0.00196 0.00044 0.00085
Zn3 -0.00056 0.00024 -0.00226
Zn4 -0.00183 0.00004 -0.00270
Zn5 0.00222 -0.00001 -0.00114
Zn6 -0.00064 -0.00073 -0.00069
Cs1 0.00024 0.00053 -0.00049
Cs2 0.00019 0.00139 -0.00018
Cs3 -0.00088 0.00023 0.00079
Cs4 0.00074 -0.00019 0.00085
Cs5 0.00003 0.00036 0.00059
Cs6 0.00095 -0.00007 -0.00011
Au1 -0.00063 -0.00022 -0.00071
Au2 0.08630 0.04808 -0.00766
Au3 0.00047 0.00132 0.00027
Au4 0.00123 -0.00109 0.00325
Tl1 -0.00058 0.00086 0.00149

Cl6 moved by -0.01500 -0.00001 -0.00002
Cl1 0.00147 -0.00109 0.00298
Cl2 0.00008 0.00137 0.00209
Cl3 0.00121 0.00030 -0.00200
Cl4 0.00088 -0.00100 -0.00133
Cl5 -0.00310 0.00281 -0.00045
Cl6 0.10657 0.04128 0.01525
Cl7 -0.00089 -0.00306 -0.00269
Cl8 -0.00083 -0.00018 0.00271
Cl9 -0.00066 0.00090 -0.00018
Cl10 -0.00120 -0.00136 0.00024
Cl11 0.00046 0.00046 -0.00137
Cl12 -0.00342 0.00750 -0.00802
Cl13 -0.00224 -0.00118 -0.00098
Cl14 0.00193 -0.00180 -0.00157
Cl15 0.00225 -0.00073 0.00291
Cl16 -0.00689 -0.00051 0.00044
Cl17 0.00149 -0.00413 -0.00089
Cl18 -0.00578 -0.00634 -0.00089
Cl19 -0.00022 0.00061 -0.00040
Cl20 0.00152 0.00268 -0.00410
Cl21 -0.00039 0.00056 -0.00084
Cl22 -0.00088 0.00066 0.00026
Cl23 0.00096 0.00014 0.00176
Cl24 -0.00074 -0.00127 0.00019
K1 -0.00002 -0.00025 0.00155
Zn1 -0.00585 0.00239 -0.01295
Zn2 -0.00150 0.00085 0.00109
Zn3 0.00015 0.00007 -0.00146
Zn4 -0.00149 0.00108 -0.00096
Zn5 0.00188 -0.00187 0.00341
Zn6 -0.00127 -0.00096 -0.00018
Cs1 0.00007 0.00063 -0.00004
Cs2 -0.00065 0.00207 -0.00107
Cs3 0.00117 0.00009 -0.00032
Cs4 0.00011 0.00088 0.00053
Cs5 0.00038 0.00026 0.00113
Cs6 0.00023 0.00012 -0.00094
Au1 -0.00139 0.00004 -0.00133
Au2 -0.08144 -0.04361 0.00872
Au3 -0.00067 0.00013 -0.00060
Au4 -0.00287 0.00040 -0.00007
Tl1 0.00159 0.00109 0.00037

Cl6 moved by 0.00012 0.01500 0.00003
Cl1 0.00123 -0.00115 0.00320
Cl2 0.00014 0.00104 0.00156
Cl3 0.00128 0.00015 -0.00183
Cl4 0.00115 -0.00088 -0.00142
Cl5 -0.00307 0.00113 -0.00120
Cl6 -0.04393 -0.05369 0.02450
Cl7 0.00264 -0.00055 0.00340
Cl8 -0.00037 0.00029 -0.00507
Cl9 -0.00006 0.00109 0.00001
Cl10 -0.00158 -0.00102 0.00059
Cl11 0.00038 0.00184 -0.00209
Cl12 -0.00345 0.00538 -0.00702
Cl13 -0.00191 -0.00115 -0.00118
Cl14 0.00193 -0.00171 -0.00150
Cl15 0.00246 -0.00033 0.00265
Cl16 -0.00129 0.00008 -0.00103
Cl17 0.00034 0.00022 0.00447
Cl18 0.00737 -0.00349 0.00048
Cl19 0.00009 0.00086 -0.00025
Cl20 0.00192 0.00188 -0.00122
Cl21 -0.00077 0.00037 -0.00026
Cl22 -0.00069 0.00072 0.00055
Cl23 0.00091 0.00008 0.00196
Cl24 -0.00062 -0.00116 0.00015
K1 -0.00005 -0.00053 0.00070
Zn1 -0.00488 0.00558 -0.01799
Zn2 -0.00181 0.00031 0.00111
Zn3 -0.00025 -0.00006 -0.00165
Zn4 -0.00195 0.00154 -0.00201
Zn5 0.00192 -0.00211 0.00244
Zn6 -0.00076 -0.00043 -0.00031
Cs1 0.00021 0.00063 -0.00005
Cs2 -0.00018 0.00091 -0.00052
Cs3 0.00006 0.00076 0.00027
Cs4 -0.00083 0.00191 0.00096
Cs5 0.00017 0.00022 0.00094
Cs6 0.00074 0.00055 -0.00091
Au1 -0.00117 0.00010 -0.00134
Au2 0.04482 0.03849 -0.00429
Au3 0.00028 0.00182 0.00015
Au4 -0.00064 -0.00018 0.00195
Tl1 0.00022 0.00049 0.00109

Cl6 moved by -0.00012 -0.01500 -0.00003
Cl1 0.00121 -0.00100 0.00289
Cl2 0.00000 0.00163 0.00232
Cl3 0.00126 0.00033 -0.00176
Cl4 0.00090 -0.00110 -0.00114
Cl5 0.00019 -0.00059 -0.00378
Cl6 0.04382 0.05405 -0.02421
Cl7 -0.00072 -0.00175 -0.00104
Cl8 -0.00231 0.00076 0.00379
Cl9 0.00019 -0.00049 0.00005
Cl10 -0.00162 -0.00176 0.00069
Cl11 0.00038 -0.00005 -0.00143
Cl12 0.00422 -0.00180 0.00101
Cl13 -0.00209 -0.00153 -0.00102
Cl14 0.00196 -0.00194 -0.00134
Cl15 0.00234 -0.00066 0.00290
Cl16 -0.00425 -0.00014 -0.00037
Cl17 0.00061 -0.00450 -0.00181
Cl18 -0.00749 0.00003 -0.00043
Cl19 0.00005 0.00083 -0.00038
Cl20 0.00224 0.00261 -0.00130
Cl21 -0.00058 0.00074 -0.00048
Cl22 -0.00047 0.00081 0.00121
Cl23 0.00097 0.00029 0.00195
Cl24 -0.00074 -0.00145 0.00056
K1 0.00003 -0.00018 0.00113
Zn1 0.00519 -0.00726 0.01919
Zn2 -0.00166 0.00098 0.00083
Zn3 -0.00017 0.00037 -0.00207
Zn4 -0.00137 -0.00043 -0.00166
Zn5 0.00217 0.00024 -0.00020
Zn6 -0.00115 -0.00127 -0.00057
Cs1 0.00011 0.00054 -0.00048
Cs2 -0.00028 0.00253 -0.00073
Cs3 0.00023 -0.00045 0.00019
Cs4 0.00168 -0.00123 0.00045
Cs5 0.00024 0.00040 0.00078
Cs6 0.00043 -0.00055 -0.00009
Au1 -0.00085 -0.00028 -0.00070
Au2 -0.04392 -0.03728 0.00555
Au3 -0.00050 -0.00042 -0.00049
Au4 -0.00106 -0.00048 0.00122
Tl1 0.00079 0.00147 0.00077

Cl6 moved by 0.00335 0.00217 0.01446
Cl1 0.00107 -0.00092 0.00354
Cl2 -0.00038 0.00164 0.00348
Cl3 0.00122 0.00017 -0.00084
Cl4 0.00056 -0.00119 -0.00049
Cl5 -0.00265 0.00082 -0.00278
Cl6 -0.04302 0.00581 -0.09325
Cl7 0.00456 0.00153 0.00663
Cl8 -0.00541 -0.00361 0.00817
Cl9 0.00077 -0.00036 0.00008
Cl10 -0.00168 -0.00168 0.00106
Cl11 0.00027 0.00137 -0.00267
Cl12 0.00488 -0.00367 0.00176
Cl13 -0.00202 -0.00132 -0.00130
Cl14 0.00207 -0.00191 -0.00089
Cl15 0.00287 -0.00042 0.00226
Cl16 -0.00124 -0.00027 -0.00168
Cl17 0.00033 0.00101 0.00444
Cl18 0.00050 -0.00194 -0.00552
Cl19 0.00042 0.00124 0.00003
Cl20 0.00353 0.00206 0.00179
Cl21 -0.00092 0.00054 0.00069
Cl22 -0.00016 0.00081 0.00173
Cl23 0.00093 0.00056 0.00265
Cl24 -0.00075 -0.00154 0.00105
K1 -0.00017 -0.00053 -0.00010
Zn1 0.01785 -0.01483 0.06314
Zn2 -0.00186 0.00027 0.00082
Zn3 -0.00023 0.00022 -0.00328
Zn4 -0.00238 -0.00001 -0.00378
Zn5 0.00188 0.00006 -0.00100
Zn6 -0.00077 -0.00120 -0.00193
Cs1 -0.00002 0.00059 -0.00174
Cs2 0.00022 0.00190 0.00038
Cs3 -0.00005 0.00011 0.00088
Cs4 0.00062 0.00025 0.00161
Cs5 0.00019 0.00044 0.00005
Cs6 0.00096 0.00011 -0.00031
Au1 -0.00072 -0.00049 -0.00099
Au2 0.01791 0.01211 0.01040
Au3 0.00108 0.00191 0.00110
Au4 -0.00001 -0.00082 0.00243
Tl1 -0.00024 0.00122 0.00237

Cl6 moved by -0.00335 -0.00217 -0.01446
Cl1 0.00137 -0.00124 0.00255
Cl2 0.00051 0.00103 0.00041
Cl3 0.00132 0.00031 -0.00276
Cl4 0.00150 -0.00079 -0.00207
Cl5 -0.00027 -0.00027 -0.00216
Cl6 0.04644 -0.00709 0.09922
Cl7 -0.00275 -0.00392 -0.00441
Cl8 0.00278 0.00478 -0.00965
Cl9 -0.00063 0.00098 -0.00002
Cl10 -0.00152 -0.00109 0.00022
Cl11 0.00049 0.00043 -0.00085
Cl12 -0.00411 0.00729 -0.00780
Cl13 -0.00198 -0.00136 -0.00091
Cl14 0.00182 -0.00174 -0.00195
Cl15 0.00193 -0.00056 0.00330
Cl16 -0.00429 0.00020 0.00027
Cl17 0.00062 -0.00527 -0.00180
Cl18 -0.00077 -0.00150 0.00551
Cl19 -0.00027 0.00046 -0.00066
Cl20 0.00068 0.00242 -0.00423
Cl21 -0.00043 0.00057 -0.00143
Cl22 -0.00100 0.00072 0.00004
Cl23 0.00095 -0.00018 0.00126
Cl24 -0.00061 -0.00107 -0.00035
K1 0.00015 -0.00018 0.00193
Zn1 -0.01919 0.01510 -0.06717
Zn2 -0.00161 0.00101 0.00113
Zn3 -0.00019 0.00009 -0.00045
Zn4 -0.00094 0.00112 0.00008
Zn5 0.00222 -0.00193 0.00324
Zn6 -0.00113 -0.00049 0.00105
Cs1 0.00034 0.00058 0.00121
Cs2 -0.00068 0.00154 -0.00163
Cs3 0.00033 0.00021 -0.00041
Cs4 0.00028 0.00039 -0.00024
Cs5 0.00023 0.00018 0.00167
Cs6 0.00022 -0.00009 -0.00072
Au1 -0.00130 0.00032 -0.00106
Au2 -0.01878 -0.01133 -0.00919
Au3 -0.00131 -0.00051 -0.00144
Au4 -0.00168 0.00016 0.00074
Tl1 0.00125 0.00073 -0.00049

Cl7 moved by 0.01500 0.00001 0.00002
Cl1 0.00213 -0.00170 -0.00027
Cl2 0.00007 0.00136 0.00214
Cl3 0.00182 0.00022 -0.00144
Cl4 0.00157 -0.00103 -0.00149
Cl5 -0.00037 0.00031 -0.00184
Cl6 0.00271 0.00189 0.00334
Cl7 -0.05573 0.00406 -0.03608
Cl8 0.00585 0.00673 -0.00186
Cl9 0.00021 0.00112 -0.00008
Cl10 -0.00205 -0.00122 0.00050
Cl11 -0.00516 -0.00161 -0.00058
Cl12 -0.00043 0.00178 -0.00350
Cl13 -0.00200 -0.00129 -0.00123
Cl14 0.00192 -0.00180 -0.00141
Cl15 0.00267 -0.00048 0.00271
Cl16 -0.00111 -0.00031 -0.00267
Cl17 0.00049 -0.00204 0.00156
Cl18 0.00013 -0.00178 -0.00009
Cl19 0.00009 0.00087 -0.00029
Cl20 0.00234 0.00217 -0.00112
Cl21 -0.00082 0.00046 -0.00009
Cl22 -0.00024 0.00019 0.00119
Cl23 0.00102 0.00017 0.00205
Cl24 -0.00046 -0.00121 0.00053
K1 -0.00003 -0.00079 0.00041
Zn1 0.01989 0.02217 0.01785
Zn2 -0.00182 0.00056 0.00098
Zn3 -0.00084 0.00027 -0.00206
Zn4 -0.00165 0.00062 -0.00232
Zn5 0.00275 -0.00115 0.00155
Zn6 -0.00093 -0.00077 -0.00089
Cs1 0.00048 0.00053 0.00006
Cs2 -0.00048 0.00161 -0.00078
Cs3 0.00463 -0.00274 0.00019
Cs4 0.00069 0.00034 0.00057
Cs5 0.00001 0.00039 0.00101
Cs6 0.00066 0.00009 -0.00065
Au1 0.00465 -0.00110 -0.00241
Au2 -0.00081 0.00026 0.00081
Au3 0.01994 -0.02757 0.02276
Au4 -0.00161 -0.00028 0.00148
Tl1 -0.00018 0.00068 0.00144

Cl7 moved by -0.01500 -0.00001 -0.00002
Cl1 0.00033 -0.00047 0.00627
Cl2 0.00008 0.00130 0.00172
Cl3 0.00071 0.00025 -0.00218
Cl4 0.00049 -0.00095 -0.00108
Cl5 -0.00254 0.00024 -0.00310
Cl6 -0.00095 -0.00144 -0.00290
Cl7 0.05771 -0.00762 0.03754
Cl8 -0.00847 -0.00555 0.00052
Cl9 -0.00007 -0.00053 0.00015
Cl10 -0.00114 -0.00154 0.00079
Cl11 0.00584 0.00337 -0.00291
Cl12 0.00130 0.00170 -0.00249
Cl13 -0.00200 -0.00139 -0.00098
Cl14 0.00196 -0.00185 -0.00143
Cl15 0.00213 -0.00051 0.00284
Cl16 -0.00440 0.00023 0.00129
Cl17 0.00044 -0.00227 0.00105
Cl18 -0.00045 -0.00170 0.00019
Cl19 0.00006 0.00083 -0.00034
Cl20 0.00180 0.00231 -0.00140
Cl21 -0.00053 0.00064 -0.00065
Cl22 -0.00093 0.00136 0.00056
Cl23 0.00087 0.00020 0.00185
Cl24 -0.00089 -0.00140 0.00017
K1 -0.00001 0.00011 0.00145
Zn1 -0.01929 -0.02241 -0.01591
Zn2 -0.00165 0.00073 0.00097
Zn3 0.00043 0.00003 -0.00165
Zn4 -0.00167 0.00050 -0.00136
Zn5 0.00133 -0.00073 0.00067
Zn6 -0.00098 -0.00092 0.00003
Cs1 -0.00016 0.00064 -0.00059
Cs2 0.00003 0.00183 -0.00047
Cs3 -0.00464 0.00323 0.00027
Cs4 0.00021 0.00029 0.00081
Cs5 0.00040 0.00023 0.00071
Cs6 0.00053 -0.00006 -0.00038
Au1 -0.00652 0.00088 0.00035
Au2 0.00000 0.00058 0.00046
Au3 -0.02045 0.02894 -0.02298
Au4 -0.00006 -0.00038 0.00171
Tl1 0.00117 0.00129 0.00042

Cl7 moved by 0.00012 0.01500 0.00003
Cl1 0.00059 -0.00145 0.00444
Cl2 0.00006 0.00130 0.00207
Cl3 0.00126 -0.00007 -0.00149
Cl4 0.00126 -0.00062 -0.00162
Cl5 -0.00219 -0.00013 -0.00291
Cl6 0.00277 0.00082 0.00254
Cl7 0.00455 -0.14007 0.03167
Cl8 0.00639 0.00540 -0.00093
Cl9 0.00048 0.00302 0.00027
Cl10 -0.00156 0.00000 0.00069
Cl11 -0.00331 0.00691 -0.00994
Cl12 -0.00323 0.01723 -0.00023
Cl13 -0.00191 -0.00131 -0.00147
Cl14 0.00195 -0.00177 -0.00161
Cl15 0.00268 -0.00042 0.00227
Cl16 -0.00271 -0.00052 -0.00076
Cl17 0.00005 -0.00148 0.00116
Cl18 -0.00012 -0.00163 0.00020
Cl19 0.00001 0.00098 -0.00037
Cl20 0.00204 0.00228 -0.00099
Cl21 -0.00072 0.00049 -0.00036
Cl22 -0.00152 0.00218 -0.00045
Cl23 0.00090 0.00002 0.00179
Cl24 -0.00049 -0.00077 0.00015
K1 0.00034 0.00174 0.00362
Zn1 0.02183 0.02590 0.01838
Zn2 -0.00176 0.00038 0.00137
Zn3 0.00015 -0.00031 -0.00107
Zn4 -0.00145 0.00023 -0.00204
Zn5 0.00252 -0.00420 0.00379
Zn6 -0.00092 -0.00062 -0.00068
Cs1 0.00006 0.00058 0.00062
Cs2 0.00002 0.00046 -0.00111
Cs3 -0.00274 0.00253 0.00048
Cs4 0.00029 -0.00027 0.00013
Cs5 0.00027 0.00017 0.00079
Cs6 0.00070 0.00054 -0.00006
Au1 -0.00365 -0.00003 0.00009
Au2 -0.00055 0.00023 0.00069
Au3 -0.02164 0.08150 -0.05180
Au4 -0.00073 -0.00056 0.00151
Tl1 -0.00001 0.00138 0.00119

Cl7 moved by -0.00012 -0.01500 -0.00003
Cl1 0.00185 -0.00069 0.00166
Cl2 0.00008 0.00137 0.00179
Cl3 0.00129 0.00054 -0.00211
Cl4 0.00079 -0.00135 -0.00094
Cl5 -0.00074 0.00068 -0.00204
Cl6 -0.00100 -0.00038 -0.00214
Cl7 -0.00620 0.14050 -0.03481
Cl8 -0.00894 -0.00426 -0.00037
Cl9 -0.00036 -0.00242 -0.00021
Cl10 -0.00163 -0.00277 0.00059
Cl11 0.00418 -0.00532 0.00679
Cl12 0.00395 -0.01325 -0.00563
Cl13 -0.00209 -0.00137 -0.00074
Cl14 0.00193 -0.00188 -0.00123
Cl15 0.00212 -0.00056 0.00328
Cl16 -0.00278 0.00044 -0.00067
Cl17 0.00088 -0.00284 0.00146
Cl18 -0.00019 -0.00186 -0.00010
Cl19 0.00013 0.00072 -0.00026
Cl20 0.00210 0.00220 -0.00153
Cl21 -0.00063 0.00062 -0.00039
Cl22 0.00033 -0.00060 0.00217
Cl23 0.00098 0.00035 0.00211
Cl24 -0.00086 -0.00184 0.00054
K1 -0.00039 -0.00251 -0.00193
Zn1 -0.01997 -0.02580 -0.01592
Zn2 -0.00171 0.00090 0.00058
Zn3 -0.00056 0.00062 -0.00264
Zn4 -0.00188 0.00090 -0.00165
Zn5 0.00157 0.00230 -0.00152
Zn6 -0.00098 -0.00107 -0.00019
Cs1 0.00025 0.00059 -0.00114
Cs2 -0.00048 0.00296 -0.00014
Cs3 0.00297 -0.00220 -0.00001
Cs4 0.00061 0.00091 0.00124
Cs5 0.00014 0.00045 0.00094
Cs6 0.00049 -0.00052 -0.00097
Au1 0.00159 -0.00013 -0.00212
Au2 -0.00027 0.00062 0.00059
Au3 0.02338 -0.08451 0.05529
Au4 -0.00095 -0.00010 0.00167
Tl1 0.00098 0.00055 0.00070

Cl7 moved by 0.00335 0.00217 0.01446
Cl1 -0.00143 -0.00032 0.00489
Cl2 0.00008 0.00146 0.00264
Cl3 0.00169 0.00002 -0.00085
Cl4 0.00137 -0.00099 -0.00144
Cl5 -0.00122 0.00030 -0.00286
Cl6 0.00531 0.00281 0.00567
Cl7 -0.04724 0.01250 -0.08268
Cl8 0.00112 0.00295 -0.00162
Cl9 -0.00006 0.00148 -0.00064
Cl10 -0.00177 -0.00092 0.00022
Cl11 0.00110 -0.00738 -0.00350
Cl12 -0.00161 0.00885 -0.00413
Cl13 -0.00203 -0.00132 -0.00093
Cl14 0.00192 -0.00176 -0.00107
Cl15 0.00249 -0.00050 0.00289
Cl16 -0.00524 0.00018 0.00170
Cl17 0.00062 -0.00206 0.00194
Cl18 0.00007 -0.00166 -0.00035
Cl19 0.00010 0.00092 -0.00008
Cl20 0.00189 0.00237 -0.00074
Cl21 -0.00094 0.00039 0.00032
Cl22 -0.00014 -0.00020 0.00120
Cl23 0.00104 0.00016 0.00227
Cl24 -0.00042 -0.00108 0.00074
K1 0.00052 0.00200 0.00437
Zn1 0.02452 0.02749 0.02233
Zn2 -0.00171 0.00057 0.00056
Zn3 -0.00078 0.00015 -0.00219
Zn4 -0.00166 0.00043 -0.00308
Zn5 0.00257 -0.00175 0.00333
Zn6 -0.00087 -0.00068 -0.00169
Cs1 0.00047 0.00100 -0.00045
Cs2 -0.00041 0.00127 -0.00012
Cs3 -0.00042 0.00054 0.00091
Cs4 0.00073 0.00018 0.00007
Cs5 0.00015 0.00012 0.00042
Cs6 0.00065 0.00015 -0.00103
Au1 0.00035 -0.00015 -0.00138
Au2 -0.00107 0.00014 0.00128
Au3 0.02047 -0.04792 0.04955
Au4 -0.00021 -0.00033 0.00149
Tl1 0.00001 0.00061 0.00205

Cl7 moved by -0.00335 -0.00217 -0.01446
Cl1 0.00394 -0.00186 0.00117
Cl2 0.00006 0.00120 0.00122
Cl3 0.00083 0.00046 -0.00278
Cl4 0.00068 -0.00098 -0.00112
Cl5 -0.00171 0.00024 -0.00208
Cl6 -0.00343 -0.00231 -0.00508
Cl7 0.04722 -0.01439 0.08386
Cl8 -0.00388 -0.00189 0.00033
Cl9 0.00020 -0.00088 0.00073
Cl10 -0.00142 -0.00185 0.00108
Cl11 -0.00035 0.00899 -0.00001
Cl12 0.00244 -0.00532 -0.00189
Cl13 -0.00196 -0.00136 -0.00129
Cl14 0.00196 -0.00189 -0.00178
Cl15 0.00232 -0.00048 0.00265
Cl16 -0.00032 -0.00025 -0.00305
Cl17 0.00031 -0.00224 0.00067
Cl18 -0.00038 -0.00182 0.00045
Cl19 0.00005 0.00078 -0.00055
Cl20 0.00225 0.00211 -0.00177
Cl21 -0.00041 0.00072 -0.00107
Cl22 -0.00104 0.00177 0.00054
Cl23 0.00085 0.00021 0.00164
Cl24 -0.00094 -0.00154 -0.00004
K1 -0.00058 -0.00292 -0.00280
Zn1 -0.02289 -0.02712 -0.02056
Zn2 -0.00176 0.00071 0.00140
Zn3 0.00039 0.00016 -0.00153
Zn4 -0.00167 0.00068 -0.00060
Zn5 0.00152 -0.00013 -0.00113
Zn6 -0.00104 -0.00101 0.00084
Cs1 -0.00016 0.00016 -0.00007
Cs2 -0.00004 0.00216 -0.00113
Cs3 0.00076 -0.00025 -0.00045
Cs4 0.00017 0.00046 0.00131
Cs5 0.00026 0.00050 0.00131
Cs6 0.00053 -0.00012 0.00001
Au1 -0.00242 -0.00002 -0.00067
Au2 0.00024 0.00069 0.00000
Au3 -0.02009 0.04762 -0.04928
Au4 -0.00147 -0.00033 0.00169
Tl1 0.00097 0.00134 -0.00016

Cl8 moved by 0.01500 0.00001 0.00002
Cl1 0.00053 -0.00133 0.00270
Cl2 0.00010 0.00128 0.00161
Cl3 0.00154 0.00010 -0.00202
Cl4 0.00431 0.00089 -0.00454
Cl5 -0.00090 -0.00047 -0.00152
Cl6 0.00035 0.00120 -0.00409
Cl7 0.00806 0.00637 0.00098
Cl8 -0.10340 -0.03159 0.05512
Cl9 0.00086 -0.00011 0.00036
Cl10 -0.00194 -0.00333 0.00191
Cl11 -0.00005 0.00098 -0.00203
Cl12 0.01351 -0.00424 -0.00707
Cl13 -0.00187 -0.00137 -0.00126
Cl14 0.00191 -0.00178 -0.00149
Cl15 0.00261 -0.00044 0.00285
Cl16 -0.00223 -0.00009 -0.00078
Cl17 0.00012 -0.00196 0.00126
Cl18 0.00140 -0.00093 0.00073
Cl19 0.00013 0.00088 -0.00028
Cl20 0.00202 0.00204 -0.00106
Cl21 -0.00071 0.00053 -0.00037
Cl22 0.00047 0.00073 0.00175
Cl23 0.00112 -0.00003 0.00176
Cl24 -0.00017 -0.00105 0.00014
K1 -0.00012 -0.00053 0.00023
Zn1 0.06781 0.02730 -0.04925
Zn2 -0.00187 0.00060 0.00099
Zn3 -0.00227 0.00085 -0.00145
Zn4 -0.00143 0.00049 -0.00212
Zn5 0.00086 0.00151 -0.00208
Zn6 -0.00111 -0.00075 -0.00015
Cs1 0.00093 0.00048 0.00319
Cs2 0.00088 0.00415 -0.00025
Cs3 0.00876 -0.00236 0.00051
Cs4 0.00011 0.00039 0.00154
Cs5 0.00026 0.00020 0.00111
Cs6 0.00067 -0.00010 -0.00019
Au1 -0.00105 -0.00012 -0.00079
Au2 0.00049 0.00058 0.00089
Au3 0.00091 0.00007 0.00038
Au4 -0.00114 -0.00014 0.00150
Tl1 -0.00045 0.00111 0.00126

Cl8 moved by -0.01500 -0.00001 -0.00002
Cl1 0.00191 -0.00082 0.00340
Cl2 0.00005 0.00138 0.00225
Cl3 0.00101 0.00038 -0.00159
Cl4 -0.00218 -0.00279 0.00189
Cl5 -0.00203 0.00101 -0.00343
Cl6 0.00140 -0.00075 0.00444
Cl7 -0.00626 -0.00886 0.00140
Cl8 0.10383 0.03478 -0.06021
Cl9 -0.00072 0.00073 -0.00030
Cl10 -0.00124 0.00057 -0.00063
Cl11 0.00081 0.00083 -0.00149
Cl12 -0.01296 0.00794 0.00122
Cl13 -0.00212 -0.00132 -0.00095
Cl14 0.00197 -0.00187 -0.00135
Cl15 0.00219 -0.00054 0.00271
Cl16 -0.00327 0.00002 -0.00062
Cl17 0.00081 -0.00235 0.00135
Cl18 -0.00171 -0.00255 -0.00061
Cl19 0.00002 0.00081 -0.00035
Cl20 0.00212 0.00244 -0.00146
Cl21 -0.00064 0.00057 -0.00037
Cl22 -0.00163 0.00081 0.00000
Cl23 0.00077 0.00040 0.00215
Cl24 -0.00117 -0.00155 0.00056
K1 0.00009 -0.00018 0.00160
Zn1 -0.07097 -0.03074 0.05405
Zn2 -0.00160 0.00068 0.00096
Zn3 0.00183 -0.00054 -0.00226
Zn4 -0.00189 0.00063 -0.00157
Zn5 0.00321 -0.00340 0.00433
Zn6 -0.00080 -0.00093 -0.00072
Cs1 -0.00056 0.00068 -0.00365
Cs2 -0.00135 -0.00071 -0.00099
Cs3 -0.00789 0.00253 -0.00001
Cs4 0.00078 0.00025 -0.00017
Cs5 0.00016 0.00041 0.00061
Cs6 0.00051 0.00012 -0.00085
Au1 -0.00098 -0.00002 -0.00125
Au2 -0.00131 0.00027 0.00037
Au3 -0.00113 0.00136 -0.00072
Au4 -0.00053 -0.00051 0.00168
Tl1 0.00146 0.00084 0.00061

Cl8 moved by 0.00012 0.01500 0.00003
Cl1 0.00227 0.00035 0.00604
Cl2 0.00009 0.00126 0.00187
Cl3 0.00120 0.00004 -0.00159
Cl4 0.00316 0.00017 -0.00344
Cl5 -0.00369 0.00317 -0.00487
Cl6 0.00159 0.00000 -0.00430
Cl7 0.00710 0.00365 0.00154
Cl8 -0.03512 -0.04131 0.02476
Cl9 -0.00006 0.00088 0.00016
Cl10 -0.00364 0.00259 -0.00107
Cl11 0.00008 0.00149 -0.00191
Cl12 -0.00335 0.00239 -0.00219
Cl13 -0.00195 -0.00131 -0.00121
Cl14 0.00199 -0.00180 -0.00154
Cl15 0.00245 -0.00034 0.00268
Cl16 -0.00258 -0.00011 -0.00081
Cl17 0.00046 -0.00223 0.00125
Cl18 0.00003 -0.00190 0.00038
Cl19 0.00003 0.00080 -0.00044
Cl20 0.00200 0.00214 -0.00110
Cl21 -0.00070 0.00042 -0.00029
Cl22 -0.00064 0.00057 0.00074
Cl23 0.00100 -0.00016 0.00175
Cl24 -0.00051 -0.00099 0.00007
K1 -0.00021 -0.00108 0.00065
Zn1 0.03107 0.01305 -0.02228
Zn2 -0.00178 0.00063 0.00112
Zn3 -0.00085 0.00036 -0.00118
Zn4 -0.00150 0.00069 -0.00192
Zn5 0.00380 -0.00134 0.00141
Zn6 -0.00097 -0.00050 -0.00060
Cs1 0.00037 0.00062 -0.00002
Cs2 0.00299 0.00974 0.00214
Cs3 -0.00308 0.00148 -0.00018
Cs4 0.00029 0.00045 0.00053
Cs5 0.00039 -0.00015 0.00067
Cs6 0.00060 -0.00014 -0.00031
Au1 -0.00202 0.00565 -0.00006
Au2 0.00003 0.00078 0.00040
Au3 0.00006 -0.00025 0.00045
Au4 -0.00090 -0.00023 0.00155
Tl1 0.00049 0.00048 0.00114

Cl8 moved by -0.00012 -0.01500 -0.00003
Cl1 0.00014 -0.00255 -0.00004
Cl2 0.00005 0.00140 0.00200
Cl3 0.00134 0.00044 -0.00201
Cl4 -0.00105 -0.00213 0.00083
Cl5 0.00084 -0.00268 0.00001
Cl6 0.00018 0.00047 0.00469
Cl7 -0.00528 -0.00603 0.00081
Cl8 0.03258 0.04166 -0.02640
Cl9 0.00020 -0.00028 -0.00010
Cl10 0.00037 -0.00526 0.00230
Cl11 0.00068 0.00032 -0.00161
Cl12 0.00423 0.00110 -0.00380
Cl13 -0.00205 -0.00138 -0.00100
Cl14 0.00190 -0.00185 -0.00130
Cl15 0.00235 -0.00064 0.00289
Cl16 -0.00293 0.00003 -0.00060
Cl17 0.00047 -0.00209 0.00136
Cl18 -0.00035 -0.00160 -0.00027
Cl19 0.00012 0.00090 -0.00019
Cl20 0.00214 0.00234 -0.00142
Cl21 -0.00065 0.00068 -0.00045
Cl22 -0.00052 0.00096 0.00102
Cl23 0.00088 0.00053 0.00216
Cl24 -0.00084 -0.00162 0.00063
K1 0.00019 0.00037 0.00118
Zn1 -0.03118 -0.01393 0.02371
Zn2 -0.00169 0.00066 0.00082
Zn3 0.00041 -0.00004 -0.00254
Zn4 -0.00183 0.00043 -0.00177
Zn5 0.00031 -0.00049 0.00081
Zn6 -0.00093 -0.00119 -0.00027
Cs1 -0.00004 0.00054 -0.00043
Cs2 -0.00325 -0.00580 -0.00322
Cs3 0.00334 -0.00113 0.00065
Cs4 0.00061 0.00020 0.00085
Cs5 0.00002 0.00077 0.00106
Cs6 0.00058 0.00016 -0.00073
Au1 0.00004 -0.00607 -0.00202
Au2 -0.00086 0.00007 0.00084
Au3 -0.00026 0.00167 -0.00078
Au4 -0.00079 -0.00043 0.00163
Tl1 0.00050 0.00147 0.00072

Cl8 moved by 0.00335 0.00217 0.01446
Cl1 0.00164 0.00037 0.00440
Cl2 0.00005 0.00154 0.00275
Cl3 0.00115 0.00024 -0.00159
Cl4 -0.00072 -0.00207 -0.00001
Cl5 -0.00169 0.00014 -0.00344
Cl6 -0.00241 -0.00391 0.00897
Cl7 0.00232 0.00100 0.00052
Cl8 0.02660 0.01159 -0.05683
Cl9 0.00028 0.00035 -0.00063
Cl10 -0.00041 -0.00309 0.00045
Cl11 0.00029 0.00115 -0.00209
Cl12 -0.00330 0.00297 -0.00440
Cl13 -0.00211 -0.00138 -0.00074
Cl14 0.00205 -0.00231 -0.00036
Cl15 0.00252 -0.00047 0.00309
Cl16 -0.00253 -0.00037 -0.00089
Cl17 0.00029 -0.00167 0.00213
Cl18 0.00209 -0.00041 0.00039
Cl19 0.00025 0.00123 0.00082
Cl20 0.00186 0.00207 -0.00005
Cl21 -0.00055 0.00068 0.00046
Cl22 -0.00027 0.00052 0.00063
Cl23 0.00086 0.00048 0.00243
Cl24 -0.00085 -0.00159 0.00080
K1 -0.00043 -0.00040 0.00090
Zn1 -0.03283 -0.01458 0.02524
Zn2 -0.00157 0.00063 -0.00020
Zn3 0.00021 0.00016 -0.00277
Zn4 -0.00189 -0.00014 -0.00419
Zn5 0.00084 -0.00096 0.00335
Zn6 -0.00105 -0.00124 -0.00127
Cs1 0.00213 -0.00017 0.01316
Cs2 0.00189 0.00697 0.00197
Cs3 0.00333 -0.00056 0.00129
Cs4 0.00061 -0.00007 0.00003
Cs5 0.00039 0.00041 0.00014
Cs6 0.00066 0.00042 -0.00116
Au1 -0.00093 0.00068 -0.00099
Au2 0.00163 0.00028 0.00489
Au3 0.00025 0.00052 0.00046
Au4 -0.00099 0.00004 0.00105
Tl1 0.00034 0.00098 0.00128

Cl8 moved by -0.00335 -0.00217 -0.01446
Cl1 0.00079 -0.00255 0.00168
Cl2 0.00009 0.00112 0.00112
Cl3 0.00140 0.00023 -0.00200
Cl4 0.00281 0.00011 -0.00256
Cl5 -0.00125 0.00041 -0.00153
Cl6 0.00408 0.00425 -0.00843
Cl7 -0.00036 -0.00327 0.00186
Cl8 -0.02874 -0.01041 0.05643
Cl9 -0.00014 0.00026 0.00069
Cl10 -0.00279 0.00032 0.00085
Cl11 0.00047 0.00066 -0.00144
Cl12 0.00418 0.00056 -0.00162
Cl13 -0.00188 -0.00130 -0.00148
Cl14 0.00183 -0.00132 -0.00249
Cl15 0.00228 -0.00051 0.00246
Cl16 -0.00296 0.00029 -0.00053
Cl17 0.00064 -0.00264 0.00049
Cl18 -0.00233 -0.00304 -0.00028
Cl19 -0.00011 0.00047 -0.00147
Cl20 0.00228 0.00240 -0.00246
Cl21 -0.00081 0.00042 -0.00120
Cl22 -0.00089 0.00101 0.00114
Cl23 0.00103 -0.00011 0.00148
Cl24 -0.00050 -0.00101 -0.00009
K1 0.00041 -0.00031 0.00091
Zn1 0.03247 0.01292 -0.02440
Zn2 -0.00190 0.00065 0.00217
Zn3 -0.00064 0.00015 -0.00096
Zn4 -0.00142 0.00126 0.00048
Zn5 0.00325 -0.00091 -0.00114
Zn6 -0.00085 -0.00044 0.00040
Cs1 -0.00191 0.00141 -0.01450
Cs2 -0.00232 -0.00341 -0.00323
Cs3 -0.00307 0.00088 -0.00086
Cs4 0.00029 0.00071 0.00135
Cs5 0.00002 0.00021 0.00157
Cs6 0.00053 -0.00040 0.00013
Au1 -0.00109 -0.00083 -0.00104
Au2 -0.00238 0.00056 -0.00346
Au3 -0.00046 0.00090 -0.00078
Au4 -0.00070 -0.00069 0.00213
Tl1 0.00066 0.00097 0.00060

Cl9 moved by 0.01500 0.00001 0.00002
Cl1 0.00167 -0.00085 0.00320
Cl2 0.00000 0.00135 0.00201
Cl3 0.00094 -0.00023 -0.00115
Cl4 0.00447 0.00238 0.00240
Cl5 -0.00069 -0.00022 -0.00261
Cl6 0.00160 0.00009 0.00078
Cl7 0.00109 -0.00074 0.00095
Cl8 -0.00057 0.00040 -0.00060
Cl9 -0.08559 0.05565 0.01289
Cl10 0.01352 -0.00341 -0.00455
Cl11 0.00063 0.00058 -0.00083
Cl12 0.00366 -0.00506 0.00043
Cl13 -0.00195 -0.00115 -0.00239
Cl14 0.00217 -0.00193 -0.00193
Cl15 0.00274 -0.00044 0.00245
Cl16 -0.00311 -0.00113 -0.00069
Cl17 0.00055 -0.00216 0.00128
Cl18 0.00019 -0.00140 -0.00022
Cl19 0.00017 0.00092 -0.00048
Cl20 0.00218 0.00219 -0.00134
Cl21 -0.00078 0.00055 -0.00068
Cl22 -0.00104 -0.00182 -0.00093
Cl23 0.00068 0.00019 0.00200
Cl24 -0.00134 -0.00126 0.00040
K1 0.00429 0.00130 -0.00246
Zn1 -0.00186 0.00059 0.00067
Zn2 -0.00225 0.00051 0.00163
Zn3 0.00217 -0.00092 -0.00218
Zn4 -0.00188 0.00060 -0.00158
Zn5 0.06006 -0.05131 -0.01022
Zn6 -0.00038 -0.00073 -0.00073
Cs1 -0.00051 0.00114 0.00025
Cs2 -0.00061 0.00202 -0.00134
Cs3 0.00060 0.00008 0.00019
Cs4 0.00076 0.00020 0.00036
Cs5 -0.00038 0.00035 0.00080
Cs6 0.00065 0.00003 -0.00063
Au1 -0.00154 0.00007 -0.00153
Au2 -0.00095 0.00027 0.00064
Au3 0.00072 0.00138 0.00013
Au4 -0.00092 -0.00033 0.00168
Tl1 0.00082 0.00225 0.00394

Cl9 moved by -0.01500 -0.00001 -0.00002
Cl1 0.00076 -0.00130 0.00288
Cl2 0.00015 0.00132 0.00186
Cl3 0.00161 0.00071 -0.00246
Cl4 -0.00246 -0.00444 -0.00506
Cl5 -0.00225 0.00079 -0.00233
Cl6 0.00015 0.00035 -0.00038
Cl7 0.00081 -0.00158 0.00141
Cl8 -0.00214 0.00067 -0.00070
Cl9 0.08306 -0.05152 -0.01188
Cl10 -0.01643 0.00060 0.00570
Cl11 0.00013 0.00123 -0.00267
Cl12 -0.00286 0.00859 -0.00641
Cl13 -0.00204 -0.00153 0.00018
Cl14 0.00171 -0.00172 -0.00091
Cl15 0.00207 -0.00054 0.00310
Cl16 -0.00239 0.00105 -0.00073
Cl17 0.00039 -0.00216 0.00134
Cl18 -0.00050 -0.00210 0.00032
Cl19 -0.00003 0.00077 -0.00015
Cl20 0.00196 0.00229 -0.00117
Cl21 -0.00057 0.00055 -0.00006
Cl22 -0.00011 0.00339 0.00274
Cl23 0.00121 0.00018 0.00192
Cl24 -0.00001 -0.00135 0.00033
K1 -0.00426 -0.00190 0.00415
Zn1 0.00217 -0.00196 0.00045
Zn2 -0.00122 0.00077 0.00032
Zn3 -0.00264 0.00124 -0.00156
Zn4 -0.00144 0.00052 -0.00213
Zn5 -0.05341 0.04597 0.01179
Zn6 -0.00152 -0.00096 -0.00014
Cs1 0.00083 0.00003 -0.00077
Cs2 0.00001 0.00139 0.00014
Cs3 -0.00034 0.00024 0.00029
Cs4 0.00014 0.00044 0.00101
Cs5 0.00078 0.00027 0.00093
Cs6 0.00054 0.00000 -0.00042
Au1 -0.00047 -0.00025 -0.00050
Au2 0.00014 0.00057 0.00063
Au3 -0.00090 0.00007 -0.00044
Au4 -0.00077 -0.00033 0.00150
Tl1 0.00015 -0.00032 -0.00213

Cl9 moved by 0.00012 0.01500 0.00003
Cl1 0.00132 -0.00098 0.00287
Cl2 0.00012 0.00142 0.00185
Cl3 0.00133 0.00139 -0.00289
Cl4 0.00417 0.00002 0.00128
Cl5 -0.00179 0.00081 -0.00231
Cl6 0.00029 0.00102 -0.00047
Cl7 0.00179 0.00156 0.00180
Cl8 -0.00176 0.00112 -0.00060
Cl9 0.05146 -0.06556 -0.01016
Cl10 -0.00547 -0.00178 0.00152
Cl11 0.00082 0.00025 -0.00144
Cl12 -0.00656 0.01194 -0.00871
Cl13 -0.00199 -0.00158 0.00068
Cl14 0.00178 -0.00185 -0.00092
Cl15 0.00138 -0.00070 0.00352
Cl16 -0.00264 0.00084 -0.00080
Cl17 0.00047 -0.00231 0.00136
Cl18 0.00015 -0.00156 -0.00022
Cl19 0.00005 0.00068 -0.00017
Cl20 0.00199 0.00235 -0.00126
Cl21 -0.00059 0.00100 -0.00013
Cl22 -0.00199 0.00818 0.00706
Cl23 0.00116 0.00079 0.00242
Cl24 -0.00072 -0.00244 0.00086
K1 0.00151 0.00248 -0.00163
Zn1 0.00208 -0.00494 -0.00051
Zn2 -0.00126 0.00102 0.00011
Zn3 -0.00195 0.00144 -0.00492
Zn4 -0.00157 0.00054 -0.00200
Zn5 -0.04349 0.04345 0.01071
Zn6 -0.00145 -0.00171 0.00019
Cs1 0.00061 0.00009 -0.00075
Cs2 0.00087 0.00307 -0.00045
Cs3 -0.00060 -0.00237 0.00057
Cs4 0.00032 0.00061 0.00118
Cs5 0.00040 0.00061 0.00083
Cs6 0.00051 -0.00010 -0.00086
Au1 -0.00075 -0.00023 -0.00078
Au2 -0.00043 0.00028 0.00061
Au3 0.00021 0.00060 0.00016
Au4 -0.00075 -0.00037 0.00155
Tl1 0.00099 0.00093 0.00083

Cl9 moved by -0.00012 -0.01500 -0.00003
Cl1 0.00112 -0.00118 0.00322
Cl2 0.00002 0.00124 0.00201
Cl3 0.00122 -0.00089 -0.00073
Cl4 -0.00216 -0.00199 -0.00387
Cl5 -0.00115 -0.00025 -0.00263
Cl6 0.00147 -0.00057 0.00087
Cl7 0.00014 -0.00386 0.00057
Cl8 -0.00094 -0.00004 -0.00071
Cl9 -0.05453 0.06810 0.01094
Cl10 0.00218 -0.00101 -0.00020
Cl11 -0.00005 0.00156 -0.00208
Cl12 0.00748 -0.00850 0.00283
Cl13 -0.00201 -0.00110 -0.00288
Cl14 0.00210 -0.00180 -0.00191
Cl15 0.00341 -0.00028 0.00203
Cl16 -0.00286 -0.00093 -0.00061
Cl17 0.00046 -0.00201 0.00126
Cl18 -0.00047 -0.00193 0.00032
Cl19 0.00010 0.00102 -0.00046
Cl20 0.00215 0.00214 -0.00126
Cl21 -0.00075 0.00010 -0.00061
Cl22 0.00087 -0.00679 -0.00543
Cl23 0.00073 -0.00040 0.00149
Cl24 -0.00064 -0.00017 -0.00014
K1 -0.00144 -0.00311 0.00333
Zn1 -0.00182 0.00357 0.00163
Zn2 -0.00221 0.00026 0.00183
Zn3 0.00154 -0.00115 0.00118
Zn4 -0.00175 0.00058 -0.00170
Zn5 0.05068 -0.04707 -0.00904
Zn6 -0.00046 0.00002 -0.00104
Cs1 -0.00029 0.00107 0.00022
Cs2 -0.00133 0.00039 -0.00079
Cs3 0.00089 0.00268 -0.00010
Cs4 0.00058 0.00004 0.00019
Cs5 0.00001 0.00001 0.00088
Cs6 0.00068 0.00013 -0.00018
Au1 -0.00126 0.00006 -0.00125
Au2 -0.00038 0.00057 0.00066
Au3 -0.00042 0.00082 -0.00049
Au4 -0.00093 -0.00029 0.00163
Tl1 0.00002 0.00102 0.00102

Cl9 moved by 0.00335 0.00217 0.01446
Cl1 0.00088 -0.00118 0.00252
Cl2 0.00020 0.00144 0.00270
Cl3 0.00151 -0.00014 -0.00137
Cl4 0.00543 0.00228 0.00143
Cl5 -0.00157 0.00036 -0.00312
Cl6 0.00115 0.00029 0.00023
Cl7 0.00100 -0.00044 0.00052
Cl8 -0.00092 0.00072 -0.00138
Cl9 0.00120 -0.00794 -0.02620
Cl10 -0.00494 -0.00138 -0.00089
Cl11 0.00101 0.00058 -0.00131
Cl12 0.00264 -0.00243 -0.00203
Cl13 -0.00192 -0.00175 0.00208
Cl14 0.00160 -0.00164 -0.00040
Cl15 0.00047 -0.00095 0.00420
Cl16 -0.00252 0.00248 -0.00044
Cl17 0.00052 -0.00234 0.00183
Cl18 -0.00052 -0.00188 -0.00012
Cl19 -0.00008 0.00063 0.00014
Cl20 0.00177 0.00246 -0.00085
Cl21 -0.00103 0.00053 0.00064
Cl22 -0.00165 0.00637 0.00353
Cl23 0.00118 0.00074 0.00282
Cl24 -0.00044 -0.00109 0.00375
K1 -0.00119 -0.00094 0.00372
Zn1 -0.00106 -0.00053 0.00152
Zn2 -0.00094 0.00109 -0.00085
Zn3 -0.00133 -0.00170 -0.00460
Zn4 -0.00131 0.00051 -0.00305
Zn5 0.00082 0.00096 0.00597
Zn6 -0.00085 -0.00117 -0.00148
Cs1 0.00027 0.00025 -0.00063
Cs2 -0.00061 0.00190 0.00089
Cs3 0.00008 -0.00030 0.00160
Cs4 0.00022 0.00059 -0.00002
Cs5 -0.00038 0.00049 -0.00009
Cs6 0.00058 -0.00019 -0.00169
Au1 -0.00093 -0.00002 -0.00031
Au2 -0.00030 0.00042 0.00069
Au3 0.00083 0.00111 0.00070
Au4 -0.00035 -0.00042 0.00121
Tl1 0.00146 0.00226 0.00812

Cl9 moved by -0.00335 -0.00217 -0.01446
Cl1 0.00155 -0.00097 0.00356
Cl2 -0.00005 0.00122 0.00117
Cl3 0.00103 0.00062 -0.00222
Cl4 -0.00350 -0.00435 -0.00404
Cl5 -0.00136 0.00019 -0.00184
Cl6 0.00060 0.00016 0.00016
Cl7 0.00091 -0.00188 0.00183
Cl8 -0.00179 0.00036 0.00008
Cl9 -0.00056 0.00798 0.02580
Cl10 0.00165 -0.00137 0.00222
Cl11 -0.00024 0.00122 -0.00220
Cl12 -0.00184 0.00603 -0.00400
Cl13 -0.00208 -0.00095 -0.00424
Cl14 0.00228 -0.00200 -0.00243
Cl15 0.00429 -0.00005 0.00137
Cl16 -0.00297 -0.00251 -0.00098
Cl17 0.00041 -0.00197 0.00079
Cl18 0.00020 -0.00161 0.00022
Cl19 0.00022 0.00106 -0.00077
Cl20 0.00237 0.00202 -0.00166
Cl21 -0.00032 0.00057 -0.00137
Cl22 0.00050 -0.00486 -0.00175
Cl23 0.00071 -0.00036 0.00109
Cl24 -0.00091 -0.00153 -0.00313
K1 0.00124 0.00032 -0.00196
Zn1 0.00136 -0.00085 -0.00040
Zn2 -0.00251 0.00020 0.00278
Zn3 0.00090 0.00203 0.00085
Zn4 -0.00201 0.00061 -0.00066
Zn5 0.00292 -0.00248 -0.00358
Zn6 -0.00105 -0.00052 0.00060
Cs1 0.00005 0.00091 0.00010
Cs2 0.00015 0.00154 -0.00213
Cs3 0.00019 0.00060 -0.00112
Cs4 0.00068 0.00006 0.00140
Cs5 0.00080 0.00013 0.00180
Cs6 0.00060 0.00021 0.00065
Au1 -0.00109 -0.00015 -0.00172
Au2 -0.00051 0.00042 0.00059
Au3 -0.00100 0.00035 -0.00102
Au4 -0.00133 -0.00024 0.00196
Tl1 -0.00049 -0.00016 -0.00579

Cl10 moved by 0.01500 0.00001 0.00002
Cl1 0.00138 0.00126 0.00220
Cl2 0.00020 0.00144 0.00199
Cl3 0.00188 0.00031 -0.00152
Cl4 0.00497 -0.00196 -0.00233
Cl5 -0.00087 0.00049 -0.00216
Cl6 0.00048 0.00024 0.00020
Cl7 0.00050 -0.00113 0.00109
Cl8 -0.00171 -0.00147 0.00097
Cl9 0.01489 -0.00357 -0.00621
Cl10 -0.11709 -0.03709 0.03152
Cl11 -0.00003 0.00096 -0.00179
Cl12 0.00137 0.00486 -0.00565
Cl13 -0.00176 -0.00134 -0.00154
Cl14 0.00188 -0.00198 -0.00215
Cl15 0.00277 -0.00039 0.00276
Cl16 -0.00259 -0.00021 -0.00086
Cl17 0.00034 -0.00215 0.00134
Cl18 0.00042 -0.00212 0.00036
Cl19 0.00006 0.00074 -0.00051
Cl20 0.00202 0.00227 -0.00123
Cl21 -0.00113 0.00051 0.00000
Cl22 0.00770 0.00930 0.00523
Cl23 0.00139 0.00027 0.00227
Cl24 0.00018 -0.00140 0.00111
K1 0.00641 -0.00543 0.00269
Zn1 0.00288 -0.00148 -0.00015
Zn2 -0.00227 0.00078 0.00140
Zn3 -0.00404 0.00101 -0.00276
Zn4 -0.00131 0.00061 -0.00207
Zn5 0.07986 0.03344 -0.03338
Zn6 -0.00095 -0.00105 -0.00100
Cs1 0.00118 0.00088 -0.00001
Cs2 0.00425 0.00159 0.00413
Cs3 -0.00115 -0.00018 0.00058
Cs4 0.00037 0.00033 0.00101
Cs5 -0.00126 -0.00015 0.00206
Cs6 0.00079 -0.00002 -0.00062
Au1 -0.00098 -0.00019 -0.00119
Au2 -0.00031 0.00043 0.00047
Au3 0.00042 0.00035 -0.00029
Au4 -0.00102 -0.00026 0.00164
Tl1 -0.00011 0.00151 0.00240

Cl10 moved by -0.01500 -0.00001 -0.00002
Cl1 0.00104 -0.00339 0.00387
Cl2 -0.00005 0.00122 0.00188
Cl3 0.00067 0.00016 -0.00208
Cl4 -0.00280 -0.00005 -0.00026
Cl5 -0.00205 0.00007 -0.00279
Cl6 0.00127 0.00020 0.00020
Cl7 0.00141 -0.00121 0.00127
Cl8 -0.00101 0.00253 -0.00226
Cl9 -0.01506 0.00428 0.00640
Cl10 0.11900 0.03716 -0.03326
Cl11 0.00079 0.00086 -0.00174
Cl12 -0.00057 -0.00127 -0.00037
Cl13 -0.00224 -0.00134 -0.00066
Cl14 0.00200 -0.00166 -0.00068
Cl15 0.00203 -0.00059 0.00280
Cl16 -0.00291 0.00014 -0.00056
Cl17 0.00059 -0.00217 0.00128
Cl18 -0.00073 -0.00138 -0.00025
Cl19 0.00008 0.00096 -0.00013
Cl20 0.00212 0.00221 -0.00128
Cl21 -0.00022 0.00060 -0.00074
Cl22 -0.00892 -0.00793 -0.00351
Cl23 0.00049 0.00010 0.00164
Cl24 -0.00153 -0.00121 -0.00041
K1 -0.00656 0.00497 -0.00097
Zn1 -0.00256 0.00010 0.00127
Zn2 -0.00120 0.00050 0.00054
Zn3 0.00358 -0.00069 -0.00095
Zn4 -0.00201 0.00051 -0.00163
Zn5 -0.08064 -0.03832 0.03845
Zn6 -0.00095 -0.00063 0.00013
Cs1 -0.00085 0.00029 -0.00051
Cs2 -0.00450 0.00185 -0.00514
Cs3 0.00141 0.00050 -0.00011
Cs4 0.00053 0.00031 0.00037
Cs5 0.00166 0.00076 -0.00032
Cs6 0.00040 0.00004 -0.00042
Au1 -0.00103 0.00001 -0.00084
Au2 -0.00050 0.00041 0.00080
Au3 -0.00062 0.00108 -0.00003
Au4 -0.00067 -0.00039 0.00154
Tl1 0.00110 0.00044 -0.00054

Cl10 moved by 0.00012 0.01500 0.00003
Cl1 0.00263 0.00299 0.00149
Cl2 0.00012 0.00149 0.00189
Cl3 0.00110 0.00097 -0.00200
Cl4 0.00149 -0.00159 -0.00132
Cl5 -0.00126 0.00051 -0.00228
Cl6 0.00085 0.00059 -0.00016
Cl7 0.00111 0.00022 0.00142
Cl8 -0.00327 0.00441 -0.00252
Cl9 -0.00178 -0.00012 0.00047
Cl10 -0.03893 -0.04674 0.02133
Cl11 0.00036 0.00029 -0.00086
Cl12 0.00245 0.00501 -0.00743
Cl13 -0.00200 -0.00145 -0.00102
Cl14 0.00195 -0.00213 -0.00145
Cl15 0.00236 -0.00056 0.00295
Cl16 -0.00279 0.00018 -0.00069
Cl17 0.00049 -0.00222 0.00133
Cl18 0.00002 -0.00185 0.00007
Cl19 0.00017 0.00077 -0.00007
Cl20 0.00205 0.00232 -0.00129
Cl21 -0.00062 0.00093 -0.00043
Cl22 0.00839 0.00722 0.00543
Cl23 0.00117 0.00048 0.00244
Cl24 -0.00091 -0.00231 0.00056
K1 -0.00466 0.00617 -0.00183
Zn1 0.00011 -0.00343 0.00122
Zn2 -0.00183 0.00090 0.00084
Zn3 -0.00213 0.00224 -0.00364
Zn4 -0.00177 0.00042 -0.00186
Zn5 0.03771 0.01821 -0.01592
Zn6 -0.00097 -0.00161 -0.00032
Cs1 -0.00022 0.00337 0.00095
Cs2 -0.00039 0.00217 -0.00084
Cs3 -0.00028 -0.00055 0.00053
Cs4 0.00047 0.00042 0.00094
Cs5 -0.00044 0.00044 0.00148
Cs6 0.00057 -0.00002 -0.00071
Au1 -0.00072 0.00001 -0.00119
Au2 -0.00040 0.00038 0.00075
Au3 -0.00016 0.00067 -0.00047
Au4 -0.00084 -0.00029 0.00160
Tl1 0.00082 0.00106 0.00062

Cl10 moved by -0.00012 -0.01500 -0.00003
Cl1 -0.00015 -0.00501 0.00454
Cl2 0.00003 0.00117 0.00198
Cl3 0.00144 -0.00049 -0.00160
Cl4 0.00056 -0.00038 -0.00123
Cl5 -0.00166 0.00003 -0.00266
Cl6 0.00091 -0.00015 0.00056
Cl7 0.00080 -0.00254 0.00094
Cl8 0.00063 -0.00344 0.00128
Cl9 0.00202 0.00067 -0.00045
Cl10 0.03695 0.04372 -0.02011
Cl11 0.00040 0.00151 -0.00265
Cl12 -0.00166 -0.00145 0.00149
Cl13 -0.00200 -0.00124 -0.00119
Cl14 0.00193 -0.00152 -0.00138
Cl15 0.00244 -0.00043 0.00260
Cl16 -0.00271 -0.00026 -0.00072
Cl17 0.00044 -0.00209 0.00128
Cl18 -0.00033 -0.00164 0.00003
Cl19 -0.00003 0.00093 -0.00056
Cl20 0.00209 0.00216 -0.00123
Cl21 -0.00073 0.00017 -0.00032
Cl22 -0.00969 -0.00577 -0.00373
Cl23 0.00071 -0.00010 0.00147
Cl24 -0.00044 -0.00030 0.00016
K1 0.00435 -0.00657 0.00347
Zn1 0.00018 0.00206 -0.00011
Zn2 -0.00163 0.00038 0.00111
Zn3 0.00171 -0.00195 -0.00009
Zn4 -0.00155 0.00070 -0.00184
Zn5 -0.03463 -0.01985 0.01861
Zn6 -0.00093 -0.00008 -0.00054
Cs1 0.00061 -0.00240 -0.00161
Cs2 -0.00011 0.00127 -0.00045
Cs3 0.00055 0.00086 -0.00006
Cs4 0.00043 0.00023 0.00044
Cs5 0.00085 0.00018 0.00025
Cs6 0.00062 0.00005 -0.00033
Au1 -0.00129 -0.00016 -0.00085
Au2 -0.00041 0.00046 0.00052
Au3 -0.00005 0.00076 0.00014
Au4 -0.00084 -0.00037 0.00158
Tl1 0.00019 0.00090 0.00126

Cl10 moved by 0.00335 0.00217 0.01446
Cl1 0.00070 -0.00148 0.00190
Cl2 0.00012 0.00134 0.00238
Cl3 0.00161 0.00025 -0.00198
Cl4 0.00115 -0.00106 -0.00192
Cl5 -0.00142 0.00053 -0.00269
Cl6 0.00117 0.00023 0.00049
Cl7 0.00073 -0.00091 0.00079
Cl8 -0.00049 -0.00097 -0.00081
Cl9 -0.00177 0.00024 -0.00187
Cl10 -0.00254 0.00355 -0.02348
Cl11 0.00023 0.00083 -0.00017
Cl12 -0.00137 -0.00193 -0.00004
Cl13 -0.00227 -0.00134 -0.00041
Cl14 0.00133 -0.00125 0.00070
Cl15 0.00238 -0.00053 0.00399
Cl16 -0.00302 -0.00004 -0.00038
Cl17 0.00066 -0.00222 0.00183
Cl18 -0.00009 -0.00221 0.00047
Cl19 0.00007 0.00106 0.00015
Cl20 0.00190 0.00232 -0.00085
Cl21 -0.00068 0.00056 0.00016
Cl22 0.00389 0.00576 0.00160
Cl23 0.00108 0.00047 0.00229
Cl24 0.00022 -0.00124 0.00092
K1 0.00217 -0.00268 0.00297
Zn1 -0.00067 0.00026 0.00061
Zn2 -0.00115 0.00028 -0.00082
Zn3 -0.00177 0.00006 -0.00223
Zn4 -0.00180 0.00046 -0.00282
Zn5 -0.00729 -0.00567 0.01018
Zn6 -0.00114 -0.00115 -0.00081
Cs1 0.00012 0.00175 0.00144
Cs2 0.00683 0.00159 0.00659
Cs3 0.00004 0.00017 0.00106
Cs4 0.00052 0.00036 -0.00014
Cs5 0.00070 0.00072 0.00048
Cs6 0.00046 -0.00006 -0.00155
Au1 -0.00047 0.00011 -0.00005
Au2 -0.00041 0.00049 0.00050
Au3 -0.00021 0.00077 -0.00001
Au4 -0.00055 -0.00028 0.00126
Tl1 0.00103 0.00085 0.00028

Cl10 moved by -0.00335 -0.00217 -0.01446
Cl1 0.00174 -0.00067 0.00419
Cl2 0.00002 0.00133 0.00149
Cl3 0.00094 0.00023 -0.00161
Cl4 0.00091 -0.00092 -0.00064
Cl5 -0.00150 0.00002 -0.00227
Cl6 0.00059 0.00021 -0.00009
Cl7 0.00117 -0.00142 0.00157
Cl8 -0.00222 0.00205 -0.00050
Cl9 0.00200 0.00036 0.00188
Cl10 -0.00152 -0.00646 0.02491
Cl11 0.00053 0.00097 -0.00331
Cl12 0.00218 0.00548 -0.00595
Cl13 -0.00172 -0.00135 -0.00180
Cl14 0.00256 -0.00241 -0.00358
Cl15 0.00242 -0.00046 0.00156
Cl16 -0.00249 -0.00004 -0.00103
Cl17 0.00027 -0.00209 0.00079
Cl18 -0.00022 -0.00128 -0.00037
Cl19 0.00007 0.00063 -0.00079
Cl20 0.00224 0.00216 -0.00166
Cl21 -0.00067 0.00054 -0.00090
Cl22 -0.00503 -0.00422 0.00022
Cl23 0.00080 -0.00010 0.00162
Cl24 -0.00159 -0.00138 -0.00021
K1 -0.00222 0.00203 -0.00113
Zn1 0.00096 -0.00163 0.00051
Zn2 -0.00233 0.00101 0.00277
Zn3 0.00134 0.00026 -0.00151
Zn4 -0.00152 0.00066 -0.00088
Zn5 0.01178 0.00398 -0.00834
Zn6 -0.00076 -0.00054 -0.00006
Cs1 0.00024 -0.00067 -0.00202
Cs2 -0.00692 0.00183 -0.00756
Cs3 0.00023 0.00014 -0.00059
Cs4 0.00038 0.00028 0.00152
Cs5 -0.00029 -0.00010 0.00124
Cs6 0.00073 0.00008 0.00051
Au1 -0.00154 -0.00028 -0.00199
Au2 -0.00040 0.00035 0.00077
Au3 -0.00001 0.00067 -0.00030
Au4 -0.00114 -0.00038 0.00192
Tl1 -0.00002 0.00111 0.00160

Cl11 moved by 0.01500 0.00001 0.00002
Cl1 0.00113 -0.00102 0.00306
Cl2 -0.00002 0.00141 0.00184
Cl3 0.00131 0.00024 -0.00184
Cl4 0.00133 -0.00112 -0.00170
Cl5 -0.00004 0.00025 -0.00186
Cl6 0.00080 0.00022 0.00010
Cl7 -0.00454 -0.00486 0.00374
Cl8 -0.00178 0.00024 -0.00060
Cl9 0.00033 0.00074 0.00055
Cl10 -0.00201 -0.00140 0.00059
Cl11 -0.03023 0.02975 -0.02318
Cl12 0.00061 0.00434 -0.00180
Cl13 -0.00108 -0.00127 -0.00175
Cl14 0.00209 -0.00186 -0.00153
Cl15 0.00675 -0.00010 0.00274
Cl16 -0.00291 -0.00099 -0.00104
Cl17 0.00094 -0.00272 0.00203
Cl18 0.00019 -0.00186 0.00031
Cl19 0.00021 0.00091 -0.00033
Cl20 0.00218 0.00218 -0.00126
Cl21 -0.00068 0.00052 -0.00033
Cl22 -0.00050 0.00071 0.00101
Cl23 0.00094 0.00013 0.00186
Cl24 -0.00067 -0.00133 0.00048
K1 0.00007 -0.00041 0.00080
Zn1 0.00124 -0.00055 0.00107
Zn2 -0.00231 0.00057 0.00085
Zn3 -0.00051 0.00026 -0.00178
Zn4 -0.00188 0.00070 -0.00192
Zn5 0.00266 -0.00095 0.00061
Zn6 -0.00093 -0.00083 -0.00039
Cs1 0.00023 0.00063 -0.00018
Cs2 0.00664 -0.00002 -0.00582
Cs3 -0.00018 0.00034 0.00009
Cs4 0.00157 0.00113 0.00018
Cs5 0.00020 0.00034 0.00105
Cs6 0.00090 0.00080 0.00062
Au1 -0.00062 -0.00016 -0.00135
Au2 -0.00054 0.00065 0.00060
Au3 0.01669 -0.02670 0.02146
Au4 -0.00110 -0.00029 0.00168
Tl1 0.00355 0.00141 0.00134

Cl11 moved by -0.01500 -0.00001 -0.00002
Cl1 0.00130 -0.00114 0.00303
Cl2 0.00017 0.00126 0.00203
Cl3 0.00123 0.00024 -0.00176
Cl4 0.00073 -0.00086 -0.00087
Cl5 -0.00291 0.00031 -0.00312
Cl6 0.00096 0.00022 0.00029
Cl7 0.00646 0.00256 -0.00141
Cl8 -0.00093 0.00083 -0.00070
Cl9 -0.00017 -0.00013 -0.00050
Cl10 -0.00119 -0.00136 0.00070
Cl11 0.03022 -0.02754 0.01968
Cl12 0.00023 -0.00080 -0.00420
Cl13 -0.00291 -0.00142 -0.00044
Cl14 0.00179 -0.00179 -0.00131
Cl15 -0.00189 -0.00088 0.00289
Cl16 -0.00258 0.00094 -0.00037
Cl17 0.00000 -0.00162 0.00061
Cl18 -0.00050 -0.00163 -0.00020
Cl19 -0.00006 0.00079 -0.00030
Cl20 0.00196 0.00230 -0.00125
Cl21 -0.00067 0.00058 -0.00040
Cl22 -0.00066 0.00082 0.00075
Cl23 0.00095 0.00024 0.00205
Cl24 -0.00068 -0.00128 0.00022
K1 -0.00009 -0.00030 0.00102
Zn1 -0.00095 -0.00078 0.00005
Zn2 -0.00117 0.00072 0.00107
Zn3 0.00008 0.00005 -0.00194
Zn4 -0.00144 0.00042 -0.00178
Zn5 0.00143 -0.00093 0.00163
Zn6 -0.00097 -0.00086 -0.00048
Cs1 0.00009 0.00054 -0.00034
Cs2 -0.00676 0.00336 0.00430
Cs3 0.00046 -0.00002 0.00038
Cs4 -0.00068 -0.00051 0.00121
Cs5 0.00021 0.00028 0.00068
Cs6 0.00027 -0.00079 -0.00168
Au1 -0.00140 -0.00002 -0.00067
Au2 -0.00027 0.00020 0.00068
Au3 -0.01632 0.02779 -0.02157
Au4 -0.00058 -0.00037 0.00150
Tl1 -0.00275 0.00059 0.00051

Cl11 moved by 0.00012 0.01500 0.00003
Cl1 0.00128 -0.00113 0.00273
Cl2 0.00000 0.00161 0.00166
Cl3 0.00130 0.00033 -0.00216
Cl4 0.00092 -0.00097 -0.00119
Cl5 -0.00077 0.00044 -0.00252
Cl6 0.00132 0.00116 0.00044
Cl7 -0.00165 0.00505 -0.00780
Cl8 -0.00128 0.00112 -0.00051
Cl9 -0.00025 -0.00034 -0.00012
Cl10 -0.00155 -0.00199 0.00065
Cl11 0.02968 -0.12488 0.07804
Cl12 0.00281 0.00779 0.00055
Cl13 -0.00176 -0.00156 -0.00100
Cl14 0.00205 -0.00193 -0.00146
Cl15 0.00152 -0.00081 0.00369
Cl16 -0.00326 0.00005 -0.00037
Cl17 -0.00119 -0.00025 -0.00062
Cl18 -0.00006 -0.00157 0.00006
Cl19 -0.00006 0.00072 -0.00043
Cl20 0.00197 0.00249 -0.00128
Cl21 -0.00060 0.00079 -0.00094
Cl22 -0.00060 0.00097 0.00104
Cl23 0.00091 0.00017 0.00177
Cl24 -0.00078 -0.00145 0.00052
K1 0.00009 0.00001 0.00133
Zn1 0.00013 -0.00428 -0.00037
Zn2 -0.00191 0.00096 0.00080
Zn3 -0.00004 0.00041 -0.00174
Zn4 -0.00089 -0.00033 -0.00127
Zn5 0.00148 -0.00020 -0.00068
Zn6 -0.00109 -0.00105 0.00004
Cs1 0.00013 0.00044 -0.00010
Cs2 -0.00142 0.00218 0.00006
Cs3 0.00021 -0.00043 0.00006
Cs4 0.00051 0.00046 0.00067
Cs5 0.00019 0.00039 0.00099
Cs6 0.00189 0.00346 0.00496
Au1 -0.00050 0.00021 -0.00153
Au2 -0.00056 -0.00005 0.00058
Au3 -0.02522 0.11073 -0.07677
Au4 -0.00071 -0.00029 0.00150
Tl1 -0.00227 0.00157 0.00071

Cl11 moved by -0.00012 -0.01500 -0.00003
Cl1 0.00116 -0.00102 0.00336
Cl2 0.00015 0.00104 0.00221
Cl3 0.00124 0.00014 -0.00144
Cl4 0.00113 -0.00100 -0.00136
Cl5 -0.00215 0.00011 -0.00243
Cl6 0.00044 -0.00072 -0.00004
Cl7 0.00340 -0.00716 0.00984
Cl8 -0.00142 -0.00005 -0.00080
Cl9 0.00039 0.00097 0.00018
Cl10 -0.00165 -0.00077 0.00063
Cl11 -0.02705 0.12184 -0.07632
Cl12 -0.00210 -0.00440 -0.00666
Cl13 -0.00224 -0.00112 -0.00121
Cl14 0.00183 -0.00172 -0.00138
Cl15 0.00328 -0.00018 0.00185
Cl16 -0.00225 -0.00014 -0.00105
Cl17 0.00217 -0.00411 0.00330
Cl18 -0.00025 -0.00192 0.00003
Cl19 0.00021 0.00098 -0.00020
Cl20 0.00218 0.00199 -0.00123
Cl21 -0.00076 0.00030 0.00022
Cl22 -0.00057 0.00057 0.00072
Cl23 0.00097 0.00021 0.00214
Cl24 -0.00057 -0.00116 0.00018
K1 -0.00012 -0.00072 0.00048
Zn1 0.00013 0.00297 0.00149
Zn2 -0.00156 0.00031 0.00116
Zn3 -0.00038 -0.00010 -0.00199
Zn4 -0.00245 0.00147 -0.00244
Zn5 0.00262 -0.00171 0.00294
Zn6 -0.00081 -0.00064 -0.00092
Cs1 0.00019 0.00073 -0.00043
Cs2 0.00093 0.00126 -0.00129
Cs3 0.00008 0.00076 0.00041
Cs4 0.00036 0.00014 0.00073
Cs5 0.00022 0.00023 0.00073
Cs6 -0.00067 -0.00342 -0.00586
Au1 -0.00152 -0.00038 -0.00052
Au2 -0.00026 0.00090 0.00069
Au3 0.02342 -0.10445 0.07138
Au4 -0.00098 -0.00037 0.00168
Tl1 0.00324 0.00036 0.00119

Cl11 moved by 0.00335 0.00217 0.01446
Cl1 0.00115 -0.00110 0.00343
Cl2 -0.00001 0.00165 0.00248
Cl3 0.00120 0.00016 -0.00116
Cl4 0.00086 -0.00094 -0.00071
Cl5 -0.00187 0.00011 -0.00280
Cl6 0.00055 0.00004 -0.00057
Cl7 0.00047 -0.00907 -0.00032
Cl8 -0.00169 0.00041 -0.00086
Cl9 0.00096 0.00061 0.00032
Cl10 -0.00171 -0.00062 0.00207
Cl11 -0.02272 0.06256 -0.08116
Cl12 0.00207 0.00567 -0.00211
Cl13 -0.00307 -0.00131 -0.00102
Cl14 0.00205 -0.00187 -0.00087
Cl15 0.00488 -0.00037 0.00258
Cl16 -0.00264 -0.00028 -0.00117
Cl17 0.00181 -0.00389 0.00299
Cl18 -0.00014 -0.00162 -0.00037
Cl19 0.00011 0.00072 -0.00013
Cl20 0.00235 0.00233 -0.00139
Cl21 -0.00073 0.00042 0.00028
Cl22 -0.00023 0.00081 0.00145
Cl23 0.00100 0.00029 0.00242
Cl24 -0.00083 -0.00161 0.00139
K1 -0.00027 -0.00028 0.00007
Zn1 0.00167 -0.00027 0.00242
Zn2 -0.00121 0.00097 0.00073
Zn3 -0.00021 0.00046 -0.00299
Zn4 -0.00205 0.00100 -0.00238
Zn5 0.00128 -0.00189 0.00011
Zn6 -0.00094 -0.00087 -0.00138
Cs1 0.00018 0.00057 -0.00092
Cs2 -0.00424 0.00236 0.00251
Cs3 -0.00010 0.00021 0.00036
Cs4 0.00078 0.00074 0.00109
Cs5 0.00038 0.00017 0.00023
Cs6 0.00238 0.00490 0.00772
Au1 -0.00135 -0.00035 -0.00064
Au2 -0.00052 0.00053 0.00083
Au3 0.01893 -0.06184 0.06281
Au4 -0.00110 -0.00037 0.00186
Tl1 0.00258 0.00088 0.00278

Cl11 moved by -0.00335 -0.00217 -0.01446
Cl1 0.00129 -0.00105 0.00266
Cl2 0.00016 0.00102 0.00139
Cl3 0.00134 0.00032 -0.00243
Cl4 0.00119 -0.00103 -0.00184
Cl5 -0.00106 0.00043 -0.00215
Cl6 0.00121 0.00039 0.00096
Cl7 0.00140 0.00695 0.00267
Cl8 -0.00101 0.00066 -0.00044
Cl9 -0.00083 0.00000 -0.00026
Cl10 -0.00149 -0.00215 -0.00080
Cl11 0.02370 -0.06382 0.07818
Cl12 -0.00129 -0.00220 -0.00388
Cl13 -0.00094 -0.00137 -0.00119
Cl14 0.00184 -0.00178 -0.00197
Cl15 -0.00003 -0.00061 0.00296
Cl16 -0.00286 0.00020 -0.00025
Cl17 -0.00083 -0.00049 -0.00031
Cl18 -0.00017 -0.00187 0.00046
Cl19 0.00004 0.00098 -0.00050
Cl20 0.00179 0.00215 -0.00112
Cl21 -0.00063 0.00068 -0.00101
Cl22 -0.00093 0.00072 0.00031
Cl23 0.00088 0.00008 0.00150
Cl24 -0.00053 -0.00101 -0.00067
K1 0.00024 -0.00043 0.00174
Zn1 -0.00140 -0.00107 -0.00131
Zn2 -0.00226 0.00032 0.00122
Zn3 -0.00020 -0.00014 -0.00074
Zn4 -0.00128 0.00013 -0.00132
Zn5 0.00282 0.00002 0.00213
Zn6 -0.00096 -0.00082 0.00050
Cs1 0.00014 0.00060 0.00039
Cs2 0.00385 0.00106 -0.00376
Cs3 0.00038 0.00011 0.00011
Cs4 0.00013 -0.00010 0.00029
Cs5 0.00003 0.00044 0.00148
Cs6 -0.00109 -0.00457 -0.00829
Au1 -0.00067 0.00018 -0.00141
Au2 -0.00030 0.00031 0.00045
Au3 -0.01953 0.06597 -0.06422
Au4 -0.00059 -0.00029 0.00133
Tl1 -0.00157 0.00108 -0.00087

Cl12 moved by 0.01500 0.00001 0.00002
Cl1 0.00121 -0.00117 0.00282
Cl2 0.00001 0.00149 0.00206
Cl3 0.00131 0.00026 -0.00153
Cl4 0.00177 -0.00088 -0.00144
Cl5 -0.00092 0.00030 -0.00251
Cl6 0.00470 -0.00369 0.00459
Cl7 0.00009 -0.00471 -0.00018
Cl8 0.01202 -0.00338 -0.00710
Cl9 0.00333 -0.00671 0.00264
Cl10 -0.00063 0.00066 -0.00172
Cl11 0.00056 0.00337 -0.00043
Cl12 -0.05980 0.04162 0.00286
Cl13 -0.00196 -0.00137 -0.00127
Cl14 0.00195 -0.00182 -0.00150
Cl15 0.00260 -0.00054 0.00272
Cl16 -0.00254 0.00021 -0.00113
Cl17 0.00044 -0.00208 0.00139
Cl18 0.00354 -0.00077 -0.00120
Cl19 0.00015 0.00088 -0.00039
Cl20 0.00217 0.00225 -0.00106
Cl21 -0.00085 0.00062 -0.00018
Cl22 -0.00052 0.00160 0.00494
Cl23 0.00109 0.00027 0.00213
Cl24 -0.00061 -0.00147 0.00061
K1 0.00067 -0.00007 0.00083
Zn1 0.03210 -0.03181 -0.00304
Zn2 -0.00190 0.00065 0.00107
Zn3 -0.00128 0.00061 -0.00244
Zn4 -0.00171 0.00041 -0.00215
Zn5 0.00473 0.00002 -0.00294
Zn6 -0.00086 -0.00101 -0.00071
Cs1 0.00046 0.00048 0.00056
Cs2 -0.00150 0.00100 -0.00071
Cs3 0.00274 0.00212 0.00197
Cs4 0.00049 0.00000 0.00004
Cs5 -0.00003 0.00035 0.00091
Cs6 0.00068 0.00022 -0.00082
Au1 -0.00112 0.00032 -0.00102
Au2 -0.00164 -0.00077 0.00017
Au3 -0.00019 0.00095 -0.00016
Au4 -0.00106 -0.00020 0.00158
Tl1 0.00031 0.00178 0.00171

Cl12 moved by -0.01500 -0.00001 -0.00002
Cl1 0.00122 -0.00098 0.00326
Cl2 0.00013 0.00117 0.00181
Cl3 0.00124 0.00022 -0.00207
Cl4 0.00029 -0.00109 -0.00113
Cl5 -0.00201 0.00024 -0.00244
Cl6 -0.00292 0.00407 -0.00414
Cl7 0.00182 0.00242 0.00256
Cl8 -0.01445 0.00437 0.00563
Cl9 -0.00318 0.00738 -0.00261
Cl10 -0.00258 -0.00344 0.00302
Cl11 0.00018 -0.00154 -0.00309
Cl12 0.05947 -0.03547 -0.00886
Cl13 -0.00204 -0.00131 -0.00094
Cl14 0.00193 -0.00183 -0.00134
Cl15 0.00219 -0.00045 0.00283
Cl16 -0.00296 -0.00029 -0.00027
Cl17 0.00049 -0.00223 0.00123
Cl18 -0.00398 -0.00273 0.00136
Cl19 0.00000 0.00082 -0.00024
Cl20 0.00197 0.00223 -0.00145
Cl21 -0.00050 0.00049 -0.00056
Cl22 -0.00060 -0.00007 -0.00313
Cl23 0.00080 0.00011 0.00178
Cl24 -0.00074 -0.00115 0.00010
K1 -0.00069 -0.00064 0.00099
Zn1 -0.03057 0.02826 0.00402
Zn2 -0.00156 0.00063 0.00087
Zn3 0.00084 -0.00030 -0.00129
Zn4 -0.00161 0.00071 -0.00155
Zn5 -0.00071 -0.00210 0.00545
Zn6 -0.00105 -0.00069 -0.00016
Cs1 -0.00014 0.00068 -0.00108
Cs2 0.00104 0.00243 -0.00053
Cs3 -0.00267 -0.00194 -0.00159
Cs4 0.00041 0.00064 0.00127
Cs5 0.00044 0.00028 0.00081
Cs6 0.00051 -0.00019 -0.00022
Au1 -0.00090 -0.00049 -0.00102
Au2 0.00084 0.00163 0.00111
Au3 -0.00001 0.00048 -0.00017
Au4 -0.00062 -0.00046 0.00159
Tl1 0.00069 0.00017 0.00016

Cl12 moved by 0.00012 0.01500 0.00003
Cl1 0.00123 -0.00065 0.00342
Cl2 0.00011 0.00124 0.00161
Cl3 0.00122 0.00040 -0.00184
Cl4 0.00068 -0.00141 -0.00128
Cl5 -0.00169 0.00071 -0.00236
Cl6 -0.00470 0.00381 -0.00464
Cl7 0.00097 0.01385 0.00615
Cl8 -0.00737 0.00120 0.00187
Cl9 -0.00680 0.01060 -0.00435
Cl10 0.00149 0.00184 -0.00444
Cl11 0.00300 0.00708 0.00088
Cl12 0.03739 -0.08158 0.01986
Cl13 -0.00198 -0.00137 -0.00101
Cl14 0.00202 -0.00193 -0.00176
Cl15 0.00229 -0.00048 0.00280
Cl16 -0.00158 0.00153 -0.00167
Cl17 0.00047 -0.00241 0.00100
Cl18 -0.00118 -0.00274 0.00039
Cl19 0.00003 0.00066 -0.00041
Cl20 0.00214 0.00208 -0.00164
Cl21 -0.00054 0.00047 -0.00073
Cl22 -0.00104 -0.00088 -0.00071
Cl23 0.00082 -0.00011 0.00157
Cl24 -0.00080 -0.00127 -0.00007
K1 -0.00035 -0.00188 0.00098
Zn1 -0.02834 0.02891 0.00233
Zn2 -0.00178 0.00089 0.00120
Zn3 0.00048 0.00023 -0.00094
Zn4 -0.00163 0.00088 -0.00124
Zn5 0.00291 0.01522 -0.01902
Zn6 -0.00100 -0.00051 -0.00008
Cs1 -0.00011 0.00124 -0.00047
Cs2 -0.00035 0.00201 -0.00121
Cs3 0.00311 0.00253 0.00107
Cs4 0.00013 0.00056 0.00122
Cs5 0.00019 0.00005 0.00124
Cs6 0.00052 -0.00038 -0.00023
Au1 -0.00099 -0.00034 -0.00125
Au2 0.00072 0.00145 0.00071
Au3 0.00066 -0.00080 0.00168
Au4 -0.00118 -0.00010 0.00177
Tl1 0.00082 -0.00059 -0.00042

Cl12 moved by -0.00012 -0.01500 -0.00003
Cl1 0.00121 -0.00150 0.00267
Cl2 0.00004 0.00143 0.00225
Cl3 0.00133 0.00008 -0.00176
Cl4 0.00138 -0.00057 -0.00128
Cl5 -0.00123 -0.00016 -0.00259
Cl6 0.00656 -0.00340 0.00512
Cl7 0.00094 -0.01657 -0.00395
Cl8 0.00463 -0.00011 -0.00314
Cl9 0.00679 -0.00983 0.00430
Cl10 -0.00465 -0.00461 0.00566
Cl11 -0.00214 -0.00512 -0.00429
Cl12 -0.03884 0.08655 -0.02427
Cl13 -0.00202 -0.00132 -0.00119
Cl14 0.00186 -0.00172 -0.00108
Cl15 0.00251 -0.00051 0.00276
Cl16 -0.00396 -0.00163 0.00029
Cl17 0.00046 -0.00191 0.00162
Cl18 0.00089 -0.00075 -0.00030
Cl19 0.00011 0.00104 -0.00022
Cl20 0.00200 0.00241 -0.00087
Cl21 -0.00082 0.00064 -0.00001
Cl22 -0.00008 0.00243 0.00256
Cl23 0.00107 0.00049 0.00235
Cl24 -0.00055 -0.00134 0.00078
K1 0.00033 0.00118 0.00086
Zn1 0.03096 -0.03203 -0.00134
Zn2 -0.00169 0.00040 0.00075
Zn3 -0.00092 0.00010 -0.00279
Zn4 -0.00169 0.00023 -0.00246
Zn5 0.00111 -0.01660 0.01991
Zn6 -0.00091 -0.00119 -0.00079
Cs1 0.00043 -0.00008 -0.00006
Cs2 -0.00012 0.00143 -0.00003
Cs3 -0.00292 -0.00225 -0.00063
Cs4 0.00078 0.00007 0.00009
Cs5 0.00022 0.00057 0.00048
Cs6 0.00067 0.00041 -0.00081
Au1 -0.00103 0.00017 -0.00079
Au2 -0.00153 -0.00062 0.00057
Au3 -0.00088 0.00222 -0.00203
Au4 -0.00050 -0.00057 0.00140
Tl1 0.00020 0.00254 0.00227

Cl12 moved by 0.00335 0.00217 0.01446
Cl1 0.00103 -0.00128 0.00291
Cl2 0.00026 0.00129 0.00297
Cl3 0.00137 0.00031 -0.00131
Cl4 0.00166 -0.00112 -0.00122
Cl5 -0.00138 0.00029 -0.00312
Cl6 0.00574 -0.00406 0.00472
Cl7 0.00028 0.00286 0.00023
Cl8 -0.00331 0.00059 -0.00227
Cl9 0.00311 -0.00536 0.00104
Cl10 -0.00349 -0.00474 0.00357
Cl11 0.00197 0.00585 -0.00099
Cl12 -0.00140 0.01847 -0.08145
Cl13 -0.00218 -0.00114 -0.00083
Cl14 0.00179 -0.00171 -0.00069
Cl15 0.00250 -0.00047 0.00293
Cl16 -0.00365 -0.00126 -0.00016
Cl17 0.00077 -0.00213 0.00195
Cl18 -0.00104 -0.00180 -0.00008
Cl19 -0.00014 0.00100 0.00013
Cl20 0.00193 0.00244 -0.00072
Cl21 -0.00097 0.00072 0.00069
Cl22 0.00493 0.00240 0.01605
Cl23 0.00162 0.00096 0.00339
Cl24 -0.00051 -0.00203 0.00121
K1 0.00006 0.00034 0.00056
Zn1 -0.00566 0.00499 0.00585
Zn2 -0.00145 0.00030 0.00022
Zn3 -0.00321 0.00189 -0.00416
Zn4 -0.00157 0.00059 -0.00329
Zn5 -0.00002 -0.02260 0.03777
Zn6 -0.00107 -0.00160 -0.00179
Cs1 0.00068 0.00018 -0.00084
Cs2 -0.00060 0.00139 0.00067
Cs3 0.00308 0.00200 0.00327
Cs4 -0.00057 0.00032 0.00899
Cs5 0.00015 0.00050 0.00017
Cs6 0.00062 0.00020 -0.00132
Au1 -0.00085 -0.00004 -0.00063
Au2 -0.00128 0.00020 0.00074
Au3 0.00056 0.00057 0.00147
Au4 -0.00050 -0.00049 0.00130
Tl1 0.00074 0.00117 0.00207

Cl12 moved by -0.00335 -0.00217 -0.01446
Cl1 0.00141 -0.00087 0.00319
Cl2 -0.00011 0.00137 0.00090
Cl3 0.00117 0.00016 -0.00228
Cl4 0.00039 -0.00085 -0.00133
Cl5 -0.00154 0.00026 -0.00184
Cl6 -0.00394 0.00445 -0.00431
Cl7 0.00163 -0.00516 0.00217
Cl8 0.00053 0.00051 0.00100
Cl9 -0.00297 0.00600 -0.00100
Cl10 0.00029 0.00199 -0.00229
Cl11 -0.00117 -0.00393 -0.00253
Cl12 0.00264 -0.01714 0.07721
Cl13 -0.00182 -0.00154 -0.00137
Cl14 0.00209 -0.00193 -0.00215
Cl15 0.00230 -0.00051 0.00262
Cl16 -0.00186 0.00117 -0.00126
Cl17 0.00016 -0.00219 0.00067
Cl18 0.00073 -0.00170 0.00017
Cl19 0.00028 0.00070 -0.00075
Cl20 0.00221 0.00204 -0.00179
Cl21 -0.00038 0.00038 -0.00143
Cl22 -0.00621 -0.00093 -0.01472
Cl23 0.00026 -0.00059 0.00052
Cl24 -0.00085 -0.00058 -0.00051
K1 -0.00008 -0.00105 0.00125
Zn1 0.00574 -0.00610 -0.00460
Zn2 -0.00201 0.00098 0.00172
Zn3 0.00281 -0.00161 0.00043
Zn4 -0.00176 0.00054 -0.00041
Zn5 0.00421 0.02269 -0.03755
Zn6 -0.00083 -0.00008 0.00091
Cs1 -0.00037 0.00099 0.00030
Cs2 0.00014 0.00205 -0.00190
Cs3 -0.00291 -0.00174 -0.00281
Cs4 0.00139 0.00033 -0.00712
Cs5 0.00026 0.00012 0.00154
Cs6 0.00057 -0.00018 0.00028
Au1 -0.00117 -0.00014 -0.00141
Au2 0.00046 0.00064 0.00054
Au3 -0.00076 0.00085 -0.00178
Au4 -0.00119 -0.00017 0.00188
Tl1 0.00027 0.00078 -0.00018

Cl13 moved by 0.01500 0.00001 0.00002
Cl1 0.00117 -0.00092 0.00304
Cl2 0.00026 0.00172 0.00255
Cl3 0.00131 -0.00005 -0.00131
Cl4 0.00065 -0.00092 -0.00095
Cl5 -0.00158 0.00021 -0.00225
Cl6 0.00112 0.00031 0.00011
Cl7 0.00096 -0.00108 0.00113
Cl8 -0.00122 0.00058 -0.00081
Cl9 0.00011 0.00032 0.00011
Cl10 -0.00136 -0.00139 0.00030
Cl11 0.00130 0.00114 -0.00313
Cl12 0.00045 0.00180 -0.00319
Cl13 -0.10521 -0.02390 0.00348
Cl14 0.01122 -0.00262 -0.00796
Cl15 0.01646 -0.00154 0.01321
Cl16 -0.00356 0.00004 -0.00090
Cl17 0.00170 -0.00238 0.00168
Cl18 -0.00036 -0.00160 0.00029
Cl19 0.00522 0.00908 -0.00220
Cl20 0.00259 0.00295 -0.00106
Cl21 0.00054 0.00072 -0.00071
Cl22 -0.00027 0.00073 0.00107
Cl23 0.00201 -0.00184 0.00400
Cl24 0.00021 -0.00121 0.00103
K1 -0.00036 -0.00028 0.00105
Zn1 -0.00014 -0.00070 0.00074
Zn2 0.06317 0.01725 -0.00816
Zn3 -0.00059 -0.00009 -0.00328
Zn4 -0.00489 -0.00022 -0.00217
Zn5 0.00181 -0.00111 0.00135
Zn6 -0.00218 -0.00008 -0.00113
Cs1 0.00051 0.00009 0.00078
Cs2 -0.00039 0.00150 -0.00131
Cs3 0.00029 0.00013 0.00013
Cs4 0.00158 0.00033 0.00064
Cs5 0.00211 -0.00007 -0.00029
Cs6 0.00267 0.00199 -0.00064
Au1 -0.00115 -0.00011 -0.00106
Au2 -0.00071 0.00033 0.00052
Au3 -0.00016 0.00026 0.00028
Au4 -0.00001 -0.00041 0.00133
Tl1 0.00470 0.00105 0.00370

Cl13 moved by -0.01500 -0.00001 -0.00002
Cl1 0.00127 -0.00123 0.00304
Cl2 -0.00012 0.00095 0.00132
Cl3 0.00123 0.00052 -0.00229
Cl4 0.00141 -0.00105 -0.00161
Cl5 -0.00134 0.00033 -0.00269
Cl6 0.00064 0.00013 0.00029
Cl7 0.00095 -0.00126 0.00123
Cl8 -0.00147 0.00049 -0.00050
Cl9 0.00002 0.00030 -0.00004
Cl10 -0.00184 -0.00138 0.00098
Cl11 -0.00053 0.00067 -0.00043
Cl12 0.00037 0.00176 -0.00280
Cl13 0.10711 0.02319 -0.00646
Cl14 -0.00749 -0.00103 0.00525
Cl15 -0.01196 0.00055 -0.00788
Cl16 -0.00195 -0.00013 -0.00051
Cl17 -0.00076 -0.00194 0.00094
Cl18 0.00005 -0.00189 -0.00019
Cl19 -0.00510 -0.00746 0.00160
Cl20 0.00156 0.00154 -0.00145
Cl21 -0.00188 0.00038 -0.00003
Cl22 -0.00089 0.00080 0.00069
Cl23 -0.00013 0.00219 -0.00006
Cl24 -0.00156 -0.00140 -0.00031
K1 0.00033 -0.00043 0.00078
Zn1 0.00042 -0.00065 0.00038
Zn2 -0.07248 -0.01794 0.01097
Zn3 0.00018 0.00041 -0.00045
Zn4 0.00154 0.00133 -0.00153
Zn5 0.00230 -0.00076 0.00090
Zn6 0.00027 -0.00160 0.00025
Cs1 -0.00020 0.00107 -0.00130
Cs2 -0.00009 0.00194 0.00006
Cs3 -0.00001 0.00019 0.00035
Cs4 -0.00067 0.00032 0.00074
Cs5 -0.00168 0.00068 0.00201
Cs6 -0.00114 -0.00184 -0.00041
Au1 -0.00087 -0.00007 -0.00098
Au2 -0.00011 0.00052 0.00075
Au3 -0.00005 0.00116 -0.00061
Au4 -0.00168 -0.00024 0.00185
Tl1 -0.00365 0.00090 -0.00185

Cl13 moved by 0.00012 0.01500 0.00003
Cl1 0.00099 -0.00075 0.00323
Cl2 0.00023 0.00233 0.00204
Cl3 0.00151 0.00070 -0.00201
Cl4 0.00110 -0.00133 -0.00132
Cl5 -0.00151 0.00029 -0.00241
Cl6 0.00072 0.00041 0.00023
Cl7 0.00100 -0.00115 0.00119
Cl8 -0.00137 0.00057 -0.00070
Cl9 0.00026 0.00007 -0.00038
Cl10 -0.00160 -0.00149 0.00066
Cl11 0.00046 0.00069 -0.00172
Cl12 0.00038 0.00176 -0.00278
Cl13 -0.02629 -0.02599 0.00117
Cl14 0.00191 -0.00324 -0.00084
Cl15 0.00439 -0.00273 0.00362
Cl16 -0.00248 0.00085 -0.00207
Cl17 0.00081 -0.00220 0.00149
Cl18 0.00024 -0.00125 0.00011
Cl19 0.00686 0.00945 -0.00260
Cl20 0.00199 0.00363 -0.00085
Cl21 -0.00014 0.00099 -0.00068
Cl22 -0.00061 0.00057 0.00075
Cl23 -0.00068 0.00200 -0.00045
Cl24 -0.00045 -0.00163 0.00064
K1 -0.00004 -0.00050 0.00095
Zn1 0.00012 -0.00088 0.00050
Zn2 0.01619 0.00995 -0.00077
Zn3 -0.00007 0.00139 -0.00146
Zn4 -0.00454 -0.00137 -0.00233
Zn5 0.00192 -0.00054 0.00105
Zn6 -0.00120 -0.00214 -0.00067
Cs1 0.00009 0.00075 0.00043
Cs2 -0.00017 0.00176 -0.00076
Cs3 0.00018 0.00006 0.00034
Cs4 -0.00022 0.00442 0.00187
Cs5 0.00013 0.00135 0.00201
Cs6 0.00148 0.00079 -0.00035
Au1 -0.00107 -0.00009 -0.00106
Au2 -0.00047 0.00001 0.00077
Au3 -0.00023 0.00080 -0.00015
Au4 -0.00083 -0.00052 0.00179
Tl1 0.00101 0.00225 0.00151

Cl13 moved by -0.00012 -0.01500 -0.00003
Cl1 0.00144 -0.00140 0.00286
Cl2 -0.00008 0.00034 0.00184
Cl3 0.00104 -0.00022 -0.00158
Cl4 0.00096 -0.00065 -0.00124
Cl5 -0.00141 0.00026 -0.00254
Cl6 0.00104 0.00003 0.00017
Cl7 0.00090 -0.00120 0.00117
Cl8 -0.00133 0.00050 -0.00061
Cl9 -0.00012 0.00055 0.00045
Cl10 -0.00160 -0.00128 0.00062
Cl11 0.00030 0.00112 -0.00180
Cl12 0.00044 0.00181 -0.00322
Cl13 0.02233 0.02345 -0.00348
Cl14 0.00204 -0.00041 -0.00205
Cl15 0.00049 0.00175 0.00200
Cl16 -0.00302 -0.00091 0.00061
Cl17 0.00012 -0.00211 0.00112
Cl18 -0.00056 -0.00223 -0.00001
Cl19 -0.00682 -0.00788 0.00201
Cl20 0.00214 0.00085 -0.00166
Cl21 -0.00121 0.00012 -0.00006
Cl22 -0.00055 0.00096 0.00101
Cl23 0.00260 -0.00165 0.00442
Cl24 -0.00089 -0.00098 0.00006
K1 0.00001 -0.00020 0.00087
Zn1 0.00016 -0.00047 0.00063
Zn2 -0.01989 -0.00841 0.00273
Zn3 -0.00035 -0.00108 -0.00227
Zn4 0.00124 0.00248 -0.00136
Zn5 0.00218 -0.00135 0.00121
Zn6 -0.00070 0.00044 -0.00021
Cs1 0.00023 0.00041 -0.00095
Cs2 -0.00029 0.00167 -0.00049
Cs3 0.00010 0.00026 0.00014
Cs4 0.00121 -0.00410 -0.00063
Cs5 0.00027 -0.00069 -0.00021
Cs6 -0.00029 -0.00076 -0.00069
Au1 -0.00095 -0.00008 -0.00099
Au2 -0.00035 0.00083 0.00051
Au3 0.00001 0.00063 -0.00018
Au4 -0.00086 -0.00013 0.00139
Tl1 0.00002 -0.00029 0.00039

Cl13 moved by 0.00335 0.00217 0.01446
Cl1 0.00099 -0.00071 0.00434
Cl2 0.00031 0.00166 0.00147
Cl3 0.00146 0.00005 -0.00078
Cl4 0.00099 -0.00112 -0.00010
Cl5 -0.00009 -0.00051 -0.00138
Cl6 0.00080 0.00020 0.00003
Cl7 0.00085 -0.00149 0.00143
Cl8 -0.00147 0.00045 -0.00027
Cl9 -0.00112 0.00198 0.00315
Cl10 -0.00197 -0.00132 0.00135
Cl11 -0.00004 0.00103 -0.00183
Cl12 0.00025 0.00187 -0.00271
Cl13 -0.02435 -0.00802 -0.02251
Cl14 -0.00262 -0.00137 0.00010
Cl15 0.01119 -0.00154 0.00618
Cl16 -0.00288 -0.00130 -0.00138
Cl17 0.00042 -0.00210 0.00068
Cl18 0.00022 -0.00137 -0.00009
Cl19 0.00006 0.00101 -0.00171
Cl20 0.00232 0.00221 -0.00173
Cl21 -0.00003 0.00045 -0.00059
Cl22 -0.00017 0.00102 0.00197
Cl23 0.00297 -0.00323 0.00436
Cl24 -0.00019 -0.00126 0.00130
K1 -0.00007 -0.00037 -0.00002
Zn1 0.00053 -0.00047 0.00047
Zn2 0.01252 0.00594 0.00413
Zn3 -0.00100 0.00040 -0.00429
Zn4 -0.00159 0.00057 -0.00113
Zn5 0.00304 -0.00206 -0.00001
Zn6 -0.00178 0.00062 -0.00081
Cs1 0.00052 0.00116 -0.00118
Cs2 -0.00072 0.00112 -0.00159
Cs3 0.00008 0.00044 -0.00052
Cs4 0.00022 0.00262 0.00278
Cs5 0.00000 0.00104 0.00249
Cs6 0.00055 0.00056 0.00098
Au1 -0.00129 -0.00019 -0.00210
Au2 -0.00068 0.00036 0.00082
Au3 0.00001 0.00094 -0.00047
Au4 -0.00114 -0.00045 0.00220
Tl1 0.00289 0.00119 0.00697

Cl13 moved by -0.00335 -0.00217 -0.01446
Cl1 0.00144 -0.00143 0.00174
Cl2 -0.00016 0.00101 0.00239
Cl3 0.00109 0.00043 -0.00282
Cl4 0.00106 -0.00086 -0.00246
Cl5 -0.00286 0.00107 -0.00358
Cl6 0.00097 0.00025 0.00038
Cl7 0.00107 -0.00084 0.00093
Cl8 -0.00123 0.00062 -0.00103
Cl9 0.00128 -0.00140 -0.00314
Cl10 -0.00123 -0.00146 -0.00007
Cl11 0.00080 0.00077 -0.00168
Cl12 0.00057 0.00169 -0.00327
Cl13 0.02023 0.00508 0.02059
Cl14 0.00655 -0.00229 -0.00300
Cl15 -0.00646 0.00056 -0.00060
Cl16 -0.00263 0.00124 -0.00001
Cl17 0.00052 -0.00221 0.00194
Cl18 -0.00054 -0.00212 0.00020
Cl19 0.00015 0.00077 0.00106
Cl20 0.00182 0.00228 -0.00078
Cl21 -0.00130 0.00066 -0.00016
Cl22 -0.00099 0.00050 -0.00021
Cl23 -0.00105 0.00353 -0.00042
Cl24 -0.00115 -0.00135 -0.00059
K1 0.00004 -0.00034 0.00185
Zn1 -0.00026 -0.00089 0.00064
Zn2 -0.01579 -0.00458 -0.00203
Zn3 0.00058 -0.00008 0.00057
Zn4 -0.00177 0.00053 -0.00257
Zn5 0.00104 0.00021 0.00226
Zn6 -0.00014 -0.00231 -0.00005
Cs1 -0.00020 0.00000 0.00067
Cs2 0.00026 0.00233 0.00033
Cs3 0.00019 -0.00012 0.00099
Cs4 0.00071 -0.00205 -0.00142
Cs5 0.00039 -0.00028 -0.00058
Cs6 0.00062 -0.00053 -0.00203
Au1 -0.00074 0.00001 0.00006
Au2 -0.00013 0.00048 0.00045
Au3 -0.00023 0.00049 0.00014
Au4 -0.00054 -0.00020 0.00097
Tl1 -0.00199 0.00083 -0.00567

Cl14 moved by 0.01500 0.00001 0.00002
Cl1 0.00098 -0.00117 0.00318
Cl2 0.00062 0.00135 0.00177
Cl3 0.00168 0.00042 -0.00167
Cl4 0.00155 -0.00105 -0.00132
Cl5 -0.00154 0.00034 -0.00251
Cl6 0.00089 0.00021 0.00033
Cl7 0.00093 -0.00116 0.00117
Cl8 -0.00138 0.00058 -0.00053
Cl9 0.00030 0.00014 -0.00034
Cl10 -0.00166 -0.00138 0.00002
Cl11 0.00053 0.00101 -0.00171
Cl12 0.00042 0.00186 -0.00316
Cl13 0.00743 -0.00147 -0.00806
Cl14 -0.04467 0.02143 0.03953
Cl15 0.00134 -0.00117 0.00314
Cl16 -0.00276 0.00009 -0.00076
Cl17 0.00048 -0.00131 0.00183
Cl18 -0.00031 -0.00178 -0.00001
Cl19 -0.00093 -0.00439 -0.00165
Cl20 0.00150 0.00146 -0.00097
Cl21 -0.00062 0.00062 -0.00035
Cl22 -0.00049 0.00084 0.00061
Cl23 0.00131 0.00035 0.00215
Cl24 0.00403 -0.00197 -0.00143
K1 -0.00019 0.00025 0.00160
Zn1 0.00018 -0.00070 0.00045
Zn2 0.02350 -0.01659 -0.03737
Zn3 -0.00182 -0.00095 -0.00125
Zn4 0.00014 0.00045 -0.00188
Zn5 0.00181 -0.00089 0.00166
Zn6 -0.00152 -0.00094 -0.00036
Cs1 0.00149 -0.00275 0.00216
Cs2 -0.00011 0.00176 -0.00058
Cs3 0.00007 0.00010 0.00029
Cs4 -0.00008 0.00077 0.00092
Cs5 0.00703 0.00459 0.00240
Cs6 0.00103 -0.00030 -0.00022
Au1 -0.00107 -0.00011 -0.00104
Au2 -0.00024 0.00038 0.00055
Au3 -0.00010 0.00073 -0.00014
Au4 -0.00052 -0.00055 0.00146
Tl1 0.00077 0.00088 0.00213

Cl14 moved by -0.01500 -0.00001 -0.00002
Cl1 0.00146 -0.00098 0.00291
Cl2 -0.00047 0.00132 0.00209
Cl3 0.00087 0.00006 -0.00192
Cl4 0.00049 -0.00093 -0.00123
Cl5 -0.00138 0.00021 -0.00243
Cl6 0.00087 0.00024 0.00007
Cl7 0.00097 -0.00118 0.00119
Cl8 -0.00132 0.00049 -0.00077
Cl9 -0.00016 0.00047 0.00041
Cl10 -0.00153 -0.00139 0.00126
Cl11 0.00023 0.00080 -0.00182
Cl12 0.00040 0.00170 -0.00283
Cl13 -0.01129 -0.00122 0.00575
Cl14 0.04844 -0.02478 -0.04115
Cl15 0.00347 0.00017 0.00254
Cl16 -0.00274 -0.00017 -0.00065
Cl17 0.00046 -0.00302 0.00078
Cl18 -0.00001 -0.00171 0.00012
Cl19 0.00105 0.00612 0.00102
Cl20 0.00265 0.00300 -0.00154
Cl21 -0.00072 0.00048 -0.00039
Cl22 -0.00068 0.00069 0.00116
Cl23 0.00057 0.00002 0.00176
Cl24 -0.00553 -0.00061 0.00220
K1 0.00017 -0.00097 0.00022
Zn1 0.00010 -0.00066 0.00067
Zn2 -0.02698 0.01725 0.03801
Zn3 0.00141 0.00128 -0.00249
Zn4 -0.00349 0.00066 -0.00181
Zn5 0.00229 -0.00099 0.00058
Zn6 -0.00039 -0.00075 -0.00051
Cs1 -0.00122 0.00391 -0.00267
Cs2 -0.00036 0.00168 -0.00067
Cs3 0.00021 0.00022 0.00017
Cs4 0.00099 -0.00013 0.00045
Cs5 -0.00631 -0.00372 -0.00056
Cs6 0.00002 0.00037 -0.00091
Au1 -0.00095 -0.00007 -0.00100
Au2 -0.00058 0.00046 0.00072
Au3 -0.00011 0.00070 -0.00018
Au4 -0.00116 -0.00011 0.00172
Tl1 0.00026 0.00108 -0.00026

Cl14 moved by 0.00012 0.01500 0.00003
Cl1 0.00122 -0.00034 0.00334
Cl2 0.00026 0.00196 0.00176
Cl3 0.00151 0.00074 -0.00177
Cl4 0.00074 -0.00155 -0.00106
Cl5 -0.00138 0.00021 -0.00226
Cl6 0.00085 0.00034 0.00010
Cl7 0.00098 -0.00112 0.00123
Cl8 -0.00131 0.00056 -0.00117
Cl9 -0.00004 0.00028 0.00025
Cl10 -0.00176 -0.00170 0.00133
Cl11 0.00034 0.00080 -0.00178
Cl12 0.00041 0.00167 -0.00286
Cl13 -0.00278 -0.00275 -0.00025
Cl14 0.02445 -0.04375 -0.03266
Cl15 0.00166 -0.00193 0.00506
Cl16 -0.00265 -0.00009 -0.00083
Cl17 0.00118 -0.00136 0.00198
Cl18 -0.00002 -0.00154 0.00021
Cl19 -0.00264 0.01390 0.00307
Cl20 0.00199 0.00754 -0.00294
Cl21 -0.00010 0.00112 -0.00052
Cl22 -0.00046 0.00044 0.00096
Cl23 0.00074 0.00001 0.00169
Cl24 -0.00189 -0.00223 0.00099
K1 0.00036 -0.00101 0.00017
Zn1 -0.00008 -0.00081 0.00069
Zn2 -0.01847 0.01892 0.03156
Zn3 -0.00006 0.00158 -0.00205
Zn4 -0.00415 -0.00372 -0.00280
Zn5 0.00239 -0.00049 0.00092
Zn6 -0.00144 -0.00156 -0.00033
Cs1 -0.00275 0.00852 -0.00563
Cs2 -0.00030 0.00173 -0.00089
Cs3 0.00021 0.00011 0.00018
Cs4 0.00090 0.00011 0.00032
Cs5 0.00382 0.00283 0.00208
Cs6 0.00049 0.00094 -0.00015
Au1 -0.00110 -0.00008 -0.00118
Au2 -0.00045 0.00019 0.00065
Au3 -0.00012 0.00073 -0.00021
Au4 -0.00139 -0.00036 0.00218
Tl1 0.00082 0.00115 0.00062

Cl14 moved by -0.00012 -0.01500 -0.00003
Cl1 0.00122 -0.00181 0.00275
Cl2 -0.00011 0.00070 0.00210
Cl3 0.00104 -0.00026 -0.00183
Cl4 0.00131 -0.00043 -0.00150
Cl5 -0.00154 0.00033 -0.00269
Cl6 0.00090 0.00011 0.00030
Cl7 0.00093 -0.00122 0.00113
Cl8 -0.00139 0.00051 -0.00012
Cl9 0.00017 0.00033 -0.00018
Cl10 -0.00144 -0.00108 -0.00004
Cl11 0.00041 0.00101 -0.00174
Cl12 0.00040 0.00189 -0.00312
Cl13 -0.00130 0.00007 -0.00191
Cl14 -0.02131 0.04019 0.03033
Cl15 0.00314 0.00096 0.00060
Cl16 -0.00285 0.00001 -0.00059
Cl17 -0.00026 -0.00295 0.00063
Cl18 -0.00029 -0.00195 -0.00011
Cl19 0.00288 -0.01242 -0.00379
Cl20 0.00214 -0.00292 0.00035
Cl21 -0.00125 -0.00002 -0.00022
Cl22 -0.00070 0.00109 0.00080
Cl23 0.00114 0.00036 0.00222
Cl24 0.00053 -0.00040 -0.00029
K1 -0.00037 0.00029 0.00165
Zn1 0.00036 -0.00054 0.00043
Zn2 0.01547 -0.01744 -0.03045
Zn3 -0.00036 -0.00126 -0.00168
Zn4 0.00084 0.00481 -0.00090
Zn5 0.00172 -0.00138 0.00132
Zn6 -0.00046 -0.00014 -0.00054
Cs1 0.00320 -0.00762 0.00542
Cs2 -0.00017 0.00170 -0.00037
Cs3 0.00007 0.00022 0.00029
Cs4 0.00000 0.00052 0.00105
Cs5 -0.00327 -0.00215 -0.00030
Cs6 0.00069 -0.00091 -0.00088
Au1 -0.00092 -0.00009 -0.00086
Au2 -0.00036 0.00066 0.00062
Au3 -0.00009 0.00071 -0.00012
Au4 -0.00030 -0.00029 0.00101
Tl1 0.00020 0.00081 0.00123

Cl14 moved by 0.00335 0.00217 0.01446
Cl1 0.00141 -0.00145 0.00406
Cl2 0.00035 0.00151 0.00091
Cl3 0.00158 0.00062 -0.00182
Cl4 0.00150 -0.00124 -0.00076
Cl5 -0.00102 -0.00003 -0.00133
Cl6 0.00103 0.00015 0.00073
Cl7 0.00096 -0.00135 0.00157
Cl8 -0.00142 0.00043 0.00040
Cl9 -0.00040 0.00075 0.00104
Cl10 -0.00235 -0.00147 0.00294
Cl11 0.00030 0.00088 -0.00116
Cl12 0.00034 0.00145 -0.00221
Cl13 -0.00642 -0.00096 0.00043
Cl14 0.03262 -0.03226 -0.08934
Cl15 0.00151 0.00000 0.01950
Cl16 -0.00287 -0.00031 -0.00054
Cl17 0.00098 -0.00122 0.00130
Cl18 -0.00007 -0.00144 0.00048
Cl19 -0.00199 0.00836 -0.00017
Cl20 0.00251 0.00123 -0.00138
Cl21 -0.00036 0.00069 -0.00154
Cl22 -0.00077 0.00067 0.00128
Cl23 0.00087 -0.00025 0.00126
Cl24 -0.00217 -0.00153 0.00022
K1 0.00070 -0.00128 -0.00002
Zn1 0.00028 -0.00031 -0.00053
Zn2 -0.03248 0.02670 0.06064
Zn3 -0.00013 0.00123 -0.00141
Zn4 -0.00320 -0.00073 -0.00024
Zn5 0.00329 -0.00068 -0.00047
Zn6 -0.00117 -0.00092 0.00039
Cs1 0.00204 -0.00383 0.00428
Cs2 -0.00058 0.00129 -0.00238
Cs3 0.00014 0.00032 -0.00062
Cs4 0.00085 -0.00014 0.00059
Cs5 0.00317 0.00244 0.00294
Cs6 0.00186 0.00019 0.00265
Au1 -0.00159 -0.00013 -0.00207
Au2 -0.00058 0.00025 0.00047
Au3 -0.00028 0.00099 -0.00057
Au4 -0.00080 0.00002 0.00157
Tl1 0.00235 0.00138 -0.00110

Cl14 moved by -0.00335 -0.00217 -0.01446
Cl1 0.00102 -0.00071 0.00203
Cl2 -0.00020 0.00115 0.00295
Cl3 0.00097 -0.00014 -0.00179
Cl4 0.00057 -0.00074 -0.00180
Cl5 -0.00190 0.00058 -0.00361
Cl6 0.00074 0.00029 -0.00032
Cl7 0.00094 -0.00100 0.00080
Cl8 -0.00128 0.00064 -0.00170
Cl9 0.00052 -0.00013 -0.00097
Cl10 -0.00086 -0.00131 -0.00160
Cl11 0.00046 0.00093 -0.00235
Cl12 0.00048 0.00211 -0.00377
Cl13 0.00237 -0.00175 -0.00260
Cl14 -0.03131 0.03054 0.08972
Cl15 0.00329 -0.00099 -0.01431
Cl16 -0.00264 0.00023 -0.00087
Cl17 -0.00005 -0.00310 0.00132
Cl18 -0.00024 -0.00205 -0.00038
Cl19 0.00217 -0.00666 -0.00045
Cl20 0.00163 0.00325 -0.00112
Cl21 -0.00098 0.00042 0.00079
Cl22 -0.00040 0.00086 0.00048
Cl23 0.00101 0.00063 0.00264
Cl24 0.00082 -0.00109 0.00046
K1 -0.00071 0.00055 0.00184
Zn1 -0.00001 -0.00104 0.00164
Zn2 0.03160 -0.02724 -0.06165
Zn3 -0.00029 -0.00092 -0.00230
Zn4 -0.00015 0.00184 -0.00345
Zn5 0.00083 -0.00118 0.00270
Zn6 -0.00073 -0.00077 -0.00126
Cs1 -0.00168 0.00482 -0.00470
Cs2 0.00011 0.00214 0.00112
Cs3 0.00014 0.00001 0.00108
Cs4 0.00005 0.00077 0.00077
Cs5 -0.00266 -0.00174 -0.00120
Cs6 -0.00081 -0.00012 -0.00378
Au1 -0.00043 -0.00004 0.00003
Au2 -0.00024 0.00059 0.00080
Au3 0.00007 0.00044 0.00024
Au4 -0.00088 -0.00068 0.00160
Tl1 -0.00135 0.00057 0.00295

Cl15 moved by 0.01500 0.00001 0.00002
Cl1 0.00142 -0.00100 0.00319
Cl2 0.00042 0.00097 0.00165
Cl3 0.00130 0.00023 -0.00196
Cl4 0.00090 -0.00098 -0.00125
Cl5 -0.00154 -0.00047 -0.00070
Cl6 0.00103 0.00028 0.00064
Cl7 0.00123 -0.00089 0.00116
Cl8 -0.00114 0.00058 -0.00059
Cl9 0.00041 -0.00071 -0.00190
Cl10 -0.00122 -0.00143 0.00053
Cl11 0.00467 -0.00002 -0.00009
Cl12 0.00061 0.00167 -0.00292
Cl13 0.01234 0.00049 0.00456
Cl14 0.00088 -0.00257 -0.00204
Cl15 -0.06395 0.01314 -0.03632
Cl16 -0.00279 0.00149 -0.00019
Cl17 0.00256 0.00222 -0.00061
Cl18 -0.00060 -0.00318 -0.00074
Cl19 -0.00061 -0.00088 0.00122
Cl20 0.00156 0.00205 -0.00110
Cl21 -0.00065 0.00062 -0.00081
Cl22 -0.00062 0.00064 0.00065
Cl23 0.00114 -0.00007 0.00195
Cl24 -0.00051 -0.00111 -0.00023
K1 -0.00011 -0.00043 0.00129
Zn1 -0.00057 -0.00089 0.00009
Zn2 0.02385 -0.01301 0.04586
Zn3 -0.00027 -0.00006 -0.00165
Zn4 0.00023 0.00012 -0.00083
Zn5 0.00133 -0.00034 0.00138
Zn6 -0.00120 -0.00060 0.00004
Cs1 0.00024 0.00058 -0.00030
Cs2 -0.00021 0.00144 -0.00139
Cs3 0.00045 0.00007 0.00030
Cs4 -0.00041 0.00089 0.00051
Cs5 0.00027 0.00001 0.00052
Cs6 0.00715 -0.00284 -0.00449
Au1 -0.00161 -0.00030 -0.00135
Au2 -0.00005 0.00014 0.00039
Au3 0.00046 0.00165 -0.00119
Au4 -0.00002 0.00054 0.00162
Tl1 0.01363 0.00198 -0.00494

Cl15 moved by -0.01500 -0.00001 -0.00002
Cl1 0.00101 -0.00115 0.00289
Cl2 -0.00027 0.00170 0.00222
Cl3 0.00124 0.00025 -0.00165
Cl4 0.00115 -0.00100 -0.00131
Cl5 -0.00136 0.00101 -0.00423
Cl6 0.00073 0.00016 -0.00024
Cl7 0.00069 -0.00144 0.00119
Cl8 -0.00156 0.00049 -0.00072
Cl9 -0.00027 0.00131 0.00192
Cl10 -0.00197 -0.00134 0.00074
Cl11 -0.00397 0.00181 -0.00346
Cl12 0.00020 0.00189 -0.00307
Cl13 -0.01609 -0.00316 -0.00663
Cl14 0.00301 -0.00111 -0.00094
Cl15 0.06828 -0.01395 0.04053
Cl16 -0.00273 -0.00155 -0.00121
Cl17 -0.00164 -0.00662 0.00327
Cl18 0.00028 -0.00030 0.00085
Cl19 0.00075 0.00263 -0.00188
Cl20 0.00259 0.00243 -0.00141
Cl21 -0.00069 0.00048 0.00007
Cl22 -0.00054 0.00088 0.00110
Cl23 0.00074 0.00044 0.00196
Cl24 -0.00084 -0.00150 0.00094
K1 0.00008 -0.00028 0.00055
Zn1 0.00084 -0.00047 0.00103
Zn2 -0.02726 0.01387 -0.04238
Zn3 -0.00015 0.00038 -0.00207
Zn4 -0.00360 0.00099 -0.00287
Zn5 0.00276 -0.00152 0.00087
Zn6 -0.00071 -0.00109 -0.00091
Cs1 0.00008 0.00058 -0.00020
Cs2 -0.00026 0.00201 0.00014
Cs3 -0.00017 0.00024 0.00017
Cs4 0.00133 -0.00025 0.00086
Cs5 0.00016 0.00061 0.00120
Cs6 -0.00639 0.00305 0.00369
Au1 -0.00041 0.00012 -0.00069
Au2 -0.00078 0.00069 0.00088
Au3 -0.00067 -0.00023 0.00087
Au4 -0.00166 -0.00117 0.00156
Tl1 -0.01194 0.00009 0.00634

Cl15 moved by 0.00012 0.01500 0.00003
Cl1 0.00100 -0.00110 0.00267
Cl2 0.00010 0.00167 0.00202
Cl3 0.00131 0.00033 -0.00193
Cl4 0.00096 -0.00105 -0.00133
Cl5 -0.00219 0.00201 -0.00666
Cl6 0.00112 0.00039 0.00019
Cl7 0.00097 -0.00110 0.00116
Cl8 -0.00130 0.00069 -0.00067
Cl9 0.00012 0.00010 -0.00043
Cl10 -0.00150 -0.00145 0.00059
Cl11 0.00080 0.00058 -0.00167
Cl12 0.00037 0.00179 -0.00297
Cl13 -0.00295 -0.00356 -0.00159
Cl14 0.00126 -0.00328 -0.00055
Cl15 0.01543 -0.02225 0.02546
Cl16 -0.00200 -0.00004 -0.00141
Cl17 0.00391 0.00157 -0.00044
Cl18 -0.00129 0.00343 0.00229
Cl19 -0.00095 0.00649 -0.00417
Cl20 0.00129 0.00446 -0.00025
Cl21 -0.00057 0.00093 -0.00050
Cl22 -0.00060 0.00069 0.00079
Cl23 0.00089 0.00011 0.00178
Cl24 -0.00073 -0.00143 0.00049
K1 0.00000 -0.00039 0.00101
Zn1 0.00001 -0.00091 0.00056
Zn2 -0.01153 0.00910 -0.01754
Zn3 -0.00007 0.00044 -0.00169
Zn4 -0.00243 -0.00247 -0.00134
Zn5 0.00192 -0.00070 0.00122
Zn6 -0.00107 -0.00114 -0.00027
Cs1 0.00012 0.00064 0.00024
Cs2 -0.00023 0.00271 0.00047
Cs3 0.00016 -0.00012 0.00018
Cs4 0.00067 -0.00007 0.00038
Cs5 0.00019 0.00038 0.00086
Cs6 -0.00295 0.00128 0.00122
Au1 -0.00040 0.00024 -0.00064
Au2 -0.00097 -0.00072 0.00072
Au3 0.00006 0.00083 -0.00014
Au4 -0.00078 -0.00046 0.00159
Tl1 0.00186 0.00140 0.00027

Cl15 moved by -0.00012 -0.01500 -0.00003
Cl1 0.00143 -0.00106 0.00341
Cl2 0.00004 0.00099 0.00185
Cl3 0.00123 0.00015 -0.00167
Cl4 0.00110 -0.00093 -0.00124
Cl5 -0.00075 -0.00143 0.00160
Cl6 0.00064 0.00006 0.00021
Cl7 0.00093 -0.00124 0.00120
Cl8 -0.00140 0.00039 -0.00064
Cl9 0.00001 0.00052 0.00049
Cl10 -0.00170 -0.00132 0.00069
Cl11 -0.00005 0.00123 -0.00185
Cl12 0.00045 0.00177 -0.00303
Cl13 -0.00114 0.00087 -0.00065
Cl14 0.00262 -0.00039 -0.00237
Cl15 -0.01044 0.02109 -0.01974
Cl16 -0.00347 -0.00004 -0.00002
Cl17 -0.00307 -0.00595 0.00312
Cl18 0.00104 -0.00707 -0.00228
Cl19 0.00111 -0.00485 0.00358
Cl20 0.00282 0.00008 -0.00223
Cl21 -0.00078 0.00018 -0.00023
Cl22 -0.00056 0.00084 0.00096
Cl23 0.00100 0.00026 0.00213
Cl24 -0.00062 -0.00119 0.00022
K1 -0.00002 -0.00031 0.00082
Zn1 0.00027 -0.00044 0.00056
Zn2 0.00805 -0.00741 0.01945
Zn3 -0.00035 -0.00013 -0.00203
Zn4 -0.00089 0.00357 -0.00236
Zn5 0.00218 -0.00117 0.00103
Zn6 -0.00083 -0.00056 -0.00061
Cs1 0.00020 0.00052 -0.00076
Cs2 -0.00023 0.00074 -0.00173
Cs3 0.00012 0.00044 0.00030
Cs4 0.00023 0.00070 0.00099
Cs5 0.00022 0.00025 0.00086
Cs6 0.00412 -0.00127 -0.00225
Au1 -0.00161 -0.00041 -0.00139
Au2 0.00016 0.00156 0.00056
Au3 -0.00028 0.00060 -0.00018
Au4 -0.00089 -0.00018 0.00159
Tl1 -0.00092 0.00054 0.00163

Cl15 moved by 0.00335 0.00217 0.01446
Cl1 0.00169 -0.00099 0.00447
Cl2 0.00016 0.00151 0.00192
Cl3 0.00116 0.00015 -0.00093
Cl4 0.00081 -0.00092 -0.00017
Cl5 -0.00054 -0.00294 0.00363
Cl6 0.00082 0.00014 -0.00017
Cl7 0.00095 -0.00159 0.00138
Cl8 -0.00123 0.00047 -0.00032
Cl9 -0.00016 0.00077 0.00092
Cl10 -0.00153 -0.00124 0.00180
Cl11 0.00130 0.00154 -0.00168
Cl12 0.00039 0.00178 -0.00281
Cl13 0.01127 -0.00057 0.00102
Cl14 0.00186 -0.00006 0.01530
Cl15 -0.04905 0.02277 -0.11566
Cl16 -0.00251 -0.00125 -0.00181
Cl17 -0.00066 -0.00281 0.00017
Cl18 -0.00085 0.00139 0.00023
Cl19 0.00079 -0.00334 0.00221
Cl20 0.00196 0.00260 -0.00163
Cl21 -0.00104 0.00039 -0.00003
Cl22 -0.00046 0.00087 0.00170
Cl23 0.00112 0.00001 0.00243
Cl24 -0.00094 -0.00144 0.00096
K1 0.00000 -0.00060 -0.00010
Zn1 0.00023 -0.00031 0.00086
Zn2 0.04025 -0.02279 0.08382
Zn3 0.00001 0.00046 -0.00328
Zn4 0.00039 0.00140 -0.00129
Zn5 0.00241 -0.00152 0.00000
Zn6 -0.00084 -0.00043 -0.00110
Cs1 -0.00011 0.00154 -0.00211
Cs2 0.00010 0.00195 0.00083
Cs3 0.00034 0.00036 -0.00032
Cs4 0.00015 0.00067 0.00206
Cs5 -0.00050 -0.00069 -0.00029
Cs6 -0.00319 0.00115 0.00313
Au1 -0.00217 -0.00082 -0.00228
Au2 -0.00086 0.00006 0.00107
Au3 -0.00075 0.00078 -0.00014
Au4 -0.00103 -0.00009 0.00242
Tl1 0.00025 0.00165 0.00378

Cl15 moved by -0.00335 -0.00217 -0.01446
Cl1 0.00074 -0.00117 0.00160
Cl2 -0.00001 0.00115 0.00194
Cl3 0.00139 0.00033 -0.00268
Cl4 0.00125 -0.00105 -0.00241
Cl5 -0.00240 0.00362 -0.00875
Cl6 0.00094 0.00030 0.00058
Cl7 0.00095 -0.00076 0.00098
Cl8 -0.00147 0.00060 -0.00098
Cl9 0.00030 -0.00015 -0.00085
Cl10 -0.00168 -0.00154 -0.00052
Cl11 -0.00060 0.00026 -0.00184
Cl12 0.00042 0.00178 -0.00318
Cl13 -0.01510 -0.00214 -0.00319
Cl14 0.00199 -0.00355 -0.01776
Cl15 0.05048 -0.02161 0.11575
Cl16 -0.00301 0.00118 0.00040
Cl17 0.00161 -0.00148 0.00244
Cl18 0.00055 -0.00491 -0.00012
Cl19 -0.00062 0.00503 -0.00282
Cl20 0.00219 0.00188 -0.00088
Cl21 -0.00030 0.00072 -0.00072
Cl22 -0.00071 0.00066 0.00005
Cl23 0.00076 0.00036 0.00147
Cl24 -0.00041 -0.00117 -0.00027
K1 -0.00001 -0.00011 0.00194
Zn1 0.00006 -0.00104 0.00024
Zn2 -0.04035 0.02185 -0.07641
Zn3 -0.00044 -0.00015 -0.00043
Zn4 -0.00373 -0.00029 -0.00240
Zn5 0.00171 -0.00035 0.00225
Zn6 -0.00107 -0.00126 0.00024
Cs1 0.00043 -0.00037 0.00160
Cs2 -0.00061 0.00141 -0.00231
Cs3 -0.00007 -0.00003 0.00079
Cs4 0.00075 -0.00003 -0.00070
Cs5 0.00091 0.00131 0.00202
Cs6 0.00433 -0.00112 -0.00420
Au1 0.00017 0.00066 0.00026
Au2 0.00005 0.00078 0.00020
Au3 0.00054 0.00065 -0.00018
Au4 -0.00065 -0.00055 0.00075
Tl1 0.00074 0.00029 -0.00192

Cl16 moved by 0.01500 0.00001 0.00002
Cl1 0.00138 -0.00117 0.00298
Cl2 0.00026 0.00168 0.00254
Cl3 0.00128 0.00030 -0.00175
Cl4 0.00098 -0.00099 -0.00126
Cl5 -0.00017 0.00054 -0.00082
Cl6 0.00502 0.00170 0.00063
Cl7 0.00261 -0.00115 -0.00180
Cl8 -0.00083 0.00071 -0.00058
Cl9 -0.00030 0.00042 0.00033
Cl10 -0.00143 -0.00143 0.00033
Cl11 0.00021 0.00039 -0.00153
Cl12 0.00062 0.00298 -0.00416
Cl13 -0.00281 -0.00106 -0.00109
Cl14 0.00193 -0.00173 -0.00156
Cl15 0.00237 0.00024 0.00293
Cl16 -0.11550 0.00427 0.07447
Cl17 0.00097 -0.00248 0.00130
Cl18 0.00006 -0.00562 0.00156
Cl19 -0.00017 0.00041 -0.00040
Cl20 0.00575 -0.00019 -0.00697
Cl21 -0.00003 0.00026 -0.00101
Cl22 -0.00076 0.00073 0.00063
Cl23 0.00098 0.00025 0.00199
Cl24 -0.00069 -0.00127 0.00034
K1 0.00004 -0.00026 0.00136
Zn1 -0.00205 -0.00161 0.00102
Zn2 -0.00132 0.00069 0.00128
Zn3 -0.00007 0.00008 -0.00179
Zn4 -0.00208 0.00233 -0.00158
Zn5 0.00242 -0.00130 0.00198
Zn6 -0.00154 -0.00120 -0.00073
Cs1 0.00016 0.00061 -0.00001
Cs2 -0.00070 0.00202 -0.00103
Cs3 0.00188 -0.00058 0.00172
Cs4 0.00118 0.00057 0.00070
Cs5 0.00048 0.00027 0.00104
Cs6 -0.00048 0.00037 -0.00118
Au1 -0.00115 0.00032 -0.00150
Au2 0.00119 -0.00143 0.00126
Au3 0.00043 0.00062 -0.00059
Au4 0.09748 -0.00521 -0.07039
Tl1 0.00239 0.00592 0.00132

Cl16 moved by -0.01500 -0.00001 -0.00002
Cl1 0.00106 -0.00099 0.00310
Cl2 -0.00011 0.00099 0.00134
Cl3 0.00127 0.00017 -0.00185
Cl4 0.00107 -0.00098 -0.00130
Cl5 -0.00278 -0.00001 -0.00416
Cl6 -0.00308 -0.00120 -0.00022
Cl7 -0.00068 -0.00119 0.00407
Cl8 -0.00186 0.00037 -0.00073
Cl9 0.00042 0.00020 -0.00027
Cl10 -0.00176 -0.00135 0.00094
Cl11 0.00055 0.00140 -0.00198
Cl12 0.00020 0.00060 -0.00185
Cl13 -0.00120 -0.00161 -0.00112
Cl14 0.00195 -0.00192 -0.00129
Cl15 0.00243 -0.00123 0.00262
Cl16 0.11530 -0.00508 -0.08105
Cl17 -0.00003 -0.00183 0.00131
Cl18 -0.00036 0.00217 -0.00146
Cl19 0.00031 0.00128 -0.00023
Cl20 -0.00179 0.00470 0.00483
Cl21 -0.00132 0.00085 0.00027
Cl22 -0.00041 0.00080 0.00112
Cl23 0.00090 0.00013 0.00192
Cl24 -0.00066 -0.00134 0.00037
K1 -0.00006 -0.00045 0.00047
Zn1 0.00229 0.00023 0.00012
Zn2 -0.00215 0.00059 0.00068
Zn3 -0.00035 0.00023 -0.00193
Zn4 -0.00126 -0.00121 -0.00211
Zn5 0.00169 -0.00057 0.00028
Zn6 -0.00037 -0.00050 -0.00015
Cs1 0.00016 0.00055 -0.00050
Cs2 0.00023 0.00142 -0.00023
Cs3 -0.00160 0.00091 -0.00129
Cs4 -0.00027 0.00007 0.00066
Cs5 -0.00006 0.00035 0.00070
Cs6 0.00166 -0.00033 0.00013
Au1 -0.00088 -0.00049 -0.00053
Au2 -0.00206 0.00226 0.00000
Au3 -0.00064 0.00081 0.00026
Au4 -0.10444 0.00511 0.07851
Tl1 -0.00131 -0.00391 0.00054

Cl16 moved by 0.00012 0.01500 0.00003
Cl1 0.00123 -0.00112 0.00323
Cl2 0.00029 0.00143 0.00250
Cl3 0.00127 0.00011 -0.00162
Cl4 0.00105 -0.00077 -0.00119
Cl5 -0.00080 -0.00012 -0.00190
Cl6 0.00137 0.00034 -0.00016
Cl7 0.00069 -0.00165 0.00152
Cl8 -0.00140 0.00047 -0.00097
Cl9 -0.00102 0.00119 0.00271
Cl10 -0.00177 -0.00116 0.00064
Cl11 -0.00058 0.00101 -0.00180
Cl12 0.00067 0.00338 -0.00457
Cl13 -0.00192 -0.00046 -0.00255
Cl14 0.00207 -0.00187 -0.00172
Cl15 0.00392 -0.00048 0.00118
Cl16 0.00098 -0.03527 -0.01002
Cl17 0.00068 -0.00192 0.00152
Cl18 -0.00135 0.00367 -0.00129
Cl19 0.00010 0.00154 -0.00029
Cl20 0.00044 -0.00437 -0.00034
Cl21 -0.00051 0.00048 -0.00045
Cl22 -0.00058 0.00107 0.00091
Cl23 0.00095 0.00046 0.00216
Cl24 -0.00065 -0.00129 0.00049
K1 0.00009 -0.00012 0.00063
Zn1 0.00012 -0.00025 0.00149
Zn2 -0.00213 -0.00031 0.00217
Zn3 -0.00026 -0.00018 -0.00211
Zn4 -0.00128 0.00042 -0.00250
Zn5 0.00311 -0.00253 0.00162
Zn6 -0.00105 -0.00120 -0.00098
Cs1 0.00018 0.00050 -0.00030
Cs2 -0.00084 0.00096 -0.00089
Cs3 -0.00004 0.00089 0.00018
Cs4 0.00164 0.00313 0.00247
Cs5 0.00021 0.00057 0.00075
Cs6 0.00086 0.00037 -0.00015
Au1 -0.00099 -0.00008 -0.00132
Au2 -0.00167 0.00080 0.00026
Au3 -0.00077 0.00161 0.00022
Au4 -0.00486 0.01220 0.00669
Tl1 0.00254 0.01857 0.00378

Cl16 moved by -0.00012 -0.01500 -0.00003
Cl1 0.00121 -0.00104 0.00286
Cl2 -0.00015 0.00122 0.00136
Cl3 0.00128 0.00036 -0.00198
Cl4 0.00101 -0.00121 -0.00137
Cl5 -0.00213 0.00067 -0.00305
Cl6 0.00039 0.00010 0.00057
Cl7 0.00122 -0.00069 0.00083
Cl8 -0.00130 0.00060 -0.00033
Cl9 0.00118 -0.00059 -0.00271
Cl10 -0.00142 -0.00161 0.00064
Cl11 0.00135 0.00081 -0.00172
Cl12 0.00016 0.00020 -0.00144
Cl13 -0.00209 -0.00223 0.00038
Cl14 0.00181 -0.00177 -0.00112
Cl15 0.00087 -0.00048 0.00440
Cl16 -0.00693 0.03603 0.00929
Cl17 0.00026 -0.00240 0.00110
Cl18 0.00091 -0.00711 0.00140
Cl19 0.00004 0.00015 -0.00034
Cl20 0.00370 0.00881 -0.00213
Cl21 -0.00084 0.00061 -0.00030
Cl22 -0.00058 0.00046 0.00084
Cl23 0.00094 -0.00009 0.00175
Cl24 -0.00070 -0.00132 0.00020
K1 -0.00012 -0.00060 0.00121
Zn1 0.00016 -0.00110 -0.00039
Zn2 -0.00133 0.00159 -0.00024
Zn3 -0.00016 0.00049 -0.00161
Zn4 -0.00204 0.00073 -0.00119
Zn5 0.00097 0.00068 0.00064
Zn6 -0.00085 -0.00048 0.00012
Cs1 0.00014 0.00067 -0.00022
Cs2 0.00040 0.00248 -0.00035
Cs3 0.00031 -0.00056 0.00027
Cs4 -0.00066 -0.00219 -0.00098
Cs5 0.00021 0.00005 0.00098
Cs6 0.00033 -0.00035 -0.00089
Au1 -0.00103 -0.00009 -0.00073
Au2 0.00089 0.00006 0.00101
Au3 0.00058 -0.00019 -0.00057
Au4 0.00381 -0.01297 -0.00409
Tl1 -0.00176 -0.01769 -0.00210

Cl16 moved by 0.00335 0.00217 0.01446
Cl1 0.00121 -0.00109 0.00362
Cl2 0.00056 0.00213 0.00338
Cl3 0.00113 0.00027 -0.00079
Cl4 0.00102 -0.00115 -0.00072
Cl5 -0.00045 0.00054 -0.00166
Cl6 0.00075 0.00025 -0.00043
Cl7 -0.00060 -0.00126 0.00335
Cl8 -0.00132 0.00047 -0.00082
Cl9 -0.00015 0.00037 0.00077
Cl10 -0.00173 -0.00135 0.00093
Cl11 -0.00012 0.00113 -0.00215
Cl12 0.00008 0.00133 -0.00269
Cl13 -0.00235 -0.00244 -0.00175
Cl14 0.00191 -0.00193 -0.00130
Cl15 0.00310 -0.00100 0.00146
Cl16 0.04796 -0.01393 -0.05891
Cl17 0.00049 -0.00189 0.00110
Cl18 0.00058 -0.00089 -0.00111
Cl19 0.00006 0.00140 -0.00028
Cl20 -0.00788 0.00312 -0.00123
Cl21 -0.00069 0.00079 0.00037
Cl22 -0.00052 0.00078 0.00137
Cl23 0.00099 0.00053 0.00243
Cl24 -0.00068 -0.00147 0.00075
K1 -0.00006 -0.00032 0.00029
Zn1 0.00103 -0.00033 0.00128
Zn2 -0.00121 0.00035 0.00170
Zn3 -0.00025 0.00017 -0.00282
Zn4 -0.00146 -0.00123 -0.00218
Zn5 0.00230 -0.00121 0.00057
Zn6 -0.00081 -0.00150 -0.00191
Cs1 0.00010 0.00057 -0.00083
Cs2 -0.00044 0.00145 -0.00062
Cs3 0.00112 -0.00037 0.00244
Cs4 0.00135 0.00254 0.00279
Cs5 0.00022 0.00051 -0.00002
Cs6 0.00025 0.00071 -0.00025
Au1 -0.00094 0.00004 -0.00162
Au2 -0.00097 0.00031 0.00088
Au3 -0.00056 0.00112 0.00024
Au4 -0.04386 0.00510 0.05079
Tl1 0.00085 0.00735 0.00355

Cl16 moved by -0.00335 -0.00217 -0.01446
Cl1 0.00122 -0.00106 0.00246
Cl2 -0.00040 0.00055 0.00051
Cl3 0.00142 0.00021 -0.00281
Cl4 0.00104 -0.00082 -0.00184
Cl5 -0.00250 0.00000 -0.00331
Cl6 0.00100 0.00019 0.00084
Cl7 0.00257 -0.00108 -0.00108
Cl8 -0.00138 0.00061 -0.00047
Cl9 0.00028 0.00025 -0.00070
Cl10 -0.00147 -0.00143 0.00035
Cl11 0.00088 0.00067 -0.00137
Cl12 0.00074 0.00224 -0.00330
Cl13 -0.00165 -0.00024 -0.00044
Cl14 0.00198 -0.00172 -0.00154
Cl15 0.00169 0.00002 0.00409
Cl16 -0.05181 0.01376 0.05735
Cl17 0.00044 -0.00243 0.00151
Cl18 -0.00089 -0.00264 0.00123
Cl19 0.00009 0.00029 -0.00036
Cl20 0.01185 0.00135 -0.00122
Cl21 -0.00065 0.00031 -0.00112
Cl22 -0.00064 0.00075 0.00039
Cl23 0.00090 -0.00016 0.00148
Cl24 -0.00067 -0.00114 -0.00004
K1 0.00004 -0.00039 0.00154
Zn1 -0.00077 -0.00104 -0.00018
Zn2 -0.00225 0.00093 0.00025
Zn3 -0.00017 0.00013 -0.00090
Zn4 -0.00187 0.00235 -0.00151
Zn5 0.00180 -0.00067 0.00167
Zn6 -0.00109 -0.00020 0.00104
Cs1 0.00022 0.00060 0.00031
Cs2 -0.00003 0.00199 -0.00064
Cs3 -0.00093 0.00076 -0.00215
Cs4 -0.00042 -0.00179 -0.00139
Cs5 0.00020 0.00011 0.00174
Cs6 0.00093 -0.00069 -0.00079
Au1 -0.00109 -0.00021 -0.00041
Au2 0.00017 0.00053 0.00040
Au3 0.00036 0.00030 -0.00057
Au4 0.04071 -0.00572 -0.04738
Tl1 0.00017 -0.00546 -0.00166

Cl17 moved by 0.01500 0.00001 0.00002
Cl1 0.00128 -0.00117 0.00323
Cl2 0.00065 0.00221 0.00089
Cl3 0.00105 0.00031 -0.00202
Cl4 0.00134 -0.00111 -0.00158
Cl5 -0.00153 0.00006 -0.00262
Cl6 -0.00013 0.00010 0.00031
Cl7 0.00098 -0.00158 0.00139
Cl8 -0.00170 0.00053 -0.00075
Cl9 0.00015 0.00031 0.00006
Cl10 -0.00172 -0.00136 0.00087
Cl11 0.00085 -0.00077 -0.00025
Cl12 0.00038 0.00179 -0.00267
Cl13 -0.00077 -0.00100 -0.00149
Cl14 0.00195 -0.00110 -0.00100
Cl15 0.00451 0.00302 0.00057
Cl16 -0.00226 0.00017 -0.00083
Cl17 -0.08638 0.05088 -0.04754
Cl18 0.00213 -0.00107 -0.00060
Cl19 0.01634 0.00258 0.00418
Cl20 0.00318 0.00032 -0.00022
Cl21 -0.00231 -0.00143 0.00306
Cl22 -0.00073 0.00088 0.00086
Cl23 0.00247 -0.00001 -0.00067
Cl24 -0.00078 -0.00146 0.00012
K1 0.00016 -0.00011 0.00064
Zn1 0.00068 -0.00075 0.00036
Zn2 -0.00313 -0.00324 0.00180
Zn3 0.00013 0.00071 -0.00096
Zn4 0.04905 -0.05313 0.03873
Zn5 0.00206 -0.00084 0.00074
Zn6 0.00054 -0.00171 0.00151
Cs1 -0.00008 0.00033 -0.00118
Cs2 0.00011 0.00157 -0.00063
Cs3 -0.00016 0.00021 0.00056
Cs4 0.01292 0.00340 0.00438
Cs5 -0.00034 0.00036 0.00083
Cs6 0.00130 0.00079 -0.00011
Au1 -0.00098 -0.00011 -0.00107
Au2 0.00084 -0.00118 -0.00147
Au3 -0.00013 0.00158 -0.00063
Au4 -0.00153 -0.00013 0.00197
Tl1 -0.00040 0.00116 0.00121

Cl17 moved by -0.01500 -0.00001 -0.00002
Cl1 0.00115 -0.00098 0.00285
Cl2 -0.00050 0.00044 0.00299
Cl3 0.00150 0.00016 -0.00158
Cl4 0.00072 -0.00086 -0.00098
Cl5 -0.00139 0.00049 -0.00233
Cl6 0.00190 0.00035 0.00010
Cl7 0.00092 -0.00075 0.00096
Cl8 -0.00100 0.00054 -0.00055
Cl9 -0.00001 0.00030 -0.00001
Cl10 -0.00148 -0.00142 0.00041
Cl11 -0.00009 0.00261 -0.00329
Cl12 0.00044 0.00177 -0.00332
Cl13 -0.00324 -0.00168 -0.00071
Cl14 0.00193 -0.00254 -0.00184
Cl15 0.00030 -0.00394 0.00495
Cl16 -0.00325 -0.00025 -0.00059
Cl17 0.08634 -0.05238 0.04825
Cl18 -0.00246 -0.00243 0.00068
Cl19 -0.01585 -0.00087 -0.00468
Cl20 0.00094 0.00415 -0.00227
Cl21 0.00097 0.00256 -0.00388
Cl22 -0.00043 0.00065 0.00089
Cl23 -0.00060 0.00039 0.00465
Cl24 -0.00057 -0.00115 0.00058
K1 -0.00018 -0.00060 0.00119
Zn1 -0.00041 -0.00060 0.00075
Zn2 -0.00030 0.00451 0.00016
Zn3 -0.00056 -0.00041 -0.00278
Zn4 -0.05094 0.05155 -0.04032
Zn5 0.00204 -0.00104 0.00152
Zn6 -0.00250 0.00003 -0.00239
Cs1 0.00041 0.00084 0.00066
Cs2 -0.00058 0.00187 -0.00062
Cs3 0.00044 0.00011 -0.00008
Cs4 -0.01279 -0.00294 -0.00324
Cs5 0.00075 0.00026 0.00089
Cs6 -0.00013 -0.00078 -0.00094
Au1 -0.00104 -0.00006 -0.00097
Au2 -0.00167 0.00200 0.00271
Au3 -0.00008 -0.00016 0.00030
Au4 -0.00014 -0.00052 0.00120
Tl1 0.00142 0.00079 0.00066

Cl17 moved by 0.00012 0.01500 0.00003
Cl1 0.00107 -0.00101 0.00280
Cl2 0.00132 0.00237 0.00153
Cl3 0.00158 0.00021 -0.00195
Cl4 0.00088 -0.00101 -0.00111
Cl5 -0.00155 0.00061 -0.00258
Cl6 0.00282 0.00254 0.00263
Cl7 0.00106 -0.00049 0.00115
Cl8 -0.00116 0.00047 -0.00018
Cl9 0.00007 0.00015 -0.00014
Cl10 -0.00159 -0.00146 0.00058
Cl11 -0.00017 0.00285 -0.00370
Cl12 0.00048 0.00153 -0.00294
Cl13 -0.00221 -0.00139 -0.00099
Cl14 0.00281 -0.00103 -0.00075
Cl15 0.00689 0.00330 0.00046
Cl16 -0.00308 0.00021 -0.00039
Cl17 0.04999 -0.07257 0.04460
Cl18 -0.00135 -0.00243 0.00062
Cl19 -0.00200 -0.00082 -0.00123
Cl20 -0.00155 0.00722 -0.00210
Cl21 -0.00087 0.00221 -0.00727
Cl22 -0.00048 0.00054 0.00096
Cl23 0.00061 -0.00068 0.00289
Cl24 -0.00076 -0.00113 0.00074
K1 -0.00010 -0.00089 0.00122
Zn1 -0.00064 -0.00038 -0.00057
Zn2 -0.00377 0.00140 0.00000
Zn3 -0.00017 0.00016 -0.00264
Zn4 -0.04971 0.05293 -0.03960
Zn5 0.00208 -0.00066 0.00116
Zn6 -0.00305 0.00031 0.00016
Cs1 0.00031 0.00111 -0.00035
Cs2 -0.00051 0.00208 -0.00013
Cs3 0.00039 0.00009 -0.00013
Cs4 0.00536 0.00162 0.00181
Cs5 0.00031 -0.00016 0.00089
Cs6 0.00033 0.00067 -0.00066
Au1 -0.00098 -0.00001 -0.00088
Au2 -0.00257 0.00185 0.00331
Au3 -0.00009 -0.00035 0.00026
Au4 -0.00017 -0.00051 0.00098
Tl1 0.00017 0.00055 0.00154

Cl17 moved by -0.00012 -0.01500 -0.00003
Cl1 0.00137 -0.00114 0.00328
Cl2 -0.00120 0.00029 0.00235
Cl3 0.00097 0.00027 -0.00165
Cl4 0.00118 -0.00097 -0.00146
Cl5 -0.00138 -0.00006 -0.00238
Cl6 -0.00109 -0.00215 -0.00229
Cl7 0.00084 -0.00184 0.00121
Cl8 -0.00154 0.00061 -0.00112
Cl9 0.00007 0.00046 0.00020
Cl10 -0.00161 -0.00132 0.00070
Cl11 0.00091 -0.00100 0.00013
Cl12 0.00033 0.00203 -0.00305
Cl13 -0.00180 -0.00131 -0.00121
Cl14 0.00109 -0.00262 -0.00207
Cl15 -0.00197 -0.00421 0.00504
Cl16 -0.00243 -0.00028 -0.00102
Cl17 -0.05172 0.06936 -0.04383
Cl18 0.00104 -0.00106 -0.00052
Cl19 0.00204 0.00248 0.00059
Cl20 0.00577 -0.00287 -0.00041
Cl21 -0.00046 -0.00108 0.00655
Cl22 -0.00068 0.00099 0.00080
Cl23 0.00128 0.00104 0.00100
Cl24 -0.00060 -0.00149 -0.00003
K1 0.00008 0.00018 0.00061
Zn1 0.00091 -0.00099 0.00168
Zn2 0.00028 -0.00006 0.00194
Zn3 -0.00025 0.00016 -0.00109
Zn4 0.04898 -0.05309 0.03791
Zn5 0.00202 -0.00120 0.00109
Zn6 0.00111 -0.00201 -0.00102
Cs1 0.00001 0.00007 -0.00016
Cs2 0.00005 0.00136 -0.00112
Cs3 -0.00011 0.00023 0.00060
Cs4 -0.00441 -0.00091 -0.00043
Cs5 0.00010 0.00078 0.00083
Cs6 0.00082 -0.00045 -0.00037
Au1 -0.00104 -0.00016 -0.00116
Au2 0.00180 -0.00103 -0.00208
Au3 -0.00012 0.00176 -0.00059
Au4 -0.00151 -0.00016 0.00221
Tl1 0.00083 0.00140 0.00034

Cl17 moved by 0.00335 0.00217 0.01446
Cl1 0.00155 -0.00123 0.00389
Cl2 -0.00053 0.00076 0.00085
Cl3 0.00066 0.00000 -0.00106
Cl4 0.00089 -0.00084 -0.00064
Cl5 -0.00141 0.00056 -0.00198
Cl6 0.00303 0.00349 0.00273
Cl7 0.00122 -0.00131 0.00182
Cl8 -0.00144 0.00047 0.00023
Cl9 0.00006 0.00033 0.00053
Cl10 -0.00160 -0.00137 0.00119
Cl11 0.00107 -0.00106 0.00005
Cl12 0.00049 0.00145 -0.00225
Cl13 -0.00140 -0.00110 -0.00191
Cl14 0.00257 -0.00090 -0.00145
Cl15 0.00163 -0.00089 0.00153
Cl16 -0.00269 0.00024 -0.00092
Cl17 -0.05816 0.04311 -0.05237
Cl18 -0.00192 -0.00218 0.00094
Cl19 0.00998 0.00125 0.00033
Cl20 0.00283 0.00272 -0.00177
Cl21 -0.00160 -0.00582 0.01148
Cl22 -0.00043 0.00110 0.00171
Cl23 -0.00083 0.00073 0.00360
Cl24 -0.00073 -0.00124 0.00039
K1 -0.00002 0.00031 -0.00009
Zn1 -0.00028 -0.00049 -0.00133
Zn2 -0.00276 -0.00179 0.00317
Zn3 -0.00008 -0.00042 -0.00301
Zn4 0.04090 -0.04294 0.03168
Zn5 0.00193 -0.00103 -0.00026
Zn6 0.00255 0.00042 -0.00056
Cs1 -0.00038 0.00020 -0.00154
Cs2 -0.00004 0.00208 -0.00151
Cs3 0.00037 -0.00001 -0.00079
Cs4 0.00739 0.00189 0.00298
Cs5 0.00014 0.00034 0.00088
Cs6 0.00076 0.00102 0.00076
Au1 -0.00121 -0.00014 -0.00175
Au2 -0.00167 0.00052 0.00149
Au3 -0.00006 0.00136 -0.00069
Au4 -0.00098 -0.00065 0.00246
Tl1 0.00022 0.00108 0.00117

Cl17 moved by -0.00335 -0.00217 -0.01446
Cl1 0.00088 -0.00092 0.00219
Cl2 0.00068 0.00191 0.00301
Cl3 0.00189 0.00048 -0.00255
Cl4 0.00117 -0.00114 -0.00192
Cl5 -0.00151 -0.00002 -0.00298
Cl6 -0.00131 -0.00314 -0.00238
Cl7 0.00069 -0.00102 0.00053
Cl8 -0.00126 0.00060 -0.00154
Cl9 0.00008 0.00028 -0.00048
Cl10 -0.00160 -0.00141 0.00008
Cl11 -0.00034 0.00294 -0.00363
Cl12 0.00033 0.00211 -0.00374
Cl13 -0.00260 -0.00159 -0.00029
Cl14 0.00132 -0.00273 -0.00138
Cl15 0.00315 -0.00012 0.00405
Cl16 -0.00281 -0.00032 -0.00049
Cl17 0.05772 -0.04540 0.05459
Cl18 0.00164 -0.00130 -0.00085
Cl19 -0.00977 0.00043 -0.00099
Cl20 0.00128 0.00182 -0.00074
Cl21 0.00024 0.00680 -0.01202
Cl22 -0.00073 0.00043 0.00004
Cl23 0.00269 -0.00035 0.00032
Cl24 -0.00062 -0.00137 0.00031
K1 0.00000 -0.00102 0.00192
Zn1 0.00056 -0.00087 0.00246
Zn2 -0.00070 0.00309 -0.00123
Zn3 -0.00034 0.00073 -0.00071
Zn4 -0.04272 0.04219 -0.03508
Zn5 0.00217 -0.00084 0.00252
Zn6 -0.00445 -0.00212 -0.00029
Cs1 0.00070 0.00097 0.00103
Cs2 -0.00043 0.00136 0.00027
Cs3 -0.00009 0.00034 0.00127
Cs4 -0.00665 -0.00126 -0.00160
Cs5 0.00027 0.00028 0.00085
Cs6 0.00042 -0.00100 -0.00182
Au1 -0.00081 -0.00003 -0.00028
Au2 0.00090 0.00031 -0.00023
Au3 -0.00015 0.00006 0.00037
Au4 -0.00069 -0.00001 0.00070
Tl1 0.00079 0.00087 0.00069

Cl18 moved by 0.01500 0.00001 0.00002
Cl1 0.00127 -0.00107 0.00310
Cl2 0.00027 0.00097 0.00213
Cl3 0.00129 0.00018 -0.00195
Cl4 0.00078 -0.00091 -0.00122
Cl5 -0.00192 0.00057 -0.00243
Cl6 0.00648 0.00746 -0.00158
Cl7 0.00124 -0.00114 0.00134
Cl8 0.00022 0.00071 0.00126
Cl9 0.00041 0.00062 -0.00048
Cl10 -0.00102 -0.00122 0.00055
Cl11 0.00072 0.00100 -0.00184
Cl12 0.00424 0.00071 -0.00466
Cl13 -0.00220 -0.00094 -0.00072
Cl14 0.00179 -0.00168 -0.00132
Cl15 0.00196 -0.00165 0.00232
Cl16 -0.00254 -0.00118 0.00019
Cl17 0.00277 -0.00337 -0.00088
Cl18 -0.12894 -0.05996 0.00552
Cl19 -0.00065 0.00058 -0.00006
Cl20 0.00257 0.00242 -0.00285
Cl21 -0.00051 0.00053 -0.00062
Cl22 -0.00060 0.00071 0.00062
Cl23 0.00107 0.00023 0.00202
Cl24 -0.00068 -0.00127 0.00027
K1 -0.00019 -0.00046 0.00104
Zn1 -0.00259 0.00057 -0.00108
Zn2 -0.00102 0.00015 0.00041
Zn3 -0.00005 0.00001 -0.00181
Zn4 -0.00090 0.00111 -0.00086
Zn5 0.00141 -0.00134 0.00225
Zn6 -0.00128 -0.00086 -0.00044
Cs1 0.00015 0.00064 -0.00046
Cs2 0.00535 -0.00395 0.00556
Cs3 0.00087 0.00018 -0.00011
Cs4 0.00736 0.00050 0.00547
Cs5 0.00037 0.00023 0.00089
Cs6 0.00036 -0.00021 -0.00036
Au1 -0.00107 -0.00011 -0.00100
Au2 0.10485 0.06029 -0.00928
Au3 -0.00006 0.00068 -0.00024
Au4 -0.00188 0.00141 0.00058
Tl1 0.00032 -0.00114 0.00072

Cl18 moved by -0.01500 -0.00001 -0.00002
Cl1 0.00117 -0.00109 0.00298
Cl2 -0.00012 0.00168 0.00174
Cl3 0.00125 0.00029 -0.00164
Cl4 0.00127 -0.00106 -0.00134
Cl5 -0.00101 -0.00002 -0.00251
Cl6 -0.00506 -0.00731 0.00200
Cl7 0.00067 -0.00121 0.00102
Cl8 -0.00290 0.00036 -0.00256
Cl9 -0.00027 0.00000 0.00052
Cl10 -0.00217 -0.00156 0.00073
Cl11 0.00004 0.00081 -0.00168
Cl12 -0.00328 0.00283 -0.00140
Cl13 -0.00180 -0.00174 -0.00148
Cl14 0.00209 -0.00196 -0.00152
Cl15 0.00284 0.00066 0.00323
Cl16 -0.00296 0.00108 -0.00158
Cl17 -0.00182 -0.00095 0.00351
Cl18 0.13439 0.06151 -0.00671
Cl19 0.00079 0.00111 -0.00058
Cl20 0.00157 0.00205 0.00033
Cl21 -0.00083 0.00057 -0.00012
Cl22 -0.00056 0.00082 0.00113
Cl23 0.00081 0.00015 0.00189
Cl24 -0.00068 -0.00134 0.00043
K1 0.00016 -0.00025 0.00079
Zn1 0.00284 -0.00191 0.00220
Zn2 -0.00243 0.00113 0.00154
Zn3 -0.00037 0.00029 -0.00192
Zn4 -0.00243 0.00003 -0.00280
Zn5 0.00269 -0.00054 0.00002
Zn6 -0.00063 -0.00083 -0.00044
Cs1 0.00017 0.00052 -0.00006
Cs2 -0.00588 0.00757 -0.00700
Cs3 -0.00058 0.00017 0.00061
Cs4 -0.00610 0.00014 -0.00383
Cs5 0.00005 0.00039 0.00083
Cs6 0.00082 0.00024 -0.00068
Au1 -0.00095 -0.00006 -0.00104
Au2 -0.11154 -0.06438 0.01178
Au3 -0.00015 0.00074 -0.00008
Au4 0.00020 -0.00203 0.00255
Tl1 0.00071 0.00306 0.00114

Cl18 moved by 0.00012 0.01500 0.00003
Cl1 0.00122 -0.00104 0.00295
Cl2 0.00008 0.00105 0.00191
Cl3 0.00126 0.00039 -0.00157
Cl4 0.00118 -0.00118 -0.00154
Cl5 -0.00143 0.00127 -0.00219
Cl6 0.00557 -0.00150 -0.00089
Cl7 0.00092 -0.00106 0.00125
Cl8 -0.00052 0.00038 0.00057
Cl9 0.00043 0.00049 -0.00023
Cl10 -0.00196 -0.00149 0.00026
Cl11 0.00027 0.00108 -0.00163
Cl12 0.00141 0.00076 -0.00313
Cl13 -0.00185 -0.00085 -0.00081
Cl14 0.00191 -0.00162 -0.00112
Cl15 0.00091 0.00484 0.00563
Cl16 -0.00660 0.00532 0.00030
Cl17 0.00117 -0.00286 0.00077
Cl18 -0.06018 -0.07356 0.01109
Cl19 -0.00028 0.00020 0.00032
Cl20 0.00319 0.00237 -0.00349
Cl21 -0.00059 0.00036 -0.00061
Cl22 -0.00072 0.00046 0.00072
Cl23 0.00101 0.00002 0.00189
Cl24 -0.00068 -0.00123 0.00024
K1 -0.00001 -0.00061 0.00112
Zn1 -0.00081 0.00023 -0.00061
Zn2 -0.00224 0.00028 -0.00074
Zn3 -0.00034 0.00024 -0.00164
Zn4 -0.00148 0.00214 -0.00150
Zn5 0.00189 -0.00052 0.00157
Zn6 -0.00107 -0.00055 -0.00040
Cs1 0.00017 0.00073 -0.00026
Cs2 -0.00507 0.00670 -0.00592
Cs3 -0.00061 0.00450 0.00566
Cs4 -0.00031 0.00050 0.00005
Cs5 0.00030 0.00009 0.00123
Cs6 0.00073 -0.00048 -0.00066
Au1 -0.00104 0.00001 -0.00104
Au2 0.06685 0.05164 -0.00580
Au3 0.00003 0.00045 -0.00013
Au4 -0.00210 0.00393 -0.00196
Tl1 -0.00061 -0.00187 0.00033

Cl18 moved by -0.00012 -0.01500 -0.00003
Cl1 0.00121 -0.00111 0.00313
Cl2 0.00007 0.00161 0.00196
Cl3 0.00129 0.00009 -0.00203
Cl4 0.00088 -0.00080 -0.00102
Cl5 -0.00149 -0.00072 -0.00276
Cl6 -0.00404 0.00197 0.00129
Cl7 0.00099 -0.00128 0.00111
Cl8 -0.00217 0.00070 -0.00186
Cl9 -0.00028 0.00012 0.00028
Cl10 -0.00124 -0.00129 0.00102
Cl11 0.00049 0.00073 -0.00189
Cl12 -0.00061 0.00279 -0.00285
Cl13 -0.00214 -0.00183 -0.00139
Cl14 0.00197 -0.00203 -0.00171
Cl15 0.00381 -0.00566 0.00002
Cl16 0.00119 -0.00549 -0.00171
Cl17 -0.00023 -0.00147 0.00182
Cl18 0.06318 0.07123 -0.01127
Cl19 0.00042 0.00149 -0.00096
Cl20 0.00094 0.00211 0.00099
Cl21 -0.00076 0.00074 -0.00014
Cl22 -0.00045 0.00106 0.00103
Cl23 0.00087 0.00036 0.00202
Cl24 -0.00068 -0.00138 0.00047
K1 -0.00002 -0.00010 0.00071
Zn1 0.00107 -0.00160 0.00172
Zn2 -0.00124 0.00102 0.00266
Zn3 -0.00008 0.00008 -0.00209
Zn4 -0.00184 -0.00102 -0.00217
Zn5 0.00220 -0.00134 0.00068
Zn6 -0.00084 -0.00114 -0.00047
Cs1 0.00015 0.00044 -0.00026
Cs2 0.00445 -0.00316 0.00449
Cs3 0.00093 -0.00426 -0.00539
Cs4 0.00115 0.00016 0.00128
Cs5 0.00011 0.00053 0.00049
Cs6 0.00046 0.00050 -0.00038
Au1 -0.00098 -0.00018 -0.00100
Au2 -0.07056 -0.05196 0.00760
Au3 -0.00024 0.00098 -0.00020
Au4 0.00041 -0.00469 0.00521
Tl1 0.00162 0.00380 0.00153

Cl18 moved by 0.00335 0.00217 0.01446
Cl1 0.00131 -0.00109 0.00338
Cl2 0.00015 0.00121 0.00242
Cl3 0.00110 0.00038 -0.00069
Cl4 0.00083 -0.00107 -0.00058
Cl5 -0.00159 0.00042 -0.00286
Cl6 0.00371 0.00205 -0.00613
Cl7 0.00088 -0.00100 0.00084
Cl8 -0.00024 0.00086 0.00009
Cl9 -0.00007 0.00015 -0.00019
Cl10 -0.00123 -0.00135 0.00092
Cl11 0.00068 0.00096 -0.00223
Cl12 0.00016 0.00174 -0.00327
Cl13 -0.00179 -0.00112 -0.00119
Cl14 0.00184 -0.00161 -0.00093
Cl15 0.00132 0.00223 0.00310
Cl16 -0.00182 -0.00080 -0.00168
Cl17 0.00047 -0.00198 0.00169
Cl18 -0.03276 -0.01508 -0.02586
Cl19 -0.00031 0.00125 0.00354
Cl20 0.00171 0.00204 -0.00072
Cl21 -0.00104 0.00045 0.00024
Cl22 -0.00066 0.00066 0.00123
Cl23 0.00102 0.00038 0.00251
Cl24 -0.00075 -0.00142 0.00070
K1 0.00001 -0.00032 0.00060
Zn1 -0.00110 -0.00105 0.00123
Zn2 -0.00164 -0.00085 0.00010
Zn3 0.00000 0.00011 -0.00289
Zn4 -0.00054 0.00115 -0.00243
Zn5 0.00208 -0.00100 0.00126
Zn6 -0.00063 -0.00067 -0.00142
Cs1 0.00003 0.00053 -0.00116
Cs2 0.00571 -0.00430 0.00572
Cs3 -0.00087 0.00558 0.00776
Cs4 0.00686 0.00021 0.00506
Cs5 0.00009 0.00029 0.00028
Cs6 0.00078 -0.00016 -0.00044
Au1 -0.00111 -0.00018 -0.00115
Au2 0.01803 0.01278 0.00848
Au3 -0.00006 0.00051 0.00001
Au4 -0.00076 -0.00167 0.00240
Tl1 0.00020 0.00078 0.00223

Cl18 moved by -0.00335 -0.00217 -0.01446
Cl1 0.00112 -0.00106 0.00270
Cl2 0.00000 0.00145 0.00144
Cl3 0.00144 0.00009 -0.00292
Cl4 0.00123 -0.00091 -0.00198
Cl5 -0.00133 0.00013 -0.00208
Cl6 -0.00200 -0.00162 0.00655
Cl7 0.00103 -0.00134 0.00152
Cl8 -0.00246 0.00021 -0.00138
Cl9 0.00020 0.00046 0.00025
Cl10 -0.00197 -0.00143 0.00036
Cl11 0.00007 0.00085 -0.00129
Cl12 0.00065 0.00182 -0.00272
Cl13 -0.00220 -0.00156 -0.00102
Cl14 0.00204 -0.00204 -0.00191
Cl15 0.00346 -0.00319 0.00245
Cl16 -0.00370 0.00075 0.00026
Cl17 0.00048 -0.00235 0.00091
Cl18 0.03175 0.01127 0.02607
Cl19 0.00044 0.00046 -0.00401
Cl20 0.00244 0.00244 -0.00182
Cl21 -0.00031 0.00066 -0.00098
Cl22 -0.00050 0.00087 0.00053
Cl23 0.00087 -0.00001 0.00140
Cl24 -0.00060 -0.00119 0.00000
K1 -0.00004 -0.00039 0.00123
Zn1 0.00137 -0.00031 -0.00014
Zn2 -0.00183 0.00212 0.00185
Zn3 -0.00042 0.00019 -0.00083
Zn4 -0.00276 -0.00001 -0.00125
Zn5 0.00202 -0.00087 0.00098
Zn6 -0.00128 -0.00102 0.00056
Cs1 0.00029 0.00063 0.00063
Cs2 -0.00637 0.00798 -0.00711
Cs3 0.00123 -0.00558 -0.00765
Cs4 -0.00570 0.00043 -0.00359
Cs5 0.00032 0.00033 0.00144
Cs6 0.00040 0.00019 -0.00060
Au1 -0.00091 0.00001 -0.00090
Au2 -0.01822 -0.01156 -0.00703
Au3 -0.00015 0.00092 -0.00034
Au4 -0.00094 0.00103 0.00077
Tl1 0.00081 0.00116 -0.00037

Cl19 moved by 0.01500 0.00001 0.00002
Cl1 0.00109 -0.00110 0.00304
Cl2 0.00107 0.00134 0.00226
Cl3 0.00205 0.00028 -0.00208
Cl4 0.00103 -0.00093 -0.00109
Cl5 -0.00155 0.00035 -0.00248
Cl6 0.00117 0.00024 0.00049
Cl7 0.00097 -0.00123 0.00121
Cl8 -0.00129 0.00049 -0.00047
Cl9 0.00017 0.00028 -0.00014
Cl10 -0.00161 -0.00129 0.00063
Cl11 0.00052 0.00077 -0.00174
Cl12 0.00049 0.00174 -0.00323
Cl13 0.00316 0.00550 -0.00338
Cl14 0.00097 -0.00459 -0.00295
Cl15 0.00172 -0.00154 0.00383
Cl16 -0.00300 -0.00001 -0.00067
Cl17 0.01639 -0.00429 0.00807
Cl18 -0.00088 -0.00208 -0.00011
Cl19 -0.09359 -0.01952 -0.00029
Cl20 0.00347 0.00863 0.00018
Cl21 0.00602 0.00338 -0.00437
Cl22 -0.00046 0.00064 0.00095
Cl23 0.00334 0.00029 0.00317
Cl24 -0.00045 -0.00099 0.00039
K1 -0.00006 -0.00079 0.00131
Zn1 -0.00011 -0.00044 0.00032
Zn2 0.00528 -0.00966 0.00368
Zn3 -0.00061 -0.00039 -0.00252
Zn4 0.05137 0.02121 -0.00024
Zn5 0.00203 -0.00099 0.00125
Zn6 -0.00449 -0.00004 -0.00110
Cs1 0.00094 0.00047 -0.00194
Cs2 -0.00013 0.00175 -0.00077
Cs3 0.00020 0.00022 0.00023
Cs4 0.00483 0.00015 -0.00356
Cs5 0.00044 0.00015 0.00044
Cs6 -0.00033 0.00030 -0.00047
Au1 -0.00108 -0.00008 -0.00097
Au2 0.00021 0.00036 0.00038
Au3 -0.00008 0.00080 -0.00019
Au4 0.00002 -0.00013 0.00100
Tl1 0.00079 0.00075 0.00193

Cl19 moved by -0.01500 -0.00001 -0.00002
Cl1 0.00135 -0.00105 0.00305
Cl2 -0.00091 0.00131 0.00161
Cl3 0.00049 0.00019 -0.00151
Cl4 0.00102 -0.00104 -0.00147
Cl5 -0.00137 0.00020 -0.00247
Cl6 0.00059 0.00020 -0.00009
Cl7 0.00094 -0.00111 0.00115
Cl8 -0.00140 0.00058 -0.00084
Cl9 -0.00003 0.00033 0.00020
Cl10 -0.00159 -0.00149 0.00065
Cl11 0.00024 0.00104 -0.00179
Cl12 0.00033 0.00182 -0.00277
Cl13 -0.00717 -0.00812 0.00116
Cl14 0.00295 0.00089 0.00008
Cl15 0.00309 0.00052 0.00175
Cl16 -0.00251 -0.00007 -0.00075
Cl17 -0.01580 0.00004 -0.00561
Cl18 0.00056 -0.00140 0.00023
Cl19 0.09774 0.02379 0.00022
Cl20 0.00065 -0.00418 -0.00269
Cl21 -0.00746 -0.00234 0.00371
Cl22 -0.00070 0.00089 0.00081
Cl23 -0.00138 0.00011 0.00079
Cl24 -0.00090 -0.00162 0.00032
K1 0.00003 0.00008 0.00052
Zn1 0.00038 -0.00091 0.00080
Zn2 -0.00860 0.01090 -0.00172
Zn3 0.00019 0.00068 -0.00122
Zn4 -0.05880 -0.02253 -0.00369
Zn5 0.00207 -0.00089 0.00100
Zn6 0.00257 -0.00164 0.00022
Cs1 -0.00059 0.00068 0.00138
Cs2 -0.00034 0.00168 -0.00048
Cs3 0.00008 0.00010 0.00025
Cs4 -0.00364 0.00046 0.00470
Cs5 -0.00001 0.00048 0.00128
Cs6 0.00151 -0.00027 -0.00057
Au1 -0.00094 -0.00009 -0.00107
Au2 -0.00103 0.00049 0.00089
Au3 -0.00013 0.00063 -0.00013
Au4 -0.00170 -0.00053 0.00218
Tl1 0.00023 0.00120 -0.00007

Cl19 moved by 0.00012 0.01500 0.00003
Cl1 0.00104 -0.00100 0.00273
Cl2 0.00018 0.00177 0.00206
Cl3 0.00179 0.00046 -0.00231
Cl4 0.00106 -0.00115 -0.00118
Cl5 -0.00166 0.00055 -0.00290
Cl6 0.00111 0.00023 0.00055
Cl7 0.00097 -0.00104 0.00123
Cl8 -0.00131 0.00049 -0.00025
Cl9 0.00014 0.00014 -0.00019
Cl10 -0.00171 -0.00146 0.00090
Cl11 0.00044 0.00077 -0.00189
Cl12 0.00044 0.00159 -0.00282
Cl13 0.00639 0.00740 -0.00424
Cl14 -0.00341 0.01148 0.00568
Cl15 0.00063 0.00523 -0.00203
Cl16 -0.00318 0.00066 -0.00014
Cl17 0.00238 -0.00385 0.00166
Cl18 -0.00043 -0.00238 0.00064
Cl19 -0.02157 -0.08020 0.00427
Cl20 0.00680 0.01489 0.00145
Cl21 0.00413 0.00148 -0.00284
Cl22 -0.00057 0.00049 0.00090
Cl23 0.00166 -0.00065 0.00209
Cl24 -0.00103 -0.00135 0.00063
K1 0.00011 -0.00111 0.00103
Zn1 -0.00002 -0.00061 0.00004
Zn2 -0.00672 0.03182 -0.00766
Zn3 -0.00019 0.00077 -0.00201
Zn4 0.01497 0.01063 -0.00187
Zn5 0.00219 -0.00056 0.00093
Zn6 -0.00291 -0.00027 -0.00040
Cs1 -0.00008 0.00243 0.00171
Cs2 -0.00019 0.00210 -0.00036
Cs3 0.00016 0.00018 0.00007
Cs4 -0.00036 0.00117 0.00108
Cs5 -0.00016 -0.00147 0.00056
Cs6 0.00050 -0.00091 -0.00038
Au1 -0.00081 0.00010 -0.00076
Au2 -0.00028 0.00070 0.00051
Au3 -0.00005 0.00057 -0.00011
Au4 -0.00024 -0.00024 0.00093
Tl1 -0.00023 0.00014 0.00265

Cl19 moved by -0.00012 -0.01500 -0.00003
Cl1 0.00140 -0.00115 0.00336
Cl2 -0.00003 0.00090 0.00181
Cl3 0.00076 0.00002 -0.00129
Cl4 0.00100 -0.00083 -0.00138
Cl5 -0.00127 0.00000 -0.00205
Cl6 0.00065 0.00021 -0.00015
Cl7 0.00093 -0.00130 0.00113
Cl8 -0.00139 0.00059 -0.00105
Cl9 -0.00001 0.00047 0.00024
Cl10 -0.00149 -0.00131 0.00038
Cl11 0.00032 0.00103 -0.00163
Cl12 0.00038 0.00197 -0.00317
Cl13 -0.01021 -0.00990 0.00196
Cl14 0.00715 -0.01486 -0.00835
Cl15 0.00414 -0.00613 0.00753
Cl16 -0.00231 -0.00074 -0.00128
Cl17 -0.00134 -0.00049 0.00101
Cl18 0.00012 -0.00110 -0.00052
Cl19 0.02309 0.07820 -0.00390
Cl20 -0.00279 -0.01069 -0.00401
Cl21 -0.00548 -0.00036 0.00210
Cl22 -0.00059 0.00104 0.00086
Cl23 0.00022 0.00102 0.00181
Cl24 -0.00033 -0.00127 0.00007
K1 -0.00013 0.00040 0.00079
Zn1 0.00029 -0.00075 0.00108
Zn2 0.00289 -0.02699 0.00860
Zn3 -0.00023 -0.00045 -0.00172
Zn4 -0.01924 -0.00960 -0.00189
Zn5 0.00191 -0.00131 0.00132
Zn6 0.00100 -0.00143 -0.00047
Cs1 0.00040 -0.00129 -0.00225
Cs2 -0.00027 0.00134 -0.00089
Cs3 0.00012 0.00014 0.00040
Cs4 0.00122 -0.00052 0.00032
Cs5 0.00056 0.00209 0.00115
Cs6 0.00069 0.00094 -0.00065
Au1 -0.00121 -0.00028 -0.00128
Au2 -0.00053 0.00014 0.00076
Au3 -0.00017 0.00086 -0.00022
Au4 -0.00144 -0.00044 0.00224
Tl1 0.00124 0.00182 -0.00077

Cl19 moved by 0.00335 0.00217 0.01446
Cl1 0.00137 -0.00133 0.00355
Cl2 0.00020 0.00115 0.00132
Cl3 0.00118 0.00011 -0.00152
Cl4 0.00134 -0.00081 -0.00095
Cl5 -0.00127 0.00027 -0.00194
Cl6 0.00106 0.00029 0.00064
Cl7 0.00098 -0.00122 0.00143
Cl8 -0.00130 0.00040 0.00061
Cl9 -0.00006 0.00042 0.00043
Cl10 -0.00180 -0.00114 0.00116
Cl11 0.00041 0.00074 -0.00157
Cl12 0.00036 0.00165 -0.00255
Cl13 -0.00150 -0.00080 -0.00268
Cl14 -0.00033 0.00278 -0.00082
Cl15 0.00348 -0.00364 0.00505
Cl16 -0.00295 0.00009 -0.00056
Cl17 0.00856 -0.00377 0.00270
Cl18 -0.00011 -0.00131 0.00365
Cl19 -0.02454 -0.01134 -0.02954
Cl20 0.00358 0.00629 -0.00177
Cl21 -0.00289 -0.00036 0.00038
Cl22 -0.00069 0.00091 0.00127
Cl23 0.00212 0.00043 0.00232
Cl24 -0.00070 -0.00115 0.00025
K1 0.00006 -0.00032 0.00062
Zn1 0.00026 -0.00054 -0.00038
Zn2 0.00032 -0.00286 0.00601
Zn3 -0.00036 -0.00015 -0.00205
Zn4 0.01768 0.00895 0.00247
Zn5 0.00233 -0.00104 0.00024
Zn6 -0.00068 -0.00037 0.00010
Cs1 -0.00128 0.00275 0.00812
Cs2 -0.00041 0.00179 -0.00142
Cs3 0.00016 0.00008 -0.00049
Cs4 -0.00303 0.00056 0.00326
Cs5 -0.00001 0.00027 0.00104
Cs6 0.00030 0.00022 0.00013
Au1 -0.00133 -0.00012 -0.00158
Au2 -0.00050 0.00014 0.00088
Au3 -0.00018 0.00087 -0.00036
Au4 -0.00088 0.00006 0.00196
Tl1 0.00107 0.00104 0.00059

Cl19 moved by -0.00335 -0.00217 -0.01446
Cl1 0.00107 -0.00083 0.00254
Cl2 -0.00005 0.00151 0.00254
Cl3 0.00137 0.00036 -0.00208
Cl4 0.00072 -0.00116 -0.00161
Cl5 -0.00165 0.00028 -0.00301
Cl6 0.00070 0.00016 -0.00023
Cl7 0.00093 -0.00112 0.00093
Cl8 -0.00140 0.00067 -0.00190
Cl9 0.00019 0.00020 -0.00037
Cl10 -0.00140 -0.00163 0.00013
Cl11 0.00035 0.00107 -0.00195
Cl12 0.00046 0.00191 -0.00344
Cl13 -0.00254 -0.00192 0.00048
Cl14 0.00421 -0.00644 -0.00206
Cl15 0.00131 0.00267 0.00050
Cl16 -0.00255 -0.00017 -0.00085
Cl17 -0.00767 -0.00051 -0.00006
Cl18 -0.00020 -0.00219 -0.00369
Cl19 0.02484 0.01319 0.02807
Cl20 0.00056 -0.00181 -0.00072
Cl21 0.00156 0.00147 -0.00116
Cl22 -0.00047 0.00062 0.00049
Cl23 -0.00020 -0.00005 0.00160
Cl24 -0.00065 -0.00146 0.00045
K1 -0.00008 -0.00039 0.00121
Zn1 0.00002 -0.00081 0.00149
Zn2 -0.00371 0.00400 -0.00390
Zn3 -0.00007 0.00045 -0.00167
Zn4 -0.02117 -0.00794 -0.00582
Zn5 0.00178 -0.00083 0.00200
Zn6 -0.00124 -0.00131 -0.00097
Cs1 0.00152 -0.00147 -0.00812
Cs2 -0.00005 0.00164 0.00016
Cs3 0.00012 0.00024 0.00096
Cs4 0.00397 0.00008 -0.00187
Cs5 0.00042 0.00035 0.00069
Cs6 0.00088 -0.00019 -0.00117
Au1 -0.00070 -0.00006 -0.00047
Au2 -0.00032 0.00070 0.00037
Au3 -0.00003 0.00056 0.00003
Au4 -0.00079 -0.00073 0.00121
Tl1 -0.00006 0.00091 0.00127

Cl20 moved by 0.01500 0.00001 0.00002
Cl1 0.00109 -0.00103 0.00274
Cl2 0.00136 0.00147 0.00200
Cl3 0.00168 0.00039 -0.00226
Cl4 0.00117 -0.00106 -0.00149
Cl5 -0.00163 0.00029 -0.00272
Cl6 0.00143 0.00006 0.00156
Cl7 0.00123 -0.00120 0.00093
Cl8 -0.00140 0.00046 -0.00084
Cl9 0.00018 0.00022 -0.00029
Cl10 -0.00165 -0.00140 0.00048
Cl11 0.00049 0.00080 -0.00148
Cl12 0.00051 0.00185 -0.00317
Cl13 -0.00149 -0.00142 -0.00095
Cl14 0.00136 -0.00190 -0.00082
Cl15 0.00189 -0.00125 0.00289
Cl16 0.00114 -0.00170 -0.01173
Cl17 0.00158 -0.00580 0.00238
Cl18 0.00034 -0.00063 -0.00061
Cl19 0.00148 0.00564 0.00020
Cl20 -0.09267 0.01439 0.07337
Cl21 0.00223 -0.00380 -0.00783
Cl22 -0.00061 0.00050 0.00046
Cl23 0.00127 -0.00011 0.00189
Cl24 -0.00056 -0.00124 0.00021
K1 0.00001 -0.00065 0.00157
Zn1 -0.00026 -0.00063 0.00020
Zn2 -0.00124 -0.00011 0.00074
Zn3 -0.00045 0.00024 -0.00146
Zn4 0.00366 -0.00712 -0.00268
Zn5 0.00211 -0.00076 0.00162
Zn6 -0.00294 -0.00089 -0.00017
Cs1 0.00051 0.00076 -0.00018
Cs2 -0.00011 0.00162 -0.00040
Cs3 0.00032 0.00006 0.00082
Cs4 -0.00050 0.00000 0.00027
Cs5 -0.00004 0.00040 0.00058
Cs6 0.00382 0.00330 -0.00011
Au1 -0.00098 -0.00009 -0.00076
Au2 -0.00205 0.00059 0.00015
Au3 -0.00010 0.00080 -0.00027
Au4 0.07715 -0.00289 -0.05595
Tl1 0.00068 0.00186 0.00113

Cl20 moved by -0.01500 -0.00001 -0.00002
Cl1 0.00135 -0.00112 0.00335
Cl2 -0.00125 0.00119 0.00187
Cl3 0.00086 0.00009 -0.00134
Cl4 0.00089 -0.00092 -0.00106
Cl5 -0.00129 0.00026 -0.00223
Cl6 0.00031 0.00039 -0.00119
Cl7 0.00068 -0.00114 0.00142
Cl8 -0.00130 0.00061 -0.00045
Cl9 -0.00005 0.00039 0.00036
Cl10 -0.00155 -0.00137 0.00081
Cl11 0.00027 0.00101 -0.00204
Cl12 0.00031 0.00171 -0.00282
Cl13 -0.00252 -0.00126 -0.00126
Cl14 0.00252 -0.00175 -0.00202
Cl15 0.00292 0.00027 0.00266
Cl16 -0.00641 0.00157 0.01000
Cl17 -0.00066 0.00153 0.00020
Cl18 -0.00066 -0.00288 0.00072
Cl19 -0.00135 -0.00394 -0.00084
Cl20 0.09336 -0.00937 -0.07159
Cl21 -0.00354 0.00495 0.00715
Cl22 -0.00055 0.00103 0.00130
Cl23 0.00061 0.00049 0.00202
Cl24 -0.00080 -0.00137 0.00050
K1 -0.00003 -0.00006 0.00024
Zn1 0.00053 -0.00073 0.00092
Zn2 -0.00225 0.00141 0.00122
Zn3 0.00003 0.00008 -0.00227
Zn4 -0.00684 0.00804 -0.00099
Zn5 0.00199 -0.00112 0.00062
Zn6 0.00104 -0.00081 -0.00071
Cs1 -0.00020 0.00040 -0.00034
Cs2 -0.00035 0.00182 -0.00085
Cs3 -0.00004 0.00026 -0.00036
Cs4 0.00142 0.00065 0.00111
Cs5 0.00046 0.00022 0.00115
Cs6 -0.00273 -0.00340 -0.00095
Au1 -0.00105 -0.00008 -0.00129
Au2 0.00124 0.00022 0.00120
Au3 -0.00011 0.00063 -0.00006
Au4 -0.07564 0.00201 0.05509
Tl1 0.00034 0.00009 0.00073

Cl20 moved by 0.00012 0.01500 0.00003
Cl1 0.00135 -0.00120 0.00322
Cl2 -0.00034 0.00067 0.00146
Cl3 0.00076 -0.00008 -0.00142
Cl4 0.00100 -0.00079 -0.00118
Cl5 -0.00127 0.00023 -0.00218
Cl6 0.00046 -0.00014 0.00018
Cl7 0.00089 -0.00113 0.00133
Cl8 -0.00155 0.00043 -0.00075
Cl9 0.00002 0.00041 0.00025
Cl10 -0.00157 -0.00131 0.00070
Cl11 0.00032 0.00115 -0.00169
Cl12 0.00042 0.00161 -0.00276
Cl13 -0.00129 0.00005 -0.00152
Cl14 0.00117 0.00333 -0.00302
Cl15 0.00221 0.00168 0.00285
Cl16 -0.00515 -0.00662 0.00168
Cl17 -0.00146 0.00292 0.00148
Cl18 0.00003 -0.00162 -0.00022
Cl19 0.00658 0.01378 0.00051
Cl20 0.01438 -0.10171 -0.01183
Cl21 -0.00651 0.00365 0.00889
Cl22 -0.00058 0.00111 0.00118
Cl23 0.00081 0.00052 0.00218
Cl24 -0.00072 -0.00111 0.00018
K1 -0.00012 0.00009 0.00073
Zn1 0.00054 -0.00047 0.00017
Zn2 -0.00063 -0.00409 0.00198
Zn3 -0.00021 -0.00053 -0.00211
Zn4 -0.01573 0.06730 0.00125
Zn5 0.00197 -0.00118 0.00075
Zn6 0.00110 -0.00006 -0.00001
Cs1 -0.00004 0.00012 -0.00090
Cs2 -0.00025 0.00148 -0.00071
Cs3 -0.00004 0.00035 -0.00011
Cs4 0.00067 0.00083 0.00133
Cs5 0.00096 0.00030 0.00156
Cs6 0.00325 0.00216 0.00036
Au1 -0.00112 -0.00005 -0.00129
Au2 -0.00110 0.00242 -0.00358
Au3 -0.00009 0.00060 -0.00020
Au4 0.00005 0.01486 0.00087
Tl1 0.00084 0.00006 0.00037

Cl20 moved by -0.00012 -0.01500 -0.00003
Cl1 0.00109 -0.00095 0.00287
Cl2 0.00048 0.00201 0.00241
Cl3 0.00179 0.00056 -0.00218
Cl4 0.00106 -0.00118 -0.00138
Cl5 -0.00165 0.00032 -0.00277
Cl6 0.00131 0.00058 0.00022
Cl7 0.00102 -0.00121 0.00104
Cl8 -0.00115 0.00064 -0.00054
Cl9 0.00012 0.00020 -0.00020
Cl10 -0.00163 -0.00147 0.00058
Cl11 0.00044 0.00066 -0.00183
Cl12 0.00040 0.00195 -0.00322
Cl13 -0.00270 -0.00272 -0.00070
Cl14 0.00272 -0.00714 0.00028
Cl15 0.00260 -0.00269 0.00268
Cl16 -0.00029 0.00655 -0.00310
Cl17 0.00235 -0.00714 0.00116
Cl18 -0.00034 -0.00188 0.00032
Cl19 -0.00625 -0.01179 -0.00110
Cl20 -0.00838 0.10063 0.00798
Cl21 0.00512 -0.00250 -0.00956
Cl22 -0.00058 0.00042 0.00057
Cl23 0.00107 -0.00015 0.00173
Cl24 -0.00064 -0.00150 0.00053
K1 0.00010 -0.00080 0.00109
Zn1 -0.00026 -0.00088 0.00094
Zn2 -0.00284 0.00538 -0.00002
Zn3 -0.00021 0.00084 -0.00162
Zn4 0.01109 -0.06088 -0.00420
Zn5 0.00213 -0.00069 0.00149
Zn6 -0.00303 -0.00163 -0.00086
Cs1 0.00036 0.00105 0.00037
Cs2 -0.00021 0.00196 -0.00054
Cs3 0.00031 -0.00003 0.00058
Cs4 0.00023 -0.00019 0.00004
Cs5 -0.00055 0.00031 0.00015
Cs6 -0.00219 -0.00223 -0.00143
Au1 -0.00090 -0.00013 -0.00075
Au2 0.00029 -0.00159 0.00484
Au3 -0.00012 0.00083 -0.00012
Au4 -0.00232 -0.01538 0.00271
Tl1 0.00017 0.00189 0.00151

Cl20 moved by 0.00335 0.00217 0.01446
Cl1 0.00142 -0.00116 0.00367
Cl2 -0.00051 0.00116 0.00143
Cl3 0.00077 0.00004 -0.00111
Cl4 0.00094 -0.00100 -0.00082
Cl5 -0.00130 0.00036 -0.00206
Cl6 0.00366 0.00015 0.00283
Cl7 0.00114 -0.00092 0.00159
Cl8 -0.00120 0.00066 0.00043
Cl9 0.00000 0.00030 0.00041
Cl10 -0.00158 -0.00141 0.00102
Cl11 0.00039 0.00089 -0.00182
Cl12 0.00062 0.00140 -0.00245
Cl13 -0.00159 -0.00077 -0.00171
Cl14 0.00198 -0.00268 -0.00149
Cl15 0.00241 0.00061 0.00226
Cl16 -0.00785 -0.00044 -0.00160
Cl17 0.00144 -0.00309 0.00095
Cl18 -0.00155 -0.00362 0.00109
Cl19 0.00270 0.00638 -0.00133
Cl20 0.05199 -0.01963 -0.06990
Cl21 -0.00788 0.00620 0.00952
Cl22 -0.00050 0.00110 0.00152
Cl23 0.00067 0.00064 0.00201
Cl24 -0.00061 -0.00140 0.00039
K1 0.00005 0.00005 0.00008
Zn1 -0.00035 -0.00056 -0.00110
Zn2 -0.00138 -0.00123 0.00247
Zn3 -0.00009 -0.00002 -0.00241
Zn4 -0.00421 0.01064 -0.00037
Zn5 0.00198 -0.00101 0.00015
Zn6 0.00148 -0.00061 -0.00018
Cs1 -0.00016 0.00017 -0.00108
Cs2 -0.00033 0.00226 -0.00121
Cs3 0.00032 -0.00003 -0.00057
Cs4 0.00029 0.00048 0.00160
Cs5 -0.00020 0.00076 0.00075
Cs6 0.00283 0.00237 0.00046
Au1 -0.00128 -0.00013 -0.00165
Au2 0.00071 -0.00301 0.00537
Au3 -0.00015 0.00072 -0.00023
Au4 -0.04555 0.00460 0.05201
Tl1 0.00050 0.00077 0.00106

Cl20 moved by -0.00335 -0.00217 -0.01446
Cl1 0.00102 -0.00100 0.00242
Cl2 0.00066 0.00150 0.00243
Cl3 0.00177 0.00043 -0.00248
Cl4 0.00112 -0.00098 -0.00173
Cl5 -0.00162 0.00019 -0.00288
Cl6 -0.00198 0.00030 -0.00251
Cl7 0.00077 -0.00143 0.00077
Cl8 -0.00150 0.00042 -0.00173
Cl9 0.00013 0.00031 -0.00035
Cl10 -0.00162 -0.00136 0.00027
Cl11 0.00037 0.00091 -0.00170
Cl12 0.00020 0.00217 -0.00354
Cl13 -0.00240 -0.00191 -0.00050
Cl14 0.00191 -0.00098 -0.00136
Cl15 0.00239 -0.00160 0.00329
Cl16 0.00255 0.00038 0.00018
Cl17 -0.00049 -0.00127 0.00167
Cl18 0.00124 0.00014 -0.00100
Cl19 -0.00255 -0.00468 0.00067
Cl20 -0.04977 0.02413 0.06856
Cl21 0.00638 -0.00495 -0.01009
Cl22 -0.00066 0.00043 0.00024
Cl23 0.00122 -0.00027 0.00190
Cl24 -0.00074 -0.00121 0.00031
K1 -0.00007 -0.00076 0.00174
Zn1 0.00063 -0.00080 0.00223
Zn2 -0.00209 0.00252 -0.00052
Zn3 -0.00033 0.00033 -0.00132
Zn4 0.00086 -0.00963 -0.00344
Zn5 0.00212 -0.00086 0.00209
Zn6 -0.00336 -0.00108 -0.00068
Cs1 0.00047 0.00099 0.00056
Cs2 -0.00013 0.00118 -0.00004
Cs3 -0.00004 0.00035 0.00104
Cs4 0.00062 0.00017 -0.00023
Cs5 0.00062 -0.00014 0.00098
Cs6 -0.00167 -0.00236 -0.00146
Au1 -0.00075 -0.00005 -0.00040
Au2 -0.00151 0.00393 -0.00417
Au3 -0.00007 0.00071 -0.00010
Au4 0.04578 -0.00534 -0.04991
Tl1 0.00051 0.00118 0.00080

Cl21 moved by 0.01500 0.00001 0.00002
Cl1 0.00415 -0.00222 0.00669
Cl2 0.00953 0.00709 0.00950
Cl3 0.01078 0.00363 -0.00994
Cl4 0.00222 -0.00100 -0.00195
Cl5 -0.00128 0.00039 -0.00232
Cl6 0.00060 0.00013 0.00003
Cl7 0.00081 -0.00122 0.00095
Cl8 -0.00139 0.00051 -0.00050
Cl9 -0.00004 0.00039 -0.00033
Cl10 -0.00206 -0.00133 0.00074
Cl11 0.00037 0.00098 -0.00182
Cl12 0.00023 0.00192 -0.00328
Cl13 -0.00079 -0.00081 -0.00081
Cl14 0.00199 -0.00125 -0.00120
Cl15 0.00241 -0.00039 0.00237
Cl16 -0.00211 0.00012 -0.00090
Cl17 -0.00116 -0.00238 0.00082
Cl18 0.00000 -0.00166 -0.00037
Cl19 0.00687 0.00565 -0.00494
Cl20 0.00493 -0.00358 -0.00844
Cl21 -0.09918 -0.00680 0.01038
Cl22 -0.00123 -0.00026 -0.00067
Cl23 0.00940 -0.00797 0.00222
Cl24 -0.00098 -0.00142 0.00021
K1 0.00174 -0.00025 0.00061
Zn1 0.00052 -0.00062 0.00080
Zn2 -0.00225 -0.00195 0.00151
Zn3 0.00043 0.00202 0.00088
Zn4 0.00509 0.00374 -0.00870
Zn5 0.00268 -0.00064 0.00164
Zn6 0.04809 0.00247 0.00287
Cs1 0.00386 0.00376 0.00109
Cs2 -0.00030 0.00168 -0.00030
Cs3 -0.00008 0.00054 0.00134
Cs4 -0.00029 0.00092 -0.00017
Cs5 -0.00171 -0.00025 0.00080
Cs6 0.00164 -0.00044 -0.00112
Au1 -0.00114 -0.00051 -0.00200
Au2 -0.00025 0.00046 0.00092
Au3 -0.00008 0.00061 -0.00008
Au4 -0.00223 -0.00116 0.00218
Tl1 0.00018 0.00110 0.00131

Cl21 moved by -0.01500 -0.00001 -0.00002
Cl1 -0.00166 0.00004 -0.00052
Cl2 -0.00955 -0.00453 -0.00577
Cl3 -0.00844 -0.00323 0.00649
Cl4 -0.00015 -0.00097 -0.00060
Cl5 -0.00164 0.00016 -0.00262
Cl6 0.00116 0.00031 0.00038
Cl7 0.00110 -0.00113 0.00141
Cl8 -0.00131 0.00056 -0.00080
Cl9 0.00017 0.00022 0.00038
Cl10 -0.00115 -0.00144 0.00055
Cl11 0.00039 0.00082 -0.00170
Cl12 0.00059 0.00164 -0.00271
Cl13 -0.00320 -0.00187 -0.00140
Cl14 0.00188 -0.00239 -0.00164
Cl15 0.00238 -0.00060 0.00318
Cl16 -0.00340 -0.00020 -0.00051
Cl17 0.00212 -0.00199 0.00189
Cl18 -0.00032 -0.00183 0.00048
Cl19 -0.00661 -0.00387 0.00422
Cl20 -0.00084 0.00804 0.00592
Cl21 0.10332 0.00805 -0.01062
Cl22 0.00008 0.00179 0.00242
Cl23 -0.00770 0.00850 0.00166
Cl24 -0.00037 -0.00119 0.00049
K1 -0.00176 -0.00044 0.00121
Zn1 -0.00024 -0.00073 0.00031
Zn2 -0.00121 0.00321 0.00044
Zn3 -0.00087 -0.00171 -0.00461
Zn4 -0.00846 -0.00256 0.00462
Zn5 0.00143 -0.00123 0.00061
Zn6 -0.05522 -0.00453 -0.00401
Cs1 -0.00335 -0.00242 -0.00150
Cs2 -0.00017 0.00176 -0.00095
Cs3 0.00035 -0.00022 -0.00087
Cs4 0.00118 -0.00028 0.00154
Cs5 0.00211 0.00087 0.00093
Cs6 -0.00046 0.00047 0.00009
Au1 -0.00088 0.00033 -0.00006
Au2 -0.00056 0.00038 0.00035
Au3 -0.00013 0.00082 -0.00025
Au4 0.00055 0.00051 0.00099
Tl1 0.00083 0.00086 0.00056

Cl21 moved by 0.00012 0.01500 0.00003
Cl1 0.00016 -0.00087 0.00171
Cl2 0.00453 0.00243 0.00547
Cl3 0.00426 -0.00013 -0.00420
Cl4 0.00130 -0.00060 -0.00104
Cl5 -0.00152 0.00028 -0.00273
Cl6 0.00088 0.00004 0.00022
Cl7 0.00086 -0.00124 0.00104
Cl8 -0.00137 0.00040 -0.00048
Cl9 0.00007 0.00076 -0.00006
Cl10 -0.00165 -0.00101 0.00061
Cl11 0.00035 0.00115 -0.00192
Cl12 0.00047 0.00169 -0.00282
Cl13 -0.00182 -0.00091 -0.00131
Cl14 0.00201 -0.00125 -0.00138
Cl15 0.00247 -0.00012 0.00253
Cl16 -0.00304 -0.00010 -0.00038
Cl17 -0.00153 -0.00051 -0.00501
Cl18 -0.00018 -0.00193 -0.00003
Cl19 0.00299 0.00178 -0.00209
Cl20 -0.00229 0.00532 0.00501
Cl21 -0.00906 -0.02296 0.00427
Cl22 -0.00115 0.00323 0.00380
Cl23 -0.00333 0.00305 0.00178
Cl24 -0.00041 -0.00035 0.00025
K1 0.00057 0.00220 -0.00106
Zn1 0.00023 -0.00036 0.00056
Zn2 -0.00187 -0.00053 0.00139
Zn3 -0.00012 -0.00145 -0.00237
Zn4 0.00049 0.00385 -0.00555
Zn5 0.00176 -0.00176 0.00071
Zn6 0.00164 0.00210 -0.00111
Cs1 0.00413 0.00365 0.00124
Cs2 -0.00026 0.00160 -0.00055
Cs3 0.00017 0.00050 0.00032
Cs4 0.00067 0.00091 0.00082
Cs5 0.00002 -0.00030 0.00091
Cs6 0.00066 -0.00095 -0.00077
Au1 -0.00111 -0.00004 -0.00058
Au2 -0.00048 0.00077 0.00077
Au3 -0.00010 0.00052 -0.00004
Au4 0.00011 0.00040 0.00098
Tl1 0.00047 0.00072 0.00109

Cl21 moved by -0.00012 -0.01500 -0.00003
Cl1 0.00229 -0.00129 0.00439
Cl2 -0.00438 0.00026 -0.00161
Cl3 -0.00171 0.00062 0.00059
Cl4 0.00076 -0.00138 -0.00152
Cl5 -0.00140 0.00027 -0.00222
Cl6 0.00089 0.00040 0.00019
Cl7 0.00105 -0.00111 0.00132
Cl8 -0.00133 0.00067 -0.00082
Cl9 0.00007 -0.00015 0.00012
Cl10 -0.00155 -0.00177 0.00067
Cl11 0.00041 0.00066 -0.00160
Cl12 0.00034 0.00187 -0.00317
Cl13 -0.00218 -0.00178 -0.00089
Cl14 0.00187 -0.00240 -0.00146
Cl15 0.00233 -0.00087 0.00302
Cl16 -0.00246 0.00002 -0.00104
Cl17 0.00246 -0.00383 0.00762
Cl18 -0.00014 -0.00156 0.00013
Cl19 -0.00283 -0.00009 0.00146
Cl20 0.00647 -0.00082 -0.00759
Cl21 0.00728 0.02418 -0.00555
Cl22 -0.00004 -0.00166 -0.00197
Cl23 0.00519 -0.00269 0.00212
Cl24 -0.00095 -0.00227 0.00046
K1 -0.00062 -0.00304 0.00306
Zn1 0.00005 -0.00100 0.00055
Zn2 -0.00161 0.00182 0.00056
Zn3 -0.00029 0.00177 -0.00134
Zn4 -0.00384 -0.00288 0.00209
Zn5 0.00234 -0.00011 0.00153
Zn6 -0.00319 -0.00374 0.00031
Cs1 -0.00368 -0.00244 -0.00169
Cs2 -0.00021 0.00184 -0.00070
Cs3 0.00011 -0.00018 0.00015
Cs4 0.00023 -0.00026 0.00055
Cs5 0.00038 0.00092 0.00081
Cs6 0.00052 0.00098 -0.00026
Au1 -0.00092 -0.00014 -0.00147
Au2 -0.00033 0.00008 0.00050
Au3 -0.00011 0.00091 -0.00029
Au4 -0.00180 -0.00105 0.00219
Tl1 0.00054 0.00123 0.00077

Cl21 moved by 0.00335 0.00217 0.01446
Cl1 0.00415 -0.00238 0.00618
Cl2 0.00669 0.00499 0.00465
Cl3 -0.00319 -0.00141 0.00018
Cl4 0.00130 -0.00070 -0.00134
Cl5 -0.00112 0.00034 -0.00137
Cl6 0.00127 0.00028 0.00111
Cl7 0.00118 -0.00118 0.00174
Cl8 -0.00136 0.00059 0.00023
Cl9 -0.00026 0.00062 0.00098
Cl10 -0.00135 -0.00137 0.00111
Cl11 0.00040 0.00040 -0.00108
Cl12 0.00056 0.00145 -0.00196
Cl13 -0.00203 -0.00146 -0.00116
Cl14 0.00199 -0.00176 -0.00251
Cl15 0.00198 -0.00054 0.00312
Cl16 -0.00327 -0.00007 0.00019
Cl17 0.00312 -0.00859 0.01216
Cl18 -0.00037 -0.00198 0.00064
Cl19 -0.00192 -0.00032 0.00043
Cl20 -0.00507 0.01023 0.00812
Cl21 -0.01483 -0.00001 -0.08160
Cl22 -0.00161 0.00478 0.00422
Cl23 0.00222 -0.00132 0.00032
Cl24 -0.00088 -0.00133 -0.00040
K1 -0.00015 -0.00069 0.00180
Zn1 -0.00017 -0.00067 -0.00110
Zn2 -0.00170 0.00148 0.00169
Zn3 0.00095 -0.00030 -0.00029
Zn4 -0.01180 -0.00632 0.03986
Zn5 0.00151 -0.00169 -0.00077
Zn6 0.02067 0.00024 0.00626
Cs1 0.00330 0.00290 0.00195
Cs2 -0.00026 0.00194 -0.00156
Cs3 0.00034 -0.00001 -0.00098
Cs4 -0.00016 0.00053 0.00017
Cs5 0.00008 0.00043 0.00219
Cs6 0.00036 0.00004 -0.00023
Au1 -0.00107 -0.00046 -0.00260
Au2 -0.00028 0.00019 -0.00002
Au3 -0.00021 0.00125 -0.00065
Au4 0.00024 0.00122 0.00047
Tl1 0.00073 0.00069 -0.00016

Cl21 moved by -0.00335 -0.00217 -0.01446
Cl1 -0.00163 0.00019 -0.00003
Cl2 -0.00662 -0.00238 -0.00082
Cl3 0.00576 0.00190 -0.00387
Cl4 0.00076 -0.00127 -0.00123
Cl5 -0.00180 0.00021 -0.00357
Cl6 0.00049 0.00016 -0.00070
Cl7 0.00073 -0.00116 0.00063
Cl8 -0.00134 0.00048 -0.00152
Cl9 0.00039 0.00000 -0.00091
Cl10 -0.00184 -0.00140 0.00017
Cl11 0.00035 0.00141 -0.00244
Cl12 0.00026 0.00211 -0.00402
Cl13 -0.00196 -0.00123 -0.00104
Cl14 0.00190 -0.00189 -0.00033
Cl15 0.00281 -0.00045 0.00244
Cl16 -0.00223 0.00000 -0.00161
Cl17 -0.00224 0.00444 -0.00974
Cl18 0.00005 -0.00151 -0.00054
Cl19 0.00203 0.00199 -0.00107
Cl20 0.00937 -0.00591 -0.01078
Cl21 0.01205 0.00045 0.08360
Cl22 0.00040 -0.00313 -0.00238
Cl23 -0.00030 0.00166 0.00359
Cl24 -0.00048 -0.00128 0.00109
K1 0.00012 -0.00008 0.00008
Zn1 0.00044 -0.00069 0.00221
Zn2 -0.00177 -0.00018 0.00026
Zn3 -0.00136 0.00062 -0.00339
Zn4 0.00988 0.00804 -0.04637
Zn5 0.00258 -0.00019 0.00300
Zn6 -0.02276 -0.00186 -0.00684
Cs1 -0.00286 -0.00165 -0.00244
Cs2 -0.00020 0.00150 0.00030
Cs3 -0.00006 0.00033 0.00146
Cs4 0.00106 0.00011 0.00119
Cs5 0.00032 0.00019 -0.00046
Cs6 0.00082 -0.00002 -0.00081
Au1 -0.00095 0.00028 0.00054
Au2 -0.00054 0.00065 0.00129
Au3 0.00000 0.00019 0.00032
Au4 -0.00193 -0.00190 0.00272
Tl1 0.00028 0.00126 0.00202

Cl22 moved by 0.01500 0.00001 0.00002
Cl1 0.00147 -0.00097 0.00280
Cl2 0.00002 0.00145 0.00235
Cl3 0.00145 0.00113 -0.00202
Cl4 0.01494 -0.00613 -0.00219
Cl5 -0.00108 0.00060 -0.00247
Cl6 0.00118 0.00011 0.00058
Cl7 0.00130 -0.00210 0.00171
Cl8 -0.00030 0.00046 -0.00056
Cl9 -0.00039 -0.00114 -0.00078
Cl10 0.00675 0.00766 0.00201
Cl11 0.00046 0.00089 -0.00141
Cl12 0.00042 0.00129 0.00284
Cl13 -0.00169 -0.00138 -0.00075
Cl14 0.00204 -0.00170 -0.00165
Cl15 0.00236 -0.00051 0.00292
Cl16 -0.00293 -0.00004 -0.00060
Cl17 0.00032 -0.00206 0.00149
Cl18 -0.00017 -0.00188 -0.00001
Cl19 0.00019 0.00086 -0.00046
Cl20 0.00204 0.00224 -0.00116
Cl21 -0.00134 0.00001 -0.00117
Cl22 -0.06958 0.01371 -0.03121
Cl23 0.00407 0.00240 0.00740
Cl24 -0.00047 -0.00520 0.00308
K1 0.00109 -0.00045 0.00168
Zn1 -0.00134 0.00053 -0.00048
Zn2 -0.00217 0.00068 0.00102
Zn3 0.02932 -0.01786 0.01953
Zn4 -0.00160 0.00048 -0.00179
Zn5 0.00682 0.00237 0.00529
Zn6 0.00043 -0.00263 -0.00036
Cs1 0.00420 -0.00019 -0.00191
Cs2 -0.00114 0.00198 -0.00036
Cs3 0.00490 0.00240 -0.00366
Cs4 0.00042 0.00025 -0.00024
Cs5 -0.00080 0.00087 0.00068
Cs6 0.00085 -0.00002 -0.00122
Au1 -0.00119 -0.00008 -0.00119
Au2 -0.00053 0.00039 0.00058
Au3 -0.00036 0.00098 -0.00046
Au4 -0.00076 -0.00034 0.00150
Tl1 0.00076 0.00093 0.00066

Cl22 moved by -0.01500 -0.00001 -0.00002
Cl1 0.00097 -0.00119 0.00329
Cl2 0.00013 0.00121 0.00152
Cl3 0.00108 -0.00068 -0.00158
Cl4 -0.01317 0.00429 -0.00034
Cl5 -0.00185 -0.00005 -0.00248
Cl6 0.00058 0.00034 -0.00018
Cl7 0.00061 -0.00025 0.00065
Cl8 -0.00240 0.00061 -0.00073
Cl9 0.00055 0.00169 0.00080
Cl10 -0.00988 -0.01030 -0.00071
Cl11 0.00029 0.00092 -0.00211
Cl12 0.00035 0.00228 -0.00887
Cl13 -0.00231 -0.00131 -0.00146
Cl14 0.00184 -0.00194 -0.00119
Cl15 0.00244 -0.00047 0.00263
Cl16 -0.00258 -0.00004 -0.00081
Cl17 0.00061 -0.00226 0.00113
Cl18 -0.00014 -0.00161 0.00011
Cl19 -0.00005 0.00084 -0.00018
Cl20 0.00210 0.00224 -0.00135
Cl21 -0.00002 0.00110 0.00043
Cl22 0.07007 -0.01361 0.03472
Cl23 -0.00222 -0.00203 -0.00357
Cl24 -0.00088 0.00253 -0.00234
K1 -0.00110 -0.00025 0.00015
Zn1 0.00163 -0.00190 0.00157
Zn2 -0.00131 0.00060 0.00094
Zn3 -0.03128 0.01958 -0.02506
Zn4 -0.00172 0.00064 -0.00190
Zn5 -0.00279 -0.00421 -0.00297
Zn6 -0.00232 0.00095 -0.00050
Cs1 -0.00356 0.00131 0.00126
Cs2 0.00067 0.00145 -0.00090
Cs3 -0.00474 -0.00220 0.00432
Cs4 0.00048 0.00040 0.00162
Cs5 0.00120 -0.00025 0.00105
Cs6 0.00034 0.00005 0.00018
Au1 -0.00083 -0.00010 -0.00085
Au2 -0.00029 0.00046 0.00069
Au3 0.00015 0.00045 0.00013
Au4 -0.00092 -0.00031 0.00167
Tl1 0.00024 0.00102 0.00122

Cl22 moved by 0.00012 0.01500 0.00003
Cl1 0.00127 -0.00059 0.00285
Cl2 0.00021 0.00199 0.00220
Cl3 0.00241 0.00236 -0.00120
Cl4 -0.00314 -0.00124 -0.00165
Cl5 -0.00136 0.00080 -0.00256
Cl6 0.00098 0.00017 0.00024
Cl7 0.00038 0.00020 0.00011
Cl8 -0.00138 0.00034 -0.00086
Cl9 -0.00259 0.00787 0.00538
Cl10 0.00716 0.00515 0.00289
Cl11 0.00033 0.00110 -0.00172
Cl12 0.00124 0.00013 -0.00117
Cl13 -0.00203 -0.00154 -0.00079
Cl14 0.00201 -0.00215 -0.00149
Cl15 0.00228 -0.00057 0.00293
Cl16 -0.00279 0.00027 -0.00073
Cl17 0.00058 -0.00238 0.00166
Cl18 -0.00021 -0.00204 0.00000
Cl19 -0.00005 0.00058 -0.00010
Cl20 0.00181 0.00259 -0.00090
Cl21 -0.00170 0.00297 0.00354
Cl22 0.01255 -0.07569 -0.01107
Cl23 0.00217 0.00037 0.00401
Cl24 -0.00280 0.00557 -0.00572
K1 -0.00006 -0.00241 0.00121
Zn1 0.00021 -0.00014 0.00152
Zn2 -0.00174 0.00113 0.00088
Zn3 -0.02365 0.01929 -0.01865
Zn4 -0.00111 0.00074 -0.00324
Zn5 0.00850 0.03230 0.02464
Zn6 -0.00197 -0.00208 -0.00198
Cs1 0.00098 0.00133 -0.00005
Cs2 -0.00026 0.00191 -0.00131
Cs3 0.00180 0.00124 -0.00127
Cs4 0.00042 0.00037 0.00038
Cs5 0.00049 -0.00022 0.00109
Cs6 0.00047 0.00007 -0.00012
Au1 -0.00102 -0.00015 -0.00089
Au2 -0.00038 0.00042 0.00062
Au3 0.00003 -0.00020 -0.00009
Au4 -0.00075 -0.00028 0.00151
Tl1 0.00066 0.00043 -0.00011

Cl22 moved by -0.00012 -0.01500 -0.00003
Cl1 0.00116 -0.00157 0.00323
Cl2 -0.00007 0.00068 0.00166
Cl3 0.00009 -0.00194 -0.00242
Cl4 0.00522 -0.00076 -0.00091
Cl5 -0.00156 -0.00025 -0.00239
Cl6 0.00078 0.00027 0.00016
Cl7 0.00155 -0.00258 0.00230
Cl8 -0.00132 0.00073 -0.00044
Cl9 0.00266 -0.00712 -0.00523
Cl10 -0.01021 -0.00785 -0.00157
Cl11 0.00043 0.00070 -0.00179
Cl12 -0.00044 0.00347 -0.00489
Cl13 -0.00197 -0.00115 -0.00141
Cl14 0.00186 -0.00150 -0.00135
Cl15 0.00252 -0.00042 0.00263
Cl16 -0.00272 -0.00034 -0.00068
Cl17 0.00035 -0.00193 0.00095
Cl18 -0.00010 -0.00144 0.00010
Cl19 0.00020 0.00113 -0.00054
Cl20 0.00234 0.00189 -0.00162
Cl21 0.00038 -0.00192 -0.00441
Cl22 -0.01361 0.07558 0.01154
Cl23 -0.00026 0.00007 -0.00004
Cl24 0.00142 -0.00809 0.00632
K1 0.00003 0.00173 0.00062
Zn1 0.00008 -0.00124 -0.00042
Zn2 -0.00173 0.00015 0.00106
Zn3 0.02244 -0.01900 0.01437
Zn4 -0.00222 0.00036 -0.00043
Zn5 -0.00376 -0.03272 -0.02052
Zn6 0.00009 0.00037 0.00114
Cs1 -0.00070 -0.00019 -0.00046
Cs2 -0.00021 0.00153 0.00007
Cs3 -0.00155 -0.00092 0.00177
Cs4 0.00048 0.00027 0.00099
Cs5 -0.00008 0.00085 0.00063
Cs6 0.00072 -0.00004 -0.00092
Au1 -0.00100 -0.00002 -0.00116
Au2 -0.00044 0.00042 0.00066
Au3 -0.00025 0.00165 -0.00024
Au4 -0.00093 -0.00038 0.00166
Tl1 0.00035 0.00153 0.00197

Cl22 moved by 0.00335 0.00217 0.01446
Cl1 0.00133 -0.00075 0.00215
Cl2 0.00031 0.00166 0.00287
Cl3 0.00200 0.00175 -0.00285
Cl4 0.00651 -0.00351 -0.00338
Cl5 -0.00164 0.00009 -0.00241
Cl6 0.00156 -0.00014 0.00105
Cl7 0.00125 -0.00245 0.00159
Cl8 -0.00027 0.00035 -0.00109
Cl9 -0.00219 0.00712 0.00277
Cl10 0.00573 0.00596 0.00031
Cl11 0.00051 0.00109 -0.00116
Cl12 0.00445 -0.00022 0.01354
Cl13 -0.00175 -0.00151 0.00009
Cl14 0.00171 -0.00177 -0.00103
Cl15 0.00216 -0.00059 0.00372
Cl16 -0.00303 0.00004 -0.00015
Cl17 0.00043 -0.00209 0.00222
Cl18 -0.00042 -0.00197 0.00046
Cl19 0.00015 0.00083 0.00006
Cl20 0.00162 0.00259 -0.00050
Cl21 -0.00244 0.00351 0.00321
Cl22 -0.04544 -0.01931 -0.07938
Cl23 0.00687 0.00387 0.01011
Cl24 0.00110 -0.00935 0.00412
K1 0.00096 -0.00088 0.00289
Zn1 -0.00281 0.00229 0.00008
Zn2 -0.00194 0.00081 -0.00023
Zn3 0.02013 -0.01173 0.01775
Zn4 -0.00116 0.00042 -0.00367
Zn5 0.00969 0.02448 0.02526
Zn6 -0.00056 -0.00431 -0.00062
Cs1 -0.00099 0.00076 0.00134
Cs2 -0.00068 0.00181 -0.00065
Cs3 -0.00227 -0.00130 0.00446
Cs4 0.00037 0.00018 -0.00145
Cs5 -0.00101 0.00074 0.00102
Cs6 0.00086 0.00003 -0.00211
Au1 -0.00093 -0.00004 -0.00052
Au2 -0.00044 0.00039 0.00041
Au3 -0.00041 0.00085 -0.00052
Au4 -0.00036 -0.00028 0.00106
Tl1 0.00103 0.00058 -0.00081

Cl22 moved by -0.00335 -0.00217 -0.01446
Cl1 0.00110 -0.00141 0.00394
Cl2 -0.00016 0.00100 0.00100
Cl3 0.00053 -0.00129 -0.00074
Cl4 -0.00438 0.00153 0.00083
Cl5 -0.00128 0.00046 -0.00254
Cl6 0.00021 0.00058 -0.00065
Cl7 0.00066 0.00009 0.00077
Cl8 -0.00242 0.00072 -0.00022
Cl9 0.00232 -0.00646 -0.00271
Cl10 -0.00889 -0.00868 0.00094
Cl11 0.00025 0.00073 -0.00236
Cl12 -0.00355 0.00376 -0.01905
Cl13 -0.00224 -0.00118 -0.00230
Cl14 0.00217 -0.00188 -0.00181
Cl15 0.00264 -0.00039 0.00183
Cl16 -0.00247 -0.00012 -0.00127
Cl17 0.00050 -0.00222 0.00040
Cl18 0.00010 -0.00152 -0.00036
Cl19 0.00000 0.00087 -0.00069
Cl20 0.00253 0.00189 -0.00202
Cl21 0.00114 -0.00252 -0.00404
Cl22 0.04517 0.01750 0.08012
Cl23 -0.00515 -0.00357 -0.00641
Cl24 -0.00247 0.00681 -0.00341
K1 -0.00098 0.00018 -0.00107
Zn1 0.00306 -0.00362 0.00105
Zn2 -0.00152 0.00047 0.00218
Zn3 -0.02211 0.01316 -0.02227
Zn4 -0.00217 0.00069 -0.00002
Zn5 -0.00488 -0.02405 -0.02143
Zn6 -0.00135 0.00264 -0.00026
Cs1 0.00129 0.00040 -0.00185
Cs2 0.00021 0.00162 -0.00058
Cs3 0.00248 0.00157 -0.00395
Cs4 0.00053 0.00046 0.00282
Cs5 0.00142 -0.00011 0.00069
Cs6 0.00033 0.00000 0.00107
Au1 -0.00109 -0.00013 -0.00151
Au2 -0.00038 0.00045 0.00087
Au3 0.00020 0.00058 0.00019
Au4 -0.00132 -0.00038 0.00212
Tl1 -0.00002 0.00138 0.00268

Cl23 moved by 0.01500 0.00001 0.00002
Cl1 0.00147 -0.00100 0.00321
Cl2 -0.00108 0.00121 0.00223
Cl3 -0.00023 -0.00029 -0.00198
Cl4 0.00188 -0.00290 -0.00532
Cl5 -0.00142 0.00022 -0.00237
Cl6 0.00087 0.00019 0.00020
Cl7 0.00103 -0.00121 0.00127
Cl8 -0.00118 0.00059 -0.00079
Cl9 -0.00020 0.00053 0.00030
Cl10 -0.00115 -0.00116 0.00065
Cl11 0.00038 0.00088 -0.00169
Cl12 0.00055 0.00165 -0.00230
Cl13 -0.00093 -0.00298 0.00096
Cl14 0.00231 -0.00202 -0.00155
Cl15 0.00259 -0.00055 0.00293
Cl16 -0.00271 -0.00003 -0.00067
Cl17 0.00200 -0.00250 -0.00084
Cl18 -0.00003 -0.00167 0.00009
Cl19 0.00240 0.00154 0.00022
Cl20 0.00240 0.00211 -0.00160
Cl21 0.00795 -0.00382 -0.00038
Cl22 0.00258 0.00195 0.00625
Cl23 -0.03061 0.01828 -0.02208
Cl24 -0.00075 0.00277 0.00099
K1 -0.00009 -0.00015 0.00046
Zn1 -0.00017 -0.00062 0.00049
Zn2 -0.00275 0.00105 0.00075
Zn3 0.00845 0.00966 0.01272
Zn4 -0.00371 0.00008 0.00024
Zn5 0.00174 -0.00233 0.00006
Zn6 0.01051 -0.02443 0.00526
Cs1 -0.00182 0.00038 0.00029
Cs2 -0.00034 0.00179 -0.00050
Cs3 0.00046 0.00014 0.00019
Cs4 0.00067 0.00011 0.00012
Cs5 0.00024 0.00082 0.00100
Cs6 0.00082 -0.00002 -0.00027
Au1 -0.00100 -0.00013 -0.00114
Au2 -0.00049 0.00046 0.00074
Au3 -0.00016 0.00079 -0.00022
Au4 -0.00099 -0.00038 0.00166
Tl1 0.00052 0.00101 0.00044

Cl23 moved by -0.01500 -0.00001 -0.00002
Cl1 0.00097 -0.00116 0.00288
Cl2 0.00123 0.00151 0.00167
Cl3 0.00278 0.00082 -0.00167
Cl4 0.00023 0.00092 0.00275
Cl5 -0.00150 0.00033 -0.00258
Cl6 0.00089 0.00025 0.00020
Cl7 0.00088 -0.00113 0.00109
Cl8 -0.00152 0.00048 -0.00052
Cl9 0.00034 0.00009 -0.00025
Cl10 -0.00205 -0.00161 0.00063
Cl11 0.00038 0.00093 -0.00183
Cl12 0.00027 0.00191 -0.00369
Cl13 -0.00307 0.00033 -0.00321
Cl14 0.00157 -0.00162 -0.00129
Cl15 0.00220 -0.00043 0.00262
Cl16 -0.00279 -0.00004 -0.00075
Cl17 -0.00106 -0.00182 0.00342
Cl18 -0.00029 -0.00181 0.00001
Cl19 -0.00232 0.00014 -0.00088
Cl20 0.00174 0.00237 -0.00091
Cl21 -0.00915 0.00482 -0.00034
Cl22 -0.00371 -0.00042 -0.00443
Cl23 0.03296 -0.01753 0.02584
Cl24 -0.00063 -0.00540 -0.00029
K1 0.00007 -0.00056 0.00137
Zn1 0.00045 -0.00074 0.00063
Zn2 -0.00070 0.00022 0.00120
Zn3 -0.00918 -0.00924 -0.01631
Zn4 0.00041 0.00104 -0.00393
Zn5 0.00236 0.00046 0.00219
Zn6 -0.01271 0.02228 -0.00606
Cs1 0.00213 0.00078 -0.00081
Cs2 -0.00013 0.00165 -0.00074
Cs3 -0.00018 0.00019 0.00029
Cs4 0.00022 0.00054 0.00126
Cs5 0.00016 -0.00021 0.00071
Cs6 0.00037 0.00005 -0.00078
Au1 -0.00102 -0.00004 -0.00090
Au2 -0.00033 0.00039 0.00053
Au3 -0.00005 0.00064 -0.00010
Au4 -0.00069 -0.00028 0.00152
Tl1 0.00049 0.00094 0.00144

Cl23 moved by 0.00012 0.01500 0.00003
Cl1 0.00129 -0.00094 0.00268
Cl2 -0.00054 0.01422 0.00771
Cl3 0.00048 0.01000 -0.01141
Cl4 -0.00353 0.00246 0.00828
Cl5 -0.00153 0.00038 -0.00261
Cl6 0.00093 0.00012 0.00059
Cl7 0.00094 -0.00133 0.00118
Cl8 -0.00157 0.00019 -0.00025
Cl9 0.00007 0.00090 0.00051
Cl10 -0.00152 -0.00109 0.00087
Cl11 0.00032 0.00088 -0.00164
Cl12 0.00049 0.00148 -0.00216
Cl13 -0.00402 0.00050 -0.00444
Cl14 0.00211 -0.00200 -0.00189
Cl15 0.00215 -0.00057 0.00267
Cl16 -0.00270 0.00023 -0.00040
Cl17 0.00027 -0.00302 0.00204
Cl18 -0.00012 -0.00192 0.00027
Cl19 0.00019 0.00002 0.00004
Cl20 0.00177 0.00258 -0.00077
Cl21 -0.00881 0.00344 -0.00044
Cl22 0.00165 0.00090 0.00424
Cl23 0.01724 -0.11528 -0.01831
Cl24 0.00506 0.01301 0.00259
K1 0.00030 -0.00223 0.00090
Zn1 0.00012 -0.00016 -0.00008
Zn2 -0.00104 0.00185 0.00146
Zn3 0.00762 0.01922 0.01860
Zn4 -0.00048 0.00094 -0.00412
Zn5 0.00172 -0.00161 -0.00036
Zn6 -0.01908 0.05275 -0.00903
Cs1 0.00088 0.00221 0.00030
Cs2 -0.00006 0.00138 -0.00145
Cs3 0.00014 0.00125 0.00027
Cs4 0.00016 0.00145 0.00011
Cs5 0.00039 -0.00244 0.00134
Cs6 0.00042 -0.00126 0.00063
Au1 -0.00108 0.00003 -0.00070
Au2 -0.00030 0.00047 0.00053
Au3 -0.00019 0.00064 -0.00022
Au4 -0.00074 -0.00031 0.00139
Tl1 0.00057 0.00066 0.00106

Cl23 moved by -0.00012 -0.01500 -0.00003
Cl1 0.00114 -0.00121 0.00341
Cl2 0.00071 -0.01185 -0.00399
Cl3 0.00208 -0.00966 0.00798
Cl4 0.00556 -0.00446 -0.01076
Cl5 -0.00140 0.00017 -0.00234
Cl6 0.00083 0.00033 -0.00019
Cl7 0.00097 -0.00101 0.00118
Cl8 -0.00113 0.00088 -0.00106
Cl9 0.00007 -0.00029 -0.00046
Cl10 -0.00169 -0.00169 0.00041
Cl11 0.00043 0.00093 -0.00189
Cl12 0.00032 0.00209 -0.00384
Cl13 -0.00002 -0.00316 0.00216
Cl14 0.00178 -0.00165 -0.00095
Cl15 0.00265 -0.00042 0.00288
Cl16 -0.00281 -0.00031 -0.00101
Cl17 0.00065 -0.00129 0.00060
Cl18 -0.00020 -0.00157 -0.00017
Cl19 -0.00004 0.00168 -0.00067
Cl20 0.00237 0.00190 -0.00174
Cl21 0.00752 -0.00236 -0.00028
Cl22 -0.00285 0.00061 -0.00253
Cl23 -0.01819 0.11977 0.01961
Cl24 -0.00627 -0.01534 -0.00183
K1 -0.00033 0.00151 0.00092
Zn1 0.00016 -0.00120 0.00120
Zn2 -0.00243 -0.00056 0.00049
Zn3 -0.00745 -0.01802 -0.02070
Zn4 -0.00284 0.00017 0.00042
Zn5 0.00239 -0.00024 0.00262
Zn6 0.01929 -0.05928 0.00907
Cs1 -0.00057 -0.00105 -0.00083
Cs2 -0.00041 0.00205 0.00020
Cs3 0.00013 -0.00093 0.00021
Cs4 0.00074 -0.00081 0.00125
Cs5 0.00004 0.00305 0.00038
Cs6 0.00076 0.00130 -0.00166
Au1 -0.00094 -0.00021 -0.00134
Au2 -0.00051 0.00038 0.00075
Au3 -0.00002 0.00079 -0.00011
Au4 -0.00094 -0.00035 0.00179
Tl1 0.00044 0.00129 0.00081

Cl23 moved by 0.00335 0.00217 0.01446
Cl1 0.00126 -0.00101 0.00285
Cl2 -0.00022 0.00948 0.00488
Cl3 0.00072 -0.00414 -0.00009
Cl4 -0.00509 0.00573 0.00824
Cl5 -0.00139 0.00027 -0.00209
Cl6 0.00107 0.00020 0.00090
Cl7 0.00107 -0.00136 0.00151
Cl8 -0.00153 0.00030 -0.00007
Cl9 0.00004 0.00089 0.00094
Cl10 -0.00118 -0.00083 0.00087
Cl11 0.00028 0.00072 -0.00122
Cl12 0.00062 0.00133 -0.00127
Cl13 -0.00011 -0.00378 0.00115
Cl14 0.00224 -0.00215 -0.00221
Cl15 0.00240 -0.00069 0.00330
Cl16 -0.00270 0.00020 -0.00022
Cl17 -0.00176 -0.00144 0.00303
Cl18 -0.00006 -0.00182 0.00064
Cl19 0.00173 0.00101 -0.00007
Cl20 0.00204 0.00248 -0.00122
Cl21 0.00028 -0.00014 -0.00205
Cl22 0.00580 0.00296 0.00939
Cl23 -0.02711 -0.03242 -0.07434
Cl24 0.00120 0.00503 0.00047
K1 -0.00043 -0.00088 0.00100
Zn1 -0.00009 -0.00022 -0.00072
Zn2 -0.00285 0.00169 0.00113
Zn3 0.01774 0.03006 0.04073
Zn4 -0.00158 -0.00078 -0.00074
Zn5 0.00147 -0.00289 -0.00137
Zn6 0.00620 -0.01361 0.00637
Cs1 -0.00018 0.00125 0.00139
Cs2 -0.00009 0.00150 -0.00187
Cs3 0.00037 0.00070 -0.00102
Cs4 0.00019 0.00072 0.00017
Cs5 0.00033 -0.00029 0.00234
Cs6 0.00112 0.00030 -0.00045
Au1 -0.00103 -0.00005 -0.00112
Au2 -0.00031 0.00027 0.00036
Au3 -0.00026 0.00096 -0.00050
Au4 -0.00079 -0.00035 0.00139
Tl1 0.00060 0.00082 -0.00044

Cl23 moved by -0.00335 -0.00217 -0.01446
Cl1 0.00117 -0.00114 0.00323
Cl2 0.00038 -0.00685 -0.00098
Cl3 0.00181 0.00462 -0.00354
Cl4 0.00705 -0.00757 -0.01065
Cl5 -0.00154 0.00028 -0.00287
Cl6 0.00069 0.00024 -0.00050
Cl7 0.00084 -0.00098 0.00084
Cl8 -0.00117 0.00077 -0.00124
Cl9 0.00009 -0.00027 -0.00090
Cl10 -0.00202 -0.00194 0.00041
Cl11 0.00048 0.00110 -0.00230
Cl12 0.00020 0.00223 -0.00473
Cl13 -0.00392 0.00116 -0.00340
Cl14 0.00164 -0.00150 -0.00062
Cl15 0.00239 -0.00029 0.00225
Cl16 -0.00280 -0.00028 -0.00120
Cl17 0.00274 -0.00289 -0.00043
Cl18 -0.00025 -0.00167 -0.00054
Cl19 -0.00163 0.00068 -0.00056
Cl20 0.00210 0.00200 -0.00129
Cl21 -0.00169 0.00127 0.00132
Cl22 -0.00680 -0.00140 -0.00746
Cl23 0.02794 0.02957 0.07568
Cl24 -0.00255 -0.00764 0.00026
K1 0.00042 0.00017 0.00084
Zn1 0.00037 -0.00113 0.00185
Zn2 -0.00061 -0.00042 0.00081
Zn3 -0.01695 -0.02692 -0.04173
Zn4 -0.00173 0.00192 -0.00300
Zn5 0.00264 0.00100 0.00363
Zn6 -0.00821 0.01217 -0.00750
Cs1 0.00049 -0.00008 -0.00192
Cs2 -0.00038 0.00193 0.00062
Cs3 -0.00009 -0.00038 0.00150
Cs4 0.00069 -0.00012 0.00106
Cs5 0.00008 0.00091 -0.00063
Cs6 0.00006 -0.00028 -0.00060
Au1 -0.00099 -0.00012 -0.00091
Au2 -0.00051 0.00058 0.00091
Au3 0.00005 0.00047 0.00017
Au4 -0.00089 -0.00031 0.00179
Tl1 0.00041 0.00113 0.00232

Cl24 moved by 0.01500 0.00001 0.00002
Cl1 0.00177 -0.00122 0.00265
Cl2 -0.00049 0.00173 0.00228
Cl3 0.00069 0.00026 -0.00216
Cl4 0.00781 0.00334 -0.00835
Cl5 -0.00148 0.00028 -0.00254
Cl6 0.00094 0.00028 0.00010
Cl7 0.00117 -0.00099 0.00138
Cl8 -0.00085 0.00070 -0.00098
Cl9 -0.00060 0.00027 0.00043
Cl10 -0.00074 -0.00163 0.00142
Cl11 0.00038 0.00080 -0.00190
Cl12 0.00047 0.00166 -0.00282
Cl13 -0.00111 -0.00113 -0.00084
Cl14 0.00679 -0.00309 -0.00393
Cl15 0.00256 -0.00055 0.00247
Cl16 -0.00277 -0.00001 -0.00071
Cl17 0.00036 -0.00223 0.00129
Cl18 -0.00015 -0.00175 -0.00003
Cl19 0.00030 0.00050 -0.00034
Cl20 0.00219 0.00220 -0.00121
Cl21 -0.00099 0.00083 -0.00055
Cl22 -0.00040 -0.00133 0.00297
Cl23 0.00089 0.00587 0.00307
Cl24 -0.04043 -0.03986 0.01620
K1 0.00297 0.00372 0.00500
Zn1 -0.00037 -0.00082 0.00071
Zn2 -0.00277 0.00131 0.00232
Zn3 0.01533 0.03122 -0.01594
Zn4 -0.00174 0.00052 -0.00170
Zn5 0.00233 -0.00057 -0.00027
Zn6 0.00065 -0.00271 -0.00001
Cs1 -0.00107 0.00065 -0.00068
Cs2 -0.00050 0.00199 -0.00007
Cs3 0.00049 -0.00012 0.00056
Cs4 0.00044 0.00030 0.00039
Cs5 0.00893 -0.00216 0.00147
Cs6 0.00094 0.00013 -0.00161
Au1 -0.00094 -0.00011 -0.00102
Au2 -0.00045 0.00042 0.00069
Au3 -0.00015 0.00071 -0.00020
Au4 -0.00093 -0.00030 0.00167
Tl1 0.00052 0.00095 0.00079

Cl24 moved by -0.01500 -0.00001 -0.00002
Cl1 0.00067 -0.00093 0.00345
Cl2 0.00063 0.00093 0.00160
Cl3 0.00185 0.00022 -0.00144
Cl4 -0.00581 -0.00536 0.00588
Cl5 -0.00144 0.00027 -0.00241
Cl6 0.00082 0.00016 0.00030
Cl7 0.00074 -0.00135 0.00099
Cl8 -0.00185 0.00037 -0.00033
Cl9 0.00073 0.00034 -0.00039
Cl10 -0.00245 -0.00115 -0.00013
Cl11 0.00037 0.00101 -0.00162
Cl12 0.00034 0.00191 -0.00318
Cl13 -0.00288 -0.00156 -0.00137
Cl14 -0.00277 -0.00061 0.00101
Cl15 0.00224 -0.00044 0.00308
Cl16 -0.00274 -0.00006 -0.00070
Cl17 0.00057 -0.00208 0.00133
Cl18 -0.00016 -0.00174 0.00013
Cl19 -0.00015 0.00119 -0.00029
Cl20 0.00195 0.00228 -0.00130
Cl21 -0.00037 0.00028 -0.00019
Cl22 -0.00082 0.00290 -0.00128
Cl23 0.00102 -0.00547 0.00084
Cl24 0.03920 0.03748 -0.01581
K1 -0.00295 -0.00429 -0.00306
Zn1 0.00065 -0.00054 0.00041
Zn2 -0.00070 -0.00001 -0.00035
Zn3 -0.01539 -0.03145 0.01246
Zn4 -0.00158 0.00059 -0.00200
Zn5 0.00179 -0.00128 0.00253
Zn6 -0.00253 0.00100 -0.00087
Cs1 0.00139 0.00052 0.00015
Cs2 0.00004 0.00144 -0.00118
Cs3 -0.00022 0.00044 -0.00008
Cs4 0.00046 0.00035 0.00098
Cs5 -0.00910 0.00298 0.00019
Cs6 0.00023 -0.00010 0.00062
Au1 -0.00108 -0.00006 -0.00103
Au2 -0.00036 0.00042 0.00059
Au3 -0.00006 0.00072 -0.00013
Au4 -0.00075 -0.00036 0.00151
Tl1 0.00049 0.00101 0.00109

Cl24 moved by 0.00012 0.01500 0.00003
Cl1 0.00160 -0.00068 0.00343
Cl2 -0.00102 0.00559 0.00074
Cl3 0.00046 0.00384 -0.00151
Cl4 0.00684 0.00164 -0.00619
Cl5 -0.00138 0.00032 -0.00242
Cl6 0.00084 0.00037 -0.00006
Cl7 0.00105 -0.00063 0.00132
Cl8 -0.00109 0.00085 -0.00106
Cl9 0.00011 -0.00083 0.00042
Cl10 -0.00168 -0.00239 0.00089
Cl11 0.00036 0.00076 -0.00205
Cl12 0.00025 0.00182 -0.00371
Cl13 -0.00189 -0.00166 -0.00103
Cl14 0.00129 -0.00274 -0.00137
Cl15 0.00259 -0.00061 0.00261
Cl16 -0.00272 -0.00002 -0.00089
Cl17 0.00031 -0.00197 0.00138
Cl18 -0.00012 -0.00167 -0.00009
Cl19 0.00039 0.00081 -0.00022
Cl20 0.00214 0.00243 -0.00140
Cl21 -0.00079 0.00152 -0.00052
Cl22 -0.00440 0.00755 -0.00754
Cl23 0.00496 0.01425 0.00542
Cl24 -0.03838 -0.10825 0.03629
K1 0.00368 0.00494 0.00561
Zn1 0.00010 -0.00133 0.00108
Zn2 -0.00209 0.00100 0.00124
Zn3 0.02993 0.07500 -0.03628
Zn4 -0.00173 -0.00024 -0.00168
Zn5 0.00287 0.00204 0.00303
Zn6 0.00078 -0.00754 0.00050
Cs1 -0.00004 0.00014 -0.00066
Cs2 -0.00034 0.00211 -0.00009
Cs3 -0.00014 -0.00064 0.00082
Cs4 0.00041 -0.00001 0.00038
Cs5 -0.00149 0.00200 0.00036
Cs6 0.00045 0.00062 0.00117
Au1 -0.00108 -0.00009 -0.00136
Au2 -0.00044 0.00032 0.00070
Au3 -0.00005 0.00062 -0.00012
Au4 -0.00101 -0.00027 0.00184
Tl1 0.00048 0.00104 0.00100

Cl24 moved by -0.00012 -0.01500 -0.00003
Cl1 0.00085 -0.00147 0.00266
Cl2 0.00113 -0.00286 0.00306
Cl3 0.00206 -0.00330 -0.00205
Cl4 -0.00477 -0.00362 0.00364
Cl5 -0.00154 0.00023 -0.00253
Cl6 0.00092 0.00007 0.00046
Cl7 0.00086 -0.00171 0.00104
Cl8 -0.00160 0.00022 -0.00025
Cl9 0.00003 0.00143 -0.00038
Cl10 -0.00151 -0.00038 0.00039
Cl11 0.00040 0.00105 -0.00147
Cl12 0.00057 0.00175 -0.00228
Cl13 -0.00211 -0.00102 -0.00117
Cl14 0.00258 -0.00090 -0.00146
Cl15 0.00220 -0.00037 0.00295
Cl16 -0.00278 -0.00005 -0.00053
Cl17 0.00063 -0.00233 0.00123
Cl18 -0.00019 -0.00182 0.00019
Cl19 -0.00024 0.00090 -0.00041
Cl20 0.00201 0.00205 -0.00112
Cl21 -0.00055 -0.00041 -0.00023
Cl22 0.00331 -0.00615 0.00945
Cl23 -0.00320 -0.01412 -0.00160
Cl24 0.03955 0.11074 -0.03897
K1 -0.00351 -0.00545 -0.00354
Zn1 0.00017 -0.00003 0.00004
Zn2 -0.00138 0.00027 0.00070
Zn3 -0.03294 -0.07972 0.03559
Zn4 -0.00160 0.00136 -0.00201
Zn5 0.00123 -0.00392 -0.00077
Zn6 -0.00270 0.00582 -0.00138
Cs1 0.00035 0.00101 0.00013
Cs2 -0.00013 0.00133 -0.00115
Cs3 0.00041 0.00095 -0.00035
Cs4 0.00050 0.00064 0.00100
Cs5 0.00190 -0.00137 0.00136
Cs6 0.00072 -0.00057 -0.00214
Au1 -0.00095 -0.00008 -0.00069
Au2 -0.00038 0.00052 0.00058
Au3 -0.00016 0.00081 -0.00021
Au4 -0.00067 -0.00038 0.00134
Tl1 0.00053 0.00091 0.00087

Cl24 moved by 0.00335 0.00217 0.01446
Cl1 0.00170 -0.00112 0.00267
Cl2 0.00024 0.00007 0.00218
Cl3 0.00086 0.00136 -0.00292
Cl4 -0.00352 -0.00328 -0.00017
Cl5 -0.00143 0.00027 -0.00216
Cl6 0.00104 0.00006 0.00083
Cl7 0.00119 -0.00124 0.00162
Cl8 -0.00140 0.00035 -0.00025
Cl9 -0.00005 0.00061 0.00357
Cl10 -0.00068 -0.00140 0.00122
Cl11 0.00050 0.00102 -0.00086
Cl12 0.00064 0.00135 -0.00220
Cl13 -0.00115 -0.00107 -0.00028
Cl14 0.00115 -0.00160 -0.00176
Cl15 0.00190 -0.00039 0.00341
Cl16 -0.00277 0.00011 -0.00036
Cl17 0.00020 -0.00178 0.00135
Cl18 -0.00023 -0.00184 0.00039
Cl19 0.00020 0.00104 -0.00046
Cl20 0.00197 0.00210 -0.00117
Cl21 -0.00090 0.00065 -0.00112
Cl22 0.00151 -0.00456 0.00415
Cl23 0.00214 0.00564 0.00237
Cl24 0.00006 0.01014 -0.03877
K1 0.00552 0.00698 0.00908
Zn1 -0.00028 -0.00040 -0.00042
Zn2 -0.00235 0.00035 0.00092
Zn3 -0.00588 -0.01621 0.00968
Zn4 -0.00165 0.00044 -0.00135
Zn5 0.00079 -0.00015 -0.00135
Zn6 0.00013 -0.00183 0.00180
Cs1 -0.00007 0.00081 0.00068
Cs2 -0.00008 0.00160 -0.00146
Cs3 0.00041 0.00046 -0.00036
Cs4 0.00031 0.00020 -0.00001
Cs5 0.00217 -0.00023 0.00231
Cs6 -0.00063 -0.00021 0.00977
Au1 -0.00103 -0.00010 -0.00114
Au2 -0.00029 0.00044 0.00050
Au3 -0.00034 0.00100 -0.00059
Au4 -0.00067 -0.00031 0.00133
Tl1 0.00073 0.00072 -0.00068

Cl24 moved by -0.00335 -0.00217 -0.01446
Cl1 0.00074 -0.00103 0.00341
Cl2 -0.00010 0.00263 0.00168
Cl3 0.00168 -0.00088 -0.00068
Cl4 0.00560 0.00133 -0.00244
Cl5 -0.00149 0.00028 -0.00279
Cl6 0.00072 0.00039 -0.00044
Cl7 0.00072 -0.00110 0.00074
Cl8 -0.00129 0.00073 -0.00106
Cl9 0.00018 0.00000 -0.00344
Cl10 -0.00251 -0.00138 0.00007
Cl11 0.00025 0.00079 -0.00267
Cl12 0.00017 0.00222 -0.00380
Cl13 -0.00286 -0.00162 -0.00193
Cl14 0.00272 -0.00204 -0.00106
Cl15 0.00290 -0.00060 0.00215
Cl16 -0.00274 -0.00018 -0.00106
Cl17 0.00073 -0.00254 0.00127
Cl18 -0.00008 -0.00165 -0.00029
Cl19 -0.00006 0.00066 -0.00017
Cl20 0.00218 0.00239 -0.00134
Cl21 -0.00045 0.00045 0.00039
Cl22 -0.00268 0.00606 -0.00241
Cl23 -0.00024 -0.00523 0.00158
Cl24 -0.00189 -0.01341 0.04017
K1 -0.00525 -0.00728 -0.00698
Zn1 0.00055 -0.00095 0.00154
Zn2 -0.00111 0.00094 0.00101
Zn3 0.00548 0.01668 -0.01383
Zn4 -0.00168 0.00067 -0.00235
Zn5 0.00331 -0.00169 0.00361
Zn6 -0.00202 0.00011 -0.00267
Cs1 0.00038 0.00035 -0.00120
Cs2 -0.00038 0.00184 0.00022
Cs3 -0.00013 -0.00014 0.00085
Cs4 0.00059 0.00044 0.00137
Cs5 -0.00176 0.00086 -0.00058
Cs6 0.00194 0.00027 -0.01141
Au1 -0.00099 -0.00008 -0.00090
Au2 -0.00053 0.00041 0.00078
Au3 0.00013 0.00043 0.00027
Au4 -0.00102 -0.00035 0.00185
Tl1 0.00028 0.00123 0.00255

K1 moved by 0.01500 0.00001 0.00002
Cl1 0.01409 0.00426 0.00132
Cl2 -0.00003 0.00129 0.00081
Cl3 0.00979 -0.00354 -0.00194
Cl4 0.00001 -0.00119 -0.00086
Cl5 -0.00225 0.00028 -0.00327
Cl6 0.00089 0.00018 0.00004
Cl7 0.00094 -0.00081 0.00169
Cl8 -0.00145 0.00033 -0.00103
Cl9 0.00431 0.00170 -0.00237
Cl10 0.00496 -0.00606 0.00215
Cl11 0.00046 0.00101 -0.00206
Cl12 0.00109 0.00143 -0.00303
Cl13 -0.00234 -0.00137 -0.00107
Cl14 0.00176 -0.00146 -0.00070
Cl15 0.00230 -0.00048 0.00280
Cl16 -0.00271 0.00007 -0.00078
Cl17 0.00064 -0.00225 0.00127
Cl18 -0.00033 -0.00174 0.00011
Cl19 0.00003 0.00097 -0.00025
Cl20 0.00209 0.00213 -0.00119
Cl21 0.00107 0.00112 -0.00100
Cl22 0.00051 0.00071 0.00164
Cl23 0.00086 0.00050 0.00149
Cl24 0.00226 0.00219 0.00467
K1 -0.03602 -0.00259 -0.00474
Zn1 -0.00006 -0.00030 0.00112
Zn2 -0.00113 0.00049 0.00054
Zn3 0.00058 0.00230 -0.00304
Zn4 -0.00185 0.00080 -0.00175
Zn5 -0.00321 -0.00066 0.00167
Zn6 -0.00257 -0.00350 0.00362
Cs1 0.00058 0.00100 -0.00073
Cs2 0.00061 0.00146 -0.00042
Cs3 0.00069 -0.00019 -0.00078
Cs4 0.00053 0.00024 0.00102
Cs5 0.00313 0.00021 0.00056
Cs6 0.00023 0.00014 0.00020
Au1 0.00020 -0.00008 0.00135
Au2 -0.00035 0.00050 0.00069
Au3 -0.00017 0.00065 0.00026
Au4 -0.00073 -0.00036 0.00159
Tl1 0.00058 0.00060 0.00039

K1 moved by -0.01500 -0.00001 -0.00002
Cl1 -0.01082 -0.00605 0.00474
Cl2 0.00017 0.00137 0.00306
Cl3 -0.00779 0.00436 -0.00173
Cl4 0.00204 -0.00078 -0.00170
Cl5 -0.00068 0.00027 -0.00169
Cl6 0.00088 0.00026 0.00036
Cl7 0.00097 -0.00155 0.00065
Cl8 -0.00124 0.00073 -0.00027
Cl9 -0.00424 -0.00119 0.00256
Cl10 -0.00801 0.00305 -0.00077
Cl11 0.00030 0.00080 -0.00146
Cl12 -0.00027 0.00213 -0.00296
Cl13 -0.00165 -0.00132 -0.00113
Cl14 0.00212 -0.00219 -0.00213
Cl15 0.00250 -0.00050 0.00275
Cl16 -0.00280 -0.00014 -0.00063
Cl17 0.00029 -0.00207 0.00135
Cl18 0.00002 -0.00175 -0.00001
Cl19 0.00012 0.00073 -0.00038
Cl20 0.00205 0.00235 -0.00133
Cl21 -0.00243 -0.00004 0.00027
Cl22 -0.00168 0.00082 0.00012
Cl23 0.00102 -0.00014 0.00243
Cl24 -0.00366 -0.00495 -0.00409
K1 0.03566 0.00162 0.00661
Zn1 0.00033 -0.00106 0.00000
Zn2 -0.00233 0.00079 0.00140
Zn3 -0.00099 -0.00198 -0.00070
Zn4 -0.00148 0.00032 -0.00193
Zn5 0.00731 -0.00119 0.00055
Zn6 0.00069 0.00184 -0.00452
Cs1 -0.00027 0.00017 0.00021
Cs2 -0.00108 0.00197 -0.00083
Cs3 -0.00040 0.00052 0.00126
Cs4 0.00037 0.00040 0.00035
Cs5 -0.00272 0.00040 0.00115
Cs6 0.00095 -0.00011 -0.00124
Au1 -0.00221 -0.00008 -0.00338
Au2 -0.00046 0.00034 0.00058
Au3 -0.00005 0.00079 -0.00059
Au4 -0.00095 -0.00030 0.00159
Tl1 0.00043 0.00135 0.00148

K1 moved by 0.00012 0.01500 0.00003
Cl1 0.00640 0.00137 0.00223
Cl2 0.00051 0.00195 0.00270
Cl3 -0.00327 0.00326 -0.00182
Cl4 0.00058 -0.00171 -0.00120
Cl5 -0.00172 0.00047 -0.00295
Cl6 0.00077 0.00005 0.00006
Cl7 0.00052 0.00100 0.00360
Cl8 -0.00152 -0.00019 -0.00056
Cl9 0.00166 0.00306 -0.00137
Cl10 -0.00660 0.00483 -0.00145
Cl11 0.00032 0.00127 -0.00173
Cl12 0.00070 0.00025 -0.00211
Cl13 -0.00192 -0.00150 -0.00111
Cl14 0.00255 -0.00248 -0.00241
Cl15 0.00233 -0.00053 0.00254
Cl16 -0.00266 0.00020 -0.00073
Cl17 0.00071 -0.00270 0.00202
Cl18 -0.00026 -0.00200 0.00015
Cl19 -0.00036 0.00010 -0.00007
Cl20 0.00177 0.00269 -0.00083
Cl21 -0.00056 0.00324 -0.00118
Cl22 -0.00067 -0.00130 0.00067
Cl23 0.00115 -0.00168 0.00164
Cl24 0.00324 0.00377 0.00597
K1 -0.00236 -0.03251 0.00403
Zn1 0.00073 0.00157 0.00130
Zn2 -0.00208 0.00157 0.00172
Zn3 0.00107 0.00404 -0.00186
Zn4 -0.00034 0.00080 -0.00474
Zn5 0.00320 0.00535 -0.00258
Zn6 -0.00390 0.00103 -0.00353
Cs1 0.00048 0.00254 -0.00001
Cs2 -0.00030 0.00159 -0.00131
Cs3 -0.00027 0.00118 0.00081
Cs4 0.00034 0.00049 0.00047
Cs5 0.00031 -0.00081 0.00093
Cs6 0.00057 -0.00008 0.00023
Au1 -0.00073 -0.00002 0.00014
Au2 -0.00028 0.00050 0.00056
Au3 0.00011 -0.00073 0.00004
Au4 -0.00078 -0.00025 0.00148
Tl1 0.00051 0.00032 0.00027

K1 moved by -0.00012 -0.01500 -0.00003
Cl1 -0.00389 -0.00354 0.00386
Cl2 -0.00036 0.00071 0.00117
Cl3 0.00565 -0.00273 -0.00181
Cl4 0.00148 -0.00026 -0.00136
Cl5 -0.00120 0.00008 -0.00199
Cl6 0.00099 0.00040 0.00034
Cl7 0.00142 -0.00327 -0.00110
Cl8 -0.00118 0.00126 -0.00075
Cl9 -0.00160 -0.00253 0.00154
Cl10 0.00369 -0.00792 0.00292
Cl11 0.00044 0.00054 -0.00179
Cl12 0.00012 0.00332 -0.00388
Cl13 -0.00208 -0.00119 -0.00109
Cl14 0.00133 -0.00117 -0.00043
Cl15 0.00247 -0.00045 0.00302
Cl16 -0.00285 -0.00028 -0.00068
Cl17 0.00022 -0.00162 0.00060
Cl18 -0.00005 -0.00149 -0.00005
Cl19 0.00051 0.00160 -0.00056
Cl20 0.00237 0.00180 -0.00168
Cl21 -0.00077 -0.00199 0.00028
Cl22 -0.00049 0.00283 0.00109
Cl23 0.00074 0.00206 0.00227
Cl24 -0.00482 -0.00660 -0.00552
K1 0.00241 0.03222 -0.00222
Zn1 -0.00045 -0.00294 -0.00018
Zn2 -0.00139 -0.00029 0.00022
Zn3 -0.00151 -0.00373 -0.00189
Zn4 -0.00298 0.00032 0.00104
Zn5 0.00090 -0.00728 0.00492
Zn6 0.00196 -0.00273 0.00265
Cs1 -0.00015 -0.00137 -0.00051
Cs2 -0.00017 0.00184 0.00006
Cs3 0.00053 -0.00086 -0.00033
Cs4 0.00056 0.00015 0.00090
Cs5 0.00010 0.00144 0.00080
Cs6 0.00062 0.00011 -0.00127
Au1 -0.00129 -0.00015 -0.00219
Au2 -0.00054 0.00035 0.00072
Au3 -0.00033 0.00215 -0.00037
Au4 -0.00090 -0.00041 0.00169
Tl1 0.00049 0.00163 0.00159

K1 moved by 0.00335 0.00217 0.01446
Cl1 0.00410 0.00006 0.00373
Cl2 -0.00062 0.00159 0.00103
Cl3 0.00266 -0.00046 0.00005
Cl4 0.00019 -0.00123 0.00019
Cl5 -0.00163 0.00019 -0.00263
Cl6 0.00026 -0.00001 -0.00070
Cl7 0.00041 0.00201 0.00508
Cl8 -0.00206 0.00014 -0.00054
Cl9 -0.00197 -0.00138 0.00324
Cl10 0.00087 -0.00407 0.00267
Cl11 0.00028 0.00140 -0.00270
Cl12 0.00053 0.00154 -0.00320
Cl13 -0.00193 -0.00133 -0.00207
Cl14 0.00265 -0.00255 -0.00238
Cl15 0.00273 -0.00040 0.00163
Cl16 -0.00229 -0.00026 -0.00141
Cl17 0.00027 -0.00196 0.00041
Cl18 -0.00009 -0.00159 -0.00029
Cl19 0.00038 0.00088 -0.00066
Cl20 0.00267 0.00210 -0.00213
Cl21 -0.00055 -0.00088 0.00058
Cl22 0.00038 0.00073 0.00279
Cl23 0.00051 -0.00002 0.00198
Cl24 0.00428 0.00439 0.00848
K1 -0.01361 -0.00231 -0.02136
Zn1 0.00207 0.00157 0.00224
Zn2 -0.00205 0.00071 0.00260
Zn3 0.00087 0.00355 -0.00502
Zn4 -0.00227 0.00020 0.00042
Zn5 0.00166 -0.00421 0.00010
Zn6 0.00149 -0.00303 0.00029
Cs1 0.00005 0.00072 -0.00143
Cs2 0.00006 0.00143 -0.00044
Cs3 -0.00043 0.00063 -0.00008
Cs4 0.00048 0.00018 0.00167
Cs5 0.00105 0.00019 0.00051
Cs6 0.00065 0.00040 0.00142
Au1 -0.00053 0.00003 -0.00109
Au2 -0.00028 0.00051 0.00082
Au3 0.00071 -0.00015 0.00130
Au4 -0.00156 -0.00032 0.00223
Tl1 -0.00039 0.00103 0.00265

K1 moved by -0.00335 -0.00217 -0.01446
Cl1 -0.00167 -0.00222 0.00234
Cl2 0.00078 0.00107 0.00283
Cl3 -0.00010 0.00093 -0.00365
Cl4 0.00187 -0.00075 -0.00275
Cl5 -0.00129 0.00036 -0.00231
Cl6 0.00150 0.00045 0.00110
Cl7 0.00155 -0.00411 -0.00243
Cl8 -0.00065 0.00093 -0.00076
Cl9 0.00204 0.00191 -0.00311
Cl10 -0.00405 0.00125 -0.00139
Cl11 0.00048 0.00042 -0.00083
Cl12 0.00029 0.00202 -0.00278
Cl13 -0.00207 -0.00135 -0.00014
Cl14 0.00123 -0.00109 -0.00046
Cl15 0.00207 -0.00058 0.00392
Cl16 -0.00321 0.00019 0.00000
Cl17 0.00066 -0.00235 0.00220
Cl18 -0.00022 -0.00190 0.00039
Cl19 -0.00024 0.00082 0.00003
Cl20 0.00147 0.00237 -0.00038
Cl21 -0.00078 0.00207 -0.00139
Cl22 -0.00155 0.00080 -0.00103
Cl23 0.00137 0.00039 0.00192
Cl24 -0.00595 -0.00743 -0.00808
K1 0.01390 0.00181 0.02320
Zn1 -0.00179 -0.00291 -0.00112
Zn2 -0.00142 0.00057 -0.00066
Zn3 -0.00130 -0.00325 0.00130
Zn4 -0.00105 0.00092 -0.00410
Zn5 0.00244 0.00234 0.00212
Zn6 -0.00341 0.00138 -0.00114
Cs1 0.00027 0.00044 0.00092
Cs2 -0.00052 0.00201 -0.00082
Cs3 0.00070 -0.00031 0.00054
Cs4 0.00042 0.00047 -0.00030
Cs5 -0.00065 0.00043 0.00122
Cs6 0.00053 -0.00038 -0.00247
Au1 -0.00150 -0.00021 -0.00097
Au2 -0.00053 0.00034 0.00046
Au3 -0.00090 0.00158 -0.00159
Au4 -0.00012 -0.00034 0.00094
Tl1 0.00139 0.00092 -0.00078

Zn1 moved by 0.01500 0.00001 0.00002
Cl1 0.00230 -0.00042 0.00332
Cl2 0.00029 0.00112 0.00163
Cl3 0.00072 0.00035 -0.00231
Cl4 -0.00099 -0.00140 -0.00019
Cl5 -0.00257 0.00124 -0.00258
Cl6 0.00679 -0.00495 0.01884
Cl7 0.02038 0.01902 0.01781
Cl8 0.06971 0.03223 -0.05700
Cl9 -0.00195 0.00228 -0.00105
Cl10 0.00112 -0.00144 -0.00083
Cl11 0.00147 0.00089 -0.00042
Cl12 0.03110 -0.02703 -0.01159
Cl13 -0.00228 -0.00136 -0.00062
Cl14 0.00198 -0.00204 -0.00125
Cl15 0.00169 -0.00062 0.00305
Cl16 -0.00491 -0.00004 0.00073
Cl17 0.00101 -0.00294 0.00086
Cl18 -0.00287 -0.00267 -0.00047
Cl19 -0.00017 0.00069 -0.00011
Cl20 0.00168 0.00264 -0.00174
Cl21 -0.00029 0.00064 -0.00079
Cl22 -0.00206 0.00085 -0.00183
Cl23 0.00063 0.00017 0.00179
Cl24 -0.00119 -0.00134 0.00004
K1 -0.00021 0.00024 0.00288
Zn1 -0.13192 -0.01964 0.02266
Zn2 -0.00127 0.00100 0.00070
Zn3 0.00251 -0.00068 -0.00138
Zn4 -0.00173 0.00081 -0.00054
Zn5 0.00091 -0.00656 0.01208
Zn6 -0.00101 -0.00073 0.00015
Cs1 -0.00108 0.00090 -0.00272
Cs2 0.00012 0.00423 0.00014
Cs3 0.00711 0.00005 0.00070
Cs4 0.00029 0.00058 -0.00169
Cs5 0.00043 0.00028 0.00069
Cs6 0.00025 -0.00073 -0.00053
Au1 -0.00133 -0.00163 -0.00183
Au2 0.00442 0.00248 0.00544
Au3 -0.00274 0.00392 -0.00314
Au4 0.00087 -0.00119 0.00140
Tl1 0.00279 0.00080 -0.00030

Zn1 moved by -0.01500 -0.00001 -0.00002
Cl1 0.00014 -0.00174 0.00276
Cl2 -0.00014 0.00154 0.00223
Cl3 0.00182 0.00012 -0.00129
Cl4 0.00306 -0.00057 -0.00238
Cl5 -0.00035 -0.00069 -0.00236
Cl6 -0.00539 0.00533 -0.01840
Cl7 -0.01880 -0.02245 -0.01613
Cl8 -0.06907 -0.02918 0.05213
Cl9 0.00208 -0.00166 0.00111
Cl10 -0.00432 -0.00134 0.00211
Cl11 -0.00072 0.00091 -0.00310
Cl12 -0.03158 0.03268 0.00578
Cl13 -0.00171 -0.00132 -0.00158
Cl14 0.00190 -0.00161 -0.00159
Cl15 0.00311 -0.00036 0.00250
Cl16 -0.00057 -0.00003 -0.00216
Cl17 -0.00008 -0.00138 0.00175
Cl18 0.00256 -0.00083 0.00057
Cl19 0.00032 0.00100 -0.00052
Cl20 0.00247 0.00184 -0.00078
Cl21 -0.00106 0.00046 0.00005
Cl22 0.00090 0.00068 0.00359
Cl23 0.00125 0.00020 0.00212
Cl24 -0.00017 -0.00127 0.00066
K1 0.00018 -0.00094 -0.00105
Zn1 0.13088 0.01531 -0.01749
Zn2 -0.00220 0.00028 0.00125
Zn3 -0.00294 0.00100 -0.00234
Zn4 -0.00160 0.00031 -0.00315
Zn5 0.00318 0.00469 -0.00983
Zn6 -0.00089 -0.00096 -0.00102
Cs1 0.00140 0.00027 0.00222
Cs2 -0.00059 -0.00080 -0.00140
Cs3 -0.00685 0.00028 -0.00025
Cs4 0.00063 0.00006 0.00306
Cs5 -0.00002 0.00034 0.00103
Cs6 0.00093 0.00075 -0.00051
Au1 -0.00071 0.00147 -0.00021
Au2 -0.00525 -0.00162 -0.00415
Au3 0.00254 -0.00246 0.00281
Au4 -0.00256 0.00054 0.00178
Tl1 -0.00177 0.00113 0.00216

Zn1 moved by 0.00012 0.01500 0.00003
Cl1 0.00188 -0.00109 0.00218
Cl2 -0.00007 0.00161 0.00200
Cl3 0.00106 0.00065 -0.00243
Cl4 0.00085 -0.00136 -0.00075
Cl5 -0.00068 0.00023 -0.00269
Cl6 -0.00210 0.00678 -0.01539
Cl7 0.02260 0.02390 0.01995
Cl8 0.02822 0.01379 -0.02403
Cl9 0.00133 -0.00394 0.00053
Cl10 -0.00237 -0.00413 0.00222
Cl11 0.00051 -0.00273 -0.00081
Cl12 -0.03050 0.03312 0.00514
Cl13 -0.00202 -0.00155 -0.00084
Cl14 0.00192 -0.00196 -0.00102
Cl15 0.00219 -0.00073 0.00324
Cl16 -0.00369 0.00039 -0.00018
Cl17 0.00039 -0.00185 0.00147
Cl18 0.00107 -0.00085 -0.00076
Cl19 0.00030 0.00092 -0.00024
Cl20 0.00212 0.00245 -0.00118
Cl21 -0.00062 0.00087 -0.00043
Cl22 0.00062 0.00130 0.00356
Cl23 0.00100 0.00070 0.00233
Cl24 -0.00082 -0.00196 0.00076
K1 0.00036 0.00190 0.00283
Zn1 -0.01646 -0.08592 0.01838
Zn2 -0.00176 0.00086 0.00047
Zn3 -0.00073 0.00087 -0.00326
Zn4 -0.00206 0.00006 -0.00189
Zn5 -0.00018 0.00815 -0.00993
Zn6 -0.00094 -0.00163 -0.00007
Cs1 -0.00005 -0.00013 -0.00165
Cs2 0.00063 0.00452 -0.00005
Cs3 0.00083 -0.00310 -0.00002
Cs4 0.00046 0.00015 0.00315
Cs5 0.00013 0.00080 0.00083
Cs6 0.00054 0.00025 -0.00126
Au1 -0.00125 -0.00079 -0.00102
Au2 -0.00245 -0.00152 0.00213
Au3 -0.00166 0.00887 -0.00320
Au4 -0.00024 -0.00048 0.00153
Tl1 0.00163 0.00259 0.00037

Zn1 moved by -0.00012 -0.01500 -0.00003
Cl1 0.00056 -0.00107 0.00391
Cl2 0.00021 0.00105 0.00187
Cl3 0.00148 -0.00017 -0.00116
Cl4 0.00122 -0.00061 -0.00182
Cl5 -0.00224 0.00031 -0.00226
Cl6 0.00386 -0.00602 0.01558
Cl7 -0.02230 -0.02777 -0.01901
Cl8 -0.03067 -0.01322 0.02262
Cl9 -0.00120 0.00457 -0.00048
Cl10 -0.00083 0.00135 -0.00092
Cl11 0.00026 0.00453 -0.00271
Cl12 0.02915 -0.02780 -0.01096
Cl13 -0.00197 -0.00114 -0.00137
Cl14 0.00196 -0.00169 -0.00182
Cl15 0.00262 -0.00025 0.00231
Cl16 -0.00182 -0.00047 -0.00124
Cl17 0.00053 -0.00245 0.00115
Cl18 -0.00137 -0.00263 0.00086
Cl19 -0.00016 0.00078 -0.00040
Cl20 0.00203 0.00203 -0.00133
Cl21 -0.00074 0.00023 -0.00031
Cl22 -0.00178 0.00023 -0.00180
Cl23 0.00088 -0.00033 0.00158
Cl24 -0.00053 -0.00065 -0.00006
K1 -0.00039 -0.00261 -0.00100
Zn1 0.02036 0.08453 -0.01567
Zn2 -0.00171 0.00042 0.00148
Zn3 0.00030 -0.00056 -0.00046
Zn4 -0.00126 0.00105 -0.00182
Zn5 0.00423 -0.00999 0.01217
Zn6 -0.00096 -0.00006 -0.00080
Cs1 0.00037 0.00129 0.00114
Cs2 -0.00107 -0.00108 -0.00121
Cs3 -0.00055 0.00342 0.00049
Cs4 0.00044 0.00048 -0.00178
Cs5 0.00028 -0.00018 0.00089
Cs6 0.00065 -0.00021 0.00022
Au1 -0.00079 0.00065 -0.00101
Au2 0.00157 0.00235 -0.00089
Au3 0.00143 -0.00748 0.00286
Au4 -0.00144 -0.00018 0.00164
Tl1 -0.00063 -0.00064 0.00151

Zn1 moved by 0.00335 0.00217 0.01446
Cl1 0.00199 -0.00172 0.00193
Cl2 0.00027 0.00084 -0.00007
Cl3 0.00126 0.00039 -0.00348
Cl4 0.00133 -0.00070 -0.00214
Cl5 -0.00119 0.00095 -0.00030
Cl6 0.01556 -0.01896 0.06954
Cl7 0.02416 0.02272 0.02265
Cl8 -0.03129 -0.01244 0.02367
Cl9 -0.00009 -0.00090 0.00095
Cl10 -0.00179 -0.00115 0.00065
Cl11 0.00112 -0.00053 0.00056
Cl12 -0.00014 0.00113 0.00193
Cl13 -0.00189 -0.00144 -0.00107
Cl14 0.00184 -0.00176 -0.00240
Cl15 0.00176 -0.00055 0.00332
Cl16 -0.00293 0.00092 0.00018
Cl17 0.00039 -0.00337 -0.00046
Cl18 -0.00216 -0.00293 0.00103
Cl19 -0.00018 0.00033 -0.00106
Cl20 0.00164 0.00200 -0.00288
Cl21 -0.00035 0.00062 -0.00218
Cl22 -0.00172 0.00180 0.00026
Cl23 0.00082 -0.00035 0.00080
Cl24 -0.00067 -0.00091 -0.00075
K1 0.00054 0.00081 0.00308
Zn1 -0.01289 0.00132 -0.11600
Zn2 -0.00179 0.00121 0.00165
Zn3 0.00041 -0.00022 0.00035
Zn4 -0.00115 0.00146 0.00164
Zn5 0.00387 -0.00175 -0.00125
Zn6 -0.00107 -0.00031 0.00219
Cs1 -0.00012 0.00001 0.00264
Cs2 -0.00075 0.00210 -0.00271
Cs3 0.00143 -0.00060 -0.00178
Cs4 -0.00125 0.00233 0.00188
Cs5 0.00013 0.00030 0.00223
Cs6 0.00022 -0.00170 0.00067
Au1 -0.00225 0.00089 -0.00193
Au2 0.00904 0.00521 0.00134
Au3 -0.00369 0.00467 -0.00541
Au4 -0.00032 -0.00040 0.00204
Tl1 0.00187 0.00069 -0.00133

Zn1 moved by -0.00335 -0.00217 -0.01446
Cl1 0.00044 -0.00043 0.00415
Cl2 -0.00012 0.00182 0.00393
Cl3 0.00128 0.00009 -0.00012
Cl4 0.00073 -0.00128 -0.00043
Cl5 -0.00173 -0.00040 -0.00464
Cl6 -0.01217 0.01780 -0.06395
Cl7 -0.02352 -0.02669 -0.02095
Cl8 0.02887 0.01372 -0.02457
Cl9 0.00022 0.00152 -0.00090
Cl10 -0.00141 -0.00162 0.00062
Cl11 -0.00037 0.00233 -0.00408
Cl12 0.00136 0.00203 -0.00803
Cl13 -0.00211 -0.00125 -0.00113
Cl14 0.00204 -0.00189 -0.00044
Cl15 0.00304 -0.00043 0.00223
Cl16 -0.00257 -0.00100 -0.00160
Cl17 0.00054 -0.00095 0.00307
Cl18 0.00185 -0.00055 -0.00094
Cl19 0.00032 0.00137 0.00043
Cl20 0.00250 0.00249 0.00037
Cl21 -0.00100 0.00048 0.00144
Cl22 0.00057 -0.00028 0.00149
Cl23 0.00107 0.00073 0.00311
Cl24 -0.00069 -0.00171 0.00145
K1 -0.00056 -0.00152 -0.00124
Zn1 0.01203 0.00067 0.11222
Zn2 -0.00168 0.00007 0.00030
Zn3 -0.00085 0.00054 -0.00408
Zn4 -0.00217 -0.00035 -0.00533
Zn5 0.00024 -0.00011 0.00356
Zn6 -0.00084 -0.00139 -0.00306
Cs1 0.00045 0.00116 -0.00317
Cs2 0.00028 0.00133 0.00145
Cs3 -0.00115 0.00092 0.00226
Cs4 0.00214 -0.00168 -0.00050
Cs5 0.00028 0.00031 -0.00051
Cs6 0.00096 0.00173 -0.00171
Au1 0.00022 -0.00106 -0.00011
Au2 -0.00980 -0.00436 -0.00004
Au3 0.00351 -0.00320 0.00510
Au4 -0.00137 -0.00025 0.00113
Tl1 -0.00086 0.00126 0.00319

Zn2 moved by 0.01500 0.00001 0.00002
Cl1 0.00134 -0.00131 0.00288
Cl2 -0.00045 0.00118 0.00143
Cl3 0.00120 0.00051 -0.00233
Cl4 0.00137 -0.00105 -0.00177
Cl5 -0.00122 0.00039 -0.00315
Cl6 0.00065 0.00015 0.00014
Cl7 0.00087 -0.00119 0.00122
Cl8 -0.00149 0.00049 -0.00044
Cl9 -0.00045 0.00079 0.00089
Cl10 -0.00214 -0.00149 0.00139
Cl11 -0.00020 0.00074 -0.00106
Cl12 0.00024 0.00173 -0.00266
Cl13 0.06869 0.01718 -0.00516
Cl14 0.02720 -0.01866 -0.03734
Cl15 0.02797 -0.01043 0.03964
Cl16 -0.00233 -0.00044 -0.00020
Cl17 -0.00095 -0.00415 0.00088
Cl18 0.00054 -0.00225 0.00006
Cl19 0.00695 -0.00386 0.00087
Cl20 0.00257 0.00334 -0.00117
Cl21 -0.00120 0.00043 -0.00019
Cl22 -0.00101 0.00077 0.00076
Cl23 -0.00009 0.00090 0.00092
Cl24 -0.00171 -0.00165 0.00000
K1 0.00059 -0.00071 0.00050
Zn1 0.00061 -0.00071 0.00040
Zn2 -0.12697 0.01356 0.00793
Zn3 0.00070 0.00096 -0.00048
Zn4 -0.00444 0.00299 -0.00338
Zn5 0.00292 -0.00080 0.00067
Zn6 0.00024 -0.00183 0.00011
Cs1 -0.00099 0.00172 -0.00085
Cs2 -0.00021 0.00218 0.00048
Cs3 -0.00010 0.00022 0.00022
Cs4 0.00221 -0.00287 -0.00063
Cs5 -0.00180 0.00169 0.00358
Cs6 0.00819 -0.00123 -0.00036
Au1 -0.00063 0.00010 -0.00091
Au2 -0.00044 0.00080 0.00089
Au3 0.00000 0.00090 -0.00041
Au4 -0.00182 -0.00036 0.00167
Tl1 -0.00442 0.00131 -0.00504

Zn2 moved by -0.01500 -0.00001 -0.00002
Cl1 0.00110 -0.00084 0.00320
Cl2 0.00060 0.00149 0.00244
Cl3 0.00135 -0.00003 -0.00128
Cl4 0.00069 -0.00092 -0.00079
Cl5 -0.00170 0.00016 -0.00180
Cl6 0.00111 0.00029 0.00027
Cl7 0.00104 -0.00115 0.00114
Cl8 -0.00121 0.00058 -0.00086
Cl9 0.00058 -0.00017 -0.00083
Cl10 -0.00106 -0.00129 -0.00010
Cl11 0.00095 0.00107 -0.00246
Cl12 0.00058 0.00183 -0.00333
Cl13 -0.06695 -0.01794 0.00214
Cl14 -0.02328 0.01544 0.03552
Cl15 -0.02317 0.00974 -0.03525
Cl16 -0.00317 0.00037 -0.00121
Cl17 0.00188 -0.00011 0.00175
Cl18 -0.00086 -0.00124 0.00004
Cl19 -0.00694 0.00583 -0.00156
Cl20 0.00156 0.00114 -0.00135
Cl21 -0.00016 0.00068 -0.00055
Cl22 -0.00015 0.00076 0.00100
Cl23 0.00197 -0.00052 0.00298
Cl24 0.00035 -0.00096 0.00070
K1 -0.00061 -0.00001 0.00133
Zn1 -0.00033 -0.00065 0.00071
Zn2 0.11787 -0.01521 -0.00497
Zn3 -0.00112 -0.00064 -0.00324
Zn4 0.00119 -0.00190 -0.00030
Zn5 0.00118 -0.00107 0.00158
Zn6 -0.00214 0.00013 -0.00097
Cs1 0.00131 -0.00056 0.00032
Cs2 -0.00026 0.00126 -0.00173
Cs3 0.00037 0.00010 0.00026
Cs4 -0.00132 0.00350 0.00199
Cs5 0.00220 -0.00106 -0.00186
Cs6 -0.00705 0.00129 -0.00069
Au1 -0.00139 -0.00028 -0.00113
Au2 -0.00037 0.00005 0.00038
Au3 -0.00021 0.00053 0.00008
Au4 0.00014 -0.00030 0.00151
Tl1 0.00541 0.00065 0.00692

Zn2 moved by 0.00012 0.01500 0.00003
Cl1 0.00142 -0.00147 0.00338
Cl2 0.00011 0.00014 0.00193
Cl3 0.00085 -0.00026 -0.00124
Cl4 0.00107 -0.00041 -0.00124
Cl5 -0.00125 -0.00005 -0.00234
Cl6 0.00068 -0.00011 -0.00008
Cl7 0.00087 -0.00143 0.00116
Cl8 -0.00139 0.00052 -0.00065
Cl9 -0.00006 0.00069 0.00047
Cl10 -0.00146 -0.00113 0.00019
Cl11 0.00030 0.00122 -0.00145
Cl12 0.00042 0.00202 -0.00338
Cl13 0.01606 0.00773 -0.00111
Cl14 -0.01506 0.01629 0.02786
Cl15 -0.01065 0.00761 -0.01793
Cl16 -0.00270 -0.00098 -0.00087
Cl17 -0.00340 -0.00142 -0.00043
Cl18 -0.00064 -0.00211 -0.00132
Cl19 -0.00999 0.02854 -0.00546
Cl20 0.00132 -0.00248 -0.00231
Cl21 -0.00325 -0.00060 0.00126
Cl22 -0.00055 0.00125 0.00097
Cl23 0.00134 0.00139 0.00277
Cl24 -0.00003 -0.00095 -0.00016
K1 -0.00016 0.00057 0.00088
Zn1 0.00050 -0.00046 0.00103
Zn2 0.01172 -0.06824 0.00140
Zn3 -0.00070 -0.00171 -0.00221
Zn4 0.01339 0.01066 -0.00089
Zn5 0.00187 -0.00177 0.00143
Zn6 0.00040 -0.00041 -0.00096
Cs1 0.00072 -0.00183 -0.00308
Cs2 -0.00021 0.00105 -0.00110
Cs3 0.00004 0.00033 0.00037
Cs4 -0.00228 0.00018 0.00260
Cs5 0.00180 0.00303 0.00270
Cs6 -0.00049 0.00071 -0.00094
Au1 -0.00112 -0.00020 -0.00134
Au2 -0.00011 0.00115 0.00085
Au3 -0.00018 0.00091 -0.00023
Au4 -0.00110 0.00073 0.00198
Tl1 0.00191 0.00131 -0.00253

Zn2 moved by -0.00012 -0.01500 -0.00003
Cl1 0.00102 -0.00068 0.00270
Cl2 0.00004 0.00253 0.00193
Cl3 0.00170 0.00074 -0.00237
Cl4 0.00098 -0.00157 -0.00132
Cl5 -0.00168 0.00061 -0.00262
Cl6 0.00109 0.00056 0.00049
Cl7 0.00104 -0.00091 0.00120
Cl8 -0.00131 0.00055 -0.00065
Cl9 0.00020 -0.00008 -0.00041
Cl10 -0.00174 -0.00165 0.00109
Cl11 0.00046 0.00058 -0.00207
Cl12 0.00040 0.00154 -0.00260
Cl13 -0.02007 -0.01062 -0.00113
Cl14 0.01863 -0.02009 -0.03015
Cl15 0.01561 -0.00896 0.02373
Cl16 -0.00280 0.00092 -0.00054
Cl17 0.00436 -0.00291 0.00306
Cl18 0.00033 -0.00138 0.00144
Cl19 0.01048 -0.03035 0.00572
Cl20 0.00282 0.00695 -0.00020
Cl21 0.00192 0.00171 -0.00201
Cl22 -0.00062 0.00027 0.00079
Cl23 0.00054 -0.00102 0.00114
Cl24 -0.00133 -0.00167 0.00087
K1 0.00014 -0.00129 0.00095
Zn1 -0.00022 -0.00089 0.00008
Zn2 -0.01531 0.07385 -0.00118
Zn3 0.00028 0.00203 -0.00151
Zn4 -0.01680 -0.00962 -0.00279
Zn5 0.00223 -0.00009 0.00081
Zn6 -0.00231 -0.00128 0.00009
Cs1 -0.00040 0.00301 0.00256
Cs2 -0.00026 0.00239 -0.00015
Cs3 0.00024 -0.00001 0.00010
Cs4 0.00320 0.00046 -0.00124
Cs5 -0.00138 -0.00242 -0.00096
Cs6 0.00167 -0.00069 -0.00009
Au1 -0.00089 0.00003 -0.00070
Au2 -0.00071 -0.00031 0.00042
Au3 -0.00003 0.00052 -0.00010
Au4 -0.00058 -0.00139 0.00120
Tl1 -0.00092 0.00062 0.00443

Zn2 moved by 0.00335 0.00217 0.01446
Cl1 0.00081 -0.00105 0.00130
Cl2 -0.00015 0.00119 0.00284
Cl3 0.00119 0.00011 -0.00254
Cl4 0.00084 -0.00081 -0.00278
Cl5 -0.00210 0.00082 -0.00455
Cl6 0.00069 0.00029 -0.00001
Cl7 0.00093 -0.00083 0.00071
Cl8 -0.00137 0.00067 -0.00182
Cl9 0.00057 -0.00036 -0.00155
Cl10 -0.00128 -0.00150 -0.00113
Cl11 0.00013 0.00074 -0.00175
Cl12 0.00047 0.00202 -0.00378
Cl13 0.00617 0.00214 0.00353
Cl14 -0.03248 0.02790 0.06114
Cl15 0.04701 -0.01882 0.07836
Cl16 -0.00237 0.00089 -0.00014
Cl17 0.00037 -0.00344 0.00311
Cl18 -0.00061 -0.00354 -0.00064
Cl19 0.00273 -0.00365 0.00461
Cl20 0.00184 0.00276 0.00001
Cl21 -0.00065 0.00075 0.00045
Cl22 -0.00063 0.00075 -0.00034
Cl23 0.00055 0.00099 0.00199
Cl24 0.00047 -0.00108 -0.00019
K1 -0.00031 0.00042 0.00243
Zn1 0.00003 -0.00114 0.00140
Zn2 -0.01752 -0.00688 -0.15009
Zn3 -0.00043 -0.00088 -0.00052
Zn4 -0.00395 0.00108 -0.00439
Zn5 0.00120 -0.00053 0.00323
Zn6 -0.00088 -0.00164 -0.00060
Cs1 0.00051 -0.00260 0.00380
Cs2 0.00033 0.00280 0.00277
Cs3 -0.00003 -0.00005 0.00150
Cs4 -0.00025 0.00052 -0.00065
Cs5 0.00297 0.00349 0.00259
Cs6 0.00242 -0.00082 -0.00502
Au1 0.00006 0.00011 0.00063
Au2 0.00040 0.00100 0.00044
Au3 0.00032 0.00049 0.00014
Au4 -0.00067 -0.00119 0.00062
Tl1 -0.00733 -0.00113 0.00489

Zn2 moved by -0.00335 -0.00217 -0.01446
Cl1 0.00162 -0.00110 0.00479
Cl2 0.00030 0.00147 0.00103
Cl3 0.00136 0.00037 -0.00106
Cl4 0.00121 -0.00117 0.00022
Cl5 -0.00082 -0.00027 -0.00041
Cl6 0.00108 0.00015 0.00041
Cl7 0.00098 -0.00151 0.00165
Cl8 -0.00133 0.00040 0.00051
Cl9 -0.00043 0.00097 0.00161
Cl10 -0.00192 -0.00127 0.00242
Cl11 0.00062 0.00107 -0.00177
Cl12 0.00035 0.00154 -0.00221
Cl13 -0.01074 -0.00506 -0.00577
Cl14 0.03400 -0.02985 -0.06114
Cl15 -0.04549 0.01991 -0.07822
Cl16 -0.00314 -0.00097 -0.00128
Cl17 0.00055 -0.00087 -0.00050
Cl18 0.00030 0.00007 0.00075
Cl19 -0.00259 0.00569 -0.00538
Cl20 0.00230 0.00171 -0.00253
Cl21 -0.00070 0.00036 -0.00118
Cl22 -0.00053 0.00078 0.00209
Cl23 0.00133 -0.00061 0.00192
Cl24 -0.00183 -0.00154 0.00089
K1 0.00029 -0.00113 -0.00061
Zn1 0.00025 -0.00022 -0.00028
Zn2 0.02024 0.00423 0.15474
Zn3 0.00002 0.00119 -0.00321
Zn4 0.00065 0.00006 0.00071
Zn5 0.00291 -0.00134 -0.00098
Zn6 -0.00102 -0.00005 -0.00027
Cs1 -0.00021 0.00374 -0.00429
Cs2 -0.00080 0.00065 -0.00402
Cs3 0.00030 0.00037 -0.00103
Cs4 0.00115 0.00012 0.00203
Cs5 -0.00255 -0.00283 -0.00085
Cs6 -0.00123 0.00084 0.00398
Au1 -0.00208 -0.00028 -0.00266
Au2 -0.00122 -0.00016 0.00084
Au3 -0.00053 0.00094 -0.00046
Au4 -0.00101 0.00052 0.00256
Tl1 0.00836 0.00311 -0.00304

Zn3 moved by 0.01500 0.00001 0.00002
Cl1 0.00064 -0.00117 0.00323
Cl2 0.00069 -0.00077 0.00155
Cl3 0.00261 -0.00084 -0.00110
Cl4 0.06738 -0.01120 -0.04512
Cl5 -0.00134 0.00053 -0.00239
Cl6 0.00053 0.00019 0.00026
Cl7 0.00032 -0.00081 0.00067
Cl8 -0.00340 -0.00008 0.00036
Cl9 0.00248 -0.00146 -0.00142
Cl10 -0.00542 -0.00328 0.00018
Cl11 0.00008 0.00108 -0.00172
Cl12 -0.00065 0.00250 -0.00598
Cl13 -0.00239 -0.00120 -0.00185
Cl14 0.00032 -0.00166 -0.00097
Cl15 0.00234 -0.00035 0.00300
Cl16 -0.00261 -0.00009 -0.00077
Cl17 0.00081 -0.00212 0.00136
Cl18 0.00000 -0.00188 0.00025
Cl19 -0.00033 0.00088 -0.00037
Cl20 0.00183 0.00224 -0.00107
Cl21 -0.00002 0.00063 0.00067
Cl22 0.03048 -0.02325 0.02010
Cl23 0.00990 0.00766 0.01681
Cl24 0.01447 0.03013 -0.01389
K1 0.00077 0.00093 0.00166
Zn1 0.00287 -0.00122 0.00066
Zn2 -0.00082 0.00014 0.00060
Zn3 -0.12651 -0.01098 0.01767
Zn4 -0.00110 0.00086 -0.00271
Zn5 0.00593 0.00827 0.01091
Zn6 -0.00467 0.00395 -0.00267
Cs1 0.00669 0.00193 0.00027
Cs2 0.00079 0.00058 -0.00320
Cs3 -0.00265 0.00097 -0.00030
Cs4 0.00052 0.00050 0.00173
Cs5 0.00067 -0.00307 0.00294
Cs6 0.00054 -0.00007 -0.00190
Au1 -0.00103 -0.00004 -0.00097
Au2 -0.00026 0.00048 0.00051
Au3 0.00018 0.00033 0.00008
Au4 -0.00083 -0.00028 0.00151
Tl1 0.00018 0.00104 0.00144

Zn3 moved by -0.01500 -0.00001 -0.00002
Cl1 0.00179 -0.00098 0.00285
Cl2 -0.00054 0.00343 0.00231
Cl3 -0.00007 0.00131 -0.00249
Cl4 -0.06935 0.01005 0.04609
Cl5 -0.00158 0.00002 -0.00256
Cl6 0.00124 0.00026 0.00014
Cl7 0.00159 -0.00153 0.00169
Cl8 0.00070 0.00115 -0.00166
Cl9 -0.00234 0.00207 0.00148
Cl10 0.00221 0.00050 0.00108
Cl11 0.00068 0.00073 -0.00180
Cl12 0.00147 0.00107 -0.00001
Cl13 -0.00162 -0.00149 -0.00035
Cl14 0.00355 -0.00199 -0.00185
Cl15 0.00246 -0.00064 0.00256
Cl16 -0.00289 0.00001 -0.00064
Cl17 0.00012 -0.00220 0.00126
Cl18 -0.00032 -0.00161 -0.00015
Cl19 0.00048 0.00083 -0.00026
Cl20 0.00231 0.00224 -0.00144
Cl21 -0.00133 0.00048 -0.00140
Cl22 -0.03013 0.02343 -0.01673
Cl23 -0.00773 -0.00726 -0.01294
Cl24 -0.01626 -0.03249 0.01441
K1 -0.00079 -0.00164 0.00016
Zn1 -0.00259 -0.00014 0.00045
Zn2 -0.00264 0.00114 0.00133
Zn3 0.12880 0.01147 -0.02636
Zn4 -0.00222 0.00026 -0.00100
Zn5 -0.00182 -0.01013 -0.00862
Zn6 0.00274 -0.00562 0.00181
Cs1 -0.00637 -0.00077 -0.00077
Cs2 -0.00126 0.00285 0.00195
Cs3 0.00293 -0.00064 0.00077
Cs4 0.00038 0.00015 -0.00035
Cs5 -0.00027 0.00372 -0.00123
Cs6 0.00064 0.00010 0.00086
Au1 -0.00099 -0.00013 -0.00107
Au2 -0.00055 0.00036 0.00076
Au3 -0.00039 0.00110 -0.00040
Au4 -0.00085 -0.00037 0.00166
Tl1 0.00082 0.00091 0.00043

Zn3 moved by 0.00012 0.01500 0.00003
Cl1 0.00110 -0.00168 0.00270
Cl2 0.00027 -0.00276 0.00125
Cl3 0.00132 -0.00445 -0.00069
Cl4 -0.00714 0.00288 0.00382
Cl5 -0.00157 0.00000 -0.00242
Cl6 0.00096 0.00001 0.00028
Cl7 0.00107 -0.00163 0.00121
Cl8 -0.00067 0.00073 -0.00083
Cl9 -0.00100 0.00160 -0.00188
Cl10 -0.00078 0.00068 0.00002
Cl11 0.00048 0.00116 -0.00151
Cl12 0.00085 0.00185 -0.00132
Cl13 -0.00225 -0.00011 -0.00099
Cl14 0.00081 -0.00039 -0.00026
Cl15 0.00218 -0.00021 0.00310
Cl16 -0.00282 -0.00037 -0.00062
Cl17 0.00103 -0.00216 0.00058
Cl18 -0.00029 -0.00167 0.00003
Cl19 -0.00046 0.00146 -0.00059
Cl20 0.00215 0.00155 -0.00135
Cl21 0.00119 -0.00107 -0.00102
Cl22 -0.01873 0.01986 -0.01018
Cl23 0.01018 0.01836 0.02598
Cl24 0.03201 0.07852 -0.03710
K1 0.00213 0.00353 0.00336
Zn1 -0.00068 0.00004 0.00026
Zn2 -0.00092 -0.00124 -0.00001
Zn3 -0.01393 -0.12654 0.02146
Zn4 -0.00225 0.00165 -0.00070
Zn5 0.00281 -0.00986 -0.00142
Zn6 -0.00366 0.01280 0.00068
Cs1 -0.00013 -0.00039 -0.00055
Cs2 -0.00060 0.00178 -0.00006
Cs3 0.00124 0.00067 -0.00162
Cs4 0.00081 0.00074 0.00231
Cs5 -0.00396 0.00318 -0.00013
Cs6 0.00090 -0.00078 -0.00406
Au1 -0.00090 -0.00018 -0.00095
Au2 -0.00042 0.00058 0.00070
Au3 -0.00012 0.00099 -0.00024
Au4 -0.00072 -0.00040 0.00142
Tl1 0.00052 0.00126 0.00133

Zn3 moved by -0.00012 -0.01500 -0.00003
Cl1 0.00134 -0.00047 0.00338
Cl2 -0.00013 0.00541 0.00261
Cl3 0.00123 0.00495 -0.00290
Cl4 0.00988 -0.00518 -0.00682
Cl5 -0.00135 0.00055 -0.00253
Cl6 0.00080 0.00044 0.00012
Cl7 0.00084 -0.00071 0.00115
Cl8 -0.00203 0.00034 -0.00047
Cl9 0.00112 -0.00097 0.00192
Cl10 -0.00242 -0.00346 0.00126
Cl11 0.00028 0.00065 -0.00201
Cl12 -0.00004 0.00171 -0.00467
Cl13 -0.00174 -0.00258 -0.00121
Cl14 0.00307 -0.00325 -0.00258
Cl15 0.00262 -0.00078 0.00245
Cl16 -0.00268 0.00029 -0.00079
Cl17 -0.00010 -0.00215 0.00204
Cl18 -0.00002 -0.00182 0.00007
Cl19 0.00061 0.00024 -0.00004
Cl20 0.00199 0.00293 -0.00116
Cl21 -0.00256 0.00218 0.00029
Cl22 0.01813 -0.01834 0.01240
Cl23 -0.00887 -0.01882 -0.02354
Cl24 -0.03089 -0.07620 0.03491
K1 -0.00214 -0.00423 -0.00154
Zn1 0.00096 -0.00139 0.00086
Zn2 -0.00255 0.00252 0.00196
Zn3 0.01045 0.12311 -0.02074
Zn4 -0.00107 -0.00053 -0.00301
Zn5 0.00128 0.00796 0.00365
Zn6 0.00174 -0.01454 -0.00165
Cs1 0.00044 0.00157 0.00003
Cs2 0.00013 0.00165 -0.00119
Cs3 -0.00096 -0.00035 0.00211
Cs4 0.00009 -0.00010 -0.00093
Cs5 0.00434 -0.00255 0.00183
Cs6 0.00028 0.00080 0.00303
Au1 -0.00112 0.00000 -0.00109
Au2 -0.00040 0.00026 0.00058
Au3 -0.00009 0.00044 -0.00009
Au4 -0.00097 -0.00025 0.00175
Tl1 0.00049 0.00069 0.00055

Zn3 moved by 0.00335 0.00217 0.01446
Cl1 0.00105 -0.00101 0.00402
Cl2 0.00025 -0.00233 0.00030
Cl3 0.00148 -0.00144 0.00285
Cl4 -0.02908 0.00367 0.02360
Cl5 -0.00136 0.00043 -0.00290
Cl6 0.00043 0.00039 -0.00113
Cl7 0.00063 -0.00040 0.00067
Cl8 -0.00132 0.00108 -0.00155
Cl9 0.00015 -0.00284 -0.00280
Cl10 -0.00320 -0.00321 0.00055
Cl11 0.00040 0.00111 -0.00288
Cl12 -0.00032 0.00286 -0.00571
Cl13 -0.00347 -0.00073 -0.00343
Cl14 0.00201 -0.00177 -0.00083
Cl15 0.00256 -0.00025 0.00137
Cl16 -0.00266 -0.00034 -0.00165
Cl17 0.00150 -0.00290 -0.00002
Cl18 -0.00009 -0.00154 -0.00098
Cl19 -0.00072 0.00081 -0.00039
Cl20 0.00242 0.00190 -0.00183
Cl21 0.00238 -0.00018 0.00078
Cl22 0.02569 -0.01828 0.02116
Cl23 0.01765 0.02197 0.04265
Cl24 -0.00647 -0.01788 0.01239
K1 -0.00065 0.00052 -0.00147
Zn1 0.00109 -0.00205 0.00285
Zn2 -0.00009 -0.00009 0.00185
Zn3 -0.00887 0.00198 -0.10199
Zn4 -0.00218 0.00187 -0.00134
Zn5 0.00797 0.00443 0.01009
Zn6 -0.00790 0.01348 -0.00582
Cs1 0.00206 -0.00071 -0.00393
Cs2 -0.00061 0.00230 0.00157
Cs3 -0.00119 -0.00225 0.00260
Cs4 0.00106 0.00082 0.00443
Cs5 0.00228 -0.00031 -0.00125
Cs6 -0.00042 -0.00078 0.00180
Au1 -0.00100 -0.00017 -0.00139
Au2 -0.00056 0.00055 0.00110
Au3 0.00034 0.00024 0.00046
Au4 -0.00128 -0.00037 0.00219
Tl1 0.00003 0.00145 0.00401

Zn3 moved by -0.00335 -0.00217 -0.01446
Cl1 0.00138 -0.00114 0.00206
Cl2 -0.00011 0.00500 0.00356
Cl3 0.00106 0.00193 -0.00646
Cl4 0.03048 -0.00558 -0.02631
Cl5 -0.00156 0.00011 -0.00205
Cl6 0.00133 0.00005 0.00153
Cl7 0.00127 -0.00194 0.00169
Cl8 -0.00139 -0.00001 0.00025
Cl9 -0.00003 0.00344 0.00283
Cl10 -0.00001 0.00044 0.00073
Cl11 0.00035 0.00070 -0.00064
Cl12 0.00113 0.00072 -0.00027
Cl13 -0.00051 -0.00196 0.00123
Cl14 0.00187 -0.00188 -0.00202
Cl15 0.00224 -0.00073 0.00418
Cl16 -0.00284 0.00026 0.00023
Cl17 -0.00057 -0.00141 0.00265
Cl18 -0.00023 -0.00195 0.00108
Cl19 0.00087 0.00089 -0.00024
Cl20 0.00173 0.00258 -0.00069
Cl21 -0.00374 0.00129 -0.00152
Cl22 -0.02537 0.01880 -0.01865
Cl23 -0.01692 -0.02426 -0.04145
Cl24 0.00498 0.01488 -0.01113
K1 0.00063 -0.00123 0.00328
Zn1 -0.00080 0.00070 -0.00174
Zn2 -0.00339 0.00138 0.00011
Zn3 0.00883 0.00240 0.09976
Zn4 -0.00114 -0.00075 -0.00235
Zn5 -0.00376 -0.00634 -0.00780
Zn6 0.00601 -0.01523 0.00496
Cs1 -0.00173 0.00188 0.00342
Cs2 0.00014 0.00113 -0.00283
Cs3 0.00146 0.00256 -0.00213
Cs4 -0.00016 -0.00018 -0.00306
Cs5 -0.00186 0.00093 0.00299
Cs6 0.00161 0.00081 -0.00283
Au1 -0.00102 0.00000 -0.00065
Au2 -0.00026 0.00030 0.00018
Au3 -0.00055 0.00119 -0.00079
Au4 -0.00040 -0.00029 0.00098
Tl1 0.00097 0.00051 -0.00213

Zn4 moved by 0.01500 0.00001 0.00002
Cl1 0.00163 -0.00102 0.00302
Cl2 -0.00335 0.00003 0.00204
Cl3 0.00035 0.00008 -0.00099
Cl4 0.00050 -0.00086 -0.00113
Cl5 -0.00123 0.00013 -0.00209
Cl6 0.00071 -0.00006 -0.00047
Cl7 0.00096 -0.00096 0.00115
Cl8 -0.00112 0.00070 -0.00098
Cl9 -0.00015 0.00040 0.00043
Cl10 -0.00125 -0.00150 0.00043
Cl11 0.00016 0.00169 -0.00223
Cl12 0.00036 0.00181 -0.00289
Cl13 -0.00521 -0.00421 0.00017
Cl14 0.00376 -0.00434 -0.00305
Cl15 0.00431 -0.00129 0.00460
Cl16 -0.00316 0.00034 -0.00046
Cl17 0.04978 -0.05077 0.03960
Cl18 0.00062 -0.00157 0.00100
Cl19 0.05720 0.01872 0.00471
Cl20 0.00717 -0.01104 -0.00306
Cl21 0.00617 0.00264 -0.01337
Cl22 -0.00052 0.00132 0.00130
Cl23 -0.00112 0.00138 0.00233
Cl24 -0.00076 -0.00137 0.00040
K1 -0.00020 0.00097 0.00013
Zn1 0.00008 -0.00108 0.00116
Zn2 -0.00455 0.01580 -0.00303
Zn3 0.00035 -0.00044 -0.00244
Zn4 -0.12578 0.03561 -0.02679
Zn5 0.00172 -0.00135 0.00084
Zn6 0.00647 -0.00077 -0.00425
Cs1 -0.00093 0.00054 0.00301
Cs2 -0.00062 0.00172 -0.00063
Cs3 0.00029 0.00005 -0.00026
Cs4 0.00673 0.00001 0.00035
Cs5 0.00141 0.00053 0.00157
Cs6 0.00018 -0.00154 -0.00068
Au1 -0.00089 -0.00013 -0.00130
Au2 -0.00200 0.00166 0.00203
Au3 -0.00020 0.00029 0.00008
Au4 0.00099 -0.00292 0.00024
Tl1 0.00116 0.00080 -0.00050

Zn4 moved by -0.01500 -0.00001 -0.00002
Cl1 0.00080 -0.00113 0.00306
Cl2 0.00352 0.00265 0.00181
Cl3 0.00218 0.00039 -0.00261
Cl4 0.00156 -0.00111 -0.00143
Cl5 -0.00169 0.00042 -0.00286
Cl6 0.00105 0.00050 0.00087
Cl7 0.00095 -0.00138 0.00121
Cl8 -0.00158 0.00037 -0.00033
Cl9 0.00029 0.00021 -0.00037
Cl10 -0.00195 -0.00127 0.00085
Cl11 0.00060 0.00013 -0.00130
Cl12 0.00046 0.00175 -0.00310
Cl13 0.00122 0.00153 -0.00237
Cl14 0.00013 0.00068 0.00021
Cl15 0.00048 0.00029 0.00096
Cl16 -0.00234 -0.00042 -0.00095
Cl17 -0.05022 0.04889 -0.03899
Cl18 -0.00092 -0.00191 -0.00089
Cl19 -0.05297 -0.01469 -0.00511
Cl20 -0.00333 0.01575 0.00060
Cl21 -0.00740 -0.00163 0.01278
Cl22 -0.00064 0.00021 0.00045
Cl23 0.00300 -0.00102 0.00157
Cl24 -0.00060 -0.00124 0.00031
K1 0.00017 -0.00168 0.00170
Zn1 0.00020 -0.00028 -0.00005
Zn2 0.00108 -0.01446 0.00498
Zn3 -0.00077 0.00075 -0.00128
Zn4 0.11995 -0.03946 0.02460
Zn5 0.00239 -0.00052 0.00141
Zn6 -0.00838 -0.00091 0.00347
Cs1 0.00124 0.00063 -0.00354
Cs2 0.00015 0.00172 -0.00062
Cs3 -0.00001 0.00027 0.00074
Cs4 -0.00583 0.00065 0.00101
Cs5 -0.00101 0.00008 0.00015
Cs6 0.00101 0.00156 -0.00036
Au1 -0.00113 -0.00005 -0.00074
Au2 0.00119 -0.00080 -0.00073
Au3 -0.00001 0.00114 -0.00041
Au4 -0.00270 0.00226 0.00294
Tl1 -0.00015 0.00115 0.00236

Zn4 moved by 0.00012 0.01500 0.00003
Cl1 0.00135 -0.00088 0.00327
Cl2 -0.00110 0.00258 0.00228
Cl3 0.00115 0.00043 -0.00184
Cl4 0.00101 -0.00130 -0.00160
Cl5 -0.00154 0.00017 -0.00253
Cl6 0.00036 0.00121 -0.00042
Cl7 0.00102 -0.00151 0.00108
Cl8 -0.00142 0.00067 -0.00139
Cl9 0.00010 0.00029 -0.00003
Cl10 -0.00155 -0.00152 0.00054
Cl11 0.00052 0.00001 -0.00121
Cl12 0.00026 0.00211 -0.00299
Cl13 -0.00280 -0.00328 -0.00060
Cl14 0.00184 -0.00612 -0.00210
Cl15 0.00198 -0.00353 0.00423
Cl16 -0.00098 -0.00020 -0.00295
Cl17 -0.05260 0.05147 -0.03930
Cl18 0.00039 -0.00017 0.00030
Cl19 0.02267 0.01092 0.00198
Cl20 -0.00490 0.06363 0.00098
Cl21 0.00256 0.00402 -0.00921
Cl22 -0.00066 0.00096 0.00073
Cl23 0.00045 0.00058 0.00061
Cl24 -0.00071 -0.00210 0.00036
K1 0.00023 -0.00010 0.00045
Zn1 0.00039 -0.00118 0.00152
Zn2 0.00072 0.01090 -0.00062
Zn3 0.00009 0.00123 -0.00074
Zn4 0.03508 -0.13136 0.03807
Zn5 0.00192 -0.00088 0.00124
Zn6 0.00098 -0.00324 -0.00031
Cs1 0.00037 0.00045 0.00239
Cs2 -0.00005 0.00160 -0.00090
Cs3 0.00017 -0.00008 0.00074
Cs4 -0.00081 -0.00158 -0.00095
Cs5 -0.00075 0.00128 0.00003
Cs6 0.00188 0.00433 -0.00022
Au1 -0.00103 -0.00019 -0.00102
Au2 0.00035 -0.00217 0.00050
Au3 -0.00021 0.00139 -0.00051
Au4 -0.00734 -0.00142 0.00939
Tl1 0.00062 0.00260 0.00073

Zn4 moved by -0.00012 -0.01500 -0.00003
Cl1 0.00109 -0.00127 0.00282
Cl2 0.00125 0.00007 0.00157
Cl3 0.00138 0.00004 -0.00176
Cl4 0.00105 -0.00067 -0.00096
Cl5 -0.00138 0.00038 -0.00242
Cl6 0.00140 -0.00077 0.00082
Cl7 0.00089 -0.00084 0.00128
Cl8 -0.00128 0.00041 0.00009
Cl9 0.00003 0.00032 0.00009
Cl10 -0.00165 -0.00125 0.00074
Cl11 0.00024 0.00180 -0.00231
Cl12 0.00056 0.00145 -0.00300
Cl13 -0.00119 0.00061 -0.00161
Cl14 0.00202 0.00245 -0.00074
Cl15 0.00281 0.00253 0.00134
Cl16 -0.00451 0.00013 0.00153
Cl17 0.05112 -0.05460 0.04011
Cl18 -0.00070 -0.00332 -0.00020
Cl19 -0.02187 -0.00923 -0.00253
Cl20 0.01030 -0.06446 -0.00435
Cl21 -0.00383 -0.00272 0.00815
Cl22 -0.00050 0.00057 0.00103
Cl23 0.00143 -0.00020 0.00330
Cl24 -0.00064 -0.00051 0.00034
K1 -0.00025 -0.00060 0.00138
Zn1 -0.00011 -0.00017 -0.00041
Zn2 -0.00411 -0.00959 0.00256
Zn3 -0.00051 -0.00093 -0.00298
Zn4 -0.03813 0.13645 -0.03880
Zn5 0.00218 -0.00100 0.00101
Zn6 -0.00283 0.00157 -0.00055
Cs1 -0.00004 0.00070 -0.00291
Cs2 -0.00042 0.00183 -0.00035
Cs3 0.00011 0.00040 -0.00027
Cs4 0.00172 0.00222 0.00232
Cs5 0.00117 -0.00066 0.00170
Cs6 -0.00070 -0.00431 -0.00082
Au1 -0.00099 0.00001 -0.00103
Au2 -0.00116 0.00301 0.00079
Au3 0.00000 0.00004 0.00018
Au4 0.00569 0.00073 -0.00627
Tl1 0.00039 -0.00065 0.00114

Zn4 moved by 0.00335 0.00217 0.01446
Cl1 0.00030 -0.00061 0.00096
Cl2 0.00125 0.00278 0.00575
Cl3 0.00435 0.00120 -0.00413
Cl4 0.00102 -0.00133 -0.00209
Cl5 -0.00179 -0.00010 -0.00380
Cl6 -0.00008 0.00014 -0.00175
Cl7 0.00050 -0.00135 0.00005
Cl8 -0.00157 0.00053 -0.00309
Cl9 0.00029 0.00018 -0.00112
Cl10 -0.00172 -0.00144 -0.00034
Cl11 0.00028 0.00152 -0.00239
Cl12 0.00009 0.00243 -0.00444
Cl13 -0.00313 -0.00272 0.00011
Cl14 0.00229 -0.00392 -0.00012
Cl15 0.00375 -0.00062 0.00363
Cl16 -0.00233 -0.00060 -0.00129
Cl17 0.04146 -0.04239 0.03436
Cl18 0.00102 -0.00116 -0.00057
Cl19 0.01721 0.00602 0.00472
Cl20 0.00133 0.01126 0.00013
Cl21 -0.00581 -0.00247 0.04197
Cl22 -0.00052 -0.00043 -0.00068
Cl23 0.00242 -0.00170 0.00284
Cl24 -0.00056 -0.00128 0.00081
K1 0.00006 -0.00281 0.00333
Zn1 0.00140 -0.00089 0.00402
Zn2 -0.00349 0.00639 -0.00248
Zn3 -0.00087 0.00130 -0.00131
Zn4 -0.04705 0.02622 -0.08452
Zn5 0.00234 -0.00041 0.00375
Zn6 -0.01532 -0.00163 -0.00446
Cs1 0.00256 0.00313 0.00324
Cs2 -0.00019 0.00097 0.00095
Cs3 -0.00043 0.00060 0.00253
Cs4 0.00327 0.00028 -0.00034
Cs5 -0.00013 -0.00019 -0.00002
Cs6 0.00155 -0.00093 -0.00191
Au1 -0.00042 0.00015 0.00082
Au2 -0.00120 0.00135 0.00177
Au3 0.00003 0.00012 0.00042
Au4 -0.00246 0.00116 0.00325
Tl1 0.00026 0.00129 0.00137

Zn4 moved by -0.00335 -0.00217 -0.01446
Cl1 0.00213 -0.00154 0.00512
Cl2 -0.00110 -0.00012 -0.00188
Cl3 -0.00181 -0.00072 0.00053
Cl4 0.00103 -0.00064 -0.00047
Cl5 -0.00114 0.00065 -0.00115
Cl6 0.00183 0.00029 0.00215
Cl7 0.00141 -0.00099 0.00231
Cl8 -0.00112 0.00055 0.00180
Cl9 -0.00016 0.00043 0.00118
Cl10 -0.00147 -0.00134 0.00162
Cl11 0.00047 0.00030 -0.00114
Cl12 0.00073 0.00113 -0.00155
Cl13 -0.00086 0.00005 -0.00232
Cl14 0.00158 0.00028 -0.00271
Cl15 0.00106 -0.00036 0.00190
Cl16 -0.00317 0.00053 -0.00015
Cl17 -0.04187 0.03979 -0.03202
Cl18 -0.00134 -0.00233 0.00065
Cl19 -0.01701 -0.00428 -0.00563
Cl20 0.00283 -0.00652 -0.00249
Cl21 0.00321 0.00306 -0.03999
Cl22 -0.00064 0.00196 0.00244
Cl23 -0.00053 0.00207 0.00108
Cl24 -0.00080 -0.00133 -0.00010
K1 -0.00009 0.00211 -0.00150
Zn1 -0.00115 -0.00047 -0.00292
Zn2 0.00002 -0.00516 0.00444
Zn3 0.00045 -0.00099 -0.00243
Zn4 0.04626 -0.02658 0.07839
Zn5 0.00175 -0.00146 -0.00151
Zn6 0.01338 -0.00005 0.00356
Cs1 -0.00222 -0.00194 -0.00375
Cs2 -0.00028 0.00248 -0.00220
Cs3 0.00072 -0.00028 -0.00206
Cs4 -0.00236 0.00038 0.00174
Cs5 0.00054 0.00080 0.00173
Cs6 -0.00036 0.00095 0.00088
Au1 -0.00160 -0.00032 -0.00286
Au2 0.00038 -0.00050 -0.00043
Au3 -0.00024 0.00130 -0.00075
Au4 0.00077 -0.00185 -0.00003
Tl1 0.00075 0.00066 0.00051

Zn5 moved by 0.01500 0.00001 0.00002
Cl1 0.00070 -0.00238 0.00326
Cl2 -0.00005 0.00119 0.00164
Cl3 0.00108 0.00032 -0.00248
Cl4 -0.00244 -0.00101 -0.00192
Cl5 -0.00260 0.00031 -0.00273
Cl6 0.00105 0.00010 0.00000
Cl7 0.00167 -0.00070 0.00149
Cl8 -0.00253 0.00231 -0.00190
Cl9 0.05555 -0.04556 -0.00674
Cl10 0.08104 0.03569 -0.03454
Cl11 0.00100 0.00033 -0.00262
Cl12 0.00312 0.00281 -0.00619
Cl13 -0.00224 -0.00147 0.00001
Cl14 0.00170 -0.00149 -0.00014
Cl15 0.00168 -0.00062 0.00332
Cl16 -0.00239 0.00103 -0.00069
Cl17 0.00047 -0.00213 0.00117
Cl18 -0.00079 -0.00189 0.00025
Cl19 0.00006 0.00099 -0.00005
Cl20 0.00213 0.00216 -0.00134
Cl21 -0.00005 0.00026 -0.00103
Cl22 0.00430 0.00693 0.00650
Cl23 0.00063 -0.00015 0.00146
Cl24 -0.00041 -0.00048 -0.00115
K1 -0.00527 0.00082 0.00155
Zn1 -0.00101 -0.00289 0.00304
Zn2 -0.00086 0.00046 -0.00009
Zn3 0.00369 0.00086 0.00321
Zn4 -0.00200 0.00043 -0.00144
Zn5 -0.14545 0.00020 0.04027
Zn6 -0.00116 -0.00040 0.00040
Cs1 0.00065 -0.00182 -0.00247
Cs2 0.00520 0.00226 0.00116
Cs3 0.00208 0.00199 -0.00092
Cs4 0.00035 0.00041 0.00106
Cs5 0.00202 0.00049 0.00007
Cs6 0.00038 0.00008 -0.00020
Au1 -0.00047 -0.00002 -0.00023
Au2 -0.00008 0.00052 0.00087
Au3 -0.00081 0.00125 0.00003
Au4 -0.00073 -0.00037 0.00156
Tl1 0.00078 -0.00081 -0.00350

Zn5 moved by -0.01500 -0.00001 -0.00002
Cl1 0.00174 0.00023 0.00282
Cl2 0.00020 0.00147 0.00222
Cl3 0.00146 0.00016 -0.00112
Cl4 0.00451 -0.00097 -0.00062
Cl5 -0.00032 0.00025 -0.00222
Cl6 0.00072 0.00035 0.00040
Cl7 0.00024 -0.00164 0.00087
Cl8 -0.00017 -0.00121 0.00058
Cl9 -0.05791 0.04941 0.00748
Cl10 -0.07945 -0.03559 0.03315
Cl11 -0.00023 0.00148 -0.00090
Cl12 -0.00232 0.00107 -0.00034
Cl13 -0.00176 -0.00121 -0.00222
Cl14 0.00218 -0.00216 -0.00270
Cl15 0.00312 -0.00036 0.00223
Cl16 -0.00312 -0.00111 -0.00072
Cl17 0.00046 -0.00219 0.00144
Cl18 0.00048 -0.00159 -0.00016
Cl19 0.00009 0.00071 -0.00058
Cl20 0.00201 0.00232 -0.00118
Cl21 -0.00130 0.00084 0.00029
Cl22 -0.00531 -0.00530 -0.00461
Cl23 0.00125 0.00052 0.00244
Cl24 -0.00095 -0.00213 0.00185
K1 0.00525 -0.00155 0.00029
Zn1 0.00124 0.00152 -0.00190
Zn2 -0.00261 0.00083 0.00203
Zn3 -0.00408 -0.00058 -0.00697
Zn4 -0.00133 0.00069 -0.00225
Zn5 0.14713 -0.00853 -0.03559
Zn6 -0.00075 -0.00129 -0.00126
Cs1 -0.00033 0.00298 0.00193
Cs2 -0.00565 0.00119 -0.00241
Cs3 -0.00181 -0.00170 0.00140
Cs4 0.00055 0.00023 0.00031
Cs5 -0.00161 0.00013 0.00165
Cs6 0.00081 -0.00005 -0.00084
Au1 -0.00156 -0.00016 -0.00181
Au2 -0.00074 0.00032 0.00041
Au3 0.00059 0.00017 -0.00037
Au4 -0.00095 -0.00029 0.00162
Tl1 0.00023 0.00276 0.00535

Zn5 moved by 0.00012 0.01500 0.00003
Cl1 0.00096 -0.00192 0.00326
Cl2 -0.00008 0.00083 0.00193
Cl3 0.00097 -0.00148 -0.00116
Cl4 -0.00166 0.00171 0.00020
Cl5 -0.00142 -0.00087 -0.00261
Cl6 0.00181 -0.00097 0.00119
Cl7 0.00075 -0.00441 0.00088
Cl8 0.00109 0.00011 -0.00119
Cl9 -0.04958 0.04639 0.00647
Cl10 0.03517 0.01746 -0.01587
Cl11 0.00037 0.00166 -0.00287
Cl12 0.00156 0.01747 -0.02838
Cl13 -0.00217 -0.00094 -0.00229
Cl14 0.00199 -0.00138 -0.00123
Cl15 0.00299 -0.00026 0.00200
Cl16 -0.00311 -0.00164 -0.00066
Cl17 0.00057 -0.00189 0.00114
Cl18 -0.00056 -0.00133 0.00001
Cl19 0.00002 0.00123 -0.00047
Cl20 0.00225 0.00199 -0.00134
Cl21 -0.00038 -0.00028 -0.00110
Cl22 0.00241 0.03257 0.01964
Cl23 -0.00046 -0.00049 0.00035
Cl24 -0.00033 0.00169 0.00060
K1 0.00022 0.00601 -0.00352
Zn1 -0.00548 0.00840 -0.00031
Zn2 -0.00160 -0.00020 0.00149
Zn3 0.00903 -0.00882 0.00300
Zn4 -0.00208 0.00062 -0.00121
Zn5 0.00675 -0.12093 0.01521
Zn6 -0.00030 0.00104 -0.00032
Cs1 -0.00171 -0.00041 0.00028
Cs2 -0.00083 0.00026 0.00115
Cs3 0.00333 0.00275 -0.00102
Cs4 0.00074 -0.00013 -0.00046
Cs5 0.00079 0.00056 -0.00001
Cs6 0.00058 0.00022 -0.00008
Au1 -0.00099 0.00027 -0.00106
Au2 -0.00077 0.00048 0.00056
Au3 0.00032 0.00214 0.00037
Au4 -0.00084 -0.00040 0.00160
Tl1 -0.00031 0.00286 0.00582

Zn5 moved by -0.00012 -0.01500 -0.00003
Cl1 0.00147 -0.00023 0.00282
Cl2 0.00023 0.00183 0.00193
Cl3 0.00158 0.00195 -0.00244
Cl4 0.00372 -0.00369 -0.00275
Cl5 -0.00150 0.00142 -0.00234
Cl6 -0.00004 0.00140 -0.00079
Cl7 0.00115 0.00207 0.00147
Cl8 -0.00379 0.00096 -0.00012
Cl9 0.04690 -0.04416 -0.00586
Cl10 -0.03764 -0.02058 0.01684
Cl11 0.00038 0.00016 -0.00065
Cl12 -0.00063 -0.01437 0.02373
Cl13 -0.00182 -0.00175 0.00009
Cl14 0.00189 -0.00227 -0.00161
Cl15 0.00181 -0.00072 0.00356
Cl16 -0.00239 0.00156 -0.00076
Cl17 0.00037 -0.00243 0.00148
Cl18 0.00024 -0.00216 0.00009
Cl19 0.00012 0.00047 -0.00016
Cl20 0.00189 0.00249 -0.00117
Cl21 -0.00097 0.00138 0.00036
Cl22 -0.00419 -0.03251 -0.01962
Cl23 0.00234 0.00087 0.00356
Cl24 -0.00102 -0.00429 0.00010
K1 -0.00024 -0.00664 0.00529
Zn1 0.00575 -0.00975 0.00149
Zn2 -0.00187 0.00149 0.00046
Zn3 -0.00946 0.00916 -0.00672
Zn4 -0.00124 0.00050 -0.00249
Zn5 0.00000 0.11965 -0.01278
Zn6 -0.00160 -0.00272 -0.00055
Cs1 0.00203 0.00158 -0.00082
Cs2 0.00037 0.00317 -0.00241
Cs3 -0.00307 -0.00244 0.00150
Cs4 0.00016 0.00077 0.00183
Cs5 -0.00038 0.00005 0.00173
Cs6 0.00060 -0.00020 -0.00096
Au1 -0.00102 -0.00044 -0.00098
Au2 -0.00005 0.00037 0.00072
Au3 -0.00053 -0.00073 -0.00070
Au4 -0.00085 -0.00026 0.00157
Tl1 0.00131 -0.00091 -0.00396

Zn5 moved by 0.00335 0.00217 0.01446
Cl1 0.00145 -0.00115 0.00398
Cl2 -0.00025 0.00110 0.00046
Cl3 0.00050 -0.00082 -0.00148
Cl4 -0.00226 0.00013 -0.00004
Cl5 -0.00152 0.00018 -0.00188
Cl6 -0.00113 0.00131 -0.00150
Cl7 0.00150 0.00102 0.00295
Cl8 -0.00435 0.00117 0.00192
Cl9 -0.00460 0.00564 0.00503
Cl10 -0.01342 -0.00723 0.01074
Cl11 0.00002 -0.00087 -0.00275
Cl12 -0.00292 -0.01542 0.03501
Cl13 -0.00186 -0.00139 -0.00220
Cl14 0.00241 -0.00188 -0.00278
Cl15 0.00257 -0.00039 0.00159
Cl16 -0.00191 0.00043 -0.00151
Cl17 0.00011 -0.00207 -0.00005
Cl18 0.00072 -0.00130 -0.00008
Cl19 0.00018 0.00075 -0.00116
Cl20 0.00259 0.00183 -0.00232
Cl21 0.00001 -0.00003 -0.00256
Cl22 0.00457 0.02745 0.02332
Cl23 -0.00036 -0.00140 -0.00044
Cl24 -0.00190 0.00115 -0.00238
K1 -0.00060 -0.00279 -0.00016
Zn1 0.00965 -0.01058 -0.00226
Zn2 -0.00196 0.00078 0.00297
Zn3 0.01135 -0.00354 0.00708
Zn4 -0.00207 0.00065 0.00101
Zn5 0.00701 -0.00165 -0.07588
Zn6 -0.00036 0.00135 0.00131
Cs1 -0.00214 0.00148 0.00013
Cs2 0.00091 0.00216 -0.00201
Cs3 0.00013 0.00031 -0.00368
Cs4 0.00022 0.00051 0.00431
Cs5 0.00098 -0.00011 0.00133
Cs6 0.00049 0.00005 0.00157
Au1 -0.00116 -0.00029 -0.00191
Au2 -0.00008 0.00039 0.00076
Au3 0.00008 0.00167 -0.00064
Au4 -0.00161 -0.00028 0.00230
Tl1 -0.00100 0.00165 0.00189

Zn5 moved by -0.00335 -0.00217 -0.01446
Cl1 0.00099 -0.00099 0.00211
Cl2 0.00040 0.00156 0.00341
Cl3 0.00204 0.00130 -0.00212
Cl4 0.00434 -0.00211 -0.00253
Cl5 -0.00140 0.00037 -0.00307
Cl6 0.00290 -0.00087 0.00191
Cl7 0.00040 -0.00336 -0.00059
Cl8 0.00165 -0.00010 -0.00321
Cl9 0.00535 -0.00552 -0.00519
Cl10 0.00957 0.00425 -0.00896
Cl11 0.00073 0.00265 -0.00078
Cl12 0.00371 0.01722 -0.03897
Cl13 -0.00214 -0.00130 0.00000
Cl14 0.00147 -0.00177 -0.00006
Cl15 0.00223 -0.00059 0.00397
Cl16 -0.00360 -0.00051 0.00009
Cl17 0.00082 -0.00224 0.00267
Cl18 -0.00103 -0.00219 0.00019
Cl19 -0.00003 0.00095 0.00053
Cl20 0.00155 0.00265 -0.00020
Cl21 -0.00136 0.00113 0.00182
Cl22 -0.00643 -0.02806 -0.02315
Cl23 0.00224 0.00178 0.00434
Cl24 0.00057 -0.00377 0.00310
K1 0.00059 0.00209 0.00201
Zn1 -0.00935 0.00922 0.00338
Zn2 -0.00151 0.00050 -0.00103
Zn3 -0.01186 0.00379 -0.01087
Zn4 -0.00125 0.00047 -0.00471
Zn5 -0.00213 0.00443 0.07746
Zn6 -0.00154 -0.00304 -0.00217
Cs1 0.00246 -0.00032 -0.00064
Cs2 -0.00137 0.00128 0.00074
Cs3 0.00016 0.00002 0.00415
Cs4 0.00068 0.00013 -0.00294
Cs5 -0.00058 0.00074 0.00040
Cs6 0.00069 -0.00002 -0.00261
Au1 -0.00086 0.00011 -0.00013
Au2 -0.00074 0.00045 0.00051
Au3 -0.00029 -0.00024 0.00029
Au4 -0.00007 -0.00038 0.00088
Tl1 0.00200 0.00031 -0.00004

Zn6 moved by 0.01500 0.00001 0.00002
Cl1 -0.00049 -0.00076 0.00188
Cl2 0.00943 0.01379 0.01830
Cl3 0.01476 0.00963 -0.02665
Cl4 0.00014 -0.00055 -0.00006
Cl5 -0.00169 0.00021 -0.00258
Cl6 0.00120 0.00041 0.00029
Cl7 0.00098 -0.00114 0.00126
Cl8 -0.00151 0.00052 -0.00072
Cl9 0.00064 -0.00019 0.00008
Cl10 -0.00160 -0.00141 0.00045
Cl11 0.00039 0.00077 -0.00174
Cl12 0.00050 0.00174 -0.00313
Cl13 -0.00323 -0.00159 -0.00164
Cl14 0.00138 -0.00231 -0.00144
Cl15 0.00216 -0.00062 0.00297
Cl16 -0.00334 -0.00013 -0.00041
Cl17 0.00199 -0.00426 0.00491
Cl18 -0.00048 -0.00186 0.00048
Cl19 -0.00345 -0.00109 0.00108
Cl20 0.00007 0.00432 0.00142
Cl21 0.05355 0.00273 0.01006
Cl22 0.00080 -0.00028 0.00113
Cl23 0.01263 -0.01894 0.00961
Cl24 0.00092 0.00042 0.00084
K1 -0.00164 -0.00329 0.00428
Zn1 0.00008 -0.00067 0.00045
Zn2 -0.00054 0.00199 0.00057
Zn3 -0.00392 -0.00251 -0.00783
Zn4 0.00581 0.00244 -0.01879
Zn5 0.00184 -0.00029 0.00169
Zn6 -0.09436 -0.00534 -0.00025
Cs1 0.00401 0.00224 0.00114
Cs2 -0.00004 0.00174 -0.00104
Cs3 0.00014 -0.00047 -0.00116
Cs4 0.00056 -0.00038 0.00253
Cs5 0.00317 0.00244 0.00088
Cs6 -0.00079 0.00055 0.00007
Au1 -0.00073 0.00016 -0.00038
Au2 -0.00042 0.00024 0.00017
Au3 -0.00004 0.00077 -0.00024
Au4 0.00038 0.00010 0.00066
Tl1 0.00074 0.00087 0.00085

Zn6 moved by -0.01500 -0.00001 -0.00002
Cl1 0.00292 -0.00138 0.00419
Cl2 -0.00900 -0.01094 -0.01419
Cl3 -0.01193 -0.00919 0.02311
Cl4 0.00191 -0.00142 -0.00249
Cl5 -0.00123 0.00034 -0.00237
Cl6 0.00056 0.00003 0.00011
Cl7 0.00093 -0.00120 0.00110
Cl8 -0.00119 0.00055 -0.00059
Cl9 -0.00050 0.00081 -0.00002
Cl10 -0.00160 -0.00136 0.00083
Cl11 0.00036 0.00104 -0.00178
Cl12 0.00032 0.00183 -0.00286
Cl13 -0.00078 -0.00110 -0.00058
Cl14 0.00250 -0.00134 -0.00140
Cl15 0.00264 -0.00037 0.00258
Cl16 -0.00217 0.00006 -0.00100
Cl17 -0.00105 -0.00006 -0.00227
Cl18 0.00016 -0.00163 -0.00037
Cl19 0.00361 0.00278 -0.00171
Cl20 0.00406 0.00017 -0.00391
Cl21 -0.04975 -0.00128 -0.01052
Cl22 -0.00195 0.00180 0.00063
Cl23 -0.01058 0.01955 -0.00575
Cl24 -0.00226 -0.00303 -0.00014
K1 0.00161 0.00256 -0.00244
Zn1 0.00020 -0.00069 0.00066
Zn2 -0.00292 -0.00070 0.00138
Zn3 0.00348 0.00279 0.00409
Zn4 -0.00906 -0.00132 0.01500
Zn5 0.00225 -0.00158 0.00056
Zn6 0.08652 0.00299 -0.00110
Cs1 -0.00369 -0.00107 -0.00166
Cs2 -0.00042 0.00170 -0.00021
Cs3 0.00013 0.00078 0.00162
Cs4 0.00035 0.00101 -0.00115
Cs5 -0.00276 -0.00186 0.00084
Cs6 0.00197 -0.00051 -0.00111
Au1 -0.00128 -0.00034 -0.00166
Au2 -0.00039 0.00061 0.00110
Au3 -0.00017 0.00066 -0.00009
Au4 -0.00205 -0.00076 0.00251
Tl1 0.00027 0.00108 0.00102

Zn6 moved by 0.00012 0.01500 0.00003
Cl1 0.00062 -0.00080 0.00285
Cl2 0.01302 0.03751 0.04529
Cl3 0.01097 0.01449 -0.02899
Cl4 0.00281 -0.00312 -0.00452
Cl5 -0.00144 0.00014 -0.00230
Cl6 0.00100 0.00064 -0.00026
Cl7 0.00103 -0.00094 0.00130
Cl8 -0.00126 0.00088 -0.00114
Cl9 0.00018 -0.00056 -0.00021
Cl10 -0.00181 -0.00215 0.00049
Cl11 0.00040 0.00070 -0.00177
Cl12 0.00025 0.00212 -0.00381
Cl13 -0.00125 -0.00265 0.00043
Cl14 0.00184 -0.00253 -0.00137
Cl15 0.00264 -0.00079 0.00320
Cl16 -0.00311 -0.00039 -0.00125
Cl17 -0.00039 -0.00100 0.00268
Cl18 -0.00017 -0.00145 0.00019
Cl19 0.00085 0.00141 -0.00009
Cl20 0.00201 0.00304 -0.00110
Cl21 0.00298 0.00339 -0.00044
Cl22 -0.00236 -0.00045 -0.00214
Cl23 -0.02338 0.05866 -0.01482
Cl24 -0.00251 -0.00793 0.00078
K1 -0.00267 0.00152 -0.00099
Zn1 0.00026 -0.00147 0.00122
Zn2 -0.00270 0.00109 0.00030
Zn3 0.00451 0.01378 0.00984
Zn4 -0.00155 -0.00184 -0.00244
Zn5 0.00249 0.00095 0.00304
Zn6 -0.00413 -0.12016 -0.00491
Cs1 -0.00088 0.00006 0.00057
Cs2 -0.00030 0.00202 -0.00022
Cs3 0.00002 -0.00121 0.00009
Cs4 0.00036 -0.00266 -0.00046
Cs5 0.00292 0.00452 0.00010
Cs6 0.00006 0.00311 -0.00051
Au1 -0.00077 -0.00011 -0.00114
Au2 -0.00056 -0.00002 0.00046
Au3 -0.00003 0.00092 -0.00021
Au4 -0.00052 -0.00021 0.00178
Tl1 0.00057 0.00149 0.00048

Zn6 moved by -0.00012 -0.01500 -0.00003
Cl1 0.00181 -0.00135 0.00324
Cl2 -0.01348 -0.03572 -0.04358
Cl3 -0.00842 -0.01367 0.02562
Cl4 -0.00075 0.00113 0.00195
Cl5 -0.00148 0.00041 -0.00264
Cl6 0.00077 -0.00020 0.00066
Cl7 0.00088 -0.00140 0.00106
Cl8 -0.00144 0.00019 -0.00016
Cl9 -0.00005 0.00117 0.00027
Cl10 -0.00139 -0.00063 0.00079
Cl11 0.00036 0.00111 -0.00176
Cl12 0.00057 0.00144 -0.00219
Cl13 -0.00275 -0.00004 -0.00264
Cl14 0.00204 -0.00111 -0.00147
Cl15 0.00216 -0.00020 0.00236
Cl16 -0.00240 0.00032 -0.00017
Cl17 0.00131 -0.00330 -0.00006
Cl18 -0.00014 -0.00204 -0.00009
Cl19 -0.00069 0.00030 -0.00055
Cl20 0.00213 0.00144 -0.00142
Cl21 -0.00480 -0.00241 -0.00032
Cl22 0.00119 0.00198 0.00388
Cl23 0.02320 -0.05347 0.01784
Cl24 0.00117 0.00537 -0.00008
K1 0.00268 -0.00223 0.00286
Zn1 0.00002 0.00011 -0.00009
Zn2 -0.00077 0.00019 0.00164
Zn3 -0.00496 -0.01340 -0.01354
Zn4 -0.00179 0.00294 -0.00121
Zn5 0.00161 -0.00281 -0.00077
Zn6 0.00541 0.11423 0.00681
Cs1 0.00120 0.00109 -0.00110
Cs2 -0.00016 0.00142 -0.00103
Cs3 0.00025 0.00152 0.00038
Cs4 0.00054 0.00329 0.00184
Cs5 -0.00254 -0.00391 0.00162
Cs6 0.00112 -0.00308 -0.00053
Au1 -0.00125 -0.00007 -0.00090
Au2 -0.00025 0.00086 0.00082
Au3 -0.00018 0.00051 -0.00012
Au4 -0.00116 -0.00045 0.00140
Tl1 0.00044 0.00046 0.00139

Zn6 moved by 0.00335 0.00217 0.01446
Cl1 0.00172 -0.00078 0.00322
Cl2 0.02034 0.05027 0.07036
Cl3 -0.02155 -0.02500 0.06851
Cl4 0.00083 -0.00140 0.00018
Cl5 -0.00164 0.00040 -0.00374
Cl6 0.00072 0.00046 -0.00130
Cl7 0.00053 -0.00136 0.00008
Cl8 -0.00110 0.00042 -0.00161
Cl9 -0.00007 0.00066 -0.00106
Cl10 -0.00217 -0.00139 0.00031
Cl11 0.00043 0.00130 -0.00277
Cl12 0.00014 0.00217 -0.00448
Cl13 -0.00283 -0.00180 -0.00119
Cl14 0.00187 -0.00193 -0.00063
Cl15 0.00284 -0.00040 0.00208
Cl16 -0.00321 -0.00063 -0.00205
Cl17 0.00255 -0.00191 0.00165
Cl18 -0.00023 -0.00169 -0.00083
Cl19 -0.00123 0.00054 0.00070
Cl20 0.00187 0.00322 -0.00051
Cl21 0.01461 0.00069 0.00769
Cl22 -0.00046 -0.00116 0.00053
Cl23 0.00575 -0.00503 0.00839
Cl24 -0.00018 -0.00098 0.00253
K1 0.00316 -0.00375 0.00164
Zn1 0.00071 -0.00045 0.00308
Zn2 -0.00109 0.00050 0.00058
Zn3 -0.00251 0.00269 -0.00658
Zn4 -0.00370 0.00078 -0.00885
Zn5 0.00287 -0.00041 0.00307
Zn6 -0.01961 -0.02079 -0.15015
Cs1 0.00056 0.00163 -0.00099
Cs2 -0.00028 0.00137 0.00035
Cs3 -0.00018 0.00164 0.00380
Cs4 0.00220 -0.00261 0.00490
Cs5 0.00158 0.00063 -0.00357
Cs6 -0.00110 0.00254 0.00054
Au1 -0.00134 -0.00001 -0.00006
Au2 -0.00081 0.00035 0.00088
Au3 0.00002 0.00006 0.00049
Au4 -0.00048 -0.00011 0.00202
Tl1 0.00047 0.00128 0.00279

Zn6 moved by -0.00335 -0.00217 -0.01446
Cl1 0.00072 -0.00138 0.00287
Cl2 -0.02170 -0.05182 -0.07108
Cl3 0.02235 0.02368 -0.06864
Cl4 0.00123 -0.00058 -0.00274
Cl5 -0.00128 0.00015 -0.00120
Cl6 0.00104 -0.00001 0.00170
Cl7 0.00137 -0.00098 0.00227
Cl8 -0.00160 0.00065 0.00031
Cl9 0.00021 -0.00006 0.00111
Cl10 -0.00103 -0.00139 0.00097
Cl11 0.00033 0.00050 -0.00075
Cl12 0.00068 0.00140 -0.00151
Cl13 -0.00117 -0.00089 -0.00102
Cl14 0.00201 -0.00171 -0.00222
Cl15 0.00196 -0.00058 0.00347
Cl16 -0.00229 0.00056 0.00063
Cl17 -0.00164 -0.00241 0.00097
Cl18 -0.00008 -0.00180 0.00093
Cl19 0.00138 0.00116 -0.00134
Cl20 0.00226 0.00126 -0.00200
Cl21 -0.01605 0.00041 -0.00864
Cl22 -0.00070 0.00266 0.00123
Cl23 -0.00359 0.00485 -0.00427
Cl24 -0.00117 -0.00163 -0.00182
K1 -0.00318 0.00302 0.00018
Zn1 -0.00043 -0.00091 -0.00196
Zn2 -0.00238 0.00079 0.00137
Zn3 0.00207 -0.00236 0.00281
Zn4 0.00039 0.00033 0.00518
Zn5 0.00124 -0.00144 -0.00081
Zn6 0.02079 0.02569 0.15042
Cs1 -0.00024 -0.00047 0.00046
Cs2 -0.00018 0.00207 -0.00160
Cs3 0.00045 -0.00132 -0.00332
Cs4 -0.00132 0.00326 -0.00356
Cs5 -0.00116 0.00000 0.00529
Cs6 0.00228 -0.00251 -0.00157
Au1 -0.00068 -0.00017 -0.00199
Au2 0.00000 0.00049 0.00040
Au3 -0.00023 0.00136 -0.00082
Au4 -0.00120 -0.00054 0.00116
Tl1 0.00054 0.00067 -0.00092

Cs1 moved by 0.01500 0.00001 0.00002
Cl1 0.00134 -0.00098 0.00320
Cl2 -0.00055 0.00144 0.00204
Cl3 -0.00026 0.00078 -0.00161
Cl4 0.00942 0.00606 0.00431
Cl5 -0.00150 0.00030 -0.00253
Cl6 0.00096 0.00027 -0.00001
Cl7 0.00127 -0.00127 0.00145
Cl8 -0.00062 0.00073 0.00123
Cl9 -0.00060 0.00076 0.00023
Cl10 -0.00059 -0.00181 0.00041
Cl11 0.00045 0.00088 -0.00175
Cl12 0.00071 0.00151 -0.00248
Cl13 -0.00164 -0.00141 -0.00080
Cl14 0.00332 -0.00481 0.00064
Cl15 0.00248 -0.00053 0.00248
Cl16 -0.00275 -0.00002 -0.00077
Cl17 0.00022 -0.00200 0.00078
Cl18 -0.00017 -0.00173 -0.00009
Cl19 0.00082 0.00061 -0.00188
Cl20 0.00242 0.00204 -0.00163
Cl21 0.00282 0.00434 0.00136
Cl22 0.00312 0.00160 -0.00126
Cl23 -0.00102 0.00094 0.00196
Cl24 -0.00191 -0.00150 0.00044
K1 0.00042 -0.00005 0.00066
Zn1 -0.00109 -0.00088 0.00058
Zn2 -0.00289 0.00120 0.00154
Zn3 0.00632 -0.00017 -0.00136
Zn4 -0.00273 0.00077 0.00084
Zn5 0.00255 -0.00279 -0.00108
Zn6 0.00291 -0.00193 -0.00076
Cs1 -0.02320 -0.00711 -0.00938
Cs2 -0.00049 0.00203 -0.00002
Cs3 0.00118 -0.00001 0.00096
Cs4 0.00052 0.00027 0.00039
Cs5 -0.00002 0.00095 0.00027
Cs6 0.00088 -0.00004 -0.00046
Au1 -0.00095 -0.00026 -0.00110
Au2 -0.00044 0.00045 0.00078
Au3 -0.00027 0.00083 -0.00021
Au4 -0.00099 -0.00041 0.00175
Tl1 0.00055 0.00097 0.00088

Cs1 moved by -0.01500 -0.00001 -0.00002
Cl1 0.00110 -0.00112 0.00288
Cl2 0.00070 0.00122 0.00183
Cl3 0.00280 -0.00029 -0.00199
Cl4 -0.00694 -0.00770 -0.00663
Cl5 -0.00142 0.00025 -0.00242
Cl6 0.00080 0.00017 0.00042
Cl7 0.00064 -0.00108 0.00091
Cl8 -0.00211 0.00034 -0.00258
Cl9 0.00074 -0.00015 -0.00018
Cl10 -0.00262 -0.00097 0.00088
Cl11 0.00031 0.00093 -0.00177
Cl12 0.00010 0.00206 -0.00351
Cl13 -0.00235 -0.00127 -0.00140
Cl14 0.00060 0.00117 -0.00349
Cl15 0.00232 -0.00045 0.00306
Cl16 -0.00275 -0.00005 -0.00064
Cl17 0.00071 -0.00231 0.00184
Cl18 -0.00014 -0.00176 0.00018
Cl19 -0.00070 0.00109 0.00128
Cl20 0.00171 0.00244 -0.00088
Cl21 -0.00439 -0.00342 -0.00221
Cl22 -0.00464 -0.00004 0.00314
Cl23 0.00293 -0.00055 0.00195
Cl24 0.00055 -0.00113 0.00027
K1 -0.00043 -0.00067 0.00117
Zn1 0.00139 -0.00048 0.00053
Zn2 -0.00059 0.00007 0.00043
Zn3 -0.00674 0.00051 -0.00236
Zn4 -0.00056 0.00035 -0.00456
Zn5 0.00157 0.00095 0.00336
Zn6 -0.00480 0.00021 -0.00013
Cs1 0.02363 0.00800 0.00861
Cs2 0.00002 0.00141 -0.00123
Cs3 -0.00091 0.00033 -0.00047
Cs4 0.00038 0.00037 0.00098
Cs5 0.00042 -0.00033 0.00145
Cs6 0.00031 0.00006 -0.00059
Au1 -0.00108 0.00008 -0.00095
Au2 -0.00038 0.00040 0.00049
Au3 0.00006 0.00060 -0.00012
Au4 -0.00070 -0.00025 0.00143
Tl1 0.00046 0.00098 0.00099

Cs1 moved by 0.00012 0.01500 0.00003
Cl1 0.00176 0.00937 0.00161
Cl2 -0.00025 0.00087 0.00152
Cl3 0.00178 -0.00010 -0.00178
Cl4 0.00701 0.00355 0.00240
Cl5 -0.00091 0.00020 -0.00164
Cl6 0.00083 0.00027 0.00021
Cl7 0.00090 -0.00118 0.00163
Cl8 -0.00144 0.00058 -0.00144
Cl9 0.00062 -0.00018 -0.00037
Cl10 -0.00133 0.00160 0.00146
Cl11 0.00042 0.00076 -0.00177
Cl12 0.00031 0.00244 -0.00349
Cl13 -0.00248 -0.00117 -0.00041
Cl14 -0.00144 0.00640 -0.00649
Cl15 0.00240 -0.00043 0.00375
Cl16 -0.00272 -0.00013 -0.00072
Cl17 0.00021 -0.00163 0.00089
Cl18 -0.00010 -0.00160 -0.00004
Cl19 -0.00004 0.00272 0.00163
Cl20 0.00225 0.00177 -0.00166
Cl21 0.00237 0.00357 0.00081
Cl22 -0.00129 0.00154 0.00111
Cl23 0.00073 0.00182 0.00245
Cl24 -0.00062 -0.00174 0.00064
K1 0.00040 0.00160 0.00067
Zn1 0.00045 -0.00138 0.00000
Zn2 -0.00060 -0.00179 -0.00220
Zn3 0.00119 -0.00084 -0.00337
Zn4 -0.00171 0.00045 0.00083
Zn5 -0.00036 -0.00194 0.00274
Zn6 0.00073 -0.00137 0.00034
Cs1 -0.00752 -0.03156 -0.00017
Cs2 -0.00003 0.00221 0.00019
Cs3 -0.00021 -0.00053 0.00018
Cs4 0.00044 0.00014 0.00085
Cs5 0.00090 0.00341 0.00080
Cs6 0.00031 0.00027 -0.00096
Au1 -0.00193 -0.00035 -0.00304
Au2 -0.00046 0.00036 0.00063
Au3 -0.00013 0.00112 -0.00018
Au4 -0.00095 -0.00034 0.00166
Tl1 0.00049 0.00129 0.00071

Cs1 moved by -0.00012 -0.01500 -0.00003
Cl1 0.00067 -0.01220 0.00465
Cl2 0.00040 0.00179 0.00234
Cl3 0.00076 0.00056 -0.00182
Cl4 -0.00476 -0.00547 -0.00487
Cl5 -0.00202 0.00035 -0.00332
Cl6 0.00093 0.00017 0.00020
Cl7 0.00101 -0.00117 0.00073
Cl8 -0.00127 0.00049 0.00008
Cl9 -0.00048 0.00080 0.00043
Cl10 -0.00192 -0.00417 -0.00005
Cl11 0.00033 0.00105 -0.00176
Cl12 0.00050 0.00112 -0.00250
Cl13 -0.00151 -0.00151 -0.00179
Cl14 0.00519 -0.00975 0.00333
Cl15 0.00240 -0.00055 0.00180
Cl16 -0.00279 0.00005 -0.00069
Cl17 0.00072 -0.00268 0.00173
Cl18 -0.00022 -0.00189 0.00014
Cl19 0.00017 -0.00100 -0.00225
Cl20 0.00189 0.00271 -0.00085
Cl21 -0.00386 -0.00253 -0.00161
Cl22 0.00015 0.00000 0.00064
Cl23 0.00116 -0.00145 0.00146
Cl24 -0.00073 -0.00086 0.00006
K1 -0.00044 -0.00231 0.00116
Zn1 -0.00016 0.00005 0.00111
Zn2 -0.00287 0.00305 0.00415
Zn3 -0.00162 0.00114 -0.00034
Zn4 -0.00160 0.00069 -0.00454
Zn5 0.00444 0.00004 -0.00050
Zn6 -0.00264 -0.00030 -0.00122
Cs1 0.00796 0.03291 -0.00031
Cs2 -0.00043 0.00121 -0.00143
Cs3 0.00048 0.00086 0.00029
Cs4 0.00046 0.00051 0.00052
Cs5 -0.00047 -0.00279 0.00090
Cs6 0.00087 -0.00024 -0.00008
Au1 -0.00008 0.00017 0.00102
Au2 -0.00036 0.00049 0.00064
Au3 -0.00008 0.00031 -0.00014
Au4 -0.00074 -0.00032 0.00152
Tl1 0.00052 0.00066 0.00116

Cs1 moved by 0.00335 0.00217 0.01446
Cl1 0.00140 -0.00189 0.00407
Cl2 -0.00018 0.00103 0.00187
Cl3 0.00056 0.00019 -0.00032
Cl4 0.00753 0.00415 0.00379
Cl5 -0.00175 0.00047 -0.00295
Cl6 0.00068 0.00045 -0.00130
Cl7 0.00133 -0.00034 0.00092
Cl8 0.00215 0.00070 0.01313
Cl9 0.00050 -0.00013 -0.00039
Cl10 -0.00111 0.00021 0.00222
Cl11 0.00048 0.00104 -0.00246
Cl12 0.00126 0.00161 -0.00367
Cl13 -0.00099 -0.00068 -0.00220
Cl14 0.00407 -0.00658 0.00302
Cl15 0.00237 -0.00001 0.00094
Cl16 -0.00251 -0.00009 -0.00134
Cl17 -0.00051 -0.00213 0.00007
Cl18 -0.00034 -0.00171 -0.00084
Cl19 -0.00135 0.00291 0.00754
Cl20 0.00225 0.00152 -0.00214
Cl21 0.00175 0.00320 0.00187
Cl22 -0.00135 0.00127 0.00234
Cl23 0.00100 0.00112 0.00348
Cl24 -0.00134 -0.00179 0.00150
K1 -0.00031 0.00025 -0.00029
Zn1 -0.00249 -0.00217 0.00415
Zn2 -0.00239 -0.00229 0.00521
Zn3 0.00196 -0.00034 -0.00571
Zn4 0.00122 0.00309 0.00151
Zn5 -0.00032 -0.00095 0.00165
Zn6 0.00150 -0.00036 -0.00154
Cs1 -0.01489 -0.00563 -0.04261
Cs2 0.00027 0.00254 0.00097
Cs3 0.00112 -0.00032 0.00107
Cs4 0.00000 0.00051 0.00183
Cs5 -0.00030 0.00044 -0.00054
Cs6 0.00101 -0.00024 0.00008
Au1 -0.00092 -0.00071 -0.00122
Au2 -0.00020 0.00063 0.00130
Au3 0.00011 0.00038 0.00025
Au4 -0.00135 -0.00039 0.00225
Tl1 0.00007 0.00102 0.00249

Cs1 moved by -0.00335 -0.00217 -0.01446
Cl1 0.00104 -0.00024 0.00202
Cl2 0.00032 0.00163 0.00198
Cl3 0.00199 0.00028 -0.00328
Cl4 -0.00523 -0.00597 -0.00630
Cl5 -0.00117 0.00008 -0.00200
Cl6 0.00108 -0.00001 0.00170
Cl7 0.00058 -0.00199 0.00144
Cl8 -0.00472 0.00031 -0.01358
Cl9 -0.00036 0.00075 0.00046
Cl10 -0.00212 -0.00289 -0.00088
Cl11 0.00028 0.00077 -0.00106
Cl12 -0.00043 0.00194 -0.00232
Cl13 -0.00302 -0.00201 -0.00001
Cl14 -0.00023 0.00312 -0.00598
Cl15 0.00243 -0.00098 0.00461
Cl16 -0.00300 0.00001 -0.00008
Cl17 0.00145 -0.00219 0.00256
Cl18 0.00003 -0.00177 0.00094
Cl19 0.00157 -0.00133 -0.00871
Cl20 0.00189 0.00297 -0.00037
Cl21 -0.00324 -0.00220 -0.00266
Cl22 0.00020 0.00027 -0.00059
Cl23 0.00089 -0.00075 0.00043
Cl24 -0.00001 -0.00082 -0.00080
K1 0.00029 -0.00095 0.00211
Zn1 0.00275 0.00080 -0.00301
Zn2 -0.00108 0.00361 -0.00329
Zn3 -0.00237 0.00064 0.00200
Zn4 -0.00458 -0.00202 -0.00524
Zn5 0.00440 -0.00092 0.00057
Zn6 -0.00341 -0.00132 0.00068
Cs1 0.01500 0.00662 0.04188
Cs2 -0.00073 0.00091 -0.00222
Cs3 -0.00083 0.00064 -0.00060
Cs4 0.00090 0.00013 -0.00046
Cs5 0.00071 0.00018 0.00227
Cs6 0.00017 0.00027 -0.00111
Au1 -0.00111 0.00053 -0.00084
Au2 -0.00061 0.00022 -0.00002
Au3 -0.00032 0.00105 -0.00058
Au4 -0.00033 -0.00027 0.00093
Tl1 0.00094 0.00093 -0.00063

Cs2 moved by 0.01500 0.00001 0.00002
Cl1 0.00143 -0.00094 0.00291
Cl2 0.00003 0.00136 0.00199
Cl3 0.00122 0.00020 -0.00166
Cl4 0.00173 -0.00168 -0.00295
Cl5 -0.00112 0.00277 -0.00176
Cl6 0.00129 0.00027 0.00056
Cl7 0.00070 -0.00092 0.00101
Cl8 -0.00023 0.00364 0.00081
Cl9 -0.00015 0.00142 -0.00049
Cl10 0.00266 -0.00157 0.00666
Cl11 0.00690 -0.00026 -0.00718
Cl12 -0.00086 0.00169 -0.00307
Cl13 -0.00215 -0.00128 -0.00159
Cl14 0.00206 -0.00189 -0.00180
Cl15 0.00243 -0.00049 0.00315
Cl16 -0.00321 -0.00066 -0.00072
Cl17 0.00081 -0.00244 0.00147
Cl18 0.00551 -0.00665 0.00583
Cl19 0.00018 0.00089 -0.00053
Cl20 0.00219 0.00222 -0.00138
Cl21 -0.00074 0.00053 -0.00038
Cl22 -0.00148 0.00075 0.00064
Cl23 0.00084 0.00036 0.00210
Cl24 -0.00095 -0.00141 0.00058
K1 0.00084 -0.00042 0.00102
Zn1 0.00051 0.00017 -0.00019
Zn2 -0.00171 0.00066 0.00155
Zn3 0.00080 -0.00021 -0.00244
Zn4 -0.00204 0.00075 -0.00174
Zn5 0.00747 -0.00158 0.00113
Zn6 -0.00076 -0.00091 -0.00052
Cs1 -0.00010 0.00078 0.00029
Cs2 -0.02717 0.00491 -0.00827
Cs3 0.00047 -0.00114 -0.00019
Cs4 0.00111 0.00051 0.00052
Cs5 -0.00010 0.00044 0.00091
Cs6 0.00049 -0.00018 -0.00105
Au1 -0.00168 -0.00088 -0.00097
Au2 -0.00172 -0.00021 0.00075
Au3 0.00124 -0.00125 0.00048
Au4 -0.00088 -0.00037 0.00167
Tl1 0.00416 0.00307 0.00284

Cs2 moved by -0.01500 -0.00001 -0.00002
Cl1 0.00100 -0.00121 0.00317
Cl2 0.00012 0.00130 0.00187
Cl3 0.00132 0.00027 -0.00194
Cl4 0.00034 -0.00030 0.00036
Cl5 -0.00183 -0.00226 -0.00320
Cl6 0.00046 0.00017 -0.00017
Cl7 0.00121 -0.00142 0.00135
Cl8 -0.00246 -0.00258 -0.00212
Cl9 0.00047 -0.00078 0.00048
Cl10 -0.00609 -0.00120 -0.00565
Cl11 -0.00650 0.00218 0.00394
Cl12 0.00168 0.00190 -0.00292
Cl13 -0.00185 -0.00140 -0.00062
Cl14 0.00182 -0.00176 -0.00104
Cl15 0.00238 -0.00049 0.00241
Cl16 -0.00229 0.00057 -0.00070
Cl17 0.00012 -0.00187 0.00115
Cl18 -0.00573 0.00299 -0.00555
Cl19 -0.00003 0.00081 -0.00010
Cl20 0.00195 0.00226 -0.00113
Cl21 -0.00061 0.00058 -0.00036
Cl22 0.00033 0.00079 0.00113
Cl23 0.00105 0.00001 0.00181
Cl24 -0.00040 -0.00120 0.00012
K1 -0.00086 -0.00028 0.00080
Zn1 -0.00020 -0.00154 0.00130
Zn2 -0.00177 0.00062 0.00039
Zn3 -0.00125 0.00053 -0.00129
Zn4 -0.00128 0.00037 -0.00196
Zn5 -0.00338 -0.00030 0.00109
Zn6 -0.00114 -0.00077 -0.00035
Cs1 0.00042 0.00038 -0.00081
Cs2 0.02703 -0.00142 0.00692
Cs3 -0.00021 0.00145 0.00066
Cs4 -0.00021 0.00013 0.00085
Cs5 0.00051 0.00018 0.00081
Cs6 0.00070 0.00021 0.00002
Au1 -0.00032 0.00068 -0.00105
Au2 0.00091 0.00107 0.00051
Au3 -0.00150 0.00273 -0.00080
Au4 -0.00081 -0.00029 0.00151
Tl1 -0.00312 -0.00108 -0.00091

Cs2 moved by 0.00012 0.01500 0.00003
Cl1 0.00167 -0.00157 0.00392
Cl2 0.00005 0.00125 0.00207
Cl3 0.00106 -0.00008 -0.00148
Cl4 0.00081 0.00006 0.00043
Cl5 0.00162 0.01474 0.00165
Cl6 0.00055 -0.00059 0.00059
Cl7 0.00084 -0.00242 0.00093
Cl8 0.00098 0.00805 0.00293
Cl9 0.00038 0.00165 -0.00006
Cl10 -0.00167 -0.00094 0.00055
Cl11 -0.00127 0.00136 -0.00081
Cl12 -0.00031 0.00207 -0.00321
Cl13 -0.00222 -0.00130 -0.00169
Cl14 0.00198 -0.00181 -0.00188
Cl15 0.00211 0.00049 0.00299
Cl16 -0.00246 -0.00080 -0.00094
Cl17 0.00032 -0.00180 0.00166
Cl18 -0.00576 0.00314 -0.00557
Cl19 0.00011 0.00122 -0.00031
Cl20 0.00197 0.00200 -0.00064
Cl21 -0.00072 0.00043 -0.00012
Cl22 -0.00032 0.00094 0.00089
Cl23 0.00101 -0.00015 0.00176
Cl24 -0.00040 -0.00091 0.00010
K1 -0.00026 -0.00048 0.00069
Zn1 0.00265 0.00211 -0.00005
Zn2 -0.00127 -0.00003 0.00209
Zn3 -0.00135 0.00023 -0.00099
Zn4 -0.00167 0.00045 -0.00261
Zn5 0.00264 -0.00238 0.00166
Zn6 -0.00093 -0.00054 -0.00085
Cs1 0.00047 0.00108 0.00045
Cs2 0.00265 -0.04257 -0.00226
Cs3 -0.00089 0.00295 0.00074
Cs4 0.00027 0.00004 0.00042
Cs5 0.00040 -0.00001 0.00055
Cs6 0.00048 0.00027 -0.00005
Au1 -0.00323 0.00793 -0.00624
Au2 0.00015 0.00318 -0.00114
Au3 -0.00171 0.00158 0.00002
Au4 -0.00100 0.00007 0.00139
Tl1 0.00228 0.00110 0.00239

Cs2 moved by -0.00012 -0.01500 -0.00003
Cl1 0.00077 -0.00058 0.00217
Cl2 0.00010 0.00141 0.00180
Cl3 0.00148 0.00055 -0.00211
Cl4 0.00127 -0.00203 -0.00303
Cl5 -0.00436 -0.01335 -0.00640
Cl6 0.00122 0.00103 -0.00020
Cl7 0.00107 0.00008 0.00143
Cl8 -0.00388 -0.00750 -0.00443
Cl9 -0.00024 -0.00104 0.00012
Cl10 -0.00150 -0.00184 0.00076
Cl11 0.00203 0.00044 -0.00272
Cl12 0.00114 0.00148 -0.00277
Cl13 -0.00178 -0.00139 -0.00052
Cl14 0.00190 -0.00184 -0.00096
Cl15 0.00269 -0.00148 0.00258
Cl16 -0.00304 0.00073 -0.00048
Cl17 0.00061 -0.00252 0.00096
Cl18 0.00563 -0.00673 0.00588
Cl19 0.00004 0.00047 -0.00032
Cl20 0.00217 0.00248 -0.00187
Cl21 -0.00063 0.00067 -0.00062
Cl22 -0.00084 0.00058 0.00087
Cl23 0.00087 0.00052 0.00215
Cl24 -0.00095 -0.00169 0.00060
K1 0.00024 -0.00024 0.00113
Zn1 -0.00240 -0.00347 0.00117
Zn2 -0.00220 0.00132 -0.00015
Zn3 0.00091 0.00008 -0.00272
Zn4 -0.00166 0.00067 -0.00109
Zn5 0.00147 0.00054 0.00057
Zn6 -0.00097 -0.00114 -0.00002
Cs1 -0.00015 0.00009 -0.00097
Cs2 -0.00327 0.04562 0.00092
Cs3 0.00119 -0.00264 -0.00027
Cs4 0.00063 0.00061 0.00095
Cs5 0.00001 0.00062 0.00118
Cs6 0.00070 -0.00025 -0.00099
Au1 0.00115 -0.00781 0.00402
Au2 -0.00095 -0.00240 0.00247
Au3 0.00147 -0.00015 -0.00034
Au4 -0.00068 -0.00073 0.00179
Tl1 -0.00126 0.00084 -0.00052

Cs2 moved by 0.00335 0.00217 0.01446
Cl1 0.00136 -0.00080 0.00327
Cl2 0.00011 0.00120 0.00120
Cl3 0.00142 0.00032 -0.00217
Cl4 0.00055 0.00084 0.00318
Cl5 -0.00034 0.00506 -0.00097
Cl6 0.00135 0.00022 0.00123
Cl7 0.00073 -0.00176 0.00172
Cl8 -0.00041 0.00487 0.00234
Cl9 -0.00066 0.00091 0.00156
Cl10 0.00364 -0.00159 0.00791
Cl11 -0.00329 0.00139 0.00132
Cl12 -0.00006 0.00123 -0.00166
Cl13 -0.00273 -0.00145 -0.00209
Cl14 0.00202 -0.00208 -0.00330
Cl15 0.00164 0.00076 0.00460
Cl16 -0.00320 -0.00054 -0.00061
Cl17 0.00052 -0.00169 0.00043
Cl18 0.00641 -0.00729 0.00633
Cl19 -0.00004 0.00118 -0.00116
Cl20 0.00230 0.00212 -0.00181
Cl21 -0.00038 0.00060 -0.00135
Cl22 -0.00048 0.00012 0.00083
Cl23 0.00105 -0.00062 0.00081
Cl24 -0.00016 -0.00077 -0.00067
K1 0.00034 -0.00105 0.00116
Zn1 0.00133 0.00048 -0.00203
Zn2 -0.00059 0.00008 0.00449
Zn3 -0.00262 0.00063 0.00082
Zn4 -0.00175 0.00032 -0.00032
Zn5 0.00505 0.00042 -0.00082
Zn6 -0.00131 -0.00043 0.00049
Cs1 0.00073 0.00146 0.00131
Cs2 -0.01308 -0.00522 -0.02943
Cs3 -0.00032 0.00086 -0.00142
Cs4 0.00076 0.00011 0.00106
Cs5 0.00026 -0.00010 0.00247
Cs6 0.00003 0.00042 0.00058
Au1 -0.00138 -0.00202 -0.00156
Au2 -0.00149 -0.00175 0.00126
Au3 -0.00049 0.00135 -0.00135
Au4 -0.00077 -0.00039 0.00185
Tl1 0.00398 0.00263 0.00049

Cs2 moved by -0.00335 -0.00217 -0.01446
Cl1 0.00107 -0.00135 0.00280
Cl2 0.00004 0.00147 0.00267
Cl3 0.00113 0.00016 -0.00144
Cl4 0.00164 -0.00294 -0.00604
Cl5 -0.00258 -0.00445 -0.00400
Cl6 0.00041 0.00023 -0.00083
Cl7 0.00118 -0.00058 0.00064
Cl8 -0.00232 -0.00390 -0.00364
Cl9 0.00081 -0.00030 -0.00150
Cl10 -0.00720 -0.00117 -0.00694
Cl11 0.00397 0.00044 -0.00482
Cl12 0.00088 0.00233 -0.00434
Cl13 -0.00128 -0.00124 -0.00012
Cl14 0.00186 -0.00157 0.00046
Cl15 0.00320 -0.00165 0.00122
Cl16 -0.00231 0.00046 -0.00081
Cl17 0.00041 -0.00262 0.00218
Cl18 -0.00653 0.00357 -0.00608
Cl19 0.00019 0.00053 0.00053
Cl20 0.00184 0.00236 -0.00069
Cl21 -0.00097 0.00050 0.00061
Cl22 -0.00068 0.00141 0.00093
Cl23 0.00084 0.00099 0.00310
Cl24 -0.00120 -0.00185 0.00137
K1 -0.00036 0.00035 0.00067
Zn1 -0.00105 -0.00183 0.00314
Zn2 -0.00286 0.00121 -0.00252
Zn3 0.00221 -0.00033 -0.00455
Zn4 -0.00157 0.00080 -0.00338
Zn5 -0.00098 -0.00228 0.00308
Zn6 -0.00060 -0.00127 -0.00136
Cs1 -0.00041 -0.00031 -0.00184
Cs2 0.01268 0.00897 0.02839
Cs3 0.00059 -0.00053 0.00190
Cs4 0.00014 0.00053 0.00031
Cs5 0.00015 0.00072 -0.00075
Cs6 0.00115 -0.00039 -0.00162
Au1 -0.00063 0.00183 -0.00045
Au2 0.00068 0.00257 0.00001
Au3 0.00029 0.00007 0.00102
Au4 -0.00091 -0.00027 0.00132
Tl1 -0.00292 -0.00066 0.00136

Cs3 moved by 0.01500 0.00001 0.00002
Cl1 0.00046 -0.00133 0.00250
Cl2 0.00006 0.00135 0.00195
Cl3 0.00171 0.00044 -0.00151
Cl4 0.00275 -0.00156 -0.00137
Cl5 0.00267 0.00632 -0.00611
Cl6 -0.00015 0.00014 0.00025
Cl7 0.00576 -0.00415 -0.00007
Cl8 0.00665 -0.00266 0.00122
Cl9 0.00055 -0.00045 -0.00002
Cl10 -0.00288 -0.00180 0.00090
Cl11 0.00006 0.00097 -0.00195
Cl12 0.00322 0.00484 -0.00091
Cl13 -0.00185 -0.00130 -0.00120
Cl14 0.00187 -0.00176 -0.00141
Cl15 0.00271 -0.00047 0.00291
Cl16 -0.00100 -0.00023 0.00000
Cl17 0.00017 -0.00190 0.00158
Cl18 0.00058 -0.00252 -0.00109
Cl19 0.00013 0.00087 -0.00031
Cl20 0.00225 0.00206 -0.00109
Cl21 -0.00089 0.00058 -0.00012
Cl22 0.00431 0.00247 -0.00303
Cl23 0.00126 0.00019 0.00211
Cl24 -0.00032 -0.00158 0.00059
K1 0.00053 -0.00076 0.00026
Zn1 0.00712 -0.00004 0.00019
Zn2 -0.00197 0.00054 0.00087
Zn3 -0.00301 0.00127 -0.00276
Zn4 -0.00151 0.00059 -0.00248
Zn5 0.00400 0.00227 0.00016
Zn6 -0.00095 -0.00097 -0.00073
Cs1 0.00121 0.00023 0.00056
Cs2 0.00011 0.00068 -0.00102
Cs3 -0.03757 -0.00538 0.00692
Cs4 0.00045 0.00043 0.00121
Cs5 -0.00002 0.00035 0.00112
Cs6 0.00075 0.00004 -0.00055
Au1 0.00185 0.00223 0.00067
Au2 0.00071 -0.00033 -0.00148
Au3 0.00062 -0.00032 0.00046
Au4 -0.00179 -0.00003 0.00160
Tl1 -0.00060 0.00067 0.00117

Cs3 moved by -0.01500 -0.00001 -0.00002
Cl1 0.00198 -0.00082 0.00359
Cl2 0.00008 0.00131 0.00191
Cl3 0.00084 0.00006 -0.00207
Cl4 -0.00070 -0.00039 -0.00121
Cl5 -0.00566 -0.00596 0.00126
Cl6 0.00190 0.00030 0.00014
Cl7 -0.00352 0.00163 0.00243
Cl8 -0.01000 0.00389 -0.00256
Cl9 -0.00040 0.00106 0.00008
Cl10 -0.00032 -0.00098 0.00038
Cl11 0.00070 0.00084 -0.00157
Cl12 -0.00218 -0.00114 -0.00498
Cl13 -0.00215 -0.00138 -0.00101
Cl14 0.00201 -0.00189 -0.00142
Cl15 0.00209 -0.00051 0.00264
Cl16 -0.00449 0.00014 -0.00138
Cl17 0.00077 -0.00241 0.00104
Cl18 -0.00088 -0.00099 0.00117
Cl19 0.00001 0.00083 -0.00032
Cl20 0.00189 0.00242 -0.00143
Cl21 -0.00046 0.00052 -0.00062
Cl22 -0.00533 -0.00083 0.00462
Cl23 0.00062 0.00018 0.00180
Cl24 -0.00103 -0.00103 0.00011
K1 -0.00056 0.00005 0.00157
Zn1 -0.00684 -0.00131 0.00095
Zn2 -0.00150 0.00074 0.00107
Zn3 0.00257 -0.00097 -0.00096
Zn4 -0.00181 0.00053 -0.00122
Zn5 0.00010 -0.00411 0.00206
Zn6 -0.00096 -0.00073 -0.00012
Cs1 -0.00089 0.00094 -0.00109
Cs2 -0.00056 0.00276 -0.00023
Cs3 0.03792 0.00568 -0.00648
Cs4 0.00045 0.00021 0.00017
Cs5 0.00044 0.00027 0.00060
Cs6 0.00043 -0.00001 -0.00048
Au1 -0.00394 -0.00249 -0.00273
Au2 -0.00153 0.00119 0.00280
Au3 -0.00081 0.00175 -0.00079
Au4 0.00011 -0.00063 0.00157
Tl1 0.00160 0.00129 0.00070

Cs3 moved by 0.00012 0.01500 0.00003
Cl1 0.00071 -0.00111 0.00227
Cl2 0.00010 0.00133 0.00145
Cl3 0.00155 0.00319 0.00075
Cl4 0.00031 0.00011 -0.00134
Cl5 0.00470 0.00875 -0.00802
Cl6 0.00095 0.00082 0.00004
Cl7 -0.00196 0.00118 0.00192
Cl8 -0.00372 0.00182 -0.00101
Cl9 -0.00002 -0.00223 -0.00004
Cl10 -0.00195 -0.00209 0.00084
Cl11 0.00056 0.00031 -0.00166
Cl12 0.00250 0.00420 -0.00184
Cl13 -0.00203 -0.00144 -0.00080
Cl14 0.00188 -0.00188 -0.00124
Cl15 0.00232 -0.00077 0.00304
Cl16 -0.00348 0.00069 -0.00121
Cl17 0.00052 -0.00223 0.00113
Cl18 -0.00017 0.00267 0.00529
Cl19 0.00014 0.00087 -0.00042
Cl20 0.00198 0.00243 -0.00146
Cl21 -0.00029 0.00089 -0.00069
Cl22 0.00177 0.00185 -0.00134
Cl23 0.00092 0.00128 0.00236
Cl24 -0.00096 -0.00210 0.00085
K1 -0.00036 0.00067 0.00132
Zn1 0.00008 -0.00393 0.00027
Zn2 -0.00168 0.00081 0.00072
Zn3 0.00058 0.00066 -0.00463
Zn4 -0.00177 0.00032 -0.00133
Zn5 0.00393 0.00166 0.00044
Zn6 -0.00158 -0.00221 0.00146
Cs1 0.00000 -0.00011 -0.00061
Cs2 -0.00154 0.00452 -0.00003
Cs3 -0.00556 -0.02642 -0.00101
Cs4 0.00067 0.00025 0.00116
Cs5 0.00017 0.00105 0.00091
Cs6 0.00056 0.00008 -0.00073
Au1 0.00204 0.00123 0.00080
Au2 -0.00161 -0.00058 0.00125
Au3 -0.00007 0.00137 -0.00040
Au4 -0.00040 -0.00058 0.00146
Tl1 0.00021 0.00266 0.00008

Cs3 moved by -0.00012 -0.01500 -0.00003
Cl1 0.00173 -0.00104 0.00382
Cl2 0.00005 0.00133 0.00241
Cl3 0.00100 -0.00276 -0.00448
Cl4 0.00170 -0.00200 -0.00130
Cl5 -0.00793 -0.00853 0.00330
Cl6 0.00082 -0.00038 0.00036
Cl7 0.00394 -0.00354 0.00044
Cl8 0.00103 -0.00078 -0.00029
Cl9 0.00013 0.00284 0.00010
Cl10 -0.00125 -0.00068 0.00044
Cl11 0.00020 0.00150 -0.00186
Cl12 -0.00160 -0.00060 -0.00411
Cl13 -0.00197 -0.00125 -0.00142
Cl14 0.00200 -0.00177 -0.00160
Cl15 0.00248 -0.00021 0.00251
Cl16 -0.00202 -0.00077 -0.00019
Cl17 0.00041 -0.00208 0.00149
Cl18 -0.00017 -0.00607 -0.00499
Cl19 0.00001 0.00083 -0.00021
Cl20 0.00216 0.00205 -0.00105
Cl21 -0.00106 0.00021 -0.00005
Cl22 -0.00289 -0.00030 0.00306
Cl23 0.00097 -0.00090 0.00155
Cl24 -0.00040 -0.00051 -0.00014
K1 0.00034 -0.00137 0.00050
Zn1 0.00020 0.00258 0.00084
Zn2 -0.00179 0.00047 0.00123
Zn3 -0.00099 -0.00036 0.00089
Zn4 -0.00155 0.00080 -0.00237
Zn5 0.00021 -0.00355 0.00180
Zn6 -0.00032 0.00052 -0.00233
Cs1 0.00032 0.00128 0.00009
Cs2 0.00105 -0.00107 -0.00121
Cs3 0.00604 0.02699 0.00127
Cs4 0.00023 0.00039 0.00021
Cs5 0.00024 -0.00043 0.00081
Cs6 0.00062 -0.00005 -0.00031
Au1 -0.00414 -0.00144 -0.00287
Au2 0.00080 0.00142 0.00002
Au3 -0.00014 0.00007 0.00007
Au4 -0.00128 -0.00008 0.00172
Tl1 0.00080 -0.00071 0.00182

Cs3 moved by 0.00335 0.00217 0.01446
Cl1 0.00091 -0.00140 0.00347
Cl2 -0.00003 0.00089 0.00019
Cl3 0.00165 0.00401 0.00233
Cl4 0.00135 -0.00095 -0.00060
Cl5 -0.00242 -0.00168 -0.00089
Cl6 0.00119 0.00032 0.00071
Cl7 0.00150 -0.00123 0.00167
Cl8 0.00041 -0.00040 0.00081
Cl9 0.00011 0.00010 0.00134
Cl10 -0.00160 -0.00130 0.00143
Cl11 0.00019 0.00067 -0.00160
Cl12 0.00307 0.00363 0.00016
Cl13 -0.00207 -0.00125 -0.00182
Cl14 0.00198 -0.00187 -0.00225
Cl15 0.00252 -0.00058 0.00229
Cl16 -0.00097 -0.00007 0.00143
Cl17 0.00072 -0.00246 0.00029
Cl18 -0.00039 0.00418 0.00771
Cl19 0.00009 0.00070 -0.00103
Cl20 0.00267 0.00189 -0.00213
Cl21 0.00040 0.00069 -0.00184
Cl22 -0.00299 -0.00013 0.00500
Cl23 0.00096 0.00037 0.00080
Cl24 -0.00033 -0.00092 -0.00029
K1 -0.00092 0.00026 0.00067
Zn1 0.00215 -0.00125 -0.00167
Zn2 -0.00180 0.00077 0.00216
Zn3 -0.00123 -0.00131 0.00029
Zn4 -0.00213 0.00102 0.00042
Zn5 0.00163 -0.00105 -0.00266
Zn6 -0.00238 -0.00121 0.00365
Cs1 0.00105 0.00035 0.00056
Cs2 -0.00075 0.00238 -0.00227
Cs3 -0.00267 -0.00612 -0.02595
Cs4 0.00119 0.00079 0.00209
Cs5 0.00081 0.00051 0.00192
Cs6 0.00044 -0.00007 0.00026
Au1 0.00016 0.00127 -0.00189
Au2 -0.00309 0.00030 0.00251
Au3 0.00008 0.00080 -0.00042
Au4 -0.00203 -0.00052 0.00265
Tl1 0.00058 -0.00011 0.00050

Cs3 moved by -0.00335 -0.00217 -0.01446
Cl1 0.00153 -0.00076 0.00260
Cl2 0.00018 0.00177 0.00367
Cl3 0.00092 -0.00378 -0.00629
Cl4 0.00069 -0.00097 -0.00201
Cl5 -0.00049 0.00225 -0.00408
Cl6 0.00057 0.00012 -0.00030
Cl7 0.00038 -0.00110 0.00070
Cl8 -0.00311 0.00148 -0.00208
Cl9 0.00003 0.00052 -0.00128
Cl10 -0.00160 -0.00147 -0.00015
Cl11 0.00056 0.00114 -0.00191
Cl12 -0.00215 0.00000 -0.00611
Cl13 -0.00192 -0.00144 -0.00038
Cl14 0.00191 -0.00178 -0.00059
Cl15 0.00228 -0.00040 0.00327
Cl16 -0.00444 -0.00007 -0.00266
Cl17 0.00022 -0.00185 0.00233
Cl18 0.00001 -0.00737 -0.00724
Cl19 0.00006 0.00100 0.00040
Cl20 0.00148 0.00259 -0.00038
Cl21 -0.00176 0.00042 0.00110
Cl22 0.00189 0.00171 -0.00328
Cl23 0.00092 0.00000 0.00312
Cl24 -0.00103 -0.00169 0.00099
K1 0.00091 -0.00097 0.00117
Zn1 -0.00186 -0.00011 0.00276
Zn2 -0.00167 0.00052 -0.00022
Zn3 0.00082 0.00164 -0.00401
Zn4 -0.00119 0.00010 -0.00412
Zn5 0.00245 -0.00083 0.00491
Zn6 0.00048 -0.00049 -0.00454
Cs1 -0.00074 0.00082 -0.00108
Cs2 0.00029 0.00105 0.00101
Cs3 0.00281 0.00625 0.02625
Cs4 -0.00028 -0.00014 -0.00071
Cs5 -0.00040 0.00011 -0.00019
Cs6 0.00074 0.00009 -0.00130
Au1 -0.00219 -0.00146 -0.00013
Au2 0.00222 0.00055 -0.00120
Au3 -0.00029 0.00064 0.00009
Au4 0.00034 -0.00014 0.00053
Tl1 0.00042 0.00205 0.00135

Cs4 moved by 0.01500 0.00001 0.00002
Cl1 0.00116 -0.00109 0.00303
Cl2 0.00131 -0.00108 0.00389
Cl3 0.00136 0.00029 -0.00230
Cl4 0.00122 -0.00108 -0.00153
Cl5 -0.00183 0.00037 -0.00266
Cl6 0.00123 -0.00107 0.00048
Cl7 0.00119 -0.00134 0.00144
Cl8 -0.00168 0.00038 -0.00038
Cl9 0.00038 0.00018 -0.00026
Cl10 -0.00168 -0.00136 0.00073
Cl11 0.00151 0.00099 -0.00171
Cl12 0.00045 0.00146 -0.00395
Cl13 -0.00088 -0.00205 -0.00150
Cl14 0.00141 -0.00137 -0.00095
Cl15 0.00153 -0.00027 0.00264
Cl16 -0.00203 0.00110 -0.00013
Cl17 0.01373 0.00272 0.00503
Cl18 0.00637 -0.00255 0.00499
Cl19 0.00415 0.00005 -0.00469
Cl20 0.00111 0.00247 -0.00124
Cl21 -0.00140 0.00078 -0.00087
Cl22 -0.00061 0.00074 0.00080
Cl23 0.00117 -0.00010 0.00169
Cl24 -0.00069 -0.00135 0.00021
K1 0.00006 -0.00046 0.00095
Zn1 -0.00004 -0.00065 -0.00116
Zn2 0.00004 -0.00208 0.00026
Zn3 -0.00014 0.00051 -0.00130
Zn4 0.00463 -0.00076 -0.00017
Zn5 0.00195 -0.00065 0.00088
Zn6 -0.00086 -0.00094 0.00138
Cs1 0.00023 0.00057 -0.00074
Cs2 0.00042 0.00154 -0.00043
Cs3 0.00014 0.00038 0.00096
Cs4 -0.03681 0.00108 -0.00554
Cs5 -0.00015 0.00020 0.00062
Cs6 0.00092 0.00073 -0.00027
Au1 -0.00099 -0.00012 -0.00089
Au2 0.00232 0.00130 0.00006
Au3 -0.00031 0.00128 -0.00077
Au4 0.00022 0.00089 0.00135
Tl1 -0.00011 0.00039 0.00206

Cs4 moved by -0.01500 -0.00001 -0.00002
Cl1 0.00128 -0.00106 0.00305
Cl2 -0.00118 0.00374 -0.00001
Cl3 0.00118 0.00019 -0.00129
Cl4 0.00084 -0.00090 -0.00102
Cl5 -0.00109 0.00018 -0.00229
Cl6 0.00060 0.00145 -0.00010
Cl7 0.00072 -0.00101 0.00092
Cl8 -0.00101 0.00069 -0.00092
Cl9 -0.00025 0.00044 0.00032
Cl10 -0.00152 -0.00141 0.00055
Cl11 -0.00074 0.00086 -0.00184
Cl12 0.00036 0.00211 -0.00202
Cl13 -0.00314 -0.00062 -0.00070
Cl14 0.00247 -0.00228 -0.00189
Cl15 0.00327 -0.00072 0.00292
Cl16 -0.00348 -0.00120 -0.00129
Cl17 -0.01197 -0.00684 -0.00215
Cl18 -0.00710 -0.00095 -0.00517
Cl19 -0.00432 0.00168 0.00429
Cl20 0.00303 0.00202 -0.00128
Cl21 0.00006 0.00033 0.00012
Cl22 -0.00055 0.00079 0.00095
Cl23 0.00072 0.00048 0.00222
Cl24 -0.00067 -0.00126 0.00049
K1 -0.00009 -0.00025 0.00088
Zn1 0.00030 -0.00069 0.00227
Zn2 -0.00349 0.00341 0.00171
Zn3 -0.00028 -0.00021 -0.00243
Zn4 -0.00793 0.00188 -0.00349
Zn5 0.00215 -0.00123 0.00138
Zn6 -0.00107 -0.00076 -0.00226
Cs1 0.00009 0.00060 0.00022
Cs2 -0.00089 0.00191 -0.00083
Cs3 0.00014 -0.00006 -0.00050
Cs4 0.03757 -0.00063 0.00671
Cs5 0.00057 0.00042 0.00110
Cs6 0.00025 -0.00069 -0.00076
Au1 -0.00104 -0.00005 -0.00115
Au2 -0.00315 -0.00046 0.00120
Au3 0.00010 0.00015 0.00044
Au4 -0.00191 -0.00158 0.00182
Tl1 0.00114 0.00156 -0.00019

Cs4 moved by 0.00012 0.01500 0.00003
Cl1 0.00120 -0.00107 0.00310
Cl2 -0.00232 0.00967 -0.00377
Cl3 0.00125 0.00046 -0.00114
Cl4 0.00110 -0.00102 -0.00140
Cl5 -0.00132 -0.00008 -0.00248
Cl6 0.00037 0.00176 0.00001
Cl7 0.00098 -0.00177 0.00112
Cl8 -0.00128 0.00066 -0.00109
Cl9 -0.00005 0.00060 0.00029
Cl10 -0.00159 -0.00129 0.00067
Cl11 0.00123 0.00109 -0.00156
Cl12 0.00009 0.00203 -0.00294
Cl13 -0.00203 0.00307 0.00075
Cl14 0.00239 -0.00203 -0.00196
Cl15 0.00297 -0.00088 0.00307
Cl16 -0.00255 0.00249 0.00102
Cl17 0.00373 -0.00090 0.00205
Cl18 0.00010 -0.00159 -0.00007
Cl19 -0.00004 0.00169 -0.00019
Cl20 0.00174 0.00275 -0.00110
Cl21 -0.00009 0.00113 -0.00038
Cl22 -0.00066 0.00082 0.00073
Cl23 0.00073 0.00132 0.00228
Cl24 -0.00070 -0.00163 0.00028
K1 -0.00009 -0.00018 0.00076
Zn1 0.00039 -0.00083 0.00260
Zn2 -0.00493 0.00050 0.00194
Zn3 -0.00003 0.00057 -0.00144
Zn4 -0.00193 -0.00134 -0.00153
Zn5 0.00214 -0.00139 0.00138
Zn6 -0.00164 -0.00381 -0.00285
Cs1 0.00011 0.00040 -0.00003
Cs2 -0.00004 0.00143 -0.00084
Cs3 0.00025 0.00009 0.00071
Cs4 0.00100 -0.02210 0.00216
Cs5 0.00051 0.00118 0.00077
Cs6 0.00121 0.00211 -0.00007
Au1 -0.00096 -0.00018 -0.00102
Au2 -0.00107 -0.00041 0.00055
Au3 -0.00052 0.00181 -0.00080
Au4 0.00097 0.00059 0.00098
Tl1 -0.00059 0.00429 -0.00053

Cs4 moved by -0.00012 -0.01500 -0.00003
Cl1 0.00124 -0.00108 0.00299
Cl2 0.00259 -0.00728 0.00796
Cl3 0.00129 0.00001 -0.00246
Cl4 0.00096 -0.00096 -0.00115
Cl5 -0.00159 0.00063 -0.00247
Cl6 0.00144 -0.00137 0.00037
Cl7 0.00093 -0.00058 0.00124
Cl8 -0.00142 0.00041 -0.00021
Cl9 0.00019 0.00002 -0.00022
Cl10 -0.00161 -0.00148 0.00061
Cl11 -0.00043 0.00078 -0.00201
Cl12 0.00073 0.00153 -0.00302
Cl13 -0.00205 -0.00543 -0.00282
Cl14 0.00150 -0.00162 -0.00088
Cl15 0.00184 -0.00010 0.00249
Cl16 -0.00304 -0.00285 -0.00258
Cl17 -0.00282 -0.00346 0.00056
Cl18 -0.00038 -0.00192 0.00020
Cl19 0.00022 0.00001 -0.00046
Cl20 0.00241 0.00172 -0.00142
Cl21 -0.00127 -0.00003 -0.00036
Cl22 -0.00051 0.00071 0.00102
Cl23 0.00116 -0.00094 0.00165
Cl24 -0.00065 -0.00098 0.00042
K1 0.00007 -0.00052 0.00107
Zn1 -0.00012 -0.00050 -0.00148
Zn2 0.00142 0.00076 0.00003
Zn3 -0.00039 -0.00027 -0.00228
Zn4 -0.00139 0.00249 -0.00217
Zn5 0.00197 -0.00050 0.00088
Zn6 -0.00026 0.00213 0.00198
Cs1 0.00021 0.00077 -0.00050
Cs2 -0.00042 0.00200 -0.00041
Cs3 0.00003 0.00023 -0.00024
Cs4 -0.00013 0.02299 -0.00106
Cs5 -0.00010 -0.00056 0.00096
Cs6 -0.00001 -0.00208 -0.00096
Au1 -0.00106 0.00001 -0.00103
Au2 0.00026 0.00127 0.00072
Au3 0.00032 -0.00038 0.00047
Au4 -0.00270 -0.00127 0.00220
Tl1 0.00158 -0.00232 0.00237

Cs4 moved by 0.00335 0.00217 0.01446
Cl1 0.00121 -0.00103 0.00226
Cl2 0.00223 -0.00444 0.00725
Cl3 0.00135 0.00069 -0.00359
Cl4 0.00151 -0.00129 -0.00270
Cl5 -0.00164 0.00020 -0.00280
Cl6 0.00103 0.00041 0.00108
Cl7 0.00090 -0.00182 0.00072
Cl8 -0.00059 0.00036 -0.00149
Cl9 -0.00019 0.00079 -0.00071
Cl10 -0.00131 -0.00113 -0.00027
Cl11 0.00025 0.00092 -0.00120
Cl12 -0.00019 0.00228 0.00464
Cl13 -0.00181 0.00034 0.00100
Cl14 0.00211 -0.00211 -0.00148
Cl15 0.00212 -0.00080 0.00425
Cl16 -0.00255 0.00221 0.00150
Cl17 0.00756 0.00015 0.00349
Cl18 0.00571 -0.00253 0.00448
Cl19 -0.00302 0.00118 0.00214
Cl20 0.00140 0.00299 -0.00031
Cl21 -0.00159 0.00082 -0.00081
Cl22 -0.00149 0.00048 -0.00104
Cl23 0.00043 -0.00023 0.00178
Cl24 -0.00097 -0.00166 -0.00027
K1 0.00031 -0.00056 0.00184
Zn1 -0.00214 0.00168 0.00184
Zn2 -0.00306 0.00187 -0.00037
Zn3 0.00083 0.00185 0.00161
Zn4 -0.00061 -0.00157 -0.00217
Zn5 0.00240 -0.00205 0.00480
Zn6 0.00075 -0.00245 0.00362
Cs1 -0.00012 0.00071 0.00085
Cs2 -0.00022 0.00138 -0.00016
Cs3 0.00065 0.00065 0.00168
Cs4 -0.01359 -0.00096 -0.03119
Cs5 -0.00042 0.00014 0.00145
Cs6 0.00125 0.00059 -0.00165
Au1 -0.00088 -0.00004 -0.00044
Au2 0.00063 0.00077 0.00001
Au3 -0.00010 0.00076 0.00011
Au4 0.00063 0.00014 0.00032
Tl1 0.00123 0.00030 -0.00007

Cs4 moved by -0.00335 -0.00217 -0.01446
Cl1 0.00123 -0.00113 0.00382
Cl2 -0.00202 0.00688 -0.00322
Cl3 0.00120 -0.00021 -0.00001
Cl4 0.00055 -0.00068 0.00014
Cl5 -0.00129 0.00035 -0.00216
Cl6 0.00073 0.00003 -0.00070
Cl7 0.00101 -0.00051 0.00164
Cl8 -0.00212 0.00071 0.00018
Cl9 0.00033 -0.00019 0.00076
Cl10 -0.00189 -0.00165 0.00156
Cl11 0.00050 0.00090 -0.00233
Cl12 0.00109 0.00128 -0.01116
Cl13 -0.00221 -0.00297 -0.00320
Cl14 0.00177 -0.00154 -0.00135
Cl15 0.00268 -0.00019 0.00130
Cl16 -0.00298 -0.00239 -0.00295
Cl17 -0.00644 -0.00445 -0.00088
Cl18 -0.00630 -0.00096 -0.00450
Cl19 0.00310 0.00052 -0.00276
Cl20 0.00274 0.00149 -0.00220
Cl21 0.00022 0.00028 0.00008
Cl22 0.00033 0.00105 0.00280
Cl23 0.00149 0.00066 0.00229
Cl24 -0.00039 -0.00096 0.00098
K1 -0.00034 -0.00015 -0.00001
Zn1 0.00245 -0.00306 -0.00072
Zn2 -0.00040 -0.00060 0.00232
Zn3 -0.00124 -0.00152 -0.00532
Zn4 -0.00270 0.00271 -0.00154
Zn5 0.00170 0.00018 -0.00257
Zn6 -0.00263 0.00071 -0.00446
Cs1 0.00043 0.00046 -0.00138
Cs2 -0.00025 0.00206 -0.00109
Cs3 -0.00038 -0.00033 -0.00121
Cs4 0.01450 0.00185 0.03294
Cs5 0.00083 0.00048 0.00026
Cs6 -0.00007 -0.00057 0.00060
Au1 -0.00114 -0.00014 -0.00160
Au2 -0.00146 0.00007 0.00125
Au3 -0.00011 0.00067 -0.00043
Au4 -0.00231 -0.00080 0.00287
Tl1 -0.00022 0.00165 0.00196

Cs5 moved by 0.01500 0.00001 0.00002
Cl1 0.00572 -0.00599 -0.00091
Cl2 0.00382 0.00384 -0.00117
Cl3 0.00222 0.00058 -0.00170
Cl4 0.00266 -0.00125 -0.00166
Cl5 -0.00109 0.00028 -0.00213
Cl6 0.00071 0.00019 0.00023
Cl7 0.00076 -0.00111 0.00116
Cl8 -0.00130 0.00072 -0.00050
Cl9 -0.00051 0.00051 -0.00049
Cl10 -0.00306 -0.00202 0.00158
Cl11 0.00038 0.00089 -0.00158
Cl12 0.00017 0.00177 -0.00300
Cl13 -0.00011 -0.00142 -0.00173
Cl14 0.00846 0.00155 -0.00053
Cl15 0.00246 -0.00051 0.00203
Cl16 -0.00248 -0.00004 -0.00076
Cl17 -0.00008 -0.00205 0.00135
Cl18 0.00000 -0.00165 -0.00012
Cl19 0.00030 0.00049 -0.00054
Cl20 0.00181 0.00300 -0.00174
Cl21 -0.00259 0.00038 -0.00003
Cl22 -0.00158 0.00107 -0.00020
Cl23 0.00099 0.00036 0.00205
Cl24 0.00864 -0.00317 0.00060
K1 0.00291 -0.00026 0.00112
Zn1 0.00037 -0.00075 0.00045
Zn2 -0.00372 0.00224 0.00405
Zn3 0.00025 -0.00403 0.00082
Zn4 -0.00045 -0.00041 -0.00233
Zn5 0.00386 -0.00037 0.00143
Zn6 0.00201 0.00187 -0.00011
Cs1 -0.00006 0.00127 -0.00084
Cs2 -0.00053 0.00191 -0.00053
Cs3 -0.00010 0.00013 0.00092
Cs4 0.00009 0.00063 0.00008
Cs5 -0.03017 0.00014 0.00527
Cs6 0.00244 -0.00061 -0.00193
Au1 -0.00168 -0.00005 -0.00221
Au2 -0.00029 0.00034 0.00072
Au3 -0.00005 0.00071 -0.00022
Au4 -0.00137 -0.00031 0.00203
Tl1 0.00019 0.00113 0.00105

Cs5 moved by -0.01500 -0.00001 -0.00002
Cl1 -0.00335 0.00398 0.00715
Cl2 -0.00353 -0.00103 0.00490
Cl3 0.00038 -0.00004 -0.00187
Cl4 -0.00058 -0.00074 -0.00091
Cl5 -0.00183 0.00027 -0.00282
Cl6 0.00106 0.00026 0.00018
Cl7 0.00114 -0.00123 0.00120
Cl8 -0.00140 0.00036 -0.00081
Cl9 0.00065 0.00010 0.00054
Cl10 -0.00014 -0.00075 -0.00031
Cl11 0.00038 0.00092 -0.00194
Cl12 0.00064 0.00179 -0.00300
Cl13 -0.00390 -0.00126 -0.00047
Cl14 -0.00489 -0.00544 -0.00244
Cl15 0.00234 -0.00047 0.00353
Cl16 -0.00302 -0.00004 -0.00065
Cl17 0.00101 -0.00227 0.00127
Cl18 -0.00032 -0.00184 0.00022
Cl19 -0.00016 0.00121 -0.00009
Cl20 0.00231 0.00148 -0.00078
Cl21 0.00124 0.00071 -0.00071
Cl22 0.00041 0.00047 0.00195
Cl23 0.00090 0.00002 0.00186
Cl24 -0.00940 0.00037 0.00016
K1 -0.00294 -0.00043 0.00073
Zn1 -0.00008 -0.00060 0.00067
Zn2 0.00028 -0.00097 -0.00212
Zn3 -0.00069 0.00429 -0.00451
Zn4 -0.00287 0.00153 -0.00137
Zn5 0.00023 -0.00151 0.00083
Zn6 -0.00392 -0.00354 -0.00075
Cs1 0.00038 -0.00011 0.00032
Cs2 0.00007 0.00152 -0.00073
Cs3 0.00037 0.00019 -0.00045
Cs4 0.00081 0.00001 0.00129
Cs5 0.03017 0.00059 -0.00354
Cs6 -0.00125 0.00063 0.00087
Au1 -0.00034 -0.00012 0.00017
Au2 -0.00052 0.00051 0.00056
Au3 -0.00016 0.00072 -0.00011
Au4 -0.00031 -0.00035 0.00114
Tl1 0.00082 0.00083 0.00083

Cs5 moved by 0.00012 0.01500 0.00003
Cl1 -0.00390 0.00412 0.00800
Cl2 0.00311 0.00403 -0.00073
Cl3 0.00150 0.00119 -0.00092
Cl4 0.00101 0.00048 -0.00266
Cl5 -0.00188 0.00039 -0.00313
Cl6 0.00093 0.00013 0.00033
Cl7 0.00103 -0.00131 0.00098
Cl8 -0.00145 0.00008 -0.00046
Cl9 0.00011 0.00061 0.00015
Cl10 -0.00206 -0.00126 0.00116
Cl11 0.00041 0.00099 -0.00192
Cl12 0.00044 0.00152 -0.00276
Cl13 -0.00236 -0.00035 -0.00053
Cl14 0.00607 0.00063 -0.00061
Cl15 0.00210 -0.00042 0.00179
Cl16 -0.00279 0.00022 -0.00053
Cl17 0.00051 -0.00262 0.00140
Cl18 -0.00024 -0.00196 0.00008
Cl19 -0.00009 -0.00094 -0.00005
Cl20 0.00216 0.00225 -0.00082
Cl21 -0.00125 -0.00006 -0.00002
Cl22 -0.00003 0.00023 0.00126
Cl23 0.00145 -0.00255 0.00163
Cl24 -0.00316 0.00038 0.00014
K1 -0.00008 -0.00149 0.00098
Zn1 0.00011 -0.00019 0.00049
Zn2 -0.00038 0.00337 0.00354
Zn3 -0.00357 0.00301 -0.00213
Zn4 -0.00143 0.00151 -0.00257
Zn5 0.00224 -0.00068 0.00061
Zn6 0.00124 0.00338 -0.00125
Cs1 0.00078 0.00368 -0.00074
Cs2 -0.00010 0.00140 -0.00103
Cs3 0.00017 0.00090 0.00034
Cs4 0.00034 0.00120 0.00039
Cs5 -0.00022 -0.02254 -0.00471
Cs6 0.00041 -0.00069 0.00006
Au1 -0.00049 0.00015 0.00042
Au2 -0.00036 0.00057 0.00060
Au3 -0.00016 0.00049 -0.00007
Au4 -0.00065 -0.00039 0.00140
Tl1 0.00054 0.00054 0.00186

Cs5 moved by -0.00012 -0.01500 -0.00003
Cl1 0.00618 -0.00616 -0.00172
Cl2 -0.00283 -0.00128 0.00451
Cl3 0.00112 -0.00063 -0.00262
Cl4 0.00110 -0.00258 0.00023
Cl5 -0.00104 0.00015 -0.00183
Cl6 0.00083 0.00031 0.00006
Cl7 0.00087 -0.00103 0.00138
Cl8 -0.00124 0.00099 -0.00085
Cl9 0.00003 0.00000 -0.00009
Cl10 -0.00114 -0.00152 0.00013
Cl11 0.00035 0.00082 -0.00160
Cl12 0.00038 0.00204 -0.00323
Cl13 -0.00163 -0.00239 -0.00176
Cl14 -0.00234 -0.00435 -0.00230
Cl15 0.00270 -0.00057 0.00377
Cl16 -0.00272 -0.00030 -0.00088
Cl17 0.00042 -0.00169 0.00122
Cl18 -0.00007 -0.00152 0.00002
Cl19 0.00024 0.00263 -0.00058
Cl20 0.00198 0.00224 -0.00170
Cl21 -0.00010 0.00116 -0.00072
Cl22 -0.00113 0.00130 0.00050
Cl23 0.00042 0.00294 0.00228
Cl24 0.00183 -0.00300 0.00058
K1 0.00006 0.00077 0.00085
Zn1 0.00017 -0.00117 0.00063
Zn2 -0.00310 -0.00208 -0.00161
Zn3 0.00320 -0.00270 -0.00157
Zn4 -0.00190 -0.00040 -0.00114
Zn5 0.00186 -0.00119 0.00164
Zn6 -0.00310 -0.00507 0.00036
Cs1 -0.00048 -0.00252 0.00023
Cs2 -0.00036 0.00203 -0.00022
Cs3 0.00010 -0.00058 0.00014
Cs4 0.00057 -0.00055 0.00097
Cs5 0.00064 0.02313 0.00628
Cs6 0.00077 0.00072 -0.00110
Au1 -0.00154 -0.00032 -0.00245
Au2 -0.00046 0.00027 0.00068
Au3 -0.00005 0.00094 -0.00026
Au4 -0.00103 -0.00027 0.00178
Tl1 0.00047 0.00141 0.00001

Cs5 moved by 0.00335 0.00217 0.01446
Cl1 -0.00341 0.00404 0.00753
Cl2 -0.00170 0.00041 0.00555
Cl3 0.00177 0.00099 0.00112
Cl4 0.00104 -0.00203 0.00104
Cl5 -0.00200 0.00027 -0.00364
Cl6 0.00059 0.00028 -0.00054
Cl7 0.00107 -0.00125 0.00068
Cl8 -0.00111 0.00032 -0.00133
Cl9 -0.00012 0.00038 -0.00099
Cl10 -0.00084 -0.00092 0.00020
Cl11 0.00056 0.00104 -0.00243
Cl12 0.00041 0.00211 -0.00371
Cl13 -0.00273 -0.00021 0.00038
Cl14 0.00540 0.00040 0.00047
Cl15 0.00205 -0.00048 0.00139
Cl16 -0.00253 -0.00011 -0.00159
Cl17 0.00032 -0.00217 0.00134
Cl18 -0.00011 -0.00140 -0.00062
Cl19 -0.00031 0.00023 -0.00002
Cl20 0.00175 0.00309 -0.00146
Cl21 -0.00125 0.00047 0.00109
Cl22 -0.00090 0.00098 0.00087
Cl23 0.00117 0.00029 0.00332
Cl24 0.00158 -0.00195 0.00173
K1 0.00035 -0.00043 0.00066
Zn1 0.00002 -0.00065 0.00193
Zn2 0.00062 0.00311 0.00288
Zn3 0.00141 -0.00130 -0.00376
Zn4 -0.00067 -0.00032 -0.00297
Zn5 0.00172 -0.00161 0.00188
Zn6 0.00004 -0.00036 -0.00482
Cs1 -0.00037 0.00114 -0.00173
Cs2 -0.00024 0.00141 0.00099
Cs3 0.00034 0.00030 0.00139
Cs4 0.00013 0.00043 0.00117
Cs5 -0.00223 -0.00831 -0.01488
Cs6 0.00003 0.00020 -0.00021
Au1 -0.00062 0.00015 0.00035
Au2 -0.00030 0.00029 0.00097
Au3 -0.00010 0.00045 0.00023
Au4 -0.00122 -0.00043 0.00220
Tl1 0.00037 0.00117 0.00333

Cs5 moved by -0.00335 -0.00217 -0.01446
Cl1 0.00569 -0.00604 -0.00133
Cl2 0.00188 0.00228 -0.00168
Cl3 0.00086 -0.00041 -0.00464
Cl4 0.00104 -0.00004 -0.00353
Cl5 -0.00092 0.00028 -0.00131
Cl6 0.00117 0.00016 0.00094
Cl7 0.00084 -0.00109 0.00168
Cl8 -0.00159 0.00075 0.00003
Cl9 0.00025 0.00024 0.00105
Cl10 -0.00236 -0.00185 0.00109
Cl11 0.00020 0.00077 -0.00109
Cl12 0.00041 0.00145 -0.00228
Cl13 -0.00124 -0.00262 -0.00277
Cl14 -0.00163 -0.00414 -0.00334
Cl15 0.00276 -0.00050 0.00417
Cl16 -0.00298 0.00003 0.00018
Cl17 0.00061 -0.00215 0.00127
Cl18 -0.00021 -0.00209 0.00072
Cl19 0.00045 0.00147 -0.00062
Cl20 0.00239 0.00139 -0.00107
Cl21 -0.00010 0.00063 -0.00183
Cl22 -0.00026 0.00055 0.00089
Cl23 0.00072 0.00008 0.00059
Cl24 -0.00293 -0.00067 -0.00104
K1 -0.00036 -0.00028 0.00116
Zn1 0.00026 -0.00070 -0.00082
Zn2 -0.00413 -0.00187 -0.00094
Zn3 -0.00184 0.00163 0.00002
Zn4 -0.00265 0.00145 -0.00072
Zn5 0.00238 -0.00027 0.00036
Zn6 -0.00196 -0.00134 0.00392
Cs1 0.00069 0.00003 0.00120
Cs2 -0.00023 0.00203 -0.00223
Cs3 -0.00006 0.00002 -0.00092
Cs4 0.00078 0.00021 0.00020
Cs5 0.00278 0.00899 0.01663
Cs6 0.00115 -0.00017 -0.00082
Au1 -0.00141 -0.00032 -0.00239
Au2 -0.00051 0.00056 0.00031
Au3 -0.00012 0.00098 -0.00056
Au4 -0.00046 -0.00023 0.00096
Tl1 0.00064 0.00078 -0.00147

Cs6 moved by 0.01500 0.00001 0.00002
Cl1 0.00119 -0.00095 0.00313
Cl2 0.00165 0.00009 0.00186
Cl3 0.00134 0.00022 -0.00122
Cl4 0.00074 -0.00100 -0.00097
Cl5 -0.00152 0.00027 -0.00211
Cl6 0.00124 0.00037 0.00048
Cl7 0.00102 -0.00106 0.00121
Cl8 -0.00127 0.00055 -0.00061
Cl9 0.00012 0.00022 0.00002
Cl10 -0.00140 -0.00141 0.00046
Cl11 0.00071 0.00219 -0.00022
Cl12 0.00049 0.00171 -0.00298
Cl13 -0.00029 -0.00053 -0.00170
Cl14 0.00252 -0.00195 -0.00008
Cl15 0.00939 -0.00417 -0.00228
Cl16 -0.00382 0.00024 -0.00085
Cl17 0.00118 -0.00241 0.00136
Cl18 -0.00039 -0.00161 0.00028
Cl19 -0.00084 0.00077 -0.00039
Cl20 0.00541 0.00501 -0.00006
Cl21 0.00038 0.00061 -0.00086
Cl22 -0.00032 0.00064 0.00111
Cl23 0.00117 0.00001 0.00248
Cl24 -0.00031 -0.00144 -0.00104
K1 -0.00037 -0.00038 0.00107
Zn1 -0.00020 -0.00073 0.00026
Zn2 0.00590 -0.00052 0.00127
Zn3 -0.00025 0.00047 -0.00295
Zn4 -0.00209 0.00186 -0.00096
Zn5 0.00183 -0.00094 0.00107
Zn6 -0.00233 -0.00136 -0.00179
Cs1 0.00044 0.00030 0.00016
Cs2 -0.00034 0.00161 -0.00117
Cs3 0.00030 0.00013 0.00005
Cs4 0.00079 0.00092 0.00120
Cs5 0.00205 0.00012 -0.00011
Cs6 -0.02551 0.00048 0.00340
Au1 -0.00122 -0.00010 -0.00118
Au2 -0.00058 0.00044 0.00034
Au3 -0.00007 0.00049 0.00011
Au4 0.00037 -0.00039 0.00062
Tl1 0.00291 0.00127 0.00158

Cs6 moved by -0.01500 -0.00001 -0.00002
Cl1 0.00125 -0.00120 0.00296
Cl2 -0.00152 0.00264 0.00204
Cl3 0.00120 0.00026 -0.00238
Cl4 0.00132 -0.00097 -0.00158
Cl5 -0.00140 0.00027 -0.00284
Cl6 0.00052 0.00007 -0.00008
Cl7 0.00089 -0.00128 0.00115
Cl8 -0.00143 0.00053 -0.00070
Cl9 0.00001 0.00040 0.00004
Cl10 -0.00179 -0.00136 0.00082
Cl11 0.00007 -0.00037 -0.00330
Cl12 0.00032 0.00186 -0.00301
Cl13 -0.00411 -0.00228 -0.00048
Cl14 0.00151 -0.00174 -0.00266
Cl15 -0.00415 0.00298 0.00758
Cl16 -0.00168 -0.00032 -0.00056
Cl17 -0.00024 -0.00191 0.00126
Cl18 0.00008 -0.00188 -0.00018
Cl19 0.00100 0.00095 -0.00024
Cl20 -0.00113 -0.00037 -0.00241
Cl21 -0.00173 0.00049 0.00012
Cl22 -0.00084 0.00089 0.00065
Cl23 0.00071 0.00036 0.00143
Cl24 -0.00102 -0.00118 0.00172
K1 0.00035 -0.00033 0.00076
Zn1 0.00048 -0.00063 0.00086
Zn2 -0.00933 0.00176 0.00069
Zn3 -0.00016 -0.00015 -0.00078
Zn4 -0.00125 -0.00073 -0.00274
Zn5 0.00227 -0.00093 0.00117
Zn6 0.00042 -0.00034 0.00091
Cs1 -0.00012 0.00087 -0.00067
Cs2 -0.00013 0.00183 -0.00009
Cs3 -0.00002 0.00019 0.00042
Cs4 0.00012 -0.00029 0.00017
Cs5 -0.00164 0.00051 0.00185
Cs6 0.02630 -0.00027 -0.00436
Au1 -0.00080 -0.00007 -0.00086
Au2 -0.00025 0.00041 0.00093
Au3 -0.00014 0.00094 -0.00044
Au4 -0.00205 -0.00027 0.00257
Tl1 -0.00190 0.00067 0.00026

Cs6 moved by 0.00012 0.01500 0.00003
Cl1 0.00123 -0.00112 0.00291
Cl2 -0.00210 0.00395 0.00241
Cl3 0.00131 -0.00004 -0.00242
Cl4 0.00107 -0.00088 -0.00128
Cl5 -0.00154 0.00050 -0.00248
Cl6 0.00080 0.00080 0.00022
Cl7 0.00103 -0.00064 0.00122
Cl8 -0.00146 0.00039 -0.00018
Cl9 0.00008 0.00019 -0.00017
Cl10 -0.00163 -0.00142 0.00058
Cl11 0.00116 0.00434 0.00241
Cl12 0.00062 0.00138 -0.00278
Cl13 -0.00009 -0.00057 -0.00110
Cl14 0.00162 -0.00090 -0.00130
Cl15 -0.00049 0.00079 0.00440
Cl16 -0.00241 0.00033 -0.00011
Cl17 0.00128 -0.00173 0.00209
Cl18 -0.00038 -0.00223 0.00000
Cl19 0.00035 -0.00009 -0.00003
Cl20 0.00552 0.00449 0.00012
Cl21 -0.00112 -0.00041 -0.00010
Cl22 -0.00061 0.00082 0.00089
Cl23 0.00091 -0.00110 0.00245
Cl24 -0.00056 -0.00071 -0.00002
K1 0.00011 -0.00045 0.00131
Zn1 -0.00061 -0.00044 -0.00110
Zn2 -0.00292 0.00136 0.00029
Zn3 -0.00029 -0.00062 -0.00255
Zn4 -0.00320 0.00490 -0.00311
Zn5 0.00211 -0.00072 0.00111
Zn6 -0.00044 0.00224 0.00160
Cs1 0.00011 0.00084 -0.00055
Cs2 -0.00043 0.00198 -0.00020
Cs3 0.00016 0.00022 0.00014
Cs4 0.00115 0.00242 0.00081
Cs5 -0.00040 -0.00040 0.00129
Cs6 0.00075 -0.01785 -0.00940
Au1 -0.00102 -0.00003 -0.00097
Au2 0.00031 0.00128 0.00093
Au3 0.00008 -0.00042 0.00032
Au4 -0.00045 -0.00062 0.00079
Tl1 0.00040 0.00018 0.00154

Cs6 moved by -0.00012 -0.01500 -0.00003
Cl1 0.00121 -0.00103 0.00317
Cl2 0.00211 -0.00105 0.00156
Cl3 0.00124 0.00052 -0.00119
Cl4 0.00098 -0.00110 -0.00128
Cl5 -0.00138 0.00005 -0.00247
Cl6 0.00097 -0.00030 0.00013
Cl7 0.00088 -0.00170 0.00114
Cl8 -0.00124 0.00068 -0.00112
Cl9 0.00005 0.00042 0.00023
Cl10 -0.00157 -0.00135 0.00070
Cl11 -0.00042 -0.00256 -0.00607
Cl12 0.00020 0.00217 -0.00320
Cl13 -0.00394 -0.00211 -0.00111
Cl14 0.00228 -0.00275 -0.00154
Cl15 0.00532 -0.00176 0.00113
Cl16 -0.00309 -0.00039 -0.00130
Cl17 -0.00030 -0.00283 0.00051
Cl18 0.00007 -0.00126 0.00011
Cl19 -0.00021 0.00177 -0.00061
Cl20 -0.00123 0.00011 -0.00260
Cl21 -0.00023 0.00151 -0.00065
Cl22 -0.00055 0.00071 0.00087
Cl23 0.00098 0.00146 0.00145
Cl24 -0.00079 -0.00191 0.00068
K1 -0.00013 -0.00026 0.00052
Zn1 0.00088 -0.00091 0.00220
Zn2 -0.00053 -0.00004 0.00165
Zn3 -0.00012 0.00096 -0.00117
Zn4 -0.00009 -0.00379 -0.00058
Zn5 0.00199 -0.00114 0.00113
Zn6 -0.00147 -0.00392 -0.00245
Cs1 0.00021 0.00033 0.00003
Cs2 -0.00003 0.00146 -0.00105
Cs3 0.00011 0.00010 0.00033
Cs4 -0.00027 -0.00177 0.00056
Cs5 0.00081 0.00101 0.00043
Cs6 0.00035 0.01768 0.00849
Au1 -0.00100 -0.00014 -0.00107
Au2 -0.00112 -0.00043 0.00034
Au3 -0.00029 0.00185 -0.00065
Au4 -0.00123 -0.00003 0.00238
Tl1 0.00061 0.00177 0.00034

Cs6 moved by 0.00335 0.00217 0.01446
Cl1 0.00107 -0.00114 0.00211
Cl2 -0.00046 0.00221 0.00303
Cl3 0.00140 0.00005 -0.00267
Cl4 0.00189 -0.00064 -0.00256
Cl5 -0.00133 0.00046 -0.00316
Cl6 0.00135 -0.00005 0.00043
Cl7 0.00085 -0.00063 0.00064
Cl8 -0.00103 0.00072 -0.00133
Cl9 -0.00002 -0.00006 -0.00110
Cl10 -0.00166 -0.00158 -0.00039
Cl11 0.00162 0.00672 0.00591
Cl12 0.00017 0.00199 -0.00374
Cl13 -0.00142 -0.00088 0.00027
Cl14 0.00239 -0.00139 0.00203
Cl15 -0.00044 0.00059 0.00625
Cl16 -0.00357 0.00043 -0.00030
Cl17 0.00114 -0.00228 0.00266
Cl18 -0.00008 -0.00192 0.00016
Cl19 -0.00004 0.00083 0.00033
Cl20 0.00370 0.00403 -0.00007
Cl21 -0.00109 0.00018 0.00003
Cl22 -0.00120 0.00114 -0.00056
Cl23 0.00124 0.00107 0.00200
Cl24 -0.00173 0.00033 0.01091
K1 0.00062 0.00035 0.00269
Zn1 -0.00005 -0.00137 0.00156
Zn2 -0.00005 0.00009 -0.00355
Zn3 -0.00157 -0.00331 0.00094
Zn4 -0.00213 0.00177 -0.00324
Zn5 0.00232 -0.00049 0.00307
Zn6 -0.00062 -0.00051 0.00047
Cs1 0.00028 0.00013 0.00043
Cs2 -0.00080 0.00218 0.00046
Cs3 0.00014 -0.00004 0.00100
Cs4 0.00086 0.00119 -0.00042
Cs5 -0.00083 0.00073 0.00124
Cs6 -0.00132 -0.01092 -0.02868
Au1 -0.00071 -0.00009 -0.00026
Au2 -0.00102 0.00033 0.00039
Au3 0.00032 -0.00056 0.00142
Au4 -0.00001 -0.00060 0.00040
Tl1 0.00183 0.00094 0.00122

Cs6 moved by -0.00335 -0.00217 -0.01446
Cl1 0.00136 -0.00102 0.00398
Cl2 0.00059 0.00049 0.00085
Cl3 0.00114 0.00043 -0.00092
Cl4 0.00017 -0.00133 0.00000
Cl5 -0.00159 0.00009 -0.00179
Cl6 0.00041 0.00052 -0.00006
Cl7 0.00106 -0.00171 0.00172
Cl8 -0.00167 0.00035 0.00002
Cl9 0.00016 0.00067 0.00116
Cl10 -0.00154 -0.00119 0.00167
Cl11 -0.00095 -0.00523 -0.00994
Cl12 0.00065 0.00157 -0.00226
Cl13 -0.00259 -0.00181 -0.00247
Cl14 0.00161 -0.00229 -0.00476
Cl15 0.00528 -0.00158 -0.00068
Cl16 -0.00193 -0.00051 -0.00113
Cl17 -0.00020 -0.00203 -0.00003
Cl18 -0.00023 -0.00157 -0.00006
Cl19 0.00019 0.00088 -0.00096
Cl20 0.00047 0.00049 -0.00246
Cl21 -0.00026 0.00092 -0.00076
Cl22 0.00004 0.00039 0.00232
Cl23 0.00065 -0.00068 0.00192
Cl24 0.00025 -0.00295 -0.00957
K1 -0.00064 -0.00105 -0.00085
Zn1 0.00034 0.00002 -0.00043
Zn2 -0.00341 0.00119 0.00547
Zn3 0.00113 0.00360 -0.00465
Zn4 -0.00119 -0.00065 -0.00047
Zn5 0.00178 -0.00138 -0.00082
Zn6 -0.00129 -0.00118 -0.00136
Cs1 0.00004 0.00104 -0.00096
Cs2 0.00034 0.00125 -0.00171
Cs3 0.00013 0.00037 -0.00052
Cs4 0.00004 -0.00055 0.00180
Cs5 0.00123 -0.00011 0.00048
Cs6 0.00259 0.01124 0.02743
Au1 -0.00131 -0.00009 -0.00178
Au2 0.00021 0.00051 0.00089
Au3 -0.00054 0.00199 -0.00178
Au4 -0.00168 -0.00006 0.00278
Tl1 -0.00085 0.00101 0.00067

Au1 moved by 0.01500 0.00001 0.00002
Cl1 0.04148 -0.00369 0.05910
Cl2 0.00014 0.00136 0.00183
Cl3 0.00157 0.00027 -0.00143
Cl4 0.00117 -0.00099 -0.00104
Cl5 0.04088 -0.00175 0.05645
Cl6 0.00126 0.00005 0.00044
Cl7 0.00645 -0.00381 0.00174
Cl8 -0.00138 -0.00051 -0.00040
Cl9 -0.00046 0.00057 0.00020
Cl10 -0.00158 -0.00111 0.00115
Cl11 0.00077 0.00141 -0.00228
Cl12 0.00030 0.00180 -0.00280
Cl13 -0.00213 -0.00140 -0.00135
Cl14 0.00188 -0.00191 -0.00199
Cl15 0.00180 0.00012 0.00161
Cl16 -0.00288 -0.00002 -0.00060
Cl17 0.00050 -0.00213 0.00109
Cl18 -0.00022 -0.00177 -0.00004
Cl19 0.00000 0.00105 -0.00066
Cl20 0.00211 0.00213 -0.00153
Cl21 -0.00082 0.00046 -0.00040
Cl22 -0.00076 0.00075 0.00100
Cl23 0.00095 0.00011 0.00194
Cl24 -0.00061 -0.00137 0.00032
K1 0.00121 -0.00008 0.00109
Zn1 -0.00017 -0.00089 -0.00060
Zn2 -0.00136 0.00052 0.00202
Zn3 -0.00023 0.00027 -0.00187
Zn4 -0.00154 0.00054 -0.00125
Zn5 0.00260 -0.00093 0.00084
Zn6 -0.00066 -0.00060 -0.00089
Cs1 0.00022 -0.00036 -0.00004
Cs2 -0.00091 -0.00046 -0.00053
Cs3 0.00307 0.00327 0.00034
Cs4 0.00047 0.00037 0.00080
Cs5 -0.00048 0.00085 0.00135
Cs6 0.00038 0.00001 -0.00016
Au1 -0.08966 0.00560 -0.11825
Au2 -0.00054 0.00068 0.00079
Au3 -0.00346 0.00104 0.00118
Au4 -0.00071 -0.00021 0.00184
Tl1 0.00133 0.00076 0.00101

Au1 moved by -0.01500 -0.00001 -0.00002
Cl1 -0.03905 0.00164 -0.05501
Cl2 0.00001 0.00130 0.00204
Cl3 0.00097 0.00020 -0.00214
Cl4 0.00089 -0.00098 -0.00152
Cl5 -0.04338 0.00225 -0.05917
Cl6 0.00050 0.00039 -0.00004
Cl7 -0.00472 0.00152 0.00065
Cl8 -0.00131 0.00154 -0.00090
Cl9 0.00060 0.00005 -0.00014
Cl10 -0.00163 -0.00168 0.00013
Cl11 -0.00001 0.00040 -0.00124
Cl12 0.00052 0.00176 -0.00319
Cl13 -0.00186 -0.00129 -0.00086
Cl14 0.00200 -0.00174 -0.00085
Cl15 0.00300 -0.00111 0.00395
Cl16 -0.00261 -0.00006 -0.00082
Cl17 0.00043 -0.00218 0.00153
Cl18 -0.00010 -0.00171 0.00013
Cl19 0.00014 0.00065 0.00002
Cl20 0.00203 0.00235 -0.00099
Cl21 -0.00056 0.00065 -0.00035
Cl22 -0.00040 0.00078 0.00076
Cl23 0.00093 0.00026 0.00197
Cl24 -0.00075 -0.00124 0.00038
K1 -0.00120 -0.00063 0.00072
Zn1 0.00046 -0.00043 0.00175
Zn2 -0.00211 0.00076 -0.00007
Zn3 -0.00019 0.00004 -0.00186
Zn4 -0.00178 0.00057 -0.00244
Zn5 0.00150 -0.00095 0.00140
Zn6 -0.00122 -0.00108 -0.00001
Cs1 0.00009 0.00150 -0.00049
Cs2 0.00045 0.00391 -0.00071
Cs3 -0.00273 -0.00286 0.00017
Cs4 0.00042 0.00027 0.00057
Cs5 0.00087 -0.00022 0.00037
Cs6 0.00081 0.00002 -0.00088
Au1 0.08735 -0.00597 0.11591
Au2 -0.00027 0.00016 0.00049
Au3 0.00327 0.00038 -0.00151
Au4 -0.00098 -0.00046 0.00134
Tl1 -0.00038 0.00121 0.00087

Au1 moved by 0.00012 0.01500 0.00003
Cl1 -0.00170 0.01276 -0.00443
Cl2 0.00003 0.00128 0.00187
Cl3 0.00146 0.00041 -0.00194
Cl4 0.00102 -0.00127 -0.00122
Cl5 -0.00206 0.01260 -0.00197
Cl6 0.00075 0.00042 -0.00023
Cl7 0.00002 -0.00114 0.00134
Cl8 -0.00140 0.00649 -0.00074
Cl9 0.00023 0.00016 0.00008
Cl10 -0.00170 -0.00131 0.00086
Cl11 0.00032 0.00120 -0.00207
Cl12 0.00082 0.00152 -0.00300
Cl13 -0.00202 -0.00135 -0.00120
Cl14 0.00192 -0.00182 -0.00147
Cl15 0.00218 -0.00017 0.00200
Cl16 -0.00234 -0.00003 -0.00067
Cl17 0.00044 -0.00208 0.00124
Cl18 -0.00018 -0.00165 -0.00006
Cl19 0.00008 0.00104 -0.00038
Cl20 0.00206 0.00228 -0.00131
Cl21 -0.00111 0.00061 -0.00068
Cl22 -0.00057 0.00070 0.00094
Cl23 0.00089 0.00031 0.00199
Cl24 -0.00071 -0.00131 0.00035
K1 0.00001 -0.00028 0.00102
Zn1 -0.00145 -0.00140 0.00205
Zn2 -0.00154 0.00052 0.00116
Zn3 -0.00017 0.00007 -0.00196
Zn4 -0.00170 0.00045 -0.00157
Zn5 0.00211 -0.00058 0.00084
Zn6 -0.00069 -0.00087 -0.00041
Cs1 -0.00001 0.00030 -0.00083
Cs2 -0.00099 0.00945 -0.00356
Cs3 0.00255 0.00152 0.00091
Cs4 0.00042 0.00022 0.00076
Cs5 0.00023 0.00056 0.00107
Cs6 0.00057 0.00007 -0.00052
Au1 0.00381 -0.04186 0.00761
Au2 -0.00026 0.00027 0.00072
Au3 -0.00130 0.00100 0.00086
Au4 -0.00092 -0.00034 0.00162
Tl1 0.00087 0.00126 0.00091

Au1 moved by -0.00012 -0.01500 -0.00003
Cl1 0.00438 -0.01509 0.01093
Cl2 0.00011 0.00138 0.00200
Cl3 0.00108 0.00007 -0.00164
Cl4 0.00103 -0.00070 -0.00133
Cl5 -0.00108 -0.01205 -0.00350
Cl6 0.00101 0.00003 0.00061
Cl7 0.00192 -0.00122 0.00103
Cl8 -0.00130 -0.00522 -0.00057
Cl9 -0.00009 0.00045 -0.00003
Cl10 -0.00149 -0.00148 0.00042
Cl11 0.00045 0.00061 -0.00146
Cl12 0.00001 0.00204 -0.00300
Cl13 -0.00198 -0.00134 -0.00100
Cl14 0.00196 -0.00183 -0.00136
Cl15 0.00262 -0.00083 0.00356
Cl16 -0.00315 -0.00004 -0.00074
Cl17 0.00049 -0.00224 0.00137
Cl18 -0.00013 -0.00184 0.00015
Cl19 0.00007 0.00066 -0.00025
Cl20 0.00208 0.00220 -0.00121
Cl21 -0.00026 0.00050 -0.00007
Cl22 -0.00059 0.00083 0.00083
Cl23 0.00099 0.00007 0.00193
Cl24 -0.00065 -0.00130 0.00036
K1 -0.00002 -0.00041 0.00079
Zn1 0.00167 0.00002 -0.00088
Zn2 -0.00193 0.00076 0.00078
Zn3 -0.00025 0.00024 -0.00178
Zn4 -0.00162 0.00066 -0.00211
Zn5 0.00197 -0.00129 0.00140
Zn6 -0.00120 -0.00082 -0.00046
Cs1 0.00032 0.00084 0.00029
Cs2 0.00058 -0.00625 0.00244
Cs3 -0.00221 -0.00117 -0.00042
Cs4 0.00048 0.00042 0.00061
Cs5 0.00017 0.00008 0.00066
Cs6 0.00061 -0.00004 -0.00052
Au1 -0.00592 0.04191 -0.00973
Au2 -0.00056 0.00058 0.00056
Au3 0.00108 0.00043 -0.00119
Au4 -0.00077 -0.00032 0.00156
Tl1 0.00011 0.00072 0.00097

Au1 moved by 0.00335 0.00217 0.01446
Cl1 0.05945 -0.00557 0.13295
Cl2 0.00003 0.00120 0.00116
Cl3 0.00102 0.00037 -0.00101
Cl4 0.00120 -0.00109 -0.00060
Cl5 0.06806 -0.00015 0.14042
Cl6 0.00124 -0.00010 0.00020
Cl7 0.00074 -0.00069 0.00112
Cl8 -0.00115 0.00210 -0.00079
Cl9 -0.00052 0.00057 0.00086
Cl10 -0.00178 -0.00149 0.00182
Cl11 0.00013 0.00057 -0.00139
Cl12 0.00044 0.00152 -0.00253
Cl13 -0.00207 -0.00139 -0.00224
Cl14 0.00190 -0.00200 -0.00258
Cl15 0.00192 0.00005 0.00116
Cl16 -0.00318 -0.00031 -0.00113
Cl17 0.00042 -0.00200 0.00050
Cl18 -0.00016 -0.00175 -0.00012
Cl19 0.00011 0.00118 -0.00101
Cl20 0.00233 0.00197 -0.00197
Cl21 -0.00171 0.00098 -0.00184
Cl22 -0.00079 0.00088 0.00143
Cl23 0.00082 0.00050 0.00184
Cl24 -0.00066 -0.00165 0.00028
K1 0.00255 0.00083 0.00020
Zn1 -0.00095 -0.00081 -0.00020
Zn2 -0.00152 0.00029 0.00290
Zn3 -0.00016 0.00024 -0.00228
Zn4 -0.00191 0.00054 0.00023
Zn5 0.00294 -0.00093 -0.00005
Zn6 -0.00023 -0.00091 0.00030
Cs1 0.00007 -0.00163 -0.00018
Cs2 -0.00045 -0.00263 -0.00084
Cs3 0.00280 0.00283 -0.00116
Cs4 0.00057 0.00032 0.00128
Cs5 -0.00110 0.00186 0.00242
Cs6 0.00039 0.00007 0.00035
Au1 -0.13294 0.00472 -0.27391
Au2 -0.00051 0.00086 0.00101
Au3 0.00076 0.00103 -0.00074
Au4 -0.00105 -0.00022 0.00219
Tl1 0.00291 -0.00012 0.00193

Au1 moved by -0.00335 -0.00217 -0.01446
Cl1 -0.06203 0.00432 -0.13660
Cl2 0.00012 0.00147 0.00271
Cl3 0.00155 0.00011 -0.00258
Cl4 0.00086 -0.00088 -0.00194
Cl5 -0.06534 0.00018 -0.13567
Cl6 0.00051 0.00055 0.00020
Cl7 0.00119 -0.00167 0.00125
Cl8 -0.00156 -0.00102 -0.00055
Cl9 0.00066 0.00004 -0.00080
Cl10 -0.00142 -0.00130 -0.00053
Cl11 0.00064 0.00124 -0.00214
Cl12 0.00038 0.00203 -0.00346
Cl13 -0.00193 -0.00130 0.00003
Cl14 0.00198 -0.00165 -0.00026
Cl15 0.00288 -0.00105 0.00440
Cl16 -0.00231 0.00024 -0.00029
Cl17 0.00051 -0.00231 0.00211
Cl18 -0.00016 -0.00173 0.00021
Cl19 0.00004 0.00052 0.00037
Cl20 0.00181 0.00252 -0.00055
Cl21 0.00034 0.00013 0.00110
Cl22 -0.00038 0.00065 0.00033
Cl23 0.00106 -0.00012 0.00208
Cl24 -0.00069 -0.00097 0.00043
K1 -0.00255 -0.00153 0.00160
Zn1 0.00120 -0.00052 0.00136
Zn2 -0.00195 0.00100 -0.00095
Zn3 -0.00026 0.00008 -0.00146
Zn4 -0.00141 0.00057 -0.00391
Zn5 0.00115 -0.00095 0.00229
Zn6 -0.00165 -0.00077 -0.00119
Cs1 0.00024 0.00277 -0.00036
Cs2 0.00000 0.00595 -0.00037
Cs3 -0.00246 -0.00244 0.00166
Cs4 0.00033 0.00032 0.00010
Cs5 0.00149 -0.00123 -0.00071
Cs6 0.00080 -0.00004 -0.00138
Au1 0.13029 -0.00524 0.27183
Au2 -0.00030 -0.00002 0.00027
Au3 -0.00102 0.00040 0.00046
Au4 -0.00065 -0.00045 0.00098
Tl1 -0.00196 0.00210 -0.00006

Au2 moved by 0.01500 0.00001 0.00002
Cl1 0.00132 -0.00114 0.00306
Cl2 -0.00021 0.00150 0.00235
Cl3 0.00121 0.00029 -0.00154
Cl4 0.00103 -0.00096 -0.00111
Cl5 -0.00103 0.00066 -0.00223
Cl6 0.08183 0.04209 -0.00667
Cl7 0.00054 -0.00132 0.00060
Cl8 -0.00042 0.00098 0.00110
Cl9 -0.00048 0.00029 0.00026
Cl10 -0.00150 -0.00138 0.00061
Cl11 0.00024 0.00075 -0.00182
Cl12 -0.00084 0.00293 -0.00379
Cl13 -0.00230 -0.00140 -0.00131
Cl14 0.00211 -0.00187 -0.00163
Cl15 0.00276 -0.00106 0.00231
Cl16 -0.00111 -0.00134 -0.00149
Cl17 0.00175 -0.00433 0.00003
Cl18 0.11097 0.06878 -0.01703
Cl19 0.00068 0.00096 -0.00057
Cl20 0.00043 0.00157 0.00035
Cl21 -0.00052 0.00048 -0.00027
Cl22 -0.00070 0.00079 0.00087
Cl23 0.00086 0.00029 0.00206
Cl24 -0.00072 -0.00134 0.00049
K1 0.00004 -0.00022 0.00102
Zn1 0.00495 -0.00276 0.00956
Zn2 -0.00176 0.00094 0.00178
Zn3 -0.00006 0.00015 -0.00204
Zn4 -0.00326 0.00134 -0.00236
Zn5 0.00238 -0.00130 0.00146
Zn6 -0.00097 -0.00100 -0.00083
Cs1 0.00013 0.00053 -0.00002
Cs2 -0.00154 0.00229 -0.00154
Cs3 0.00129 -0.00105 -0.00263
Cs4 0.00319 -0.00037 0.00122
Cs5 0.00032 0.00036 0.00094
Cs6 0.00043 0.00074 -0.00123
Au1 -0.00115 0.00007 -0.00112
Au2 -0.20370 -0.10473 0.01620
Au3 -0.00021 0.00095 0.00005
Au4 0.00242 -0.00430 0.00414
Tl1 0.00161 0.00217 0.00074

Au2 moved by -0.01500 -0.00001 -0.00002
Cl1 0.00112 -0.00102 0.00303
Cl2 0.00036 0.00116 0.00152
Cl3 0.00133 0.00019 -0.00207
Cl4 0.00103 -0.00102 -0.00146
Cl5 -0.00188 -0.00009 -0.00271
Cl6 -0.08590 -0.04548 0.00722
Cl7 0.00135 -0.00105 0.00173
Cl8 -0.00222 0.00011 -0.00252
Cl9 0.00061 0.00033 -0.00021
Cl10 -0.00169 -0.00139 0.00067
Cl11 0.00052 0.00105 -0.00170
Cl12 0.00165 0.00065 -0.00222
Cl13 -0.00170 -0.00128 -0.00089
Cl14 0.00177 -0.00178 -0.00122
Cl15 0.00203 0.00007 0.00325
Cl16 -0.00435 0.00123 0.00006
Cl17 -0.00077 0.00006 0.00263
Cl18 -0.10542 -0.06714 0.01587
Cl19 -0.00055 0.00072 -0.00006
Cl20 0.00371 0.00295 -0.00292
Cl21 -0.00082 0.00063 -0.00049
Cl22 -0.00046 0.00074 0.00088
Cl23 0.00102 0.00008 0.00185
Cl24 -0.00063 -0.00127 0.00021
K1 -0.00007 -0.00049 0.00082
Zn1 -0.00472 0.00137 -0.00837
Zn2 -0.00170 0.00035 0.00016
Zn3 -0.00035 0.00016 -0.00167
Zn4 -0.00008 -0.00019 -0.00123
Zn5 0.00172 -0.00058 0.00082
Zn6 -0.00094 -0.00069 -0.00004
Cs1 0.00019 0.00063 -0.00049
Cs2 0.00109 0.00117 0.00027
Cs3 -0.00096 0.00136 0.00302
Cs4 -0.00228 0.00100 0.00012
Cs5 0.00009 0.00026 0.00079
Cs6 0.00075 -0.00070 0.00018
Au1 -0.00088 -0.00023 -0.00092
Au2 0.20242 0.10457 -0.01404
Au3 0.00000 0.00050 -0.00037
Au4 -0.00379 0.00330 -0.00064
Tl1 -0.00059 -0.00025 0.00111

Au2 moved by 0.00012 0.01500 0.00003
Cl1 0.00110 -0.00103 0.00281
Cl2 0.00014 0.00172 0.00218
Cl3 0.00133 0.00034 -0.00180
Cl4 0.00106 -0.00101 -0.00123
Cl5 -0.00142 0.00059 -0.00235
Cl6 0.04620 0.03790 -0.00395
Cl7 0.00079 -0.00138 0.00095
Cl8 -0.00118 0.00090 -0.00086
Cl9 -0.00009 0.00017 0.00008
Cl10 -0.00159 -0.00143 0.00072
Cl11 0.00060 0.00042 -0.00162
Cl12 -0.00081 0.00284 -0.00311
Cl13 -0.00210 -0.00175 -0.00108
Cl14 0.00190 -0.00206 -0.00156
Cl15 0.00212 -0.00163 0.00264
Cl16 -0.00461 0.00035 -0.00045
Cl17 -0.00113 -0.00073 0.00155
Cl18 0.06455 0.05072 -0.00986
Cl19 0.00000 0.00113 -0.00063
Cl20 0.00226 0.00425 -0.00517
Cl21 -0.00063 0.00090 -0.00068
Cl22 -0.00062 0.00076 0.00085
Cl23 0.00098 0.00023 0.00177
Cl24 -0.00068 -0.00140 0.00038
K1 0.00007 -0.00028 0.00098
Zn1 0.00223 -0.00266 0.00546
Zn2 -0.00136 0.00137 0.00138
Zn3 -0.00015 0.00031 -0.00177
Zn4 -0.00043 -0.00203 -0.00076
Zn5 0.00215 -0.00089 0.00107
Zn6 -0.00114 -0.00128 -0.00040
Cs1 0.00018 0.00052 -0.00004
Cs2 -0.00088 0.00455 -0.00318
Cs3 -0.00061 -0.00082 0.00041
Cs4 0.00134 -0.00053 0.00096
Cs5 0.00013 0.00046 0.00072
Cs6 0.00060 0.00088 -0.00076
Au1 -0.00076 -0.00024 -0.00061
Au2 -0.10712 -0.09463 0.01522
Au3 -0.00008 0.00103 -0.00028
Au4 -0.00295 0.00132 0.00108
Tl1 0.00057 0.00213 0.00091

Au2 moved by -0.00012 -0.01500 -0.00003
Cl1 0.00134 -0.00112 0.00328
Cl2 0.00001 0.00094 0.00169
Cl3 0.00122 0.00014 -0.00181
Cl4 0.00100 -0.00096 -0.00134
Cl5 -0.00149 -0.00007 -0.00262
Cl6 -0.04665 -0.03784 0.00428
Cl7 0.00111 -0.00098 0.00139
Cl8 -0.00150 0.00018 -0.00044
Cl9 0.00022 0.00045 -0.00003
Cl10 -0.00161 -0.00134 0.00056
Cl11 0.00016 0.00138 -0.00189
Cl12 0.00162 0.00073 -0.00289
Cl13 -0.00190 -0.00092 -0.00112
Cl14 0.00198 -0.00159 -0.00129
Cl15 0.00267 0.00065 0.00292
Cl16 -0.00095 -0.00040 -0.00094
Cl17 0.00205 -0.00361 0.00105
Cl18 -0.06164 -0.05297 0.00937
Cl19 0.00013 0.00056 0.00000
Cl20 0.00191 0.00025 0.00266
Cl21 -0.00071 0.00021 -0.00008
Cl22 -0.00055 0.00077 0.00090
Cl23 0.00091 0.00014 0.00213
Cl24 -0.00068 -0.00121 0.00032
K1 -0.00009 -0.00043 0.00086
Zn1 -0.00195 0.00128 -0.00424
Zn2 -0.00210 -0.00009 0.00056
Zn3 -0.00027 0.00000 -0.00194
Zn4 -0.00287 0.00316 -0.00288
Zn5 0.00195 -0.00099 0.00120
Zn6 -0.00077 -0.00041 -0.00046
Cs1 0.00014 0.00065 -0.00047
Cs2 0.00043 -0.00105 0.00186
Cs3 0.00090 0.00117 0.00006
Cs4 -0.00046 0.00117 0.00038
Cs5 0.00029 0.00016 0.00101
Cs6 0.00057 -0.00084 -0.00029
Au1 -0.00127 0.00007 -0.00144
Au2 0.10506 0.09471 -0.01344
Au3 -0.00013 0.00041 -0.00005
Au4 0.00151 -0.00212 0.00223
Tl1 0.00044 -0.00023 0.00094

Au2 moved by 0.00335 0.00217 0.01446
Cl1 0.00109 -0.00112 0.00267
Cl2 0.00018 0.00148 0.00208
Cl3 0.00141 0.00029 -0.00206
Cl4 0.00122 -0.00093 -0.00159
Cl5 -0.00136 0.00028 -0.00234
Cl6 0.01806 0.01059 0.01044
Cl7 0.00101 -0.00118 0.00161
Cl8 -0.00086 0.00048 0.00376
Cl9 -0.00007 0.00026 0.00014
Cl10 -0.00173 -0.00128 0.00053
Cl11 0.00034 0.00075 -0.00154
Cl12 -0.00049 0.00226 -0.00301
Cl13 -0.00219 -0.00129 -0.00095
Cl14 0.00189 -0.00185 -0.00163
Cl15 0.00220 -0.00070 0.00313
Cl16 -0.00206 -0.00064 -0.00068
Cl17 -0.00153 0.00019 0.00198
Cl18 0.02272 0.01437 0.00585
Cl19 -0.00004 0.00080 -0.00007
Cl20 0.00122 -0.00175 0.00407
Cl21 -0.00035 0.00071 -0.00113
Cl22 -0.00067 0.00075 0.00065
Cl23 0.00103 0.00011 0.00167
Cl24 -0.00064 -0.00127 0.00023
K1 0.00007 -0.00039 0.00113
Zn1 0.00608 -0.00002 0.00272
Zn2 -0.00144 0.00102 0.00092
Zn3 -0.00029 0.00023 -0.00141
Zn4 -0.00049 0.00021 -0.00100
Zn5 0.00235 -0.00109 0.00128
Zn6 -0.00143 -0.00111 -0.00015
Cs1 0.00029 0.00056 0.00045
Cs2 -0.00050 0.00052 -0.00032
Cs3 -0.00175 0.00035 0.00186
Cs4 0.00063 -0.00004 0.00035
Cs5 0.00030 0.00030 0.00118
Cs6 0.00027 0.00059 -0.00095
Au1 -0.00086 -0.00001 -0.00066
Au2 -0.04594 -0.02245 -0.03222
Au3 -0.00006 0.00116 -0.00017
Au4 0.00175 -0.00203 0.00267
Tl1 0.00062 0.00088 0.00052

Au2 moved by -0.00335 -0.00217 -0.01446
Cl1 0.00135 -0.00103 0.00341
Cl2 -0.00003 0.00119 0.00179
Cl3 0.00114 0.00018 -0.00155
Cl4 0.00084 -0.00105 -0.00097
Cl5 -0.00156 0.00027 -0.00261
Cl6 -0.01682 -0.01039 -0.00993
Cl7 0.00090 -0.00116 0.00074
Cl8 -0.00180 0.00063 -0.00527
Cl9 0.00020 0.00036 -0.00009
Cl10 -0.00146 -0.00150 0.00075
Cl11 0.00042 0.00106 -0.00198
Cl12 0.00132 0.00131 -0.00301
Cl13 -0.00181 -0.00139 -0.00125
Cl14 0.00199 -0.00179 -0.00120
Cl15 0.00259 -0.00028 0.00243
Cl16 -0.00347 0.00055 -0.00072
Cl17 0.00241 -0.00447 0.00062
Cl18 -0.02331 -0.01800 -0.00618
Cl19 0.00019 0.00091 -0.00052
Cl20 0.00292 0.00611 -0.00652
Cl21 -0.00099 0.00039 0.00038
Cl22 -0.00050 0.00077 0.00110
Cl23 0.00086 0.00026 0.00224
Cl24 -0.00072 -0.00134 0.00048
K1 -0.00009 -0.00032 0.00071
Zn1 -0.00591 -0.00137 -0.00147
Zn2 -0.00202 0.00026 0.00102
Zn3 -0.00013 0.00008 -0.00231
Zn4 -0.00279 0.00093 -0.00269
Zn5 0.00174 -0.00078 0.00099
Zn6 -0.00048 -0.00058 -0.00072
Cs1 0.00003 0.00061 -0.00098
Cs2 0.00005 0.00294 -0.00091
Cs3 0.00210 -0.00003 -0.00142
Cs4 0.00025 0.00067 0.00099
Cs5 0.00012 0.00032 0.00055
Cs6 0.00091 -0.00055 -0.00011
Au1 -0.00116 -0.00017 -0.00138
Au2 0.04576 0.02386 0.03384
Au3 -0.00015 0.00028 -0.00016
Au4 -0.00327 0.00125 0.00058
Tl1 0.00039 0.00104 0.00134

Au3 moved by 0.01500 0.00001 0.00002
Cl1 0.00170 -0.00110 0.00246
Cl2 0.00004 0.00135 0.00183
Cl3 0.00104 0.00024 -0.00178
Cl4 0.00087 -0.00098 -0.00135
Cl5 -0.00027 0.00040 -0.00153
Cl6 0.00145 0.00060 0.00126
Cl7 0.02122 -0.02359 0.02080
Cl8 -0.00033 0.00068 -0.00054
Cl9 0.00087 0.00061 0.00074
Cl10 -0.00108 -0.00144 0.00043
Cl11 0.01660 -0.02357 0.01808
Cl12 0.00032 0.00257 -0.00241
Cl13 -0.00206 -0.00146 -0.00096
Cl14 0.00195 -0.00184 -0.00161
Cl15 0.00297 -0.00032 0.00194
Cl16 -0.00223 -0.00070 -0.00119
Cl17 0.00045 -0.00215 0.00137
Cl18 -0.00012 -0.00161 0.00007
Cl19 0.00010 0.00091 -0.00041
Cl20 0.00208 0.00226 -0.00130
Cl21 -0.00065 0.00055 -0.00048
Cl22 -0.00084 0.00092 0.00059
Cl23 0.00089 0.00011 0.00182
Cl24 -0.00072 -0.00125 0.00012
K1 -0.00007 -0.00013 0.00174
Zn1 -0.00254 -0.00222 -0.00236
Zn2 -0.00163 0.00056 0.00141
Zn3 0.00009 0.00013 -0.00146
Zn4 -0.00176 0.00046 -0.00168
Zn5 0.00136 -0.00053 0.00142
Zn6 -0.00089 -0.00077 -0.00034
Cs1 -0.00001 0.00056 0.00000
Cs2 0.00115 0.00009 -0.00111
Cs3 0.00087 0.00019 0.00026
Cs4 0.00025 -0.00009 0.00080
Cs5 0.00026 0.00025 0.00086
Cs6 0.00063 0.00019 -0.00012
Au1 -0.00441 -0.00126 0.00088
Au2 -0.00051 0.00045 0.00071
Au3 -0.04169 0.04954 -0.03960
Au4 -0.00063 -0.00049 0.00155
Tl1 0.00527 0.00191 -0.00089

Au3 moved by -0.01500 -0.00001 -0.00002
Cl1 0.00075 -0.00105 0.00363
Cl2 0.00011 0.00132 0.00204
Cl3 0.00149 0.00023 -0.00181
Cl4 0.00118 -0.00100 -0.00121
Cl5 -0.00262 0.00016 -0.00341
Cl6 0.00031 -0.00017 -0.00085
Cl7 -0.01917 0.02181 -0.01880
Cl8 -0.00237 0.00038 -0.00077
Cl9 -0.00075 0.00000 -0.00070
Cl10 -0.00212 -0.00132 0.00086
Cl11 -0.01641 0.02542 -0.02159
Cl12 0.00050 0.00102 -0.00358
Cl13 -0.00195 -0.00122 -0.00126
Cl14 0.00193 -0.00181 -0.00123
Cl15 0.00184 -0.00066 0.00359
Cl16 -0.00330 0.00065 -0.00019
Cl17 0.00050 -0.00218 0.00127
Cl18 -0.00020 -0.00188 0.00003
Cl19 0.00005 0.00079 -0.00022
Cl20 0.00207 0.00222 -0.00121
Cl21 -0.00070 0.00055 -0.00025
Cl22 -0.00033 0.00063 0.00115
Cl23 0.00099 0.00027 0.00209
Cl24 -0.00063 -0.00136 0.00059
K1 0.00005 -0.00057 0.00010
Zn1 0.00274 0.00081 0.00345
Zn2 -0.00184 0.00072 0.00055
Zn3 -0.00049 0.00017 -0.00226
Zn4 -0.00157 0.00067 -0.00203
Zn5 0.00276 -0.00139 0.00084
Zn6 -0.00101 -0.00092 -0.00054
Cs1 0.00032 0.00061 -0.00052
Cs2 -0.00159 0.00329 -0.00014
Cs3 -0.00056 0.00014 0.00021
Cs4 0.00067 0.00074 0.00057
Cs5 0.00015 0.00037 0.00085
Cs6 0.00055 -0.00017 -0.00094
Au1 0.00232 0.00107 -0.00287
Au2 -0.00031 0.00040 0.00057
Au3 0.04216 -0.04855 0.03948
Au4 -0.00105 -0.00017 0.00163
Tl1 -0.00449 -0.00002 0.00289

Au3 moved by 0.00012 0.01500 0.00003
Cl1 0.00083 -0.00076 0.00304
Cl2 0.00006 0.00137 0.00222
Cl3 0.00146 0.00023 -0.00119
Cl4 0.00109 -0.00122 -0.00128
Cl5 -0.00120 0.00056 -0.00222
Cl6 0.00151 0.00137 0.00123
Cl7 -0.02816 0.08412 -0.05621
Cl8 -0.00198 -0.00041 -0.00056
Cl9 0.00073 0.00022 0.00029
Cl10 -0.00195 -0.00142 0.00077
Cl11 -0.02585 0.10609 -0.07504
Cl12 0.00064 0.00029 -0.00296
Cl13 -0.00245 -0.00125 -0.00079
Cl14 0.00196 -0.00181 -0.00115
Cl15 0.00335 -0.00038 0.00260
Cl16 -0.00285 0.00086 -0.00039
Cl17 0.00134 -0.00322 0.00194
Cl18 -0.00018 -0.00201 -0.00012
Cl19 0.00016 0.00070 -0.00015
Cl20 0.00215 0.00213 -0.00125
Cl21 -0.00078 0.00036 0.00023
Cl22 -0.00032 -0.00015 0.00109
Cl23 0.00101 0.00011 0.00220
Cl24 -0.00068 -0.00140 0.00066
K1 -0.00008 -0.00178 0.00024
Zn1 0.00328 0.00746 0.00262
Zn2 -0.00155 0.00083 0.00068
Zn3 -0.00059 0.00043 -0.00230
Zn4 -0.00209 0.00124 -0.00247
Zn5 0.00258 0.00047 0.00179
Zn6 -0.00089 -0.00063 -0.00115
Cs1 0.00027 0.00099 -0.00069
Cs2 -0.00220 0.00257 0.00036
Cs3 -0.00088 0.00082 0.00046
Cs4 0.00102 0.00142 0.00044
Cs5 0.00020 0.00009 0.00062
Cs6 0.00037 -0.00112 -0.00161
Au1 -0.00069 0.00020 -0.00082
Au2 -0.00018 0.00073 0.00100
Au3 0.04874 -0.19738 0.12528
Au4 -0.00115 -0.00013 0.00173
Tl1 0.00395 -0.00055 0.00084

Au3 moved by -0.00012 -0.01500 -0.00003
Cl1 0.00161 -0.00140 0.00304
Cl2 0.00009 0.00129 0.00164
Cl3 0.00109 0.00024 -0.00241
Cl4 0.00097 -0.00075 -0.00127
Cl5 -0.00174 -0.00002 -0.00273
Cl6 0.00032 -0.00086 -0.00070
Cl7 0.02794 -0.08197 0.05437
Cl8 -0.00070 0.00149 -0.00074
Cl9 -0.00060 0.00044 -0.00024
Cl10 -0.00124 -0.00133 0.00049
Cl11 0.02827 -0.10915 0.07681
Cl12 0.00017 0.00330 -0.00302
Cl13 -0.00155 -0.00143 -0.00143
Cl14 0.00193 -0.00183 -0.00169
Cl15 0.00147 -0.00060 0.00294
Cl16 -0.00267 -0.00093 -0.00101
Cl17 -0.00040 -0.00110 0.00068
Cl18 -0.00013 -0.00148 0.00022
Cl19 -0.00001 0.00100 -0.00048
Cl20 0.00199 0.00235 -0.00126
Cl21 -0.00057 0.00074 -0.00097
Cl22 -0.00085 0.00170 0.00066
Cl23 0.00087 0.00027 0.00171
Cl24 -0.00067 -0.00121 0.00004
K1 0.00005 0.00109 0.00156
Zn1 -0.00303 -0.00880 -0.00157
Zn2 -0.00192 0.00044 0.00128
Zn3 0.00017 -0.00013 -0.00142
Zn4 -0.00124 -0.00011 -0.00124
Zn5 0.00152 -0.00240 0.00048
Zn6 -0.00101 -0.00105 0.00028
Cs1 0.00004 0.00017 0.00017
Cs2 0.00176 0.00083 -0.00161
Cs3 0.00118 -0.00050 0.00001
Cs4 -0.00010 -0.00076 0.00093
Cs5 0.00021 0.00053 0.00110
Cs6 0.00082 0.00113 0.00058
Au1 -0.00130 -0.00035 -0.00125
Au2 -0.00063 0.00011 0.00029
Au3 -0.04854 0.19907 -0.12679
Au4 -0.00053 -0.00053 0.00145
Tl1 -0.00304 0.00249 0.00110

Au3 moved by 0.00335 0.00217 0.01446
Cl1 0.00156 -0.00112 0.00343
Cl2 0.00006 0.00127 0.00153
Cl3 0.00126 0.00034 -0.00221
Cl4 0.00098 -0.00099 -0.00144
Cl5 -0.00176 0.00019 -0.00216
Cl6 0.00151 0.00077 0.00171
Cl7 0.02310 -0.04492 0.04931
Cl8 -0.00068 0.00103 -0.00021
Cl9 0.00062 0.00067 0.00098
Cl10 -0.00166 -0.00168 0.00084
Cl11 0.02103 -0.06209 0.06171
Cl12 0.00043 0.00352 -0.00151
Cl13 -0.00165 -0.00135 -0.00143
Cl14 0.00196 -0.00187 -0.00182
Cl15 0.00168 -0.00041 0.00281
Cl16 -0.00305 0.00033 -0.00034
Cl17 0.00015 -0.00190 0.00092
Cl18 -0.00023 -0.00172 0.00022
Cl19 0.00007 0.00089 -0.00051
Cl20 0.00198 0.00219 -0.00130
Cl21 -0.00060 0.00064 -0.00083
Cl22 -0.00088 0.00075 0.00054
Cl23 0.00088 0.00010 0.00165
Cl24 -0.00072 -0.00127 -0.00008
K1 0.00036 -0.00031 0.00230
Zn1 -0.00287 -0.00275 -0.00397
Zn2 -0.00192 0.00059 0.00139
Zn3 0.00003 0.00011 -0.00125
Zn4 -0.00151 0.00031 -0.00132
Zn5 0.00216 -0.00015 0.00069
Zn6 -0.00100 -0.00084 0.00016
Cs1 0.00009 0.00061 0.00016
Cs2 0.00040 0.00166 -0.00194
Cs3 0.00076 0.00003 -0.00009
Cs4 -0.00009 -0.00021 0.00117
Cs5 0.00017 0.00036 0.00122
Cs6 0.00083 0.00034 0.00089
Au1 -0.00041 0.00068 -0.00163
Au2 -0.00019 0.00036 0.00067
Au3 -0.04035 0.10524 -0.11192
Au4 -0.00081 -0.00032 0.00161
Tl1 -0.00170 0.00093 0.00001

Au3 moved by -0.00335 -0.00217 -0.01446
Cl1 0.00088 -0.00103 0.00265
Cl2 0.00009 0.00140 0.00233
Cl3 0.00128 0.00014 -0.00140
Cl4 0.00107 -0.00098 -0.00112
Cl5 -0.00118 0.00035 -0.00279
Cl6 0.00025 -0.00033 -0.00128
Cl7 -0.02177 0.04483 -0.04764
Cl8 -0.00201 0.00005 -0.00109
Cl9 -0.00048 -0.00006 -0.00092
Cl10 -0.00153 -0.00106 0.00046
Cl11 -0.01986 0.06095 -0.06403
Cl12 0.00039 0.00005 -0.00448
Cl13 -0.00235 -0.00134 -0.00078
Cl14 0.00192 -0.00178 -0.00101
Cl15 0.00314 -0.00057 0.00273
Cl16 -0.00244 -0.00040 -0.00109
Cl17 0.00080 -0.00243 0.00170
Cl18 -0.00008 -0.00177 -0.00012
Cl19 0.00008 0.00081 -0.00012
Cl20 0.00216 0.00229 -0.00121
Cl21 -0.00075 0.00046 0.00009
Cl22 -0.00028 0.00080 0.00121
Cl23 0.00100 0.00027 0.00226
Cl24 -0.00063 -0.00134 0.00079
K1 -0.00040 -0.00038 -0.00051
Zn1 0.00311 0.00136 0.00502
Zn2 -0.00155 0.00069 0.00056
Zn3 -0.00045 0.00019 -0.00247
Zn4 -0.00182 0.00083 -0.00238
Zn5 0.00192 -0.00179 0.00155
Zn6 -0.00090 -0.00085 -0.00103
Cs1 0.00022 0.00054 -0.00069
Cs2 -0.00087 0.00177 0.00070
Cs3 -0.00047 0.00029 0.00056
Cs4 0.00100 0.00087 0.00020
Cs5 0.00025 0.00026 0.00050
Cs6 0.00035 -0.00033 -0.00192
Au1 -0.00159 -0.00085 -0.00043
Au2 -0.00062 0.00049 0.00060
Au3 0.04029 -0.10305 0.11115
Au4 -0.00088 -0.00035 0.00157
Tl1 0.00270 0.00101 0.00189

Au4 moved by 0.01500 0.00001 0.00002
Cl1 0.00124 -0.00108 0.00355
Cl2 -0.00042 0.00113 0.00140
Cl3 0.00109 0.00019 -0.00142
Cl4 0.00106 -0.00106 -0.00098
Cl5 -0.00126 0.00039 -0.00254
Cl6 0.00291 0.00041 0.00055
Cl7 0.00018 -0.00106 0.00199
Cl8 -0.00165 0.00048 -0.00072
Cl9 -0.00001 0.00040 0.00054
Cl10 -0.00177 -0.00139 0.00099
Cl11 0.00012 0.00104 -0.00198
Cl12 0.00019 0.00144 -0.00254
Cl13 -0.00117 -0.00134 -0.00160
Cl14 0.00226 -0.00237 -0.00137
Cl15 0.00322 -0.00044 0.00238
Cl16 0.10086 -0.00533 -0.06977
Cl17 -0.00023 -0.00148 0.00121
Cl18 -0.00121 -0.00302 0.00059
Cl19 0.00094 0.00145 -0.00065
Cl20 0.07684 0.00313 -0.06424
Cl21 -0.00208 0.00153 0.00095
Cl22 -0.00051 0.00086 0.00134
Cl23 0.00079 0.00029 0.00202
Cl24 -0.00077 -0.00148 0.00058
K1 0.00010 -0.00029 0.00013
Zn1 0.00184 -0.00010 0.00062
Zn2 -0.00272 0.00038 0.00142
Zn3 -0.00020 0.00028 -0.00234
Zn4 0.00016 -0.00599 -0.00296
Zn5 0.00216 -0.00093 0.00030
Zn6 0.00027 -0.00053 -0.00039
Cs1 0.00001 0.00048 -0.00074
Cs2 -0.00027 0.00156 -0.00052
Cs3 -0.00081 0.00061 -0.00084
Cs4 0.00154 0.00217 0.00168
Cs5 -0.00032 0.00050 0.00057
Cs6 0.00180 0.00040 0.00001
Au1 -0.00088 -0.00016 -0.00125
Au2 0.00255 -0.00165 0.00274
Au3 0.00010 0.00041 -0.00013
Au4 -0.18485 0.01267 0.13071
Tl1 -0.00113 -0.00249 0.00072

Au4 moved by -0.01500 -0.00001 -0.00002
Cl1 0.00120 -0.00108 0.00254
Cl2 0.00056 0.00154 0.00247
Cl3 0.00145 0.00028 -0.00217
Cl4 0.00100 -0.00092 -0.00158
Cl5 -0.00165 0.00015 -0.00239
Cl6 -0.00120 0.00003 -0.00017
Cl7 0.00173 -0.00128 0.00036
Cl8 -0.00104 0.00059 -0.00058
Cl9 0.00014 0.00021 -0.00049
Cl10 -0.00142 -0.00138 0.00029
Cl11 0.00064 0.00077 -0.00154
Cl12 0.00063 0.00212 -0.00346
Cl13 -0.00284 -0.00135 -0.00060
Cl14 0.00162 -0.00128 -0.00148
Cl15 0.00158 -0.00053 0.00317
Cl16 -0.10104 0.00462 0.06322
Cl17 0.00116 -0.00282 0.00139
Cl18 0.00087 -0.00052 -0.00046
Cl19 -0.00077 0.00026 0.00002
Cl20 -0.07596 0.00168 0.06606
Cl21 0.00071 -0.00041 -0.00166
Cl22 -0.00066 0.00068 0.00041
Cl23 0.00109 0.00008 0.00189
Cl24 -0.00059 -0.00114 0.00012
K1 -0.00012 -0.00042 0.00170
Zn1 -0.00159 -0.00127 0.00050
Zn2 -0.00075 0.00089 0.00054
Zn3 -0.00022 0.00003 -0.00138
Zn4 -0.00353 0.00704 -0.00071
Zn5 0.00194 -0.00094 0.00195
Zn6 -0.00216 -0.00116 -0.00048
Cs1 0.00030 0.00068 0.00022
Cs2 -0.00020 0.00188 -0.00073
Cs3 0.00110 -0.00029 0.00131
Cs4 -0.00059 -0.00148 -0.00032
Cs5 0.00074 0.00011 0.00117
Cs6 -0.00062 -0.00036 -0.00104
Au1 -0.00115 0.00000 -0.00080
Au2 -0.00366 0.00287 -0.00172
Au3 -0.00032 0.00103 -0.00020
Au4 0.18143 -0.01335 -0.12653
Tl1 0.00219 0.00445 0.00113

Au4 moved by 0.00012 0.01500 0.00003
Cl1 0.00121 -0.00107 0.00307
Cl2 -0.00006 0.00137 0.00181
Cl3 0.00119 0.00021 -0.00172
Cl4 0.00100 -0.00099 -0.00122
Cl5 -0.00156 0.00041 -0.00259
Cl6 0.00016 0.00039 -0.00016
Cl7 0.00101 -0.00140 0.00120
Cl8 -0.00116 0.00063 -0.00033
Cl9 0.00007 0.00027 -0.00006
Cl10 -0.00153 -0.00135 0.00067
Cl11 0.00042 0.00095 -0.00181
Cl12 0.00053 0.00202 -0.00323
Cl13 -0.00208 -0.00154 -0.00118
Cl14 0.00173 -0.00187 -0.00101
Cl15 0.00325 -0.00063 0.00283
Cl16 -0.00742 0.01258 0.00399
Cl17 0.00066 -0.00232 0.00096
Cl18 0.00156 0.00256 -0.00240
Cl19 0.00029 0.00098 0.00003
Cl20 0.00018 0.01730 0.00178
Cl21 -0.00152 0.00130 0.00134
Cl22 -0.00060 0.00081 0.00093
Cl23 0.00089 0.00021 0.00195
Cl24 -0.00065 -0.00125 0.00036
K1 -0.00004 -0.00027 0.00092
Zn1 -0.00073 -0.00083 0.00071
Zn2 -0.00177 0.00170 -0.00004
Zn3 -0.00016 0.00008 -0.00191
Zn4 -0.00426 -0.00057 0.00047
Zn5 0.00201 -0.00101 0.00119
Zn6 -0.00051 -0.00073 -0.00033
Cs1 0.00008 0.00057 -0.00030
Cs2 -0.00028 0.00213 -0.00075
Cs3 0.00044 -0.00010 0.00000
Cs4 0.00172 0.00126 0.00076
Cs5 0.00022 0.00025 0.00076
Cs6 0.00054 -0.00027 -0.00073
Au1 -0.00089 -0.00010 -0.00093
Au2 -0.00430 0.00223 -0.00049
Au3 -0.00027 0.00091 -0.00014
Au4 0.01115 -0.03700 -0.00673
Tl1 -0.00053 0.00221 0.00232

Au4 moved by -0.00012 -0.01500 -0.00003
Cl1 0.00123 -0.00108 0.00302
Cl2 0.00020 0.00130 0.00205
Cl3 0.00135 0.00027 -0.00188
Cl4 0.00105 -0.00098 -0.00134
Cl5 -0.00136 0.00013 -0.00235
Cl6 0.00162 0.00007 0.00056
Cl7 0.00091 -0.00094 0.00114
Cl8 -0.00153 0.00044 -0.00096
Cl9 0.00007 0.00034 0.00011
Cl10 -0.00166 -0.00142 0.00061
Cl11 0.00035 0.00086 -0.00171
Cl12 0.00028 0.00155 -0.00276
Cl13 -0.00192 -0.00115 -0.00102
Cl14 0.00216 -0.00179 -0.00185
Cl15 0.00153 -0.00034 0.00271
Cl16 0.00164 -0.01258 -0.00509
Cl17 0.00028 -0.00198 0.00165
Cl18 -0.00186 -0.00600 0.00247
Cl19 -0.00012 0.00077 -0.00065
Cl20 0.00413 -0.01297 -0.00439
Cl21 0.00017 -0.00017 -0.00207
Cl22 -0.00057 0.00072 0.00083
Cl23 0.00099 0.00017 0.00196
Cl24 -0.00070 -0.00136 0.00035
K1 0.00002 -0.00043 0.00091
Zn1 0.00098 -0.00055 0.00041
Zn2 -0.00169 -0.00042 0.00204
Zn3 -0.00025 0.00023 -0.00182
Zn4 0.00091 0.00161 -0.00416
Zn5 0.00209 -0.00087 0.00105
Zn6 -0.00138 -0.00097 -0.00054
Cs1 0.00024 0.00059 -0.00022
Cs2 -0.00019 0.00132 -0.00052
Cs3 -0.00015 0.00040 0.00047
Cs4 -0.00077 -0.00060 0.00061
Cs5 0.00018 0.00038 0.00096
Cs6 0.00065 0.00032 -0.00030
Au1 -0.00114 -0.00008 -0.00111
Au2 0.00324 -0.00124 0.00164
Au3 0.00005 0.00052 -0.00019
Au4 -0.01258 0.03617 0.00983
Tl1 0.00157 -0.00023 -0.00048

Au4 moved by 0.00335 0.00217 0.01446
Cl1 0.00110 -0.00107 0.00260
Cl2 0.00035 0.00109 0.00176
Cl3 0.00140 0.00024 -0.00230
Cl4 0.00110 -0.00093 -0.00164
Cl5 -0.00147 0.00047 -0.00241
Cl6 0.00285 0.00063 0.00067
Cl7 0.00068 -0.00125 0.00130
Cl8 -0.00147 0.00050 -0.00113
Cl9 0.00014 0.00028 -0.00026
Cl10 -0.00158 -0.00137 0.00038
Cl11 0.00042 0.00085 -0.00156
Cl12 0.00038 0.00192 -0.00324
Cl13 -0.00208 -0.00117 -0.00058
Cl14 0.00186 -0.00139 -0.00142
Cl15 0.00273 -0.00050 0.00353
Cl16 -0.05179 0.00628 0.04989
Cl17 0.00070 -0.00262 0.00212
Cl18 -0.00111 -0.00487 0.00139
Cl19 -0.00027 0.00039 0.00026
Cl20 -0.03586 0.00405 0.04881
Cl21 -0.00055 0.00030 -0.00098
Cl22 -0.00065 0.00072 0.00049
Cl23 0.00097 0.00002 0.00178
Cl24 -0.00061 -0.00110 0.00009
K1 0.00001 -0.00043 0.00140
Zn1 0.00020 -0.00063 0.00109
Zn2 -0.00188 0.00112 -0.00011
Zn3 -0.00027 0.00001 -0.00133
Zn4 -0.00294 0.00645 -0.00094
Zn5 0.00204 -0.00093 0.00167
Zn6 -0.00149 -0.00057 0.00020
Cs1 0.00026 0.00062 0.00024
Cs2 -0.00017 0.00155 -0.00035
Cs3 -0.00001 0.00009 0.00104
Cs4 0.00065 0.00028 -0.00022
Cs5 0.00052 0.00016 0.00134
Cs6 -0.00008 -0.00069 -0.00129
Au1 -0.00073 -0.00008 -0.00052
Au2 0.00194 -0.00031 0.00153
Au3 -0.00012 0.00081 -0.00014
Au4 0.08443 -0.01152 -0.10417
Tl1 0.00042 0.00262 0.00103

Au4 moved by -0.00335 -0.00217 -0.01446
Cl1 0.00134 -0.00108 0.00349
Cl2 -0.00022 0.00157 0.00209
Cl3 0.00114 0.00024 -0.00130
Cl4 0.00095 -0.00104 -0.00092
Cl5 -0.00146 0.00006 -0.00256
Cl6 -0.00105 -0.00018 -0.00024
Cl7 0.00124 -0.00108 0.00105
Cl8 -0.00122 0.00057 -0.00016
Cl9 0.00000 0.00033 0.00031
Cl10 -0.00161 -0.00140 0.00091
Cl11 0.00035 0.00096 -0.00196
Cl12 0.00044 0.00164 -0.00274
Cl13 -0.00192 -0.00150 -0.00163
Cl14 0.00203 -0.00227 -0.00142
Cl15 0.00206 -0.00047 0.00202
Cl16 0.04817 -0.00639 -0.05155
Cl17 0.00023 -0.00168 0.00048
Cl18 0.00076 0.00135 -0.00125
Cl19 0.00043 0.00135 -0.00089
Cl20 0.03782 0.00055 -0.04998
Cl21 -0.00083 0.00083 0.00028
Cl22 -0.00052 0.00081 0.00127
Cl23 0.00092 0.00036 0.00212
Cl24 -0.00074 -0.00152 0.00061
K1 -0.00003 -0.00027 0.00042
Zn1 0.00004 -0.00074 0.00001
Zn2 -0.00159 0.00016 0.00208
Zn3 -0.00015 0.00030 -0.00240
Zn4 -0.00040 -0.00544 -0.00273
Zn5 0.00206 -0.00094 0.00058
Zn6 -0.00038 -0.00112 -0.00106
Cs1 0.00005 0.00054 -0.00077
Cs2 -0.00029 0.00190 -0.00091
Cs3 0.00030 0.00022 -0.00057
Cs4 0.00027 0.00037 0.00158
Cs5 -0.00011 0.00046 0.00040
Cs6 0.00127 0.00073 0.00026
Au1 -0.00130 -0.00010 -0.00153
Au2 -0.00295 0.00133 -0.00035
Au3 -0.00009 0.00062 -0.00018
Au4 -0.08560 0.01062 0.10627
Tl1 0.00062 -0.00064 0.00085

Tl1 moved by 0.01500 0.00001 0.00002
Cl1 0.00062 -0.00121 0.00251
Cl2 -0.00001 0.00134 0.00177
Cl3 0.00138 0.00019 -0.00167
Cl4 0.00131 -0.00096 -0.00124
Cl5 -0.00127 -0.00076 -0.00439
Cl6 -0.00020 -0.00006 -0.00028
Cl7 0.00028 -0.00166 0.00091
Cl8 -0.00231 0.00054 -0.00060
Cl9 0.00043 0.00077 0.00089
Cl10 -0.00220 -0.00107 0.00128
Cl11 0.00368 -0.00195 0.00011
Cl12 0.00023 0.00208 -0.00275
Cl13 0.00216 -0.00088 0.00042
Cl14 0.00219 -0.00152 0.00038
Cl15 0.01483 0.00075 -0.00043
Cl16 -0.00091 0.00213 -0.00109
Cl17 -0.00044 -0.00248 0.00127
Cl18 -0.00037 -0.00286 -0.00005
Cl19 0.00035 0.00011 0.00031
Cl20 0.00223 0.00258 -0.00135
Cl21 -0.00100 0.00052 -0.00005
Cl22 -0.00032 0.00091 0.00134
Cl23 0.00095 0.00025 0.00204
Cl24 -0.00066 -0.00133 0.00058
K1 0.00006 -0.00035 -0.00003
Zn1 0.00242 0.00045 0.00128
Zn2 -0.00660 0.00210 -0.00621
Zn3 -0.00053 0.00018 -0.00227
Zn4 -0.00100 0.00066 -0.00227
Zn5 0.00229 -0.00172 -0.00037
Zn6 -0.00072 -0.00078 -0.00053
Cs1 0.00020 0.00057 -0.00072
Cs2 0.00340 0.00344 0.00183
Cs3 -0.00095 -0.00013 0.00062
Cs4 -0.00019 -0.00077 0.00174
Cs5 -0.00010 0.00035 0.00079
Cs6 0.00299 -0.00011 0.00035
Au1 -0.00017 0.00028 0.00125
Au2 0.00070 0.00048 0.00049
Au3 0.00493 0.00426 -0.00421
Au4 -0.00249 -0.00137 0.00202
Tl1 -0.02519 -0.00299 0.00634

Tl1 moved by -0.01500 -0.00001 -0.00002
Cl1 0.00182 -0.00094 0.00359
Cl2 0.00016 0.00133 0.00210
Cl3 0.00116 0.00028 -0.00192
Cl4 0.00075 -0.00102 -0.00131
Cl5 -0.00181 0.00140 -0.00061
Cl6 0.00196 0.00050 0.00068
Cl7 0.00163 -0.00068 0.00144
Cl8 -0.00039 0.00053 -0.00071
Cl9 -0.00025 -0.00018 -0.00085
Cl10 -0.00098 -0.00170 0.00001
Cl11 -0.00262 0.00362 -0.00357
Cl12 0.00060 0.00147 -0.00324
Cl13 -0.00620 -0.00181 -0.00258
Cl14 0.00169 -0.00213 -0.00324
Cl15 -0.01074 -0.00184 0.00639
Cl16 -0.00461 -0.00217 -0.00030
Cl17 0.00137 -0.00183 0.00134
Cl18 0.00003 -0.00063 0.00015
Cl19 -0.00021 0.00159 -0.00095
Cl20 0.00190 0.00191 -0.00116
Cl21 -0.00035 0.00058 -0.00069
Cl22 -0.00084 0.00061 0.00041
Cl23 0.00093 0.00012 0.00187
Cl24 -0.00069 -0.00128 0.00011
K1 -0.00009 -0.00037 0.00186
Zn1 -0.00215 -0.00178 -0.00015
Zn2 0.00323 -0.00083 0.00822
Zn3 0.00011 0.00013 -0.00145
Zn4 -0.00231 0.00044 -0.00142
Zn5 0.00175 -0.00012 0.00262
Zn6 -0.00119 -0.00091 -0.00034
Cs1 0.00011 0.00060 0.00019
Cs2 -0.00388 -0.00004 -0.00313
Cs3 0.00124 0.00045 -0.00014
Cs4 0.00106 0.00141 -0.00038
Cs5 0.00052 0.00027 0.00093
Cs6 -0.00182 0.00014 -0.00136
Au1 -0.00188 -0.00046 -0.00330
Au2 -0.00150 0.00037 0.00078
Au3 -0.00484 -0.00267 0.00366
Au4 0.00084 0.00070 0.00114
Tl1 0.02647 0.00495 -0.00470

Tl1 moved by 0.00012 0.01500 0.00003
Cl1 0.00136 -0.00106 0.00354
Cl2 -0.00005 0.00093 0.00161
Cl3 0.00122 0.00029 -0.00180
Cl4 0.00094 -0.00126 -0.00151
Cl5 -0.00271 0.00214 -0.00211
Cl6 0.00076 -0.00027 0.00055
Cl7 0.00064 -0.00075 0.00081
Cl8 -0.00122 0.00004 -0.00060
Cl9 0.00137 0.00025 0.00099
Cl10 -0.00106 -0.00131 0.00037
Cl11 0.00082 0.00150 -0.00204
Cl12 0.00121 0.00020 -0.00273
Cl13 -0.00189 -0.00006 -0.00110
Cl14 0.00184 -0.00165 -0.00099
Cl15 0.00344 -0.00005 0.00319
Cl16 0.00230 0.01865 0.00222
Cl17 0.00065 -0.00259 0.00144
Cl18 -0.00225 -0.00459 0.00077
Cl19 -0.00015 0.00000 -0.00007
Cl20 0.00296 0.00131 -0.00154
Cl21 -0.00056 0.00030 -0.00066
Cl22 -0.00062 0.00021 0.00056
Cl23 0.00097 -0.00013 0.00183
Cl24 -0.00071 -0.00124 0.00008
K1 -0.00039 -0.00101 0.00115
Zn1 -0.00001 0.00094 0.00005
Zn2 -0.00145 0.00102 -0.00142
Zn3 -0.00015 0.00044 -0.00143
Zn4 -0.00184 0.00220 -0.00172
Zn5 0.00025 0.00099 0.00193
Zn6 -0.00106 -0.00032 -0.00017
Cs1 0.00016 0.00090 -0.00026
Cs2 0.00188 0.00186 0.00060
Cs3 -0.00018 0.00185 -0.00108
Cs4 -0.00013 0.00362 -0.00035
Cs5 0.00035 -0.00013 0.00110
Cs6 0.00091 -0.00079 -0.00050
Au1 -0.00123 0.00019 -0.00214
Au2 0.00081 0.00159 0.00010
Au3 0.00089 -0.00081 -0.00022
Au4 -0.00437 0.00092 0.00393
Tl1 -0.00373 -0.02432 -0.00237

Tl1 moved by -0.00012 -0.01500 -0.00003
Cl1 0.00108 -0.00109 0.00255
Cl2 0.00019 0.00173 0.00224
Cl3 0.00133 0.00019 -0.00180
Cl4 0.00112 -0.00072 -0.00105
Cl5 -0.00028 -0.00156 -0.00287
Cl6 0.00100 0.00071 -0.00015
Cl7 0.00126 -0.00157 0.00155
Cl8 -0.00148 0.00104 -0.00070
Cl9 -0.00121 0.00036 -0.00098
Cl10 -0.00213 -0.00147 0.00091
Cl11 -0.00005 0.00033 -0.00149
Cl12 -0.00040 0.00335 -0.00324
Cl13 -0.00211 -0.00261 -0.00110
Cl14 0.00203 -0.00200 -0.00183
Cl15 0.00138 -0.00090 0.00237
Cl16 -0.00754 -0.01758 -0.00339
Cl17 0.00029 -0.00174 0.00117
Cl18 0.00195 0.00107 -0.00066
Cl19 0.00029 0.00167 -0.00056
Cl20 0.00119 0.00316 -0.00098
Cl21 -0.00079 0.00080 -0.00008
Cl22 -0.00054 0.00131 0.00120
Cl23 0.00091 0.00050 0.00208
Cl24 -0.00065 -0.00137 0.00062
K1 0.00036 0.00029 0.00068
Zn1 0.00029 -0.00231 0.00105
Zn2 -0.00201 0.00031 0.00332
Zn3 -0.00027 -0.00013 -0.00229
Zn4 -0.00149 -0.00105 -0.00197
Zn5 0.00383 -0.00282 0.00030
Zn6 -0.00085 -0.00135 -0.00070
Cs1 0.00016 0.00027 -0.00027
Cs2 -0.00234 0.00161 -0.00185
Cs3 0.00045 -0.00152 0.00152
Cs4 0.00105 -0.00297 0.00175
Cs5 0.00006 0.00074 0.00063
Cs6 0.00027 0.00080 -0.00054
Au1 -0.00080 -0.00036 0.00010
Au2 -0.00163 -0.00075 0.00118
Au3 -0.00112 0.00219 -0.00008
Au4 0.00261 -0.00154 -0.00069
Tl1 0.00456 0.02501 0.00404

Tl1 moved by 0.00335 0.00217 0.01446
Cl1 0.00118 -0.00106 0.00181
Cl2 -0.00018 0.00090 0.00093
Cl3 0.00135 0.00066 -0.00342
Cl4 0.00085 -0.00134 -0.00267
Cl5 -0.00184 0.00059 -0.00221
Cl6 0.00116 0.00024 0.00143
Cl7 0.00125 -0.00099 0.00202
Cl8 -0.00123 0.00067 -0.00040
Cl9 0.00324 0.00021 0.00643
Cl10 -0.00025 -0.00162 -0.00020
Cl11 0.00155 0.00014 0.00036
Cl12 0.00122 0.00033 -0.00177
Cl13 0.00169 -0.00057 0.00517
Cl14 0.00314 -0.00202 -0.00320
Cl15 -0.00007 -0.00077 0.00630
Cl16 -0.00125 0.00597 0.00170
Cl17 0.00055 -0.00172 0.00142
Cl18 -0.00071 -0.00298 0.00156
Cl19 0.00107 0.00222 -0.00095
Cl20 0.00242 0.00163 -0.00115
Cl21 -0.00037 0.00066 -0.00154
Cl22 -0.00080 -0.00027 -0.00060
Cl23 0.00047 0.00029 0.00067
Cl24 -0.00082 -0.00124 -0.00122
K1 -0.00057 -0.00108 0.00267
Zn1 -0.00056 -0.00074 -0.00126
Zn2 -0.00862 -0.00231 0.00481
Zn3 0.00021 0.00056 0.00100
Zn4 -0.00292 0.00063 -0.00115
Zn5 -0.00238 0.00387 0.00215
Zn6 -0.00100 -0.00120 0.00152
Cs1 0.00011 0.00040 0.00124
Cs2 0.00266 0.00351 -0.00095
Cs3 0.00008 -0.00050 -0.00021
Cs4 0.00131 -0.00085 -0.00030
Cs5 0.00026 0.00115 0.00312
Cs6 0.00183 0.00045 -0.00029
Au1 -0.00079 0.00001 0.00032
Au2 -0.00016 0.00059 0.00016
Au3 -0.00071 0.00115 -0.00153
Au4 -0.00191 0.00097 0.00194
Tl1 -0.00047 -0.00651 -0.02377

Tl1 moved by -0.00335 -0.00217 -0.01446
Cl1 0.00126 -0.00109 0.00426
Cl2 0.00033 0.00176 0.00294
Cl3 0.00119 -0.00019 -0.00018
Cl4 0.00121 -0.00063 0.00011
Cl5 -0.00113 -0.00003 -0.00279
Cl6 0.00060 0.00021 -0.00103
Cl7 0.00066 -0.00135 0.00033
Cl8 -0.00147 0.00041 -0.00091
Cl9 -0.00311 0.00027 -0.00683
Cl10 -0.00297 -0.00115 0.00148
Cl11 -0.00077 0.00168 -0.00391
Cl12 -0.00042 0.00326 -0.00424
Cl13 -0.00554 -0.00215 -0.00675
Cl14 0.00075 -0.00162 0.00037
Cl15 0.00482 -0.00023 -0.00070
Cl16 -0.00424 -0.00587 -0.00312
Cl17 0.00038 -0.00260 0.00121
Cl18 0.00039 -0.00051 -0.00147
Cl19 -0.00091 -0.00051 0.00032
Cl20 0.00171 0.00285 -0.00136
Cl21 -0.00098 0.00044 0.00081
Cl22 -0.00037 0.00182 0.00236
Cl23 0.00142 0.00010 0.00324
Cl24 -0.00053 -0.00137 0.00193
K1 0.00056 0.00038 -0.00085
Zn1 0.00084 -0.00063 0.00238
Zn2 0.00502 0.00357 -0.00288
Zn3 -0.00063 -0.00026 -0.00474
Zn4 -0.00041 0.00048 -0.00256
Zn5 0.00655 -0.00581 0.00010
Zn6 -0.00090 -0.00050 -0.00240
Cs1 0.00020 0.00076 -0.00177
Cs2 -0.00318 -0.00008 -0.00028
Cs3 0.00020 0.00082 0.00070
Cs4 -0.00041 0.00149 0.00165
Cs5 0.00015 -0.00052 -0.00140
Cs6 -0.00061 -0.00042 -0.00076
Au1 -0.00124 -0.00017 -0.00234
Au2 -0.00065 0.00025 0.00111
Au3 0.00047 0.00026 0.00124
Au4 0.00024 -0.00162 0.00121
Tl1 0.00152 0.00853 0.02549
```

### The stretched cell

Its vectors, as rows in Å, are:

```
 9.5355  -0.0277   0.0121
 0.0426   9.8051   0.0059
 3.1539   2.0181  13.5956
```

It returned this stress in GPa, positive in tension:

```
 0.1513   0.0011   0.0007
 0.0011   0.1515  -0.0013
 0.0007  -0.0013   0.1518
```

So its pressure is -0.1487 GPa from the relaxed cell's -0.0028, at a volume +1.20% from it. The largest force left on an atom is 3.7 meV/Å. Its displaced cells returned these forces in eV/Å, with the shifts in Å:

```
at rest
Cl1 0.00117 -0.00107 0.00301
Cl2 0.00009 0.00129 0.00195
Cl3 0.00117 0.00019 -0.00173
Cl4 0.00103 -0.00096 -0.00121
Cl5 -0.00138 0.00032 -0.00243
Cl6 0.00085 0.00005 0.00030
Cl7 0.00092 -0.00111 0.00107
Cl8 -0.00139 0.00055 -0.00066
Cl9 0.00000 0.00035 0.00002
Cl10 -0.00158 -0.00135 0.00062
Cl11 0.00040 0.00082 -0.00164
Cl12 0.00035 0.00181 -0.00295
Cl13 -0.00193 -0.00118 -0.00098
Cl14 0.00188 -0.00179 -0.00143
Cl15 0.00235 -0.00050 0.00278
Cl16 -0.00269 0.00001 -0.00071
Cl17 0.00051 -0.00209 0.00126
Cl18 -0.00025 -0.00170 0.00003
Cl19 0.00013 0.00080 -0.00028
Cl20 0.00221 0.00209 -0.00118
Cl21 -0.00058 0.00048 -0.00019
Cl22 -0.00057 0.00074 0.00089
Cl23 0.00084 0.00029 0.00192
Cl24 -0.00061 -0.00127 0.00036
K1 -0.00003 -0.00030 0.00083
Zn1 0.00015 -0.00077 0.00056
Zn2 -0.00177 0.00064 0.00095
Zn3 -0.00025 0.00013 -0.00189
Zn4 -0.00165 0.00057 -0.00184
Zn5 0.00211 -0.00102 0.00107
Zn6 -0.00099 -0.00091 -0.00053
Cs1 0.00015 0.00057 -0.00029
Cs2 -0.00023 0.00169 -0.00066
Cs3 0.00018 0.00016 0.00025
Cs4 0.00044 0.00031 0.00065
Cs5 0.00009 0.00033 0.00061
Cs6 0.00059 0.00019 -0.00059
Au1 -0.00098 -0.00010 -0.00100
Au2 -0.00036 0.00046 0.00063
Au3 -0.00009 0.00071 -0.00021
Au4 -0.00076 -0.00040 0.00171
Tl1 0.00047 0.00094 0.00091

Cl1 moved by 0.01500 -0.00004 0.00002
Cl1 -0.05834 0.00261 -0.05504
Cl2 0.00045 0.00150 0.00191
Cl3 0.00466 0.00039 -0.00273
Cl4 0.00117 -0.00107 -0.00129
Cl5 -0.00359 -0.00002 0.00720
Cl6 0.00061 0.00006 0.00019
Cl7 0.00159 -0.00164 -0.00147
Cl8 -0.00208 0.00156 -0.00026
Cl9 0.00044 0.00045 -0.00044
Cl10 -0.00147 -0.00018 -0.00009
Cl11 0.00031 0.00088 -0.00171
Cl12 0.00034 0.00182 -0.00314
Cl13 -0.00199 -0.00138 -0.00113
Cl14 0.00164 -0.00179 -0.00115
Cl15 0.00256 -0.00070 0.00325
Cl16 -0.00254 0.00002 -0.00074
Cl17 0.00058 -0.00224 0.00161
Cl18 -0.00021 -0.00170 0.00011
Cl19 0.00000 0.00063 -0.00006
Cl20 0.00207 0.00222 -0.00096
Cl21 0.00196 -0.00049 0.00205
Cl22 -0.00032 0.00078 0.00094
Cl23 0.00109 0.00035 0.00191
Cl24 -0.00004 -0.00091 0.00067
K1 0.01093 0.00424 0.00013
Zn1 0.00120 -0.00014 0.00100
Zn2 -0.00165 0.00084 0.00047
Zn3 -0.00083 0.00002 -0.00191
Zn4 -0.00125 0.00069 -0.00290
Zn5 0.00162 -0.00127 0.00146
Zn6 -0.00266 -0.00146 0.00036
Cs1 0.00042 0.00093 -0.00019
Cs2 -0.00001 0.00217 -0.00064
Cs3 -0.00057 -0.00034 0.00018
Cs4 0.00038 0.00029 0.00066
Cs5 0.00448 -0.00438 -0.00383
Cs6 0.00056 0.00019 -0.00074
Au1 0.03922 -0.00428 0.05318
Au2 -0.00026 0.00035 0.00050
Au3 0.00037 0.00032 0.00007
Au4 -0.00073 -0.00041 0.00157
Tl1 -0.00011 0.00108 0.00098

Cl1 moved by -0.01500 0.00004 -0.00002
Cl1 0.06140 -0.00415 0.05946
Cl2 -0.00028 0.00107 0.00198
Cl3 -0.00225 0.00000 -0.00073
Cl4 0.00088 -0.00084 -0.00112
Cl5 0.00079 0.00066 -0.01191
Cl6 0.00109 0.00004 0.00039
Cl7 0.00023 -0.00057 0.00368
Cl8 -0.00069 -0.00048 -0.00107
Cl9 -0.00045 0.00025 0.00048
Cl10 -0.00167 -0.00252 0.00134
Cl11 0.00049 0.00076 -0.00158
Cl12 0.00036 0.00179 -0.00276
Cl13 -0.00188 -0.00097 -0.00083
Cl14 0.00213 -0.00179 -0.00170
Cl15 0.00215 -0.00030 0.00231
Cl16 -0.00284 0.00000 -0.00069
Cl17 0.00043 -0.00194 0.00091
Cl18 -0.00029 -0.00171 -0.00006
Cl19 0.00027 0.00098 -0.00049
Cl20 0.00234 0.00196 -0.00141
Cl21 -0.00319 0.00150 -0.00250
Cl22 -0.00083 0.00071 0.00084
Cl23 0.00059 0.00023 0.00194
Cl24 -0.00118 -0.00164 0.00005
K1 -0.01173 -0.00517 0.00155
Zn1 -0.00092 -0.00140 0.00013
Zn2 -0.00189 0.00044 0.00144
Zn3 0.00033 0.00024 -0.00188
Zn4 -0.00206 0.00044 -0.00076
Zn5 0.00259 -0.00076 0.00068
Zn6 0.00069 -0.00036 -0.00141
Cs1 -0.00014 0.00017 -0.00039
Cs2 -0.00044 0.00121 -0.00068
Cs3 0.00094 0.00068 0.00032
Cs4 0.00050 0.00033 0.00065
Cs5 -0.00424 0.00491 0.00491
Cs6 0.00063 0.00018 -0.00043
Au1 -0.04117 0.00399 -0.05362
Au2 -0.00045 0.00057 0.00076
Au3 -0.00055 0.00111 -0.00049
Au4 -0.00079 -0.00039 0.00185
Tl1 0.00105 0.00079 0.00085

Cl1 moved by 0.00007 0.01500 0.00001
Cl1 0.00436 -0.03001 0.01016
Cl2 -0.00017 0.00091 0.00189
Cl3 0.00174 -0.00031 -0.00170
Cl4 0.00128 -0.00046 -0.00120
Cl5 -0.00181 -0.00660 -0.00347
Cl6 0.00086 -0.00003 0.00047
Cl7 0.00041 -0.00149 0.00193
Cl8 -0.00163 0.00195 0.00073
Cl9 0.00021 0.00046 -0.00016
Cl10 0.00041 0.00201 -0.00068
Cl11 0.00046 0.00077 -0.00167
Cl12 0.00024 0.00222 -0.00319
Cl13 -0.00179 -0.00090 -0.00073
Cl14 0.00182 -0.00107 -0.00182
Cl15 0.00242 -0.00051 0.00285
Cl16 -0.00278 -0.00003 -0.00071
Cl17 0.00041 -0.00202 0.00112
Cl18 -0.00023 -0.00167 0.00001
Cl19 0.00011 0.00091 -0.00054
Cl20 0.00225 0.00196 -0.00126
Cl21 -0.00161 0.00068 -0.00119
Cl22 -0.00049 0.00122 0.00111
Cl23 0.00092 0.00043 0.00196
Cl24 -0.00074 -0.00085 0.00028
K1 0.00480 0.00219 0.00042
Zn1 0.00083 -0.00076 -0.00027
Zn2 -0.00197 0.00024 0.00106
Zn3 -0.00036 -0.00049 -0.00171
Zn4 -0.00160 0.00074 -0.00139
Zn5 0.00089 -0.00186 0.00140
Zn6 -0.00066 -0.00061 -0.00037
Cs1 0.00006 0.00951 -0.00228
Cs2 -0.00010 0.00118 -0.00033
Cs3 -0.00007 0.00016 -0.00002
Cs4 0.00043 0.00032 0.00071
Cs5 -0.00433 0.00506 0.00530
Cs6 0.00070 0.00015 -0.00067
Au1 -0.00433 0.01454 -0.00902
Au2 -0.00042 0.00050 0.00059
Au3 -0.00012 0.00102 -0.00030
Au4 -0.00077 -0.00040 0.00172
Tl1 0.00035 0.00095 0.00096

Cl1 moved by -0.00007 -0.01500 -0.00001
Cl1 -0.00164 0.02729 -0.00308
Cl2 0.00035 0.00167 0.00201
Cl3 0.00060 0.00068 -0.00174
Cl4 0.00079 -0.00145 -0.00121
Cl5 -0.00095 0.00725 -0.00141
Cl6 0.00084 0.00013 0.00012
Cl7 0.00145 -0.00075 0.00021
Cl8 -0.00114 -0.00085 -0.00202
Cl9 -0.00022 0.00025 0.00020
Cl10 -0.00362 -0.00481 0.00199
Cl11 0.00034 0.00087 -0.00162
Cl12 0.00046 0.00139 -0.00271
Cl13 -0.00208 -0.00146 -0.00123
Cl14 0.00194 -0.00249 -0.00105
Cl15 0.00228 -0.00049 0.00270
Cl16 -0.00260 0.00005 -0.00072
Cl17 0.00060 -0.00216 0.00141
Cl18 -0.00027 -0.00174 0.00005
Cl19 0.00015 0.00070 -0.00001
Cl20 0.00216 0.00222 -0.00111
Cl21 0.00043 0.00030 0.00081
Cl22 -0.00066 0.00026 0.00066
Cl23 0.00077 0.00015 0.00189
Cl24 -0.00047 -0.00169 0.00044
K1 -0.00495 -0.00276 0.00122
Zn1 -0.00053 -0.00077 0.00140
Zn2 -0.00157 0.00104 0.00086
Zn3 -0.00015 0.00075 -0.00207
Zn4 -0.00169 0.00039 -0.00229
Zn5 0.00334 -0.00018 0.00072
Zn6 -0.00131 -0.00119 -0.00071
Cs1 0.00021 -0.00781 0.00156
Cs2 -0.00036 0.00220 -0.00100
Cs3 0.00044 0.00018 0.00052
Cs4 0.00045 0.00030 0.00060
Cs5 0.00467 -0.00449 -0.00426
Cs6 0.00048 0.00023 -0.00050
Au1 0.00198 -0.01456 0.00626
Au2 -0.00030 0.00042 0.00067
Au3 -0.00006 0.00041 -0.00012
Au4 -0.00076 -0.00041 0.00170
Tl1 0.00059 0.00093 0.00087

Cl1 moved by 0.00335 0.00215 0.01446
Cl1 -0.06941 0.00285 -0.15557
Cl2 0.00008 0.00127 0.00247
Cl3 0.00220 0.00027 -0.00350
Cl4 0.00102 -0.00077 -0.00213
Cl5 0.00665 -0.00166 0.00979
Cl6 0.00087 0.00019 0.00073
Cl7 -0.00178 -0.00007 0.00274
Cl8 -0.00191 0.00384 0.00059
Cl9 0.00027 0.00022 -0.00062
Cl10 -0.00200 -0.00187 -0.00044
Cl11 0.00040 0.00053 -0.00125
Cl12 0.00012 0.00223 -0.00318
Cl13 -0.00194 -0.00105 0.00021
Cl14 0.00193 -0.00139 -0.00047
Cl15 0.00256 -0.00090 0.00432
Cl16 -0.00271 0.00020 -0.00017
Cl17 0.00070 -0.00234 0.00214
Cl18 -0.00018 -0.00178 0.00037
Cl19 0.00008 0.00048 0.00028
Cl20 0.00188 0.00229 -0.00048
Cl21 0.00289 -0.00089 0.00246
Cl22 -0.00073 0.00064 0.00013
Cl23 0.00105 -0.00003 0.00175
Cl24 -0.00087 -0.00076 0.00010
K1 0.00149 0.00030 0.00189
Zn1 0.00076 -0.00144 -0.00045
Zn2 -0.00189 0.00095 -0.00089
Zn3 -0.00023 -0.00030 -0.00090
Zn4 -0.00156 0.00081 -0.00406
Zn5 0.00203 -0.00098 0.00204
Zn6 -0.00235 -0.00115 0.00013
Cs1 0.00034 0.00095 0.00066
Cs2 -0.00027 0.00261 -0.00049
Cs3 -0.00055 -0.00071 0.00086
Cs4 0.00041 0.00035 -0.00010
Cs5 -0.00275 0.00382 0.00415
Cs6 0.00067 0.00006 -0.00154
Au1 0.06402 -0.00875 0.13694
Au2 -0.00034 0.00023 0.00027
Au3 -0.00049 0.00071 0.00030
Au4 -0.00028 -0.00040 0.00112
Tl1 -0.00020 0.00145 -0.00021

Cl1 moved by -0.00335 -0.00215 -0.01446
Cl1 0.06650 -0.00386 0.15145
Cl2 0.00009 0.00131 0.00142
Cl3 0.00014 0.00011 0.00007
Cl4 0.00104 -0.00114 -0.00027
Cl5 -0.00908 0.00224 -0.01416
Cl6 0.00083 -0.00009 -0.00015
Cl7 0.00359 -0.00214 -0.00057
Cl8 -0.00086 -0.00271 -0.00189
Cl9 -0.00028 0.00049 0.00066
Cl10 -0.00115 -0.00082 0.00169
Cl11 0.00040 0.00111 -0.00205
Cl12 0.00059 0.00139 -0.00273
Cl13 -0.00193 -0.00130 -0.00218
Cl14 0.00184 -0.00219 -0.00239
Cl15 0.00215 -0.00010 0.00122
Cl16 -0.00266 -0.00018 -0.00126
Cl17 0.00031 -0.00183 0.00038
Cl18 -0.00032 -0.00162 -0.00032
Cl19 0.00018 0.00114 -0.00084
Cl20 0.00254 0.00190 -0.00189
Cl21 -0.00416 0.00191 -0.00289
Cl22 -0.00041 0.00084 0.00165
Cl23 0.00063 0.00061 0.00210
Cl24 -0.00034 -0.00179 0.00064
K1 -0.00152 -0.00088 -0.00025
Zn1 -0.00048 -0.00009 0.00160
Zn2 -0.00166 0.00032 0.00281
Zn3 -0.00028 0.00056 -0.00291
Zn4 -0.00173 0.00031 0.00041
Zn5 0.00218 -0.00105 0.00009
Zn6 0.00040 -0.00066 -0.00123
Cs1 -0.00005 0.00014 -0.00126
Cs2 -0.00018 0.00076 -0.00081
Cs3 0.00093 0.00105 -0.00035
Cs4 0.00047 0.00027 0.00142
Cs5 0.00302 -0.00325 -0.00300
Cs6 0.00051 0.00031 0.00038
Au1 -0.06106 0.00754 -0.12928
Au2 -0.00037 0.00069 0.00099
Au3 0.00029 0.00070 -0.00069
Au4 -0.00126 -0.00041 0.00230
Tl1 0.00112 0.00043 0.00204

Cl2 moved by 0.01500 -0.00004 0.00002
Cl1 0.00153 -0.00133 0.00296
Cl2 -0.02086 -0.01456 -0.01903
Cl3 -0.00059 0.00078 -0.00201
Cl4 0.00077 -0.00062 -0.00130
Cl5 -0.00133 0.00030 -0.00236
Cl6 0.00082 0.00011 -0.00007
Cl7 0.00092 -0.00112 0.00109
Cl8 -0.00136 0.00057 -0.00068
Cl9 -0.00007 0.00040 0.00015
Cl10 -0.00146 -0.00131 0.00064
Cl11 0.00031 0.00075 -0.00170
Cl12 0.00029 0.00184 -0.00275
Cl13 -0.00173 -0.00102 -0.00081
Cl14 0.00241 -0.00161 -0.00129
Cl15 0.00269 -0.00048 0.00279
Cl16 -0.00248 0.00020 -0.00042
Cl17 0.00100 -0.00085 0.00031
Cl18 -0.00004 -0.00169 0.00006
Cl19 0.00110 0.00099 -0.00043
Cl20 0.00352 0.00168 -0.00208
Cl21 0.00904 0.00498 0.00379
Cl22 -0.00064 0.00088 0.00110
Cl23 -0.00030 -0.00042 0.00193
Cl24 -0.00117 -0.00220 0.00076
K1 -0.00014 0.00013 0.00007
Zn1 0.00035 -0.00091 0.00072
Zn2 -0.00229 0.00062 0.00085
Zn3 0.00035 0.00032 -0.00184
Zn4 -0.00497 -0.00063 0.00040
Zn5 0.00199 -0.00115 0.00079
Zn6 0.00839 0.01228 0.01719
Cs1 -0.00048 0.00024 -0.00039
Cs2 -0.00027 0.00167 -0.00060
Cs3 0.00017 0.00018 0.00014
Cs4 0.00174 -0.00193 0.00273
Cs5 0.00338 0.00286 -0.00215
Cs6 0.00199 -0.00139 -0.00097
Au1 -0.00091 -0.00014 -0.00106
Au2 -0.00062 0.00051 0.00079
Au3 -0.00013 0.00070 -0.00021
Au4 -0.00130 -0.00050 0.00219
Tl1 0.00038 0.00083 0.00069

Cl2 moved by -0.01500 0.00004 -0.00002
Cl1 0.00081 -0.00080 0.00306
Cl2 0.02134 0.01729 0.02285
Cl3 0.00293 -0.00041 -0.00154
Cl4 0.00130 -0.00131 -0.00112
Cl5 -0.00143 0.00034 -0.00251
Cl6 0.00088 -0.00001 0.00066
Cl7 0.00093 -0.00111 0.00106
Cl8 -0.00141 0.00053 -0.00064
Cl9 0.00006 0.00031 -0.00011
Cl10 -0.00170 -0.00140 0.00061
Cl11 0.00049 0.00088 -0.00159
Cl12 0.00041 0.00178 -0.00315
Cl13 -0.00214 -0.00133 -0.00115
Cl14 0.00136 -0.00197 -0.00156
Cl15 0.00202 -0.00052 0.00277
Cl16 -0.00290 -0.00019 -0.00102
Cl17 0.00001 -0.00331 0.00221
Cl18 -0.00045 -0.00172 0.00000
Cl19 -0.00083 0.00063 -0.00012
Cl20 0.00092 0.00251 -0.00030
Cl21 -0.01009 -0.00394 -0.00407
Cl22 -0.00051 0.00060 0.00067
Cl23 0.00198 0.00091 0.00188
Cl24 -0.00005 -0.00035 -0.00003
K1 0.00009 -0.00073 0.00158
Zn1 -0.00005 -0.00064 0.00041
Zn2 -0.00125 0.00066 0.00106
Zn3 -0.00085 -0.00005 -0.00191
Zn4 0.00167 0.00175 -0.00409
Zn5 0.00223 -0.00088 0.00135
Zn6 -0.01072 -0.01407 -0.01823
Cs1 0.00077 0.00090 -0.00020
Cs2 -0.00018 0.00172 -0.00072
Cs3 0.00019 0.00015 0.00037
Cs4 -0.00083 0.00255 -0.00144
Cs5 -0.00331 -0.00232 0.00349
Cs6 -0.00080 0.00172 -0.00022
Au1 -0.00105 -0.00006 -0.00094
Au2 -0.00010 0.00040 0.00047
Au3 -0.00006 0.00072 -0.00020
Au4 -0.00022 -0.00030 0.00124
Tl1 0.00055 0.00105 0.00114

Cl2 moved by 0.00007 0.01500 0.00001
Cl1 0.00139 -0.00145 0.00299
Cl2 -0.01641 -0.06399 -0.04459
Cl3 0.00182 -0.00039 0.00098
Cl4 0.00060 -0.00001 -0.00052
Cl5 -0.00136 0.00031 -0.00225
Cl6 0.00081 -0.00023 0.00064
Cl7 0.00096 -0.00116 0.00120
Cl8 -0.00143 0.00048 -0.00043
Cl9 0.00001 0.00046 0.00012
Cl10 -0.00147 -0.00118 0.00058
Cl11 0.00046 0.00107 -0.00139
Cl12 0.00051 0.00172 -0.00300
Cl13 -0.00155 -0.00020 -0.00086
Cl14 0.00191 -0.00117 -0.00133
Cl15 0.00202 -0.00018 0.00299
Cl16 -0.00238 0.00008 -0.00009
Cl17 0.00141 -0.00107 0.00030
Cl18 -0.00059 -0.00196 0.00002
Cl19 0.00020 0.00123 -0.00053
Cl20 0.00232 0.00142 -0.00129
Cl21 0.00535 0.00157 0.00213
Cl22 -0.00042 0.00137 0.00115
Cl23 0.00064 0.01332 0.00854
Cl24 -0.00013 0.00258 -0.00141
K1 -0.00006 0.00029 0.00103
Zn1 -0.00005 -0.00050 0.00008
Zn2 -0.00195 -0.00052 0.00101
Zn3 -0.00228 -0.00393 -0.00466
Zn4 -0.00302 0.00178 -0.00020
Zn5 0.00196 -0.00152 0.00092
Zn6 0.01183 0.03592 0.04461
Cs1 0.00023 0.00011 -0.00055
Cs2 -0.00020 0.00161 -0.00079
Cs3 0.00021 0.00017 -0.00020
Cs4 -0.00178 0.00796 -0.00520
Cs5 0.00221 0.00278 -0.00108
Cs6 -0.00006 0.00157 -0.00024
Au1 -0.00096 -0.00015 -0.00113
Au2 -0.00019 0.00083 0.00068
Au3 -0.00008 0.00076 -0.00028
Au4 -0.00095 -0.00038 0.00151
Tl1 0.00046 0.00057 0.00052

Cl2 moved by -0.00007 -0.01500 -0.00001
Cl1 0.00095 -0.00068 0.00303
Cl2 0.01592 0.06547 0.04631
Cl3 0.00055 0.00077 -0.00454
Cl4 0.00146 -0.00191 -0.00189
Cl5 -0.00141 0.00034 -0.00262
Cl6 0.00089 0.00033 -0.00004
Cl7 0.00089 -0.00107 0.00094
Cl8 -0.00134 0.00062 -0.00089
Cl9 -0.00001 0.00025 -0.00008
Cl10 -0.00169 -0.00152 0.00067
Cl11 0.00034 0.00056 -0.00191
Cl12 0.00020 0.00190 -0.00291
Cl13 -0.00234 -0.00217 -0.00110
Cl14 0.00186 -0.00241 -0.00151
Cl15 0.00269 -0.00083 0.00256
Cl16 -0.00300 -0.00005 -0.00134
Cl17 -0.00038 -0.00310 0.00222
Cl18 0.00009 -0.00145 0.00004
Cl19 0.00006 0.00036 -0.00002
Cl20 0.00208 0.00277 -0.00106
Cl21 -0.00652 -0.00064 -0.00248
Cl22 -0.00072 0.00010 0.00063
Cl23 0.00102 -0.01251 -0.00459
Cl24 -0.00107 -0.00516 0.00218
K1 0.00001 -0.00090 0.00063
Zn1 0.00035 -0.00104 0.00104
Zn2 -0.00158 0.00181 0.00089
Zn3 0.00177 0.00420 0.00085
Zn4 -0.00026 -0.00064 -0.00351
Zn5 0.00225 -0.00051 0.00122
Zn6 -0.01305 -0.03680 -0.04324
Cs1 0.00007 0.00105 -0.00003
Cs2 -0.00025 0.00178 -0.00053
Cs3 0.00015 0.00017 0.00072
Cs4 0.00255 -0.00711 0.00621
Cs5 -0.00212 -0.00218 0.00237
Cs6 0.00133 -0.00136 -0.00100
Au1 -0.00100 -0.00005 -0.00087
Au2 -0.00052 0.00009 0.00057
Au3 -0.00010 0.00066 -0.00013
Au4 -0.00057 -0.00042 0.00190
Tl1 0.00047 0.00130 0.00131

Cl2 moved by 0.00335 0.00215 0.01446
Cl1 0.00124 -0.00123 0.00353
Cl2 -0.02795 -0.05757 -0.10033
Cl3 0.00069 0.00215 0.01322
Cl4 0.00065 -0.00057 -0.00050
Cl5 -0.00122 0.00029 -0.00165
Cl6 0.00074 -0.00032 0.00168
Cl7 0.00114 -0.00100 0.00172
Cl8 -0.00169 0.00049 0.00024
Cl9 0.00005 0.00030 0.00080
Cl10 -0.00148 -0.00137 0.00105
Cl11 0.00032 0.00060 -0.00105
Cl12 0.00048 0.00149 -0.00188
Cl13 -0.00125 -0.00091 -0.00148
Cl14 0.00186 -0.00182 -0.00233
Cl15 0.00212 -0.00038 0.00286
Cl16 -0.00207 0.00057 0.00050
Cl17 -0.00028 -0.00210 0.00016
Cl18 -0.00007 -0.00177 0.00049
Cl19 0.00069 0.00102 -0.00105
Cl20 0.00253 0.00144 -0.00179
Cl21 0.00971 0.00502 0.00142
Cl22 -0.00018 0.00114 0.00175
Cl23 0.00082 0.00761 0.00487
Cl24 -0.00037 -0.00174 0.00036
K1 -0.00115 0.00064 -0.00004
Zn1 -0.00012 -0.00072 -0.00136
Zn2 -0.00241 0.00048 0.00191
Zn3 -0.00079 -0.00111 -0.00371
Zn4 -0.00241 0.00082 0.00263
Zn5 0.00178 -0.00111 -0.00039
Zn6 0.01939 0.05137 0.07184
Cs1 0.00009 0.00006 -0.00036
Cs2 -0.00018 0.00181 -0.00141
Cs3 0.00023 -0.00031 -0.00150
Cs4 0.00204 -0.00378 0.00519
Cs5 -0.00155 -0.00109 0.00431
Cs6 0.00096 -0.00002 0.00032
Au1 -0.00107 -0.00016 -0.00174
Au2 -0.00001 0.00075 0.00069
Au3 -0.00020 0.00100 -0.00062
Au4 -0.00141 -0.00052 0.00171
Tl1 0.00031 0.00056 -0.00010

Cl2 moved by -0.00335 -0.00215 -0.01446
Cl1 0.00109 -0.00090 0.00248
Cl2 0.02655 0.05554 0.09948
Cl3 0.00162 -0.00174 -0.01634
Cl4 0.00141 -0.00134 -0.00193
Cl5 -0.00155 0.00035 -0.00322
Cl6 0.00097 0.00043 -0.00112
Cl7 0.00070 -0.00123 0.00042
Cl8 -0.00109 0.00061 -0.00157
Cl9 -0.00006 0.00040 -0.00077
Cl10 -0.00168 -0.00134 0.00020
Cl11 0.00049 0.00104 -0.00225
Cl12 0.00022 0.00213 -0.00403
Cl13 -0.00263 -0.00144 -0.00047
Cl14 0.00191 -0.00175 -0.00051
Cl15 0.00259 -0.00062 0.00271
Cl16 -0.00332 -0.00055 -0.00195
Cl17 0.00129 -0.00209 0.00238
Cl18 -0.00043 -0.00163 -0.00043
Cl19 -0.00043 0.00059 0.00050
Cl20 0.00187 0.00275 -0.00056
Cl21 -0.01073 -0.00399 -0.00174
Cl22 -0.00098 0.00034 0.00001
Cl23 0.00087 -0.00701 -0.00102
Cl24 -0.00085 -0.00081 0.00036
K1 0.00109 -0.00123 0.00171
Zn1 0.00042 -0.00083 0.00250
Zn2 -0.00112 0.00080 -0.00002
Zn3 0.00029 0.00138 -0.00005
Zn4 -0.00087 0.00032 -0.00633
Zn5 0.00243 -0.00092 0.00255
Zn6 -0.01982 -0.04885 -0.06836
Cs1 0.00020 0.00109 -0.00022
Cs2 -0.00027 0.00157 0.00010
Cs3 0.00014 0.00063 0.00202
Cs4 -0.00121 0.00458 -0.00402
Cs5 0.00169 0.00173 -0.00311
Cs6 0.00023 0.00038 -0.00152
Au1 -0.00088 -0.00004 -0.00026
Au2 -0.00072 0.00017 0.00056
Au3 0.00002 0.00042 0.00020
Au4 -0.00010 -0.00028 0.00169
Tl1 0.00063 0.00133 0.00193

Cl3 moved by 0.01500 -0.00004 0.00002
Cl1 0.00457 -0.00052 0.00319
Cl2 -0.00167 0.00195 0.00184
Cl3 -0.03090 -0.00848 0.02890
Cl4 0.00069 -0.00102 -0.00115
Cl5 -0.00154 0.00037 -0.00298
Cl6 0.00092 0.00006 0.00024
Cl7 0.00146 -0.00112 0.00140
Cl8 -0.00111 0.00048 -0.00083
Cl9 -0.00034 0.00042 0.00032
Cl10 -0.00100 -0.00155 0.00086
Cl11 0.00044 0.00083 -0.00171
Cl12 0.00038 0.00176 -0.00284
Cl13 -0.00187 -0.00095 -0.00082
Cl14 0.00229 -0.00154 -0.00123
Cl15 0.00238 -0.00046 0.00267
Cl16 -0.00268 0.00001 -0.00086
Cl17 0.00026 -0.00178 0.00064
Cl18 -0.00022 -0.00173 -0.00015
Cl19 0.00093 0.00135 -0.00065
Cl20 0.00260 0.00158 -0.00172
Cl21 0.00881 0.00352 -0.00760
Cl22 -0.00044 0.00188 0.00140
Cl23 -0.00062 -0.00076 0.00195
Cl24 -0.00121 -0.00202 0.00020
K1 0.00879 -0.00497 0.00102
Zn1 -0.00040 -0.00100 0.00069
Zn2 -0.00185 0.00019 0.00094
Zn3 0.00109 0.00024 -0.00191
Zn4 -0.00252 0.00043 0.00159
Zn5 0.00194 -0.00129 0.00038
Zn6 0.01139 0.00838 -0.02621
Cs1 -0.00128 0.00096 -0.00073
Cs2 -0.00029 0.00149 -0.00047
Cs3 0.00065 0.00034 0.00038
Cs4 0.00052 0.00030 0.00068
Cs5 0.00103 0.00055 0.00090
Cs6 0.00067 0.00021 -0.00050
Au1 -0.00079 0.00005 -0.00125
Au2 -0.00042 0.00051 0.00077
Au3 -0.00029 0.00091 -0.00020
Au4 -0.00095 -0.00048 0.00189
Tl1 0.00058 0.00088 0.00096

Cl3 moved by -0.01500 0.00004 -0.00002
Cl1 -0.00233 -0.00163 0.00283
Cl2 0.00184 0.00065 0.00215
Cl3 0.03309 0.00920 -0.03216
Cl4 0.00138 -0.00090 -0.00127
Cl5 -0.00122 0.00027 -0.00187
Cl6 0.00078 0.00004 0.00035
Cl7 0.00039 -0.00111 0.00076
Cl8 -0.00166 0.00062 -0.00048
Cl9 0.00033 0.00029 -0.00029
Cl10 -0.00216 -0.00117 0.00040
Cl11 0.00036 0.00080 -0.00157
Cl12 0.00032 0.00186 -0.00306
Cl13 -0.00199 -0.00140 -0.00113
Cl14 0.00147 -0.00204 -0.00162
Cl15 0.00233 -0.00054 0.00290
Cl16 -0.00270 0.00001 -0.00056
Cl17 0.00075 -0.00239 0.00189
Cl18 -0.00027 -0.00168 0.00022
Cl19 -0.00066 0.00027 0.00010
Cl20 0.00181 0.00260 -0.00064
Cl21 -0.00984 -0.00250 0.00711
Cl22 -0.00071 -0.00038 0.00037
Cl23 0.00231 0.00125 0.00193
Cl24 0.00000 -0.00052 0.00052
K1 -0.00833 0.00402 0.00070
Zn1 0.00069 -0.00055 0.00043
Zn2 -0.00169 0.00109 0.00097
Zn3 -0.00159 0.00004 -0.00185
Zn4 -0.00077 0.00070 -0.00526
Zn5 0.00228 -0.00074 0.00175
Zn6 -0.01373 -0.01009 0.02488
Cs1 0.00158 0.00018 0.00015
Cs2 -0.00016 0.00190 -0.00085
Cs3 -0.00029 -0.00004 0.00009
Cs4 0.00036 0.00032 0.00061
Cs5 -0.00089 0.00006 0.00028
Cs6 0.00052 0.00016 -0.00069
Au1 -0.00118 -0.00025 -0.00074
Au2 -0.00030 0.00041 0.00049
Au3 0.00011 0.00052 -0.00022
Au4 -0.00058 -0.00032 0.00152
Tl1 0.00035 0.00099 0.00086

Cl3 moved by 0.00007 0.01500 0.00001
Cl1 0.00138 -0.00156 0.00312
Cl2 0.00068 0.00073 0.00397
Cl3 -0.00806 -0.03171 0.03046
Cl4 0.00070 0.00014 -0.00094
Cl5 -0.00153 0.00020 -0.00276
Cl6 0.00079 -0.00003 0.00025
Cl7 0.00089 -0.00142 0.00090
Cl8 -0.00152 0.00036 -0.00059
Cl9 -0.00044 0.00144 -0.00038
Cl10 -0.00149 -0.00061 0.00050
Cl11 0.00040 0.00091 -0.00174
Cl12 0.00038 0.00195 -0.00289
Cl13 -0.00220 -0.00074 -0.00116
Cl14 0.00208 -0.00129 -0.00113
Cl15 0.00235 -0.00041 0.00268
Cl16 -0.00262 -0.00012 -0.00068
Cl17 0.00058 -0.00211 0.00099
Cl18 -0.00030 -0.00155 0.00015
Cl19 0.00020 0.00106 -0.00046
Cl20 0.00236 0.00177 -0.00139
Cl21 0.00298 0.00015 -0.00279
Cl22 0.00035 0.00296 0.00198
Cl23 0.00009 0.01013 -0.00390
Cl24 -0.00052 0.00214 0.00089
K1 -0.00379 0.00270 0.00055
Zn1 0.00026 -0.00037 0.00063
Zn2 -0.00151 0.00012 0.00082
Zn3 -0.00124 -0.00456 -0.00272
Zn4 -0.00182 0.00074 -0.00078
Zn5 0.00215 -0.00274 0.00018
Zn6 0.00808 0.01349 -0.03048
Cs1 0.00057 0.00025 -0.00042
Cs2 -0.00026 0.00139 -0.00052
Cs3 0.00028 0.00296 0.00346
Cs4 0.00049 0.00053 0.00106
Cs5 0.00040 0.00129 0.00113
Cs6 0.00057 -0.00009 -0.00074
Au1 -0.00095 0.00006 -0.00088
Au2 -0.00031 0.00056 0.00066
Au3 -0.00008 0.00070 -0.00011
Au4 -0.00081 -0.00043 0.00173
Tl1 0.00042 0.00099 0.00134

Cl3 moved by -0.00007 -0.01500 -0.00001
Cl1 0.00096 -0.00057 0.00290
Cl2 -0.00049 0.00188 0.00002
Cl3 0.01013 0.03240 -0.03339
Cl4 0.00136 -0.00206 -0.00148
Cl5 -0.00124 0.00044 -0.00210
Cl6 0.00092 0.00014 0.00035
Cl7 0.00095 -0.00081 0.00125
Cl8 -0.00125 0.00074 -0.00072
Cl9 0.00044 -0.00075 0.00043
Cl10 -0.00167 -0.00210 0.00075
Cl11 0.00040 0.00072 -0.00155
Cl12 0.00033 0.00166 -0.00301
Cl13 -0.00167 -0.00161 -0.00080
Cl14 0.00168 -0.00229 -0.00173
Cl15 0.00236 -0.00059 0.00288
Cl16 -0.00275 0.00014 -0.00074
Cl17 0.00044 -0.00207 0.00155
Cl18 -0.00020 -0.00185 -0.00009
Cl19 0.00005 0.00054 -0.00009
Cl20 0.00205 0.00242 -0.00097
Cl21 -0.00419 0.00078 0.00246
Cl22 -0.00147 -0.00144 -0.00018
Cl23 0.00156 -0.00945 0.00762
Cl24 -0.00068 -0.00474 -0.00019
K1 0.00388 -0.00335 0.00113
Zn1 0.00003 -0.00117 0.00049
Zn2 -0.00203 0.00117 0.00109
Zn3 0.00074 0.00482 -0.00105
Zn4 -0.00146 0.00040 -0.00294
Zn5 0.00206 0.00071 0.00195
Zn6 -0.00988 -0.01562 0.02881
Cs1 -0.00027 0.00091 -0.00015
Cs2 -0.00019 0.00200 -0.00081
Cs3 0.00008 -0.00260 -0.00285
Cs4 0.00038 0.00010 0.00023
Cs5 -0.00029 -0.00070 0.00003
Cs6 0.00061 0.00045 -0.00044
Au1 -0.00101 -0.00026 -0.00112
Au2 -0.00040 0.00036 0.00060
Au3 -0.00010 0.00072 -0.00031
Au4 -0.00071 -0.00037 0.00168
Tl1 0.00051 0.00089 0.00047

Cl3 moved by 0.00335 0.00215 0.01446
Cl1 0.00101 -0.00099 0.00149
Cl2 -0.00045 0.00397 0.01648
Cl3 0.02156 0.02329 -0.09639
Cl4 0.00120 -0.00078 -0.00262
Cl5 -0.00148 0.00004 -0.00162
Cl6 0.00106 0.00002 0.00118
Cl7 0.00146 -0.00087 0.00198
Cl8 -0.00154 0.00072 -0.00048
Cl9 0.00044 -0.00046 0.00043
Cl10 -0.00116 -0.00149 0.00044
Cl11 0.00038 0.00049 -0.00099
Cl12 0.00061 0.00179 -0.00251
Cl13 -0.00151 -0.00127 -0.00006
Cl14 0.00212 -0.00164 -0.00138
Cl15 0.00221 -0.00061 0.00365
Cl16 -0.00264 0.00016 0.00022
Cl17 0.00025 -0.00218 0.00191
Cl18 -0.00040 -0.00147 0.00108
Cl19 0.00001 0.00045 0.00004
Cl20 0.00185 0.00231 -0.00058
Cl21 -0.00594 -0.00126 0.00216
Cl22 -0.00063 0.00193 0.00006
Cl23 0.00041 -0.00769 0.00410
Cl24 -0.00106 -0.00078 -0.00069
K1 0.00116 -0.00083 0.00268
Zn1 -0.00048 -0.00140 -0.00083
Zn2 -0.00223 0.00103 0.00024
Zn3 0.00059 0.00057 0.00230
Zn4 -0.00106 0.00054 -0.00350
Zn5 0.00142 -0.00072 0.00114
Zn6 -0.01856 -0.02239 0.06514
Cs1 0.00007 0.00066 0.00098
Cs2 -0.00011 0.00192 -0.00103
Cs3 0.00047 0.00278 0.00416
Cs4 -0.00003 0.00097 -0.00103
Cs5 0.00047 0.00134 0.00351
Cs6 0.00115 -0.00043 -0.00147
Au1 -0.00056 -0.00017 -0.00041
Au2 -0.00013 0.00050 0.00036
Au3 -0.00016 0.00137 -0.00068
Au4 -0.00041 -0.00036 0.00116
Tl1 0.00062 0.00094 -0.00063

Cl3 moved by -0.00335 -0.00215 -0.01446
Cl1 0.00133 -0.00115 0.00451
Cl2 0.00064 -0.00147 -0.01289
Cl3 -0.02089 -0.02499 0.09661
Cl4 0.00087 -0.00113 0.00018
Cl5 -0.00129 0.00060 -0.00323
Cl6 0.00064 0.00009 -0.00058
Cl7 0.00040 -0.00135 0.00018
Cl8 -0.00123 0.00038 -0.00084
Cl9 -0.00044 0.00115 -0.00040
Cl10 -0.00200 -0.00121 0.00080
Cl11 0.00042 0.00115 -0.00229
Cl12 0.00010 0.00183 -0.00340
Cl13 -0.00235 -0.00109 -0.00188
Cl14 0.00164 -0.00193 -0.00147
Cl15 0.00250 -0.00039 0.00192
Cl16 -0.00274 -0.00014 -0.00163
Cl17 0.00076 -0.00199 0.00063
Cl18 -0.00010 -0.00193 -0.00101
Cl19 0.00025 0.00115 -0.00058
Cl20 0.00255 0.00188 -0.00177
Cl21 0.00473 0.00223 -0.00249
Cl22 -0.00052 -0.00044 0.00170
Cl23 0.00129 0.00830 -0.00027
Cl24 -0.00015 -0.00176 0.00142
K1 -0.00124 0.00023 -0.00101
Zn1 0.00077 -0.00015 0.00195
Zn2 -0.00131 0.00026 0.00166
Zn3 -0.00109 -0.00030 -0.00604
Zn4 -0.00222 0.00059 -0.00023
Zn5 0.00278 -0.00131 0.00102
Zn6 0.01836 0.02257 -0.06985
Cs1 0.00022 0.00050 -0.00155
Cs2 -0.00033 0.00147 -0.00029
Cs3 -0.00013 -0.00225 -0.00337
Cs4 0.00091 -0.00036 0.00232
Cs5 -0.00038 -0.00078 -0.00236
Cs6 0.00003 0.00081 0.00028
Au1 -0.00139 -0.00003 -0.00158
Au2 -0.00059 0.00042 0.00089
Au3 -0.00003 0.00006 0.00026
Au4 -0.00110 -0.00044 0.00225
Tl1 0.00031 0.00094 0.00244

Cl4 moved by 0.01500 -0.00004 0.00002
Cl1 0.00131 -0.00083 0.00293
Cl2 -0.00018 0.00086 0.00168
Cl3 0.00083 -0.00014 -0.00143
Cl4 -0.10740 0.00426 0.05396
Cl5 -0.00171 0.00003 -0.00258
Cl6 0.00100 0.00017 -0.00024
Cl7 0.00145 -0.00088 0.00126
Cl8 0.00184 0.00258 -0.00353
Cl9 0.00314 0.00322 0.00316
Cl10 0.00193 -0.00085 -0.00010
Cl11 0.00069 0.00071 -0.00186
Cl12 0.00111 0.00144 -0.00239
Cl13 -0.00231 -0.00111 -0.00094
Cl14 0.00241 -0.00207 -0.00100
Cl15 0.00224 -0.00056 0.00261
Cl16 -0.00274 0.00004 -0.00071
Cl17 0.00082 -0.00224 0.00106
Cl18 -0.00050 -0.00156 -0.00014
Cl19 0.00015 0.00085 0.00003
Cl20 0.00234 0.00207 -0.00131
Cl21 0.00060 0.00075 -0.00021
Cl22 0.01347 -0.00353 0.00400
Cl23 0.00177 -0.00433 -0.00388
Cl24 0.00627 0.00446 -0.00681
K1 -0.00104 -0.00075 0.00026
Zn1 -0.00191 -0.00092 0.00140
Zn2 -0.00143 0.00067 0.00065
Zn3 0.07041 -0.00933 -0.04831
Zn4 -0.00218 0.00055 -0.00172
Zn5 -0.00132 -0.00366 -0.00119
Zn6 -0.00192 0.00092 -0.00079
Cs1 0.00736 0.00544 0.00303
Cs2 0.00039 0.00163 -0.00091
Cs3 0.00185 -0.00041 0.00020
Cs4 0.00064 0.00037 0.00109
Cs5 0.00174 0.00037 0.00018
Cs6 0.00030 0.00023 0.00036
Au1 -0.00085 -0.00012 -0.00086
Au2 -0.00036 0.00049 0.00082
Au3 -0.00023 0.00077 -0.00023
Au4 -0.00074 -0.00043 0.00178
Tl1 0.00074 0.00084 0.00069

Cl4 moved by -0.01500 0.00004 -0.00002
Cl1 0.00103 -0.00131 0.00309
Cl2 0.00036 0.00172 0.00222
Cl3 0.00152 0.00052 -0.00202
Cl4 0.10540 -0.00501 -0.05260
Cl5 -0.00105 0.00061 -0.00228
Cl6 0.00070 -0.00007 0.00084
Cl7 0.00039 -0.00135 0.00089
Cl8 -0.00466 -0.00153 0.00227
Cl9 -0.00312 -0.00245 -0.00306
Cl10 -0.00517 -0.00184 0.00138
Cl11 0.00012 0.00092 -0.00143
Cl12 -0.00041 0.00218 -0.00351
Cl13 -0.00155 -0.00124 -0.00101
Cl14 0.00136 -0.00150 -0.00186
Cl15 0.00247 -0.00044 0.00295
Cl16 -0.00264 -0.00001 -0.00071
Cl17 0.00019 -0.00193 0.00146
Cl18 0.00000 -0.00185 0.00020
Cl19 0.00012 0.00076 -0.00059
Cl20 0.00207 0.00212 -0.00105
Cl21 -0.00178 0.00022 -0.00017
Cl22 -0.01433 0.00488 -0.00218
Cl23 -0.00010 0.00494 0.00772
Cl24 -0.00742 -0.00693 0.00742
K1 0.00098 0.00016 0.00140
Zn1 0.00222 -0.00062 -0.00029
Zn2 -0.00212 0.00061 0.00126
Zn3 -0.06675 0.00875 0.04086
Zn4 -0.00111 0.00059 -0.00196
Zn5 0.00556 0.00162 0.00331
Zn6 -0.00004 -0.00277 -0.00027
Cs1 -0.00744 -0.00457 -0.00380
Cs2 -0.00085 0.00176 -0.00040
Cs3 -0.00148 0.00071 0.00033
Cs4 0.00024 0.00025 0.00021
Cs5 -0.00157 0.00030 0.00104
Cs6 0.00089 0.00015 -0.00155
Au1 -0.00111 -0.00007 -0.00114
Au2 -0.00036 0.00043 0.00043
Au3 0.00004 0.00066 -0.00018
Au4 -0.00079 -0.00037 0.00163
Tl1 0.00020 0.00104 0.00114

Cl4 moved by 0.00007 0.01500 0.00001
Cl1 0.00105 -0.00057 0.00315
Cl2 0.00044 0.00224 0.00213
Cl3 0.00112 0.00129 -0.00170
Cl4 0.00546 -0.02106 -0.01401
Cl5 -0.00120 0.00070 -0.00243
Cl6 0.00086 0.00016 0.00007
Cl7 0.00090 -0.00076 0.00102
Cl8 0.00044 0.00165 -0.00236
Cl9 0.00314 0.00113 0.00230
Cl10 -0.00242 -0.00196 0.00083
Cl11 0.00028 0.00084 -0.00158
Cl12 0.00047 0.00139 -0.00306
Cl13 -0.00187 -0.00151 -0.00108
Cl14 0.00181 -0.00234 -0.00162
Cl15 0.00236 -0.00056 0.00284
Cl16 -0.00269 0.00023 -0.00091
Cl17 0.00038 -0.00211 0.00145
Cl18 -0.00018 -0.00189 -0.00004
Cl19 0.00018 0.00063 -0.00009
Cl20 0.00215 0.00228 -0.00119
Cl21 -0.00063 0.00086 0.00005
Cl22 -0.00569 0.00051 -0.00050
Cl23 -0.00118 0.00384 0.00864
Cl24 0.00371 0.00120 -0.00336
K1 -0.00024 -0.00100 0.00073
Zn1 -0.00028 -0.00114 0.00102
Zn2 -0.00184 0.00122 0.00109
Zn3 -0.01081 0.00459 0.00462
Zn4 -0.00151 0.00028 -0.00217
Zn5 0.00208 0.00164 0.00184
Zn6 -0.00053 -0.00309 -0.00069
Cs1 0.00618 0.00448 0.00228
Cs2 -0.00077 0.00264 0.00081
Cs3 -0.00024 0.00090 0.00052
Cs4 0.00035 0.00028 0.00036
Cs5 -0.00015 0.00185 -0.00056
Cs6 0.00057 0.00030 -0.00024
Au1 -0.00099 -0.00035 -0.00106
Au2 -0.00033 0.00044 0.00068
Au3 -0.00008 0.00049 -0.00017
Au4 -0.00083 -0.00040 0.00177
Tl1 0.00050 0.00068 0.00060

Cl4 moved by -0.00007 -0.01500 -0.00001
Cl1 0.00128 -0.00157 0.00287
Cl2 -0.00026 0.00034 0.00177
Cl3 0.00123 -0.00091 -0.00176
Cl4 -0.00284 0.01887 0.01137
Cl5 -0.00157 -0.00006 -0.00243
Cl6 0.00084 -0.00006 0.00052
Cl7 0.00095 -0.00147 0.00112
Cl8 -0.00324 -0.00056 0.00107
Cl9 -0.00310 -0.00043 -0.00224
Cl10 -0.00075 -0.00075 0.00043
Cl11 0.00052 0.00080 -0.00171
Cl12 0.00024 0.00222 -0.00284
Cl13 -0.00199 -0.00084 -0.00088
Cl14 0.00196 -0.00124 -0.00123
Cl15 0.00234 -0.00044 0.00273
Cl16 -0.00268 -0.00021 -0.00051
Cl17 0.00063 -0.00207 0.00108
Cl18 -0.00032 -0.00152 0.00010
Cl19 0.00009 0.00098 -0.00046
Cl20 0.00226 0.00191 -0.00117
Cl21 -0.00053 0.00011 -0.00042
Cl22 0.00451 0.00100 0.00227
Cl23 0.00286 -0.00323 -0.00483
Cl24 -0.00494 -0.00380 0.00410
K1 0.00018 0.00041 0.00093
Zn1 0.00058 -0.00041 0.00010
Zn2 -0.00171 0.00006 0.00081
Zn3 0.00993 -0.00408 -0.00816
Zn4 -0.00178 0.00085 -0.00151
Zn5 0.00214 -0.00366 0.00032
Zn6 -0.00145 0.00125 -0.00036
Cs1 -0.00604 -0.00335 -0.00292
Cs2 0.00031 0.00074 -0.00211
Cs3 0.00064 -0.00065 0.00005
Cs4 0.00053 0.00034 0.00094
Cs5 0.00030 -0.00107 0.00166
Cs6 0.00061 0.00008 -0.00094
Au1 -0.00097 0.00015 -0.00094
Au2 -0.00039 0.00048 0.00057
Au3 -0.00010 0.00094 -0.00024
Au4 -0.00070 -0.00040 0.00164
Tl1 0.00044 0.00120 0.00122

Cl4 moved by 0.00335 0.00215 0.01446
Cl1 0.00110 -0.00094 0.00210
Cl2 0.00000 0.00199 0.00256
Cl3 0.00115 0.00053 -0.00311
Cl4 0.02897 -0.01520 -0.04964
Cl5 -0.00153 0.00041 -0.00238
Cl6 0.00093 -0.00004 0.00092
Cl7 0.00082 -0.00135 0.00105
Cl8 -0.00349 -0.00084 0.00072
Cl9 0.00456 0.00336 0.00245
Cl10 -0.00180 -0.00138 0.00006
Cl11 0.00008 0.00088 -0.00106
Cl12 0.00038 0.00167 -0.00277
Cl13 -0.00170 -0.00125 0.00011
Cl14 0.00197 -0.00172 -0.00086
Cl15 0.00235 -0.00057 0.00383
Cl16 -0.00268 0.00013 -0.00021
Cl17 0.00028 -0.00196 0.00192
Cl18 -0.00024 -0.00195 0.00069
Cl19 0.00032 0.00089 0.00009
Cl20 0.00201 0.00222 -0.00073
Cl21 -0.00100 0.00083 -0.00008
Cl22 0.00101 -0.00061 -0.00045
Cl23 -0.00317 0.00878 0.01014
Cl24 -0.00525 -0.00420 0.00153
K1 0.00012 -0.00042 0.00203
Zn1 0.00069 -0.00036 -0.00036
Zn2 -0.00216 0.00077 -0.00046
Zn3 -0.02928 0.00412 0.02276
Zn4 -0.00159 0.00020 -0.00265
Zn5 0.00070 0.00017 0.00185
Zn6 0.00008 -0.00393 0.00101
Cs1 0.00741 0.00522 0.00400
Cs2 -0.00142 0.00304 0.00316
Cs3 0.00031 0.00038 0.00082
Cs4 0.00022 0.00020 -0.00060
Cs5 0.00002 -0.00070 0.00282
Cs6 0.00081 0.00021 -0.00165
Au1 -0.00072 -0.00009 -0.00038
Au2 -0.00019 0.00052 0.00033
Au3 -0.00019 0.00070 -0.00034
Au4 -0.00047 -0.00035 0.00131
Tl1 0.00058 0.00067 -0.00050

Cl4 moved by -0.00335 -0.00215 -0.01446
Cl1 0.00124 -0.00120 0.00392
Cl2 0.00018 0.00058 0.00135
Cl3 0.00119 -0.00015 -0.00035
Cl4 -0.02748 0.01332 0.04699
Cl5 -0.00124 0.00023 -0.00248
Cl6 0.00077 0.00014 -0.00032
Cl7 0.00102 -0.00088 0.00110
Cl8 0.00069 0.00192 -0.00203
Cl9 -0.00446 -0.00257 -0.00237
Cl10 -0.00137 -0.00133 0.00118
Cl11 0.00071 0.00076 -0.00222
Cl12 0.00032 0.00195 -0.00314
Cl13 -0.00217 -0.00110 -0.00206
Cl14 0.00180 -0.00185 -0.00198
Cl15 0.00235 -0.00043 0.00173
Cl16 -0.00269 -0.00011 -0.00120
Cl17 0.00074 -0.00221 0.00061
Cl18 -0.00026 -0.00146 -0.00063
Cl19 -0.00005 0.00072 -0.00064
Cl20 0.00240 0.00197 -0.00163
Cl21 -0.00016 0.00014 -0.00028
Cl22 -0.00225 0.00212 0.00217
Cl23 0.00493 -0.00832 -0.00641
Cl24 0.00402 0.00164 -0.00075
K1 -0.00018 -0.00017 -0.00036
Zn1 -0.00039 -0.00118 0.00148
Zn2 -0.00138 0.00051 0.00236
Zn3 0.02963 -0.00389 -0.02645
Zn4 -0.00170 0.00093 -0.00104
Zn5 0.00352 -0.00217 0.00033
Zn6 -0.00206 0.00212 -0.00209
Cs1 -0.00735 -0.00421 -0.00460
Cs2 0.00086 0.00045 -0.00426
Cs3 0.00007 -0.00010 -0.00027
Cs4 0.00066 0.00042 0.00190
Cs5 0.00014 0.00146 -0.00166
Cs6 0.00037 0.00016 0.00046
Au1 -0.00123 -0.00011 -0.00161
Au2 -0.00053 0.00040 0.00093
Au3 0.00001 0.00073 -0.00007
Au4 -0.00105 -0.00045 0.00210
Tl1 0.00035 0.00120 0.00232

Cl5 moved by 0.01500 -0.00004 0.00002
Cl1 -0.00099 -0.00146 0.01167
Cl2 0.00014 0.00131 0.00211
Cl3 0.00101 0.00004 -0.00176
Cl4 0.00070 -0.00077 -0.00131
Cl5 -0.05106 -0.00276 -0.06688
Cl6 0.00222 -0.00139 -0.00088
Cl7 0.00195 -0.00181 0.00117
Cl8 -0.00088 -0.00153 -0.00071
Cl9 0.00076 0.00004 -0.00023
Cl10 -0.00098 -0.00113 0.00049
Cl11 0.00173 0.00149 -0.00246
Cl12 0.00088 0.00158 -0.00296
Cl13 -0.00202 -0.00126 0.00042
Cl14 0.00180 -0.00170 -0.00095
Cl15 0.00236 -0.00118 0.00388
Cl16 -0.00145 0.00066 -0.00003
Cl17 0.00044 -0.00216 0.00134
Cl18 -0.00069 -0.00166 0.00001
Cl19 0.00004 0.00061 -0.00003
Cl20 0.00203 0.00228 -0.00101
Cl21 -0.00040 0.00043 0.00013
Cl22 -0.00020 0.00084 0.00060
Cl23 0.00088 0.00023 0.00199
Cl24 -0.00063 -0.00119 0.00038
K1 -0.00083 -0.00055 0.00087
Zn1 -0.00092 0.00002 0.00099
Zn2 -0.00155 0.00084 0.00018
Zn3 -0.00013 0.00002 -0.00179
Zn4 -0.00142 0.00048 -0.00222
Zn5 0.00097 -0.00096 0.00127
Zn6 -0.00122 -0.00090 -0.00065
Cs1 0.00009 0.00112 -0.00066
Cs2 0.00020 0.00458 -0.00003
Cs3 0.00412 0.00602 -0.00235
Cs4 0.00009 0.00040 0.00055
Cs5 0.00048 -0.00009 0.00005
Cs6 0.00055 0.00011 -0.00044
Au1 0.04107 -0.00166 0.05732
Au2 0.00009 0.00053 0.00065
Au3 0.00097 0.00090 -0.00084
Au4 -0.00056 -0.00051 0.00161
Tl1 0.00032 0.00011 0.00050

Cl5 moved by -0.01500 0.00004 -0.00002
Cl1 0.00339 -0.00065 -0.00582
Cl2 0.00004 0.00126 0.00180
Cl3 0.00133 0.00033 -0.00168
Cl4 0.00136 -0.00114 -0.00110
Cl5 0.04847 0.00315 0.06415
Cl6 -0.00054 0.00154 0.00151
Cl7 -0.00011 -0.00041 0.00097
Cl8 -0.00188 0.00263 -0.00061
Cl9 -0.00076 0.00066 0.00025
Cl10 -0.00216 -0.00157 0.00076
Cl11 -0.00092 0.00012 -0.00082
Cl12 -0.00017 0.00203 -0.00295
Cl13 -0.00185 -0.00110 -0.00235
Cl14 0.00196 -0.00188 -0.00190
Cl15 0.00232 0.00019 0.00167
Cl16 -0.00388 -0.00062 -0.00137
Cl17 0.00058 -0.00202 0.00119
Cl18 0.00018 -0.00175 0.00005
Cl19 0.00022 0.00100 -0.00052
Cl20 0.00238 0.00190 -0.00135
Cl21 -0.00076 0.00054 -0.00049
Cl22 -0.00095 0.00064 0.00117
Cl23 0.00081 0.00035 0.00186
Cl24 -0.00059 -0.00136 0.00034
K1 0.00076 -0.00005 0.00078
Zn1 0.00120 -0.00156 0.00015
Zn2 -0.00198 0.00044 0.00172
Zn3 -0.00037 0.00024 -0.00199
Zn4 -0.00187 0.00065 -0.00146
Zn5 0.00322 -0.00107 0.00088
Zn6 -0.00077 -0.00091 -0.00043
Cs1 0.00020 0.00003 0.00007
Cs2 -0.00061 -0.00117 -0.00128
Cs3 -0.00369 -0.00551 0.00278
Cs4 0.00079 0.00022 0.00075
Cs5 -0.00030 0.00075 0.00115
Cs6 0.00062 0.00025 -0.00074
Au1 -0.04340 0.00152 -0.06134
Au2 -0.00081 0.00039 0.00061
Au3 -0.00120 0.00052 0.00043
Au4 -0.00096 -0.00029 0.00180
Tl1 0.00069 0.00170 0.00136

Cl5 moved by 0.00007 0.01500 0.00001
Cl1 0.00082 -0.00800 0.00214
Cl2 0.00007 0.00127 0.00193
Cl3 0.00122 0.00006 -0.00201
Cl4 0.00075 -0.00058 -0.00111
Cl5 -0.00498 -0.03522 0.00486
Cl6 -0.00141 0.00089 0.00120
Cl7 0.00095 -0.00151 0.00116
Cl8 -0.00208 0.00329 -0.00100
Cl9 -0.00048 0.00086 0.00014
Cl10 -0.00135 -0.00112 0.00082
Cl11 0.00044 0.00095 -0.00183
Cl12 0.00038 0.00224 -0.00301
Cl13 -0.00200 -0.00113 -0.00172
Cl14 0.00194 -0.00185 -0.00173
Cl15 0.00169 0.00088 -0.00009
Cl16 -0.00241 -0.00037 -0.00043
Cl17 0.00031 -0.00178 0.00152
Cl18 -0.00003 -0.00079 -0.00003
Cl19 0.00021 0.00107 -0.00034
Cl20 0.00222 0.00205 -0.00110
Cl21 -0.00047 0.00050 -0.00016
Cl22 -0.00025 0.00126 0.00055
Cl23 0.00079 0.00039 0.00191
Cl24 -0.00061 -0.00123 0.00035
K1 -0.00002 -0.00010 0.00070
Zn1 0.00110 -0.00086 0.00101
Zn2 -0.00167 0.00032 0.00152
Zn3 0.00000 -0.00015 -0.00175
Zn4 -0.00178 0.00045 -0.00213
Zn5 0.00211 -0.00215 0.00113
Zn6 -0.00105 -0.00104 -0.00036
Cs1 0.00017 0.00049 -0.00009
Cs2 0.00219 0.01503 0.00131
Cs3 0.00609 0.00843 -0.00418
Cs4 0.00053 -0.00002 0.00060
Cs5 0.00009 0.00046 0.00057
Cs6 0.00059 0.00039 -0.00042
Au1 -0.00312 0.01270 -0.00314
Au2 -0.00004 0.00064 0.00043
Au3 0.00000 0.00102 -0.00037
Au4 -0.00067 -0.00027 0.00183
Tl1 -0.00024 0.00252 0.00130

Cl5 moved by -0.00007 -0.01500 -0.00001
Cl1 0.00153 0.00586 0.00388
Cl2 0.00011 0.00130 0.00197
Cl3 0.00112 0.00031 -0.00144
Cl4 0.00132 -0.00133 -0.00131
Cl5 0.00167 0.03637 -0.01029
Cl6 0.00306 -0.00078 -0.00058
Cl7 0.00090 -0.00073 0.00099
Cl8 -0.00072 -0.00219 -0.00035
Cl9 0.00048 -0.00015 -0.00010
Cl10 -0.00180 -0.00158 0.00043
Cl11 0.00036 0.00069 -0.00146
Cl12 0.00032 0.00138 -0.00289
Cl13 -0.00187 -0.00122 -0.00024
Cl14 0.00183 -0.00173 -0.00112
Cl15 0.00302 -0.00190 0.00569
Cl16 -0.00297 0.00039 -0.00099
Cl17 0.00070 -0.00239 0.00101
Cl18 -0.00046 -0.00261 0.00010
Cl19 0.00006 0.00054 -0.00021
Cl20 0.00219 0.00213 -0.00126
Cl21 -0.00069 0.00047 -0.00020
Cl22 -0.00089 0.00023 0.00121
Cl23 0.00089 0.00018 0.00193
Cl24 -0.00061 -0.00131 0.00038
K1 -0.00005 -0.00050 0.00096
Zn1 -0.00079 -0.00066 0.00012
Zn2 -0.00187 0.00096 0.00038
Zn3 -0.00051 0.00040 -0.00202
Zn4 -0.00152 0.00068 -0.00156
Zn5 0.00210 0.00011 0.00101
Zn6 -0.00093 -0.00077 -0.00072
Cs1 0.00013 0.00067 -0.00049
Cs2 -0.00281 -0.01246 -0.00279
Cs3 -0.00544 -0.00778 0.00447
Cs4 0.00035 0.00064 0.00070
Cs5 0.00009 0.00020 0.00064
Cs6 0.00060 -0.00002 -0.00076
Au1 0.00158 -0.01294 0.00199
Au2 -0.00067 0.00032 0.00084
Au3 -0.00018 0.00041 -0.00005
Au4 -0.00085 -0.00053 0.00159
Tl1 0.00122 -0.00064 0.00055

Cl5 moved by 0.00335 0.00215 0.01446
Cl1 0.00967 -0.00314 0.01457
Cl2 0.00017 0.00147 0.00273
Cl3 0.00060 -0.00018 -0.00079
Cl4 0.00077 -0.00086 -0.00113
Cl5 -0.07306 0.00195 -0.15515
Cl6 -0.00090 0.00100 0.00003
Cl7 0.00173 -0.00171 0.00062
Cl8 -0.00052 -0.00172 -0.00155
Cl9 0.00002 0.00046 -0.00066
Cl10 -0.00109 -0.00106 0.00030
Cl11 0.00123 0.00093 -0.00228
Cl12 0.00044 0.00194 -0.00360
Cl13 -0.00175 -0.00116 0.00027
Cl14 0.00184 -0.00156 -0.00025
Cl15 0.00388 -0.00388 0.00832
Cl16 -0.00080 0.00067 -0.00012
Cl17 0.00035 -0.00216 0.00184
Cl18 -0.00029 -0.00133 -0.00040
Cl19 0.00010 0.00039 0.00036
Cl20 0.00192 0.00244 -0.00071
Cl21 -0.00040 0.00023 0.00098
Cl22 -0.00043 0.00075 0.00083
Cl23 0.00094 0.00016 0.00231
Cl24 -0.00068 -0.00119 0.00068
K1 -0.00099 -0.00079 0.00093
Zn1 -0.00007 -0.00079 0.00290
Zn2 -0.00232 0.00081 -0.00107
Zn3 -0.00010 0.00011 -0.00227
Zn4 -0.00124 0.00046 -0.00335
Zn5 0.00157 -0.00128 0.00181
Zn6 -0.00115 -0.00076 -0.00177
Cs1 0.00007 0.00150 -0.00091
Cs2 0.00092 0.00783 0.00060
Cs3 -0.00140 -0.00240 0.00213
Cs4 0.00019 0.00027 0.00034
Cs5 0.00054 -0.00039 -0.00065
Cs6 0.00093 0.00020 -0.00131
Au1 0.06070 0.00038 0.13200
Au2 -0.00001 0.00052 0.00063
Au3 0.00106 0.00098 -0.00029
Au4 -0.00079 -0.00056 0.00169
Tl1 -0.00167 0.00151 0.00139

Cl5 moved by -0.00335 -0.00215 -0.01446
Cl1 -0.00764 0.00110 -0.00906
Cl2 0.00001 0.00111 0.00118
Cl3 0.00174 0.00055 -0.00264
Cl4 0.00129 -0.00105 -0.00128
Cl5 0.07608 -0.00179 0.16012
Cl6 0.00256 -0.00088 0.00054
Cl7 0.00012 -0.00052 0.00151
Cl8 -0.00225 0.00282 0.00021
Cl9 -0.00002 0.00025 0.00068
Cl10 -0.00205 -0.00164 0.00095
Cl11 -0.00042 0.00071 -0.00102
Cl12 0.00026 0.00168 -0.00232
Cl13 -0.00211 -0.00119 -0.00222
Cl14 0.00193 -0.00201 -0.00258
Cl15 0.00085 0.00275 -0.00260
Cl16 -0.00450 -0.00063 -0.00129
Cl17 0.00065 -0.00201 0.00069
Cl18 -0.00021 -0.00206 0.00045
Cl19 0.00016 0.00121 -0.00090
Cl20 0.00248 0.00175 -0.00164
Cl21 -0.00077 0.00074 -0.00134
Cl22 -0.00071 0.00073 0.00095
Cl23 0.00074 0.00042 0.00155
Cl24 -0.00054 -0.00135 0.00005
K1 0.00093 0.00020 0.00071
Zn1 0.00035 -0.00074 -0.00172
Zn2 -0.00124 0.00046 0.00294
Zn3 -0.00040 0.00015 -0.00153
Zn4 -0.00204 0.00067 -0.00034
Zn5 0.00263 -0.00076 0.00034
Zn6 -0.00082 -0.00105 0.00068
Cs1 0.00021 -0.00035 0.00031
Cs2 -0.00136 -0.00452 -0.00185
Cs3 0.00177 0.00272 -0.00155
Cs4 0.00068 0.00035 0.00096
Cs5 -0.00036 0.00105 0.00184
Cs6 0.00026 0.00018 0.00013
Au1 -0.06815 -0.00003 -0.14364
Au2 -0.00070 0.00040 0.00062
Au3 -0.00125 0.00043 -0.00011
Au4 -0.00074 -0.00024 0.00173
Tl1 0.00255 0.00039 0.00046

Cl6 moved by 0.01500 -0.00004 0.00002
Cl1 0.00093 -0.00105 0.00308
Cl2 0.00006 0.00125 0.00185
Cl3 0.00124 0.00012 -0.00151
Cl4 0.00117 -0.00095 -0.00115
Cl5 0.00001 -0.00193 -0.00423
Cl6 -0.10953 -0.04466 -0.01508
Cl7 0.00286 0.00087 0.00504
Cl8 -0.00199 0.00122 -0.00395
Cl9 0.00074 -0.00023 0.00021
Cl10 -0.00198 -0.00140 0.00103
Cl11 0.00032 0.00128 -0.00205
Cl12 0.00423 -0.00392 0.00211
Cl13 -0.00169 -0.00131 -0.00109
Cl14 0.00189 -0.00181 -0.00126
Cl15 0.00250 -0.00027 0.00265
Cl16 0.00045 0.00024 -0.00173
Cl17 -0.00053 -0.00027 0.00332
Cl18 0.00581 0.00337 0.00091
Cl19 0.00041 0.00105 -0.00018
Cl20 0.00275 0.00167 0.00183
Cl21 -0.00087 0.00049 0.00029
Cl22 -0.00026 0.00084 0.00152
Cl23 0.00083 0.00034 0.00212
Cl24 -0.00055 -0.00131 0.00053
K1 -0.00003 -0.00041 0.00018
Zn1 0.00665 -0.00380 0.01408
Zn2 -0.00200 0.00043 0.00082
Zn3 -0.00062 0.00021 -0.00229
Zn4 -0.00177 -0.00003 -0.00274
Zn5 0.00224 -0.00003 -0.00126
Zn6 -0.00067 -0.00080 -0.00080
Cs1 0.00023 0.00052 -0.00053
Cs2 0.00023 0.00134 -0.00020
Cs3 -0.00084 0.00026 0.00084
Cs4 0.00045 0.00004 0.00092
Cs5 -0.00007 0.00038 0.00035
Cs6 0.00100 0.00008 -0.00018
Au1 -0.00063 -0.00022 -0.00069
Au2 0.08580 0.04756 -0.00780
Au3 0.00048 0.00121 0.00020
Au4 0.00134 -0.00122 0.00331
Tl1 -0.00061 0.00083 0.00151

Cl6 moved by -0.01500 0.00004 -0.00002
Cl1 0.00141 -0.00108 0.00294
Cl2 0.00012 0.00132 0.00206
Cl3 0.00111 0.00025 -0.00194
Cl4 0.00088 -0.00097 -0.00126
Cl5 -0.00275 0.00254 -0.00066
Cl6 0.10525 0.04081 0.01606
Cl7 -0.00104 -0.00314 -0.00296
Cl8 -0.00080 -0.00013 0.00268
Cl9 -0.00075 0.00094 -0.00018
Cl10 -0.00117 -0.00131 0.00022
Cl11 0.00049 0.00035 -0.00124
Cl12 -0.00357 0.00763 -0.00808
Cl13 -0.00219 -0.00104 -0.00086
Cl14 0.00188 -0.00177 -0.00159
Cl15 0.00220 -0.00073 0.00291
Cl16 -0.00595 -0.00023 0.00033
Cl17 0.00155 -0.00392 -0.00081
Cl18 -0.00602 -0.00644 -0.00091
Cl19 -0.00015 0.00056 -0.00037
Cl20 0.00168 0.00252 -0.00415
Cl21 -0.00029 0.00048 -0.00067
Cl22 -0.00089 0.00064 0.00025
Cl23 0.00085 0.00024 0.00172
Cl24 -0.00066 -0.00123 0.00019
K1 -0.00004 -0.00018 0.00148
Zn1 -0.00616 0.00226 -0.01304
Zn2 -0.00154 0.00085 0.00108
Zn3 0.00012 0.00004 -0.00149
Zn4 -0.00153 0.00116 -0.00091
Zn5 0.00197 -0.00201 0.00342
Zn6 -0.00132 -0.00102 -0.00027
Cs1 0.00006 0.00063 -0.00006
Cs2 -0.00068 0.00207 -0.00113
Cs3 0.00123 0.00007 -0.00034
Cs4 0.00040 0.00061 0.00039
Cs5 0.00026 0.00029 0.00087
Cs6 0.00018 0.00031 -0.00101
Au1 -0.00133 0.00002 -0.00131
Au2 -0.08088 -0.04304 0.00885
Au3 -0.00066 0.00023 -0.00062
Au4 -0.00282 0.00038 0.00010
Tl1 0.00155 0.00105 0.00031

Cl6 moved by 0.00007 0.01500 0.00001
Cl1 0.00118 -0.00114 0.00317
Cl2 0.00015 0.00101 0.00159
Cl3 0.00118 0.00010 -0.00175
Cl4 0.00115 -0.00085 -0.00134
Cl5 -0.00282 0.00114 -0.00127
Cl6 -0.04343 -0.05272 0.02435
Cl7 0.00267 -0.00045 0.00336
Cl8 -0.00045 0.00024 -0.00502
Cl9 -0.00013 0.00114 -0.00001
Cl10 -0.00155 -0.00099 0.00056
Cl11 0.00040 0.00175 -0.00197
Cl12 -0.00357 0.00540 -0.00697
Cl13 -0.00185 -0.00101 -0.00106
Cl14 0.00187 -0.00168 -0.00151
Cl15 0.00241 -0.00033 0.00265
Cl16 -0.00155 0.00007 -0.00098
Cl17 0.00040 0.00016 0.00433
Cl18 0.00731 -0.00347 0.00047
Cl19 0.00016 0.00082 -0.00022
Cl20 0.00202 0.00172 -0.00116
Cl21 -0.00066 0.00031 -0.00008
Cl22 -0.00069 0.00069 0.00055
Cl23 0.00081 0.00018 0.00192
Cl24 -0.00055 -0.00113 0.00018
K1 -0.00007 -0.00048 0.00061
Zn1 -0.00485 0.00561 -0.01793
Zn2 -0.00184 0.00033 0.00109
Zn3 -0.00028 -0.00007 -0.00168
Zn4 -0.00194 0.00152 -0.00201
Zn5 0.00199 -0.00218 0.00239
Zn6 -0.00081 -0.00050 -0.00042
Cs1 0.00020 0.00062 -0.00008
Cs2 -0.00017 0.00088 -0.00055
Cs3 0.00011 0.00077 0.00029
Cs4 -0.00059 0.00166 0.00080
Cs5 0.00006 0.00024 0.00068
Cs6 0.00070 0.00024 -0.00055
Au1 -0.00113 0.00008 -0.00133
Au2 0.04428 0.03841 -0.00428
Au3 0.00027 0.00170 0.00004
Au4 -0.00055 -0.00026 0.00201
Tl1 0.00017 0.00047 0.00108

Cl6 moved by -0.00007 -0.01500 -0.00001
Cl1 0.00116 -0.00099 0.00286
Cl2 0.00003 0.00157 0.00232
Cl3 0.00116 0.00027 -0.00170
Cl4 0.00091 -0.00106 -0.00107
Cl5 0.00009 -0.00051 -0.00363
Cl6 0.04328 0.05274 -0.02384
Cl7 -0.00082 -0.00174 -0.00121
Cl8 -0.00231 0.00084 0.00373
Cl9 0.00012 -0.00044 0.00004
Cl10 -0.00160 -0.00172 0.00068
Cl11 0.00040 -0.00014 -0.00131
Cl12 0.00423 -0.00177 0.00104
Cl13 -0.00202 -0.00135 -0.00090
Cl14 0.00190 -0.00190 -0.00134
Cl15 0.00230 -0.00067 0.00291
Cl16 -0.00386 -0.00004 -0.00043
Cl17 0.00063 -0.00431 -0.00177
Cl18 -0.00762 0.00009 -0.00045
Cl19 0.00010 0.00079 -0.00033
Cl20 0.00240 0.00247 -0.00121
Cl21 -0.00049 0.00066 -0.00030
Cl22 -0.00046 0.00079 0.00123
Cl23 0.00087 0.00040 0.00192
Cl24 -0.00066 -0.00142 0.00055
K1 0.00001 -0.00011 0.00105
Zn1 0.00518 -0.00748 0.01914
Zn2 -0.00170 0.00096 0.00082
Zn3 -0.00022 0.00033 -0.00210
Zn4 -0.00135 -0.00040 -0.00166
Zn5 0.00222 0.00016 -0.00026
Zn6 -0.00118 -0.00132 -0.00066
Cs1 0.00009 0.00053 -0.00051
Cs2 -0.00028 0.00252 -0.00077
Cs3 0.00027 -0.00044 0.00021
Cs4 0.00143 -0.00101 0.00053
Cs5 0.00013 0.00042 0.00053
Cs6 0.00048 0.00011 -0.00061
Au1 -0.00082 -0.00028 -0.00067
Au2 -0.04332 -0.03714 0.00552
Au3 -0.00046 -0.00029 -0.00046
Au4 -0.00098 -0.00053 0.00139
Tl1 0.00077 0.00141 0.00074

Cl6 moved by 0.00335 0.00215 0.01446
Cl1 0.00102 -0.00090 0.00349
Cl2 -0.00027 0.00157 0.00332
Cl3 0.00113 0.00011 -0.00078
Cl4 0.00056 -0.00116 -0.00044
Cl5 -0.00243 0.00081 -0.00277
Cl6 -0.04332 0.00546 -0.09260
Cl7 0.00472 0.00178 0.00663
Cl8 -0.00546 -0.00361 0.00831
Cl9 0.00070 -0.00031 0.00005
Cl10 -0.00166 -0.00166 0.00103
Cl11 0.00028 0.00129 -0.00254
Cl12 0.00487 -0.00366 0.00178
Cl13 -0.00194 -0.00114 -0.00117
Cl14 0.00200 -0.00187 -0.00090
Cl15 0.00281 -0.00043 0.00229
Cl16 -0.00139 -0.00029 -0.00162
Cl17 0.00038 0.00102 0.00436
Cl18 0.00047 -0.00186 -0.00556
Cl19 0.00049 0.00122 0.00007
Cl20 0.00370 0.00192 0.00199
Cl21 -0.00083 0.00048 0.00088
Cl22 -0.00015 0.00079 0.00173
Cl23 0.00083 0.00067 0.00261
Cl24 -0.00068 -0.00151 0.00104
K1 -0.00019 -0.00048 -0.00017
Zn1 0.01790 -0.01470 0.06271
Zn2 -0.00190 0.00026 0.00079
Zn3 -0.00027 0.00018 -0.00328
Zn4 -0.00237 -0.00005 -0.00380
Zn5 0.00191 0.00002 -0.00106
Zn6 -0.00078 -0.00125 -0.00199
Cs1 -0.00005 0.00058 -0.00177
Cs2 0.00024 0.00187 0.00035
Cs3 0.00000 0.00012 0.00093
Cs4 0.00071 0.00014 0.00148
Cs5 0.00008 0.00046 -0.00018
Cs6 0.00098 0.00059 -0.00063
Au1 -0.00069 -0.00050 -0.00097
Au2 0.01773 0.01208 0.01056
Au3 0.00106 0.00169 0.00098
Au4 0.00008 -0.00092 0.00255
Tl1 -0.00028 0.00119 0.00230

Cl6 moved by -0.00335 -0.00215 -0.01446
Cl1 0.00132 -0.00123 0.00254
Cl2 0.00043 0.00101 0.00061
Cl3 0.00121 0.00027 -0.00267
Cl4 0.00151 -0.00076 -0.00197
Cl5 -0.00033 -0.00016 -0.00208
Cl6 0.04669 -0.00707 0.09874
Cl7 -0.00298 -0.00406 -0.00462
Cl8 0.00276 0.00481 -0.00981
Cl9 -0.00071 0.00102 -0.00002
Cl10 -0.00150 -0.00105 0.00022
Cl11 0.00052 0.00034 -0.00075
Cl12 -0.00422 0.00733 -0.00773
Cl13 -0.00193 -0.00122 -0.00079
Cl14 0.00177 -0.00171 -0.00195
Cl15 0.00190 -0.00057 0.00327
Cl16 -0.00400 0.00031 0.00021
Cl17 0.00065 -0.00514 -0.00182
Cl18 -0.00093 -0.00150 0.00551
Cl19 -0.00022 0.00039 -0.00062
Cl20 0.00078 0.00226 -0.00428
Cl21 -0.00033 0.00049 -0.00125
Cl22 -0.00099 0.00069 0.00005
Cl23 0.00085 -0.00009 0.00124
Cl24 -0.00053 -0.00104 -0.00032
K1 0.00012 -0.00011 0.00182
Zn1 -0.01925 0.01477 -0.06670
Zn2 -0.00164 0.00102 0.00112
Zn3 -0.00023 0.00008 -0.00051
Zn4 -0.00093 0.00118 0.00012
Zn5 0.00230 -0.00205 0.00319
Zn6 -0.00120 -0.00057 0.00092
Cs1 0.00034 0.00057 0.00118
Cs2 -0.00069 0.00152 -0.00167
Cs3 0.00037 0.00021 -0.00043
Cs4 0.00017 0.00048 -0.00017
Cs5 0.00011 0.00021 0.00139
Cs6 0.00020 -0.00022 -0.00054
Au1 -0.00127 0.00030 -0.00104
Au2 -0.01850 -0.01122 -0.00936
Au3 -0.00125 -0.00030 -0.00141
Au4 -0.00161 0.00012 0.00086
Tl1 0.00121 0.00069 -0.00047

Cl7 moved by 0.01500 -0.00004 0.00002
Cl1 0.00186 -0.00159 0.00011
Cl2 0.00008 0.00132 0.00217
Cl3 0.00170 0.00016 -0.00131
Cl4 0.00156 -0.00098 -0.00143
Cl5 -0.00035 0.00034 -0.00183
Cl6 0.00280 0.00180 0.00359
Cl7 -0.05416 0.00330 -0.03580
Cl8 0.00558 0.00663 -0.00193
Cl9 0.00011 0.00110 -0.00008
Cl10 -0.00202 -0.00117 0.00050
Cl11 -0.00523 -0.00177 -0.00038
Cl12 -0.00047 0.00176 -0.00345
Cl13 -0.00194 -0.00112 -0.00111
Cl14 0.00187 -0.00176 -0.00142
Cl15 0.00263 -0.00047 0.00270
Cl16 -0.00106 -0.00027 -0.00255
Cl17 0.00053 -0.00197 0.00151
Cl18 0.00005 -0.00174 -0.00010
Cl19 0.00015 0.00083 -0.00025
Cl20 0.00248 0.00201 -0.00104
Cl21 -0.00073 0.00040 0.00008
Cl22 -0.00027 0.00025 0.00115
Cl23 0.00091 0.00026 0.00202
Cl24 -0.00040 -0.00118 0.00052
K1 0.00002 -0.00085 0.00017
Zn1 0.02001 0.02184 0.01702
Zn2 -0.00185 0.00055 0.00097
Zn3 -0.00087 0.00024 -0.00206
Zn4 -0.00165 0.00063 -0.00231
Zn5 0.00279 -0.00124 0.00147
Zn6 -0.00094 -0.00081 -0.00101
Cs1 0.00046 0.00052 0.00003
Cs2 -0.00045 0.00154 -0.00082
Cs3 0.00369 -0.00209 0.00024
Cs4 0.00068 0.00034 0.00054
Cs5 -0.00010 0.00041 0.00076
Cs6 0.00065 0.00025 -0.00071
Au1 0.00410 -0.00101 -0.00233
Au2 -0.00079 0.00029 0.00082
Au3 0.02026 -0.02702 0.02251
Au4 -0.00153 -0.00033 0.00161
Tl1 -0.00020 0.00063 0.00143

Cl7 moved by -0.01500 0.00004 -0.00002
Cl1 0.00050 -0.00055 0.00584
Cl2 0.00009 0.00125 0.00173
Cl3 0.00063 0.00022 -0.00217
Cl4 0.00050 -0.00093 -0.00099
Cl5 -0.00241 0.00030 -0.00302
Cl6 -0.00110 -0.00168 -0.00296
Cl7 0.05605 -0.00674 0.03707
Cl8 -0.00829 -0.00543 0.00057
Cl9 -0.00011 -0.00042 0.00013
Cl10 -0.00113 -0.00153 0.00076
Cl11 0.00596 0.00336 -0.00288
Cl12 0.00123 0.00177 -0.00245
Cl13 -0.00193 -0.00123 -0.00085
Cl14 0.00190 -0.00182 -0.00143
Cl15 0.00208 -0.00052 0.00286
Cl16 -0.00434 0.00030 0.00117
Cl17 0.00048 -0.00220 0.00101
Cl18 -0.00055 -0.00167 0.00017
Cl19 0.00011 0.00078 -0.00030
Cl20 0.00193 0.00217 -0.00132
Cl21 -0.00043 0.00057 -0.00046
Cl22 -0.00088 0.00126 0.00062
Cl23 0.00077 0.00032 0.00182
Cl24 -0.00081 -0.00136 0.00020
K1 -0.00010 0.00029 0.00151
Zn1 -0.01939 -0.02225 -0.01511
Zn2 -0.00169 0.00073 0.00094
Zn3 0.00037 0.00001 -0.00171
Zn4 -0.00165 0.00050 -0.00137
Zn5 0.00141 -0.00080 0.00064
Zn6 -0.00105 -0.00101 -0.00004
Cs1 -0.00017 0.00063 -0.00062
Cs2 0.00001 0.00185 -0.00050
Cs3 -0.00356 0.00257 0.00026
Cs4 0.00020 0.00028 0.00077
Cs5 0.00029 0.00026 0.00046
Cs6 0.00053 0.00012 -0.00046
Au1 -0.00592 0.00077 0.00032
Au2 0.00007 0.00063 0.00043
Au3 -0.02075 0.02840 -0.02282
Au4 0.00002 -0.00047 0.00181
Tl1 0.00112 0.00126 0.00039

Cl7 moved by 0.00007 0.01500 0.00001
Cl1 0.00063 -0.00143 0.00426
Cl2 0.00008 0.00124 0.00208
Cl3 0.00117 -0.00012 -0.00143
Cl4 0.00127 -0.00060 -0.00156
Cl5 -0.00208 -0.00007 -0.00283
Cl6 0.00287 0.00070 0.00278
Cl7 0.00346 -0.13917 0.03325
Cl8 0.00622 0.00533 -0.00097
Cl9 0.00032 0.00298 0.00024
Cl10 -0.00152 -0.00001 0.00062
Cl11 -0.00327 0.00697 -0.01007
Cl12 -0.00322 0.01712 -0.00034
Cl13 -0.00183 -0.00113 -0.00137
Cl14 0.00190 -0.00174 -0.00163
Cl15 0.00265 -0.00042 0.00225
Cl16 -0.00265 -0.00046 -0.00075
Cl17 0.00011 -0.00143 0.00113
Cl18 -0.00020 -0.00158 0.00017
Cl19 0.00008 0.00095 -0.00034
Cl20 0.00218 0.00213 -0.00090
Cl21 -0.00063 0.00042 -0.00018
Cl22 -0.00144 0.00198 -0.00031
Cl23 0.00080 0.00013 0.00175
Cl24 -0.00043 -0.00074 0.00015
K1 0.00023 0.00148 0.00299
Zn1 0.02171 0.02588 0.01734
Zn2 -0.00181 0.00036 0.00137
Zn3 0.00008 -0.00033 -0.00110
Zn4 -0.00145 0.00023 -0.00201
Zn5 0.00263 -0.00429 0.00375
Zn6 -0.00095 -0.00068 -0.00076
Cs1 0.00006 0.00055 0.00060
Cs2 0.00003 0.00043 -0.00117
Cs3 -0.00216 0.00231 0.00045
Cs4 0.00030 -0.00027 0.00010
Cs5 0.00015 0.00019 0.00055
Cs6 0.00071 0.00071 -0.00008
Au1 -0.00342 0.00000 0.00006
Au2 -0.00052 0.00024 0.00070
Au3 -0.02132 0.08140 -0.05162
Au4 -0.00067 -0.00062 0.00163
Tl1 -0.00009 0.00135 0.00119

Cl7 moved by -0.00007 -0.01500 -0.00001
Cl1 0.00171 -0.00069 0.00177
Cl2 0.00010 0.00133 0.00182
Cl3 0.00118 0.00049 -0.00202
Cl4 0.00079 -0.00131 -0.00086
Cl5 -0.00068 0.00071 -0.00203
Cl6 -0.00116 -0.00059 -0.00219
Cl7 -0.00517 0.13970 -0.03661
Cl8 -0.00885 -0.00417 -0.00035
Cl9 -0.00034 -0.00228 -0.00021
Cl10 -0.00163 -0.00269 0.00063
Cl11 0.00419 -0.00556 0.00715
Cl12 0.00383 -0.01309 -0.00544
Cl13 -0.00204 -0.00122 -0.00059
Cl14 0.00187 -0.00184 -0.00122
Cl15 0.00206 -0.00058 0.00330
Cl16 -0.00271 0.00048 -0.00069
Cl17 0.00091 -0.00275 0.00140
Cl18 -0.00030 -0.00183 -0.00011
Cl19 0.00018 0.00066 -0.00021
Cl20 0.00224 0.00205 -0.00146
Cl21 -0.00053 0.00055 -0.00019
Cl22 0.00026 -0.00045 0.00205
Cl23 0.00088 0.00045 0.00209
Cl24 -0.00079 -0.00180 0.00057
K1 -0.00032 -0.00214 -0.00146
Zn1 -0.01981 -0.02591 -0.01492
Zn2 -0.00173 0.00092 0.00054
Zn3 -0.00057 0.00058 -0.00267
Zn4 -0.00185 0.00090 -0.00167
Zn5 0.00158 0.00222 -0.00158
Zn6 -0.00103 -0.00113 -0.00031
Cs1 0.00023 0.00060 -0.00117
Cs2 -0.00048 0.00295 -0.00015
Cs3 0.00249 -0.00197 0.00006
Cs4 0.00059 0.00090 0.00119
Cs5 0.00003 0.00047 0.00067
Cs6 0.00047 -0.00034 -0.00109
Au1 0.00143 -0.00018 -0.00206
Au2 -0.00020 0.00068 0.00056
Au3 0.02304 -0.08444 0.05504
Au4 -0.00086 -0.00019 0.00178
Tl1 0.00100 0.00050 0.00065

Cl7 moved by 0.00335 0.00215 0.01446
Cl1 -0.00120 -0.00041 0.00465
Cl2 0.00010 0.00141 0.00264
Cl3 0.00159 -0.00003 -0.00075
Cl4 0.00136 -0.00096 -0.00136
Cl5 -0.00116 0.00035 -0.00283
Cl6 0.00550 0.00274 0.00588
Cl7 -0.04661 0.01407 -0.08074
Cl8 0.00082 0.00281 -0.00162
Cl9 -0.00015 0.00144 -0.00063
Cl10 -0.00174 -0.00089 0.00020
Cl11 0.00104 -0.00755 -0.00334
Cl12 -0.00158 0.00854 -0.00418
Cl13 -0.00197 -0.00114 -0.00082
Cl14 0.00187 -0.00172 -0.00108
Cl15 0.00244 -0.00051 0.00289
Cl16 -0.00492 0.00021 0.00136
Cl17 0.00066 -0.00199 0.00189
Cl18 0.00000 -0.00162 -0.00036
Cl19 0.00016 0.00088 -0.00004
Cl20 0.00205 0.00222 -0.00067
Cl21 -0.00083 0.00032 0.00050
Cl22 -0.00019 -0.00009 0.00113
Cl23 0.00093 0.00025 0.00222
Cl24 -0.00037 -0.00105 0.00072
K1 0.00037 0.00150 0.00359
Zn1 0.02389 0.02644 0.02110
Zn2 -0.00175 0.00056 0.00055
Zn3 -0.00080 0.00012 -0.00220
Zn4 -0.00166 0.00044 -0.00306
Zn5 0.00262 -0.00180 0.00322
Zn6 -0.00089 -0.00073 -0.00178
Cs1 0.00045 0.00098 -0.00048
Cs2 -0.00040 0.00125 -0.00017
Cs3 -0.00044 0.00062 0.00098
Cs4 0.00072 0.00018 0.00006
Cs5 0.00004 0.00014 0.00019
Cs6 0.00065 0.00030 -0.00110
Au1 0.00024 -0.00015 -0.00129
Au2 -0.00107 0.00016 0.00130
Au3 0.02050 -0.04746 0.04981
Au4 -0.00020 -0.00041 0.00161
Tl1 -0.00004 0.00056 0.00199

Cl7 moved by -0.00335 -0.00215 -0.01446
Cl1 0.00361 -0.00175 0.00135
Cl2 0.00008 0.00116 0.00125
Cl3 0.00074 0.00041 -0.00273
Cl4 0.00069 -0.00095 -0.00104
Cl5 -0.00161 0.00029 -0.00203
Cl6 -0.00367 -0.00259 -0.00511
Cl7 0.04658 -0.01576 0.08174
Cl8 -0.00365 -0.00173 0.00033
Cl9 0.00015 -0.00074 0.00069
Cl10 -0.00141 -0.00181 0.00107
Cl11 -0.00024 0.00898 0.00006
Cl12 0.00230 -0.00497 -0.00175
Cl13 -0.00190 -0.00121 -0.00115
Cl14 0.00190 -0.00186 -0.00178
Cl15 0.00227 -0.00049 0.00265
Cl16 -0.00050 -0.00018 -0.00272
Cl17 0.00035 -0.00218 0.00063
Cl18 -0.00049 -0.00178 0.00042
Cl19 0.00011 0.00073 -0.00051
Cl20 0.00237 0.00196 -0.00170
Cl21 -0.00032 0.00065 -0.00089
Cl22 -0.00097 0.00161 0.00064
Cl23 0.00075 0.00033 0.00161
Cl24 -0.00085 -0.00150 -0.00001
K1 -0.00047 -0.00227 -0.00216
Zn1 -0.02232 -0.02635 -0.01943
Zn2 -0.00179 0.00071 0.00137
Zn3 0.00031 0.00013 -0.00158
Zn4 -0.00164 0.00069 -0.00061
Zn5 0.00158 -0.00024 -0.00113
Zn6 -0.00109 -0.00109 0.00074
Cs1 -0.00017 0.00016 -0.00010
Cs2 -0.00004 0.00214 -0.00116
Cs3 0.00086 -0.00032 -0.00050
Cs4 0.00017 0.00043 0.00126
Cs5 0.00014 0.00054 0.00103
Cs6 0.00054 0.00007 -0.00007
Au1 -0.00224 -0.00004 -0.00072
Au2 0.00034 0.00076 -0.00003
Au3 -0.02008 0.04713 -0.04960
Au4 -0.00132 -0.00039 0.00181
Tl1 0.00094 0.00131 -0.00015

Cl8 moved by 0.01500 -0.00004 0.00002
Cl1 0.00047 -0.00130 0.00266
Cl2 0.00011 0.00124 0.00164
Cl3 0.00145 0.00005 -0.00194
Cl4 0.00431 0.00090 -0.00444
Cl5 -0.00088 -0.00037 -0.00154
Cl6 0.00026 0.00099 -0.00397
Cl7 0.00781 0.00630 0.00067
Cl8 -0.10137 -0.03036 0.05518
Cl9 0.00078 -0.00007 0.00036
Cl10 -0.00193 -0.00320 0.00183
Cl11 -0.00003 0.00091 -0.00193
Cl12 0.01307 -0.00409 -0.00702
Cl13 -0.00181 -0.00120 -0.00114
Cl14 0.00186 -0.00176 -0.00149
Cl15 0.00256 -0.00044 0.00283
Cl16 -0.00218 -0.00006 -0.00077
Cl17 0.00017 -0.00191 0.00121
Cl18 0.00126 -0.00092 0.00072
Cl19 0.00018 0.00084 -0.00024
Cl20 0.00214 0.00189 -0.00099
Cl21 -0.00060 0.00047 -0.00019
Cl22 0.00049 0.00070 0.00177
Cl23 0.00102 0.00006 0.00173
Cl24 -0.00009 -0.00102 0.00015
K1 -0.00013 -0.00047 0.00015
Zn1 0.06765 0.02614 -0.04898
Zn2 -0.00191 0.00060 0.00097
Zn3 -0.00235 0.00083 -0.00149
Zn4 -0.00143 0.00050 -0.00209
Zn5 0.00088 0.00143 -0.00212
Zn6 -0.00115 -0.00081 -0.00026
Cs1 0.00105 0.00042 0.00319
Cs2 0.00081 0.00367 -0.00040
Cs3 0.00758 -0.00207 0.00053
Cs4 0.00010 0.00037 0.00149
Cs5 0.00014 0.00022 0.00086
Cs6 0.00067 0.00009 -0.00026
Au1 -0.00098 -0.00013 -0.00076
Au2 0.00058 0.00065 0.00086
Au3 0.00094 0.00008 0.00035
Au4 -0.00105 -0.00021 0.00161
Tl1 -0.00047 0.00105 0.00124

Cl8 moved by -0.01500 0.00004 -0.00002
Cl1 0.00186 -0.00082 0.00338
Cl2 0.00007 0.00133 0.00225
Cl3 0.00090 0.00032 -0.00153
Cl4 -0.00218 -0.00275 0.00193
Cl5 -0.00189 0.00101 -0.00332
Cl6 0.00143 -0.00088 0.00451
Cl7 -0.00607 -0.00868 0.00149
Cl8 0.10175 0.03351 -0.06028
Cl9 -0.00079 0.00078 -0.00032
Cl10 -0.00121 0.00050 -0.00058
Cl11 0.00083 0.00073 -0.00135
Cl12 -0.01262 0.00785 0.00125
Cl13 -0.00206 -0.00115 -0.00082
Cl14 0.00191 -0.00182 -0.00136
Cl15 0.00214 -0.00056 0.00273
Cl16 -0.00320 0.00008 -0.00065
Cl17 0.00085 -0.00227 0.00131
Cl18 -0.00176 -0.00248 -0.00064
Cl19 0.00008 0.00077 -0.00031
Cl20 0.00227 0.00229 -0.00138
Cl21 -0.00055 0.00050 -0.00018
Cl22 -0.00163 0.00079 -0.00001
Cl23 0.00066 0.00051 0.00211
Cl24 -0.00111 -0.00152 0.00056
K1 0.00006 -0.00012 0.00151
Zn1 -0.07077 -0.02970 0.05378
Zn2 -0.00163 0.00068 0.00093
Zn3 0.00183 -0.00057 -0.00228
Zn4 -0.00187 0.00064 -0.00159
Zn5 0.00331 -0.00348 0.00427
Zn6 -0.00084 -0.00100 -0.00080
Cs1 -0.00071 0.00073 -0.00373
Cs2 -0.00127 -0.00027 -0.00092
Cs3 -0.00667 0.00226 0.00001
Cs4 0.00078 0.00025 -0.00019
Cs5 0.00005 0.00044 0.00035
Cs6 0.00051 0.00028 -0.00092
Au1 -0.00099 -0.00003 -0.00123
Au2 -0.00130 0.00027 0.00038
Au3 -0.00113 0.00135 -0.00078
Au4 -0.00047 -0.00059 0.00180
Tl1 0.00140 0.00082 0.00058

Cl8 moved by 0.00007 0.01500 0.00001
Cl1 0.00217 0.00031 0.00592
Cl2 0.00010 0.00121 0.00189
Cl3 0.00110 0.00000 -0.00151
Cl4 0.00313 0.00015 -0.00332
Cl5 -0.00342 0.00304 -0.00467
Cl6 0.00153 -0.00024 -0.00420
Cl7 0.00696 0.00362 0.00132
Cl8 -0.03380 -0.03881 0.02422
Cl9 -0.00014 0.00092 0.00016
Cl10 -0.00351 0.00233 -0.00092
Cl11 0.00010 0.00142 -0.00180
Cl12 -0.00342 0.00247 -0.00212
Cl13 -0.00189 -0.00114 -0.00108
Cl14 0.00193 -0.00175 -0.00154
Cl15 0.00241 -0.00036 0.00269
Cl16 -0.00252 -0.00006 -0.00081
Cl17 0.00050 -0.00216 0.00121
Cl18 -0.00007 -0.00188 0.00035
Cl19 0.00009 0.00075 -0.00039
Cl20 0.00213 0.00199 -0.00103
Cl21 -0.00061 0.00035 -0.00011
Cl22 -0.00064 0.00054 0.00075
Cl23 0.00090 -0.00006 0.00171
Cl24 -0.00044 -0.00096 0.00008
K1 -0.00023 -0.00103 0.00057
Zn1 0.02981 0.01240 -0.02146
Zn2 -0.00182 0.00063 0.00110
Zn3 -0.00089 0.00034 -0.00121
Zn4 -0.00149 0.00070 -0.00190
Zn5 0.00384 -0.00143 0.00135
Zn6 -0.00101 -0.00056 -0.00070
Cs1 0.00031 0.00068 -0.00027
Cs2 0.00253 0.00886 0.00189
Cs3 -0.00279 0.00153 -0.00016
Cs4 0.00028 0.00044 0.00050
Cs5 0.00028 -0.00014 0.00042
Cs6 0.00060 0.00005 -0.00038
Au1 -0.00190 0.00511 -0.00017
Au2 0.00013 0.00082 0.00044
Au3 0.00010 -0.00024 0.00041
Au4 -0.00082 -0.00031 0.00167
Tl1 0.00043 0.00046 0.00112

Cl8 moved by -0.00007 -0.01500 -0.00001
Cl1 0.00014 -0.00248 0.00002
Cl2 0.00007 0.00136 0.00200
Cl3 0.00124 0.00038 -0.00195
Cl4 -0.00102 -0.00205 0.00085
Cl5 0.00072 -0.00245 -0.00011
Cl6 0.00018 0.00037 0.00478
Cl7 -0.00519 -0.00588 0.00082
Cl8 0.03113 0.03920 -0.02583
Cl9 0.00014 -0.00022 -0.00012
Cl10 0.00028 -0.00495 0.00212
Cl11 0.00070 0.00022 -0.00149
Cl12 0.00418 0.00108 -0.00379
Cl13 -0.00198 -0.00121 -0.00087
Cl14 0.00184 -0.00183 -0.00131
Cl15 0.00230 -0.00064 0.00288
Cl16 -0.00286 0.00009 -0.00061
Cl17 0.00051 -0.00202 0.00132
Cl18 -0.00043 -0.00154 -0.00029
Cl19 0.00018 0.00085 -0.00015
Cl20 0.00228 0.00220 -0.00134
Cl21 -0.00055 0.00062 -0.00027
Cl22 -0.00050 0.00094 0.00103
Cl23 0.00078 0.00064 0.00213
Cl24 -0.00077 -0.00159 0.00064
K1 0.00017 0.00044 0.00108
Zn1 -0.02985 -0.01347 0.02285
Zn2 -0.00173 0.00065 0.00080
Zn3 0.00037 -0.00007 -0.00256
Zn4 -0.00181 0.00043 -0.00178
Zn5 0.00038 -0.00057 0.00076
Zn6 -0.00097 -0.00126 -0.00036
Cs1 -0.00001 0.00046 -0.00025
Cs2 -0.00280 -0.00501 -0.00306
Cs3 0.00314 -0.00117 0.00066
Cs4 0.00060 0.00019 0.00081
Cs5 -0.00010 0.00080 0.00081
Cs6 0.00058 0.00032 -0.00079
Au1 -0.00002 -0.00553 -0.00186
Au2 -0.00086 0.00011 0.00079
Au3 -0.00028 0.00166 -0.00082
Au4 -0.00071 -0.00050 0.00175
Tl1 0.00049 0.00142 0.00069

Cl8 moved by 0.00335 0.00215 0.01446
Cl1 0.00155 0.00039 0.00430
Cl2 0.00008 0.00149 0.00275
Cl3 0.00106 0.00019 -0.00153
Cl4 -0.00073 -0.00202 0.00004
Cl5 -0.00162 0.00025 -0.00339
Cl6 -0.00245 -0.00404 0.00920
Cl7 0.00216 0.00098 0.00038
Cl8 0.02736 0.01180 -0.05668
Cl9 0.00020 0.00039 -0.00064
Cl10 -0.00044 -0.00291 0.00036
Cl11 0.00030 0.00106 -0.00195
Cl12 -0.00331 0.00298 -0.00433
Cl13 -0.00205 -0.00120 -0.00061
Cl14 0.00197 -0.00226 -0.00036
Cl15 0.00247 -0.00049 0.00311
Cl16 -0.00246 -0.00032 -0.00090
Cl17 0.00035 -0.00162 0.00208
Cl18 0.00197 -0.00040 0.00036
Cl19 0.00031 0.00118 0.00082
Cl20 0.00198 0.00195 0.00001
Cl21 -0.00044 0.00063 0.00066
Cl22 -0.00028 0.00050 0.00061
Cl23 0.00076 0.00059 0.00239
Cl24 -0.00079 -0.00156 0.00080
K1 -0.00045 -0.00035 0.00083
Zn1 -0.03304 -0.01440 0.02593
Zn2 -0.00161 0.00061 -0.00022
Zn3 0.00020 0.00011 -0.00279
Zn4 -0.00188 -0.00013 -0.00414
Zn5 0.00093 -0.00107 0.00331
Zn6 -0.00109 -0.00131 -0.00135
Cs1 0.00218 -0.00028 0.01230
Cs2 0.00168 0.00647 0.00190
Cs3 0.00316 -0.00049 0.00142
Cs4 0.00059 -0.00007 -0.00001
Cs5 0.00029 0.00043 -0.00007
Cs6 0.00065 0.00058 -0.00123
Au1 -0.00086 0.00057 -0.00089
Au2 0.00160 0.00032 0.00470
Au3 0.00029 0.00053 0.00038
Au4 -0.00091 -0.00003 0.00118
Tl1 0.00031 0.00095 0.00124

Cl8 moved by -0.00335 -0.00215 -0.01446
Cl1 0.00078 -0.00256 0.00171
Cl2 0.00010 0.00109 0.00115
Cl3 0.00129 0.00018 -0.00192
Cl4 0.00283 0.00013 -0.00247
Cl5 -0.00115 0.00040 -0.00149
Cl6 0.00406 0.00404 -0.00847
Cl7 -0.00026 -0.00314 0.00179
Cl8 -0.02953 -0.01059 0.05620
Cl9 -0.00020 0.00031 0.00068
Cl10 -0.00272 0.00021 0.00091
Cl11 0.00050 0.00058 -0.00134
Cl12 0.00407 0.00060 -0.00161
Cl13 -0.00182 -0.00115 -0.00135
Cl14 0.00179 -0.00131 -0.00250
Cl15 0.00224 -0.00051 0.00244
Cl16 -0.00291 0.00034 -0.00053
Cl17 0.00066 -0.00255 0.00044
Cl18 -0.00240 -0.00297 -0.00029
Cl19 -0.00005 0.00043 -0.00139
Cl20 0.00243 0.00222 -0.00237
Cl21 -0.00072 0.00034 -0.00103
Cl22 -0.00086 0.00098 0.00117
Cl23 0.00093 -0.00001 0.00145
Cl24 -0.00042 -0.00098 -0.00008
K1 0.00039 -0.00025 0.00081
Zn1 0.03266 0.01254 -0.02506
Zn2 -0.00194 0.00067 0.00214
Zn3 -0.00072 0.00015 -0.00099
Zn4 -0.00141 0.00126 0.00045
Zn5 0.00327 -0.00096 -0.00121
Zn6 -0.00088 -0.00050 0.00027
Cs1 -0.00200 0.00152 -0.01366
Cs2 -0.00209 -0.00296 -0.00324
Cs3 -0.00280 0.00082 -0.00095
Cs4 0.00029 0.00069 0.00132
Cs5 -0.00011 0.00023 0.00129
Cs6 0.00053 -0.00020 0.00006
Au1 -0.00110 -0.00075 -0.00109
Au2 -0.00225 0.00060 -0.00330
Au3 -0.00047 0.00089 -0.00079
Au4 -0.00063 -0.00076 0.00223
Tl1 0.00062 0.00092 0.00059

Cl9 moved by 0.01500 -0.00004 0.00002
Cl1 0.00161 -0.00085 0.00316
Cl2 0.00002 0.00130 0.00202
Cl3 0.00084 -0.00025 -0.00112
Cl4 0.00414 0.00211 0.00223
Cl5 -0.00063 -0.00015 -0.00251
Cl6 0.00159 -0.00008 0.00087
Cl7 0.00103 -0.00078 0.00084
Cl8 -0.00061 0.00040 -0.00061
Cl9 -0.08448 0.05688 0.01300
Cl10 0.01354 -0.00338 -0.00468
Cl11 0.00064 0.00052 -0.00068
Cl12 0.00364 -0.00496 0.00033
Cl13 -0.00191 -0.00095 -0.00225
Cl14 0.00211 -0.00189 -0.00194
Cl15 0.00272 -0.00044 0.00244
Cl16 -0.00301 -0.00109 -0.00069
Cl17 0.00059 -0.00209 0.00124
Cl18 0.00015 -0.00132 -0.00026
Cl19 0.00023 0.00088 -0.00044
Cl20 0.00232 0.00205 -0.00126
Cl21 -0.00069 0.00047 -0.00047
Cl22 -0.00108 -0.00188 -0.00098
Cl23 0.00058 0.00030 0.00195
Cl24 -0.00127 -0.00122 0.00041
K1 0.00391 0.00096 -0.00200
Zn1 -0.00186 0.00055 0.00069
Zn2 -0.00228 0.00052 0.00162
Zn3 0.00212 -0.00098 -0.00221
Zn4 -0.00186 0.00060 -0.00158
Zn5 0.06049 -0.05175 -0.01048
Zn6 -0.00046 -0.00079 -0.00081
Cs1 -0.00052 0.00114 0.00025
Cs2 -0.00133 0.00185 -0.00118
Cs3 0.00063 0.00006 0.00019
Cs4 0.00076 0.00020 0.00033
Cs5 -0.00049 0.00038 0.00051
Cs6 0.00063 0.00020 -0.00069
Au1 -0.00148 0.00005 -0.00151
Au2 -0.00093 0.00029 0.00062
Au3 0.00061 0.00134 0.00004
Au4 -0.00085 -0.00041 0.00180
Tl1 0.00082 0.00221 0.00380

Cl9 moved by -0.01500 0.00004 -0.00002
Cl1 0.00072 -0.00128 0.00286
Cl2 0.00016 0.00128 0.00188
Cl3 0.00152 0.00063 -0.00233
Cl4 -0.00212 -0.00411 -0.00474
Cl5 -0.00215 0.00081 -0.00234
Cl6 0.00010 0.00019 -0.00028
Cl7 0.00081 -0.00143 0.00130
Cl8 -0.00218 0.00070 -0.00071
Cl9 0.08176 -0.05265 -0.01200
Cl10 -0.01641 0.00064 0.00579
Cl11 0.00016 0.00111 -0.00259
Cl12 -0.00295 0.00854 -0.00623
Cl13 -0.00196 -0.00140 0.00029
Cl14 0.00166 -0.00168 -0.00091
Cl15 0.00200 -0.00056 0.00311
Cl16 -0.00237 0.00111 -0.00073
Cl17 0.00043 -0.00209 0.00129
Cl18 -0.00064 -0.00209 0.00032
Cl19 0.00003 0.00073 -0.00011
Cl20 0.00209 0.00214 -0.00110
Cl21 -0.00047 0.00050 0.00010
Cl22 -0.00005 0.00340 0.00280
Cl23 0.00111 0.00028 0.00190
Cl24 0.00006 -0.00133 0.00033
K1 -0.00392 -0.00146 0.00353
Zn1 0.00218 -0.00211 0.00044
Zn2 -0.00126 0.00076 0.00029
Zn3 -0.00268 0.00124 -0.00159
Zn4 -0.00143 0.00053 -0.00211
Zn5 -0.05371 0.04623 0.01190
Zn6 -0.00153 -0.00103 -0.00025
Cs1 0.00082 0.00001 -0.00083
Cs2 0.00077 0.00153 -0.00011
Cs3 -0.00028 0.00026 0.00032
Cs4 0.00013 0.00042 0.00097
Cs5 0.00067 0.00028 0.00071
Cs6 0.00055 0.00017 -0.00049
Au1 -0.00047 -0.00025 -0.00048
Au2 0.00021 0.00063 0.00063
Au3 -0.00077 0.00011 -0.00044
Au4 -0.00067 -0.00039 0.00161
Tl1 0.00008 -0.00035 -0.00203

Cl9 moved by 0.00007 0.01500 0.00001
Cl1 0.00127 -0.00096 0.00283
Cl2 0.00014 0.00139 0.00187
Cl3 0.00124 0.00128 -0.00275
Cl4 0.00386 -0.00017 0.00110
Cl5 -0.00170 0.00083 -0.00232
Cl6 0.00027 0.00084 -0.00037
Cl7 0.00170 0.00154 0.00164
Cl8 -0.00180 0.00113 -0.00061
Cl9 0.05261 -0.06522 -0.01098
Cl10 -0.00550 -0.00178 0.00156
Cl11 0.00084 0.00014 -0.00130
Cl12 -0.00656 0.01175 -0.00842
Cl13 -0.00192 -0.00147 0.00079
Cl14 0.00172 -0.00181 -0.00093
Cl15 0.00134 -0.00072 0.00354
Cl16 -0.00260 0.00096 -0.00079
Cl17 0.00051 -0.00224 0.00131
Cl18 0.00008 -0.00150 -0.00026
Cl19 0.00010 0.00063 -0.00013
Cl20 0.00212 0.00220 -0.00118
Cl21 -0.00050 0.00090 0.00005
Cl22 -0.00195 0.00823 0.00724
Cl23 0.00106 0.00089 0.00240
Cl24 -0.00064 -0.00242 0.00086
K1 0.00104 0.00220 -0.00113
Zn1 0.00208 -0.00503 -0.00047
Zn2 -0.00129 0.00102 0.00008
Zn3 -0.00205 0.00143 -0.00497
Zn4 -0.00155 0.00055 -0.00200
Zn5 -0.04372 0.04390 0.01083
Zn6 -0.00146 -0.00179 0.00006
Cs1 0.00060 0.00010 -0.00079
Cs2 0.00074 0.00302 -0.00044
Cs3 -0.00055 -0.00232 0.00061
Cs4 0.00031 0.00057 0.00114
Cs5 0.00030 0.00063 0.00060
Cs6 0.00051 0.00008 -0.00094
Au1 -0.00073 -0.00024 -0.00075
Au2 -0.00040 0.00032 0.00060
Au3 0.00018 0.00062 0.00008
Au4 -0.00065 -0.00044 0.00165
Tl1 0.00096 0.00095 0.00068

Cl9 moved by -0.00007 -0.01500 -0.00001
Cl1 0.00106 -0.00117 0.00319
Cl2 0.00004 0.00118 0.00203
Cl3 0.00111 -0.00089 -0.00073
Cl4 -0.00184 -0.00174 -0.00354
Cl5 -0.00108 -0.00018 -0.00253
Cl6 0.00143 -0.00074 0.00097
Cl7 0.00016 -0.00372 0.00052
Cl8 -0.00097 -0.00002 -0.00071
Cl9 -0.05585 0.06790 0.01174
Cl10 0.00225 -0.00094 -0.00028
Cl11 -0.00004 0.00149 -0.00199
Cl12 0.00736 -0.00825 0.00263
Cl13 -0.00195 -0.00088 -0.00273
Cl14 0.00204 -0.00177 -0.00192
Cl15 0.00337 -0.00027 0.00203
Cl16 -0.00278 -0.00096 -0.00063
Cl17 0.00050 -0.00194 0.00121
Cl18 -0.00058 -0.00191 0.00032
Cl19 0.00017 0.00098 -0.00042
Cl20 0.00229 0.00198 -0.00118
Cl21 -0.00065 0.00007 -0.00043
Cl22 0.00084 -0.00689 -0.00559
Cl23 0.00062 -0.00030 0.00145
Cl24 -0.00057 -0.00012 -0.00012
K1 -0.00103 -0.00272 0.00267
Zn1 -0.00180 0.00348 0.00160
Zn2 -0.00225 0.00025 0.00182
Zn3 0.00156 -0.00120 0.00118
Zn4 -0.00175 0.00058 -0.00168
Zn5 0.05106 -0.04772 -0.00930
Zn6 -0.00052 -0.00003 -0.00111
Cs1 -0.00031 0.00104 0.00021
Cs2 -0.00119 0.00038 -0.00087
Cs3 0.00093 0.00263 -0.00010
Cs4 0.00057 0.00005 0.00016
Cs5 -0.00011 0.00004 0.00061
Cs6 0.00068 0.00030 -0.00024
Au1 -0.00122 0.00004 -0.00124
Au2 -0.00032 0.00060 0.00065
Au3 -0.00035 0.00081 -0.00049
Au4 -0.00087 -0.00036 0.00176
Tl1 -0.00003 0.00092 0.00113

Cl9 moved by 0.00335 0.00215 0.01446
Cl1 0.00084 -0.00118 0.00251
Cl2 0.00020 0.00140 0.00270
Cl3 0.00140 -0.00014 -0.00133
Cl4 0.00509 0.00198 0.00127
Cl5 -0.00149 0.00041 -0.00307
Cl6 0.00112 0.00012 0.00032
Cl7 0.00096 -0.00044 0.00043
Cl8 -0.00095 0.00073 -0.00139
Cl9 0.00154 -0.00828 -0.02451
Cl10 -0.00496 -0.00133 -0.00090
Cl11 0.00105 0.00050 -0.00114
Cl12 0.00255 -0.00229 -0.00206
Cl13 -0.00184 -0.00162 0.00199
Cl14 0.00157 -0.00160 -0.00042
Cl15 0.00052 -0.00097 0.00417
Cl16 -0.00252 0.00250 -0.00045
Cl17 0.00056 -0.00226 0.00178
Cl18 -0.00063 -0.00186 -0.00013
Cl19 -0.00002 0.00059 0.00018
Cl20 0.00190 0.00231 -0.00078
Cl21 -0.00093 0.00047 0.00078
Cl22 -0.00164 0.00640 0.00359
Cl23 0.00106 0.00086 0.00277
Cl24 -0.00038 -0.00105 0.00363
K1 -0.00085 -0.00057 0.00329
Zn1 -0.00106 -0.00061 0.00152
Zn2 -0.00102 0.00105 -0.00084
Zn3 -0.00140 -0.00173 -0.00462
Zn4 -0.00131 0.00052 -0.00302
Zn5 0.00052 0.00126 0.00613
Zn6 -0.00087 -0.00126 -0.00156
Cs1 0.00026 0.00024 -0.00066
Cs2 -0.00046 0.00190 0.00081
Cs3 0.00012 -0.00028 0.00161
Cs4 0.00022 0.00055 -0.00005
Cs5 -0.00051 0.00053 -0.00031
Cs6 0.00059 0.00000 -0.00176
Au1 -0.00088 -0.00005 -0.00031
Au2 -0.00025 0.00047 0.00068
Au3 0.00074 0.00106 0.00057
Au4 -0.00026 -0.00049 0.00133
Tl1 0.00138 0.00215 0.00725

Cl9 moved by -0.00335 -0.00215 -0.01446
Cl1 0.00150 -0.00096 0.00352
Cl2 -0.00003 0.00118 0.00121
Cl3 0.00095 0.00052 -0.00212
Cl4 -0.00313 -0.00398 -0.00373
Cl5 -0.00128 0.00024 -0.00180
Cl6 0.00058 -0.00001 0.00026
Cl7 0.00088 -0.00177 0.00171
Cl8 -0.00183 0.00037 0.00007
Cl9 -0.00105 0.00841 0.02411
Cl10 0.00171 -0.00135 0.00219
Cl11 -0.00024 0.00112 -0.00214
Cl12 -0.00187 0.00594 -0.00389
Cl13 -0.00203 -0.00074 -0.00390
Cl14 0.00220 -0.00198 -0.00242
Cl15 0.00415 -0.00004 0.00140
Cl16 -0.00284 -0.00243 -0.00097
Cl17 0.00046 -0.00192 0.00075
Cl18 0.00013 -0.00154 0.00018
Cl19 0.00028 0.00101 -0.00072
Cl20 0.00251 0.00188 -0.00158
Cl21 -0.00023 0.00050 -0.00115
Cl22 0.00051 -0.00494 -0.00180
Cl23 0.00062 -0.00028 0.00108
Cl24 -0.00083 -0.00150 -0.00298
K1 0.00085 0.00005 -0.00170
Zn1 0.00137 -0.00096 -0.00039
Zn2 -0.00250 0.00023 0.00272
Zn3 0.00089 0.00201 0.00081
Zn4 -0.00199 0.00062 -0.00067
Zn5 0.00333 -0.00295 -0.00384
Zn6 -0.00112 -0.00056 0.00048
Cs1 0.00003 0.00090 0.00007
Cs2 0.00001 0.00150 -0.00212
Cs3 0.00023 0.00060 -0.00110
Cs4 0.00066 0.00007 0.00136
Cs5 0.00070 0.00014 0.00152
Cs6 0.00058 0.00037 0.00058
Au1 -0.00107 -0.00015 -0.00169
Au2 -0.00047 0.00045 0.00057
Au3 -0.00088 0.00039 -0.00097
Au4 -0.00126 -0.00032 0.00208
Tl1 -0.00048 -0.00013 -0.00501

Cl10 moved by 0.01500 -0.00004 0.00002
Cl1 0.00126 0.00095 0.00224
Cl2 0.00021 0.00140 0.00201
Cl3 0.00176 0.00027 -0.00143
Cl4 0.00463 -0.00182 -0.00214
Cl5 -0.00079 0.00055 -0.00210
Cl6 0.00044 0.00008 0.00030
Cl7 0.00047 -0.00106 0.00100
Cl8 -0.00176 -0.00136 0.00090
Cl9 0.01481 -0.00353 -0.00626
Cl10 -0.11418 -0.03640 0.03119
Cl11 -0.00002 0.00087 -0.00167
Cl12 0.00123 0.00495 -0.00567
Cl13 -0.00169 -0.00117 -0.00141
Cl14 0.00184 -0.00195 -0.00217
Cl15 0.00273 -0.00040 0.00275
Cl16 -0.00251 -0.00018 -0.00086
Cl17 0.00038 -0.00208 0.00129
Cl18 0.00034 -0.00206 0.00032
Cl19 0.00012 0.00069 -0.00047
Cl20 0.00216 0.00212 -0.00116
Cl21 -0.00103 0.00043 0.00015
Cl22 0.00757 0.00910 0.00517
Cl23 0.00129 0.00039 0.00226
Cl24 0.00025 -0.00138 0.00114
K1 0.00611 -0.00505 0.00249
Zn1 0.00291 -0.00158 -0.00019
Zn2 -0.00232 0.00080 0.00140
Zn3 -0.00405 0.00098 -0.00285
Zn4 -0.00131 0.00062 -0.00204
Zn5 0.07815 0.03252 -0.03264
Zn6 -0.00096 -0.00113 -0.00110
Cs1 0.00118 0.00088 -0.00003
Cs2 0.00401 0.00158 0.00383
Cs3 -0.00109 -0.00020 0.00060
Cs4 0.00036 0.00032 0.00097
Cs5 -0.00140 -0.00012 0.00177
Cs6 0.00079 0.00016 -0.00070
Au1 -0.00096 -0.00023 -0.00117
Au2 -0.00027 0.00047 0.00046
Au3 0.00041 0.00041 -0.00028
Au4 -0.00094 -0.00034 0.00175
Tl1 -0.00014 0.00149 0.00237

Cl10 moved by -0.01500 0.00004 -0.00002
Cl1 0.00106 -0.00306 0.00377
Cl2 -0.00003 0.00117 0.00189
Cl3 0.00059 0.00010 -0.00202
Cl4 -0.00247 -0.00013 -0.00030
Cl5 -0.00197 0.00010 -0.00276
Cl6 0.00125 0.00003 0.00029
Cl7 0.00137 -0.00116 0.00115
Cl8 -0.00104 0.00245 -0.00220
Cl9 -0.01512 0.00433 0.00643
Cl10 0.11602 0.03650 -0.03291
Cl11 0.00082 0.00076 -0.00163
Cl12 -0.00054 -0.00131 -0.00026
Cl13 -0.00218 -0.00119 -0.00055
Cl14 0.00192 -0.00163 -0.00068
Cl15 0.00198 -0.00060 0.00282
Cl16 -0.00286 0.00020 -0.00056
Cl17 0.00063 -0.00210 0.00124
Cl18 -0.00083 -0.00135 -0.00025
Cl19 0.00015 0.00092 -0.00008
Cl20 0.00225 0.00207 -0.00120
Cl21 -0.00012 0.00053 -0.00052
Cl22 -0.00877 -0.00777 -0.00343
Cl23 0.00039 0.00019 0.00158
Cl24 -0.00145 -0.00116 -0.00042
K1 -0.00629 0.00469 -0.00094
Zn1 -0.00258 0.00001 0.00131
Zn2 -0.00122 0.00048 0.00050
Zn3 0.00350 -0.00071 -0.00092
Zn4 -0.00199 0.00051 -0.00164
Zn5 -0.07870 -0.03752 0.03755
Zn6 -0.00103 -0.00069 0.00004
Cs1 -0.00087 0.00027 -0.00055
Cs2 -0.00425 0.00182 -0.00492
Cs3 0.00144 0.00052 -0.00010
Cs4 0.00052 0.00030 0.00034
Cs5 0.00157 0.00078 -0.00053
Cs6 0.00039 0.00021 -0.00048
Au1 -0.00099 0.00003 -0.00083
Au2 -0.00045 0.00045 0.00079
Au3 -0.00059 0.00102 -0.00013
Au4 -0.00059 -0.00047 0.00166
Tl1 0.00106 0.00038 -0.00055

Cl10 moved by 0.00007 0.01500 0.00001
Cl1 0.00237 0.00240 0.00166
Cl2 0.00014 0.00146 0.00190
Cl3 0.00099 0.00093 -0.00194
Cl4 0.00153 -0.00156 -0.00126
Cl5 -0.00116 0.00055 -0.00221
Cl6 0.00081 0.00042 -0.00006
Cl7 0.00110 0.00023 0.00131
Cl8 -0.00321 0.00415 -0.00236
Cl9 -0.00190 -0.00011 0.00051
Cl10 -0.03803 -0.04509 0.02074
Cl11 0.00038 0.00024 -0.00080
Cl12 0.00237 0.00514 -0.00751
Cl13 -0.00193 -0.00128 -0.00089
Cl14 0.00190 -0.00211 -0.00150
Cl15 0.00231 -0.00056 0.00295
Cl16 -0.00271 0.00024 -0.00070
Cl17 0.00053 -0.00215 0.00128
Cl18 -0.00008 -0.00181 0.00005
Cl19 0.00022 0.00072 -0.00003
Cl20 0.00219 0.00217 -0.00122
Cl21 -0.00052 0.00086 -0.00024
Cl22 0.00828 0.00697 0.00536
Cl23 0.00107 0.00059 0.00241
Cl24 -0.00086 -0.00230 0.00057
K1 -0.00429 0.00588 -0.00176
Zn1 0.00019 -0.00354 0.00122
Zn2 -0.00188 0.00092 0.00084
Zn3 -0.00214 0.00222 -0.00370
Zn4 -0.00175 0.00043 -0.00185
Zn5 0.03678 0.01803 -0.01556
Zn6 -0.00102 -0.00167 -0.00041
Cs1 -0.00021 0.00333 0.00089
Cs2 -0.00044 0.00220 -0.00094
Cs3 -0.00025 -0.00055 0.00054
Cs4 0.00045 0.00040 0.00091
Cs5 -0.00056 0.00047 0.00121
Cs6 0.00057 0.00016 -0.00077
Au1 -0.00074 -0.00007 -0.00119
Au2 -0.00035 0.00042 0.00074
Au3 -0.00015 0.00065 -0.00052
Au4 -0.00077 -0.00037 0.00172
Tl1 0.00077 0.00101 0.00059

Cl10 moved by -0.00007 -0.01500 -0.00001
Cl1 0.00000 -0.00443 0.00431
Cl2 0.00004 0.00112 0.00200
Cl3 0.00136 -0.00055 -0.00152
Cl4 0.00052 -0.00035 -0.00115
Cl5 -0.00160 0.00009 -0.00264
Cl6 0.00089 -0.00031 0.00066
Cl7 0.00074 -0.00244 0.00084
Cl8 0.00048 -0.00313 0.00109
Cl9 0.00200 0.00075 -0.00051
Cl10 0.03607 0.04215 -0.01956
Cl11 0.00042 0.00139 -0.00248
Cl12 -0.00169 -0.00153 0.00166
Cl13 -0.00194 -0.00107 -0.00107
Cl14 0.00186 -0.00146 -0.00135
Cl15 0.00240 -0.00043 0.00261
Cl16 -0.00267 -0.00022 -0.00072
Cl17 0.00048 -0.00202 0.00124
Cl18 -0.00042 -0.00160 0.00001
Cl19 0.00004 0.00089 -0.00052
Cl20 0.00222 0.00201 -0.00115
Cl21 -0.00064 0.00011 -0.00014
Cl22 -0.00956 -0.00557 -0.00364
Cl23 0.00061 -0.00001 0.00143
Cl24 -0.00035 -0.00025 0.00016
K1 0.00395 -0.00616 0.00323
Zn1 0.00012 0.00198 -0.00010
Zn2 -0.00166 0.00035 0.00107
Zn3 0.00164 -0.00198 -0.00009
Zn4 -0.00154 0.00070 -0.00182
Zn5 -0.03357 -0.01984 0.01813
Zn6 -0.00096 -0.00014 -0.00065
Cs1 0.00057 -0.00237 -0.00160
Cs2 -0.00005 0.00119 -0.00042
Cs3 0.00061 0.00087 -0.00004
Cs4 0.00043 0.00022 0.00039
Cs5 0.00074 0.00021 0.00001
Cs6 0.00061 0.00021 -0.00041
Au1 -0.00120 -0.00011 -0.00081
Au2 -0.00037 0.00050 0.00051
Au3 -0.00003 0.00078 0.00010
Au4 -0.00075 -0.00043 0.00169
Tl1 0.00017 0.00087 0.00124

Cl10 moved by 0.00335 0.00215 0.01446
Cl1 0.00066 -0.00141 0.00194
Cl2 0.00014 0.00130 0.00238
Cl3 0.00150 0.00020 -0.00190
Cl4 0.00119 -0.00104 -0.00184
Cl5 -0.00135 0.00059 -0.00265
Cl6 0.00114 0.00005 0.00057
Cl7 0.00072 -0.00091 0.00068
Cl8 -0.00058 -0.00082 -0.00089
Cl9 -0.00195 0.00031 -0.00186
Cl10 -0.00203 0.00350 -0.02311
Cl11 0.00025 0.00080 -0.00015
Cl12 -0.00140 -0.00200 0.00004
Cl13 -0.00221 -0.00117 -0.00029
Cl14 0.00131 -0.00126 0.00053
Cl15 0.00234 -0.00054 0.00396
Cl16 -0.00293 0.00001 -0.00041
Cl17 0.00070 -0.00215 0.00178
Cl18 -0.00017 -0.00217 0.00044
Cl19 0.00014 0.00101 0.00019
Cl20 0.00203 0.00218 -0.00078
Cl21 -0.00057 0.00051 0.00033
Cl22 0.00381 0.00558 0.00155
Cl23 0.00098 0.00058 0.00225
Cl24 0.00032 -0.00119 0.00093
K1 0.00199 -0.00242 0.00287
Zn1 -0.00070 0.00022 0.00065
Zn2 -0.00123 0.00028 -0.00081
Zn3 -0.00181 0.00001 -0.00223
Zn4 -0.00179 0.00046 -0.00280
Zn5 -0.00708 -0.00565 0.01030
Zn6 -0.00117 -0.00121 -0.00090
Cs1 0.00012 0.00173 0.00141
Cs2 0.00651 0.00157 0.00627
Cs3 0.00008 0.00018 0.00107
Cs4 0.00051 0.00035 -0.00016
Cs5 0.00056 0.00074 0.00026
Cs6 0.00046 0.00012 -0.00160
Au1 -0.00048 0.00004 -0.00006
Au2 -0.00036 0.00053 0.00049
Au3 -0.00019 0.00067 -0.00009
Au4 -0.00047 -0.00036 0.00138
Tl1 0.00097 0.00081 0.00027

Cl10 moved by -0.00335 -0.00215 -0.01446
Cl1 0.00167 -0.00072 0.00409
Cl2 0.00004 0.00128 0.00152
Cl3 0.00085 0.00018 -0.00155
Cl4 0.00088 -0.00088 -0.00057
Cl5 -0.00142 0.00005 -0.00221
Cl6 0.00056 0.00005 0.00002
Cl7 0.00112 -0.00130 0.00146
Cl8 -0.00220 0.00192 -0.00044
Cl9 0.00203 0.00037 0.00185
Cl10 -0.00196 -0.00633 0.02450
Cl11 0.00055 0.00083 -0.00310
Cl12 0.00209 0.00561 -0.00595
Cl13 -0.00166 -0.00118 -0.00167
Cl14 0.00246 -0.00233 -0.00341
Cl15 0.00237 -0.00046 0.00159
Cl16 -0.00244 0.00001 -0.00101
Cl17 0.00032 -0.00202 0.00075
Cl18 -0.00033 -0.00125 -0.00038
Cl19 0.00013 0.00060 -0.00074
Cl20 0.00238 0.00201 -0.00158
Cl21 -0.00059 0.00046 -0.00070
Cl22 -0.00494 -0.00409 0.00028
Cl23 0.00070 0.00000 0.00160
Cl24 -0.00154 -0.00135 -0.00020
K1 -0.00207 0.00189 -0.00121
Zn1 0.00100 -0.00178 0.00049
Zn2 -0.00231 0.00101 0.00272
Zn3 0.00129 0.00026 -0.00157
Zn4 -0.00151 0.00068 -0.00088
Zn5 0.01167 0.00378 -0.00856
Zn6 -0.00082 -0.00060 -0.00017
Cs1 0.00021 -0.00066 -0.00204
Cs2 -0.00660 0.00181 -0.00732
Cs3 0.00028 0.00015 -0.00056
Cs4 0.00037 0.00028 0.00147
Cs5 -0.00038 -0.00007 0.00095
Cs6 0.00072 0.00025 0.00043
Au1 -0.00148 -0.00024 -0.00194
Au2 -0.00035 0.00039 0.00076
Au3 0.00000 0.00077 -0.00032
Au4 -0.00105 -0.00044 0.00203
Tl1 -0.00004 0.00107 0.00157

Cl11 moved by 0.01500 -0.00004 0.00002
Cl1 0.00108 -0.00101 0.00303
Cl2 0.00000 0.00135 0.00187
Cl3 0.00121 0.00019 -0.00175
Cl4 0.00132 -0.00108 -0.00159
Cl5 -0.00007 0.00036 -0.00190
Cl6 0.00076 0.00005 0.00019
Cl7 -0.00468 -0.00483 0.00360
Cl8 -0.00183 0.00025 -0.00062
Cl9 0.00025 0.00079 0.00057
Cl10 -0.00200 -0.00137 0.00057
Cl11 -0.02864 0.03063 -0.02351
Cl12 0.00039 0.00393 -0.00199
Cl13 -0.00101 -0.00110 -0.00169
Cl14 0.00205 -0.00183 -0.00154
Cl15 0.00631 -0.00015 0.00255
Cl16 -0.00283 -0.00099 -0.00104
Cl17 0.00096 -0.00259 0.00188
Cl18 0.00010 -0.00182 0.00028
Cl19 0.00028 0.00088 -0.00028
Cl20 0.00232 0.00203 -0.00119
Cl21 -0.00059 0.00045 -0.00014
Cl22 -0.00049 0.00070 0.00101
Cl23 0.00084 0.00024 0.00184
Cl24 -0.00061 -0.00130 0.00051
K1 0.00005 -0.00035 0.00069
Zn1 0.00124 -0.00060 0.00111
Zn2 -0.00238 0.00055 0.00086
Zn3 -0.00054 0.00023 -0.00183
Zn4 -0.00190 0.00072 -0.00193
Zn5 0.00273 -0.00109 0.00054
Zn6 -0.00097 -0.00089 -0.00051
Cs1 0.00021 0.00062 -0.00022
Cs2 0.00579 0.00009 -0.00519
Cs3 -0.00012 0.00033 0.00012
Cs4 0.00137 0.00082 0.00037
Cs5 0.00009 0.00036 0.00078
Cs6 0.00097 0.00091 0.00051
Au1 -0.00061 -0.00017 -0.00128
Au2 -0.00050 0.00066 0.00060
Au3 0.01719 -0.02709 0.02157
Au4 -0.00104 -0.00036 0.00181
Tl1 0.00327 0.00147 0.00135

Cl11 moved by -0.01500 0.00004 -0.00002
Cl1 0.00126 -0.00113 0.00300
Cl2 0.00018 0.00122 0.00202
Cl3 0.00114 0.00019 -0.00170
Cl4 0.00075 -0.00084 -0.00084
Cl5 -0.00272 0.00029 -0.00298
Cl6 0.00093 0.00005 0.00040
Cl7 0.00653 0.00264 -0.00148
Cl8 -0.00096 0.00085 -0.00070
Cl9 -0.00024 -0.00009 -0.00053
Cl10 -0.00116 -0.00133 0.00069
Cl11 0.02871 -0.02863 0.02024
Cl12 0.00033 -0.00034 -0.00391
Cl13 -0.00286 -0.00125 -0.00025
Cl14 0.00171 -0.00174 -0.00131
Cl15 -0.00156 -0.00086 0.00307
Cl16 -0.00253 0.00104 -0.00037
Cl17 0.00006 -0.00160 0.00067
Cl18 -0.00059 -0.00159 -0.00022
Cl19 -0.00002 0.00073 -0.00026
Cl20 0.00209 0.00215 -0.00117
Cl21 -0.00057 0.00052 -0.00023
Cl22 -0.00065 0.00078 0.00076
Cl23 0.00085 0.00034 0.00200
Cl24 -0.00060 -0.00124 0.00021
K1 -0.00011 -0.00024 0.00095
Zn1 -0.00093 -0.00092 0.00002
Zn2 -0.00117 0.00073 0.00103
Zn3 0.00002 0.00003 -0.00195
Zn4 -0.00140 0.00042 -0.00175
Zn5 0.00147 -0.00094 0.00158
Zn6 -0.00101 -0.00092 -0.00056
Cs1 0.00008 0.00053 -0.00036
Cs2 -0.00593 0.00320 0.00363
Cs3 0.00048 0.00000 0.00039
Cs4 -0.00049 -0.00022 0.00095
Cs5 0.00009 0.00030 0.00043
Cs6 0.00020 -0.00056 -0.00169
Au1 -0.00135 -0.00003 -0.00070
Au2 -0.00021 0.00026 0.00066
Au3 -0.01680 0.02820 -0.02179
Au4 -0.00049 -0.00045 0.00160
Tl1 -0.00253 0.00045 0.00045

Cl11 moved by 0.00007 0.01500 0.00001
Cl1 0.00123 -0.00112 0.00270
Cl2 0.00003 0.00154 0.00170
Cl3 0.00119 0.00028 -0.00209
Cl4 0.00093 -0.00093 -0.00113
Cl5 -0.00069 0.00045 -0.00250
Cl6 0.00132 0.00099 0.00053
Cl7 -0.00171 0.00526 -0.00800
Cl8 -0.00130 0.00114 -0.00052
Cl9 -0.00030 -0.00031 -0.00013
Cl10 -0.00153 -0.00192 0.00069
Cl11 0.03039 -0.12434 0.07839
Cl12 0.00232 0.00736 0.00025
Cl13 -0.00167 -0.00140 -0.00089
Cl14 0.00200 -0.00189 -0.00147
Cl15 0.00140 -0.00080 0.00364
Cl16 -0.00314 0.00008 -0.00040
Cl17 -0.00103 -0.00035 -0.00043
Cl18 -0.00015 -0.00152 0.00004
Cl19 0.00000 0.00069 -0.00039
Cl20 0.00210 0.00234 -0.00119
Cl21 -0.00051 0.00072 -0.00073
Cl22 -0.00058 0.00094 0.00104
Cl23 0.00081 0.00028 0.00174
Cl24 -0.00071 -0.00141 0.00051
K1 0.00007 0.00009 0.00126
Zn1 0.00009 -0.00438 -0.00035
Zn2 -0.00197 0.00092 0.00079
Zn3 -0.00009 0.00036 -0.00177
Zn4 -0.00089 -0.00030 -0.00126
Zn5 0.00149 -0.00035 -0.00071
Zn6 -0.00112 -0.00112 -0.00007
Cs1 0.00012 0.00042 -0.00013
Cs2 -0.00129 0.00224 -0.00005
Cs3 0.00026 -0.00042 0.00009
Cs4 0.00022 0.00003 0.00091
Cs5 0.00007 0.00042 0.00074
Cs6 0.00181 0.00328 0.00432
Au1 -0.00052 0.00016 -0.00145
Au2 -0.00054 0.00001 0.00057
Au3 -0.02529 0.11134 -0.07655
Au4 -0.00062 -0.00037 0.00160
Tl1 -0.00224 0.00160 0.00066

Cl11 moved by -0.00007 -0.01500 -0.00001
Cl1 0.00111 -0.00101 0.00332
Cl2 0.00015 0.00103 0.00221
Cl3 0.00116 0.00009 -0.00136
Cl4 0.00113 -0.00098 -0.00129
Cl5 -0.00207 0.00019 -0.00237
Cl6 0.00038 -0.00089 0.00005
Cl7 0.00341 -0.00726 0.00982
Cl8 -0.00147 -0.00005 -0.00080
Cl9 0.00029 0.00103 0.00017
Cl10 -0.00163 -0.00077 0.00056
Cl11 -0.02773 0.12103 -0.07639
Cl12 -0.00170 -0.00391 -0.00627
Cl13 -0.00220 -0.00094 -0.00108
Cl14 0.00177 -0.00169 -0.00138
Cl15 0.00331 -0.00019 0.00190
Cl16 -0.00224 -0.00007 -0.00103
Cl17 0.00208 -0.00387 0.00301
Cl18 -0.00035 -0.00188 0.00002
Cl19 0.00027 0.00093 -0.00016
Cl20 0.00231 0.00184 -0.00117
Cl21 -0.00065 0.00025 0.00037
Cl22 -0.00057 0.00055 0.00073
Cl23 0.00087 0.00030 0.00210
Cl24 -0.00051 -0.00113 0.00022
K1 -0.00014 -0.00067 0.00039
Zn1 0.00019 0.00288 0.00148
Zn2 -0.00158 0.00035 0.00113
Zn3 -0.00042 -0.00011 -0.00202
Zn4 -0.00243 0.00145 -0.00244
Zn5 0.00272 -0.00171 0.00287
Zn6 -0.00086 -0.00070 -0.00101
Cs1 0.00017 0.00072 -0.00045
Cs2 0.00082 0.00115 -0.00125
Cs3 0.00011 0.00075 0.00042
Cs4 0.00065 0.00056 0.00041
Cs5 0.00011 0.00024 0.00047
Cs6 -0.00061 -0.00291 -0.00537
Au1 -0.00144 -0.00035 -0.00056
Au2 -0.00018 0.00091 0.00068
Au3 0.02349 -0.10499 0.07105
Au4 -0.00090 -0.00043 0.00181
Tl1 0.00313 0.00026 0.00119

Cl11 moved by 0.00335 0.00215 0.01446
Cl1 0.00110 -0.00109 0.00339
Cl2 0.00001 0.00159 0.00247
Cl3 0.00111 0.00011 -0.00110
Cl4 0.00087 -0.00091 -0.00066
Cl5 -0.00178 0.00017 -0.00274
Cl6 0.00051 -0.00013 -0.00046
Cl7 0.00047 -0.00924 -0.00039
Cl8 -0.00175 0.00042 -0.00085
Cl9 0.00092 0.00069 0.00036
Cl10 -0.00169 -0.00063 0.00197
Cl11 -0.02247 0.06297 -0.07894
Cl12 0.00169 0.00518 -0.00228
Cl13 -0.00309 -0.00115 -0.00087
Cl14 0.00199 -0.00183 -0.00087
Cl15 0.00460 -0.00040 0.00246
Cl16 -0.00258 -0.00024 -0.00116
Cl17 0.00171 -0.00362 0.00266
Cl18 -0.00023 -0.00158 -0.00037
Cl19 0.00017 0.00066 -0.00009
Cl20 0.00248 0.00218 -0.00133
Cl21 -0.00063 0.00036 0.00044
Cl22 -0.00022 0.00079 0.00146
Cl23 0.00090 0.00039 0.00238
Cl24 -0.00076 -0.00157 0.00139
K1 -0.00028 -0.00023 -0.00002
Zn1 0.00171 -0.00029 0.00240
Zn2 -0.00121 0.00096 0.00074
Zn3 -0.00026 0.00043 -0.00301
Zn4 -0.00204 0.00101 -0.00239
Zn5 0.00136 -0.00202 0.00002
Zn6 -0.00098 -0.00093 -0.00146
Cs1 0.00016 0.00056 -0.00095
Cs2 -0.00375 0.00231 0.00226
Cs3 -0.00006 0.00022 0.00037
Cs4 0.00089 0.00091 0.00097
Cs5 0.00026 0.00019 -0.00001
Cs6 0.00229 0.00446 0.00693
Au1 -0.00129 -0.00034 -0.00065
Au2 -0.00045 0.00056 0.00081
Au3 0.01892 -0.06135 0.06233
Au4 -0.00103 -0.00042 0.00198
Tl1 0.00244 0.00085 0.00278

Cl11 moved by -0.00335 -0.00215 -0.01446
Cl1 0.00124 -0.00104 0.00264
Cl2 0.00017 0.00099 0.00143
Cl3 0.00123 0.00027 -0.00234
Cl4 0.00119 -0.00100 -0.00175
Cl5 -0.00099 0.00046 -0.00212
Cl6 0.00119 0.00023 0.00104
Cl7 0.00134 0.00724 0.00252
Cl8 -0.00102 0.00068 -0.00047
Cl9 -0.00094 0.00002 -0.00032
Cl10 -0.00147 -0.00208 -0.00074
Cl11 0.02350 -0.06436 0.07620
Cl12 -0.00102 -0.00164 -0.00362
Cl13 -0.00080 -0.00120 -0.00109
Cl14 0.00178 -0.00175 -0.00198
Cl15 0.00016 -0.00059 0.00308
Cl16 -0.00279 0.00025 -0.00027
Cl17 -0.00066 -0.00061 -0.00009
Cl18 -0.00026 -0.00182 0.00043
Cl19 0.00010 0.00095 -0.00046
Cl20 0.00193 0.00201 -0.00104
Cl21 -0.00053 0.00061 -0.00080
Cl22 -0.00092 0.00069 0.00033
Cl23 0.00078 0.00019 0.00147
Cl24 -0.00045 -0.00098 -0.00065
K1 0.00022 -0.00036 0.00166
Zn1 -0.00142 -0.00124 -0.00128
Zn2 -0.00233 0.00032 0.00118
Zn3 -0.00025 -0.00016 -0.00079
Zn4 -0.00127 0.00013 -0.00130
Zn5 0.00286 -0.00001 0.00211
Zn6 -0.00100 -0.00089 0.00038
Cs1 0.00013 0.00059 0.00036
Cs2 0.00337 0.00106 -0.00359
Cs3 0.00043 0.00011 0.00013
Cs4 0.00000 -0.00029 0.00034
Cs5 -0.00007 0.00047 0.00122
Cs6 -0.00100 -0.00382 -0.00766
Au1 -0.00067 0.00014 -0.00136
Au2 -0.00027 0.00036 0.00045
Au3 -0.01950 0.06545 -0.06381
Au4 -0.00050 -0.00038 0.00144
Tl1 -0.00151 0.00103 -0.00092

Cl12 moved by 0.01500 -0.00004 0.00002
Cl1 0.00116 -0.00118 0.00279
Cl2 0.00003 0.00144 0.00208
Cl3 0.00121 0.00021 -0.00148
Cl4 0.00180 -0.00084 -0.00137
Cl5 -0.00086 0.00034 -0.00246
Cl6 0.00477 -0.00391 0.00473
Cl7 0.00006 -0.00465 -0.00022
Cl8 0.01159 -0.00334 -0.00698
Cl9 0.00330 -0.00663 0.00259
Cl10 -0.00071 0.00065 -0.00166
Cl11 0.00042 0.00282 -0.00055
Cl12 -0.05825 0.04256 0.00246
Cl13 -0.00189 -0.00120 -0.00114
Cl14 0.00190 -0.00178 -0.00150
Cl15 0.00255 -0.00054 0.00273
Cl16 -0.00246 0.00023 -0.00112
Cl17 0.00047 -0.00200 0.00136
Cl18 0.00306 -0.00080 -0.00101
Cl19 0.00022 0.00084 -0.00034
Cl20 0.00231 0.00210 -0.00097
Cl21 -0.00076 0.00055 0.00001
Cl22 -0.00039 0.00156 0.00517
Cl23 0.00100 0.00039 0.00212
Cl24 -0.00053 -0.00145 0.00063
K1 0.00064 0.00002 0.00074
Zn1 0.03191 -0.03124 -0.00335
Zn2 -0.00194 0.00065 0.00104
Zn3 -0.00140 0.00062 -0.00250
Zn4 -0.00170 0.00042 -0.00216
Zn5 0.00494 -0.00045 -0.00242
Zn6 -0.00090 -0.00108 -0.00082
Cs1 0.00047 0.00046 0.00053
Cs2 -0.00149 0.00094 -0.00073
Cs3 0.00197 0.00155 0.00162
Cs4 0.00059 0.00000 0.00008
Cs5 -0.00015 0.00038 0.00065
Cs6 0.00067 0.00039 -0.00089
Au1 -0.00108 0.00029 -0.00100
Au2 -0.00162 -0.00072 0.00020
Au3 -0.00022 0.00096 -0.00022
Au4 -0.00099 -0.00027 0.00171
Tl1 0.00028 0.00172 0.00166

Cl12 moved by -0.01500 0.00004 -0.00002
Cl1 0.00118 -0.00096 0.00323
Cl2 0.00015 0.00113 0.00182
Cl3 0.00114 0.00017 -0.00198
Cl4 0.00027 -0.00107 -0.00105
Cl5 -0.00191 0.00029 -0.00240
Cl6 -0.00304 0.00396 -0.00410
Cl7 0.00178 0.00247 0.00239
Cl8 -0.01411 0.00436 0.00550
Cl9 -0.00329 0.00739 -0.00258
Cl10 -0.00247 -0.00337 0.00293
Cl11 0.00036 -0.00118 -0.00274
Cl12 0.05774 -0.03639 -0.00836
Cl13 -0.00198 -0.00115 -0.00082
Cl14 0.00187 -0.00179 -0.00135
Cl15 0.00215 -0.00046 0.00283
Cl16 -0.00292 -0.00022 -0.00030
Cl17 0.00054 -0.00217 0.00116
Cl18 -0.00367 -0.00262 0.00112
Cl19 0.00005 0.00077 -0.00021
Cl20 0.00210 0.00208 -0.00138
Cl21 -0.00040 0.00042 -0.00038
Cl22 -0.00072 -0.00008 -0.00334
Cl23 0.00069 0.00019 0.00172
Cl24 -0.00068 -0.00110 0.00010
K1 -0.00071 -0.00060 0.00091
Zn1 -0.03036 0.02751 0.00433
Zn2 -0.00160 0.00063 0.00086
Zn3 0.00088 -0.00035 -0.00129
Zn4 -0.00159 0.00071 -0.00153
Zn5 -0.00079 -0.00178 0.00481
Zn6 -0.00109 -0.00073 -0.00025
Cs1 -0.00017 0.00069 -0.00111
Cs2 0.00105 0.00244 -0.00058
Cs3 -0.00179 -0.00134 -0.00119
Cs4 0.00030 0.00062 0.00118
Cs5 0.00033 0.00029 0.00057
Cs6 0.00051 -0.00002 -0.00029
Au1 -0.00088 -0.00049 -0.00100
Au2 0.00091 0.00166 0.00106
Au3 0.00004 0.00047 -0.00019
Au4 -0.00053 -0.00053 0.00170
Tl1 0.00065 0.00015 0.00016

Cl12 moved by 0.00007 0.01500 0.00001
Cl1 0.00119 -0.00065 0.00338
Cl2 0.00012 0.00120 0.00163
Cl3 0.00112 0.00034 -0.00176
Cl4 0.00066 -0.00137 -0.00121
Cl5 -0.00160 0.00075 -0.00231
Cl6 -0.00484 0.00363 -0.00454
Cl7 0.00095 0.01378 0.00575
Cl8 -0.00732 0.00126 0.00184
Cl9 -0.00678 0.01043 -0.00422
Cl10 0.00159 0.00198 -0.00458
Cl11 0.00260 0.00653 0.00061
Cl12 0.03820 -0.07999 0.01988
Cl13 -0.00192 -0.00122 -0.00090
Cl14 0.00196 -0.00190 -0.00177
Cl15 0.00224 -0.00049 0.00279
Cl16 -0.00160 0.00143 -0.00157
Cl17 0.00052 -0.00234 0.00095
Cl18 -0.00128 -0.00266 0.00037
Cl19 0.00009 0.00061 -0.00037
Cl20 0.00227 0.00192 -0.00158
Cl21 -0.00044 0.00040 -0.00054
Cl22 -0.00109 -0.00091 -0.00082
Cl23 0.00072 -0.00002 0.00153
Cl24 -0.00074 -0.00124 -0.00007
K1 -0.00035 -0.00184 0.00089
Zn1 -0.02780 0.02827 0.00263
Zn2 -0.00181 0.00089 0.00119
Zn3 0.00047 0.00019 -0.00096
Zn4 -0.00161 0.00090 -0.00123
Zn5 0.00254 0.01510 -0.01836
Zn6 -0.00104 -0.00056 -0.00018
Cs1 -0.00014 0.00125 -0.00048
Cs2 -0.00041 0.00198 -0.00126
Cs3 0.00261 0.00223 0.00083
Cs4 0.00012 0.00064 0.00109
Cs5 0.00008 0.00007 0.00098
Cs6 0.00051 -0.00019 -0.00030
Au1 -0.00097 -0.00034 -0.00122
Au2 0.00079 0.00152 0.00069
Au3 0.00070 -0.00077 0.00169
Au4 -0.00109 -0.00018 0.00189
Tl1 0.00076 -0.00061 -0.00038

Cl12 moved by -0.00007 -0.01500 -0.00001
Cl1 0.00115 -0.00148 0.00264
Cl2 0.00006 0.00138 0.00227
Cl3 0.00122 0.00004 -0.00169
Cl4 0.00140 -0.00055 -0.00121
Cl5 -0.00116 -0.00011 -0.00255
Cl6 0.00664 -0.00356 0.00521
Cl7 0.00089 -0.01639 -0.00376
Cl8 0.00451 -0.00014 -0.00313
Cl9 0.00662 -0.00957 0.00416
Cl10 -0.00471 -0.00468 0.00577
Cl11 -0.00170 -0.00475 -0.00380
Cl12 -0.03972 0.08499 -0.02419
Cl13 -0.00195 -0.00114 -0.00106
Cl14 0.00181 -0.00168 -0.00108
Cl15 0.00246 -0.00051 0.00278
Cl16 -0.00380 -0.00144 0.00018
Cl17 0.00050 -0.00184 0.00158
Cl18 0.00080 -0.00074 -0.00032
Cl19 0.00018 0.00100 -0.00017
Cl20 0.00214 0.00227 -0.00078
Cl21 -0.00072 0.00057 0.00017
Cl22 -0.00002 0.00242 0.00268
Cl23 0.00097 0.00061 0.00232
Cl24 -0.00048 -0.00131 0.00079
K1 0.00029 0.00125 0.00078
Zn1 0.03042 -0.03156 -0.00165
Zn2 -0.00173 0.00040 0.00071
Zn3 -0.00099 0.00008 -0.00283
Zn4 -0.00169 0.00023 -0.00246
Zn5 0.00157 -0.01661 0.01914
Zn6 -0.00094 -0.00126 -0.00089
Cs1 0.00043 -0.00010 -0.00011
Cs2 -0.00004 0.00142 -0.00006
Cs3 -0.00232 -0.00193 -0.00035
Cs4 0.00076 -0.00003 0.00016
Cs5 0.00010 0.00060 0.00024
Cs6 0.00067 0.00056 -0.00089
Au1 -0.00099 0.00014 -0.00078
Au2 -0.00151 -0.00061 0.00058
Au3 -0.00089 0.00219 -0.00212
Au4 -0.00043 -0.00063 0.00152
Tl1 0.00018 0.00248 0.00219

Cl12 moved by 0.00335 0.00215 0.01446
Cl1 0.00098 -0.00126 0.00287
Cl2 0.00027 0.00126 0.00297
Cl3 0.00128 0.00027 -0.00126
Cl4 0.00168 -0.00110 -0.00116
Cl5 -0.00131 0.00033 -0.00305
Cl6 0.00581 -0.00422 0.00478
Cl7 0.00026 0.00275 0.00001
Cl8 -0.00339 0.00063 -0.00223
Cl9 0.00292 -0.00510 0.00096
Cl10 -0.00356 -0.00482 0.00363
Cl11 0.00166 0.00526 -0.00110
Cl12 -0.00138 0.01893 -0.07829
Cl13 -0.00211 -0.00096 -0.00071
Cl14 0.00174 -0.00167 -0.00070
Cl15 0.00245 -0.00048 0.00294
Cl16 -0.00354 -0.00112 -0.00024
Cl17 0.00082 -0.00206 0.00191
Cl18 -0.00096 -0.00171 -0.00014
Cl19 -0.00006 0.00097 0.00016
Cl20 0.00207 0.00229 -0.00064
Cl21 -0.00087 0.00064 0.00085
Cl22 0.00508 0.00226 0.01587
Cl23 0.00151 0.00108 0.00335
Cl24 -0.00044 -0.00200 0.00122
K1 0.00003 0.00042 0.00050
Zn1 -0.00576 0.00507 0.00614
Zn2 -0.00151 0.00029 0.00021
Zn3 -0.00326 0.00187 -0.00419
Zn4 -0.00158 0.00058 -0.00328
Zn5 0.00074 -0.02217 0.03679
Zn6 -0.00108 -0.00169 -0.00186
Cs1 0.00067 0.00016 -0.00087
Cs2 -0.00060 0.00134 0.00062
Cs3 0.00252 0.00159 0.00304
Cs4 -0.00048 0.00020 0.00744
Cs5 0.00003 0.00054 -0.00005
Cs6 0.00062 0.00037 -0.00138
Au1 -0.00082 -0.00006 -0.00061
Au2 -0.00126 0.00018 0.00071
Au3 0.00056 0.00058 0.00138
Au4 -0.00043 -0.00056 0.00142
Tl1 0.00068 0.00115 0.00199

Cl12 moved by -0.00335 -0.00215 -0.01446
Cl1 0.00135 -0.00087 0.00316
Cl2 -0.00009 0.00130 0.00094
Cl3 0.00107 0.00011 -0.00219
Cl4 0.00038 -0.00081 -0.00125
Cl5 -0.00146 0.00031 -0.00182
Cl6 -0.00407 0.00427 -0.00417
Cl7 0.00159 -0.00493 0.00217
Cl8 0.00054 0.00050 0.00095
Cl9 -0.00292 0.00583 -0.00094
Cl10 0.00040 0.00214 -0.00238
Cl11 -0.00084 -0.00353 -0.00219
Cl12 0.00253 -0.01751 0.07415
Cl13 -0.00176 -0.00139 -0.00125
Cl14 0.00202 -0.00190 -0.00214
Cl15 0.00226 -0.00052 0.00262
Cl16 -0.00185 0.00113 -0.00119
Cl17 0.00020 -0.00212 0.00062
Cl18 0.00046 -0.00170 0.00019
Cl19 0.00031 0.00064 -0.00071
Cl20 0.00234 0.00189 -0.00172
Cl21 -0.00029 0.00033 -0.00122
Cl22 -0.00635 -0.00083 -0.01451
Cl23 0.00017 -0.00050 0.00049
Cl24 -0.00078 -0.00053 -0.00049
K1 -0.00010 -0.00100 0.00114
Zn1 0.00586 -0.00637 -0.00488
Zn2 -0.00203 0.00098 0.00169
Zn3 0.00278 -0.00164 0.00040
Zn4 -0.00172 0.00055 -0.00041
Zn5 0.00351 0.02208 -0.03663
Zn6 -0.00091 -0.00012 0.00078
Cs1 -0.00038 0.00099 0.00028
Cs2 0.00016 0.00205 -0.00193
Cs3 -0.00225 -0.00131 -0.00254
Cs4 0.00128 0.00043 -0.00571
Cs5 0.00015 0.00013 0.00126
Cs6 0.00056 0.00000 0.00020
Au1 -0.00114 -0.00014 -0.00139
Au2 0.00054 0.00074 0.00055
Au3 -0.00073 0.00084 -0.00177
Au4 -0.00109 -0.00024 0.00199
Tl1 0.00026 0.00072 -0.00015

Cl13 moved by 0.01500 -0.00004 0.00002
Cl1 0.00111 -0.00092 0.00300
Cl2 0.00029 0.00168 0.00256
Cl3 0.00123 -0.00008 -0.00126
Cl4 0.00065 -0.00089 -0.00088
Cl5 -0.00146 0.00026 -0.00221
Cl6 0.00110 0.00014 0.00022
Cl7 0.00092 -0.00101 0.00102
Cl8 -0.00126 0.00060 -0.00081
Cl9 0.00002 0.00038 0.00012
Cl10 -0.00133 -0.00135 0.00029
Cl11 0.00133 0.00108 -0.00311
Cl12 0.00039 0.00183 -0.00314
Cl13 -0.10508 -0.02229 0.00425
Cl14 0.01115 -0.00283 -0.00808
Cl15 0.01614 -0.00168 0.01286
Cl16 -0.00344 0.00005 -0.00088
Cl17 0.00179 -0.00235 0.00164
Cl18 -0.00043 -0.00154 0.00026
Cl19 0.00554 0.00912 -0.00220
Cl20 0.00269 0.00281 -0.00097
Cl21 0.00065 0.00067 -0.00054
Cl22 -0.00027 0.00071 0.00109
Cl23 0.00179 -0.00140 0.00367
Cl24 0.00024 -0.00116 0.00104
K1 -0.00038 -0.00022 0.00097
Zn1 -0.00015 -0.00080 0.00073
Zn2 0.06432 0.01594 -0.00815
Zn3 -0.00059 -0.00010 -0.00330
Zn4 -0.00498 -0.00026 -0.00220
Zn5 0.00187 -0.00120 0.00129
Zn6 -0.00224 -0.00020 -0.00123
Cs1 0.00047 0.00009 0.00075
Cs2 -0.00041 0.00148 -0.00133
Cs3 0.00033 0.00014 0.00014
Cs4 0.00157 0.00050 0.00068
Cs5 0.00200 0.00004 -0.00038
Cs6 0.00160 0.00176 -0.00063
Au1 -0.00111 -0.00012 -0.00104
Au2 -0.00066 0.00036 0.00052
Au3 -0.00012 0.00021 0.00025
Au4 -0.00003 -0.00039 0.00142
Tl1 0.00475 0.00094 0.00357

Cl13 moved by -0.01500 0.00004 -0.00002
Cl1 0.00122 -0.00121 0.00302
Cl2 -0.00012 0.00090 0.00134
Cl3 0.00111 0.00045 -0.00219
Cl4 0.00141 -0.00102 -0.00153
Cl5 -0.00129 0.00038 -0.00264
Cl6 0.00060 -0.00003 0.00037
Cl7 0.00092 -0.00122 0.00113
Cl8 -0.00151 0.00050 -0.00050
Cl9 -0.00004 0.00034 -0.00006
Cl10 -0.00182 -0.00135 0.00096
Cl11 -0.00052 0.00056 -0.00022
Cl12 0.00031 0.00179 -0.00276
Cl13 0.10729 0.02180 -0.00703
Cl14 -0.00753 -0.00075 0.00536
Cl15 -0.01172 0.00067 -0.00752
Cl16 -0.00194 -0.00004 -0.00054
Cl17 -0.00076 -0.00184 0.00089
Cl18 -0.00006 -0.00187 -0.00020
Cl19 -0.00530 -0.00759 0.00168
Cl20 0.00173 0.00138 -0.00140
Cl21 -0.00180 0.00030 0.00017
Cl22 -0.00088 0.00077 0.00069
Cl23 -0.00011 0.00196 0.00020
Cl24 -0.00145 -0.00138 -0.00030
K1 0.00032 -0.00037 0.00068
Zn1 0.00044 -0.00075 0.00040
Zn2 -0.07383 -0.01652 0.01094
Zn3 0.00009 0.00036 -0.00050
Zn4 0.00166 0.00138 -0.00149
Zn5 0.00234 -0.00083 0.00085
Zn6 0.00025 -0.00161 0.00015
Cs1 -0.00018 0.00106 -0.00133
Cs2 -0.00005 0.00191 0.00001
Cs3 0.00003 0.00019 0.00037
Cs4 -0.00067 0.00013 0.00062
Cs5 -0.00179 0.00063 0.00160
Cs6 -0.00012 -0.00129 -0.00056
Au1 -0.00084 -0.00008 -0.00097
Au2 -0.00006 0.00056 0.00074
Au3 -0.00006 0.00120 -0.00066
Au4 -0.00149 -0.00041 0.00199
Tl1 -0.00377 0.00094 -0.00178

Cl13 moved by 0.00007 0.01500 0.00001
Cl1 0.00097 -0.00078 0.00315
Cl2 0.00025 0.00228 0.00205
Cl3 0.00140 0.00062 -0.00193
Cl4 0.00109 -0.00129 -0.00125
Cl5 -0.00146 0.00036 -0.00240
Cl6 0.00072 0.00022 0.00034
Cl7 0.00097 -0.00107 0.00109
Cl8 -0.00141 0.00059 -0.00068
Cl9 0.00022 0.00007 -0.00044
Cl10 -0.00157 -0.00146 0.00065
Cl11 0.00048 0.00059 -0.00161
Cl12 0.00033 0.00177 -0.00272
Cl13 -0.02451 -0.02338 0.00163
Cl14 0.00158 -0.00323 -0.00066
Cl15 0.00395 -0.00269 0.00337
Cl16 -0.00253 0.00076 -0.00177
Cl17 0.00086 -0.00215 0.00144
Cl18 0.00013 -0.00128 0.00013
Cl19 0.00699 0.00910 -0.00252
Cl20 0.00219 0.00340 -0.00081
Cl21 0.00000 0.00091 -0.00054
Cl22 -0.00060 0.00054 0.00076
Cl23 -0.00049 0.00172 -0.00006
Cl24 -0.00042 -0.00160 0.00064
K1 -0.00006 -0.00045 0.00087
Zn1 0.00013 -0.00097 0.00047
Zn2 0.01485 0.00941 -0.00065
Zn3 -0.00010 0.00131 -0.00149
Zn4 -0.00454 -0.00132 -0.00229
Zn5 0.00195 -0.00059 0.00098
Zn6 -0.00127 -0.00214 -0.00075
Cs1 0.00007 0.00077 0.00038
Cs2 -0.00016 0.00176 -0.00078
Cs3 0.00022 0.00006 0.00033
Cs4 -0.00007 0.00395 0.00164
Cs5 0.00009 0.00092 0.00095
Cs6 0.00115 0.00090 -0.00041
Au1 -0.00103 -0.00010 -0.00101
Au2 -0.00043 0.00009 0.00073
Au3 -0.00021 0.00079 -0.00019
Au4 -0.00063 -0.00067 0.00186
Tl1 0.00089 0.00229 0.00149

Cl13 moved by -0.00007 -0.01500 -0.00001
Cl1 0.00137 -0.00135 0.00288
Cl2 -0.00007 0.00030 0.00186
Cl3 0.00095 -0.00025 -0.00152
Cl4 0.00097 -0.00062 -0.00116
Cl5 -0.00130 0.00028 -0.00246
Cl6 0.00098 -0.00012 0.00025
Cl7 0.00087 -0.00116 0.00106
Cl8 -0.00137 0.00051 -0.00064
Cl9 -0.00023 0.00065 0.00049
Cl10 -0.00159 -0.00124 0.00060
Cl11 0.00032 0.00105 -0.00168
Cl12 0.00038 0.00185 -0.00319
Cl13 0.02058 0.02117 -0.00365
Cl14 0.00225 -0.00036 -0.00225
Cl15 0.00083 0.00169 0.00225
Cl16 -0.00284 -0.00073 0.00031
Cl17 0.00016 -0.00202 0.00108
Cl18 -0.00062 -0.00212 -0.00007
Cl19 -0.00684 -0.00761 0.00201
Cl20 0.00221 0.00078 -0.00155
Cl21 -0.00116 0.00006 0.00017
Cl22 -0.00055 0.00094 0.00102
Cl23 0.00220 -0.00116 0.00394
Cl24 -0.00079 -0.00095 0.00008
K1 0.00000 -0.00013 0.00078
Zn1 0.00017 -0.00057 0.00066
Zn2 -0.01852 -0.00787 0.00255
Zn3 -0.00040 -0.00106 -0.00229
Zn4 0.00126 0.00244 -0.00139
Zn5 0.00226 -0.00146 0.00117
Zn6 -0.00071 0.00032 -0.00033
Cs1 0.00022 0.00037 -0.00095
Cs2 -0.00029 0.00162 -0.00055
Cs3 0.00015 0.00027 0.00018
Cs4 0.00103 -0.00363 -0.00046
Cs5 0.00009 -0.00021 0.00032
Cs6 0.00003 -0.00053 -0.00076
Au1 -0.00093 -0.00010 -0.00099
Au2 -0.00029 0.00083 0.00052
Au3 0.00002 0.00064 -0.00022
Au4 -0.00090 -0.00013 0.00156
Tl1 0.00007 -0.00041 0.00036

Cl13 moved by 0.00335 0.00215 0.01446
Cl1 0.00098 -0.00075 0.00422
Cl2 0.00032 0.00163 0.00153
Cl3 0.00137 0.00002 -0.00075
Cl4 0.00099 -0.00109 -0.00005
Cl5 -0.00009 -0.00040 -0.00134
Cl6 0.00077 0.00002 0.00014
Cl7 0.00081 -0.00145 0.00131
Cl8 -0.00152 0.00047 -0.00028
Cl9 -0.00118 0.00200 0.00293
Cl10 -0.00194 -0.00128 0.00132
Cl11 -0.00007 0.00094 -0.00170
Cl12 0.00021 0.00188 -0.00267
Cl13 -0.02346 -0.00687 -0.02013
Cl14 -0.00278 -0.00122 0.00016
Cl15 0.01087 -0.00160 0.00591
Cl16 -0.00277 -0.00127 -0.00146
Cl17 0.00046 -0.00205 0.00065
Cl18 0.00013 -0.00133 -0.00010
Cl19 0.00007 0.00090 -0.00167
Cl20 0.00248 0.00203 -0.00165
Cl21 0.00003 0.00039 -0.00041
Cl22 -0.00016 0.00099 0.00197
Cl23 0.00257 -0.00257 0.00394
Cl24 -0.00013 -0.00125 0.00130
K1 -0.00010 -0.00033 -0.00009
Zn1 0.00055 -0.00054 0.00047
Zn2 0.01240 0.00553 0.00425
Zn3 -0.00102 0.00040 -0.00427
Zn4 -0.00156 0.00063 -0.00114
Zn5 0.00306 -0.00211 -0.00005
Zn6 -0.00181 0.00046 -0.00093
Cs1 0.00051 0.00116 -0.00121
Cs2 -0.00069 0.00111 -0.00160
Cs3 0.00013 0.00045 -0.00049
Cs4 0.00031 0.00239 0.00266
Cs5 0.00006 0.00025 0.00114
Cs6 0.00037 0.00065 0.00098
Au1 -0.00125 -0.00018 -0.00205
Au2 -0.00064 0.00039 0.00081
Au3 0.00001 0.00094 -0.00050
Au4 -0.00115 -0.00043 0.00231
Tl1 0.00283 0.00111 0.00653

Cl13 moved by -0.00335 -0.00215 -0.01446
Cl1 0.00135 -0.00138 0.00180
Cl2 -0.00014 0.00094 0.00236
Cl3 0.00098 0.00036 -0.00271
Cl4 0.00107 -0.00083 -0.00236
Cl5 -0.00269 0.00105 -0.00353
Cl6 0.00093 0.00009 0.00046
Cl7 0.00104 -0.00077 0.00083
Cl8 -0.00126 0.00064 -0.00104
Cl9 0.00119 -0.00133 -0.00293
Cl10 -0.00122 -0.00143 -0.00008
Cl11 0.00088 0.00069 -0.00158
Cl12 0.00050 0.00173 -0.00323
Cl13 0.01944 0.00429 0.01848
Cl14 0.00658 -0.00237 -0.00307
Cl15 -0.00622 0.00060 -0.00033
Cl16 -0.00261 0.00131 0.00006
Cl17 0.00056 -0.00213 0.00188
Cl18 -0.00063 -0.00208 0.00018
Cl19 0.00026 0.00079 0.00110
Cl20 0.00194 0.00216 -0.00071
Cl21 -0.00118 0.00058 0.00003
Cl22 -0.00098 0.00048 -0.00020
Cl23 -0.00086 0.00309 -0.00008
Cl24 -0.00107 -0.00129 -0.00058
K1 0.00003 -0.00026 0.00176
Zn1 -0.00025 -0.00101 0.00064
Zn2 -0.01573 -0.00417 -0.00219
Zn3 0.00051 -0.00014 0.00049
Zn4 -0.00178 0.00048 -0.00254
Zn5 0.00113 0.00010 0.00219
Zn6 -0.00019 -0.00227 -0.00013
Cs1 -0.00021 -0.00001 0.00064
Cs2 0.00025 0.00229 0.00027
Cs3 0.00024 -0.00012 0.00099
Cs4 0.00060 -0.00183 -0.00137
Cs5 0.00011 0.00052 0.00022
Cs6 0.00080 -0.00027 -0.00216
Au1 -0.00071 -0.00001 0.00005
Au2 -0.00008 0.00053 0.00044
Au3 -0.00020 0.00049 0.00008
Au4 -0.00037 -0.00036 0.00110
Tl1 -0.00200 0.00085 -0.00526

Cl14 moved by 0.01500 -0.00004 0.00002
Cl1 0.00092 -0.00113 0.00312
Cl2 0.00061 0.00132 0.00180
Cl3 0.00159 0.00039 -0.00160
Cl4 0.00155 -0.00103 -0.00123
Cl5 -0.00146 0.00038 -0.00247
Cl6 0.00086 0.00004 0.00042
Cl7 0.00091 -0.00110 0.00106
Cl8 -0.00141 0.00059 -0.00056
Cl9 0.00022 0.00019 -0.00033
Cl10 -0.00161 -0.00133 0.00004
Cl11 0.00057 0.00093 -0.00159
Cl12 0.00037 0.00188 -0.00311
Cl13 0.00748 -0.00154 -0.00800
Cl14 -0.04202 0.02072 0.03822
Cl15 0.00123 -0.00116 0.00335
Cl16 -0.00272 0.00014 -0.00075
Cl17 0.00050 -0.00135 0.00170
Cl18 -0.00040 -0.00173 -0.00003
Cl19 -0.00107 -0.00414 -0.00152
Cl20 0.00170 0.00127 -0.00091
Cl21 -0.00051 0.00055 -0.00017
Cl22 -0.00048 0.00082 0.00064
Cl23 0.00120 0.00045 0.00211
Cl24 0.00347 -0.00170 -0.00120
K1 -0.00023 0.00030 0.00151
Zn1 0.00018 -0.00080 0.00046
Zn2 0.02220 -0.01638 -0.03590
Zn3 -0.00180 -0.00095 -0.00131
Zn4 0.00007 0.00051 -0.00187
Zn5 0.00186 -0.00098 0.00157
Zn6 -0.00154 -0.00101 -0.00045
Cs1 0.00132 -0.00223 0.00172
Cs2 -0.00011 0.00173 -0.00063
Cs3 0.00012 0.00011 0.00030
Cs4 -0.00005 0.00077 0.00088
Cs5 0.00666 0.00429 0.00224
Cs6 0.00080 -0.00007 -0.00049
Au1 -0.00103 -0.00012 -0.00101
Au2 -0.00020 0.00043 0.00055
Au3 -0.00008 0.00072 -0.00019
Au4 -0.00044 -0.00058 0.00155
Tl1 0.00076 0.00082 0.00209

Cl14 moved by -0.01500 0.00004 -0.00002
Cl1 0.00142 -0.00100 0.00290
Cl2 -0.00044 0.00126 0.00210
Cl3 0.00076 -0.00001 -0.00185
Cl4 0.00050 -0.00089 -0.00118
Cl5 -0.00130 0.00026 -0.00239
Cl6 0.00084 0.00006 0.00018
Cl7 0.00094 -0.00112 0.00109
Cl8 -0.00136 0.00051 -0.00076
Cl9 -0.00023 0.00051 0.00038
Cl10 -0.00154 -0.00137 0.00122
Cl11 0.00023 0.00071 -0.00170
Cl12 0.00034 0.00173 -0.00279
Cl13 -0.01121 -0.00081 0.00594
Cl14 0.04570 -0.02402 -0.03994
Cl15 0.00349 0.00015 0.00234
Cl16 -0.00266 -0.00012 -0.00067
Cl17 0.00052 -0.00284 0.00082
Cl18 -0.00010 -0.00167 0.00009
Cl19 0.00131 0.00578 0.00097
Cl20 0.00272 0.00291 -0.00145
Cl21 -0.00064 0.00042 -0.00021
Cl22 -0.00066 0.00067 0.00114
Cl23 0.00047 0.00013 0.00173
Cl24 -0.00481 -0.00082 0.00198
K1 0.00017 -0.00090 0.00013
Zn1 0.00012 -0.00075 0.00067
Zn2 -0.02580 0.01707 0.03659
Zn3 0.00130 0.00123 -0.00248
Zn4 -0.00340 0.00062 -0.00181
Zn5 0.00235 -0.00105 0.00056
Zn6 -0.00044 -0.00081 -0.00062
Cs1 -0.00107 0.00339 -0.00229
Cs2 -0.00035 0.00166 -0.00070
Cs3 0.00024 0.00022 0.00020
Cs4 0.00094 -0.00015 0.00042
Cs5 -0.00617 -0.00339 -0.00090
Cs6 0.00025 0.00048 -0.00078
Au1 -0.00093 -0.00008 -0.00099
Au2 -0.00052 0.00049 0.00071
Au3 -0.00010 0.00070 -0.00023
Au4 -0.00109 -0.00022 0.00186
Tl1 0.00019 0.00106 -0.00028

Cl14 moved by 0.00007 0.01500 0.00001
Cl1 0.00117 -0.00036 0.00333
Cl2 0.00028 0.00191 0.00178
Cl3 0.00142 0.00069 -0.00171
Cl4 0.00075 -0.00151 -0.00099
Cl5 -0.00129 0.00026 -0.00220
Cl6 0.00083 0.00016 0.00021
Cl7 0.00095 -0.00106 0.00113
Cl8 -0.00136 0.00059 -0.00116
Cl9 -0.00011 0.00033 0.00024
Cl10 -0.00174 -0.00168 0.00127
Cl11 0.00036 0.00072 -0.00166
Cl12 0.00036 0.00170 -0.00282
Cl13 -0.00299 -0.00260 0.00006
Cl14 0.02365 -0.04282 -0.03422
Cl15 0.00165 -0.00194 0.00517
Cl16 -0.00259 -0.00004 -0.00083
Cl17 0.00118 -0.00142 0.00183
Cl18 -0.00011 -0.00150 0.00019
Cl19 -0.00225 0.01385 0.00311
Cl20 0.00213 0.00659 -0.00247
Cl21 0.00002 0.00106 -0.00037
Cl22 -0.00044 0.00042 0.00096
Cl23 0.00065 0.00013 0.00166
Cl24 -0.00158 -0.00223 0.00091
K1 0.00035 -0.00093 0.00006
Zn1 -0.00006 -0.00090 0.00068
Zn2 -0.01827 0.01971 0.03194
Zn3 -0.00010 0.00151 -0.00208
Zn4 -0.00426 -0.00355 -0.00270
Zn5 0.00244 -0.00058 0.00086
Zn6 -0.00149 -0.00163 -0.00041
Cs1 -0.00224 0.00792 -0.00504
Cs2 -0.00030 0.00171 -0.00093
Cs3 0.00024 0.00011 0.00019
Cs4 0.00090 0.00007 0.00029
Cs5 0.00332 0.00262 0.00179
Cs6 0.00061 0.00112 -0.00013
Au1 -0.00108 -0.00008 -0.00119
Au2 -0.00041 0.00024 0.00065
Au3 -0.00011 0.00073 -0.00025
Au4 -0.00126 -0.00046 0.00228
Tl1 0.00079 0.00113 0.00056

Cl14 moved by -0.00007 -0.01500 -0.00001
Cl1 0.00117 -0.00177 0.00270
Cl2 -0.00010 0.00067 0.00212
Cl3 0.00092 -0.00031 -0.00175
Cl4 0.00131 -0.00041 -0.00142
Cl5 -0.00147 0.00038 -0.00265
Cl6 0.00087 -0.00006 0.00039
Cl7 0.00089 -0.00117 0.00102
Cl8 -0.00142 0.00051 -0.00015
Cl9 0.00010 0.00037 -0.00020
Cl10 -0.00142 -0.00103 -0.00001
Cl11 0.00044 0.00092 -0.00163
Cl12 0.00034 0.00192 -0.00308
Cl13 -0.00097 0.00026 -0.00197
Cl14 -0.02061 0.03940 0.03195
Cl15 0.00307 0.00095 0.00049
Cl16 -0.00278 0.00006 -0.00059
Cl17 -0.00017 -0.00275 0.00069
Cl18 -0.00038 -0.00191 -0.00013
Cl19 0.00261 -0.01247 -0.00375
Cl20 0.00226 -0.00230 0.00005
Cl21 -0.00118 -0.00009 0.00000
Cl22 -0.00070 0.00106 0.00081
Cl23 0.00103 0.00045 0.00219
Cl24 0.00036 -0.00033 -0.00019
K1 -0.00041 0.00034 0.00158
Zn1 0.00036 -0.00064 0.00044
Zn2 0.01522 -0.01827 -0.03095
Zn3 -0.00041 -0.00125 -0.00170
Zn4 0.00097 0.00466 -0.00099
Zn5 0.00178 -0.00145 0.00127
Zn6 -0.00048 -0.00020 -0.00065
Cs1 0.00264 -0.00703 0.00475
Cs2 -0.00016 0.00168 -0.00040
Cs3 0.00012 0.00022 0.00032
Cs4 -0.00002 0.00054 0.00101
Cs5 -0.00301 -0.00190 -0.00052
Cs6 0.00057 -0.00074 -0.00104
Au1 -0.00088 -0.00012 -0.00082
Au2 -0.00031 0.00068 0.00061
Au3 -0.00008 0.00070 -0.00016
Au4 -0.00027 -0.00034 0.00114
Tl1 0.00016 0.00076 0.00124

Cl14 moved by 0.00335 0.00215 0.01446
Cl1 0.00138 -0.00135 0.00404
Cl2 0.00036 0.00147 0.00094
Cl3 0.00149 0.00060 -0.00174
Cl4 0.00153 -0.00124 -0.00069
Cl5 -0.00093 0.00003 -0.00130
Cl6 0.00101 -0.00002 0.00081
Cl7 0.00093 -0.00130 0.00146
Cl8 -0.00146 0.00045 0.00039
Cl9 -0.00047 0.00079 0.00102
Cl10 -0.00234 -0.00146 0.00276
Cl11 0.00032 0.00079 -0.00105
Cl12 0.00028 0.00147 -0.00218
Cl13 -0.00650 -0.00068 0.00063
Cl14 0.03173 -0.03373 -0.08816
Cl15 0.00165 0.00009 0.01948
Cl16 -0.00280 -0.00026 -0.00055
Cl17 0.00096 -0.00126 0.00117
Cl18 -0.00016 -0.00140 0.00046
Cl19 -0.00172 0.00837 -0.00014
Cl20 0.00264 0.00133 -0.00133
Cl21 -0.00027 0.00062 -0.00136
Cl22 -0.00075 0.00065 0.00128
Cl23 0.00077 -0.00015 0.00124
Cl24 -0.00187 -0.00156 0.00021
K1 0.00069 -0.00121 -0.00012
Zn1 0.00030 -0.00041 -0.00051
Zn2 -0.03129 0.02717 0.06036
Zn3 -0.00024 0.00120 -0.00145
Zn4 -0.00325 -0.00071 -0.00024
Zn5 0.00333 -0.00075 -0.00050
Zn6 -0.00123 -0.00099 0.00028
Cs1 0.00165 -0.00316 0.00375
Cs2 -0.00059 0.00127 -0.00241
Cs3 0.00018 0.00032 -0.00060
Cs4 0.00085 -0.00016 0.00057
Cs5 0.00290 0.00229 0.00270
Cs6 0.00166 0.00046 0.00240
Au1 -0.00156 -0.00013 -0.00206
Au2 -0.00054 0.00030 0.00047
Au3 -0.00028 0.00100 -0.00059
Au4 -0.00072 -0.00007 0.00168
Tl1 0.00232 0.00135 -0.00114

Cl14 moved by -0.00335 -0.00215 -0.01446
Cl1 0.00096 -0.00078 0.00199
Cl2 -0.00018 0.00111 0.00295
Cl3 0.00086 -0.00022 -0.00172
Cl4 0.00054 -0.00068 -0.00173
Cl5 -0.00183 0.00061 -0.00356
Cl6 0.00070 0.00012 -0.00022
Cl7 0.00092 -0.00092 0.00069
Cl8 -0.00132 0.00065 -0.00170
Cl9 0.00046 -0.00009 -0.00098
Cl10 -0.00083 -0.00125 -0.00145
Cl11 0.00048 0.00085 -0.00223
Cl12 0.00042 0.00214 -0.00372
Cl13 0.00258 -0.00169 -0.00255
Cl14 -0.03049 0.03214 0.08857
Cl15 0.00305 -0.00109 -0.01428
Cl16 -0.00258 0.00028 -0.00087
Cl17 0.00005 -0.00292 0.00136
Cl18 -0.00033 -0.00201 -0.00040
Cl19 0.00202 -0.00676 -0.00040
Cl20 0.00177 0.00286 -0.00102
Cl21 -0.00089 0.00035 0.00098
Cl22 -0.00041 0.00083 0.00049
Cl23 0.00091 0.00072 0.00259
Cl24 0.00066 -0.00099 0.00049
K1 -0.00074 0.00060 0.00177
Zn1 0.00000 -0.00113 0.00163
Zn2 0.03029 -0.02778 -0.06145
Zn3 -0.00027 -0.00094 -0.00232
Zn4 -0.00007 0.00183 -0.00343
Zn5 0.00090 -0.00127 0.00263
Zn6 -0.00076 -0.00083 -0.00134
Cs1 -0.00132 0.00416 -0.00423
Cs2 0.00013 0.00212 0.00108
Cs3 0.00018 0.00001 0.00110
Cs4 0.00003 0.00078 0.00072
Cs5 -0.00261 -0.00154 -0.00146
Cs6 -0.00061 -0.00004 -0.00366
Au1 -0.00040 -0.00007 0.00005
Au2 -0.00018 0.00062 0.00078
Au3 0.00009 0.00043 0.00017
Au4 -0.00080 -0.00073 0.00172
Tl1 -0.00140 0.00052 0.00294

Cl15 moved by 0.01500 -0.00004 0.00002
Cl1 0.00137 -0.00100 0.00316
Cl2 0.00042 0.00096 0.00168
Cl3 0.00120 0.00018 -0.00188
Cl4 0.00092 -0.00095 -0.00118
Cl5 -0.00136 -0.00035 -0.00074
Cl6 0.00100 0.00011 0.00072
Cl7 0.00120 -0.00081 0.00105
Cl8 -0.00118 0.00061 -0.00059
Cl9 0.00036 -0.00067 -0.00181
Cl10 -0.00120 -0.00140 0.00053
Cl11 0.00430 -0.00016 -0.00012
Cl12 0.00055 0.00169 -0.00288
Cl13 0.01213 0.00034 0.00450
Cl14 0.00077 -0.00251 -0.00184
Cl15 -0.06231 0.01310 -0.03673
Cl16 -0.00282 0.00149 -0.00018
Cl17 0.00236 0.00188 -0.00046
Cl18 -0.00071 -0.00298 -0.00068
Cl19 -0.00060 -0.00098 0.00126
Cl20 0.00173 0.00186 -0.00105
Cl21 -0.00057 0.00054 -0.00062
Cl22 -0.00061 0.00062 0.00066
Cl23 0.00103 0.00005 0.00192
Cl24 -0.00044 -0.00108 -0.00022
K1 -0.00013 -0.00036 0.00120
Zn1 -0.00056 -0.00100 0.00010
Zn2 0.02444 -0.01264 0.04550
Zn3 -0.00031 -0.00010 -0.00167
Zn4 0.00022 0.00017 -0.00081
Zn5 0.00139 -0.00042 0.00132
Zn6 -0.00123 -0.00068 -0.00007
Cs1 0.00022 0.00058 -0.00034
Cs2 -0.00021 0.00138 -0.00150
Cs3 0.00049 0.00008 0.00032
Cs4 -0.00038 0.00089 0.00049
Cs5 0.00014 0.00004 0.00028
Cs6 0.00644 -0.00239 -0.00419
Au1 -0.00157 -0.00031 -0.00133
Au2 -0.00002 0.00020 0.00038
Au3 0.00049 0.00163 -0.00123
Au4 0.00002 0.00045 0.00171
Tl1 0.01299 0.00194 -0.00467

Cl15 moved by -0.01500 0.00004 -0.00002
Cl1 0.00096 -0.00113 0.00285
Cl2 -0.00024 0.00163 0.00222
Cl3 0.00115 0.00020 -0.00157
Cl4 0.00114 -0.00097 -0.00124
Cl5 -0.00139 0.00099 -0.00411
Cl6 0.00070 0.00000 -0.00013
Cl7 0.00065 -0.00140 0.00109
Cl8 -0.00159 0.00050 -0.00072
Cl9 -0.00036 0.00136 0.00182
Cl10 -0.00195 -0.00131 0.00071
Cl11 -0.00355 0.00178 -0.00319
Cl12 0.00015 0.00192 -0.00302
Cl13 -0.01576 -0.00267 -0.00632
Cl14 0.00302 -0.00111 -0.00115
Cl15 0.06651 -0.01391 0.04090
Cl16 -0.00257 -0.00146 -0.00122
Cl17 -0.00136 -0.00614 0.00303
Cl18 0.00021 -0.00042 0.00076
Cl19 0.00085 0.00263 -0.00184
Cl20 0.00269 0.00232 -0.00131
Cl21 -0.00058 0.00043 0.00024
Cl22 -0.00053 0.00086 0.00111
Cl23 0.00065 0.00053 0.00192
Cl24 -0.00077 -0.00147 0.00095
K1 0.00006 -0.00023 0.00046
Zn1 0.00085 -0.00055 0.00102
Zn2 -0.02789 0.01349 -0.04201
Zn3 -0.00020 0.00036 -0.00210
Zn4 -0.00356 0.00095 -0.00287
Zn5 0.00281 -0.00160 0.00083
Zn6 -0.00076 -0.00114 -0.00100
Cs1 0.00007 0.00056 -0.00022
Cs2 -0.00026 0.00202 0.00018
Cs3 -0.00012 0.00024 0.00019
Cs4 0.00128 -0.00026 0.00080
Cs5 0.00006 0.00063 0.00094
Cs6 -0.00566 0.00293 0.00323
Au1 -0.00038 0.00011 -0.00067
Au2 -0.00071 0.00072 0.00087
Au3 -0.00068 -0.00021 0.00081
Au4 -0.00154 -0.00122 0.00170
Tl1 -0.01140 0.00005 0.00604

Cl15 moved by 0.00007 0.01500 0.00001
Cl1 0.00096 -0.00108 0.00264
Cl2 0.00011 0.00161 0.00202
Cl3 0.00122 0.00028 -0.00186
Cl4 0.00097 -0.00102 -0.00126
Cl5 -0.00207 0.00173 -0.00596
Cl6 0.00108 0.00022 0.00029
Cl7 0.00095 -0.00103 0.00105
Cl8 -0.00133 0.00069 -0.00068
Cl9 0.00006 0.00012 -0.00044
Cl10 -0.00148 -0.00142 0.00057
Cl11 0.00077 0.00051 -0.00158
Cl12 0.00031 0.00182 -0.00293
Cl13 -0.00309 -0.00336 -0.00151
Cl14 0.00122 -0.00324 -0.00048
Cl15 0.01556 -0.02111 0.02488
Cl16 -0.00193 0.00000 -0.00141
Cl17 0.00358 0.00121 -0.00024
Cl18 -0.00122 0.00304 0.00208
Cl19 -0.00083 0.00657 -0.00420
Cl20 0.00148 0.00418 -0.00027
Cl21 -0.00045 0.00086 -0.00032
Cl22 -0.00060 0.00066 0.00079
Cl23 0.00078 0.00022 0.00174
Cl24 -0.00066 -0.00139 0.00049
K1 -0.00002 -0.00034 0.00093
Zn1 0.00001 -0.00101 0.00056
Zn2 -0.01146 0.00915 -0.01717
Zn3 -0.00011 0.00041 -0.00171
Zn4 -0.00253 -0.00244 -0.00139
Zn5 0.00197 -0.00078 0.00118
Zn6 -0.00112 -0.00119 -0.00037
Cs1 0.00010 0.00064 0.00022
Cs2 -0.00025 0.00264 0.00027
Cs3 0.00021 -0.00011 0.00022
Cs4 0.00065 -0.00009 0.00034
Cs5 0.00008 0.00040 0.00062
Cs6 -0.00262 0.00142 0.00099
Au1 -0.00041 0.00017 -0.00062
Au2 -0.00091 -0.00063 0.00072
Au3 0.00007 0.00082 -0.00020
Au4 -0.00077 -0.00059 0.00173
Tl1 0.00171 0.00146 0.00026

Cl15 moved by -0.00007 -0.01500 -0.00001
Cl1 0.00137 -0.00106 0.00337
Cl2 0.00007 0.00096 0.00188
Cl3 0.00113 0.00010 -0.00159
Cl4 0.00110 -0.00090 -0.00116
Cl5 -0.00071 -0.00106 0.00100
Cl6 0.00062 -0.00012 0.00030
Cl7 0.00090 -0.00120 0.00110
Cl8 -0.00145 0.00041 -0.00064
Cl9 -0.00007 0.00058 0.00049
Cl10 -0.00168 -0.00129 0.00068
Cl11 0.00003 0.00113 -0.00171
Cl12 0.00039 0.00180 -0.00298
Cl13 -0.00087 0.00100 -0.00047
Cl14 0.00255 -0.00035 -0.00245
Cl15 -0.01066 0.01994 -0.01917
Cl16 -0.00341 0.00002 -0.00004
Cl17 -0.00264 -0.00544 0.00281
Cl18 0.00078 -0.00658 -0.00210
Cl19 0.00111 -0.00502 0.00370
Cl20 0.00290 0.00006 -0.00205
Cl21 -0.00072 0.00012 -0.00005
Cl22 -0.00055 0.00082 0.00098
Cl23 0.00090 0.00036 0.00210
Cl24 -0.00055 -0.00115 0.00023
K1 -0.00004 -0.00025 0.00072
Zn1 0.00029 -0.00053 0.00057
Zn2 0.00791 -0.00747 0.01904
Zn3 -0.00040 -0.00015 -0.00207
Zn4 -0.00076 0.00355 -0.00230
Zn5 0.00224 -0.00126 0.00097
Zn6 -0.00085 -0.00063 -0.00070
Cs1 0.00019 0.00050 -0.00079
Cs2 -0.00020 0.00076 -0.00160
Cs3 0.00016 0.00044 0.00030
Cs4 0.00023 0.00071 0.00096
Cs5 0.00011 0.00027 0.00059
Cs6 0.00378 -0.00106 -0.00216
Au1 -0.00154 -0.00037 -0.00137
Au2 0.00020 0.00155 0.00054
Au3 -0.00026 0.00060 -0.00021
Au4 -0.00074 -0.00019 0.00168
Tl1 -0.00084 0.00040 0.00159

Cl15 moved by 0.00335 0.00215 0.01446
Cl1 0.00163 -0.00098 0.00442
Cl2 0.00018 0.00146 0.00194
Cl3 0.00107 0.00011 -0.00088
Cl4 0.00084 -0.00091 -0.00014
Cl5 -0.00044 -0.00237 0.00300
Cl6 0.00079 -0.00003 -0.00005
Cl7 0.00091 -0.00154 0.00128
Cl8 -0.00129 0.00049 -0.00031
Cl9 -0.00024 0.00082 0.00091
Cl10 -0.00152 -0.00121 0.00176
Cl11 0.00106 0.00140 -0.00167
Cl12 0.00034 0.00179 -0.00276
Cl13 0.01091 -0.00067 0.00094
Cl14 0.00200 0.00011 0.01526
Cl15 -0.04907 0.02209 -0.11236
Cl16 -0.00242 -0.00119 -0.00176
Cl17 -0.00053 -0.00260 0.00013
Cl18 -0.00087 0.00124 0.00019
Cl19 0.00082 -0.00365 0.00231
Cl20 0.00214 0.00232 -0.00161
Cl21 -0.00096 0.00031 0.00013
Cl22 -0.00044 0.00085 0.00171
Cl23 0.00102 0.00012 0.00238
Cl24 -0.00086 -0.00142 0.00097
K1 -0.00002 -0.00054 -0.00019
Zn1 0.00025 -0.00039 0.00083
Zn2 0.04008 -0.02183 0.08211
Zn3 -0.00006 0.00044 -0.00328
Zn4 0.00048 0.00149 -0.00126
Zn5 0.00246 -0.00160 -0.00004
Zn6 -0.00087 -0.00050 -0.00117
Cs1 -0.00009 0.00152 -0.00212
Cs2 0.00001 0.00174 0.00030
Cs3 0.00037 0.00037 -0.00030
Cs4 0.00015 0.00069 0.00199
Cs5 -0.00065 -0.00065 -0.00053
Cs6 -0.00294 0.00123 0.00302
Au1 -0.00212 -0.00076 -0.00227
Au2 -0.00080 0.00009 0.00103
Au3 -0.00072 0.00076 -0.00016
Au4 -0.00101 -0.00018 0.00253
Tl1 0.00039 0.00158 0.00372

Cl15 moved by -0.00335 -0.00215 -0.01446
Cl1 0.00070 -0.00116 0.00159
Cl2 0.00000 0.00111 0.00196
Cl3 0.00128 0.00027 -0.00258
Cl4 0.00123 -0.00101 -0.00229
Cl5 -0.00235 0.00312 -0.00802
Cl6 0.00091 0.00014 0.00065
Cl7 0.00093 -0.00068 0.00087
Cl8 -0.00150 0.00061 -0.00100
Cl9 0.00023 -0.00011 -0.00085
Cl10 -0.00165 -0.00149 -0.00052
Cl11 -0.00031 0.00023 -0.00162
Cl12 0.00036 0.00183 -0.00314
Cl13 -0.01463 -0.00170 -0.00286
Cl14 0.00174 -0.00364 -0.01774
Cl15 0.05039 -0.02099 0.11251
Cl16 -0.00297 0.00122 0.00035
Cl17 0.00156 -0.00156 0.00239
Cl18 0.00039 -0.00468 -0.00012
Cl19 -0.00052 0.00524 -0.00284
Cl20 0.00227 0.00186 -0.00074
Cl21 -0.00020 0.00066 -0.00051
Cl22 -0.00071 0.00063 0.00006
Cl23 0.00066 0.00045 0.00145
Cl24 -0.00035 -0.00112 -0.00026
K1 -0.00004 -0.00005 0.00185
Zn1 0.00005 -0.00115 0.00028
Zn2 -0.04023 0.02094 -0.07483
Zn3 -0.00045 -0.00018 -0.00049
Zn4 -0.00380 -0.00037 -0.00241
Zn5 0.00176 -0.00043 0.00218
Zn6 -0.00112 -0.00131 0.00012
Cs1 0.00038 -0.00037 0.00155
Cs2 -0.00051 0.00158 -0.00183
Cs3 -0.00001 -0.00004 0.00080
Cs4 0.00073 -0.00007 -0.00070
Cs5 0.00083 0.00132 0.00176
Cs6 0.00408 -0.00085 -0.00423
Au1 0.00018 0.00058 0.00028
Au2 0.00009 0.00083 0.00021
Au3 0.00054 0.00066 -0.00025
Au4 -0.00050 -0.00061 0.00087
Tl1 0.00053 0.00028 -0.00191

Cl16 moved by 0.01500 -0.00004 0.00002
Cl1 0.00132 -0.00116 0.00296
Cl2 0.00030 0.00160 0.00251
Cl3 0.00118 0.00025 -0.00169
Cl4 0.00098 -0.00096 -0.00119
Cl5 -0.00018 0.00059 -0.00085
Cl6 0.00411 0.00122 0.00074
Cl7 0.00257 -0.00109 -0.00165
Cl8 -0.00087 0.00072 -0.00056
Cl9 -0.00033 0.00044 0.00024
Cl10 -0.00141 -0.00138 0.00033
Cl11 0.00025 0.00036 -0.00143
Cl12 0.00058 0.00291 -0.00405
Cl13 -0.00269 -0.00102 -0.00091
Cl14 0.00186 -0.00169 -0.00155
Cl15 0.00223 0.00024 0.00298
Cl16 -0.11472 0.00626 0.07365
Cl17 0.00102 -0.00244 0.00126
Cl18 -0.00020 -0.00549 0.00151
Cl19 -0.00013 0.00036 -0.00035
Cl20 0.00601 -0.00051 -0.00696
Cl21 0.00007 0.00019 -0.00085
Cl22 -0.00075 0.00070 0.00064
Cl23 0.00089 0.00034 0.00196
Cl24 -0.00062 -0.00124 0.00034
K1 0.00001 -0.00021 0.00127
Zn1 -0.00202 -0.00166 0.00093
Zn2 -0.00129 0.00070 0.00121
Zn3 -0.00012 0.00006 -0.00182
Zn4 -0.00205 0.00242 -0.00154
Zn5 0.00244 -0.00137 0.00191
Zn6 -0.00160 -0.00124 -0.00081
Cs1 0.00015 0.00061 -0.00005
Cs2 -0.00066 0.00200 -0.00104
Cs3 0.00195 -0.00061 0.00183
Cs4 0.00115 0.00058 0.00067
Cs5 0.00035 0.00030 0.00075
Cs6 -0.00043 0.00046 -0.00118
Au1 -0.00111 0.00031 -0.00146
Au2 0.00132 -0.00132 0.00127
Au3 0.00037 0.00068 -0.00057
Au4 0.09771 -0.00639 -0.06967
Tl1 0.00231 0.00548 0.00120

Cl16 moved by -0.01500 0.00004 -0.00002
Cl1 0.00102 -0.00098 0.00305
Cl2 -0.00012 0.00098 0.00140
Cl3 0.00116 0.00013 -0.00176
Cl4 0.00108 -0.00095 -0.00122
Cl5 -0.00261 0.00004 -0.00404
Cl6 -0.00228 -0.00107 -0.00014
Cl7 -0.00071 -0.00114 0.00371
Cl8 -0.00190 0.00038 -0.00075
Cl9 0.00031 0.00027 -0.00020
Cl10 -0.00175 -0.00133 0.00091
Cl11 0.00055 0.00126 -0.00185
Cl12 0.00012 0.00073 -0.00187
Cl13 -0.00119 -0.00133 -0.00105
Cl14 0.00191 -0.00188 -0.00130
Cl15 0.00249 -0.00124 0.00257
Cl16 0.11472 -0.00707 -0.08023
Cl17 -0.00001 -0.00174 0.00127
Cl18 -0.00028 0.00212 -0.00145
Cl19 0.00040 0.00125 -0.00020
Cl20 -0.00178 0.00473 0.00496
Cl21 -0.00123 0.00079 0.00048
Cl22 -0.00040 0.00078 0.00113
Cl23 0.00079 0.00024 0.00188
Cl24 -0.00060 -0.00131 0.00038
K1 -0.00007 -0.00038 0.00039
Zn1 0.00227 0.00010 0.00021
Zn2 -0.00225 0.00057 0.00070
Zn3 -0.00039 0.00020 -0.00196
Zn4 -0.00126 -0.00128 -0.00213
Zn5 0.00178 -0.00067 0.00024
Zn6 -0.00038 -0.00058 -0.00026
Cs1 0.00014 0.00053 -0.00053
Cs2 0.00020 0.00139 -0.00029
Cs3 -0.00158 0.00095 -0.00138
Cs4 -0.00025 0.00004 0.00062
Cs5 -0.00016 0.00037 0.00047
Cs6 0.00160 -0.00008 -0.00001
Au1 -0.00085 -0.00051 -0.00054
Au2 -0.00209 0.00223 -0.00003
Au3 -0.00055 0.00075 0.00015
Au4 -0.10454 0.00624 0.07801
Tl1 -0.00130 -0.00353 0.00063

Cl16 moved by 0.00007 0.01500 0.00001
Cl1 0.00118 -0.00111 0.00321
Cl2 0.00028 0.00135 0.00247
Cl3 0.00118 0.00006 -0.00155
Cl4 0.00105 -0.00074 -0.00113
Cl5 -0.00074 -0.00006 -0.00184
Cl6 0.00110 0.00011 -0.00007
Cl7 0.00064 -0.00158 0.00140
Cl8 -0.00145 0.00048 -0.00097
Cl9 -0.00110 0.00131 0.00267
Cl10 -0.00177 -0.00113 0.00063
Cl11 -0.00060 0.00090 -0.00167
Cl12 0.00059 0.00325 -0.00440
Cl13 -0.00189 -0.00043 -0.00242
Cl14 0.00201 -0.00183 -0.00173
Cl15 0.00382 -0.00050 0.00120
Cl16 0.00320 -0.03477 -0.01113
Cl17 0.00073 -0.00186 0.00147
Cl18 -0.00138 0.00358 -0.00131
Cl19 0.00017 0.00150 -0.00025
Cl20 0.00044 -0.00455 -0.00021
Cl21 -0.00043 0.00042 -0.00025
Cl22 -0.00057 0.00106 0.00093
Cl23 0.00085 0.00055 0.00214
Cl24 -0.00058 -0.00125 0.00050
K1 0.00007 -0.00006 0.00053
Zn1 0.00017 -0.00031 0.00148
Zn2 -0.00217 -0.00030 0.00217
Zn3 -0.00031 -0.00021 -0.00215
Zn4 -0.00128 0.00041 -0.00250
Zn5 0.00318 -0.00264 0.00153
Zn6 -0.00108 -0.00123 -0.00106
Cs1 0.00016 0.00049 -0.00034
Cs2 -0.00079 0.00093 -0.00090
Cs3 -0.00005 0.00094 0.00011
Cs4 0.00162 0.00308 0.00241
Cs5 0.00010 0.00058 0.00050
Cs6 0.00085 0.00053 -0.00022
Au1 -0.00096 -0.00009 -0.00131
Au2 -0.00161 0.00089 0.00024
Au3 -0.00062 0.00153 0.00007
Au4 -0.00631 0.01263 0.00812
Tl1 0.00227 0.01808 0.00360

Cl16 moved by -0.00007 -0.01500 -0.00001
Cl1 0.00116 -0.00102 0.00281
Cl2 -0.00011 0.00122 0.00142
Cl3 0.00117 0.00032 -0.00191
Cl4 0.00101 -0.00118 -0.00129
Cl5 -0.00203 0.00071 -0.00302
Cl6 0.00061 -0.00001 0.00067
Cl7 0.00120 -0.00064 0.00073
Cl8 -0.00132 0.00062 -0.00034
Cl9 0.00111 -0.00062 -0.00268
Cl10 -0.00139 -0.00158 0.00061
Cl11 0.00142 0.00074 -0.00161
Cl12 0.00013 0.00038 -0.00152
Cl13 -0.00199 -0.00192 0.00050
Cl14 0.00176 -0.00174 -0.00112
Cl15 0.00087 -0.00047 0.00438
Cl16 -0.00903 0.03566 0.01035
Cl17 0.00029 -0.00233 0.00105
Cl18 0.00077 -0.00693 0.00138
Cl19 0.00009 0.00009 -0.00030
Cl20 0.00397 0.00869 -0.00211
Cl21 -0.00073 0.00054 -0.00013
Cl22 -0.00058 0.00042 0.00084
Cl23 0.00083 0.00002 0.00171
Cl24 -0.00063 -0.00129 0.00022
K1 -0.00013 -0.00054 0.00113
Zn1 0.00012 -0.00123 -0.00037
Zn2 -0.00136 0.00158 -0.00028
Zn3 -0.00020 0.00047 -0.00163
Zn4 -0.00203 0.00076 -0.00118
Zn5 0.00101 0.00062 0.00061
Zn6 -0.00090 -0.00057 0.00000
Cs1 0.00013 0.00067 -0.00024
Cs2 0.00035 0.00247 -0.00042
Cs3 0.00040 -0.00060 0.00037
Cs4 -0.00066 -0.00217 -0.00099
Cs5 0.00009 0.00008 0.00072
Cs6 0.00034 -0.00017 -0.00096
Au1 -0.00100 -0.00011 -0.00069
Au2 0.00093 0.00004 0.00102
Au3 0.00046 -0.00012 -0.00050
Au4 0.00538 -0.01357 -0.00527
Tl1 -0.00154 -0.01727 -0.00197

Cl16 moved by 0.00335 0.00215 0.01446
Cl1 0.00118 -0.00109 0.00358
Cl2 0.00046 0.00197 0.00322
Cl3 0.00103 0.00021 -0.00074
Cl4 0.00102 -0.00112 -0.00067
Cl5 -0.00039 0.00059 -0.00161
Cl6 0.00060 0.00005 -0.00030
Cl7 -0.00052 -0.00120 0.00294
Cl8 -0.00134 0.00048 -0.00083
Cl9 -0.00022 0.00044 0.00073
Cl10 -0.00171 -0.00132 0.00089
Cl11 -0.00010 0.00103 -0.00201
Cl12 0.00004 0.00142 -0.00271
Cl13 -0.00226 -0.00204 -0.00174
Cl14 0.00186 -0.00189 -0.00131
Cl15 0.00304 -0.00099 0.00152
Cl16 0.04760 -0.01426 -0.05812
Cl17 0.00053 -0.00180 0.00107
Cl18 0.00045 -0.00089 -0.00110
Cl19 0.00014 0.00137 -0.00024
Cl20 -0.00779 0.00308 -0.00116
Cl21 -0.00062 0.00071 0.00055
Cl22 -0.00053 0.00075 0.00137
Cl23 0.00088 0.00064 0.00239
Cl24 -0.00062 -0.00143 0.00074
K1 -0.00007 -0.00026 0.00023
Zn1 0.00102 -0.00043 0.00130
Zn2 -0.00133 0.00033 0.00165
Zn3 -0.00029 0.00014 -0.00283
Zn4 -0.00147 -0.00125 -0.00224
Zn5 0.00236 -0.00128 0.00057
Zn6 -0.00084 -0.00151 -0.00197
Cs1 0.00009 0.00055 -0.00084
Cs2 -0.00041 0.00142 -0.00063
Cs3 0.00126 -0.00043 0.00268
Cs4 0.00137 0.00257 0.00274
Cs5 0.00010 0.00053 -0.00022
Cs6 0.00032 0.00085 -0.00033
Au1 -0.00091 0.00004 -0.00161
Au2 -0.00090 0.00033 0.00090
Au3 -0.00044 0.00103 0.00014
Au4 -0.04329 0.00572 0.05056
Tl1 0.00071 0.00691 0.00345

Cl16 moved by -0.00335 -0.00215 -0.01446
Cl1 0.00116 -0.00105 0.00244
Cl2 -0.00027 0.00061 0.00069
Cl3 0.00132 0.00016 -0.00272
Cl4 0.00104 -0.00079 -0.00175
Cl5 -0.00241 0.00004 -0.00327
Cl6 0.00110 0.00005 0.00090
Cl7 0.00242 -0.00103 -0.00087
Cl8 -0.00143 0.00062 -0.00047
Cl9 0.00021 0.00027 -0.00067
Cl10 -0.00145 -0.00139 0.00035
Cl11 0.00090 0.00060 -0.00127
Cl12 0.00066 0.00220 -0.00319
Cl13 -0.00161 -0.00031 -0.00020
Cl14 0.00191 -0.00169 -0.00154
Cl15 0.00167 0.00000 0.00404
Cl16 -0.05134 0.01414 0.05659
Cl17 0.00049 -0.00238 0.00146
Cl18 -0.00095 -0.00255 0.00118
Cl19 0.00013 0.00023 -0.00032
Cl20 0.01203 0.00109 -0.00113
Cl21 -0.00053 0.00026 -0.00093
Cl22 -0.00062 0.00074 0.00041
Cl23 0.00080 -0.00006 0.00145
Cl24 -0.00060 -0.00111 -0.00002
K1 0.00001 -0.00033 0.00143
Zn1 -0.00074 -0.00113 -0.00018
Zn2 -0.00221 0.00095 0.00026
Zn3 -0.00022 0.00011 -0.00095
Zn4 -0.00184 0.00238 -0.00144
Zn5 0.00186 -0.00076 0.00157
Zn6 -0.00115 -0.00031 0.00090
Cs1 0.00021 0.00059 0.00027
Cs2 -0.00005 0.00197 -0.00070
Cs3 -0.00098 0.00083 -0.00236
Cs4 -0.00045 -0.00183 -0.00141
Cs5 0.00009 0.00014 0.00144
Cs6 0.00086 -0.00048 -0.00084
Au1 -0.00105 -0.00024 -0.00039
Au2 0.00019 0.00058 0.00036
Au3 0.00027 0.00039 -0.00056
Au4 0.04032 -0.00646 -0.04694
Tl1 0.00024 -0.00509 -0.00161

Cl17 moved by 0.01500 -0.00004 0.00002
Cl1 0.00124 -0.00116 0.00321
Cl2 0.00059 0.00217 0.00090
Cl3 0.00093 0.00026 -0.00194
Cl4 0.00134 -0.00108 -0.00150
Cl5 -0.00145 0.00013 -0.00254
Cl6 -0.00018 -0.00006 0.00042
Cl7 0.00095 -0.00151 0.00128
Cl8 -0.00173 0.00055 -0.00074
Cl9 0.00008 0.00035 0.00005
Cl10 -0.00170 -0.00133 0.00085
Cl11 0.00085 -0.00073 -0.00029
Cl12 0.00032 0.00182 -0.00263
Cl13 -0.00066 -0.00083 -0.00138
Cl14 0.00187 -0.00111 -0.00105
Cl15 0.00421 0.00262 0.00079
Cl16 -0.00218 0.00022 -0.00084
Cl17 -0.08529 0.05047 -0.04788
Cl18 0.00185 -0.00109 -0.00058
Cl19 0.01618 0.00267 0.00418
Cl20 0.00342 -0.00017 -0.00016
Cl21 -0.00212 -0.00151 0.00322
Cl22 -0.00072 0.00085 0.00086
Cl23 0.00214 0.00010 -0.00058
Cl24 -0.00070 -0.00143 0.00013
K1 0.00014 -0.00005 0.00055
Zn1 0.00068 -0.00086 0.00036
Zn2 -0.00321 -0.00325 0.00179
Zn3 0.00007 0.00069 -0.00098
Zn4 0.04997 -0.05213 0.03914
Zn5 0.00211 -0.00090 0.00068
Zn6 0.00061 -0.00175 0.00138
Cs1 -0.00008 0.00032 -0.00122
Cs2 0.00013 0.00155 -0.00068
Cs3 -0.00011 0.00022 0.00056
Cs4 0.01158 0.00314 0.00386
Cs5 -0.00044 0.00037 0.00059
Cs6 0.00135 0.00107 -0.00018
Au1 -0.00096 -0.00012 -0.00106
Au2 0.00091 -0.00094 -0.00122
Au3 -0.00013 0.00155 -0.00067
Au4 -0.00146 -0.00021 0.00213
Tl1 -0.00040 0.00111 0.00119

Cl17 moved by -0.01500 0.00004 -0.00002
Cl1 0.00109 -0.00097 0.00281
Cl2 -0.00041 0.00039 0.00302
Cl3 0.00142 0.00012 -0.00151
Cl4 0.00072 -0.00083 -0.00091
Cl5 -0.00132 0.00051 -0.00232
Cl6 0.00190 0.00017 0.00019
Cl7 0.00089 -0.00071 0.00086
Cl8 -0.00104 0.00055 -0.00058
Cl9 -0.00009 0.00035 -0.00002
Cl10 -0.00145 -0.00138 0.00040
Cl11 -0.00005 0.00239 -0.00302
Cl12 0.00039 0.00180 -0.00328
Cl13 -0.00322 -0.00152 -0.00058
Cl14 0.00189 -0.00246 -0.00180
Cl15 0.00050 -0.00356 0.00473
Cl16 -0.00321 -0.00021 -0.00058
Cl17 0.08519 -0.05182 0.04840
Cl18 -0.00236 -0.00232 0.00063
Cl19 -0.01558 -0.00104 -0.00460
Cl20 0.00097 0.00435 -0.00218
Cl21 0.00098 0.00251 -0.00368
Cl22 -0.00042 0.00063 0.00091
Cl23 -0.00048 0.00048 0.00449
Cl24 -0.00051 -0.00111 0.00059
K1 -0.00020 -0.00055 0.00111
Zn1 -0.00040 -0.00068 0.00076
Zn2 -0.00029 0.00451 0.00013
Zn3 -0.00058 -0.00045 -0.00280
Zn4 -0.05174 0.05054 -0.04065
Zn5 0.00210 -0.00113 0.00147
Zn6 -0.00264 -0.00006 -0.00246
Cs1 0.00038 0.00083 0.00064
Cs2 -0.00058 0.00184 -0.00065
Cs3 0.00048 0.00011 -0.00006
Cs4 -0.01142 -0.00269 -0.00276
Cs5 0.00062 0.00030 0.00063
Cs6 -0.00019 -0.00071 -0.00101
Au1 -0.00100 -0.00008 -0.00094
Au2 -0.00163 0.00183 0.00245
Au3 -0.00005 -0.00014 0.00026
Au4 -0.00005 -0.00059 0.00127
Tl1 0.00135 0.00076 0.00064

Cl17 moved by 0.00007 0.01500 0.00001
Cl1 0.00102 -0.00100 0.00277
Cl2 0.00131 0.00230 0.00151
Cl3 0.00148 0.00017 -0.00190
Cl4 0.00088 -0.00098 -0.00104
Cl5 -0.00146 0.00062 -0.00254
Cl6 0.00266 0.00225 0.00271
Cl7 0.00104 -0.00045 0.00104
Cl8 -0.00121 0.00048 -0.00021
Cl9 0.00000 0.00020 -0.00014
Cl10 -0.00157 -0.00142 0.00056
Cl11 -0.00009 0.00259 -0.00337
Cl12 0.00044 0.00156 -0.00290
Cl13 -0.00219 -0.00124 -0.00087
Cl14 0.00264 -0.00112 -0.00083
Cl15 0.00644 0.00286 0.00078
Cl16 -0.00303 0.00025 -0.00037
Cl17 0.04972 -0.06959 0.04375
Cl18 -0.00134 -0.00235 0.00055
Cl19 -0.00181 -0.00083 -0.00117
Cl20 -0.00152 0.00742 -0.00191
Cl21 -0.00086 0.00206 -0.00681
Cl22 -0.00047 0.00052 0.00097
Cl23 0.00058 -0.00057 0.00281
Cl24 -0.00069 -0.00110 0.00076
K1 -0.00012 -0.00082 0.00112
Zn1 -0.00063 -0.00046 -0.00055
Zn2 -0.00365 0.00142 -0.00005
Zn3 -0.00020 0.00015 -0.00264
Zn4 -0.04897 0.05096 -0.03900
Zn5 0.00213 -0.00076 0.00110
Zn6 -0.00307 0.00022 0.00011
Cs1 0.00029 0.00109 -0.00036
Cs2 -0.00051 0.00204 -0.00015
Cs3 0.00042 0.00010 -0.00009
Cs4 0.00499 0.00168 0.00164
Cs5 0.00018 -0.00013 0.00063
Cs6 0.00036 0.00052 -0.00073
Au1 -0.00095 -0.00003 -0.00085
Au2 -0.00227 0.00174 0.00289
Au3 -0.00006 -0.00032 0.00023
Au4 -0.00007 -0.00052 0.00102
Tl1 0.00015 0.00050 0.00149

Cl17 moved by -0.00007 -0.01500 -0.00001
Cl1 0.00132 -0.00114 0.00325
Cl2 -0.00115 0.00027 0.00241
Cl3 0.00087 0.00021 -0.00156
Cl4 0.00118 -0.00094 -0.00138
Cl5 -0.00131 0.00002 -0.00233
Cl6 -0.00099 -0.00220 -0.00217
Cl7 0.00080 -0.00176 0.00110
Cl8 -0.00157 0.00063 -0.00111
Cl9 -0.00001 0.00050 0.00017
Cl10 -0.00159 -0.00129 0.00068
Cl11 0.00088 -0.00092 0.00004
Cl12 0.00027 0.00206 -0.00300
Cl13 -0.00169 -0.00112 -0.00109
Cl14 0.00114 -0.00246 -0.00201
Cl15 -0.00162 -0.00379 0.00473
Cl16 -0.00234 -0.00022 -0.00105
Cl17 -0.05128 0.06645 -0.04303
Cl18 0.00084 -0.00105 -0.00049
Cl19 0.00198 0.00240 0.00061
Cl20 0.00601 -0.00336 -0.00045
Cl21 -0.00028 -0.00106 0.00646
Cl22 -0.00067 0.00096 0.00081
Cl23 0.00111 0.00114 0.00102
Cl24 -0.00052 -0.00144 -0.00003
K1 0.00005 0.00022 0.00053
Zn1 0.00092 -0.00109 0.00167
Zn2 0.00009 -0.00008 0.00194
Zn3 -0.00030 0.00012 -0.00114
Zn4 0.04819 -0.05101 0.03726
Zn5 0.00208 -0.00127 0.00104
Zn6 0.00106 -0.00205 -0.00117
Cs1 0.00000 0.00007 -0.00021
Cs2 0.00005 0.00136 -0.00117
Cs3 -0.00005 0.00023 0.00059
Cs4 -0.00407 -0.00100 -0.00034
Cs5 0.00000 0.00079 0.00058
Cs6 0.00079 0.00004 -0.00044
Au1 -0.00101 -0.00017 -0.00115
Au2 0.00160 -0.00084 -0.00167
Au3 -0.00012 0.00172 -0.00064
Au4 -0.00145 -0.00029 0.00240
Tl1 0.00078 0.00138 0.00034

Cl17 moved by 0.00335 0.00215 0.01446
Cl1 0.00150 -0.00122 0.00384
Cl2 -0.00054 0.00071 0.00089
Cl3 0.00056 -0.00006 -0.00098
Cl4 0.00089 -0.00081 -0.00058
Cl5 -0.00134 0.00056 -0.00195
Cl6 0.00286 0.00322 0.00284
Cl7 0.00119 -0.00124 0.00171
Cl8 -0.00148 0.00048 0.00023
Cl9 -0.00001 0.00038 0.00051
Cl10 -0.00158 -0.00134 0.00117
Cl11 0.00099 -0.00091 -0.00012
Cl12 0.00045 0.00147 -0.00221
Cl13 -0.00132 -0.00093 -0.00177
Cl14 0.00242 -0.00099 -0.00153
Cl15 0.00165 -0.00080 0.00154
Cl16 -0.00263 0.00030 -0.00091
Cl17 -0.05818 0.04261 -0.05206
Cl18 -0.00189 -0.00210 0.00083
Cl19 0.00993 0.00127 0.00038
Cl20 0.00303 0.00243 -0.00169
Cl21 -0.00133 -0.00572 0.01133
Cl22 -0.00042 0.00107 0.00172
Cl23 -0.00083 0.00082 0.00350
Cl24 -0.00066 -0.00120 0.00042
K1 -0.00005 0.00036 -0.00017
Zn1 -0.00027 -0.00059 -0.00132
Zn2 -0.00275 -0.00180 0.00310
Zn3 -0.00013 -0.00044 -0.00303
Zn4 0.04158 -0.04223 0.03256
Zn5 0.00198 -0.00110 -0.00031
Zn6 0.00251 0.00037 -0.00072
Cs1 -0.00040 0.00018 -0.00157
Cs2 -0.00002 0.00206 -0.00156
Cs3 0.00041 -0.00002 -0.00075
Cs4 0.00648 0.00173 0.00276
Cs5 0.00004 0.00037 0.00061
Cs6 0.00078 0.00121 0.00072
Au1 -0.00118 -0.00015 -0.00172
Au2 -0.00141 0.00042 0.00131
Au3 -0.00007 0.00133 -0.00073
Au4 -0.00093 -0.00071 0.00257
Tl1 0.00019 0.00103 0.00115

Cl17 moved by -0.00335 -0.00215 -0.01446
Cl1 0.00084 -0.00091 0.00218
Cl2 0.00073 0.00187 0.00301
Cl3 0.00179 0.00044 -0.00248
Cl4 0.00118 -0.00111 -0.00184
Cl5 -0.00143 0.00008 -0.00291
Cl6 -0.00120 -0.00322 -0.00229
Cl7 0.00065 -0.00098 0.00043
Cl8 -0.00129 0.00062 -0.00155
Cl9 0.00000 0.00032 -0.00048
Cl10 -0.00158 -0.00137 0.00008
Cl11 -0.00022 0.00261 -0.00322
Cl12 0.00025 0.00214 -0.00370
Cl13 -0.00255 -0.00142 -0.00018
Cl14 0.00135 -0.00258 -0.00132
Cl15 0.00304 -0.00021 0.00404
Cl16 -0.00275 -0.00027 -0.00050
Cl17 0.05773 -0.04474 0.05413
Cl18 0.00143 -0.00130 -0.00078
Cl19 -0.00960 0.00033 -0.00095
Cl20 0.00136 0.00182 -0.00066
Cl21 0.00017 0.00657 -0.01151
Cl22 -0.00073 0.00042 0.00005
Cl23 0.00248 -0.00024 0.00035
Cl24 -0.00055 -0.00134 0.00030
K1 -0.00001 -0.00094 0.00183
Zn1 0.00057 -0.00096 0.00246
Zn2 -0.00078 0.00309 -0.00120
Zn3 -0.00037 0.00070 -0.00074
Zn4 -0.04329 0.04146 -0.03589
Zn5 0.00224 -0.00093 0.00246
Zn6 -0.00449 -0.00219 -0.00032
Cs1 0.00069 0.00097 0.00099
Cs2 -0.00043 0.00133 0.00025
Cs3 -0.00004 0.00035 0.00126
Cs4 -0.00574 -0.00113 -0.00145
Cs5 0.00014 0.00030 0.00061
Cs6 0.00039 -0.00084 -0.00192
Au1 -0.00078 -0.00005 -0.00028
Au2 0.00074 0.00049 -0.00007
Au3 -0.00012 0.00008 0.00032
Au4 -0.00059 -0.00009 0.00082
Tl1 0.00076 0.00084 0.00066

Cl18 moved by 0.01500 -0.00004 0.00002
Cl1 0.00121 -0.00105 0.00307
Cl2 0.00029 0.00094 0.00214
Cl3 0.00120 0.00014 -0.00188
Cl4 0.00078 -0.00088 -0.00115
Cl5 -0.00182 0.00054 -0.00240
Cl6 0.00661 0.00735 -0.00146
Cl7 0.00122 -0.00107 0.00125
Cl8 0.00013 0.00073 0.00123
Cl9 0.00039 0.00069 -0.00052
Cl10 -0.00099 -0.00119 0.00055
Cl11 0.00075 0.00091 -0.00172
Cl12 0.00377 0.00075 -0.00435
Cl13 -0.00213 -0.00080 -0.00059
Cl14 0.00174 -0.00165 -0.00132
Cl15 0.00190 -0.00151 0.00237
Cl16 -0.00264 -0.00109 0.00017
Cl17 0.00262 -0.00318 -0.00078
Cl18 -0.12660 -0.05953 0.00611
Cl19 -0.00059 0.00053 -0.00004
Cl20 0.00272 0.00228 -0.00277
Cl21 -0.00042 0.00046 -0.00044
Cl22 -0.00059 0.00068 0.00063
Cl23 0.00096 0.00032 0.00198
Cl24 -0.00060 -0.00124 0.00028
K1 -0.00021 -0.00040 0.00095
Zn1 -0.00260 0.00046 -0.00113
Zn2 -0.00106 0.00015 0.00041
Zn3 -0.00009 -0.00001 -0.00183
Zn4 -0.00090 0.00113 -0.00085
Zn5 0.00141 -0.00137 0.00216
Zn6 -0.00131 -0.00092 -0.00053
Cs1 0.00013 0.00064 -0.00049
Cs2 0.00525 -0.00366 0.00513
Cs3 0.00093 0.00019 -0.00005
Cs4 0.00610 0.00039 0.00468
Cs5 0.00025 0.00025 0.00062
Cs6 0.00036 -0.00004 -0.00042
Au1 -0.00104 -0.00014 -0.00099
Au2 0.10441 0.05936 -0.00910
Au3 -0.00005 0.00067 -0.00029
Au4 -0.00177 0.00136 0.00067
Tl1 0.00026 -0.00120 0.00070

Cl18 moved by -0.01500 0.00004 -0.00002
Cl1 0.00113 -0.00108 0.00295
Cl2 -0.00011 0.00163 0.00177
Cl3 0.00115 0.00024 -0.00157
Cl4 0.00128 -0.00103 -0.00126
Cl5 -0.00095 0.00011 -0.00246
Cl6 -0.00524 -0.00755 0.00207
Cl7 0.00062 -0.00116 0.00089
Cl8 -0.00289 0.00038 -0.00254
Cl9 -0.00040 0.00002 0.00055
Cl10 -0.00216 -0.00152 0.00070
Cl11 0.00005 0.00072 -0.00157
Cl12 -0.00295 0.00285 -0.00162
Cl13 -0.00175 -0.00155 -0.00136
Cl14 0.00203 -0.00192 -0.00153
Cl15 0.00282 0.00051 0.00318
Cl16 -0.00274 0.00109 -0.00157
Cl17 -0.00159 -0.00099 0.00331
Cl18 0.13192 0.06112 -0.00730
Cl19 0.00085 0.00107 -0.00052
Cl20 0.00169 0.00190 0.00041
Cl21 -0.00073 0.00051 0.00006
Cl22 -0.00056 0.00079 0.00114
Cl23 0.00072 0.00026 0.00186
Cl24 -0.00061 -0.00130 0.00044
K1 0.00015 -0.00019 0.00071
Zn1 0.00285 -0.00199 0.00226
Zn2 -0.00247 0.00113 0.00150
Zn3 -0.00042 0.00026 -0.00195
Zn4 -0.00241 0.00001 -0.00280
Zn5 0.00280 -0.00067 0.00000
Zn6 -0.00068 -0.00089 -0.00054
Cs1 0.00016 0.00051 -0.00009
Cs2 -0.00578 0.00723 -0.00664
Cs3 -0.00055 0.00016 0.00058
Cs4 -0.00491 0.00022 -0.00315
Cs5 -0.00006 0.00041 0.00060
Cs6 0.00081 0.00041 -0.00076
Au1 -0.00092 -0.00006 -0.00101
Au2 -0.11098 -0.06332 0.01157
Au3 -0.00013 0.00075 -0.00012
Au4 0.00025 -0.00211 0.00270
Tl1 0.00069 0.00303 0.00111

Cl18 moved by 0.00007 0.01500 0.00001
Cl1 0.00117 -0.00103 0.00292
Cl2 0.00011 0.00103 0.00191
Cl3 0.00115 0.00034 -0.00151
Cl4 0.00117 -0.00115 -0.00146
Cl5 -0.00134 0.00123 -0.00220
Cl6 0.00567 -0.00170 -0.00077
Cl7 0.00089 -0.00098 0.00115
Cl8 -0.00060 0.00038 0.00054
Cl9 0.00039 0.00055 -0.00027
Cl10 -0.00193 -0.00146 0.00024
Cl11 0.00029 0.00100 -0.00152
Cl12 0.00127 0.00083 -0.00303
Cl13 -0.00177 -0.00076 -0.00068
Cl14 0.00185 -0.00158 -0.00113
Cl15 0.00105 0.00438 0.00547
Cl16 -0.00643 0.00523 0.00026
Cl17 0.00113 -0.00275 0.00078
Cl18 -0.05970 -0.07202 0.01091
Cl19 -0.00022 0.00017 0.00033
Cl20 0.00334 0.00220 -0.00339
Cl21 -0.00050 0.00029 -0.00043
Cl22 -0.00070 0.00044 0.00074
Cl23 0.00091 0.00011 0.00185
Cl24 -0.00061 -0.00120 0.00025
K1 -0.00003 -0.00056 0.00103
Zn1 -0.00080 0.00010 -0.00062
Zn2 -0.00224 0.00030 -0.00074
Zn3 -0.00038 0.00022 -0.00167
Zn4 -0.00147 0.00216 -0.00148
Zn5 0.00192 -0.00055 0.00149
Zn6 -0.00111 -0.00061 -0.00049
Cs1 0.00016 0.00073 -0.00029
Cs2 -0.00473 0.00633 -0.00547
Cs3 -0.00056 0.00444 0.00537
Cs4 -0.00051 0.00068 -0.00010
Cs5 0.00017 0.00011 0.00094
Cs6 0.00070 -0.00030 -0.00073
Au1 -0.00100 -0.00001 -0.00102
Au2 0.06586 0.05119 -0.00561
Au3 0.00004 0.00044 -0.00016
Au4 -0.00199 0.00377 -0.00177
Tl1 -0.00065 -0.00201 0.00034

Cl18 moved by -0.00007 -0.01500 -0.00001
Cl1 0.00116 -0.00110 0.00310
Cl2 0.00007 0.00155 0.00198
Cl3 0.00120 0.00004 -0.00195
Cl4 0.00089 -0.00077 -0.00095
Cl5 -0.00143 -0.00059 -0.00266
Cl6 -0.00419 0.00183 0.00136
Cl7 0.00095 -0.00124 0.00100
Cl8 -0.00217 0.00072 -0.00183
Cl9 -0.00039 0.00015 0.00030
Cl10 -0.00123 -0.00125 0.00100
Cl11 0.00052 0.00063 -0.00177
Cl12 -0.00058 0.00277 -0.00286
Cl13 -0.00210 -0.00159 -0.00127
Cl14 0.00192 -0.00199 -0.00172
Cl15 0.00360 -0.00524 0.00018
Cl16 0.00115 -0.00530 -0.00166
Cl17 -0.00011 -0.00144 0.00172
Cl18 0.06243 0.06975 -0.01112
Cl19 0.00048 0.00143 -0.00089
Cl20 0.00106 0.00198 0.00104
Cl21 -0.00066 0.00068 0.00005
Cl22 -0.00044 0.00104 0.00103
Cl23 0.00077 0.00047 0.00199
Cl24 -0.00061 -0.00134 0.00047
K1 -0.00003 -0.00003 0.00063
Zn1 0.00107 -0.00166 0.00174
Zn2 -0.00131 0.00100 0.00262
Zn3 -0.00012 0.00004 -0.00211
Zn4 -0.00182 -0.00103 -0.00217
Zn5 0.00228 -0.00147 0.00065
Zn6 -0.00088 -0.00121 -0.00057
Cs1 0.00013 0.00043 -0.00029
Cs2 0.00414 -0.00284 0.00398
Cs3 0.00096 -0.00420 -0.00507
Cs4 0.00134 -0.00004 0.00137
Cs5 0.00001 0.00056 0.00027
Cs6 0.00048 0.00067 -0.00045
Au1 -0.00095 -0.00019 -0.00098
Au2 -0.06941 -0.05139 0.00737
Au3 -0.00023 0.00098 -0.00025
Au4 0.00046 -0.00466 0.00526
Tl1 0.00158 0.00387 0.00148

Cl18 moved by 0.00335 0.00215 0.01446
Cl1 0.00126 -0.00108 0.00334
Cl2 0.00016 0.00117 0.00244
Cl3 0.00100 0.00031 -0.00067
Cl4 0.00083 -0.00103 -0.00052
Cl5 -0.00149 0.00044 -0.00280
Cl6 0.00374 0.00190 -0.00604
Cl7 0.00086 -0.00095 0.00075
Cl8 -0.00029 0.00087 0.00007
Cl9 -0.00014 0.00017 -0.00019
Cl10 -0.00122 -0.00131 0.00090
Cl11 0.00070 0.00087 -0.00210
Cl12 0.00021 0.00177 -0.00325
Cl13 -0.00173 -0.00093 -0.00106
Cl14 0.00179 -0.00157 -0.00094
Cl15 0.00137 0.00200 0.00308
Cl16 -0.00180 -0.00076 -0.00166
Cl17 0.00049 -0.00193 0.00160
Cl18 -0.03166 -0.01489 -0.02417
Cl19 -0.00029 0.00120 0.00323
Cl20 0.00183 0.00189 -0.00064
Cl21 -0.00094 0.00038 0.00041
Cl22 -0.00065 0.00064 0.00123
Cl23 0.00091 0.00049 0.00246
Cl24 -0.00068 -0.00139 0.00070
K1 -0.00001 -0.00025 0.00052
Zn1 -0.00110 -0.00114 0.00120
Zn2 -0.00170 -0.00083 0.00009
Zn3 -0.00004 0.00008 -0.00289
Zn4 -0.00054 0.00113 -0.00244
Zn5 0.00215 -0.00108 0.00120
Zn6 -0.00068 -0.00075 -0.00150
Cs1 0.00002 0.00053 -0.00117
Cs2 0.00531 -0.00378 0.00517
Cs3 -0.00073 0.00527 0.00724
Cs4 0.00587 0.00011 0.00459
Cs5 -0.00001 0.00032 0.00005
Cs6 0.00079 0.00002 -0.00052
Au1 -0.00107 -0.00019 -0.00113
Au2 0.01806 0.01277 0.00881
Au3 -0.00004 0.00051 -0.00005
Au4 -0.00068 -0.00170 0.00250
Tl1 0.00014 0.00072 0.00217

Cl18 moved by -0.00335 -0.00215 -0.01446
Cl1 0.00108 -0.00106 0.00268
Cl2 0.00001 0.00141 0.00145
Cl3 0.00135 0.00006 -0.00280
Cl4 0.00123 -0.00088 -0.00189
Cl5 -0.00127 0.00021 -0.00205
Cl6 -0.00209 -0.00181 0.00665
Cl7 0.00099 -0.00128 0.00140
Cl8 -0.00249 0.00023 -0.00137
Cl9 0.00013 0.00053 0.00023
Cl10 -0.00194 -0.00139 0.00035
Cl11 0.00010 0.00076 -0.00119
Cl12 0.00049 0.00184 -0.00265
Cl13 -0.00214 -0.00142 -0.00090
Cl14 0.00198 -0.00200 -0.00191
Cl15 0.00332 -0.00297 0.00247
Cl16 -0.00359 0.00081 0.00024
Cl17 0.00054 -0.00226 0.00091
Cl18 0.03049 0.01117 0.02432
Cl19 0.00054 0.00042 -0.00364
Cl20 0.00258 0.00230 -0.00174
Cl21 -0.00022 0.00059 -0.00079
Cl22 -0.00049 0.00084 0.00054
Cl23 0.00077 0.00009 0.00138
Cl24 -0.00053 -0.00115 0.00002
K1 -0.00005 -0.00034 0.00113
Zn1 0.00138 -0.00041 -0.00009
Zn2 -0.00184 0.00209 0.00183
Zn3 -0.00047 0.00017 -0.00088
Zn4 -0.00274 0.00002 -0.00122
Zn5 0.00207 -0.00096 0.00093
Zn6 -0.00131 -0.00107 0.00044
Cs1 0.00027 0.00062 0.00059
Cs2 -0.00595 0.00739 -0.00662
Cs3 0.00118 -0.00524 -0.00707
Cs4 -0.00476 0.00051 -0.00319
Cs5 0.00020 0.00035 0.00117
Cs6 0.00039 0.00035 -0.00066
Au1 -0.00088 -0.00001 -0.00087
Au2 -0.01815 -0.01149 -0.00737
Au3 -0.00014 0.00092 -0.00037
Au4 -0.00086 0.00092 0.00090
Tl1 0.00080 0.00114 -0.00036

Cl19 moved by 0.01500 -0.00004 0.00002
Cl1 0.00103 -0.00109 0.00300
Cl2 0.00106 0.00134 0.00229
Cl3 0.00196 0.00026 -0.00204
Cl4 0.00105 -0.00091 -0.00102
Cl5 -0.00147 0.00040 -0.00245
Cl6 0.00113 0.00008 0.00059
Cl7 0.00094 -0.00116 0.00110
Cl8 -0.00134 0.00051 -0.00048
Cl9 0.00010 0.00032 -0.00015
Cl10 -0.00159 -0.00126 0.00062
Cl11 0.00055 0.00068 -0.00163
Cl12 0.00044 0.00176 -0.00316
Cl13 0.00348 0.00573 -0.00336
Cl14 0.00072 -0.00427 -0.00277
Cl15 0.00164 -0.00151 0.00382
Cl16 -0.00295 0.00004 -0.00065
Cl17 0.01620 -0.00403 0.00793
Cl18 -0.00097 -0.00205 -0.00017
Cl19 -0.09107 -0.01995 -0.00066
Cl20 0.00359 0.00830 0.00025
Cl21 0.00613 0.00343 -0.00433
Cl22 -0.00046 0.00061 0.00094
Cl23 0.00285 0.00022 0.00289
Cl24 -0.00039 -0.00099 0.00039
K1 -0.00006 -0.00074 0.00122
Zn1 -0.00009 -0.00055 0.00031
Zn2 0.00507 -0.00928 0.00355
Zn3 -0.00065 -0.00034 -0.00247
Zn4 0.05047 0.02090 -0.00013
Zn5 0.00210 -0.00105 0.00119
Zn6 -0.00451 -0.00016 -0.00113
Cs1 0.00099 0.00052 -0.00185
Cs2 -0.00012 0.00173 -0.00080
Cs3 0.00024 0.00023 0.00025
Cs4 0.00403 0.00012 -0.00292
Cs5 0.00026 0.00013 0.00018
Cs6 -0.00031 0.00046 -0.00054
Au1 -0.00105 -0.00009 -0.00094
Au2 0.00024 0.00041 0.00034
Au3 -0.00007 0.00078 -0.00024
Au4 0.00010 -0.00022 0.00109
Tl1 0.00075 0.00069 0.00195

Cl19 moved by -0.01500 0.00004 -0.00002
Cl1 0.00130 -0.00105 0.00303
Cl2 -0.00087 0.00122 0.00161
Cl3 0.00038 0.00012 -0.00140
Cl4 0.00101 -0.00100 -0.00139
Cl5 -0.00130 0.00024 -0.00241
Cl6 0.00057 0.00002 0.00000
Cl7 0.00090 -0.00106 0.00104
Cl8 -0.00143 0.00060 -0.00084
Cl9 -0.00011 0.00039 0.00019
Cl10 -0.00156 -0.00144 0.00063
Cl11 0.00025 0.00096 -0.00167
Cl12 0.00027 0.00185 -0.00275
Cl13 -0.00735 -0.00800 0.00139
Cl14 0.00309 0.00063 -0.00012
Cl15 0.00308 0.00047 0.00177
Cl16 -0.00243 -0.00003 -0.00077
Cl17 -0.01553 -0.00009 -0.00556
Cl18 0.00047 -0.00136 0.00025
Cl19 0.09529 0.02414 0.00064
Cl20 0.00080 -0.00415 -0.00261
Cl21 -0.00738 -0.00253 0.00404
Cl22 -0.00068 0.00087 0.00084
Cl23 -0.00111 0.00037 0.00099
Cl24 -0.00082 -0.00155 0.00033
K1 -0.00001 0.00015 0.00044
Zn1 0.00038 -0.00099 0.00082
Zn2 -0.00847 0.01051 -0.00164
Zn3 0.00014 0.00057 -0.00133
Zn4 -0.05780 -0.02219 -0.00378
Zn5 0.00211 -0.00099 0.00096
Zn6 0.00252 -0.00164 0.00005
Cs1 -0.00068 0.00061 0.00124
Cs2 -0.00033 0.00165 -0.00052
Cs3 0.00013 0.00010 0.00025
Cs4 -0.00289 0.00046 0.00402
Cs5 -0.00007 0.00055 0.00103
Cs6 0.00148 -0.00009 -0.00064
Au1 -0.00091 -0.00010 -0.00106
Au2 -0.00096 0.00051 0.00091
Au3 -0.00012 0.00064 -0.00018
Au4 -0.00161 -0.00058 0.00232
Tl1 0.00020 0.00118 -0.00013

Cl19 moved by 0.00007 0.01500 0.00001
Cl1 0.00099 -0.00096 0.00270
Cl2 0.00028 0.00173 0.00207
Cl3 0.00172 0.00044 -0.00226
Cl4 0.00108 -0.00114 -0.00111
Cl5 -0.00158 0.00059 -0.00285
Cl6 0.00110 0.00007 0.00066
Cl7 0.00094 -0.00097 0.00112
Cl8 -0.00135 0.00050 -0.00027
Cl9 0.00008 0.00017 -0.00019
Cl10 -0.00169 -0.00144 0.00088
Cl11 0.00048 0.00069 -0.00180
Cl12 0.00039 0.00161 -0.00276
Cl13 0.00656 0.00726 -0.00415
Cl14 -0.00312 0.01152 0.00568
Cl15 0.00056 0.00534 -0.00230
Cl16 -0.00313 0.00072 -0.00013
Cl17 0.00248 -0.00373 0.00162
Cl18 -0.00052 -0.00233 0.00060
Cl19 -0.02189 -0.07941 0.00477
Cl20 0.00679 0.01447 0.00157
Cl21 0.00436 0.00149 -0.00280
Cl22 -0.00057 0.00046 0.00090
Cl23 0.00145 -0.00058 0.00198
Cl24 -0.00091 -0.00134 0.00064
K1 0.00010 -0.00105 0.00094
Zn1 -0.00002 -0.00071 0.00002
Zn2 -0.00621 0.03116 -0.00738
Zn3 -0.00025 0.00078 -0.00199
Zn4 0.01445 0.01072 -0.00176
Zn5 0.00225 -0.00061 0.00087
Zn6 -0.00306 -0.00040 -0.00049
Cs1 -0.00003 0.00243 0.00142
Cs2 -0.00018 0.00209 -0.00039
Cs3 0.00020 0.00018 0.00009
Cs4 -0.00042 0.00127 0.00109
Cs5 -0.00035 -0.00135 0.00026
Cs6 0.00052 -0.00073 -0.00046
Au1 -0.00078 0.00008 -0.00073
Au2 -0.00025 0.00073 0.00045
Au3 -0.00003 0.00055 -0.00015
Au4 -0.00011 -0.00039 0.00095
Tl1 -0.00030 0.00008 0.00267

Cl19 moved by -0.00007 -0.01500 -0.00001
Cl1 0.00135 -0.00117 0.00333
Cl2 -0.00009 0.00086 0.00183
Cl3 0.00063 -0.00006 -0.00120
Cl4 0.00098 -0.00078 -0.00131
Cl5 -0.00119 0.00006 -0.00202
Cl6 0.00060 0.00004 -0.00007
Cl7 0.00090 -0.00126 0.00102
Cl8 -0.00142 0.00060 -0.00105
Cl9 -0.00008 0.00053 0.00023
Cl10 -0.00146 -0.00127 0.00037
Cl11 0.00032 0.00094 -0.00149
Cl12 0.00032 0.00200 -0.00314
Cl13 -0.01026 -0.00943 0.00212
Cl14 0.00676 -0.01482 -0.00837
Cl15 0.00412 -0.00626 0.00780
Cl16 -0.00224 -0.00070 -0.00130
Cl17 -0.00136 -0.00047 0.00097
Cl18 0.00003 -0.00107 -0.00052
Cl19 0.02342 0.07734 -0.00432
Cl20 -0.00251 -0.01056 -0.00398
Cl21 -0.00551 -0.00049 0.00243
Cl22 -0.00058 0.00102 0.00088
Cl23 0.00023 0.00115 0.00186
Cl24 -0.00030 -0.00120 0.00009
K1 -0.00016 0.00045 0.00071
Zn1 0.00032 -0.00083 0.00110
Zn2 0.00240 -0.02637 0.00829
Zn3 -0.00026 -0.00052 -0.00179
Zn4 -0.01869 -0.00969 -0.00199
Zn5 0.00196 -0.00142 0.00126
Zn6 0.00107 -0.00143 -0.00057
Cs1 0.00033 -0.00130 -0.00201
Cs2 -0.00027 0.00130 -0.00094
Cs3 0.00016 0.00015 0.00042
Cs4 0.00127 -0.00063 0.00023
Cs5 0.00053 0.00202 0.00094
Cs6 0.00067 0.00111 -0.00071
Au1 -0.00117 -0.00028 -0.00127
Au2 -0.00046 0.00018 0.00080
Au3 -0.00016 0.00087 -0.00026
Au4 -0.00142 -0.00043 0.00246
Tl1 0.00123 0.00180 -0.00084

Cl19 moved by 0.00335 0.00215 0.01446
Cl1 0.00132 -0.00131 0.00351
Cl2 0.00019 0.00112 0.00134
Cl3 0.00107 0.00006 -0.00145
Cl4 0.00134 -0.00079 -0.00088
Cl5 -0.00119 0.00031 -0.00191
Cl6 0.00104 0.00011 0.00074
Cl7 0.00095 -0.00116 0.00132
Cl8 -0.00134 0.00041 0.00056
Cl9 -0.00013 0.00046 0.00042
Cl10 -0.00178 -0.00111 0.00114
Cl11 0.00043 0.00066 -0.00146
Cl12 0.00031 0.00167 -0.00251
Cl13 -0.00141 -0.00063 -0.00258
Cl14 -0.00028 0.00286 -0.00082
Cl15 0.00341 -0.00370 0.00508
Cl16 -0.00288 0.00015 -0.00056
Cl17 0.00853 -0.00362 0.00263
Cl18 -0.00021 -0.00129 0.00330
Cl19 -0.02438 -0.01090 -0.02779
Cl20 0.00371 0.00611 -0.00164
Cl21 -0.00283 -0.00047 0.00057
Cl22 -0.00068 0.00088 0.00127
Cl23 0.00175 0.00044 0.00217
Cl24 -0.00062 -0.00113 0.00026
K1 0.00005 -0.00027 0.00054
Zn1 0.00026 -0.00063 -0.00037
Zn2 0.00023 -0.00282 0.00601
Zn3 -0.00041 -0.00015 -0.00206
Zn4 0.01732 0.00890 0.00265
Zn5 0.00238 -0.00111 0.00020
Zn6 -0.00066 -0.00045 0.00000
Cs1 -0.00113 0.00245 0.00700
Cs2 -0.00041 0.00177 -0.00144
Cs3 0.00021 0.00009 -0.00046
Cs4 -0.00261 0.00061 0.00295
Cs5 -0.00015 0.00026 0.00075
Cs6 0.00030 0.00039 0.00006
Au1 -0.00129 -0.00012 -0.00155
Au2 -0.00049 0.00018 0.00080
Au3 -0.00017 0.00087 -0.00039
Au4 -0.00078 -0.00010 0.00200
Tl1 0.00104 0.00099 0.00059

Cl19 moved by -0.00335 -0.00215 -0.01446
Cl1 0.00102 -0.00082 0.00251
Cl2 0.00000 0.00145 0.00256
Cl3 0.00128 0.00031 -0.00200
Cl4 0.00073 -0.00112 -0.00153
Cl5 -0.00157 0.00033 -0.00295
Cl6 0.00066 -0.00001 -0.00014
Cl7 0.00089 -0.00106 0.00082
Cl8 -0.00144 0.00068 -0.00186
Cl9 0.00012 0.00024 -0.00037
Cl10 -0.00138 -0.00159 0.00012
Cl11 0.00037 0.00098 -0.00183
Cl12 0.00039 0.00194 -0.00339
Cl13 -0.00250 -0.00175 0.00063
Cl14 0.00404 -0.00645 -0.00208
Cl15 0.00129 0.00271 0.00048
Cl16 -0.00249 -0.00013 -0.00086
Cl17 -0.00756 -0.00053 -0.00009
Cl18 -0.00028 -0.00213 -0.00336
Cl19 0.02482 0.01267 0.02643
Cl20 0.00071 -0.00192 -0.00070
Cl21 0.00169 0.00145 -0.00098
Cl22 -0.00047 0.00060 0.00050
Cl23 -0.00004 0.00014 0.00168
Cl24 -0.00059 -0.00141 0.00046
K1 -0.00011 -0.00033 0.00112
Zn1 0.00004 -0.00091 0.00149
Zn2 -0.00371 0.00396 -0.00395
Zn3 -0.00010 0.00039 -0.00172
Zn4 -0.02077 -0.00788 -0.00599
Zn5 0.00184 -0.00092 0.00194
Zn6 -0.00133 -0.00136 -0.00107
Cs1 0.00135 -0.00120 -0.00711
Cs2 -0.00004 0.00162 0.00011
Cs3 0.00016 0.00025 0.00097
Cs4 0.00353 0.00001 -0.00163
Cs5 0.00033 0.00041 0.00047
Cs6 0.00087 -0.00001 -0.00124
Au1 -0.00067 -0.00007 -0.00045
Au2 -0.00024 0.00074 0.00043
Au3 -0.00001 0.00056 -0.00003
Au4 -0.00074 -0.00071 0.00140
Tl1 -0.00010 0.00088 0.00122

Cl20 moved by 0.01500 -0.00004 0.00002
Cl1 0.00103 -0.00102 0.00270
Cl2 0.00137 0.00141 0.00198
Cl3 0.00157 0.00034 -0.00220
Cl4 0.00117 -0.00102 -0.00143
Cl5 -0.00156 0.00033 -0.00268
Cl6 0.00138 -0.00014 0.00170
Cl7 0.00120 -0.00115 0.00085
Cl8 -0.00145 0.00047 -0.00086
Cl9 0.00011 0.00027 -0.00031
Cl10 -0.00162 -0.00137 0.00046
Cl11 0.00052 0.00071 -0.00137
Cl12 0.00045 0.00188 -0.00313
Cl13 -0.00146 -0.00119 -0.00081
Cl14 0.00138 -0.00187 -0.00085
Cl15 0.00187 -0.00121 0.00292
Cl16 0.00133 -0.00177 -0.01180
Cl17 0.00172 -0.00585 0.00239
Cl18 0.00026 -0.00057 -0.00064
Cl19 0.00151 0.00541 0.00026
Cl20 -0.09237 0.01506 0.07375
Cl21 0.00214 -0.00372 -0.00755
Cl22 -0.00061 0.00050 0.00047
Cl23 0.00117 -0.00001 0.00184
Cl24 -0.00050 -0.00120 0.00020
K1 0.00000 -0.00058 0.00147
Zn1 -0.00023 -0.00072 0.00020
Zn2 -0.00134 -0.00009 0.00071
Zn3 -0.00048 0.00020 -0.00147
Zn4 0.00366 -0.00686 -0.00292
Zn5 0.00216 -0.00084 0.00157
Zn6 -0.00294 -0.00095 -0.00022
Cs1 0.00050 0.00076 -0.00020
Cs2 -0.00010 0.00159 -0.00044
Cs3 0.00036 0.00007 0.00087
Cs4 -0.00054 -0.00003 0.00022
Cs5 -0.00030 0.00047 0.00024
Cs6 0.00346 0.00323 -0.00035
Au1 -0.00094 -0.00011 -0.00073
Au2 -0.00194 0.00073 0.00000
Au3 -0.00009 0.00080 -0.00032
Au4 0.07752 -0.00380 -0.05560
Tl1 0.00061 0.00185 0.00109

Cl20 moved by -0.01500 0.00004 -0.00002
Cl1 0.00130 -0.00111 0.00333
Cl2 -0.00123 0.00117 0.00193
Cl3 0.00078 0.00004 -0.00125
Cl4 0.00089 -0.00090 -0.00098
Cl5 -0.00121 0.00031 -0.00217
Cl6 0.00031 0.00025 -0.00115
Cl7 0.00064 -0.00108 0.00130
Cl8 -0.00132 0.00063 -0.00045
Cl9 -0.00012 0.00044 0.00035
Cl10 -0.00153 -0.00134 0.00079
Cl11 0.00028 0.00093 -0.00192
Cl12 0.00025 0.00174 -0.00278
Cl13 -0.00241 -0.00116 -0.00115
Cl14 0.00239 -0.00172 -0.00201
Cl15 0.00284 0.00021 0.00263
Cl16 -0.00648 0.00174 0.01006
Cl17 -0.00072 0.00172 0.00010
Cl18 -0.00077 -0.00285 0.00071
Cl19 -0.00127 -0.00380 -0.00082
Cl20 0.09329 -0.01031 -0.07180
Cl21 -0.00326 0.00474 0.00723
Cl22 -0.00053 0.00098 0.00131
Cl23 0.00051 0.00059 0.00200
Cl24 -0.00072 -0.00135 0.00053
K1 -0.00007 -0.00001 0.00017
Zn1 0.00052 -0.00083 0.00093
Zn2 -0.00221 0.00139 0.00121
Zn3 -0.00003 0.00006 -0.00232
Zn4 -0.00682 0.00779 -0.00074
Zn5 0.00205 -0.00119 0.00056
Zn6 0.00097 -0.00088 -0.00086
Cs1 -0.00021 0.00039 -0.00038
Cs2 -0.00036 0.00181 -0.00089
Cs3 0.00001 0.00026 -0.00037
Cs4 0.00143 0.00066 0.00109
Cs5 0.00049 0.00019 0.00098
Cs6 -0.00236 -0.00298 -0.00084
Au1 -0.00102 -0.00009 -0.00128
Au2 0.00123 0.00016 0.00132
Au3 -0.00009 0.00063 -0.00010
Au4 -0.07581 0.00274 0.05497
Tl1 0.00033 0.00002 0.00073

Cl20 moved by 0.00007 0.01500 0.00001
Cl1 0.00130 -0.00120 0.00320
Cl2 -0.00033 0.00062 0.00147
Cl3 0.00066 -0.00014 -0.00134
Cl4 0.00101 -0.00077 -0.00110
Cl5 -0.00119 0.00028 -0.00211
Cl6 0.00043 -0.00033 0.00028
Cl7 0.00085 -0.00107 0.00122
Cl8 -0.00159 0.00045 -0.00073
Cl9 -0.00005 0.00046 0.00024
Cl10 -0.00155 -0.00127 0.00070
Cl11 0.00034 0.00107 -0.00158
Cl12 0.00036 0.00163 -0.00272
Cl13 -0.00121 0.00014 -0.00141
Cl14 0.00108 0.00260 -0.00265
Cl15 0.00213 0.00155 0.00275
Cl16 -0.00529 -0.00660 0.00186
Cl17 -0.00175 0.00334 0.00131
Cl18 -0.00006 -0.00160 -0.00024
Cl19 0.00649 0.01346 0.00060
Cl20 0.01517 -0.09946 -0.01334
Cl21 -0.00623 0.00346 0.00897
Cl22 -0.00057 0.00107 0.00119
Cl23 0.00070 0.00062 0.00215
Cl24 -0.00062 -0.00107 0.00018
K1 -0.00014 0.00013 0.00065
Zn1 0.00052 -0.00057 0.00017
Zn2 -0.00072 -0.00411 0.00200
Zn3 -0.00027 -0.00055 -0.00215
Zn4 -0.01482 0.06559 0.00182
Zn5 0.00203 -0.00125 0.00069
Zn6 0.00109 -0.00011 -0.00014
Cs1 -0.00006 0.00012 -0.00094
Cs2 -0.00024 0.00146 -0.00075
Cs3 0.00001 0.00036 -0.00012
Cs4 0.00070 0.00087 0.00130
Cs5 0.00081 0.00029 0.00128
Cs6 0.00300 0.00223 0.00018
Au1 -0.00110 -0.00005 -0.00128
Au2 -0.00100 0.00240 -0.00341
Au3 -0.00008 0.00060 -0.00024
Au4 -0.00064 0.01535 0.00162
Tl1 0.00081 0.00000 0.00040

Cl20 moved by -0.00007 -0.01500 -0.00001
Cl1 0.00104 -0.00094 0.00282
Cl2 0.00050 0.00196 0.00243
Cl3 0.00169 0.00052 -0.00212
Cl4 0.00105 -0.00114 -0.00132
Cl5 -0.00157 0.00036 -0.00275
Cl6 0.00128 0.00042 0.00032
Cl7 0.00100 -0.00115 0.00093
Cl8 -0.00119 0.00065 -0.00058
Cl9 0.00004 0.00024 -0.00020
Cl10 -0.00161 -0.00143 0.00056
Cl11 0.00046 0.00056 -0.00171
Cl12 0.00034 0.00198 -0.00318
Cl13 -0.00265 -0.00248 -0.00056
Cl14 0.00270 -0.00630 -0.00012
Cl15 0.00259 -0.00257 0.00278
Cl16 -0.00003 0.00663 -0.00329
Cl17 0.00272 -0.00742 0.00123
Cl18 -0.00044 -0.00182 0.00031
Cl19 -0.00605 -0.01156 -0.00111
Cl20 -0.00897 0.09815 0.00959
Cl21 0.00503 -0.00245 -0.00927
Cl22 -0.00057 0.00041 0.00058
Cl23 0.00099 -0.00005 0.00170
Cl24 -0.00060 -0.00148 0.00054
K1 0.00008 -0.00073 0.00100
Zn1 -0.00023 -0.00097 0.00095
Zn2 -0.00282 0.00539 -0.00008
Zn3 -0.00024 0.00081 -0.00164
Zn4 0.01025 -0.05926 -0.00467
Zn5 0.00218 -0.00078 0.00145
Zn6 -0.00309 -0.00171 -0.00094
Cs1 0.00036 0.00104 0.00035
Cs2 -0.00021 0.00193 -0.00058
Cs3 0.00036 -0.00003 0.00063
Cs4 0.00018 -0.00024 0.00001
Cs5 -0.00063 0.00037 -0.00007
Cs6 -0.00195 -0.00197 -0.00138
Au1 -0.00086 -0.00015 -0.00073
Au2 0.00029 -0.00151 0.00464
Au3 -0.00010 0.00083 -0.00018
Au4 -0.00145 -0.01601 0.00218
Tl1 0.00012 0.00187 0.00143

Cl20 moved by 0.00335 0.00215 0.01446
Cl1 0.00138 -0.00115 0.00363
Cl2 -0.00054 0.00111 0.00148
Cl3 0.00066 -0.00002 -0.00103
Cl4 0.00093 -0.00095 -0.00076
Cl5 -0.00123 0.00039 -0.00203
Cl6 0.00375 -0.00003 0.00304
Cl7 0.00111 -0.00085 0.00149
Cl8 -0.00124 0.00066 0.00041
Cl9 -0.00007 0.00035 0.00040
Cl10 -0.00156 -0.00138 0.00100
Cl11 0.00041 0.00082 -0.00172
Cl12 0.00057 0.00141 -0.00241
Cl13 -0.00152 -0.00064 -0.00157
Cl14 0.00192 -0.00239 -0.00152
Cl15 0.00234 0.00049 0.00221
Cl16 -0.00783 -0.00038 -0.00160
Cl17 0.00144 -0.00289 0.00089
Cl18 -0.00164 -0.00356 0.00106
Cl19 0.00273 0.00630 -0.00123
Cl20 0.05248 -0.02057 -0.06952
Cl21 -0.00764 0.00604 0.00985
Cl22 -0.00049 0.00106 0.00152
Cl23 0.00055 0.00076 0.00199
Cl24 -0.00056 -0.00135 0.00041
K1 0.00001 0.00011 0.00001
Zn1 -0.00035 -0.00065 -0.00111
Zn2 -0.00144 -0.00127 0.00243
Zn3 -0.00013 -0.00007 -0.00245
Zn4 -0.00429 0.01084 -0.00020
Zn5 0.00203 -0.00109 0.00010
Zn6 0.00148 -0.00066 -0.00034
Cs1 -0.00018 0.00016 -0.00112
Cs2 -0.00033 0.00224 -0.00122
Cs3 0.00036 -0.00003 -0.00055
Cs4 0.00030 0.00048 0.00157
Cs5 -0.00038 0.00080 0.00038
Cs6 0.00253 0.00235 0.00027
Au1 -0.00124 -0.00013 -0.00161
Au2 0.00070 -0.00295 0.00530
Au3 -0.00013 0.00071 -0.00026
Au4 -0.04535 0.00521 0.05173
Tl1 0.00046 0.00071 0.00105

Cl20 moved by -0.00335 -0.00215 -0.01446
Cl1 0.00096 -0.00099 0.00239
Cl2 0.00071 0.00146 0.00240
Cl3 0.00168 0.00040 -0.00243
Cl4 0.00113 -0.00096 -0.00165
Cl5 -0.00153 0.00025 -0.00283
Cl6 -0.00212 0.00014 -0.00253
Cl7 0.00073 -0.00138 0.00066
Cl8 -0.00153 0.00044 -0.00172
Cl9 0.00006 0.00036 -0.00036
Cl10 -0.00159 -0.00133 0.00025
Cl11 0.00039 0.00082 -0.00157
Cl12 0.00013 0.00221 -0.00350
Cl13 -0.00235 -0.00171 -0.00039
Cl14 0.00186 -0.00120 -0.00134
Cl15 0.00237 -0.00150 0.00334
Cl16 0.00267 0.00042 0.00018
Cl17 -0.00040 -0.00133 0.00164
Cl18 0.00115 0.00016 -0.00100
Cl19 -0.00247 -0.00469 0.00065
Cl20 -0.04996 0.02475 0.06832
Cl21 0.00634 -0.00492 -0.01004
Cl22 -0.00066 0.00042 0.00026
Cl23 0.00113 -0.00018 0.00185
Cl24 -0.00065 -0.00119 0.00031
K1 -0.00008 -0.00070 0.00164
Zn1 0.00064 -0.00090 0.00224
Zn2 -0.00210 0.00256 -0.00052
Zn3 -0.00037 0.00032 -0.00133
Zn4 0.00095 -0.00979 -0.00361
Zn5 0.00218 -0.00095 0.00203
Zn6 -0.00344 -0.00115 -0.00072
Cs1 0.00047 0.00099 0.00054
Cs2 -0.00012 0.00115 -0.00011
Cs3 0.00001 0.00036 0.00105
Cs4 0.00058 0.00015 -0.00027
Cs5 0.00056 -0.00013 0.00084
Cs6 -0.00136 -0.00200 -0.00142
Au1 -0.00072 -0.00007 -0.00039
Au2 -0.00140 0.00394 -0.00412
Au3 -0.00005 0.00072 -0.00015
Au4 0.04572 -0.00612 -0.04937
Tl1 0.00048 0.00117 0.00077

Cl21 moved by 0.01500 -0.00004 0.00002
Cl1 0.00377 -0.00212 0.00627
Cl2 0.00957 0.00712 0.00938
Cl3 0.01041 0.00370 -0.00987
Cl4 0.00222 -0.00101 -0.00191
Cl5 -0.00120 0.00043 -0.00229
Cl6 0.00056 -0.00003 0.00012
Cl7 0.00077 -0.00116 0.00085
Cl8 -0.00142 0.00052 -0.00050
Cl9 -0.00011 0.00043 -0.00033
Cl10 -0.00204 -0.00129 0.00073
Cl11 0.00039 0.00089 -0.00170
Cl12 0.00017 0.00195 -0.00323
Cl13 -0.00071 -0.00060 -0.00072
Cl14 0.00194 -0.00119 -0.00121
Cl15 0.00236 -0.00037 0.00237
Cl16 -0.00204 0.00016 -0.00093
Cl17 -0.00102 -0.00241 0.00096
Cl18 -0.00009 -0.00162 -0.00039
Cl19 0.00695 0.00575 -0.00495
Cl20 0.00487 -0.00355 -0.00822
Cl21 -0.09795 -0.00742 0.01040
Cl22 -0.00122 -0.00017 -0.00057
Cl23 0.00935 -0.00790 0.00206
Cl24 -0.00094 -0.00142 0.00022
K1 0.00173 -0.00035 0.00067
Zn1 0.00054 -0.00071 0.00079
Zn2 -0.00229 -0.00203 0.00150
Zn3 0.00039 0.00205 0.00091
Zn4 0.00491 0.00369 -0.00798
Zn5 0.00274 -0.00072 0.00158
Zn6 0.04776 0.00251 0.00231
Cs1 0.00380 0.00379 0.00106
Cs2 -0.00029 0.00165 -0.00035
Cs3 -0.00005 0.00055 0.00136
Cs4 -0.00034 0.00091 -0.00020
Cs5 -0.00178 -0.00028 0.00057
Cs6 0.00163 -0.00023 -0.00118
Au1 -0.00110 -0.00047 -0.00194
Au2 -0.00020 0.00048 0.00090
Au3 -0.00006 0.00062 -0.00013
Au4 -0.00215 -0.00119 0.00230
Tl1 0.00014 0.00105 0.00128

Cl21 moved by -0.01500 0.00004 -0.00002
Cl1 -0.00138 -0.00004 -0.00017
Cl2 -0.00956 -0.00465 -0.00561
Cl3 -0.00825 -0.00339 0.00656
Cl4 -0.00015 -0.00090 -0.00051
Cl5 -0.00156 0.00022 -0.00256
Cl6 0.00114 0.00014 0.00047
Cl7 0.00107 -0.00107 0.00130
Cl8 -0.00136 0.00058 -0.00081
Cl9 0.00011 0.00028 0.00037
Cl10 -0.00113 -0.00141 0.00052
Cl11 0.00041 0.00075 -0.00159
Cl12 0.00053 0.00167 -0.00267
Cl13 -0.00316 -0.00175 -0.00124
Cl14 0.00182 -0.00238 -0.00164
Cl15 0.00234 -0.00063 0.00319
Cl16 -0.00334 -0.00013 -0.00049
Cl17 0.00206 -0.00182 0.00165
Cl18 -0.00041 -0.00178 0.00045
Cl19 -0.00658 -0.00406 0.00432
Cl20 -0.00052 0.00772 0.00586
Cl21 0.10228 0.00856 -0.01037
Cl22 0.00008 0.00165 0.00234
Cl23 -0.00786 0.00864 0.00175
Cl24 -0.00027 -0.00112 0.00050
K1 -0.00180 -0.00023 0.00098
Zn1 -0.00024 -0.00083 0.00033
Zn2 -0.00124 0.00329 0.00041
Zn3 -0.00091 -0.00180 -0.00469
Zn4 -0.00826 -0.00250 0.00395
Zn5 0.00148 -0.00131 0.00056
Zn6 -0.05494 -0.00473 -0.00357
Cs1 -0.00333 -0.00246 -0.00153
Cs2 -0.00016 0.00174 -0.00098
Cs3 0.00041 -0.00022 -0.00086
Cs4 0.00121 -0.00029 0.00151
Cs5 0.00196 0.00095 0.00065
Cs6 -0.00045 0.00060 0.00001
Au1 -0.00086 0.00027 -0.00008
Au2 -0.00051 0.00043 0.00035
Au3 -0.00012 0.00081 -0.00029
Au4 0.00063 0.00040 0.00111
Tl1 0.00079 0.00082 0.00054

Cl21 moved by 0.00007 0.01500 0.00001
Cl1 0.00020 -0.00088 0.00178
Cl2 0.00459 0.00241 0.00546
Cl3 0.00423 -0.00011 -0.00423
Cl4 0.00130 -0.00058 -0.00097
Cl5 -0.00143 0.00034 -0.00268
Cl6 0.00085 -0.00013 0.00031
Cl7 0.00083 -0.00118 0.00094
Cl8 -0.00141 0.00042 -0.00048
Cl9 -0.00002 0.00077 -0.00005
Cl10 -0.00163 -0.00098 0.00061
Cl11 0.00037 0.00105 -0.00180
Cl12 0.00041 0.00172 -0.00279
Cl13 -0.00174 -0.00075 -0.00118
Cl14 0.00195 -0.00121 -0.00138
Cl15 0.00241 -0.00013 0.00252
Cl16 -0.00299 -0.00004 -0.00039
Cl17 -0.00150 -0.00054 -0.00488
Cl18 -0.00027 -0.00189 -0.00004
Cl19 0.00315 0.00180 -0.00212
Cl20 -0.00200 0.00505 0.00498
Cl21 -0.00929 -0.02191 0.00421
Cl22 -0.00104 0.00279 0.00336
Cl23 -0.00340 0.00305 0.00179
Cl24 -0.00035 -0.00033 0.00026
K1 0.00039 0.00121 -0.00012
Zn1 0.00024 -0.00046 0.00056
Zn2 -0.00190 -0.00056 0.00136
Zn3 -0.00017 -0.00141 -0.00241
Zn4 0.00052 0.00424 -0.00599
Zn5 0.00185 -0.00178 0.00068
Zn6 0.00148 0.00214 -0.00123
Cs1 0.00414 0.00375 0.00127
Cs2 -0.00025 0.00157 -0.00059
Cs3 0.00020 0.00051 0.00035
Cs4 0.00064 0.00091 0.00077
Cs5 -0.00011 -0.00030 0.00066
Cs6 0.00066 -0.00078 -0.00083
Au1 -0.00107 -0.00006 -0.00056
Au2 -0.00043 0.00079 0.00075
Au3 -0.00009 0.00052 -0.00009
Au4 0.00022 0.00029 0.00113
Tl1 0.00043 0.00068 0.00108

Cl21 moved by -0.00007 -0.01500 -0.00001
Cl1 0.00215 -0.00126 0.00425
Cl2 -0.00442 0.00019 -0.00157
Cl3 -0.00188 0.00051 0.00077
Cl4 0.00076 -0.00133 -0.00145
Cl5 -0.00133 0.00030 -0.00218
Cl6 0.00085 0.00023 0.00028
Cl7 0.00101 -0.00105 0.00121
Cl8 -0.00137 0.00069 -0.00083
Cl9 0.00001 -0.00007 0.00010
Cl10 -0.00153 -0.00173 0.00065
Cl11 0.00043 0.00058 -0.00149
Cl12 0.00029 0.00189 -0.00311
Cl13 -0.00213 -0.00161 -0.00077
Cl14 0.00182 -0.00236 -0.00147
Cl15 0.00229 -0.00087 0.00304
Cl16 -0.00239 0.00007 -0.00103
Cl17 0.00250 -0.00367 0.00740
Cl18 -0.00023 -0.00151 0.00011
Cl19 -0.00287 -0.00020 0.00157
Cl20 0.00645 -0.00085 -0.00741
Cl21 0.00768 0.02299 -0.00504
Cl22 -0.00013 -0.00127 -0.00152
Cl23 0.00506 -0.00249 0.00205
Cl24 -0.00086 -0.00222 0.00046
K1 -0.00047 -0.00190 0.00190
Zn1 0.00005 -0.00109 0.00056
Zn2 -0.00165 0.00184 0.00055
Zn3 -0.00033 0.00168 -0.00136
Zn4 -0.00384 -0.00327 0.00253
Zn5 0.00236 -0.00026 0.00145
Zn6 -0.00312 -0.00390 0.00023
Cs1 -0.00372 -0.00255 -0.00178
Cs2 -0.00020 0.00182 -0.00074
Cs3 0.00016 -0.00018 0.00015
Cs4 0.00023 -0.00028 0.00052
Cs5 0.00029 0.00096 0.00056
Cs6 0.00052 0.00116 -0.00034
Au1 -0.00089 -0.00014 -0.00145
Au2 -0.00029 0.00013 0.00050
Au3 -0.00010 0.00091 -0.00033
Au4 -0.00175 -0.00109 0.00228
Tl1 0.00050 0.00119 0.00074

Cl21 moved by 0.00335 0.00215 0.01446
Cl1 0.00383 -0.00226 0.00589
Cl2 0.00662 0.00494 0.00449
Cl3 -0.00340 -0.00156 0.00038
Cl4 0.00132 -0.00069 -0.00126
Cl5 -0.00105 0.00036 -0.00134
Cl6 0.00125 0.00011 0.00120
Cl7 0.00114 -0.00113 0.00164
Cl8 -0.00140 0.00060 0.00024
Cl9 -0.00031 0.00067 0.00093
Cl10 -0.00137 -0.00133 0.00110
Cl11 0.00043 0.00033 -0.00099
Cl12 0.00051 0.00148 -0.00194
Cl13 -0.00198 -0.00133 -0.00104
Cl14 0.00193 -0.00175 -0.00252
Cl15 0.00195 -0.00055 0.00309
Cl16 -0.00323 -0.00002 0.00018
Cl17 0.00314 -0.00827 0.01181
Cl18 -0.00046 -0.00194 0.00062
Cl19 -0.00199 -0.00048 0.00051
Cl20 -0.00484 0.00999 0.00835
Cl21 -0.01468 -0.00040 -0.07947
Cl22 -0.00148 0.00422 0.00381
Cl23 0.00202 -0.00113 0.00026
Cl24 -0.00079 -0.00129 -0.00036
K1 -0.00006 0.00018 0.00108
Zn1 -0.00015 -0.00076 -0.00109
Zn2 -0.00175 0.00154 0.00167
Zn3 0.00087 -0.00032 -0.00038
Zn4 -0.01091 -0.00665 0.03952
Zn5 0.00161 -0.00174 -0.00077
Zn6 0.02003 0.00024 0.00602
Cs1 0.00328 0.00299 0.00195
Cs2 -0.00026 0.00191 -0.00158
Cs3 0.00038 -0.00001 -0.00097
Cs4 -0.00015 0.00051 0.00016
Cs5 -0.00003 0.00046 0.00189
Cs6 0.00036 0.00022 -0.00027
Au1 -0.00107 -0.00043 -0.00255
Au2 -0.00024 0.00025 0.00000
Au3 -0.00021 0.00124 -0.00067
Au4 0.00040 0.00115 0.00057
Tl1 0.00070 0.00065 -0.00015

Cl21 moved by -0.00335 -0.00215 -0.01446
Cl1 -0.00142 0.00009 0.00019
Cl2 -0.00653 -0.00241 -0.00061
Cl3 0.00577 0.00195 -0.00392
Cl4 0.00075 -0.00122 -0.00116
Cl5 -0.00171 0.00028 -0.00351
Cl6 0.00045 -0.00001 -0.00060
Cl7 0.00071 -0.00110 0.00051
Cl8 -0.00137 0.00050 -0.00155
Cl9 0.00030 0.00004 -0.00088
Cl10 -0.00179 -0.00137 0.00015
Cl11 0.00037 0.00130 -0.00230
Cl12 0.00020 0.00213 -0.00395
Cl13 -0.00189 -0.00103 -0.00091
Cl14 0.00184 -0.00183 -0.00034
Cl15 0.00276 -0.00045 0.00247
Cl16 -0.00214 0.00005 -0.00161
Cl17 -0.00218 0.00424 -0.00948
Cl18 -0.00004 -0.00147 -0.00055
Cl19 0.00222 0.00206 -0.00107
Cl20 0.00940 -0.00597 -0.01086
Cl21 0.01210 0.00067 0.08189
Cl22 0.00030 -0.00264 -0.00196
Cl23 -0.00030 0.00167 0.00358
Cl24 -0.00042 -0.00126 0.00108
K1 0.00000 -0.00081 0.00062
Zn1 0.00044 -0.00078 0.00221
Zn2 -0.00179 -0.00023 0.00023
Zn3 -0.00137 0.00059 -0.00336
Zn4 0.00897 0.00842 -0.04604
Zn5 0.00260 -0.00030 0.00289
Zn6 -0.02217 -0.00199 -0.00679
Cs1 -0.00288 -0.00175 -0.00250
Cs2 -0.00019 0.00148 0.00026
Cs3 -0.00001 0.00035 0.00148
Cs4 0.00104 0.00011 0.00112
Cs5 0.00020 0.00021 -0.00067
Cs6 0.00082 0.00015 -0.00091
Au1 -0.00089 0.00023 0.00053
Au2 -0.00048 0.00067 0.00126
Au3 0.00002 0.00019 0.00025
Au4 -0.00193 -0.00197 0.00285
Tl1 0.00023 0.00123 0.00196

Cl22 moved by 0.01500 -0.00004 0.00002
Cl1 0.00142 -0.00098 0.00277
Cl2 0.00003 0.00143 0.00236
Cl3 0.00131 0.00109 -0.00195
Cl4 0.01479 -0.00605 -0.00196
Cl5 -0.00101 0.00063 -0.00242
Cl6 0.00117 -0.00007 0.00068
Cl7 0.00123 -0.00198 0.00154
Cl8 -0.00033 0.00048 -0.00058
Cl9 -0.00050 -0.00109 -0.00080
Cl10 0.00663 0.00758 0.00194
Cl11 0.00048 0.00081 -0.00130
Cl12 0.00048 0.00127 0.00301
Cl13 -0.00163 -0.00120 -0.00062
Cl14 0.00197 -0.00166 -0.00164
Cl15 0.00232 -0.00052 0.00293
Cl16 -0.00286 0.00001 -0.00062
Cl17 0.00035 -0.00199 0.00145
Cl18 -0.00026 -0.00183 -0.00003
Cl19 0.00024 0.00081 -0.00042
Cl20 0.00217 0.00209 -0.00109
Cl21 -0.00124 0.00003 -0.00089
Cl22 -0.06795 0.01307 -0.03135
Cl23 0.00389 0.00256 0.00742
Cl24 -0.00048 -0.00522 0.00315
K1 0.00107 -0.00040 0.00160
Zn1 -0.00138 0.00049 -0.00045
Zn2 -0.00219 0.00067 0.00098
Zn3 0.02867 -0.01727 0.01892
Zn4 -0.00158 0.00049 -0.00179
Zn5 0.00705 0.00221 0.00516
Zn6 0.00043 -0.00273 -0.00047
Cs1 0.00367 -0.00010 -0.00176
Cs2 -0.00114 0.00195 -0.00042
Cs3 0.00471 0.00231 -0.00337
Cs4 0.00041 0.00024 -0.00029
Cs5 -0.00090 0.00091 0.00042
Cs6 0.00085 0.00016 -0.00129
Au1 -0.00114 -0.00009 -0.00117
Au2 -0.00049 0.00042 0.00057
Au3 -0.00033 0.00098 -0.00048
Au4 -0.00068 -0.00042 0.00162
Tl1 0.00072 0.00090 0.00064

Cl22 moved by -0.01500 0.00004 -0.00002
Cl1 0.00091 -0.00115 0.00325
Cl2 0.00015 0.00114 0.00154
Cl3 0.00103 -0.00073 -0.00150
Cl4 -0.01301 0.00427 -0.00043
Cl5 -0.00176 0.00000 -0.00244
Cl6 0.00053 0.00017 -0.00008
Cl7 0.00062 -0.00026 0.00061
Cl8 -0.00244 0.00062 -0.00072
Cl9 0.00053 0.00172 0.00080
Cl10 -0.00972 -0.01016 -0.00068
Cl11 0.00032 0.00082 -0.00199
Cl12 0.00017 0.00235 -0.00895
Cl13 -0.00224 -0.00115 -0.00134
Cl14 0.00179 -0.00191 -0.00121
Cl15 0.00239 -0.00048 0.00263
Cl16 -0.00252 0.00001 -0.00080
Cl17 0.00066 -0.00219 0.00108
Cl18 -0.00024 -0.00157 0.00009
Cl19 0.00002 0.00080 -0.00014
Cl20 0.00224 0.00209 -0.00127
Cl21 0.00007 0.00094 0.00052
Cl22 0.06845 -0.01300 0.03485
Cl23 -0.00224 -0.00199 -0.00366
Cl24 -0.00072 0.00262 -0.00240
K1 -0.00112 -0.00018 0.00006
Zn1 0.00169 -0.00204 0.00155
Zn2 -0.00136 0.00061 0.00093
Zn3 -0.03070 0.01890 -0.02449
Zn4 -0.00172 0.00065 -0.00189
Zn5 -0.00290 -0.00420 -0.00293
Zn6 -0.00241 0.00092 -0.00059
Cs1 -0.00307 0.00121 0.00106
Cs2 0.00068 0.00144 -0.00091
Cs3 -0.00446 -0.00210 0.00404
Cs4 0.00047 0.00039 0.00159
Cs5 0.00107 -0.00024 0.00080
Cs6 0.00033 0.00022 0.00011
Au1 -0.00082 -0.00011 -0.00084
Au2 -0.00023 0.00050 0.00068
Au3 0.00014 0.00045 0.00007
Au4 -0.00084 -0.00038 0.00179
Tl1 0.00021 0.00098 0.00120

Cl22 moved by 0.00007 0.01500 0.00001
Cl1 0.00121 -0.00059 0.00283
Cl2 0.00023 0.00192 0.00224
Cl3 0.00229 0.00236 -0.00110
Cl4 -0.00310 -0.00122 -0.00162
Cl5 -0.00128 0.00084 -0.00252
Cl6 0.00095 0.00000 0.00033
Cl7 0.00043 0.00008 0.00015
Cl8 -0.00142 0.00035 -0.00086
Cl9 -0.00266 0.00798 0.00543
Cl10 0.00698 0.00495 0.00278
Cl11 0.00036 0.00101 -0.00161
Cl12 0.00116 0.00016 -0.00129
Cl13 -0.00196 -0.00137 -0.00067
Cl14 0.00196 -0.00211 -0.00149
Cl15 0.00223 -0.00058 0.00293
Cl16 -0.00273 0.00033 -0.00074
Cl17 0.00062 -0.00230 0.00161
Cl18 -0.00030 -0.00200 -0.00002
Cl19 0.00001 0.00053 -0.00006
Cl20 0.00197 0.00242 -0.00084
Cl21 -0.00148 0.00249 0.00323
Cl22 0.01198 -0.07419 -0.01036
Cl23 0.00209 0.00046 0.00401
Cl24 -0.00268 0.00561 -0.00580
K1 -0.00007 -0.00231 0.00112
Zn1 0.00023 -0.00026 0.00152
Zn2 -0.00177 0.00113 0.00085
Zn3 -0.02320 0.01906 -0.01838
Zn4 -0.00113 0.00074 -0.00319
Zn5 0.00862 0.03163 0.02404
Zn6 -0.00196 -0.00214 -0.00210
Cs1 0.00104 0.00136 -0.00011
Cs2 -0.00026 0.00187 -0.00132
Cs3 0.00173 0.00122 -0.00112
Cs4 0.00041 0.00036 0.00035
Cs5 0.00037 -0.00021 0.00082
Cs6 0.00047 0.00024 -0.00019
Au1 -0.00099 -0.00015 -0.00087
Au2 -0.00033 0.00046 0.00061
Au3 0.00002 -0.00016 -0.00012
Au4 -0.00067 -0.00035 0.00163
Tl1 0.00063 0.00038 -0.00012

Cl22 moved by -0.00007 -0.01500 -0.00001
Cl1 0.00113 -0.00155 0.00319
Cl2 -0.00006 0.00065 0.00166
Cl3 0.00001 -0.00204 -0.00238
Cl4 0.00519 -0.00072 -0.00080
Cl5 -0.00149 -0.00020 -0.00234
Cl6 0.00075 0.00010 0.00026
Cl7 0.00143 -0.00234 0.00204
Cl8 -0.00135 0.00075 -0.00045
Cl9 0.00259 -0.00715 -0.00529
Cl10 -0.01000 -0.00759 -0.00149
Cl11 0.00044 0.00062 -0.00168
Cl12 -0.00048 0.00350 -0.00469
Cl13 -0.00191 -0.00098 -0.00128
Cl14 0.00181 -0.00147 -0.00136
Cl15 0.00248 -0.00042 0.00263
Cl16 -0.00265 -0.00031 -0.00068
Cl17 0.00039 -0.00187 0.00092
Cl18 -0.00019 -0.00140 0.00008
Cl19 0.00026 0.00109 -0.00049
Cl20 0.00245 0.00176 -0.00153
Cl21 0.00035 -0.00157 -0.00371
Cl22 -0.01303 0.07407 0.01087
Cl23 -0.00038 0.00018 -0.00011
Cl24 0.00144 -0.00806 0.00642
K1 0.00000 0.00174 0.00054
Zn1 0.00007 -0.00131 -0.00041
Zn2 -0.00177 0.00015 0.00104
Zn3 0.02191 -0.01882 0.01405
Zn4 -0.00218 0.00038 -0.00047
Zn5 -0.00376 -0.03225 -0.02008
Zn6 0.00001 0.00030 0.00107
Cs1 -0.00079 -0.00023 -0.00046
Cs2 -0.00019 0.00152 0.00001
Cs3 -0.00139 -0.00090 0.00165
Cs4 0.00047 0.00026 0.00095
Cs5 -0.00019 0.00089 0.00039
Cs6 0.00072 0.00013 -0.00099
Au1 -0.00097 -0.00005 -0.00113
Au2 -0.00039 0.00046 0.00064
Au3 -0.00020 0.00161 -0.00030
Au4 -0.00085 -0.00045 0.00178
Tl1 0.00030 0.00150 0.00193

Cl22 moved by 0.00335 0.00215 0.01446
Cl1 0.00128 -0.00076 0.00213
Cl2 0.00030 0.00165 0.00287
Cl3 0.00186 0.00174 -0.00277
Cl4 0.00654 -0.00349 -0.00324
Cl5 -0.00156 0.00015 -0.00239
Cl6 0.00155 -0.00031 0.00113
Cl7 0.00117 -0.00228 0.00140
Cl8 -0.00029 0.00037 -0.00113
Cl9 -0.00231 0.00734 0.00281
Cl10 0.00564 0.00587 0.00024
Cl11 0.00053 0.00100 -0.00105
Cl12 0.00463 -0.00028 0.01336
Cl13 -0.00168 -0.00133 0.00020
Cl14 0.00167 -0.00173 -0.00104
Cl15 0.00211 -0.00061 0.00372
Cl16 -0.00297 0.00010 -0.00017
Cl17 0.00047 -0.00202 0.00218
Cl18 -0.00050 -0.00192 0.00043
Cl19 0.00019 0.00077 0.00010
Cl20 0.00176 0.00244 -0.00043
Cl21 -0.00223 0.00299 0.00297
Cl22 -0.04539 -0.01872 -0.07815
Cl23 0.00673 0.00407 0.01020
Cl24 0.00112 -0.00945 0.00425
K1 0.00094 -0.00081 0.00280
Zn1 -0.00285 0.00222 0.00013
Zn2 -0.00198 0.00081 -0.00024
Zn3 0.01970 -0.01134 0.01750
Zn4 -0.00115 0.00041 -0.00365
Zn5 0.00978 0.02371 0.02479
Zn6 -0.00051 -0.00445 -0.00075
Cs1 -0.00095 0.00077 0.00133
Cs2 -0.00069 0.00178 -0.00069
Cs3 -0.00206 -0.00123 0.00430
Cs4 0.00036 0.00016 -0.00149
Cs5 -0.00113 0.00077 0.00077
Cs6 0.00086 0.00020 -0.00218
Au1 -0.00088 -0.00006 -0.00050
Au2 -0.00040 0.00043 0.00040
Au3 -0.00038 0.00084 -0.00055
Au4 -0.00027 -0.00036 0.00118
Tl1 0.00100 0.00055 -0.00081

Cl22 moved by -0.00335 -0.00215 -0.01446
Cl1 0.00106 -0.00137 0.00389
Cl2 -0.00013 0.00092 0.00103
Cl3 0.00048 -0.00138 -0.00068
Cl4 -0.00441 0.00157 0.00082
Cl5 -0.00121 0.00049 -0.00247
Cl6 0.00015 0.00041 -0.00054
Cl7 0.00068 0.00003 0.00075
Cl8 -0.00247 0.00073 -0.00019
Cl9 0.00229 -0.00658 -0.00277
Cl10 -0.00876 -0.00852 0.00098
Cl11 0.00027 0.00064 -0.00224
Cl12 -0.00383 0.00387 -0.01879
Cl13 -0.00219 -0.00101 -0.00216
Cl14 0.00210 -0.00184 -0.00181
Cl15 0.00260 -0.00039 0.00184
Cl16 -0.00241 -0.00008 -0.00125
Cl17 0.00055 -0.00216 0.00035
Cl18 0.00001 -0.00149 -0.00037
Cl19 0.00008 0.00084 -0.00065
Cl20 0.00266 0.00175 -0.00193
Cl21 0.00112 -0.00211 -0.00342
Cl22 0.04512 0.01688 0.07894
Cl23 -0.00520 -0.00357 -0.00657
Cl24 -0.00235 0.00698 -0.00352
K1 -0.00101 0.00022 -0.00116
Zn1 0.00313 -0.00374 0.00100
Zn2 -0.00156 0.00046 0.00214
Zn3 -0.02177 0.01270 -0.02211
Zn4 -0.00215 0.00072 -0.00003
Zn5 -0.00485 -0.02347 -0.02107
Zn6 -0.00147 0.00266 -0.00033
Cs1 0.00122 0.00038 -0.00190
Cs2 0.00024 0.00160 -0.00062
Cs3 0.00236 0.00151 -0.00376
Cs4 0.00052 0.00046 0.00279
Cs5 0.00132 -0.00010 0.00044
Cs6 0.00032 0.00017 0.00100
Au1 -0.00107 -0.00014 -0.00150
Au2 -0.00032 0.00049 0.00085
Au3 0.00020 0.00059 0.00013
Au4 -0.00125 -0.00044 0.00223
Tl1 -0.00006 0.00133 0.00264

Cl23 moved by 0.01500 -0.00004 0.00002
Cl1 0.00142 -0.00099 0.00316
Cl2 -0.00105 0.00110 0.00222
Cl3 -0.00029 -0.00055 -0.00173
Cl4 0.00200 -0.00298 -0.00534
Cl5 -0.00135 0.00027 -0.00233
Cl6 0.00084 0.00002 0.00029
Cl7 0.00099 -0.00115 0.00116
Cl8 -0.00120 0.00061 -0.00080
Cl9 -0.00027 0.00057 0.00027
Cl10 -0.00113 -0.00112 0.00063
Cl11 0.00040 0.00079 -0.00158
Cl12 0.00051 0.00168 -0.00228
Cl13 -0.00099 -0.00252 0.00077
Cl14 0.00225 -0.00198 -0.00155
Cl15 0.00255 -0.00056 0.00293
Cl16 -0.00264 0.00002 -0.00068
Cl17 0.00182 -0.00236 -0.00073
Cl18 -0.00013 -0.00163 0.00006
Cl19 0.00209 0.00140 0.00009
Cl20 0.00253 0.00194 -0.00153
Cl21 0.00811 -0.00384 -0.00034
Cl22 0.00250 0.00196 0.00621
Cl23 -0.03012 0.01923 -0.02088
Cl24 -0.00076 0.00260 0.00094
K1 -0.00012 -0.00008 0.00039
Zn1 -0.00017 -0.00071 0.00052
Zn2 -0.00275 0.00101 0.00074
Zn3 0.00811 0.00917 0.01203
Zn4 -0.00361 0.00009 0.00029
Zn5 0.00179 -0.00241 0.00002
Zn6 0.01083 -0.02456 0.00510
Cs1 -0.00196 0.00039 0.00026
Cs2 -0.00034 0.00177 -0.00052
Cs3 0.00050 0.00013 0.00022
Cs4 0.00066 0.00007 0.00003
Cs5 0.00015 0.00083 0.00074
Cs6 0.00082 0.00016 -0.00035
Au1 -0.00096 -0.00014 -0.00112
Au2 -0.00044 0.00049 0.00073
Au3 -0.00014 0.00079 -0.00026
Au4 -0.00092 -0.00046 0.00178
Tl1 0.00048 0.00098 0.00044

Cl23 moved by -0.01500 0.00004 -0.00002
Cl1 0.00092 -0.00114 0.00286
Cl2 0.00123 0.00152 0.00171
Cl3 0.00264 0.00098 -0.00178
Cl4 0.00011 0.00106 0.00292
Cl5 -0.00142 0.00037 -0.00254
Cl6 0.00086 0.00008 0.00030
Cl7 0.00085 -0.00108 0.00099
Cl8 -0.00157 0.00049 -0.00052
Cl9 0.00026 0.00013 -0.00024
Cl10 -0.00203 -0.00158 0.00062
Cl11 0.00040 0.00085 -0.00171
Cl12 0.00020 0.00194 -0.00363
Cl13 -0.00289 0.00020 -0.00277
Cl14 0.00152 -0.00159 -0.00130
Cl15 0.00216 -0.00044 0.00263
Cl16 -0.00274 0.00000 -0.00074
Cl17 -0.00080 -0.00183 0.00322
Cl18 -0.00037 -0.00177 0.00000
Cl19 -0.00188 0.00019 -0.00067
Cl20 0.00188 0.00224 -0.00083
Cl21 -0.00912 0.00471 -0.00002
Cl22 -0.00362 -0.00048 -0.00438
Cl23 0.03223 -0.01821 0.02459
Cl24 -0.00047 -0.00517 -0.00023
K1 0.00007 -0.00051 0.00127
Zn1 0.00047 -0.00083 0.00061
Zn2 -0.00077 0.00026 0.00117
Zn3 -0.00893 -0.00883 -0.01571
Zn4 0.00034 0.00105 -0.00397
Zn5 0.00243 0.00038 0.00212
Zn6 -0.01309 0.02225 -0.00609
Cs1 0.00225 0.00076 -0.00085
Cs2 -0.00011 0.00162 -0.00080
Cs3 -0.00014 0.00021 0.00030
Cs4 0.00021 0.00056 0.00129
Cs5 0.00003 -0.00018 0.00047
Cs6 0.00037 0.00022 -0.00083
Au1 -0.00099 -0.00005 -0.00089
Au2 -0.00028 0.00044 0.00053
Au3 -0.00004 0.00064 -0.00015
Au4 -0.00061 -0.00035 0.00163
Tl1 0.00045 0.00090 0.00139

Cl23 moved by 0.00007 0.01500 0.00001
Cl1 0.00123 -0.00092 0.00264
Cl2 -0.00054 0.01407 0.00769
Cl3 0.00021 0.00991 -0.01116
Cl4 -0.00362 0.00258 0.00824
Cl5 -0.00144 0.00043 -0.00257
Cl6 0.00090 -0.00006 0.00069
Cl7 0.00089 -0.00127 0.00107
Cl8 -0.00161 0.00020 -0.00024
Cl9 0.00001 0.00094 0.00052
Cl10 -0.00148 -0.00106 0.00086
Cl11 0.00035 0.00081 -0.00153
Cl12 0.00045 0.00149 -0.00211
Cl13 -0.00363 0.00028 -0.00376
Cl14 0.00204 -0.00195 -0.00189
Cl15 0.00212 -0.00057 0.00267
Cl16 -0.00264 0.00028 -0.00040
Cl17 0.00031 -0.00294 0.00198
Cl18 -0.00021 -0.00188 0.00026
Cl19 0.00006 -0.00006 0.00003
Cl20 0.00190 0.00243 -0.00067
Cl21 -0.00877 0.00326 -0.00013
Cl22 0.00169 0.00087 0.00431
Cl23 0.01771 -0.11302 -0.01872
Cl24 0.00506 0.01291 0.00255
K1 0.00029 -0.00219 0.00079
Zn1 0.00013 -0.00024 -0.00008
Zn2 -0.00109 0.00179 0.00143
Zn3 0.00697 0.01921 0.01797
Zn4 -0.00042 0.00102 -0.00417
Zn5 0.00175 -0.00171 -0.00042
Zn6 -0.01890 0.05134 -0.00861
Cs1 0.00089 0.00217 0.00029
Cs2 -0.00005 0.00135 -0.00149
Cs3 0.00018 0.00126 0.00028
Cs4 0.00012 0.00142 -0.00005
Cs5 0.00024 -0.00244 0.00111
Cs6 0.00042 -0.00110 0.00057
Au1 -0.00103 0.00002 -0.00069
Au2 -0.00026 0.00051 0.00052
Au3 -0.00017 0.00063 -0.00026
Au4 -0.00064 -0.00037 0.00149
Tl1 0.00053 0.00061 0.00101

Cl23 moved by -0.00007 -0.01500 -0.00001
Cl1 0.00111 -0.00121 0.00338
Cl2 0.00074 -0.01177 -0.00394
Cl3 0.00215 -0.00967 0.00788
Cl4 0.00565 -0.00451 -0.01057
Cl5 -0.00133 0.00022 -0.00230
Cl6 0.00080 0.00016 -0.00010
Cl7 0.00095 -0.00095 0.00108
Cl8 -0.00116 0.00090 -0.00108
Cl9 -0.00001 -0.00024 -0.00048
Cl10 -0.00168 -0.00166 0.00039
Cl11 0.00045 0.00083 -0.00176
Cl12 0.00025 0.00213 -0.00380
Cl13 -0.00028 -0.00261 0.00174
Cl14 0.00172 -0.00163 -0.00096
Cl15 0.00259 -0.00043 0.00288
Cl16 -0.00274 -0.00026 -0.00102
Cl17 0.00069 -0.00123 0.00056
Cl18 -0.00028 -0.00152 -0.00020
Cl19 0.00020 0.00167 -0.00058
Cl20 0.00251 0.00176 -0.00169
Cl21 0.00768 -0.00231 -0.00022
Cl22 -0.00288 0.00060 -0.00258
Cl23 -0.01885 0.11762 0.01999
Cl24 -0.00613 -0.01517 -0.00178
K1 -0.00036 0.00159 0.00086
Zn1 0.00017 -0.00131 0.00121
Zn2 -0.00244 -0.00050 0.00048
Zn3 -0.00691 -0.01804 -0.02012
Zn4 -0.00287 0.00010 0.00048
Zn5 0.00246 -0.00030 0.00258
Zn6 0.01903 -0.05792 0.00840
Cs1 -0.00061 -0.00102 -0.00087
Cs2 -0.00040 0.00204 0.00017
Cs3 0.00019 -0.00093 0.00023
Cs4 0.00076 -0.00080 0.00134
Cs5 -0.00004 0.00309 0.00010
Cs6 0.00076 0.00148 -0.00173
Au1 -0.00092 -0.00022 -0.00131
Au2 -0.00046 0.00041 0.00074
Au3 -0.00002 0.00080 -0.00016
Au4 -0.00088 -0.00043 0.00192
Tl1 0.00040 0.00127 0.00082

Cl23 moved by 0.00335 0.00215 0.01446
Cl1 0.00122 -0.00099 0.00281
Cl2 -0.00021 0.00941 0.00485
Cl3 0.00069 -0.00413 -0.00010
Cl4 -0.00506 0.00567 0.00790
Cl5 -0.00132 0.00031 -0.00206
Cl6 0.00105 0.00003 0.00099
Cl7 0.00103 -0.00131 0.00140
Cl8 -0.00156 0.00031 -0.00009
Cl9 -0.00004 0.00095 0.00092
Cl10 -0.00114 -0.00079 0.00084
Cl11 0.00031 0.00064 -0.00112
Cl12 0.00059 0.00135 -0.00124
Cl13 -0.00032 -0.00318 0.00091
Cl14 0.00217 -0.00211 -0.00220
Cl15 0.00236 -0.00069 0.00329
Cl16 -0.00264 0.00026 -0.00023
Cl17 -0.00165 -0.00141 0.00293
Cl18 -0.00016 -0.00178 0.00060
Cl19 0.00146 0.00086 -0.00013
Cl20 0.00216 0.00232 -0.00112
Cl21 0.00028 -0.00018 -0.00189
Cl22 0.00585 0.00301 0.00951
Cl23 -0.02588 -0.03225 -0.07203
Cl24 0.00120 0.00495 0.00043
K1 -0.00045 -0.00083 0.00091
Zn1 -0.00010 -0.00030 -0.00069
Zn2 -0.00284 0.00166 0.00111
Zn3 0.01673 0.02955 0.03976
Zn4 -0.00145 -0.00073 -0.00079
Zn5 0.00149 -0.00303 -0.00144
Zn6 0.00623 -0.01331 0.00638
Cs1 -0.00017 0.00124 0.00131
Cs2 -0.00008 0.00147 -0.00188
Cs3 0.00042 0.00071 -0.00099
Cs4 0.00012 0.00057 -0.00027
Cs5 0.00022 -0.00031 0.00208
Cs6 0.00112 0.00047 -0.00052
Au1 -0.00100 -0.00006 -0.00108
Au2 -0.00026 0.00032 0.00036
Au3 -0.00024 0.00096 -0.00052
Au4 -0.00070 -0.00042 0.00150
Tl1 0.00057 0.00078 -0.00042

Cl23 moved by -0.00335 -0.00215 -0.01446
Cl1 0.00112 -0.00114 0.00321
Cl2 0.00040 -0.00687 -0.00093
Cl3 0.00164 0.00451 -0.00339
Cl4 0.00702 -0.00746 -0.01017
Cl5 -0.00145 0.00033 -0.00280
Cl6 0.00065 0.00007 -0.00040
Cl7 0.00082 -0.00092 0.00075
Cl8 -0.00121 0.00079 -0.00123
Cl9 0.00003 -0.00024 -0.00089
Cl10 -0.00202 -0.00191 0.00040
Cl11 0.00049 0.00100 -0.00217
Cl12 0.00011 0.00227 -0.00467
Cl13 -0.00359 0.00088 -0.00291
Cl14 0.00159 -0.00146 -0.00065
Cl15 0.00235 -0.00030 0.00227
Cl16 -0.00274 -0.00024 -0.00119
Cl17 0.00271 -0.00278 -0.00042
Cl18 -0.00034 -0.00163 -0.00055
Cl19 -0.00124 0.00074 -0.00043
Cl20 0.00225 0.00186 -0.00123
Cl21 -0.00150 0.00117 0.00152
Cl22 -0.00684 -0.00150 -0.00755
Cl23 0.02657 0.02964 0.07334
Cl24 -0.00242 -0.00749 0.00032
K1 0.00040 0.00023 0.00076
Zn1 0.00040 -0.00124 0.00182
Zn2 -0.00068 -0.00039 0.00079
Zn3 -0.01610 -0.02649 -0.04088
Zn4 -0.00183 0.00188 -0.00294
Zn5 0.00273 0.00097 0.00359
Zn6 -0.00832 0.01174 -0.00771
Cs1 0.00046 -0.00009 -0.00190
Cs2 -0.00037 0.00191 0.00056
Cs3 -0.00005 -0.00037 0.00151
Cs4 0.00075 0.00002 0.00146
Cs5 -0.00004 0.00097 -0.00087
Cs6 0.00006 -0.00010 -0.00067
Au1 -0.00096 -0.00014 -0.00091
Au2 -0.00045 0.00061 0.00089
Au3 0.00006 0.00047 0.00011
Au4 -0.00082 -0.00038 0.00190
Tl1 0.00036 0.00109 0.00225

Cl24 moved by 0.01500 -0.00004 0.00002
Cl1 0.00174 -0.00121 0.00263
Cl2 -0.00047 0.00175 0.00226
Cl3 0.00057 0.00026 -0.00208
Cl4 0.00784 0.00331 -0.00819
Cl5 -0.00140 0.00032 -0.00250
Cl6 0.00091 0.00011 0.00020
Cl7 0.00113 -0.00093 0.00125
Cl8 -0.00088 0.00071 -0.00099
Cl9 -0.00067 0.00032 0.00041
Cl10 -0.00073 -0.00161 0.00144
Cl11 0.00040 0.00072 -0.00179
Cl12 0.00042 0.00168 -0.00277
Cl13 -0.00109 -0.00100 -0.00071
Cl14 0.00608 -0.00280 -0.00359
Cl15 0.00252 -0.00056 0.00249
Cl16 -0.00270 0.00004 -0.00072
Cl17 0.00041 -0.00217 0.00124
Cl18 -0.00025 -0.00170 -0.00005
Cl19 0.00034 0.00049 -0.00029
Cl20 0.00231 0.00208 -0.00116
Cl21 -0.00091 0.00074 -0.00034
Cl22 -0.00048 -0.00132 0.00296
Cl23 0.00071 0.00586 0.00299
Cl24 -0.03923 -0.03916 0.01643
K1 0.00263 0.00315 0.00426
Zn1 -0.00037 -0.00091 0.00073
Zn2 -0.00277 0.00130 0.00220
Zn3 0.01580 0.03072 -0.01584
Zn4 -0.00172 0.00052 -0.00172
Zn5 0.00241 -0.00064 -0.00032
Zn6 0.00060 -0.00272 -0.00012
Cs1 -0.00112 0.00068 -0.00071
Cs2 -0.00051 0.00197 -0.00011
Cs3 0.00053 -0.00012 0.00058
Cs4 0.00043 0.00029 0.00036
Cs5 0.00829 -0.00205 0.00110
Cs6 0.00100 0.00032 -0.00153
Au1 -0.00091 -0.00013 -0.00100
Au2 -0.00040 0.00046 0.00068
Au3 -0.00013 0.00070 -0.00024
Au4 -0.00085 -0.00038 0.00180
Tl1 0.00048 0.00091 0.00077

Cl24 moved by -0.01500 0.00004 -0.00002
Cl1 0.00059 -0.00092 0.00340
Cl2 0.00064 0.00082 0.00164
Cl3 0.00178 0.00012 -0.00138
Cl4 -0.00584 -0.00527 0.00587
Cl5 -0.00136 0.00032 -0.00236
Cl6 0.00079 0.00000 0.00039
Cl7 0.00072 -0.00129 0.00090
Cl8 -0.00190 0.00039 -0.00032
Cl9 0.00066 0.00038 -0.00039
Cl10 -0.00243 -0.00110 -0.00017
Cl11 0.00040 0.00092 -0.00150
Cl12 0.00028 0.00194 -0.00314
Cl13 -0.00277 -0.00136 -0.00125
Cl14 -0.00220 -0.00082 0.00066
Cl15 0.00219 -0.00044 0.00307
Cl16 -0.00268 -0.00001 -0.00070
Cl17 0.00060 -0.00200 0.00128
Cl18 -0.00025 -0.00170 0.00011
Cl19 -0.00008 0.00111 -0.00026
Cl20 0.00210 0.00210 -0.00120
Cl21 -0.00025 0.00023 -0.00003
Cl22 -0.00073 0.00285 -0.00126
Cl23 0.00100 -0.00526 0.00086
Cl24 0.03815 0.03687 -0.01603
K1 -0.00266 -0.00362 -0.00251
Zn1 0.00067 -0.00064 0.00040
Zn2 -0.00077 0.00000 -0.00027
Zn3 -0.01597 -0.03103 0.01232
Zn4 -0.00157 0.00061 -0.00197
Zn5 0.00182 -0.00137 0.00247
Zn6 -0.00256 0.00088 -0.00095
Cs1 0.00141 0.00048 0.00013
Cs2 0.00006 0.00142 -0.00121
Cs3 -0.00017 0.00044 -0.00007
Cs4 0.00045 0.00033 0.00094
Cs5 -0.00866 0.00292 0.00006
Cs6 0.00017 0.00006 0.00040
Au1 -0.00105 -0.00007 -0.00100
Au2 -0.00032 0.00046 0.00057
Au3 -0.00005 0.00072 -0.00018
Au4 -0.00067 -0.00043 0.00162
Tl1 0.00045 0.00097 0.00106

Cl24 moved by 0.00007 0.01500 0.00001
Cl1 0.00154 -0.00065 0.00340
Cl2 -0.00084 0.00519 0.00108
Cl3 0.00042 0.00367 -0.00154
Cl4 0.00677 0.00154 -0.00595
Cl5 -0.00130 0.00036 -0.00237
Cl6 0.00081 0.00020 0.00004
Cl7 0.00102 -0.00059 0.00121
Cl8 -0.00113 0.00087 -0.00106
Cl9 0.00004 -0.00080 0.00040
Cl10 -0.00169 -0.00238 0.00089
Cl11 0.00037 0.00068 -0.00193
Cl12 0.00018 0.00184 -0.00368
Cl13 -0.00182 -0.00150 -0.00093
Cl14 0.00145 -0.00273 -0.00148
Cl15 0.00255 -0.00062 0.00260
Cl16 -0.00265 0.00003 -0.00089
Cl17 0.00034 -0.00192 0.00135
Cl18 -0.00021 -0.00163 -0.00011
Cl19 0.00041 0.00074 -0.00018
Cl20 0.00228 0.00230 -0.00131
Cl21 -0.00072 0.00143 -0.00031
Cl22 -0.00443 0.00752 -0.00766
Cl23 0.00470 0.01422 0.00534
Cl24 -0.03790 -0.10485 0.03611
K1 0.00309 0.00440 0.00474
Zn1 0.00012 -0.00143 0.00108
Zn2 -0.00211 0.00105 0.00127
Zn3 0.02978 0.07272 -0.03535
Zn4 -0.00167 -0.00021 -0.00171
Zn5 0.00296 0.00201 0.00300
Zn6 0.00076 -0.00752 0.00040
Cs1 -0.00002 0.00018 -0.00069
Cs2 -0.00033 0.00209 -0.00015
Cs3 -0.00010 -0.00063 0.00084
Cs4 0.00039 0.00000 0.00036
Cs5 -0.00157 0.00206 0.00011
Cs6 0.00048 0.00084 0.00099
Au1 -0.00105 -0.00010 -0.00134
Au2 -0.00039 0.00037 0.00069
Au3 -0.00004 0.00062 -0.00017
Au4 -0.00093 -0.00035 0.00195
Tl1 0.00044 0.00099 0.00098

Cl24 moved by -0.00007 -0.01500 -0.00001
Cl1 0.00080 -0.00149 0.00262
Cl2 0.00099 -0.00256 0.00276
Cl3 0.00190 -0.00323 -0.00188
Cl4 -0.00470 -0.00346 0.00355
Cl5 -0.00147 0.00028 -0.00249
Cl6 0.00089 -0.00010 0.00055
Cl7 0.00083 -0.00164 0.00094
Cl8 -0.00164 0.00024 -0.00026
Cl9 -0.00005 0.00150 -0.00038
Cl10 -0.00147 -0.00033 0.00036
Cl11 0.00043 0.00096 -0.00136
Cl12 0.00053 0.00177 -0.00223
Cl13 -0.00205 -0.00085 -0.00102
Cl14 0.00230 -0.00083 -0.00135
Cl15 0.00216 -0.00038 0.00297
Cl16 -0.00272 -0.00001 -0.00054
Cl17 0.00067 -0.00226 0.00118
Cl18 -0.00028 -0.00177 0.00017
Cl19 -0.00014 0.00088 -0.00037
Cl20 0.00213 0.00188 -0.00105
Cl21 -0.00042 -0.00045 -0.00007
Cl22 0.00335 -0.00617 0.00958
Cl23 -0.00314 -0.01388 -0.00159
Cl24 0.03922 0.10727 -0.03867
K1 -0.00297 -0.00481 -0.00287
Zn1 0.00017 -0.00012 0.00005
Zn2 -0.00144 0.00022 0.00063
Zn3 -0.03287 -0.07734 0.03453
Zn4 -0.00163 0.00134 -0.00196
Zn5 0.00126 -0.00405 -0.00084
Zn6 -0.00276 0.00567 -0.00147
Cs1 0.00031 0.00096 0.00011
Cs2 -0.00012 0.00130 -0.00117
Cs3 0.00047 0.00095 -0.00033
Cs4 0.00049 0.00062 0.00095
Cs5 0.00174 -0.00138 0.00110
Cs6 0.00070 -0.00045 -0.00211
Au1 -0.00091 -0.00010 -0.00067
Au2 -0.00033 0.00055 0.00057
Au3 -0.00014 0.00081 -0.00025
Au4 -0.00059 -0.00045 0.00147
Tl1 0.00050 0.00088 0.00084

Cl24 moved by 0.00335 0.00215 0.01446
Cl1 0.00165 -0.00112 0.00265
Cl2 0.00020 0.00023 0.00207
Cl3 0.00078 0.00123 -0.00288
Cl4 -0.00348 -0.00319 -0.00022
Cl5 -0.00136 0.00031 -0.00213
Cl6 0.00102 -0.00009 0.00090
Cl7 0.00114 -0.00120 0.00149
Cl8 -0.00143 0.00036 -0.00027
Cl9 -0.00011 0.00065 0.00343
Cl10 -0.00064 -0.00137 0.00121
Cl11 0.00054 0.00091 -0.00076
Cl12 0.00060 0.00137 -0.00216
Cl13 -0.00109 -0.00092 -0.00016
Cl14 0.00122 -0.00160 -0.00177
Cl15 0.00186 -0.00040 0.00341
Cl16 -0.00271 0.00016 -0.00037
Cl17 0.00024 -0.00170 0.00132
Cl18 -0.00032 -0.00180 0.00037
Cl19 0.00025 0.00099 -0.00041
Cl20 0.00208 0.00195 -0.00108
Cl21 -0.00081 0.00058 -0.00091
Cl22 0.00155 -0.00466 0.00425
Cl23 0.00195 0.00565 0.00229
Cl24 0.00081 0.01067 -0.03683
K1 0.00481 0.00613 0.00815
Zn1 -0.00027 -0.00048 -0.00038
Zn2 -0.00238 0.00035 0.00090
Zn3 -0.00589 -0.01578 0.00982
Zn4 -0.00161 0.00043 -0.00136
Zn5 0.00084 -0.00026 -0.00141
Zn6 0.00009 -0.00189 0.00164
Cs1 -0.00008 0.00081 0.00065
Cs2 -0.00009 0.00158 -0.00147
Cs3 0.00046 0.00047 -0.00034
Cs4 0.00030 0.00019 -0.00003
Cs5 0.00184 -0.00016 0.00204
Cs6 -0.00050 -0.00008 0.00880
Au1 -0.00100 -0.00010 -0.00111
Au2 -0.00025 0.00047 0.00049
Au3 -0.00032 0.00100 -0.00062
Au4 -0.00057 -0.00039 0.00145
Tl1 0.00070 0.00069 -0.00066

Cl24 moved by -0.00335 -0.00215 -0.01446
Cl1 0.00069 -0.00102 0.00337
Cl2 -0.00003 0.00237 0.00183
Cl3 0.00157 -0.00085 -0.00058
Cl4 0.00556 0.00130 -0.00225
Cl5 -0.00141 0.00033 -0.00274
Cl6 0.00068 0.00020 -0.00032
Cl7 0.00071 -0.00103 0.00066
Cl8 -0.00134 0.00074 -0.00105
Cl9 0.00010 0.00005 -0.00332
Cl10 -0.00250 -0.00134 0.00005
Cl11 0.00026 0.00072 -0.00254
Cl12 0.00011 0.00225 -0.00375
Cl13 -0.00279 -0.00144 -0.00179
Cl14 0.00255 -0.00197 -0.00106
Cl15 0.00286 -0.00060 0.00215
Cl16 -0.00267 -0.00013 -0.00105
Cl17 0.00077 -0.00248 0.00121
Cl18 -0.00018 -0.00160 -0.00031
Cl19 0.00001 0.00061 -0.00013
Cl20 0.00233 0.00224 -0.00128
Cl21 -0.00035 0.00039 0.00054
Cl22 -0.00269 0.00611 -0.00250
Cl23 -0.00025 -0.00503 0.00159
Cl24 -0.00246 -0.01382 0.03823
K1 -0.00461 -0.00635 -0.00625
Zn1 0.00056 -0.00106 0.00151
Zn2 -0.00116 0.00093 0.00099
Zn3 0.00541 0.01617 -0.01401
Zn4 -0.00168 0.00069 -0.00233
Zn5 0.00337 -0.00175 0.00356
Zn6 -0.00206 0.00005 -0.00272
Cs1 0.00037 0.00034 -0.00123
Cs2 -0.00036 0.00182 0.00016
Cs3 -0.00009 -0.00014 0.00085
Cs4 0.00059 0.00043 0.00133
Cs5 -0.00166 0.00083 -0.00082
Cs6 0.00180 0.00048 -0.01054
Au1 -0.00095 -0.00010 -0.00089
Au2 -0.00047 0.00045 0.00076
Au3 0.00014 0.00042 0.00020
Au4 -0.00095 -0.00041 0.00196
Tl1 0.00023 0.00118 0.00249

K1 moved by 0.01500 -0.00004 0.00002
Cl1 0.01289 0.00393 0.00121
Cl2 -0.00003 0.00125 0.00082
Cl3 0.00947 -0.00352 -0.00192
Cl4 0.00002 -0.00116 -0.00079
Cl5 -0.00218 0.00034 -0.00325
Cl6 0.00086 0.00001 0.00014
Cl7 0.00099 -0.00085 0.00145
Cl8 -0.00148 0.00035 -0.00104
Cl9 0.00388 0.00132 -0.00186
Cl10 0.00469 -0.00563 0.00197
Cl11 0.00048 0.00092 -0.00194
Cl12 0.00103 0.00149 -0.00300
Cl13 -0.00228 -0.00120 -0.00096
Cl14 0.00169 -0.00141 -0.00069
Cl15 0.00226 -0.00049 0.00281
Cl16 -0.00265 0.00011 -0.00078
Cl17 0.00068 -0.00217 0.00121
Cl18 -0.00043 -0.00170 0.00009
Cl19 0.00011 0.00094 -0.00021
Cl20 0.00224 0.00198 -0.00113
Cl21 0.00118 0.00089 -0.00069
Cl22 0.00052 0.00071 0.00166
Cl23 0.00074 0.00062 0.00146
Cl24 0.00201 0.00167 0.00412
K1 -0.03366 -0.00141 -0.00449
Zn1 -0.00008 -0.00043 0.00112
Zn2 -0.00117 0.00046 0.00050
Zn3 0.00055 0.00221 -0.00309
Zn4 -0.00187 0.00078 -0.00171
Zn5 -0.00313 -0.00077 0.00164
Zn6 -0.00260 -0.00346 0.00346
Cs1 0.00051 0.00098 -0.00077
Cs2 0.00061 0.00142 -0.00043
Cs3 0.00075 -0.00016 -0.00074
Cs4 0.00053 0.00023 0.00098
Cs5 0.00303 0.00025 0.00036
Cs6 0.00023 0.00030 0.00012
Au1 0.00018 -0.00013 0.00139
Au2 -0.00030 0.00054 0.00069
Au3 -0.00015 0.00065 0.00017
Au4 -0.00066 -0.00043 0.00171
Tl1 0.00055 0.00057 0.00039

K1 moved by -0.01500 0.00004 -0.00002
Cl1 -0.00978 -0.00572 0.00478
Cl2 0.00020 0.00132 0.00309
Cl3 -0.00765 0.00424 -0.00160
Cl4 0.00204 -0.00075 -0.00163
Cl5 -0.00059 0.00030 -0.00162
Cl6 0.00085 0.00009 0.00045
Cl7 0.00086 -0.00139 0.00068
Cl8 -0.00129 0.00075 -0.00028
Cl9 -0.00395 -0.00070 0.00201
Cl10 -0.00771 0.00271 -0.00062
Cl11 0.00032 0.00071 -0.00135
Cl12 -0.00032 0.00213 -0.00290
Cl13 -0.00159 -0.00115 -0.00100
Cl14 0.00209 -0.00217 -0.00216
Cl15 0.00245 -0.00051 0.00275
Cl16 -0.00272 -0.00009 -0.00064
Cl17 0.00034 -0.00201 0.00132
Cl18 -0.00007 -0.00171 -0.00003
Cl19 0.00016 0.00067 -0.00034
Cl20 0.00217 0.00220 -0.00123
Cl21 -0.00235 0.00007 0.00032
Cl22 -0.00167 0.00078 0.00012
Cl23 0.00094 -0.00005 0.00239
Cl24 -0.00327 -0.00434 -0.00351
K1 0.03330 0.00054 0.00620
Zn1 0.00036 -0.00112 0.00001
Zn2 -0.00237 0.00081 0.00140
Zn3 -0.00104 -0.00195 -0.00070
Zn4 -0.00144 0.00035 -0.00196
Zn5 0.00734 -0.00123 0.00048
Zn6 0.00064 0.00166 -0.00455
Cs1 -0.00022 0.00018 0.00018
Cs2 -0.00106 0.00196 -0.00089
Cs3 -0.00038 0.00049 0.00125
Cs4 0.00036 0.00039 0.00032
Cs5 -0.00284 0.00041 0.00083
Cs6 0.00095 0.00007 -0.00129
Au1 -0.00212 -0.00006 -0.00338
Au2 -0.00042 0.00038 0.00057
Au3 -0.00004 0.00078 -0.00059
Au4 -0.00086 -0.00038 0.00170
Tl1 0.00039 0.00131 0.00143

K1 moved by 0.00007 0.01500 0.00001
Cl1 0.00597 0.00140 0.00216
Cl2 0.00052 0.00188 0.00272
Cl3 -0.00335 0.00325 -0.00171
Cl4 0.00057 -0.00166 -0.00112
Cl5 -0.00164 0.00052 -0.00292
Cl6 0.00073 -0.00014 0.00016
Cl7 0.00037 0.00074 0.00295
Cl8 -0.00156 -0.00018 -0.00056
Cl9 0.00120 0.00277 -0.00090
Cl10 -0.00627 0.00451 -0.00129
Cl11 0.00034 0.00120 -0.00162
Cl12 0.00066 0.00026 -0.00206
Cl13 -0.00186 -0.00134 -0.00101
Cl14 0.00248 -0.00242 -0.00240
Cl15 0.00229 -0.00054 0.00255
Cl16 -0.00260 0.00025 -0.00073
Cl17 0.00075 -0.00261 0.00196
Cl18 -0.00036 -0.00197 0.00014
Cl19 -0.00031 0.00006 -0.00003
Cl20 0.00192 0.00252 -0.00076
Cl21 -0.00062 0.00210 0.00005
Cl22 -0.00068 -0.00129 0.00068
Cl23 0.00105 -0.00160 0.00160
Cl24 0.00269 0.00323 0.00527
K1 -0.00121 -0.02961 0.00326
Zn1 0.00074 0.00152 0.00127
Zn2 -0.00209 0.00157 0.00168
Zn3 0.00104 0.00397 -0.00191
Zn4 -0.00037 0.00082 -0.00467
Zn5 0.00331 0.00509 -0.00253
Zn6 -0.00376 0.00098 -0.00356
Cs1 0.00044 0.00252 -0.00002
Cs2 -0.00031 0.00156 -0.00135
Cs3 -0.00019 0.00117 0.00080
Cs4 0.00034 0.00048 0.00044
Cs5 0.00021 -0.00082 0.00066
Cs6 0.00056 0.00009 0.00017
Au1 -0.00070 -0.00005 0.00017
Au2 -0.00022 0.00054 0.00055
Au3 0.00012 -0.00072 0.00003
Au4 -0.00069 -0.00032 0.00160
Tl1 0.00048 0.00028 0.00029

K1 moved by -0.00007 -0.01500 -0.00001
Cl1 -0.00355 -0.00355 0.00386
Cl2 -0.00034 0.00069 0.00117
Cl3 0.00553 -0.00281 -0.00178
Cl4 0.00149 -0.00025 -0.00130
Cl5 -0.00113 0.00012 -0.00194
Cl6 0.00097 0.00024 0.00043
Cl7 0.00150 -0.00289 -0.00068
Cl8 -0.00121 0.00129 -0.00075
Cl9 -0.00127 -0.00214 0.00104
Cl10 0.00338 -0.00753 0.00271
Cl11 0.00046 0.00044 -0.00167
Cl12 0.00004 0.00336 -0.00385
Cl13 -0.00201 -0.00101 -0.00095
Cl14 0.00129 -0.00115 -0.00044
Cl15 0.00242 -0.00046 0.00302
Cl16 -0.00277 -0.00023 -0.00069
Cl17 0.00026 -0.00157 0.00057
Cl18 -0.00014 -0.00144 -0.00008
Cl19 0.00058 0.00155 -0.00052
Cl20 0.00249 0.00167 -0.00160
Cl21 -0.00052 -0.00102 -0.00054
Cl22 -0.00046 0.00276 0.00109
Cl23 0.00064 0.00218 0.00224
Cl24 -0.00411 -0.00598 -0.00478
K1 0.00121 0.02945 -0.00165
Zn1 -0.00045 -0.00307 -0.00015
Zn2 -0.00145 -0.00030 0.00022
Zn3 -0.00157 -0.00372 -0.00189
Zn4 -0.00292 0.00032 0.00097
Zn5 0.00091 -0.00718 0.00475
Zn6 0.00175 -0.00280 0.00249
Cs1 -0.00014 -0.00137 -0.00056
Cs2 -0.00014 0.00183 0.00003
Cs3 0.00055 -0.00085 -0.00029
Cs4 0.00054 0.00014 0.00086
Cs5 -0.00002 0.00150 0.00056
Cs6 0.00062 0.00029 -0.00134
Au1 -0.00126 -0.00015 -0.00218
Au2 -0.00050 0.00038 0.00071
Au3 -0.00031 0.00214 -0.00045
Au4 -0.00083 -0.00048 0.00181
Tl1 0.00046 0.00160 0.00154

K1 moved by 0.00335 0.00215 0.01446
Cl1 0.00369 -0.00002 0.00377
Cl2 -0.00060 0.00155 0.00107
Cl3 0.00260 -0.00052 0.00009
Cl4 0.00019 -0.00120 0.00023
Cl5 -0.00155 0.00023 -0.00256
Cl6 0.00021 -0.00019 -0.00057
Cl7 0.00023 0.00146 0.00425
Cl8 -0.00209 0.00016 -0.00053
Cl9 -0.00166 -0.00093 0.00287
Cl10 0.00076 -0.00386 0.00264
Cl11 0.00029 0.00132 -0.00258
Cl12 0.00047 0.00156 -0.00314
Cl13 -0.00186 -0.00116 -0.00194
Cl14 0.00258 -0.00252 -0.00239
Cl15 0.00268 -0.00040 0.00164
Cl16 -0.00224 -0.00022 -0.00139
Cl17 0.00031 -0.00190 0.00037
Cl18 -0.00019 -0.00155 -0.00030
Cl19 0.00044 0.00084 -0.00062
Cl20 0.00280 0.00196 -0.00204
Cl21 -0.00034 -0.00014 0.00012
Cl22 0.00039 0.00072 0.00279
Cl23 0.00042 0.00006 0.00195
Cl24 0.00360 0.00351 0.00770
K1 -0.01264 -0.00225 -0.01867
Zn1 0.00209 0.00148 0.00215
Zn2 -0.00208 0.00072 0.00258
Zn3 0.00083 0.00349 -0.00504
Zn4 -0.00224 0.00025 0.00039
Zn5 0.00171 -0.00421 0.00002
Zn6 0.00128 -0.00293 0.00013
Cs1 0.00002 0.00071 -0.00145
Cs2 0.00007 0.00141 -0.00048
Cs3 -0.00034 0.00061 -0.00009
Cs4 0.00048 0.00018 0.00161
Cs5 0.00099 0.00020 0.00026
Cs6 0.00066 0.00057 0.00134
Au1 -0.00054 0.00003 -0.00109
Au2 -0.00022 0.00054 0.00080
Au3 0.00069 -0.00015 0.00117
Au4 -0.00147 -0.00038 0.00234
Tl1 -0.00044 0.00098 0.00260

K1 moved by -0.00335 -0.00215 -0.01446
Cl1 -0.00136 -0.00212 0.00224
Cl2 0.00078 0.00101 0.00282
Cl3 -0.00024 0.00090 -0.00355
Cl4 0.00188 -0.00071 -0.00265
Cl5 -0.00121 0.00041 -0.00229
Cl6 0.00149 0.00029 0.00117
Cl7 0.00166 -0.00347 -0.00185
Cl8 -0.00069 0.00094 -0.00078
Cl9 0.00159 0.00156 -0.00277
Cl10 -0.00390 0.00110 -0.00139
Cl11 0.00051 0.00032 -0.00071
Cl12 0.00024 0.00205 -0.00276
Cl13 -0.00201 -0.00119 -0.00001
Cl14 0.00118 -0.00105 -0.00046
Cl15 0.00203 -0.00059 0.00392
Cl16 -0.00313 0.00024 -0.00004
Cl17 0.00070 -0.00228 0.00215
Cl18 -0.00031 -0.00186 0.00036
Cl19 -0.00017 0.00077 0.00007
Cl20 0.00161 0.00222 -0.00032
Cl21 -0.00081 0.00117 -0.00055
Cl22 -0.00154 0.00077 -0.00102
Cl23 0.00126 0.00052 0.00189
Cl24 -0.00510 -0.00645 -0.00725
K1 0.01287 0.00188 0.02032
Zn1 -0.00179 -0.00301 -0.00102
Zn2 -0.00146 0.00056 -0.00067
Zn3 -0.00135 -0.00325 0.00127
Zn4 -0.00106 0.00089 -0.00406
Zn5 0.00251 0.00219 0.00209
Zn6 -0.00328 0.00114 -0.00117
Cs1 0.00027 0.00043 0.00087
Cs2 -0.00052 0.00198 -0.00085
Cs3 0.00070 -0.00027 0.00058
Cs4 0.00040 0.00045 -0.00031
Cs5 -0.00082 0.00047 0.00097
Cs6 0.00052 -0.00020 -0.00252
Au1 -0.00142 -0.00022 -0.00093
Au2 -0.00049 0.00038 0.00045
Au3 -0.00087 0.00158 -0.00155
Au4 -0.00005 -0.00043 0.00107
Tl1 0.00136 0.00089 -0.00078

Zn1 moved by 0.01500 -0.00004 0.00002
Cl1 0.00223 -0.00039 0.00331
Cl2 0.00029 0.00109 0.00165
Cl3 0.00063 0.00030 -0.00227
Cl4 -0.00103 -0.00137 -0.00011
Cl5 -0.00244 0.00128 -0.00254
Cl6 0.00706 -0.00508 0.01897
Cl7 0.02045 0.01894 0.01702
Cl8 0.06949 0.03102 -0.05691
Cl9 -0.00202 0.00232 -0.00106
Cl10 0.00117 -0.00132 -0.00090
Cl11 0.00148 0.00077 -0.00026
Cl12 0.03084 -0.02647 -0.01176
Cl13 -0.00223 -0.00119 -0.00049
Cl14 0.00191 -0.00200 -0.00125
Cl15 0.00165 -0.00064 0.00307
Cl16 -0.00482 0.00005 0.00068
Cl17 0.00105 -0.00287 0.00082
Cl18 -0.00298 -0.00263 -0.00048
Cl19 -0.00011 0.00063 -0.00009
Cl20 0.00183 0.00247 -0.00167
Cl21 -0.00019 0.00058 -0.00060
Cl22 -0.00211 0.00083 -0.00188
Cl23 0.00052 0.00027 0.00174
Cl24 -0.00112 -0.00129 0.00005
K1 -0.00025 0.00029 0.00280
Zn1 -0.13177 -0.01904 0.02351
Zn2 -0.00130 0.00100 0.00067
Zn3 0.00253 -0.00073 -0.00139
Zn4 -0.00172 0.00084 -0.00057
Zn5 0.00118 -0.00676 0.01212
Zn6 -0.00108 -0.00080 0.00009
Cs1 -0.00114 0.00094 -0.00274
Cs2 0.00004 0.00423 0.00011
Cs3 0.00699 0.00003 0.00069
Cs4 0.00031 0.00060 -0.00166
Cs5 0.00033 0.00030 0.00044
Cs6 0.00026 -0.00053 -0.00062
Au1 -0.00129 -0.00153 -0.00175
Au2 0.00447 0.00252 0.00537
Au3 -0.00271 0.00382 -0.00328
Au4 0.00089 -0.00125 0.00152
Tl1 0.00270 0.00078 -0.00035

Zn1 moved by -0.01500 0.00004 -0.00002
Cl1 0.00011 -0.00175 0.00271
Cl2 -0.00011 0.00149 0.00225
Cl3 0.00172 0.00007 -0.00119
Cl4 0.00310 -0.00054 -0.00231
Cl5 -0.00032 -0.00062 -0.00232
Cl6 -0.00572 0.00512 -0.01832
Cl7 -0.01895 -0.02226 -0.01553
Cl8 -0.06895 -0.02801 0.05202
Cl9 0.00201 -0.00161 0.00110
Cl10 -0.00432 -0.00139 0.00215
Cl11 -0.00068 0.00086 -0.00302
Cl12 -0.03145 0.03217 0.00606
Cl13 -0.00164 -0.00116 -0.00146
Cl14 0.00186 -0.00158 -0.00161
Cl15 0.00306 -0.00036 0.00249
Cl16 -0.00053 -0.00002 -0.00212
Cl17 -0.00003 -0.00131 0.00171
Cl18 0.00248 -0.00079 0.00054
Cl19 0.00037 0.00097 -0.00047
Cl20 0.00258 0.00171 -0.00069
Cl21 -0.00097 0.00039 0.00022
Cl22 0.00096 0.00065 0.00366
Cl23 0.00116 0.00031 0.00211
Cl24 -0.00009 -0.00125 0.00067
K1 0.00019 -0.00088 -0.00114
Zn1 0.13078 0.01459 -0.01841
Zn2 -0.00224 0.00028 0.00124
Zn3 -0.00305 0.00099 -0.00239
Zn4 -0.00159 0.00030 -0.00310
Zn5 0.00302 0.00474 -0.00999
Zn6 -0.00090 -0.00101 -0.00115
Cs1 0.00144 0.00021 0.00217
Cs2 -0.00049 -0.00085 -0.00144
Cs3 -0.00664 0.00030 -0.00020
Cs4 0.00058 0.00003 0.00296
Cs5 -0.00015 0.00036 0.00077
Cs6 0.00093 0.00090 -0.00056
Au1 -0.00068 0.00135 -0.00025
Au2 -0.00521 -0.00158 -0.00410
Au3 0.00253 -0.00237 0.00286
Au4 -0.00242 0.00046 0.00189
Tl1 -0.00175 0.00108 0.00216

Zn1 moved by 0.00007 0.01500 0.00001
Cl1 0.00180 -0.00106 0.00217
Cl2 -0.00005 0.00156 0.00200
Cl3 0.00095 0.00059 -0.00239
Cl4 0.00087 -0.00132 -0.00069
Cl5 -0.00059 0.00022 -0.00263
Cl6 -0.00210 0.00675 -0.01523
Cl7 0.02231 0.02399 0.01889
Cl8 0.02694 0.01323 -0.02325
Cl9 0.00130 -0.00389 0.00052
Cl10 -0.00237 -0.00411 0.00226
Cl11 0.00056 -0.00282 -0.00064
Cl12 -0.02989 0.03259 0.00538
Cl13 -0.00196 -0.00138 -0.00070
Cl14 0.00186 -0.00192 -0.00102
Cl15 0.00213 -0.00074 0.00326
Cl16 -0.00358 0.00047 -0.00021
Cl17 0.00042 -0.00177 0.00142
Cl18 0.00097 -0.00083 -0.00076
Cl19 0.00035 0.00086 -0.00019
Cl20 0.00227 0.00230 -0.00109
Cl21 -0.00052 0.00080 -0.00024
Cl22 0.00068 0.00126 0.00360
Cl23 0.00090 0.00082 0.00231
Cl24 -0.00074 -0.00193 0.00079
K1 0.00031 0.00200 0.00274
Zn1 -0.01564 -0.08507 0.01828
Zn2 -0.00179 0.00085 0.00044
Zn3 -0.00080 0.00085 -0.00331
Zn4 -0.00202 0.00006 -0.00191
Zn5 -0.00025 0.00808 -0.00999
Zn6 -0.00099 -0.00171 -0.00016
Cs1 -0.00005 -0.00011 -0.00169
Cs2 0.00070 0.00448 -0.00007
Cs3 0.00083 -0.00305 0.00004
Cs4 0.00044 0.00012 0.00303
Cs5 0.00002 0.00083 0.00058
Cs6 0.00053 0.00039 -0.00131
Au1 -0.00118 -0.00075 -0.00099
Au2 -0.00248 -0.00146 0.00211
Au3 -0.00161 0.00888 -0.00331
Au4 -0.00020 -0.00055 0.00167
Tl1 0.00163 0.00249 0.00030

Zn1 moved by -0.00007 -0.01500 -0.00001
Cl1 0.00053 -0.00107 0.00386
Cl2 0.00022 0.00102 0.00190
Cl3 0.00140 -0.00022 -0.00107
Cl4 0.00120 -0.00059 -0.00173
Cl5 -0.00217 0.00041 -0.00223
Cl6 0.00381 -0.00633 0.01561
Cl7 -0.02209 -0.02778 -0.01812
Cl8 -0.02952 -0.01265 0.02188
Cl9 -0.00132 0.00461 -0.00048
Cl10 -0.00079 0.00140 -0.00099
Cl11 0.00025 0.00445 -0.00265
Cl12 0.02845 -0.02723 -0.01110
Cl13 -0.00191 -0.00097 -0.00126
Cl14 0.00191 -0.00166 -0.00183
Cl15 0.00258 -0.00026 0.00229
Cl16 -0.00180 -0.00045 -0.00122
Cl17 0.00059 -0.00240 0.00110
Cl18 -0.00146 -0.00257 0.00083
Cl19 -0.00009 0.00075 -0.00036
Cl20 0.00215 0.00189 -0.00126
Cl21 -0.00064 0.00017 -0.00013
Cl22 -0.00182 0.00023 -0.00182
Cl23 0.00078 -0.00025 0.00153
Cl24 -0.00047 -0.00062 -0.00007
K1 -0.00038 -0.00259 -0.00109
Zn1 0.01962 0.08357 -0.01569
Zn2 -0.00175 0.00043 0.00147
Zn3 0.00029 -0.00059 -0.00046
Zn4 -0.00127 0.00106 -0.00178
Zn5 0.00441 -0.01009 0.01212
Zn6 -0.00100 -0.00011 -0.00091
Cs1 0.00034 0.00126 0.00112
Cs2 -0.00113 -0.00110 -0.00126
Cs3 -0.00047 0.00339 0.00047
Cs4 0.00044 0.00049 -0.00173
Cs5 0.00017 -0.00017 0.00063
Cs6 0.00065 -0.00001 0.00014
Au1 -0.00080 0.00058 -0.00099
Au2 0.00170 0.00235 -0.00089
Au3 0.00141 -0.00750 0.00289
Au4 -0.00132 -0.00025 0.00174
Tl1 -0.00071 -0.00061 0.00153

Zn1 moved by 0.00335 0.00215 0.01446
Cl1 0.00191 -0.00172 0.00195
Cl2 0.00026 0.00082 -0.00001
Cl3 0.00115 0.00034 -0.00338
Cl4 0.00137 -0.00066 -0.00206
Cl5 -0.00110 0.00095 -0.00033
Cl6 0.01563 -0.01892 0.06916
Cl7 0.02343 0.02190 0.02144
Cl8 -0.03133 -0.01206 0.02428
Cl9 -0.00015 -0.00081 0.00092
Cl10 -0.00180 -0.00110 0.00066
Cl11 0.00118 -0.00061 0.00066
Cl12 -0.00040 0.00145 0.00224
Cl13 -0.00185 -0.00130 -0.00094
Cl14 0.00179 -0.00174 -0.00239
Cl15 0.00172 -0.00057 0.00330
Cl16 -0.00294 0.00098 0.00020
Cl17 0.00042 -0.00328 -0.00051
Cl18 -0.00232 -0.00291 0.00099
Cl19 -0.00014 0.00026 -0.00102
Cl20 0.00178 0.00183 -0.00281
Cl21 -0.00026 0.00055 -0.00199
Cl22 -0.00169 0.00176 0.00031
Cl23 0.00073 -0.00026 0.00078
Cl24 -0.00058 -0.00088 -0.00070
K1 0.00050 0.00085 0.00290
Zn1 -0.01195 0.00134 -0.11506
Zn2 -0.00180 0.00123 0.00161
Zn3 0.00031 -0.00020 0.00028
Zn4 -0.00113 0.00148 0.00161
Zn5 0.00390 -0.00175 -0.00139
Zn6 -0.00113 -0.00038 0.00203
Cs1 -0.00010 0.00000 0.00261
Cs2 -0.00074 0.00208 -0.00274
Cs3 0.00135 -0.00057 -0.00177
Cs4 -0.00119 0.00223 0.00180
Cs5 0.00001 0.00033 0.00192
Cs6 0.00023 -0.00142 0.00054
Au1 -0.00214 0.00083 -0.00191
Au2 0.00914 0.00531 0.00134
Au3 -0.00374 0.00447 -0.00540
Au4 -0.00020 -0.00051 0.00209
Tl1 0.00183 0.00067 -0.00127

Zn1 moved by -0.00335 -0.00215 -0.01446
Cl1 0.00042 -0.00041 0.00407
Cl2 -0.00009 0.00176 0.00390
Cl3 0.00120 0.00004 -0.00008
Cl4 0.00070 -0.00125 -0.00036
Cl5 -0.00167 -0.00030 -0.00453
Cl6 -0.01229 0.01744 -0.06341
Cl7 -0.02277 -0.02566 -0.01987
Cl8 0.02887 0.01338 -0.02522
Cl9 0.00014 0.00153 -0.00089
Cl10 -0.00136 -0.00160 0.00058
Cl11 -0.00039 0.00223 -0.00394
Cl12 0.00149 0.00177 -0.00827
Cl13 -0.00202 -0.00105 -0.00102
Cl14 0.00198 -0.00184 -0.00046
Cl15 0.00299 -0.00043 0.00227
Cl16 -0.00243 -0.00095 -0.00162
Cl17 0.00059 -0.00090 0.00303
Cl18 0.00183 -0.00049 -0.00094
Cl19 0.00040 0.00135 0.00046
Cl20 0.00263 0.00236 0.00046
Cl21 -0.00090 0.00042 0.00161
Cl22 0.00055 -0.00030 0.00147
Cl23 0.00095 0.00084 0.00306
Cl24 -0.00063 -0.00167 0.00142
K1 -0.00057 -0.00144 -0.00124
Zn1 0.01100 0.00032 0.11128
Zn2 -0.00174 0.00005 0.00029
Zn3 -0.00084 0.00047 -0.00407
Zn4 -0.00217 -0.00035 -0.00529
Zn5 0.00031 -0.00027 0.00359
Zn6 -0.00086 -0.00144 -0.00310
Cs1 0.00040 0.00115 -0.00320
Cs2 0.00028 0.00130 0.00141
Cs3 -0.00099 0.00090 0.00228
Cs4 0.00206 -0.00160 -0.00050
Cs5 0.00018 0.00034 -0.00070
Cs6 0.00095 0.00180 -0.00172
Au1 0.00018 -0.00102 -0.00009
Au2 -0.00980 -0.00438 -0.00006
Au3 0.00359 -0.00300 0.00501
Au4 -0.00132 -0.00029 0.00131
Tl1 -0.00090 0.00120 0.00309

Zn2 moved by 0.01500 -0.00004 0.00002
Cl1 0.00128 -0.00127 0.00289
Cl2 -0.00043 0.00111 0.00143
Cl3 0.00109 0.00045 -0.00223
Cl4 0.00138 -0.00103 -0.00169
Cl5 -0.00117 0.00042 -0.00306
Cl6 0.00062 -0.00002 0.00023
Cl7 0.00084 -0.00115 0.00112
Cl8 -0.00153 0.00050 -0.00045
Cl9 -0.00051 0.00083 0.00083
Cl10 -0.00213 -0.00146 0.00133
Cl11 -0.00021 0.00062 -0.00089
Cl12 0.00018 0.00177 -0.00263
Cl13 0.07007 0.01611 -0.00527
Cl14 0.02593 -0.01844 -0.03595
Cl15 0.02852 -0.01022 0.03935
Cl16 -0.00221 -0.00039 -0.00031
Cl17 -0.00094 -0.00393 0.00087
Cl18 0.00046 -0.00218 0.00001
Cl19 0.00686 -0.00348 0.00084
Cl20 0.00264 0.00315 -0.00109
Cl21 -0.00110 0.00037 -0.00003
Cl22 -0.00099 0.00075 0.00076
Cl23 -0.00015 0.00097 0.00092
Cl24 -0.00161 -0.00160 0.00001
K1 0.00057 -0.00062 0.00042
Zn1 0.00062 -0.00079 0.00042
Zn2 -0.12766 0.01403 0.00711
Zn3 0.00058 0.00089 -0.00053
Zn4 -0.00413 0.00283 -0.00328
Zn5 0.00296 -0.00089 0.00064
Zn6 0.00019 -0.00183 0.00001
Cs1 -0.00092 0.00169 -0.00093
Cs2 -0.00016 0.00216 0.00045
Cs3 -0.00005 0.00022 0.00024
Cs4 0.00203 -0.00289 -0.00061
Cs5 -0.00187 0.00162 0.00319
Cs6 0.00819 -0.00097 -0.00045
Au1 -0.00061 0.00008 -0.00090
Au2 -0.00037 0.00078 0.00088
Au3 -0.00001 0.00094 -0.00046
Au4 -0.00168 -0.00053 0.00187
Tl1 -0.00456 0.00137 -0.00504

Zn2 moved by -0.01500 0.00004 -0.00002
Cl1 0.00105 -0.00087 0.00313
Cl2 0.00061 0.00147 0.00247
Cl3 0.00125 -0.00007 -0.00123
Cl4 0.00069 -0.00089 -0.00073
Cl5 -0.00160 0.00022 -0.00180
Cl6 0.00108 0.00012 0.00036
Cl7 0.00100 -0.00108 0.00103
Cl8 -0.00125 0.00059 -0.00086
Cl9 0.00050 -0.00013 -0.00079
Cl10 -0.00103 -0.00125 -0.00008
Cl11 0.00101 0.00101 -0.00239
Cl12 0.00052 0.00184 -0.00327
Cl13 -0.06806 -0.01665 0.00247
Cl14 -0.02208 0.01525 0.03403
Cl15 -0.02385 0.00952 -0.03500
Cl16 -0.00316 0.00041 -0.00111
Cl17 0.00196 -0.00020 0.00167
Cl18 -0.00095 -0.00123 0.00004
Cl19 -0.00672 0.00537 -0.00144
Cl20 0.00176 0.00102 -0.00127
Cl21 -0.00007 0.00061 -0.00035
Cl22 -0.00016 0.00074 0.00101
Cl23 0.00182 -0.00038 0.00291
Cl24 0.00039 -0.00094 0.00071
K1 -0.00063 0.00003 0.00123
Zn1 -0.00032 -0.00075 0.00070
Zn2 0.11836 -0.01555 -0.00402
Zn3 -0.00108 -0.00063 -0.00324
Zn4 0.00090 -0.00173 -0.00038
Zn5 0.00125 -0.00115 0.00150
Zn6 -0.00217 0.00000 -0.00107
Cs1 0.00121 -0.00054 0.00034
Cs2 -0.00029 0.00123 -0.00177
Cs3 0.00042 0.00011 0.00027
Cs4 -0.00115 0.00350 0.00190
Cs5 0.00205 -0.00094 -0.00197
Cs6 -0.00705 0.00137 -0.00073
Au1 -0.00135 -0.00028 -0.00110
Au2 -0.00035 0.00014 0.00037
Au3 -0.00018 0.00049 0.00004
Au4 0.00016 -0.00028 0.00155
Tl1 0.00548 0.00050 0.00687

Zn2 moved by 0.00007 0.01500 0.00001
Cl1 0.00136 -0.00147 0.00335
Cl2 0.00006 0.00012 0.00196
Cl3 0.00072 -0.00033 -0.00115
Cl4 0.00106 -0.00038 -0.00117
Cl5 -0.00118 0.00000 -0.00226
Cl6 0.00064 -0.00026 0.00000
Cl7 0.00083 -0.00139 0.00106
Cl8 -0.00143 0.00054 -0.00068
Cl9 -0.00013 0.00074 0.00042
Cl10 -0.00142 -0.00107 0.00017
Cl11 0.00031 0.00110 -0.00133
Cl12 0.00036 0.00205 -0.00334
Cl13 0.01453 0.00736 -0.00101
Cl14 -0.01491 0.01714 0.02831
Cl15 -0.01044 0.00765 -0.01727
Cl16 -0.00263 -0.00093 -0.00090
Cl17 -0.00336 -0.00133 -0.00048
Cl18 -0.00073 -0.00206 -0.00131
Cl19 -0.00951 0.02786 -0.00536
Cl20 0.00146 -0.00265 -0.00228
Cl21 -0.00324 -0.00070 0.00152
Cl22 -0.00054 0.00123 0.00099
Cl23 0.00121 0.00143 0.00272
Cl24 0.00004 -0.00086 -0.00015
K1 -0.00020 0.00064 0.00081
Zn1 0.00051 -0.00056 0.00106
Zn2 0.01235 -0.06735 0.00005
Zn3 -0.00071 -0.00173 -0.00225
Zn4 0.01355 0.01044 -0.00083
Zn5 0.00191 -0.00187 0.00138
Zn6 0.00048 -0.00045 -0.00104
Cs1 0.00069 -0.00187 -0.00304
Cs2 -0.00021 0.00102 -0.00114
Cs3 0.00009 0.00034 0.00039
Cs4 -0.00223 0.00026 0.00251
Cs5 0.00172 0.00285 0.00233
Cs6 -0.00057 0.00085 -0.00101
Au1 -0.00110 -0.00022 -0.00131
Au2 -0.00006 0.00114 0.00085
Au3 -0.00018 0.00092 -0.00027
Au4 -0.00105 0.00049 0.00216
Tl1 0.00194 0.00130 -0.00244

Zn2 moved by -0.00007 -0.01500 -0.00001
Cl1 0.00097 -0.00066 0.00267
Cl2 0.00012 0.00246 0.00193
Cl3 0.00163 0.00071 -0.00231
Cl4 0.00100 -0.00154 -0.00124
Cl5 -0.00158 0.00064 -0.00261
Cl6 0.00106 0.00037 0.00060
Cl7 0.00101 -0.00084 0.00109
Cl8 -0.00135 0.00056 -0.00064
Cl9 0.00012 -0.00004 -0.00038
Cl10 -0.00174 -0.00164 0.00108
Cl11 0.00049 0.00053 -0.00196
Cl12 0.00034 0.00156 -0.00256
Cl13 -0.01851 -0.00992 -0.00097
Cl14 0.01834 -0.02084 -0.03054
Cl15 0.01531 -0.00900 0.02307
Cl16 -0.00275 0.00096 -0.00052
Cl17 0.00440 -0.00285 0.00302
Cl18 0.00023 -0.00135 0.00139
Cl19 0.01005 -0.02972 0.00568
Cl20 0.00296 0.00682 -0.00007
Cl21 0.00210 0.00168 -0.00191
Cl22 -0.00060 0.00025 0.00079
Cl23 0.00047 -0.00086 0.00112
Cl24 -0.00126 -0.00168 0.00088
K1 0.00014 -0.00123 0.00084
Zn1 -0.00022 -0.00098 0.00006
Zn2 -0.01582 0.07288 0.00006
Zn3 0.00021 0.00200 -0.00153
Zn4 -0.01693 -0.00939 -0.00284
Zn5 0.00231 -0.00016 0.00076
Zn6 -0.00247 -0.00137 -0.00002
Cs1 -0.00040 0.00304 0.00246
Cs2 -0.00024 0.00238 -0.00018
Cs3 0.00028 -0.00001 0.00012
Cs4 0.00313 0.00037 -0.00121
Cs5 -0.00153 -0.00219 -0.00110
Cs6 0.00175 -0.00049 -0.00017
Au1 -0.00086 0.00003 -0.00069
Au2 -0.00066 -0.00022 0.00041
Au3 -0.00001 0.00050 -0.00015
Au4 -0.00046 -0.00130 0.00126
Tl1 -0.00102 0.00056 0.00430

Zn2 moved by 0.00335 0.00215 0.01446
Cl1 0.00076 -0.00107 0.00128
Cl2 -0.00014 0.00114 0.00282
Cl3 0.00108 0.00004 -0.00244
Cl4 0.00082 -0.00075 -0.00268
Cl5 -0.00204 0.00085 -0.00447
Cl6 0.00064 0.00012 0.00008
Cl7 0.00091 -0.00076 0.00061
Cl8 -0.00140 0.00068 -0.00182
Cl9 0.00051 -0.00032 -0.00154
Cl10 -0.00124 -0.00145 -0.00113
Cl11 0.00017 0.00065 -0.00161
Cl12 0.00040 0.00206 -0.00373
Cl13 0.00633 0.00209 0.00372
Cl14 -0.03125 0.02850 0.06091
Cl15 0.04676 -0.01819 0.07682
Cl16 -0.00232 0.00097 -0.00018
Cl17 0.00042 -0.00336 0.00302
Cl18 -0.00069 -0.00346 -0.00067
Cl19 0.00271 -0.00343 0.00464
Cl20 0.00196 0.00265 0.00006
Cl21 -0.00055 0.00067 0.00064
Cl22 -0.00064 0.00072 -0.00030
Cl23 0.00047 0.00107 0.00195
Cl24 0.00045 -0.00099 -0.00016
K1 -0.00035 0.00047 0.00235
Zn1 0.00002 -0.00124 0.00140
Zn2 -0.01855 -0.00804 -0.14836
Zn3 -0.00041 -0.00092 -0.00060
Zn4 -0.00393 0.00100 -0.00431
Zn5 0.00124 -0.00063 0.00314
Zn6 -0.00092 -0.00166 -0.00069
Cs1 0.00043 -0.00255 0.00365
Cs2 0.00038 0.00277 0.00269
Cs3 0.00002 -0.00004 0.00150
Cs4 -0.00021 0.00047 -0.00066
Cs5 0.00287 0.00335 0.00233
Cs6 0.00234 -0.00064 -0.00508
Au1 0.00009 0.00006 0.00064
Au2 0.00045 0.00102 0.00043
Au3 0.00033 0.00050 0.00006
Au4 -0.00054 -0.00122 0.00079
Tl1 -0.00737 -0.00115 0.00490

Zn2 moved by -0.00335 -0.00215 -0.01446
Cl1 0.00158 -0.00106 0.00474
Cl2 0.00031 0.00144 0.00108
Cl3 0.00127 0.00034 -0.00101
Cl4 0.00124 -0.00116 0.00025
Cl5 -0.00073 -0.00021 -0.00040
Cl6 0.00106 -0.00002 0.00051
Cl7 0.00093 -0.00147 0.00154
Cl8 -0.00137 0.00042 0.00051
Cl9 -0.00052 0.00103 0.00159
Cl10 -0.00191 -0.00126 0.00238
Cl11 0.00063 0.00098 -0.00168
Cl12 0.00030 0.00155 -0.00217
Cl13 -0.01080 -0.00467 -0.00570
Cl14 0.03271 -0.03031 -0.06088
Cl15 -0.04534 0.01922 -0.07658
Cl16 -0.00305 -0.00095 -0.00124
Cl17 0.00059 -0.00081 -0.00051
Cl18 0.00020 0.00007 0.00074
Cl19 -0.00245 0.00538 -0.00533
Cl20 0.00245 0.00153 -0.00242
Cl21 -0.00061 0.00029 -0.00100
Cl22 -0.00051 0.00076 0.00208
Cl23 0.00121 -0.00048 0.00189
Cl24 -0.00167 -0.00156 0.00088
K1 0.00029 -0.00107 -0.00070
Zn1 0.00027 -0.00030 -0.00028
Zn2 0.02118 0.00537 0.15284
Zn3 -0.00009 0.00118 -0.00318
Zn4 0.00066 0.00015 0.00064
Zn5 0.00297 -0.00141 -0.00100
Zn6 -0.00106 -0.00016 -0.00038
Cs1 -0.00015 0.00368 -0.00420
Cs2 -0.00083 0.00063 -0.00401
Cs3 0.00034 0.00037 -0.00100
Cs4 0.00110 0.00015 0.00197
Cs5 -0.00268 -0.00266 -0.00111
Cs6 -0.00115 0.00101 0.00390
Au1 -0.00205 -0.00026 -0.00264
Au2 -0.00117 -0.00010 0.00083
Au3 -0.00052 0.00093 -0.00047
Au4 -0.00098 0.00041 0.00263
Tl1 0.00832 0.00304 -0.00310

Zn3 moved by 0.01500 -0.00004 0.00002
Cl1 0.00058 -0.00116 0.00319
Cl2 0.00068 -0.00073 0.00155
Cl3 0.00251 -0.00080 -0.00102
Cl4 0.06756 -0.01119 -0.04434
Cl5 -0.00126 0.00057 -0.00234
Cl6 0.00048 0.00002 0.00036
Cl7 0.00031 -0.00078 0.00059
Cl8 -0.00348 -0.00007 0.00040
Cl9 0.00239 -0.00147 -0.00145
Cl10 -0.00537 -0.00324 0.00017
Cl11 0.00012 0.00099 -0.00161
Cl12 -0.00079 0.00255 -0.00594
Cl13 -0.00228 -0.00103 -0.00172
Cl14 0.00033 -0.00163 -0.00107
Cl15 0.00230 -0.00036 0.00297
Cl16 -0.00255 -0.00005 -0.00077
Cl17 0.00083 -0.00204 0.00131
Cl18 -0.00009 -0.00183 0.00023
Cl19 -0.00027 0.00081 -0.00034
Cl20 0.00198 0.00208 -0.00100
Cl21 0.00007 0.00057 0.00082
Cl22 0.02985 -0.02269 0.01976
Cl23 0.00950 0.00717 0.01591
Cl24 0.01507 0.02984 -0.01381
K1 0.00075 0.00099 0.00157
Zn1 0.00294 -0.00134 0.00060
Zn2 -0.00094 0.00018 0.00066
Zn3 -0.12626 -0.01049 0.01827
Zn4 -0.00112 0.00086 -0.00267
Zn5 0.00601 0.00816 0.01078
Zn6 -0.00463 0.00372 -0.00280
Cs1 0.00666 0.00185 0.00025
Cs2 0.00083 0.00055 -0.00320
Cs3 -0.00259 0.00096 -0.00027
Cs4 0.00051 0.00048 0.00165
Cs5 0.00041 -0.00304 0.00265
Cs6 0.00057 0.00012 -0.00197
Au1 -0.00100 -0.00004 -0.00095
Au2 -0.00021 0.00052 0.00050
Au3 0.00017 0.00035 0.00003
Au4 -0.00075 -0.00035 0.00163
Tl1 0.00015 0.00100 0.00141

Zn3 moved by -0.01500 0.00004 -0.00002
Cl1 0.00175 -0.00097 0.00283
Cl2 -0.00051 0.00330 0.00235
Cl3 -0.00016 0.00117 -0.00243
Cl4 -0.06959 0.01012 0.04543
Cl5 -0.00151 0.00007 -0.00252
Cl6 0.00122 0.00008 0.00023
Cl7 0.00154 -0.00145 0.00156
Cl8 0.00071 0.00118 -0.00171
Cl9 -0.00240 0.00217 0.00149
Cl10 0.00220 0.00053 0.00106
Cl11 0.00068 0.00065 -0.00168
Cl12 0.00149 0.00107 0.00003
Cl13 -0.00160 -0.00132 -0.00023
Cl14 0.00343 -0.00195 -0.00176
Cl15 0.00241 -0.00064 0.00259
Cl16 -0.00282 0.00007 -0.00065
Cl17 0.00018 -0.00214 0.00122
Cl18 -0.00041 -0.00157 -0.00017
Cl19 0.00053 0.00080 -0.00021
Cl20 0.00243 0.00210 -0.00136
Cl21 -0.00122 0.00041 -0.00119
Cl22 -0.02950 0.02286 -0.01638
Cl23 -0.00753 -0.00654 -0.01207
Cl24 -0.01670 -0.03210 0.01434
K1 -0.00082 -0.00158 0.00008
Zn1 -0.00264 -0.00021 0.00052
Zn2 -0.00260 0.00109 0.00123
Zn3 0.12853 0.01082 -0.02701
Zn4 -0.00218 0.00027 -0.00102
Zn5 -0.00179 -0.01018 -0.00860
Zn6 0.00262 -0.00551 0.00173
Cs1 -0.00637 -0.00070 -0.00081
Cs2 -0.00129 0.00283 0.00187
Cs3 0.00296 -0.00063 0.00077
Cs4 0.00038 0.00015 -0.00034
Cs5 -0.00023 0.00374 -0.00145
Cs6 0.00061 0.00026 0.00080
Au1 -0.00095 -0.00016 -0.00105
Au2 -0.00051 0.00040 0.00075
Au3 -0.00036 0.00108 -0.00044
Au4 -0.00077 -0.00045 0.00178
Tl1 0.00078 0.00087 0.00041

Zn3 moved by 0.00007 0.01500 0.00001
Cl1 0.00105 -0.00169 0.00268
Cl2 0.00026 -0.00280 0.00122
Cl3 0.00126 -0.00450 -0.00059
Cl4 -0.00738 0.00321 0.00400
Cl5 -0.00149 0.00005 -0.00239
Cl6 0.00093 -0.00015 0.00035
Cl7 0.00104 -0.00157 0.00111
Cl8 -0.00069 0.00075 -0.00087
Cl9 -0.00110 0.00167 -0.00188
Cl10 -0.00075 0.00073 -0.00002
Cl11 0.00050 0.00106 -0.00140
Cl12 0.00083 0.00186 -0.00126
Cl13 -0.00216 0.00001 -0.00082
Cl14 0.00079 -0.00040 -0.00026
Cl15 0.00213 -0.00022 0.00311
Cl16 -0.00276 -0.00033 -0.00063
Cl17 0.00108 -0.00207 0.00053
Cl18 -0.00038 -0.00161 0.00000
Cl19 -0.00032 0.00145 -0.00055
Cl20 0.00227 0.00141 -0.00130
Cl21 0.00134 -0.00107 -0.00086
Cl22 -0.01817 0.01965 -0.00990
Cl23 0.00964 0.01847 0.02546
Cl24 0.03185 0.07614 -0.03604
K1 0.00206 0.00355 0.00326
Zn1 -0.00069 -0.00005 0.00031
Zn2 -0.00101 -0.00123 -0.00003
Zn3 -0.01342 -0.12416 0.02060
Zn4 -0.00229 0.00158 -0.00067
Zn5 0.00277 -0.00996 -0.00155
Zn6 -0.00386 0.01259 0.00049
Cs1 -0.00023 -0.00046 -0.00056
Cs2 -0.00059 0.00176 -0.00011
Cs3 0.00128 0.00066 -0.00158
Cs4 0.00082 0.00071 0.00226
Cs5 -0.00401 0.00333 -0.00035
Cs6 0.00091 -0.00056 -0.00412
Au1 -0.00087 -0.00020 -0.00093
Au2 -0.00037 0.00061 0.00069
Au3 -0.00011 0.00099 -0.00028
Au4 -0.00065 -0.00048 0.00156
Tl1 0.00048 0.00124 0.00128

Zn3 moved by -0.00007 -0.01500 -0.00001
Cl1 0.00129 -0.00045 0.00334
Cl2 -0.00009 0.00535 0.00268
Cl3 0.00108 0.00489 -0.00286
Cl4 0.01012 -0.00544 -0.00684
Cl5 -0.00127 0.00059 -0.00248
Cl6 0.00077 0.00025 0.00024
Cl7 0.00081 -0.00066 0.00104
Cl8 -0.00208 0.00035 -0.00045
Cl9 0.00108 -0.00096 0.00190
Cl10 -0.00242 -0.00344 0.00127
Cl11 0.00030 0.00058 -0.00189
Cl12 -0.00013 0.00175 -0.00464
Cl13 -0.00170 -0.00237 -0.00113
Cl14 0.00297 -0.00317 -0.00259
Cl15 0.00258 -0.00078 0.00245
Cl16 -0.00262 0.00035 -0.00079
Cl17 -0.00007 -0.00211 0.00199
Cl18 -0.00012 -0.00180 0.00006
Cl19 0.00059 0.00015 0.00000
Cl20 0.00214 0.00277 -0.00106
Cl21 -0.00251 0.00204 0.00050
Cl22 0.01756 -0.01818 0.01214
Cl23 -0.00851 -0.01876 -0.02309
Cl24 -0.03060 -0.07392 0.03395
K1 -0.00211 -0.00413 -0.00162
Zn1 0.00099 -0.00149 0.00082
Zn2 -0.00253 0.00251 0.00194
Zn3 0.00986 0.12086 -0.02002
Zn4 -0.00100 -0.00045 -0.00302
Zn5 0.00143 0.00790 0.00367
Zn6 0.00187 -0.01446 -0.00165
Cs1 0.00052 0.00162 -0.00002
Cs2 0.00014 0.00162 -0.00122
Cs3 -0.00091 -0.00033 0.00210
Cs4 0.00006 -0.00009 -0.00096
Cs5 0.00417 -0.00265 0.00154
Cs6 0.00027 0.00093 0.00295
Au1 -0.00109 0.00000 -0.00107
Au2 -0.00035 0.00031 0.00057
Au3 -0.00008 0.00044 -0.00013
Au4 -0.00088 -0.00032 0.00186
Tl1 0.00045 0.00064 0.00055

Zn3 moved by 0.00335 0.00215 0.01446
Cl1 0.00101 -0.00100 0.00399
Cl2 0.00028 -0.00240 0.00031
Cl3 0.00145 -0.00151 0.00289
Cl4 -0.02820 0.00365 0.02310
Cl5 -0.00127 0.00047 -0.00282
Cl6 0.00039 0.00022 -0.00101
Cl7 0.00063 -0.00035 0.00059
Cl8 -0.00137 0.00109 -0.00153
Cl9 0.00006 -0.00283 -0.00280
Cl10 -0.00325 -0.00320 0.00058
Cl11 0.00041 0.00101 -0.00274
Cl12 -0.00042 0.00289 -0.00567
Cl13 -0.00338 -0.00058 -0.00324
Cl14 0.00195 -0.00174 -0.00086
Cl15 0.00252 -0.00026 0.00140
Cl16 -0.00260 -0.00030 -0.00163
Cl17 0.00153 -0.00280 -0.00007
Cl18 -0.00017 -0.00150 -0.00098
Cl19 -0.00057 0.00080 -0.00036
Cl20 0.00257 0.00175 -0.00178
Cl21 0.00253 -0.00024 0.00088
Cl22 0.02506 -0.01785 0.02101
Cl23 0.01688 0.02147 0.04170
Cl24 -0.00634 -0.01736 0.01254
K1 -0.00070 0.00054 -0.00155
Zn1 0.00113 -0.00217 0.00280
Zn2 -0.00018 -0.00008 0.00179
Zn3 -0.00824 0.00164 -0.10027
Zn4 -0.00226 0.00184 -0.00127
Zn5 0.00800 0.00444 0.00997
Zn6 -0.00813 0.01340 -0.00587
Cs1 0.00197 -0.00070 -0.00391
Cs2 -0.00057 0.00226 0.00142
Cs3 -0.00115 -0.00223 0.00256
Cs4 0.00107 0.00080 0.00433
Cs5 0.00212 -0.00018 -0.00149
Cs6 -0.00041 -0.00057 0.00168
Au1 -0.00099 -0.00018 -0.00139
Au2 -0.00050 0.00057 0.00107
Au3 0.00034 0.00025 0.00039
Au4 -0.00123 -0.00043 0.00231
Tl1 -0.00001 0.00140 0.00389

Zn3 moved by -0.00335 -0.00215 -0.01446
Cl1 0.00133 -0.00113 0.00204
Cl2 -0.00010 0.00498 0.00358
Cl3 0.00090 0.00189 -0.00635
Cl4 0.02965 -0.00550 -0.02569
Cl5 -0.00149 0.00017 -0.00205
Cl6 0.00131 -0.00012 0.00160
Cl7 0.00121 -0.00188 0.00156
Cl8 -0.00141 0.00001 0.00023
Cl9 -0.00009 0.00352 0.00281
Cl10 0.00007 0.00050 0.00068
Cl11 0.00039 0.00063 -0.00055
Cl12 0.00111 0.00073 -0.00023
Cl13 -0.00047 -0.00178 0.00130
Cl14 0.00183 -0.00184 -0.00200
Cl15 0.00219 -0.00074 0.00415
Cl16 -0.00278 0.00032 0.00021
Cl17 -0.00053 -0.00138 0.00260
Cl18 -0.00032 -0.00190 0.00104
Cl19 0.00084 0.00081 -0.00020
Cl20 0.00184 0.00244 -0.00059
Cl21 -0.00370 0.00121 -0.00125
Cl22 -0.02473 0.01833 -0.01847
Cl23 -0.01629 -0.02352 -0.04050
Cl24 0.00499 0.01445 -0.01127
K1 0.00064 -0.00113 0.00319
Zn1 -0.00083 0.00063 -0.00168
Zn2 -0.00337 0.00136 0.00012
Zn3 0.00799 0.00262 0.09792
Zn4 -0.00104 -0.00071 -0.00241
Zn5 -0.00368 -0.00650 -0.00779
Zn6 0.00616 -0.01528 0.00481
Cs1 -0.00167 0.00186 0.00334
Cs2 0.00011 0.00112 -0.00275
Cs3 0.00151 0.00256 -0.00205
Cs4 -0.00019 -0.00018 -0.00302
Cs5 -0.00193 0.00085 0.00272
Cs6 0.00160 0.00096 -0.00285
Au1 -0.00097 -0.00001 -0.00062
Au2 -0.00022 0.00035 0.00018
Au3 -0.00052 0.00118 -0.00081
Au4 -0.00030 -0.00037 0.00110
Tl1 0.00094 0.00048 -0.00206

Zn4 moved by 0.01500 -0.00004 0.00002
Cl1 0.00157 -0.00102 0.00299
Cl2 -0.00322 -0.00007 0.00211
Cl3 0.00030 0.00001 -0.00090
Cl4 0.00050 -0.00082 -0.00105
Cl5 -0.00116 0.00019 -0.00205
Cl6 0.00072 -0.00025 -0.00038
Cl7 0.00092 -0.00091 0.00103
Cl8 -0.00116 0.00071 -0.00098
Cl9 -0.00022 0.00045 0.00041
Cl10 -0.00124 -0.00146 0.00042
Cl11 0.00016 0.00160 -0.00211
Cl12 0.00030 0.00185 -0.00288
Cl13 -0.00526 -0.00405 0.00034
Cl14 0.00362 -0.00440 -0.00308
Cl15 0.00424 -0.00139 0.00469
Cl16 -0.00308 0.00039 -0.00048
Cl17 0.05064 -0.04989 0.03989
Cl18 0.00051 -0.00153 0.00097
Cl19 0.05625 0.01829 0.00462
Cl20 0.00728 -0.01051 -0.00322
Cl21 0.00608 0.00258 -0.01220
Cl22 -0.00050 0.00126 0.00131
Cl23 -0.00113 0.00151 0.00239
Cl24 -0.00068 -0.00129 0.00042
K1 -0.00024 0.00098 0.00008
Zn1 0.00008 -0.00115 0.00118
Zn2 -0.00424 0.01589 -0.00312
Zn3 0.00028 -0.00052 -0.00255
Zn4 -0.12524 0.03474 -0.02776
Zn5 0.00178 -0.00145 0.00082
Zn6 0.00610 -0.00074 -0.00446
Cs1 -0.00097 0.00049 0.00293
Cs2 -0.00062 0.00168 -0.00065
Cs3 0.00033 0.00006 -0.00025
Cs4 0.00670 -0.00003 0.00033
Cs5 0.00130 0.00063 0.00127
Cs6 0.00013 -0.00147 -0.00075
Au1 -0.00087 -0.00013 -0.00128
Au2 -0.00197 0.00162 0.00195
Au3 -0.00018 0.00029 0.00005
Au4 0.00104 -0.00295 0.00044
Tl1 0.00114 0.00078 -0.00052

Zn4 moved by -0.01500 0.00004 -0.00002
Cl1 0.00077 -0.00111 0.00302
Cl2 0.00342 0.00266 0.00176
Cl3 0.00204 0.00036 -0.00256
Cl4 0.00157 -0.00110 -0.00137
Cl5 -0.00161 0.00045 -0.00281
Cl6 0.00097 0.00034 0.00097
Cl7 0.00092 -0.00132 0.00111
Cl8 -0.00161 0.00039 -0.00034
Cl9 0.00021 0.00025 -0.00037
Cl10 -0.00192 -0.00125 0.00083
Cl11 0.00064 0.00004 -0.00119
Cl12 0.00041 0.00177 -0.00303
Cl13 0.00140 0.00171 -0.00230
Cl14 0.00016 0.00082 0.00023
Cl15 0.00046 0.00038 0.00087
Cl16 -0.00229 -0.00036 -0.00094
Cl17 -0.05109 0.04817 -0.03944
Cl18 -0.00100 -0.00187 -0.00091
Cl19 -0.05198 -0.01437 -0.00494
Cl20 -0.00316 0.01492 0.00092
Cl21 -0.00710 -0.00170 0.01193
Cl22 -0.00065 0.00022 0.00046
Cl23 0.00281 -0.00094 0.00144
Cl24 -0.00054 -0.00125 0.00030
K1 0.00018 -0.00156 0.00157
Zn1 0.00021 -0.00040 -0.00005
Zn2 0.00070 -0.01456 0.00502
Zn3 -0.00078 0.00078 -0.00123
Zn4 0.11956 -0.03858 0.02569
Zn5 0.00243 -0.00059 0.00132
Zn6 -0.00809 -0.00107 0.00348
Cs1 0.00125 0.00066 -0.00351
Cs2 0.00017 0.00171 -0.00067
Cs3 0.00003 0.00027 0.00076
Cs4 -0.00582 0.00067 0.00097
Cs5 -0.00112 0.00003 -0.00005
Cs6 0.00106 0.00183 -0.00043
Au1 -0.00109 -0.00007 -0.00072
Au2 0.00125 -0.00069 -0.00068
Au3 -0.00001 0.00113 -0.00047
Au4 -0.00259 0.00214 0.00297
Tl1 -0.00020 0.00109 0.00234

Zn4 moved by 0.00007 0.01500 0.00001
Cl1 0.00130 -0.00090 0.00322
Cl2 -0.00111 0.00249 0.00230
Cl3 0.00103 0.00036 -0.00174
Cl4 0.00101 -0.00124 -0.00154
Cl5 -0.00146 0.00021 -0.00250
Cl6 0.00026 0.00101 -0.00035
Cl7 0.00098 -0.00145 0.00098
Cl8 -0.00146 0.00068 -0.00139
Cl9 0.00003 0.00033 -0.00004
Cl10 -0.00152 -0.00149 0.00052
Cl11 0.00054 -0.00005 -0.00110
Cl12 0.00020 0.00214 -0.00295
Cl13 -0.00277 -0.00306 -0.00043
Cl14 0.00182 -0.00591 -0.00213
Cl15 0.00195 -0.00350 0.00430
Cl16 -0.00083 -0.00017 -0.00299
Cl17 -0.05155 0.04945 -0.03857
Cl18 0.00032 -0.00010 0.00025
Cl19 0.02224 0.01099 0.00199
Cl20 -0.00434 0.06189 0.00146
Cl21 0.00260 0.00435 -0.00945
Cl22 -0.00065 0.00093 0.00072
Cl23 0.00035 0.00076 0.00062
Cl24 -0.00065 -0.00204 0.00035
K1 0.00019 -0.00004 0.00040
Zn1 0.00042 -0.00127 0.00153
Zn2 0.00057 0.01063 -0.00064
Zn3 0.00004 0.00114 -0.00079
Zn4 0.03421 -0.12812 0.03721
Zn5 0.00197 -0.00096 0.00120
Zn6 0.00105 -0.00327 -0.00045
Cs1 0.00031 0.00041 0.00233
Cs2 -0.00003 0.00158 -0.00095
Cs3 0.00021 -0.00008 0.00077
Cs4 -0.00085 -0.00167 -0.00096
Cs5 -0.00069 0.00127 -0.00010
Cs6 0.00186 0.00456 -0.00034
Au1 -0.00099 -0.00020 -0.00100
Au2 0.00035 -0.00204 0.00060
Au3 -0.00020 0.00138 -0.00055
Au4 -0.00731 -0.00155 0.00956
Tl1 0.00059 0.00257 0.00064

Zn4 moved by -0.00007 -0.01500 -0.00001
Cl1 0.00104 -0.00124 0.00280
Cl2 0.00129 0.00007 0.00159
Cl3 0.00131 0.00001 -0.00171
Cl4 0.00105 -0.00067 -0.00088
Cl5 -0.00130 0.00043 -0.00236
Cl6 0.00144 -0.00091 0.00095
Cl7 0.00086 -0.00078 0.00117
Cl8 -0.00132 0.00042 0.00007
Cl9 -0.00004 0.00037 0.00008
Cl10 -0.00164 -0.00121 0.00073
Cl11 0.00026 0.00169 -0.00219
Cl12 0.00050 0.00147 -0.00295
Cl13 -0.00110 0.00072 -0.00153
Cl14 0.00193 0.00232 -0.00073
Cl15 0.00274 0.00249 0.00128
Cl16 -0.00453 0.00019 0.00157
Cl17 0.05023 -0.05255 0.03934
Cl18 -0.00082 -0.00330 -0.00018
Cl19 -0.02132 -0.00938 -0.00246
Cl20 0.00995 -0.06291 -0.00475
Cl21 -0.00369 -0.00317 0.00877
Cl22 -0.00049 0.00056 0.00106
Cl23 0.00133 -0.00017 0.00323
Cl24 -0.00056 -0.00050 0.00037
K1 -0.00025 -0.00054 0.00125
Zn1 -0.00012 -0.00027 -0.00040
Zn2 -0.00403 -0.00933 0.00253
Zn3 -0.00055 -0.00089 -0.00299
Zn4 -0.03725 0.13319 -0.03796
Zn5 0.00224 -0.00107 0.00094
Zn6 -0.00297 0.00147 -0.00061
Cs1 -0.00002 0.00073 -0.00290
Cs2 -0.00042 0.00181 -0.00038
Cs3 0.00015 0.00041 -0.00027
Cs4 0.00173 0.00229 0.00226
Cs5 0.00089 -0.00060 0.00132
Cs6 -0.00068 -0.00420 -0.00085
Au1 -0.00097 0.00000 -0.00101
Au2 -0.00106 0.00296 0.00067
Au3 0.00002 0.00005 0.00014
Au4 0.00581 0.00072 -0.00621
Tl1 0.00035 -0.00070 0.00118

Zn4 moved by 0.00335 0.00215 0.01446
Cl1 0.00025 -0.00059 0.00097
Cl2 0.00134 0.00274 0.00579
Cl3 0.00427 0.00120 -0.00409
Cl4 0.00102 -0.00129 -0.00200
Cl5 -0.00171 0.00001 -0.00374
Cl6 -0.00014 -0.00005 -0.00168
Cl7 0.00048 -0.00128 -0.00004
Cl8 -0.00158 0.00055 -0.00305
Cl9 0.00021 0.00022 -0.00111
Cl10 -0.00168 -0.00141 -0.00035
Cl11 0.00028 0.00144 -0.00228
Cl12 0.00002 0.00246 -0.00439
Cl13 -0.00314 -0.00252 0.00023
Cl14 0.00222 -0.00378 -0.00016
Cl15 0.00371 -0.00069 0.00370
Cl16 -0.00223 -0.00056 -0.00136
Cl17 0.04213 -0.04175 0.03515
Cl18 0.00094 -0.00111 -0.00061
Cl19 0.01710 0.00602 0.00487
Cl20 0.00132 0.01145 0.00036
Cl21 -0.00510 -0.00288 0.04191
Cl22 -0.00052 -0.00043 -0.00067
Cl23 0.00238 -0.00162 0.00278
Cl24 -0.00051 -0.00127 0.00081
K1 0.00006 -0.00270 0.00320
Zn1 0.00138 -0.00100 0.00401
Zn2 -0.00339 0.00642 -0.00247
Zn3 -0.00088 0.00127 -0.00131
Zn4 -0.04804 0.02565 -0.08563
Zn5 0.00239 -0.00051 0.00368
Zn6 -0.01554 -0.00178 -0.00438
Cs1 0.00253 0.00310 0.00318
Cs2 -0.00017 0.00096 0.00089
Cs3 -0.00037 0.00061 0.00251
Cs4 0.00325 0.00027 -0.00038
Cs5 -0.00022 -0.00014 -0.00020
Cs6 0.00153 -0.00078 -0.00199
Au1 -0.00039 0.00010 0.00081
Au2 -0.00113 0.00126 0.00182
Au3 0.00005 0.00011 0.00036
Au4 -0.00237 0.00101 0.00355
Tl1 0.00023 0.00128 0.00132

Zn4 moved by -0.00335 -0.00215 -0.01446
Cl1 0.00209 -0.00154 0.00504
Cl2 -0.00116 -0.00017 -0.00188
Cl3 -0.00192 -0.00083 0.00064
Cl4 0.00103 -0.00063 -0.00041
Cl5 -0.00106 0.00064 -0.00113
Cl6 0.00184 0.00014 0.00227
Cl7 0.00137 -0.00094 0.00219
Cl8 -0.00118 0.00055 0.00176
Cl9 -0.00022 0.00048 0.00115
Cl10 -0.00147 -0.00130 0.00160
Cl11 0.00052 0.00020 -0.00102
Cl12 0.00069 0.00115 -0.00151
Cl13 -0.00072 0.00018 -0.00220
Cl14 0.00154 0.00022 -0.00267
Cl15 0.00100 -0.00031 0.00185
Cl16 -0.00315 0.00059 -0.00007
Cl17 -0.04253 0.03931 -0.03296
Cl18 -0.00145 -0.00230 0.00066
Cl19 -0.01678 -0.00437 -0.00569
Cl20 0.00313 -0.00703 -0.00257
Cl21 0.00272 0.00331 -0.03953
Cl22 -0.00062 0.00191 0.00244
Cl23 -0.00069 0.00220 0.00107
Cl24 -0.00070 -0.00127 -0.00008
K1 -0.00013 0.00211 -0.00155
Zn1 -0.00110 -0.00054 -0.00290
Zn2 -0.00015 -0.00520 0.00439
Zn3 0.00037 -0.00101 -0.00249
Zn4 0.04731 -0.02597 0.07956
Zn5 0.00182 -0.00152 -0.00155
Zn6 0.01352 -0.00004 0.00329
Cs1 -0.00222 -0.00193 -0.00374
Cs2 -0.00028 0.00244 -0.00222
Cs3 0.00074 -0.00029 -0.00202
Cs4 -0.00237 0.00037 0.00170
Cs5 0.00041 0.00080 0.00140
Cs6 -0.00035 0.00114 0.00082
Au1 -0.00157 -0.00030 -0.00281
Au2 0.00041 -0.00034 -0.00050
Au3 -0.00023 0.00130 -0.00078
Au4 0.00084 -0.00184 -0.00009
Tl1 0.00071 0.00059 0.00051

Zn5 moved by 0.01500 -0.00004 0.00002
Cl1 0.00068 -0.00228 0.00323
Cl2 -0.00003 0.00114 0.00166
Cl3 0.00100 0.00024 -0.00240
Cl4 -0.00240 -0.00098 -0.00186
Cl5 -0.00251 0.00034 -0.00272
Cl6 0.00098 -0.00006 0.00007
Cl7 0.00162 -0.00058 0.00138
Cl8 -0.00261 0.00230 -0.00185
Cl9 0.05584 -0.04578 -0.00724
Cl10 0.07918 0.03486 -0.03376
Cl11 0.00104 0.00020 -0.00247
Cl12 0.00319 0.00237 -0.00526
Cl13 -0.00217 -0.00133 0.00011
Cl14 0.00164 -0.00146 -0.00016
Cl15 0.00164 -0.00063 0.00333
Cl16 -0.00235 0.00110 -0.00069
Cl17 0.00051 -0.00207 0.00112
Cl18 -0.00094 -0.00188 0.00025
Cl19 0.00012 0.00094 -0.00001
Cl20 0.00226 0.00202 -0.00126
Cl21 0.00005 0.00023 -0.00081
Cl22 0.00448 0.00688 0.00643
Cl23 0.00052 -0.00006 0.00141
Cl24 -0.00031 -0.00043 -0.00115
K1 -0.00526 0.00089 0.00146
Zn1 -0.00078 -0.00314 0.00299
Zn2 -0.00092 0.00044 -0.00011
Zn3 0.00364 0.00078 0.00314
Zn4 -0.00197 0.00043 -0.00145
Zn5 -0.14428 0.00202 0.03907
Zn6 -0.00121 -0.00044 0.00032
Cs1 0.00061 -0.00183 -0.00252
Cs2 0.00515 0.00221 0.00119
Cs3 0.00206 0.00196 -0.00088
Cs4 0.00033 0.00040 0.00106
Cs5 0.00190 0.00050 -0.00011
Cs6 0.00038 0.00024 -0.00027
Au1 -0.00048 -0.00004 -0.00023
Au2 0.00000 0.00059 0.00086
Au3 -0.00074 0.00118 -0.00011
Au4 -0.00065 -0.00043 0.00167
Tl1 0.00077 -0.00087 -0.00344

Zn5 moved by -0.01500 0.00004 -0.00002
Cl1 0.00166 0.00016 0.00279
Cl2 0.00021 0.00143 0.00224
Cl3 0.00134 0.00014 -0.00105
Cl4 0.00447 -0.00094 -0.00053
Cl5 -0.00026 0.00031 -0.00214
Cl6 0.00073 0.00016 0.00052
Cl7 0.00023 -0.00165 0.00077
Cl8 -0.00017 -0.00118 0.00052
Cl9 -0.05836 0.04974 0.00799
Cl10 -0.07766 -0.03475 0.03239
Cl11 -0.00023 0.00144 -0.00081
Cl12 -0.00253 0.00156 -0.00116
Cl13 -0.00170 -0.00102 -0.00206
Cl14 0.00213 -0.00212 -0.00269
Cl15 0.00307 -0.00037 0.00223
Cl16 -0.00303 -0.00108 -0.00073
Cl17 0.00050 -0.00211 0.00140
Cl18 0.00044 -0.00152 -0.00020
Cl19 0.00014 0.00066 -0.00054
Cl20 0.00215 0.00217 -0.00110
Cl21 -0.00121 0.00074 0.00044
Cl22 -0.00547 -0.00531 -0.00453
Cl23 0.00116 0.00064 0.00243
Cl24 -0.00091 -0.00212 0.00187
K1 0.00520 -0.00150 0.00020
Zn1 0.00103 0.00159 -0.00185
Zn2 -0.00262 0.00084 0.00202
Zn3 -0.00412 -0.00055 -0.00697
Zn4 -0.00132 0.00070 -0.00224
Zn5 0.14624 -0.01047 -0.03458
Zn6 -0.00077 -0.00138 -0.00139
Cs1 -0.00032 0.00297 0.00192
Cs2 -0.00558 0.00120 -0.00251
Cs3 -0.00170 -0.00167 0.00139
Cs4 0.00055 0.00022 0.00024
Cs5 -0.00172 0.00017 0.00133
Cs6 0.00080 0.00013 -0.00091
Au1 -0.00148 -0.00016 -0.00178
Au2 -0.00072 0.00033 0.00040
Au3 0.00055 0.00023 -0.00032
Au4 -0.00087 -0.00037 0.00174
Tl1 0.00017 0.00274 0.00524

Zn5 moved by 0.00007 0.01500 0.00001
Cl1 0.00091 -0.00191 0.00323
Cl2 -0.00005 0.00078 0.00195
Cl3 0.00089 -0.00154 -0.00110
Cl4 -0.00162 0.00171 0.00022
Cl5 -0.00134 -0.00080 -0.00255
Cl6 0.00184 -0.00113 0.00132
Cl7 0.00069 -0.00436 0.00079
Cl8 0.00106 0.00012 -0.00123
Cl9 -0.05005 0.04699 0.00697
Cl10 0.03416 0.01741 -0.01547
Cl11 0.00033 0.00150 -0.00277
Cl12 0.00117 0.01742 -0.02773
Cl13 -0.00212 -0.00074 -0.00214
Cl14 0.00192 -0.00135 -0.00122
Cl15 0.00294 -0.00026 0.00201
Cl16 -0.00304 -0.00161 -0.00065
Cl17 0.00062 -0.00183 0.00111
Cl18 -0.00060 -0.00124 -0.00002
Cl19 0.00011 0.00121 -0.00043
Cl20 0.00238 0.00185 -0.00126
Cl21 -0.00028 -0.00028 -0.00089
Cl22 0.00242 0.03199 0.01904
Cl23 -0.00055 -0.00041 0.00027
Cl24 -0.00024 0.00176 0.00059
K1 0.00020 0.00588 -0.00349
Zn1 -0.00558 0.00832 -0.00019
Zn2 -0.00164 -0.00022 0.00145
Zn3 0.00891 -0.00883 0.00302
Zn4 -0.00208 0.00062 -0.00122
Zn5 0.00874 -0.12060 0.01425
Zn6 -0.00040 0.00098 -0.00040
Cs1 -0.00170 -0.00047 0.00025
Cs2 -0.00083 0.00026 0.00109
Cs3 0.00330 0.00269 -0.00099
Cs4 0.00077 -0.00013 -0.00052
Cs5 0.00067 0.00059 -0.00024
Cs6 0.00058 0.00039 -0.00016
Au1 -0.00097 0.00021 -0.00105
Au2 -0.00076 0.00047 0.00054
Au3 0.00033 0.00214 0.00021
Au4 -0.00076 -0.00048 0.00172
Tl1 -0.00035 0.00289 0.00570

Zn5 moved by -0.00007 -0.01500 -0.00001
Cl1 0.00142 -0.00022 0.00279
Cl2 0.00023 0.00179 0.00195
Cl3 0.00145 0.00191 -0.00235
Cl4 0.00368 -0.00362 -0.00263
Cl5 -0.00143 0.00145 -0.00232
Cl6 -0.00013 0.00122 -0.00072
Cl7 0.00115 0.00214 0.00134
Cl8 -0.00384 0.00098 -0.00010
Cl9 0.04718 -0.04464 -0.00635
Cl10 -0.03661 -0.02046 0.01642
Cl11 0.00047 0.00014 -0.00052
Cl12 -0.00034 -0.01429 0.02317
Cl13 -0.00175 -0.00161 0.00019
Cl14 0.00185 -0.00223 -0.00163
Cl15 0.00177 -0.00074 0.00355
Cl16 -0.00234 0.00163 -0.00077
Cl17 0.00039 -0.00234 0.00142
Cl18 0.00010 -0.00217 0.00008
Cl19 0.00016 0.00040 -0.00012
Cl20 0.00203 0.00233 -0.00110
Cl21 -0.00088 0.00125 0.00052
Cl22 -0.00419 -0.03193 -0.01896
Cl23 0.00224 0.00099 0.00357
Cl24 -0.00097 -0.00430 0.00014
K1 -0.00026 -0.00640 0.00508
Zn1 0.00586 -0.00986 0.00138
Zn2 -0.00190 0.00150 0.00045
Zn3 -0.00942 0.00911 -0.00680
Zn4 -0.00122 0.00051 -0.00246
Zn5 -0.00184 0.11910 -0.01201
Zn6 -0.00158 -0.00279 -0.00066
Cs1 0.00200 0.00162 -0.00084
Cs2 0.00037 0.00312 -0.00241
Cs3 -0.00295 -0.00237 0.00151
Cs4 0.00011 0.00074 0.00182
Cs5 -0.00049 0.00007 0.00146
Cs6 0.00060 -0.00001 -0.00102
Au1 -0.00098 -0.00041 -0.00095
Au2 0.00004 0.00045 0.00072
Au3 -0.00051 -0.00073 -0.00064
Au4 -0.00076 -0.00033 0.00169
Tl1 0.00128 -0.00101 -0.00389

Zn5 moved by 0.00335 0.00215 0.01446
Cl1 0.00140 -0.00113 0.00393
Cl2 -0.00023 0.00104 0.00050
Cl3 0.00043 -0.00090 -0.00145
Cl4 -0.00227 0.00016 0.00000
Cl5 -0.00144 0.00022 -0.00183
Cl6 -0.00122 0.00114 -0.00139
Cl7 0.00145 0.00111 0.00280
Cl8 -0.00439 0.00118 0.00193
Cl9 -0.00471 0.00578 0.00520
Cl10 -0.01319 -0.00707 0.01088
Cl11 0.00002 -0.00096 -0.00267
Cl12 -0.00249 -0.01477 0.03413
Cl13 -0.00180 -0.00124 -0.00206
Cl14 0.00232 -0.00185 -0.00276
Cl15 0.00252 -0.00039 0.00161
Cl16 -0.00186 0.00046 -0.00145
Cl17 0.00015 -0.00201 -0.00009
Cl18 0.00059 -0.00128 -0.00009
Cl19 0.00024 0.00071 -0.00111
Cl20 0.00273 0.00167 -0.00223
Cl21 0.00010 -0.00005 -0.00232
Cl22 0.00460 0.02687 0.02291
Cl23 -0.00045 -0.00133 -0.00050
Cl24 -0.00182 0.00121 -0.00238
K1 -0.00061 -0.00265 -0.00028
Zn1 0.00976 -0.01069 -0.00237
Zn2 -0.00198 0.00077 0.00291
Zn3 0.01121 -0.00360 0.00701
Zn4 -0.00203 0.00067 0.00099
Zn5 0.00642 -0.00200 -0.07472
Zn6 -0.00049 0.00133 0.00122
Cs1 -0.00215 0.00146 0.00013
Cs2 0.00093 0.00214 -0.00203
Cs3 0.00021 0.00034 -0.00362
Cs4 0.00020 0.00049 0.00421
Cs5 0.00087 -0.00010 0.00106
Cs6 0.00049 0.00022 0.00149
Au1 -0.00115 -0.00028 -0.00188
Au2 -0.00001 0.00046 0.00076
Au3 0.00009 0.00168 -0.00067
Au4 -0.00152 -0.00034 0.00240
Tl1 -0.00098 0.00155 0.00184

Zn5 moved by -0.00335 -0.00215 -0.01446
Cl1 0.00094 -0.00099 0.00209
Cl2 0.00040 0.00154 0.00340
Cl3 0.00191 0.00128 -0.00201
Cl4 0.00436 -0.00208 -0.00242
Cl5 -0.00133 0.00043 -0.00303
Cl6 0.00293 -0.00105 0.00200
Cl7 0.00039 -0.00333 -0.00066
Cl8 0.00161 -0.00008 -0.00324
Cl9 0.00531 -0.00557 -0.00538
Cl10 0.00940 0.00417 -0.00914
Cl11 0.00077 0.00257 -0.00063
Cl12 0.00320 0.01666 -0.03806
Cl13 -0.00207 -0.00111 0.00010
Cl14 0.00144 -0.00173 -0.00009
Cl15 0.00219 -0.00060 0.00395
Cl16 -0.00352 -0.00044 0.00003
Cl17 0.00086 -0.00216 0.00262
Cl18 -0.00108 -0.00213 0.00015
Cl19 0.00003 0.00090 0.00056
Cl20 0.00168 0.00251 -0.00013
Cl21 -0.00126 0.00102 0.00194
Cl22 -0.00645 -0.02750 -0.02271
Cl23 0.00213 0.00191 0.00433
Cl24 0.00062 -0.00376 0.00312
K1 0.00055 0.00207 0.00196
Zn1 -0.00945 0.00914 0.00350
Zn2 -0.00156 0.00051 -0.00100
Zn3 -0.01180 0.00380 -0.01085
Zn4 -0.00127 0.00046 -0.00467
Zn5 -0.00149 0.00456 0.07623
Zn6 -0.00149 -0.00314 -0.00228
Cs1 0.00245 -0.00031 -0.00070
Cs2 -0.00137 0.00125 0.00069
Cs3 0.00017 0.00000 0.00413
Cs4 0.00068 0.00013 -0.00291
Cs5 -0.00069 0.00077 0.00017
Cs6 0.00069 0.00015 -0.00266
Au1 -0.00081 0.00008 -0.00012
Au2 -0.00071 0.00046 0.00050
Au3 -0.00028 -0.00025 0.00024
Au4 0.00000 -0.00047 0.00101
Tl1 0.00190 0.00033 -0.00003

Zn6 moved by 0.01500 -0.00004 0.00002
Cl1 -0.00050 -0.00073 0.00191
Cl2 0.00978 0.01370 0.01827
Cl3 0.01387 0.00905 -0.02494
Cl4 0.00008 -0.00049 0.00007
Cl5 -0.00161 0.00026 -0.00254
Cl6 0.00118 0.00023 0.00041
Cl7 0.00097 -0.00108 0.00116
Cl8 -0.00155 0.00053 -0.00073
Cl9 0.00053 -0.00012 0.00009
Cl10 -0.00154 -0.00138 0.00044
Cl11 0.00042 0.00069 -0.00162
Cl12 0.00045 0.00175 -0.00305
Cl13 -0.00319 -0.00145 -0.00150
Cl14 0.00133 -0.00229 -0.00146
Cl15 0.00212 -0.00063 0.00298
Cl16 -0.00330 -0.00008 -0.00040
Cl17 0.00213 -0.00417 0.00483
Cl18 -0.00057 -0.00182 0.00045
Cl19 -0.00339 -0.00125 0.00120
Cl20 0.00025 0.00420 0.00152
Cl21 0.05332 0.00273 0.00962
Cl22 0.00085 -0.00025 0.00121
Cl23 0.01289 -0.01873 0.00955
Cl24 0.00099 0.00050 0.00085
K1 -0.00166 -0.00306 0.00399
Zn1 0.00006 -0.00076 0.00044
Zn2 -0.00058 0.00211 0.00053
Zn3 -0.00391 -0.00276 -0.00809
Zn4 0.00551 0.00257 -0.01891
Zn5 0.00189 -0.00043 0.00155
Zn6 -0.09375 -0.00530 -0.00107
Cs1 0.00390 0.00233 0.00121
Cs2 -0.00004 0.00172 -0.00108
Cs3 0.00023 -0.00043 -0.00112
Cs4 0.00063 -0.00038 0.00250
Cs5 0.00298 0.00247 0.00056
Cs6 -0.00080 0.00072 0.00002
Au1 -0.00075 0.00012 -0.00034
Au2 -0.00038 0.00030 0.00017
Au3 -0.00004 0.00077 -0.00029
Au4 0.00048 0.00002 0.00076
Tl1 0.00071 0.00083 0.00082

Zn6 moved by -0.01500 0.00004 -0.00002
Cl1 0.00284 -0.00140 0.00409
Cl2 -0.00933 -0.01096 -0.01415
Cl3 -0.01124 -0.00867 0.02146
Cl4 0.00197 -0.00142 -0.00247
Cl5 -0.00116 0.00038 -0.00232
Cl6 0.00052 -0.00013 0.00018
Cl7 0.00087 -0.00115 0.00099
Cl8 -0.00123 0.00057 -0.00059
Cl9 -0.00053 0.00082 -0.00006
Cl10 -0.00161 -0.00132 0.00081
Cl11 0.00038 0.00095 -0.00167
Cl12 0.00026 0.00186 -0.00285
Cl13 -0.00069 -0.00090 -0.00047
Cl14 0.00243 -0.00129 -0.00138
Cl15 0.00259 -0.00037 0.00258
Cl16 -0.00208 0.00010 -0.00102
Cl17 -0.00110 -0.00002 -0.00228
Cl18 0.00007 -0.00159 -0.00038
Cl19 0.00366 0.00285 -0.00174
Cl20 0.00415 0.00000 -0.00387
Cl21 -0.04936 -0.00139 -0.00978
Cl22 -0.00199 0.00173 0.00056
Cl23 -0.01106 0.01959 -0.00576
Cl24 -0.00219 -0.00305 -0.00012
K1 0.00158 0.00245 -0.00232
Zn1 0.00024 -0.00078 0.00068
Zn2 -0.00295 -0.00082 0.00137
Zn3 0.00338 0.00299 0.00429
Zn4 -0.00873 -0.00142 0.01513
Zn5 0.00232 -0.00160 0.00059
Zn6 0.08587 0.00273 -0.00030
Cs1 -0.00361 -0.00117 -0.00178
Cs2 -0.00041 0.00167 -0.00024
Cs3 0.00014 0.00075 0.00162
Cs4 0.00026 0.00100 -0.00120
Cs5 -0.00279 -0.00184 0.00066
Cs6 0.00198 -0.00035 -0.00119
Au1 -0.00120 -0.00032 -0.00166
Au2 -0.00034 0.00062 0.00108
Au3 -0.00014 0.00066 -0.00013
Au4 -0.00199 -0.00082 0.00264
Tl1 0.00022 0.00105 0.00100

Zn6 moved by 0.00007 0.01500 0.00001
Cl1 0.00061 -0.00077 0.00283
Cl2 0.01307 0.03721 0.04448
Cl3 0.01052 0.01491 -0.02925
Cl4 0.00287 -0.00313 -0.00445
Cl5 -0.00138 0.00018 -0.00226
Cl6 0.00097 0.00046 -0.00014
Cl7 0.00102 -0.00088 0.00121
Cl8 -0.00129 0.00090 -0.00115
Cl9 0.00012 -0.00053 -0.00024
Cl10 -0.00180 -0.00212 0.00047
Cl11 0.00042 0.00061 -0.00164
Cl12 0.00018 0.00216 -0.00378
Cl13 -0.00124 -0.00241 0.00046
Cl14 0.00178 -0.00250 -0.00138
Cl15 0.00259 -0.00078 0.00319
Cl16 -0.00302 -0.00032 -0.00121
Cl17 -0.00034 -0.00095 0.00263
Cl18 -0.00026 -0.00140 0.00016
Cl19 0.00086 0.00131 -0.00004
Cl20 0.00217 0.00290 -0.00103
Cl21 0.00303 0.00344 -0.00028
Cl22 -0.00240 -0.00048 -0.00220
Cl23 -0.02339 0.05731 -0.01419
Cl24 -0.00241 -0.00783 0.00076
K1 -0.00258 0.00160 -0.00094
Zn1 0.00025 -0.00157 0.00121
Zn2 -0.00268 0.00111 0.00032
Zn3 0.00435 0.01365 0.00989
Zn4 -0.00147 -0.00181 -0.00248
Zn5 0.00258 0.00088 0.00301
Zn6 -0.00409 -0.11914 -0.00446
Cs1 -0.00084 0.00013 0.00048
Cs2 -0.00029 0.00200 -0.00025
Cs3 0.00010 -0.00124 0.00008
Cs4 0.00038 -0.00264 -0.00042
Cs5 0.00280 0.00456 -0.00022
Cs6 0.00008 0.00321 -0.00063
Au1 -0.00077 -0.00013 -0.00110
Au2 -0.00052 0.00004 0.00046
Au3 -0.00003 0.00093 -0.00025
Au4 -0.00047 -0.00029 0.00190
Tl1 0.00053 0.00146 0.00049

Zn6 moved by -0.00007 -0.01500 -0.00001
Cl1 0.00172 -0.00136 0.00319
Cl2 -0.01351 -0.03550 -0.04270
Cl3 -0.00818 -0.01420 0.02608
Cl4 -0.00080 0.00121 0.00203
Cl5 -0.00139 0.00046 -0.00260
Cl6 0.00073 -0.00036 0.00073
Cl7 0.00082 -0.00134 0.00094
Cl8 -0.00148 0.00020 -0.00016
Cl9 -0.00012 0.00123 0.00028
Cl10 -0.00136 -0.00059 0.00078
Cl11 0.00038 0.00103 -0.00165
Cl12 0.00052 0.00146 -0.00213
Cl13 -0.00263 0.00006 -0.00242
Cl14 0.00199 -0.00107 -0.00147
Cl15 0.00212 -0.00021 0.00237
Cl16 -0.00235 0.00034 -0.00021
Cl17 0.00134 -0.00321 -0.00010
Cl18 -0.00023 -0.00200 -0.00010
Cl19 -0.00059 0.00031 -0.00051
Cl20 0.00225 0.00128 -0.00134
Cl21 -0.00465 -0.00259 -0.00011
Cl22 0.00124 0.00196 0.00396
Cl23 0.02300 -0.05200 0.01720
Cl24 0.00121 0.00533 -0.00004
K1 0.00254 -0.00218 0.00263
Zn1 0.00005 0.00003 -0.00008
Zn2 -0.00086 0.00017 0.00158
Zn3 -0.00489 -0.01332 -0.01364
Zn4 -0.00185 0.00292 -0.00115
Zn5 0.00164 -0.00290 -0.00085
Zn6 0.00532 0.11317 0.00602
Cs1 0.00113 0.00101 -0.00107
Cs2 -0.00016 0.00139 -0.00107
Cs3 0.00027 0.00156 0.00042
Cs4 0.00050 0.00325 0.00173
Cs5 -0.00264 -0.00390 0.00143
Cs6 0.00110 -0.00283 -0.00056
Au1 -0.00119 -0.00007 -0.00090
Au2 -0.00020 0.00087 0.00080
Au3 -0.00016 0.00050 -0.00016
Au4 -0.00105 -0.00051 0.00152
Tl1 0.00041 0.00042 0.00134

Zn6 moved by 0.00335 0.00215 0.01446
Cl1 0.00157 -0.00079 0.00320
Cl2 0.02050 0.04944 0.06942
Cl3 -0.02033 -0.02519 0.06833
Cl4 0.00083 -0.00133 0.00025
Cl5 -0.00153 0.00046 -0.00366
Cl6 0.00069 0.00027 -0.00116
Cl7 0.00048 -0.00129 -0.00001
Cl8 -0.00115 0.00043 -0.00159
Cl9 -0.00013 0.00068 -0.00105
Cl10 -0.00216 -0.00135 0.00031
Cl11 0.00043 0.00121 -0.00263
Cl12 0.00008 0.00219 -0.00440
Cl13 -0.00278 -0.00161 -0.00110
Cl14 0.00183 -0.00189 -0.00066
Cl15 0.00278 -0.00042 0.00211
Cl16 -0.00314 -0.00057 -0.00201
Cl17 0.00259 -0.00179 0.00154
Cl18 -0.00031 -0.00165 -0.00083
Cl19 -0.00112 0.00046 0.00074
Cl20 0.00207 0.00306 -0.00050
Cl21 0.01417 0.00066 0.00772
Cl22 -0.00047 -0.00119 0.00052
Cl23 0.00568 -0.00462 0.00850
Cl24 -0.00011 -0.00092 0.00248
K1 0.00310 -0.00358 0.00146
Zn1 0.00074 -0.00053 0.00300
Zn2 -0.00112 0.00054 0.00057
Zn3 -0.00259 0.00248 -0.00658
Zn4 -0.00385 0.00077 -0.00868
Zn5 0.00295 -0.00049 0.00301
Zn6 -0.02036 -0.02020 -0.14866
Cs1 0.00062 0.00155 -0.00098
Cs2 -0.00027 0.00134 0.00028
Cs3 -0.00018 0.00165 0.00378
Cs4 0.00221 -0.00256 0.00473
Cs5 0.00132 0.00064 -0.00387
Cs6 -0.00107 0.00265 0.00040
Au1 -0.00124 -0.00002 -0.00013
Au2 -0.00075 0.00038 0.00085
Au3 0.00005 0.00005 0.00042
Au4 -0.00047 -0.00020 0.00214
Tl1 0.00042 0.00124 0.00273

Zn6 moved by -0.00335 -0.00215 -0.01446
Cl1 0.00077 -0.00134 0.00282
Cl2 -0.02184 -0.05103 -0.07002
Cl3 0.02101 0.02373 -0.06828
Cl4 0.00123 -0.00059 -0.00266
Cl5 -0.00123 0.00018 -0.00120
Cl6 0.00101 -0.00017 0.00175
Cl7 0.00136 -0.00094 0.00215
Cl8 -0.00163 0.00067 0.00027
Cl9 0.00013 0.00001 0.00108
Cl10 -0.00101 -0.00136 0.00094
Cl11 0.00037 0.00042 -0.00066
Cl12 0.00063 0.00142 -0.00151
Cl13 -0.00109 -0.00074 -0.00086
Cl14 0.00194 -0.00169 -0.00220
Cl15 0.00193 -0.00058 0.00345
Cl16 -0.00224 0.00059 0.00059
Cl17 -0.00160 -0.00240 0.00099
Cl18 -0.00018 -0.00176 0.00089
Cl19 0.00138 0.00115 -0.00130
Cl20 0.00234 0.00112 -0.00186
Cl21 -0.01545 0.00031 -0.00829
Cl22 -0.00068 0.00265 0.00125
Cl23 -0.00372 0.00465 -0.00445
Cl24 -0.00110 -0.00162 -0.00175
K1 -0.00315 0.00297 0.00019
Zn1 -0.00044 -0.00102 -0.00188
Zn2 -0.00242 0.00074 0.00134
Zn3 0.00206 -0.00220 0.00277
Zn4 0.00056 0.00036 0.00503
Zn5 0.00127 -0.00153 -0.00085
Zn6 0.02143 0.02495 0.14862
Cs1 -0.00032 -0.00040 0.00039
Cs2 -0.00018 0.00205 -0.00160
Cs3 0.00054 -0.00133 -0.00327
Cs4 -0.00135 0.00318 -0.00346
Cs5 -0.00113 0.00003 0.00508
Cs6 0.00224 -0.00227 -0.00157
Au1 -0.00071 -0.00018 -0.00187
Au2 0.00003 0.00054 0.00040
Au3 -0.00023 0.00137 -0.00083
Au4 -0.00105 -0.00061 0.00127
Tl1 0.00052 0.00064 -0.00091

Cs1 moved by 0.01500 -0.00004 0.00002
Cl1 0.00145 -0.00115 0.00316
Cl2 -0.00054 0.00137 0.00203
Cl3 -0.00026 0.00062 -0.00154
Cl4 0.00864 0.00527 0.00393
Cl5 -0.00143 0.00034 -0.00250
Cl6 0.00094 0.00010 0.00007
Cl7 0.00124 -0.00120 0.00133
Cl8 -0.00052 0.00071 0.00128
Cl9 -0.00067 0.00080 0.00022
Cl10 -0.00056 -0.00175 0.00040
Cl11 0.00047 0.00079 -0.00164
Cl12 0.00067 0.00152 -0.00244
Cl13 -0.00160 -0.00125 -0.00067
Cl14 0.00310 -0.00426 0.00022
Cl15 0.00243 -0.00054 0.00251
Cl16 -0.00268 0.00003 -0.00078
Cl17 0.00027 -0.00194 0.00073
Cl18 -0.00026 -0.00169 -0.00010
Cl19 0.00096 0.00062 -0.00171
Cl20 0.00256 0.00188 -0.00157
Cl21 0.00289 0.00430 0.00154
Cl22 0.00263 0.00165 -0.00109
Cl23 -0.00125 0.00105 0.00197
Cl24 -0.00187 -0.00143 0.00045
K1 0.00034 -0.00001 0.00057
Zn1 -0.00114 -0.00096 0.00063
Zn2 -0.00285 0.00119 0.00145
Zn3 0.00626 -0.00026 -0.00145
Zn4 -0.00274 0.00074 0.00085
Zn5 0.00258 -0.00285 -0.00114
Zn6 0.00276 -0.00192 -0.00078
Cs1 -0.02192 -0.00668 -0.00886
Cs2 -0.00049 0.00201 -0.00006
Cs3 0.00119 0.00000 0.00090
Cs4 0.00051 0.00026 0.00037
Cs5 -0.00006 0.00101 0.00003
Cs6 0.00086 0.00013 -0.00051
Au1 -0.00088 -0.00025 -0.00106
Au2 -0.00039 0.00048 0.00077
Au3 -0.00024 0.00082 -0.00025
Au4 -0.00091 -0.00048 0.00187
Tl1 0.00051 0.00094 0.00085

Cs1 moved by -0.01500 0.00004 -0.00002
Cl1 0.00089 -0.00094 0.00286
Cl2 0.00071 0.00120 0.00187
Cl3 0.00260 -0.00023 -0.00192
Cl4 -0.00616 -0.00688 -0.00612
Cl5 -0.00133 0.00030 -0.00236
Cl6 0.00076 0.00000 0.00053
Cl7 0.00060 -0.00103 0.00082
Cl8 -0.00229 0.00040 -0.00263
Cl9 0.00066 -0.00011 -0.00019
Cl10 -0.00261 -0.00095 0.00086
Cl11 0.00033 0.00084 -0.00165
Cl12 0.00003 0.00210 -0.00347
Cl13 -0.00226 -0.00110 -0.00128
Cl14 0.00070 0.00069 -0.00308
Cl15 0.00228 -0.00046 0.00304
Cl16 -0.00269 0.00000 -0.00064
Cl17 0.00073 -0.00223 0.00180
Cl18 -0.00023 -0.00172 0.00016
Cl19 -0.00071 0.00099 0.00118
Cl20 0.00185 0.00230 -0.00079
Cl21 -0.00425 -0.00352 -0.00202
Cl22 -0.00412 -0.00014 0.00299
Cl23 0.00295 -0.00046 0.00188
Cl24 0.00066 -0.00112 0.00028
K1 -0.00039 -0.00058 0.00109
Zn1 0.00145 -0.00058 0.00049
Zn2 -0.00070 0.00008 0.00048
Zn3 -0.00676 0.00054 -0.00233
Zn4 -0.00052 0.00039 -0.00455
Zn5 0.00165 0.00085 0.00331
Zn6 -0.00473 0.00008 -0.00030
Cs1 0.02232 0.00760 0.00803
Cs2 0.00003 0.00138 -0.00126
Cs3 -0.00083 0.00033 -0.00038
Cs4 0.00036 0.00036 0.00093
Cs5 0.00023 -0.00034 0.00118
Cs6 0.00033 0.00024 -0.00067
Au1 -0.00108 0.00005 -0.00095
Au2 -0.00033 0.00044 0.00048
Au3 0.00006 0.00060 -0.00017
Au4 -0.00062 -0.00032 0.00155
Tl1 0.00042 0.00094 0.00097

Cs1 moved by 0.00007 0.01500 0.00001
Cl1 0.00158 0.00730 0.00212
Cl2 -0.00025 0.00082 0.00156
Cl3 0.00155 -0.00015 -0.00168
Cl4 0.00616 0.00298 0.00200
Cl5 -0.00084 0.00023 -0.00159
Cl6 0.00080 0.00009 0.00031
Cl7 0.00087 -0.00115 0.00151
Cl8 -0.00155 0.00067 -0.00158
Cl9 0.00056 -0.00012 -0.00038
Cl10 -0.00129 0.00159 0.00144
Cl11 0.00044 0.00067 -0.00164
Cl12 0.00024 0.00249 -0.00345
Cl13 -0.00242 -0.00098 -0.00029
Cl14 -0.00095 0.00583 -0.00583
Cl15 0.00236 -0.00043 0.00374
Cl16 -0.00265 -0.00008 -0.00073
Cl17 0.00025 -0.00158 0.00083
Cl18 -0.00019 -0.00155 -0.00006
Cl19 0.00008 0.00268 0.00135
Cl20 0.00239 0.00163 -0.00159
Cl21 0.00250 0.00360 0.00106
Cl22 -0.00120 0.00154 0.00112
Cl23 0.00065 0.00188 0.00241
Cl24 -0.00051 -0.00166 0.00064
K1 0.00037 0.00165 0.00059
Zn1 0.00052 -0.00145 -0.00002
Zn2 -0.00067 -0.00182 -0.00217
Zn3 0.00105 -0.00093 -0.00335
Zn4 -0.00174 0.00042 0.00082
Zn5 -0.00031 -0.00207 0.00269
Zn6 0.00078 -0.00135 0.00013
Cs1 -0.00711 -0.02828 -0.00051
Cs2 -0.00002 0.00216 0.00013
Cs3 -0.00017 -0.00049 0.00019
Cs4 0.00043 0.00013 0.00082
Cs5 0.00080 0.00331 0.00056
Cs6 0.00030 0.00043 -0.00103
Au1 -0.00189 -0.00037 -0.00298
Au2 -0.00042 0.00040 0.00062
Au3 -0.00013 0.00112 -0.00024
Au4 -0.00087 -0.00042 0.00178
Tl1 0.00046 0.00125 0.00069

Cs1 moved by -0.00007 -0.01500 -0.00001
Cl1 0.00076 -0.01001 0.00404
Cl2 0.00042 0.00175 0.00234
Cl3 0.00079 0.00052 -0.00177
Cl4 -0.00393 -0.00485 -0.00434
Cl5 -0.00193 0.00041 -0.00328
Cl6 0.00090 0.00000 0.00029
Cl7 0.00097 -0.00109 0.00063
Cl8 -0.00125 0.00044 0.00022
Cl9 -0.00056 0.00083 0.00042
Cl10 -0.00192 -0.00410 -0.00005
Cl11 0.00036 0.00097 -0.00165
Cl12 0.00046 0.00113 -0.00245
Cl13 -0.00145 -0.00137 -0.00166
Cl14 0.00460 -0.00913 0.00268
Cl15 0.00235 -0.00057 0.00181
Cl16 -0.00273 0.00010 -0.00069
Cl17 0.00076 -0.00260 0.00170
Cl18 -0.00031 -0.00185 0.00012
Cl19 0.00017 -0.00105 -0.00190
Cl20 0.00202 0.00255 -0.00077
Cl21 -0.00380 -0.00271 -0.00150
Cl22 0.00007 -0.00005 0.00066
Cl23 0.00104 -0.00131 0.00143
Cl24 -0.00070 -0.00087 0.00008
K1 -0.00045 -0.00225 0.00107
Zn1 -0.00020 -0.00008 0.00113
Zn2 -0.00287 0.00309 0.00407
Zn3 -0.00156 0.00116 -0.00041
Zn4 -0.00155 0.00073 -0.00451
Zn5 0.00450 0.00001 -0.00055
Zn6 -0.00276 -0.00045 -0.00121
Cs1 0.00753 0.02956 -0.00001
Cs2 -0.00043 0.00122 -0.00145
Cs3 0.00053 0.00083 0.00031
Cs4 0.00045 0.00049 0.00048
Cs5 -0.00059 -0.00264 0.00065
Cs6 0.00088 -0.00006 -0.00014
Au1 -0.00006 0.00017 0.00100
Au2 -0.00030 0.00053 0.00063
Au3 -0.00006 0.00031 -0.00018
Au4 -0.00065 -0.00038 0.00163
Tl1 0.00048 0.00062 0.00114

Cs1 moved by 0.00335 0.00215 0.01446
Cl1 0.00138 -0.00169 0.00412
Cl2 -0.00019 0.00099 0.00189
Cl3 0.00049 0.00011 -0.00030
Cl4 0.00681 0.00352 0.00356
Cl5 -0.00166 0.00051 -0.00288
Cl6 0.00064 0.00028 -0.00121
Cl7 0.00131 -0.00028 0.00081
Cl8 0.00218 0.00053 0.01227
Cl9 0.00045 -0.00010 -0.00040
Cl10 -0.00107 0.00021 0.00220
Cl11 0.00049 0.00095 -0.00234
Cl12 0.00120 0.00165 -0.00364
Cl13 -0.00093 -0.00053 -0.00206
Cl14 0.00365 -0.00590 0.00252
Cl15 0.00232 -0.00001 0.00096
Cl16 -0.00245 -0.00004 -0.00133
Cl17 -0.00047 -0.00205 0.00002
Cl18 -0.00044 -0.00168 -0.00085
Cl19 -0.00115 0.00264 0.00654
Cl20 0.00240 0.00136 -0.00208
Cl21 0.00185 0.00322 0.00209
Cl22 -0.00127 0.00123 0.00237
Cl23 0.00088 0.00124 0.00340
Cl24 -0.00128 -0.00175 0.00151
K1 -0.00035 0.00031 -0.00036
Zn1 -0.00247 -0.00226 0.00417
Zn2 -0.00248 -0.00222 0.00506
Zn3 0.00190 -0.00038 -0.00570
Zn4 0.00118 0.00307 0.00150
Zn5 -0.00028 -0.00104 0.00162
Zn6 0.00154 -0.00046 -0.00162
Cs1 -0.01403 -0.00542 -0.03989
Cs2 0.00028 0.00252 0.00093
Cs3 0.00110 -0.00032 0.00104
Cs4 -0.00001 0.00051 0.00178
Cs5 -0.00038 0.00047 -0.00079
Cs6 0.00102 -0.00006 -0.00001
Au1 -0.00089 -0.00068 -0.00120
Au2 -0.00014 0.00066 0.00128
Au3 0.00013 0.00037 0.00019
Au4 -0.00128 -0.00046 0.00236
Tl1 0.00002 0.00098 0.00244

Cs1 moved by -0.00335 -0.00215 -0.01446
Cl1 0.00096 -0.00043 0.00190
Cl2 0.00037 0.00158 0.00200
Cl3 0.00186 0.00027 -0.00316
Cl4 -0.00453 -0.00529 -0.00593
Cl5 -0.00110 0.00014 -0.00197
Cl6 0.00106 -0.00018 0.00180
Cl7 0.00054 -0.00194 0.00134
Cl8 -0.00481 0.00050 -0.01277
Cl9 -0.00045 0.00080 0.00045
Cl10 -0.00212 -0.00283 -0.00089
Cl11 0.00031 0.00069 -0.00095
Cl12 -0.00049 0.00196 -0.00226
Cl13 -0.00295 -0.00183 0.00011
Cl14 0.00008 0.00250 -0.00549
Cl15 0.00239 -0.00099 0.00460
Cl16 -0.00293 0.00007 -0.00009
Cl17 0.00149 -0.00212 0.00251
Cl18 -0.00006 -0.00173 0.00091
Cl19 0.00148 -0.00113 -0.00758
Cl20 0.00201 0.00283 -0.00028
Cl21 -0.00314 -0.00236 -0.00251
Cl22 0.00013 0.00026 -0.00060
Cl23 0.00081 -0.00067 0.00044
Cl24 0.00007 -0.00079 -0.00079
K1 0.00029 -0.00090 0.00201
Zn1 0.00275 0.00071 -0.00301
Zn2 -0.00106 0.00354 -0.00318
Zn3 -0.00240 0.00062 0.00193
Zn4 -0.00451 -0.00198 -0.00521
Zn5 0.00448 -0.00099 0.00049
Zn6 -0.00353 -0.00136 0.00056
Cs1 0.01413 0.00645 0.03908
Cs2 -0.00073 0.00088 -0.00225
Cs3 -0.00073 0.00065 -0.00054
Cs4 0.00089 0.00011 -0.00048
Cs5 0.00056 0.00019 0.00201
Cs6 0.00016 0.00044 -0.00117
Au1 -0.00108 0.00048 -0.00082
Au2 -0.00058 0.00026 -0.00002
Au3 -0.00032 0.00105 -0.00061
Au4 -0.00024 -0.00034 0.00105
Tl1 0.00091 0.00089 -0.00062

Cs2 moved by 0.01500 -0.00004 0.00002
Cl1 0.00138 -0.00094 0.00289
Cl2 0.00005 0.00131 0.00200
Cl3 0.00111 0.00015 -0.00159
Cl4 0.00166 -0.00151 -0.00247
Cl5 -0.00099 0.00276 -0.00173
Cl6 0.00130 0.00011 0.00066
Cl7 0.00069 -0.00086 0.00090
Cl8 -0.00034 0.00319 0.00065
Cl9 -0.00098 0.00133 -0.00015
Cl10 0.00243 -0.00157 0.00638
Cl11 0.00610 -0.00021 -0.00641
Cl12 -0.00091 0.00164 -0.00302
Cl13 -0.00211 -0.00111 -0.00144
Cl14 0.00200 -0.00186 -0.00181
Cl15 0.00238 -0.00052 0.00305
Cl16 -0.00312 -0.00056 -0.00071
Cl17 0.00086 -0.00237 0.00143
Cl18 0.00532 -0.00627 0.00538
Cl19 0.00024 0.00085 -0.00049
Cl20 0.00233 0.00207 -0.00132
Cl21 -0.00064 0.00046 -0.00021
Cl22 -0.00148 0.00071 0.00063
Cl23 0.00073 0.00047 0.00207
Cl24 -0.00089 -0.00138 0.00058
K1 0.00080 -0.00038 0.00095
Zn1 0.00042 0.00013 -0.00017
Zn2 -0.00171 0.00066 0.00156
Zn3 0.00080 -0.00024 -0.00244
Zn4 -0.00204 0.00076 -0.00172
Zn5 0.00747 -0.00164 0.00109
Zn6 -0.00081 -0.00098 -0.00061
Cs1 -0.00011 0.00078 0.00026
Cs2 -0.02462 0.00481 -0.00867
Cs3 0.00052 -0.00106 -0.00017
Cs4 0.00108 0.00049 0.00049
Cs5 -0.00021 0.00047 0.00064
Cs6 0.00046 -0.00001 -0.00112
Au1 -0.00155 -0.00076 -0.00104
Au2 -0.00171 -0.00025 0.00078
Au3 0.00099 -0.00110 0.00052
Au4 -0.00080 -0.00046 0.00179
Tl1 0.00390 0.00287 0.00258

Cs2 moved by -0.01500 0.00004 -0.00002
Cl1 0.00095 -0.00120 0.00313
Cl2 0.00013 0.00126 0.00190
Cl3 0.00124 0.00022 -0.00186
Cl4 0.00041 -0.00042 0.00002
Cl5 -0.00180 -0.00216 -0.00314
Cl6 0.00039 0.00000 -0.00007
Cl7 0.00115 -0.00137 0.00125
Cl8 -0.00242 -0.00210 -0.00197
Cl9 0.00111 -0.00060 0.00013
Cl10 -0.00582 -0.00113 -0.00540
Cl11 -0.00562 0.00195 0.00338
Cl12 0.00162 0.00200 -0.00288
Cl13 -0.00175 -0.00124 -0.00053
Cl14 0.00176 -0.00172 -0.00103
Cl15 0.00233 -0.00048 0.00251
Cl16 -0.00225 0.00057 -0.00071
Cl17 0.00016 -0.00181 0.00109
Cl18 -0.00571 0.00269 -0.00513
Cl19 0.00003 0.00076 -0.00006
Cl20 0.00208 0.00211 -0.00104
Cl21 -0.00052 0.00051 -0.00017
Cl22 0.00034 0.00077 0.00116
Cl23 0.00095 0.00011 0.00178
Cl24 -0.00032 -0.00116 0.00015
K1 -0.00086 -0.00020 0.00070
Zn1 -0.00010 -0.00169 0.00129
Zn2 -0.00184 0.00062 0.00034
Zn3 -0.00132 0.00049 -0.00135
Zn4 -0.00125 0.00037 -0.00196
Zn5 -0.00326 -0.00041 0.00102
Zn6 -0.00117 -0.00084 -0.00046
Cs1 0.00041 0.00036 -0.00084
Cs2 0.02449 -0.00136 0.00725
Cs3 -0.00017 0.00138 0.00067
Cs4 -0.00021 0.00013 0.00082
Cs5 0.00039 0.00020 0.00058
Cs6 0.00072 0.00038 -0.00006
Au1 -0.00039 0.00054 -0.00094
Au2 0.00099 0.00119 0.00046
Au3 -0.00121 0.00256 -0.00092
Au4 -0.00073 -0.00034 0.00162
Tl1 -0.00294 -0.00096 -0.00071

Cs2 moved by 0.00007 0.01500 0.00001
Cl1 0.00165 -0.00158 0.00394
Cl2 0.00006 0.00120 0.00209
Cl3 0.00096 -0.00012 -0.00140
Cl4 0.00098 -0.00001 -0.00001
Cl5 0.00162 0.01448 0.00136
Cl6 0.00048 -0.00076 0.00068
Cl7 0.00076 -0.00237 0.00083
Cl8 0.00052 0.00724 0.00266
Cl9 0.00016 0.00168 -0.00001
Cl10 -0.00167 -0.00085 0.00049
Cl11 -0.00113 0.00136 -0.00074
Cl12 -0.00040 0.00208 -0.00318
Cl13 -0.00215 -0.00110 -0.00155
Cl14 0.00192 -0.00177 -0.00188
Cl15 0.00203 0.00045 0.00280
Cl16 -0.00239 -0.00076 -0.00095
Cl17 0.00037 -0.00175 0.00163
Cl18 -0.00556 0.00283 -0.00506
Cl19 0.00017 0.00120 -0.00027
Cl20 0.00209 0.00186 -0.00056
Cl21 -0.00062 0.00036 0.00007
Cl22 -0.00032 0.00091 0.00089
Cl23 0.00092 -0.00005 0.00173
Cl24 -0.00033 -0.00088 0.00011
K1 -0.00030 -0.00043 0.00061
Zn1 0.00269 0.00201 -0.00004
Zn2 -0.00131 -0.00004 0.00206
Zn3 -0.00139 0.00020 -0.00104
Zn4 -0.00167 0.00045 -0.00259
Zn5 0.00264 -0.00244 0.00163
Zn6 -0.00097 -0.00060 -0.00095
Cs1 0.00046 0.00105 0.00042
Cs2 0.00254 -0.03985 -0.00180
Cs3 -0.00074 0.00286 0.00072
Cs4 0.00026 0.00004 0.00038
Cs5 0.00030 0.00000 0.00029
Cs6 0.00048 0.00044 -0.00011
Au1 -0.00302 0.00686 -0.00571
Au2 0.00022 0.00326 -0.00120
Au3 -0.00148 0.00152 -0.00009
Au4 -0.00093 0.00001 0.00150
Tl1 0.00208 0.00103 0.00226

Cs2 moved by -0.00007 -0.01500 -0.00001
Cl1 0.00069 -0.00056 0.00209
Cl2 0.00011 0.00137 0.00181
Cl3 0.00138 0.00050 -0.00205
Cl4 0.00110 -0.00191 -0.00244
Cl5 -0.00421 -0.01301 -0.00604
Cl6 0.00122 0.00087 -0.00010
Cl7 0.00108 0.00015 0.00131
Cl8 -0.00347 -0.00663 -0.00416
Cl9 -0.00016 -0.00098 0.00005
Cl10 -0.00147 -0.00186 0.00078
Cl11 0.00193 0.00027 -0.00256
Cl12 0.00111 0.00152 -0.00271
Cl13 -0.00172 -0.00125 -0.00040
Cl14 0.00185 -0.00180 -0.00097
Cl15 0.00268 -0.00144 0.00277
Cl16 -0.00299 0.00079 -0.00047
Cl17 0.00065 -0.00243 0.00090
Cl18 0.00524 -0.00634 0.00531
Cl19 0.00009 0.00041 -0.00028
Cl20 0.00232 0.00233 -0.00181
Cl21 -0.00054 0.00061 -0.00044
Cl22 -0.00082 0.00056 0.00088
Cl23 0.00077 0.00063 0.00211
Cl24 -0.00088 -0.00166 0.00061
K1 0.00023 -0.00017 0.00104
Zn1 -0.00242 -0.00356 0.00117
Zn2 -0.00223 0.00133 -0.00016
Zn3 0.00088 0.00006 -0.00273
Zn4 -0.00163 0.00068 -0.00109
Zn5 0.00159 0.00043 0.00050
Zn6 -0.00101 -0.00121 -0.00012
Cs1 -0.00017 0.00011 -0.00101
Cs2 -0.00316 0.04286 0.00037
Cs3 0.00112 -0.00254 -0.00022
Cs4 0.00062 0.00058 0.00093
Cs5 -0.00011 0.00066 0.00093
Cs6 0.00070 -0.00007 -0.00107
Au1 0.00101 -0.00680 0.00355
Au2 -0.00093 -0.00241 0.00252
Au3 0.00127 -0.00010 -0.00031
Au4 -0.00059 -0.00081 0.00191
Tl1 -0.00113 0.00082 -0.00043

Cs2 moved by 0.00335 0.00215 0.01446
Cl1 0.00130 -0.00079 0.00322
Cl2 0.00013 0.00115 0.00123
Cl3 0.00131 0.00027 -0.00209
Cl4 0.00097 0.00041 0.00212
Cl5 -0.00026 0.00484 -0.00096
Cl6 0.00134 0.00005 0.00132
Cl7 0.00069 -0.00173 0.00161
Cl8 -0.00063 0.00447 0.00228
Cl9 -0.00072 0.00097 0.00154
Cl10 0.00336 -0.00160 0.00762
Cl11 -0.00280 0.00126 0.00122
Cl12 -0.00012 0.00123 -0.00162
Cl13 -0.00265 -0.00126 -0.00193
Cl14 0.00195 -0.00206 -0.00329
Cl15 0.00152 0.00057 0.00408
Cl16 -0.00311 -0.00046 -0.00060
Cl17 0.00056 -0.00161 0.00038
Cl18 0.00595 -0.00673 0.00579
Cl19 0.00003 0.00114 -0.00111
Cl20 0.00244 0.00197 -0.00172
Cl21 -0.00029 0.00054 -0.00116
Cl22 -0.00051 0.00012 0.00083
Cl23 0.00096 -0.00052 0.00080
Cl24 -0.00010 -0.00075 -0.00063
K1 0.00033 -0.00100 0.00106
Zn1 0.00132 0.00040 -0.00202
Zn2 -0.00062 0.00008 0.00443
Zn3 -0.00262 0.00060 0.00067
Zn4 -0.00173 0.00031 -0.00033
Zn5 0.00515 0.00032 -0.00086
Zn6 -0.00135 -0.00049 0.00036
Cs1 0.00070 0.00144 0.00128
Cs2 -0.01290 -0.00442 -0.02664
Cs3 -0.00024 0.00081 -0.00134
Cs4 0.00075 0.00011 0.00100
Cs5 0.00013 -0.00008 0.00216
Cs6 0.00003 0.00058 0.00050
Au1 -0.00139 -0.00178 -0.00155
Au2 -0.00144 -0.00175 0.00128
Au3 -0.00047 0.00136 -0.00132
Au4 -0.00070 -0.00047 0.00195
Tl1 0.00369 0.00246 0.00040

Cs2 moved by -0.00335 -0.00215 -0.01446
Cl1 0.00103 -0.00135 0.00279
Cl2 0.00005 0.00142 0.00267
Cl3 0.00103 0.00010 -0.00137
Cl4 0.00120 -0.00244 -0.00478
Cl5 -0.00249 -0.00415 -0.00392
Cl6 0.00036 0.00005 -0.00073
Cl7 0.00115 -0.00050 0.00054
Cl8 -0.00217 -0.00347 -0.00360
Cl9 0.00073 -0.00027 -0.00150
Cl10 -0.00687 -0.00110 -0.00667
Cl11 0.00353 0.00039 -0.00450
Cl12 0.00082 0.00239 -0.00429
Cl13 -0.00122 -0.00109 -0.00003
Cl14 0.00182 -0.00152 0.00044
Cl15 0.00322 -0.00149 0.00171
Cl16 -0.00227 0.00047 -0.00082
Cl17 0.00046 -0.00256 0.00215
Cl18 -0.00626 0.00311 -0.00559
Cl19 0.00024 0.00048 0.00055
Cl20 0.00197 0.00221 -0.00064
Cl21 -0.00087 0.00044 0.00078
Cl22 -0.00064 0.00137 0.00094
Cl23 0.00072 0.00110 0.00305
Cl24 -0.00112 -0.00179 0.00136
K1 -0.00040 0.00041 0.00060
Zn1 -0.00102 -0.00194 0.00314
Zn2 -0.00291 0.00120 -0.00250
Zn3 0.00213 -0.00035 -0.00447
Zn4 -0.00157 0.00081 -0.00336
Zn5 -0.00097 -0.00235 0.00301
Zn6 -0.00063 -0.00133 -0.00143
Cs1 -0.00042 -0.00030 -0.00186
Cs2 0.01253 0.00810 0.02551
Cs3 0.00060 -0.00048 0.00186
Cs4 0.00014 0.00051 0.00029
Cs5 0.00006 0.00076 -0.00096
Cs6 0.00115 -0.00021 -0.00168
Au1 -0.00057 0.00157 -0.00043
Au2 0.00072 0.00264 -0.00002
Au3 0.00029 0.00006 0.00090
Au4 -0.00082 -0.00033 0.00145
Tl1 -0.00271 -0.00057 0.00141

Cs3 moved by 0.01500 -0.00004 0.00002
Cl1 0.00041 -0.00132 0.00246
Cl2 0.00008 0.00132 0.00199
Cl3 0.00165 0.00029 -0.00153
Cl4 0.00269 -0.00139 -0.00141
Cl5 0.00249 0.00595 -0.00577
Cl6 -0.00019 -0.00003 0.00035
Cl7 0.00469 -0.00353 -0.00009
Cl8 0.00544 -0.00238 0.00121
Cl9 0.00045 -0.00038 -0.00003
Cl10 -0.00284 -0.00178 0.00088
Cl11 0.00010 0.00090 -0.00184
Cl12 0.00233 0.00432 -0.00124
Cl13 -0.00178 -0.00114 -0.00108
Cl14 0.00182 -0.00173 -0.00142
Cl15 0.00266 -0.00048 0.00291
Cl16 -0.00091 -0.00023 0.00010
Cl17 0.00021 -0.00185 0.00153
Cl18 0.00050 -0.00249 -0.00103
Cl19 0.00019 0.00082 -0.00027
Cl20 0.00238 0.00192 -0.00101
Cl21 -0.00080 0.00051 0.00006
Cl22 0.00407 0.00233 -0.00277
Cl23 0.00116 0.00028 0.00209
Cl24 -0.00026 -0.00155 0.00061
K1 0.00053 -0.00068 0.00021
Zn1 0.00697 -0.00014 0.00011
Zn2 -0.00201 0.00054 0.00086
Zn3 -0.00303 0.00123 -0.00278
Zn4 -0.00150 0.00060 -0.00245
Zn5 0.00399 0.00211 0.00018
Zn6 -0.00095 -0.00099 -0.00090
Cs1 0.00116 0.00023 0.00047
Cs2 0.00013 0.00076 -0.00104
Cs3 -0.03363 -0.00501 0.00677
Cs4 0.00043 0.00042 0.00115
Cs5 -0.00016 0.00036 0.00086
Cs6 0.00075 0.00021 -0.00063
Au1 0.00175 0.00204 0.00066
Au2 0.00077 -0.00026 -0.00146
Au3 0.00054 -0.00030 0.00043
Au4 -0.00171 -0.00008 0.00172
Tl1 -0.00058 0.00061 0.00115

Cs3 moved by -0.01500 0.00004 -0.00002
Cl1 0.00192 -0.00081 0.00357
Cl2 0.00010 0.00126 0.00190
Cl3 0.00070 0.00010 -0.00191
Cl4 -0.00064 -0.00050 -0.00102
Cl5 -0.00533 -0.00549 0.00100
Cl6 0.00188 0.00013 0.00023
Cl7 -0.00256 0.00116 0.00224
Cl8 -0.00880 0.00362 -0.00257
Cl9 -0.00045 0.00108 0.00007
Cl10 -0.00031 -0.00093 0.00037
Cl11 0.00070 0.00074 -0.00145
Cl12 -0.00143 -0.00058 -0.00458
Cl13 -0.00208 -0.00121 -0.00088
Cl14 0.00194 -0.00185 -0.00143
Cl15 0.00205 -0.00052 0.00266
Cl16 -0.00445 0.00024 -0.00148
Cl17 0.00080 -0.00233 0.00100
Cl18 -0.00098 -0.00094 0.00108
Cl19 0.00008 0.00079 -0.00028
Cl20 0.00203 0.00227 -0.00135
Cl21 -0.00035 0.00046 -0.00044
Cl22 -0.00509 -0.00074 0.00439
Cl23 0.00052 0.00030 0.00175
Cl24 -0.00095 -0.00099 0.00012
K1 -0.00060 0.00008 0.00144
Zn1 -0.00667 -0.00140 0.00104
Zn2 -0.00153 0.00074 0.00104
Zn3 0.00251 -0.00098 -0.00100
Zn4 -0.00180 0.00053 -0.00123
Zn5 0.00022 -0.00411 0.00194
Zn6 -0.00104 -0.00083 -0.00015
Cs1 -0.00087 0.00093 -0.00107
Cs2 -0.00057 0.00264 -0.00028
Cs3 0.03410 0.00533 -0.00628
Cs4 0.00045 0.00020 0.00015
Cs5 0.00035 0.00030 0.00035
Cs6 0.00043 0.00016 -0.00055
Au1 -0.00377 -0.00232 -0.00268
Au2 -0.00150 0.00120 0.00275
Au3 -0.00071 0.00172 -0.00084
Au4 0.00019 -0.00072 0.00169
Tl1 0.00150 0.00127 0.00067

Cs3 moved by 0.00007 0.01500 0.00001
Cl1 0.00066 -0.00108 0.00222
Cl2 0.00011 0.00129 0.00146
Cl3 0.00138 0.00295 0.00037
Cl4 0.00046 -0.00014 -0.00098
Cl5 0.00428 0.00826 -0.00753
Cl6 0.00095 0.00065 0.00013
Cl7 -0.00135 0.00102 0.00178
Cl8 -0.00352 0.00189 -0.00103
Cl9 -0.00012 -0.00213 -0.00004
Cl10 -0.00195 -0.00206 0.00083
Cl11 0.00056 0.00023 -0.00154
Cl12 0.00185 0.00391 -0.00207
Cl13 -0.00196 -0.00128 -0.00066
Cl14 0.00183 -0.00185 -0.00125
Cl15 0.00228 -0.00078 0.00305
Cl16 -0.00345 0.00078 -0.00128
Cl17 0.00056 -0.00215 0.00107
Cl18 -0.00024 0.00266 0.00493
Cl19 0.00020 0.00082 -0.00038
Cl20 0.00211 0.00229 -0.00139
Cl21 -0.00020 0.00083 -0.00051
Cl22 0.00168 0.00181 -0.00124
Cl23 0.00080 0.00138 0.00233
Cl24 -0.00089 -0.00206 0.00086
K1 -0.00035 0.00071 0.00120
Zn1 0.00003 -0.00398 0.00031
Zn2 -0.00172 0.00081 0.00070
Zn3 0.00054 0.00062 -0.00464
Zn4 -0.00175 0.00032 -0.00132
Zn5 0.00396 0.00151 0.00043
Zn6 -0.00159 -0.00231 0.00136
Cs1 -0.00002 -0.00009 -0.00065
Cs2 -0.00145 0.00440 -0.00011
Cs3 -0.00510 -0.02465 -0.00073
Cs4 0.00066 0.00022 0.00112
Cs5 0.00006 0.00109 0.00066
Cs6 0.00056 0.00025 -0.00080
Au1 0.00192 0.00107 0.00084
Au2 -0.00162 -0.00051 0.00130
Au3 -0.00004 0.00136 -0.00045
Au4 -0.00030 -0.00067 0.00157
Tl1 0.00018 0.00259 0.00007

Cs3 moved by -0.00007 -0.01500 -0.00001
Cl1 0.00168 -0.00106 0.00381
Cl2 0.00007 0.00128 0.00244
Cl3 0.00098 -0.00262 -0.00394
Cl4 0.00156 -0.00169 -0.00150
Cl5 -0.00734 -0.00795 0.00289
Cl6 0.00075 -0.00055 0.00046
Cl7 0.00326 -0.00326 0.00037
Cl8 0.00074 -0.00081 -0.00028
Cl9 0.00009 0.00283 0.00008
Cl10 -0.00121 -0.00064 0.00042
Cl11 0.00024 0.00140 -0.00175
Cl12 -0.00108 -0.00025 -0.00381
Cl13 -0.00191 -0.00107 -0.00130
Cl14 0.00194 -0.00173 -0.00160
Cl15 0.00243 -0.00022 0.00251
Cl16 -0.00192 -0.00077 -0.00012
Cl17 0.00045 -0.00202 0.00145
Cl18 -0.00028 -0.00597 -0.00467
Cl19 0.00007 0.00079 -0.00017
Cl20 0.00230 0.00189 -0.00097
Cl21 -0.00096 0.00014 0.00014
Cl22 -0.00278 -0.00030 0.00297
Cl23 0.00088 -0.00080 0.00151
Cl24 -0.00033 -0.00048 -0.00014
K1 0.00029 -0.00130 0.00044
Zn1 0.00026 0.00245 0.00081
Zn2 -0.00182 0.00046 0.00121
Zn3 -0.00103 -0.00038 0.00085
Zn4 -0.00154 0.00081 -0.00237
Zn5 0.00029 -0.00356 0.00169
Zn6 -0.00040 0.00049 -0.00243
Cs1 0.00031 0.00123 0.00007
Cs2 0.00098 -0.00100 -0.00120
Cs3 0.00568 0.02522 0.00103
Cs4 0.00022 0.00040 0.00018
Cs5 0.00012 -0.00043 0.00055
Cs6 0.00062 0.00012 -0.00037
Au1 -0.00395 -0.00131 -0.00286
Au2 0.00091 0.00143 -0.00005
Au3 -0.00014 0.00007 0.00003
Au4 -0.00122 -0.00014 0.00184
Tl1 0.00076 -0.00071 0.00178

Cs3 moved by 0.00335 0.00215 0.01446
Cl1 0.00086 -0.00139 0.00343
Cl2 -0.00002 0.00086 0.00022
Cl3 0.00147 0.00354 0.00174
Cl4 0.00125 -0.00070 -0.00071
Cl5 -0.00216 -0.00139 -0.00091
Cl6 0.00121 0.00015 0.00083
Cl7 0.00138 -0.00114 0.00163
Cl8 0.00014 -0.00032 0.00091
Cl9 0.00002 0.00017 0.00131
Cl10 -0.00158 -0.00127 0.00140
Cl11 0.00022 0.00059 -0.00149
Cl12 0.00238 0.00324 -0.00005
Cl13 -0.00201 -0.00110 -0.00168
Cl14 0.00192 -0.00185 -0.00225
Cl15 0.00248 -0.00057 0.00229
Cl16 -0.00081 -0.00010 0.00167
Cl17 0.00075 -0.00237 0.00027
Cl18 -0.00041 0.00392 0.00713
Cl19 0.00015 0.00065 -0.00098
Cl20 0.00283 0.00172 -0.00206
Cl21 0.00049 0.00063 -0.00166
Cl22 -0.00278 -0.00007 0.00482
Cl23 0.00087 0.00046 0.00078
Cl24 -0.00026 -0.00089 -0.00026
K1 -0.00090 0.00029 0.00056
Zn1 0.00209 -0.00130 -0.00169
Zn2 -0.00183 0.00077 0.00213
Zn3 -0.00126 -0.00131 0.00021
Zn4 -0.00212 0.00104 0.00040
Zn5 0.00169 -0.00116 -0.00266
Zn6 -0.00239 -0.00129 0.00350
Cs1 0.00096 0.00035 0.00048
Cs2 -0.00072 0.00233 -0.00225
Cs3 -0.00189 -0.00552 -0.02436
Cs4 0.00118 0.00078 0.00204
Cs5 0.00069 0.00054 0.00163
Cs6 0.00043 0.00011 0.00018
Au1 0.00010 0.00120 -0.00183
Au2 -0.00304 0.00033 0.00247
Au3 0.00007 0.00080 -0.00044
Au4 -0.00199 -0.00056 0.00277
Tl1 0.00056 -0.00018 0.00049

Cs3 moved by -0.00335 -0.00215 -0.01446
Cl1 0.00148 -0.00075 0.00259
Cl2 0.00020 0.00172 0.00368
Cl3 0.00091 -0.00338 -0.00552
Cl4 0.00079 -0.00117 -0.00175
Cl5 -0.00060 0.00204 -0.00397
Cl6 0.00050 -0.00005 -0.00023
Cl7 0.00044 -0.00108 0.00052
Cl8 -0.00292 0.00142 -0.00219
Cl9 -0.00002 0.00053 -0.00128
Cl10 -0.00158 -0.00143 -0.00015
Cl11 0.00058 0.00104 -0.00179
Cl12 -0.00158 0.00043 -0.00583
Cl13 -0.00185 -0.00125 -0.00027
Cl14 0.00185 -0.00173 -0.00060
Cl15 0.00223 -0.00042 0.00328
Cl16 -0.00447 0.00005 -0.00288
Cl17 0.00027 -0.00181 0.00225
Cl18 -0.00015 -0.00704 -0.00672
Cl19 0.00011 0.00096 0.00043
Cl20 0.00158 0.00247 -0.00030
Cl21 -0.00166 0.00034 0.00129
Cl22 0.00170 0.00159 -0.00309
Cl23 0.00081 0.00011 0.00307
Cl24 -0.00096 -0.00166 0.00098
K1 0.00085 -0.00088 0.00111
Zn1 -0.00178 -0.00025 0.00278
Zn2 -0.00171 0.00051 -0.00023
Zn3 0.00077 0.00159 -0.00398
Zn4 -0.00118 0.00009 -0.00409
Zn5 0.00251 -0.00088 0.00480
Zn6 0.00042 -0.00053 -0.00459
Cs1 -0.00068 0.00081 -0.00106
Cs2 0.00027 0.00105 0.00092
Cs3 0.00212 0.00568 0.02467
Cs4 -0.00029 -0.00015 -0.00074
Cs5 -0.00051 0.00012 -0.00041
Cs6 0.00076 0.00026 -0.00136
Au1 -0.00207 -0.00141 -0.00015
Au2 0.00227 0.00060 -0.00117
Au3 -0.00025 0.00063 0.00002
Au4 0.00047 -0.00024 0.00065
Tl1 0.00037 0.00205 0.00132

Cs4 moved by 0.01500 -0.00004 0.00002
Cl1 0.00111 -0.00108 0.00300
Cl2 0.00137 -0.00091 0.00369
Cl3 0.00125 0.00024 -0.00224
Cl4 0.00123 -0.00105 -0.00147
Cl5 -0.00173 0.00041 -0.00262
Cl6 0.00090 -0.00099 0.00071
Cl7 0.00116 -0.00126 0.00133
Cl8 -0.00172 0.00039 -0.00040
Cl9 0.00031 0.00022 -0.00027
Cl10 -0.00166 -0.00134 0.00071
Cl11 0.00133 0.00061 -0.00138
Cl12 0.00050 0.00149 -0.00383
Cl13 -0.00083 -0.00173 -0.00130
Cl14 0.00138 -0.00133 -0.00095
Cl15 0.00152 -0.00029 0.00264
Cl16 -0.00199 0.00113 -0.00011
Cl17 0.01240 0.00248 0.00439
Cl18 0.00507 -0.00266 0.00429
Cl19 0.00345 -0.00004 -0.00403
Cl20 0.00122 0.00236 -0.00114
Cl21 -0.00135 0.00069 -0.00066
Cl22 -0.00060 0.00071 0.00081
Cl23 0.00107 -0.00003 0.00159
Cl24 -0.00062 -0.00132 0.00022
K1 0.00005 -0.00040 0.00086
Zn1 0.00000 -0.00075 -0.00111
Zn2 -0.00017 -0.00202 0.00031
Zn3 -0.00019 0.00050 -0.00131
Zn4 0.00462 -0.00075 -0.00017
Zn5 0.00200 -0.00069 0.00081
Zn6 -0.00082 -0.00096 0.00129
Cs1 0.00022 0.00056 -0.00077
Cs2 0.00042 0.00152 -0.00047
Cs3 0.00018 0.00038 0.00098
Cs4 -0.03305 0.00105 -0.00524
Cs5 -0.00028 0.00021 0.00039
Cs6 0.00094 0.00087 -0.00037
Au1 -0.00095 -0.00014 -0.00087
Au2 0.00233 0.00138 0.00004
Au3 -0.00030 0.00124 -0.00077
Au4 0.00036 0.00081 0.00145
Tl1 -0.00014 0.00047 0.00195

Cs4 moved by -0.01500 0.00004 -0.00002
Cl1 0.00123 -0.00105 0.00302
Cl2 -0.00120 0.00348 0.00023
Cl3 0.00109 0.00013 -0.00121
Cl4 0.00083 -0.00086 -0.00095
Cl5 -0.00103 0.00023 -0.00224
Cl6 0.00086 0.00104 -0.00014
Cl7 0.00069 -0.00097 0.00082
Cl8 -0.00105 0.00071 -0.00092
Cl9 -0.00032 0.00049 0.00030
Cl10 -0.00149 -0.00136 0.00054
Cl11 -0.00052 0.00105 -0.00193
Cl12 0.00020 0.00213 -0.00205
Cl13 -0.00306 -0.00061 -0.00065
Cl14 0.00238 -0.00225 -0.00190
Cl15 0.00318 -0.00072 0.00292
Cl16 -0.00339 -0.00113 -0.00132
Cl17 -0.01061 -0.00648 -0.00163
Cl18 -0.00593 -0.00075 -0.00448
Cl19 -0.00347 0.00168 0.00369
Cl20 0.00319 0.00184 -0.00123
Cl21 0.00020 0.00028 0.00027
Cl22 -0.00055 0.00077 0.00096
Cl23 0.00062 0.00061 0.00226
Cl24 -0.00059 -0.00122 0.00050
K1 -0.00012 -0.00019 0.00079
Zn1 0.00027 -0.00077 0.00222
Zn2 -0.00335 0.00334 0.00161
Zn3 -0.00032 -0.00026 -0.00248
Zn4 -0.00790 0.00188 -0.00348
Zn5 0.00221 -0.00136 0.00135
Zn6 -0.00119 -0.00086 -0.00236
Cs1 0.00007 0.00059 0.00019
Cs2 -0.00087 0.00188 -0.00086
Cs3 0.00019 -0.00006 -0.00048
Cs4 0.03377 -0.00060 0.00636
Cs5 0.00047 0.00046 0.00082
Cs6 0.00024 -0.00049 -0.00080
Au1 -0.00101 -0.00006 -0.00113
Au2 -0.00306 -0.00047 0.00119
Au3 0.00012 0.00019 0.00036
Au4 -0.00189 -0.00165 0.00196
Tl1 0.00109 0.00141 -0.00013

Cs4 moved by 0.00007 0.01500 0.00001
Cl1 0.00115 -0.00106 0.00306
Cl2 -0.00206 0.00870 -0.00284
Cl3 0.00116 0.00041 -0.00107
Cl4 0.00110 -0.00099 -0.00133
Cl5 -0.00129 -0.00001 -0.00245
Cl6 0.00059 0.00136 -0.00002
Cl7 0.00095 -0.00170 0.00103
Cl8 -0.00133 0.00067 -0.00108
Cl9 -0.00011 0.00062 0.00025
Cl10 -0.00157 -0.00126 0.00064
Cl11 0.00093 0.00058 -0.00112
Cl12 0.00004 0.00214 -0.00304
Cl13 -0.00177 0.00276 0.00067
Cl14 0.00235 -0.00202 -0.00198
Cl15 0.00293 -0.00090 0.00310
Cl16 -0.00245 0.00250 0.00105
Cl17 0.00346 -0.00077 0.00188
Cl18 -0.00012 -0.00136 -0.00022
Cl19 -0.00001 0.00175 -0.00009
Cl20 0.00186 0.00265 -0.00101
Cl21 0.00002 0.00108 -0.00021
Cl22 -0.00065 0.00079 0.00074
Cl23 0.00060 0.00140 0.00210
Cl24 -0.00063 -0.00158 0.00028
K1 -0.00011 -0.00012 0.00068
Zn1 0.00042 -0.00095 0.00250
Zn2 -0.00498 0.00058 0.00187
Zn3 -0.00009 0.00053 -0.00148
Zn4 -0.00198 -0.00141 -0.00152
Zn5 0.00220 -0.00146 0.00131
Zn6 -0.00169 -0.00384 -0.00290
Cs1 0.00009 0.00039 -0.00004
Cs2 -0.00004 0.00142 -0.00087
Cs3 0.00029 0.00008 0.00073
Cs4 0.00106 -0.02011 0.00165
Cs5 0.00040 0.00120 0.00051
Cs6 0.00119 0.00217 -0.00016
Au1 -0.00094 -0.00019 -0.00099
Au2 -0.00104 -0.00038 0.00056
Au3 -0.00053 0.00179 -0.00083
Au4 0.00108 0.00045 0.00110
Tl1 -0.00052 0.00409 -0.00046

Cs4 moved by -0.00007 -0.01500 -0.00001
Cl1 0.00119 -0.00107 0.00296
Cl2 0.00235 -0.00637 0.00703
Cl3 0.00118 -0.00003 -0.00238
Cl4 0.00097 -0.00092 -0.00108
Cl5 -0.00147 0.00065 -0.00241
Cl6 0.00115 -0.00130 0.00059
Cl7 0.00089 -0.00053 0.00112
Cl8 -0.00145 0.00042 -0.00023
Cl9 0.00010 0.00009 -0.00021
Cl10 -0.00159 -0.00144 0.00060
Cl11 -0.00010 0.00111 -0.00221
Cl12 0.00066 0.00148 -0.00284
Cl13 -0.00217 -0.00481 -0.00250
Cl14 0.00143 -0.00155 -0.00087
Cl15 0.00179 -0.00009 0.00246
Cl16 -0.00301 -0.00276 -0.00261
Cl17 -0.00247 -0.00346 0.00064
Cl18 -0.00035 -0.00207 0.00030
Cl19 0.00030 -0.00014 -0.00048
Cl20 0.00256 0.00153 -0.00135
Cl21 -0.00118 -0.00011 -0.00016
Cl22 -0.00050 0.00069 0.00103
Cl23 0.00108 -0.00082 0.00176
Cl24 -0.00058 -0.00096 0.00044
K1 0.00005 -0.00047 0.00097
Zn1 -0.00013 -0.00057 -0.00138
Zn2 0.00140 0.00068 0.00005
Zn3 -0.00042 -0.00028 -0.00230
Zn4 -0.00132 0.00257 -0.00218
Zn5 0.00202 -0.00059 0.00084
Zn6 -0.00029 0.00204 0.00183
Cs1 0.00020 0.00076 -0.00054
Cs2 -0.00041 0.00197 -0.00045
Cs3 0.00007 0.00025 -0.00022
Cs4 -0.00017 0.02097 -0.00060
Cs5 -0.00022 -0.00053 0.00071
Cs6 0.00001 -0.00180 -0.00101
Au1 -0.00102 0.00000 -0.00101
Au2 0.00033 0.00132 0.00070
Au3 0.00035 -0.00036 0.00041
Au4 -0.00265 -0.00128 0.00232
Tl1 0.00143 -0.00220 0.00225

Cs4 moved by 0.00335 0.00215 0.01446
Cl1 0.00116 -0.00102 0.00225
Cl2 0.00208 -0.00373 0.00666
Cl3 0.00123 0.00063 -0.00349
Cl4 0.00151 -0.00126 -0.00259
Cl5 -0.00155 0.00025 -0.00275
Cl6 0.00107 0.00015 0.00109
Cl7 0.00087 -0.00175 0.00063
Cl8 -0.00065 0.00038 -0.00149
Cl9 -0.00026 0.00083 -0.00071
Cl10 -0.00129 -0.00109 -0.00028
Cl11 0.00040 0.00098 -0.00117
Cl12 -0.00016 0.00223 0.00324
Cl13 -0.00164 0.00028 0.00104
Cl14 0.00205 -0.00206 -0.00147
Cl15 0.00210 -0.00081 0.00422
Cl16 -0.00248 0.00223 0.00149
Cl17 0.00677 0.00005 0.00324
Cl18 0.00463 -0.00259 0.00404
Cl19 -0.00250 0.00118 0.00190
Cl20 0.00152 0.00285 -0.00022
Cl21 -0.00149 0.00074 -0.00060
Cl22 -0.00150 0.00046 -0.00104
Cl23 0.00026 -0.00027 0.00131
Cl24 -0.00089 -0.00162 -0.00025
K1 0.00029 -0.00050 0.00173
Zn1 -0.00205 0.00149 0.00180
Zn2 -0.00307 0.00183 -0.00037
Zn3 0.00075 0.00182 0.00153
Zn4 -0.00060 -0.00156 -0.00217
Zn5 0.00249 -0.00213 0.00467
Zn6 0.00074 -0.00241 0.00338
Cs1 -0.00012 0.00071 0.00080
Cs2 -0.00021 0.00135 -0.00021
Cs3 0.00067 0.00065 0.00169
Cs4 -0.01247 -0.00121 -0.02739
Cs5 -0.00052 0.00014 0.00121
Cs6 0.00124 0.00074 -0.00167
Au1 -0.00084 -0.00006 -0.00043
Au2 0.00065 0.00084 -0.00002
Au3 -0.00008 0.00076 0.00004
Au4 0.00076 0.00006 0.00045
Tl1 0.00111 0.00045 -0.00010

Cs4 moved by -0.00335 -0.00215 -0.01446
Cl1 0.00118 -0.00112 0.00378
Cl2 -0.00183 0.00610 -0.00261
Cl3 0.00112 -0.00025 0.00003
Cl4 0.00055 -0.00066 0.00017
Cl5 -0.00122 0.00039 -0.00211
Cl6 0.00063 -0.00005 -0.00051
Cl7 0.00098 -0.00047 0.00152
Cl8 -0.00213 0.00072 0.00018
Cl9 0.00025 -0.00013 0.00075
Cl10 -0.00187 -0.00162 0.00153
Cl11 0.00040 0.00067 -0.00214
Cl12 0.00094 0.00139 -0.00960
Cl13 -0.00225 -0.00258 -0.00299
Cl14 0.00171 -0.00151 -0.00137
Cl15 0.00261 -0.00019 0.00134
Cl16 -0.00293 -0.00231 -0.00295
Cl17 -0.00559 -0.00421 -0.00073
Cl18 -0.00538 -0.00081 -0.00409
Cl19 0.00270 0.00044 -0.00244
Cl20 0.00289 0.00133 -0.00214
Cl21 0.00032 0.00023 0.00023
Cl22 0.00035 0.00102 0.00281
Cl23 0.00145 0.00089 0.00266
Cl24 -0.00032 -0.00093 0.00098
K1 -0.00035 -0.00009 -0.00008
Zn1 0.00238 -0.00306 -0.00067
Zn2 -0.00046 -0.00056 0.00227
Zn3 -0.00125 -0.00155 -0.00530
Zn4 -0.00268 0.00271 -0.00153
Zn5 0.00173 0.00011 -0.00255
Zn6 -0.00270 0.00055 -0.00443
Cs1 0.00040 0.00044 -0.00139
Cs2 -0.00024 0.00204 -0.00110
Cs3 -0.00032 -0.00033 -0.00119
Cs4 0.01335 0.00207 0.02902
Cs5 0.00070 0.00053 0.00000
Cs6 -0.00006 -0.00036 0.00049
Au1 -0.00112 -0.00014 -0.00157
Au2 -0.00139 0.00008 0.00127
Au3 -0.00010 0.00066 -0.00045
Au4 -0.00229 -0.00085 0.00297
Tl1 -0.00017 0.00143 0.00194

Cs5 moved by 0.01500 -0.00004 0.00002
Cl1 0.00549 -0.00552 -0.00025
Cl2 0.00349 0.00349 -0.00088
Cl3 0.00216 0.00055 -0.00154
Cl4 0.00269 -0.00120 -0.00162
Cl5 -0.00099 0.00032 -0.00206
Cl6 0.00068 0.00002 0.00033
Cl7 0.00072 -0.00105 0.00106
Cl8 -0.00134 0.00074 -0.00049
Cl9 -0.00059 0.00056 -0.00051
Cl10 -0.00306 -0.00199 0.00155
Cl11 0.00040 0.00080 -0.00147
Cl12 0.00011 0.00180 -0.00296
Cl13 -0.00005 -0.00119 -0.00145
Cl14 0.00814 0.00123 -0.00058
Cl15 0.00239 -0.00051 0.00201
Cl16 -0.00243 0.00001 -0.00077
Cl17 -0.00002 -0.00200 0.00132
Cl18 -0.00010 -0.00162 -0.00013
Cl19 0.00029 0.00037 -0.00050
Cl20 0.00180 0.00281 -0.00168
Cl21 -0.00245 0.00029 0.00016
Cl22 -0.00156 0.00103 -0.00020
Cl23 0.00091 0.00044 0.00202
Cl24 0.00815 -0.00306 0.00049
K1 0.00291 -0.00018 0.00108
Zn1 0.00039 -0.00085 0.00043
Zn2 -0.00372 0.00226 0.00403
Zn3 0.00005 -0.00400 0.00076
Zn4 -0.00044 -0.00023 -0.00233
Zn5 0.00392 -0.00045 0.00138
Zn6 0.00189 0.00180 -0.00034
Cs1 0.00001 0.00126 -0.00085
Cs2 -0.00052 0.00190 -0.00058
Cs3 -0.00007 0.00013 0.00094
Cs4 0.00007 0.00062 0.00006
Cs5 -0.02870 0.00007 0.00420
Cs6 0.00238 -0.00042 -0.00196
Au1 -0.00167 -0.00003 -0.00223
Au2 -0.00025 0.00038 0.00070
Au3 -0.00003 0.00071 -0.00026
Au4 -0.00123 -0.00037 0.00205
Tl1 0.00016 0.00108 0.00104

Cs5 moved by -0.01500 0.00004 -0.00002
Cl1 -0.00322 0.00353 0.00642
Cl2 -0.00319 -0.00079 0.00466
Cl3 0.00024 -0.00012 -0.00188
Cl4 -0.00061 -0.00072 -0.00081
Cl5 -0.00177 0.00032 -0.00281
Cl6 0.00102 0.00008 0.00027
Cl7 0.00112 -0.00118 0.00109
Cl8 -0.00143 0.00036 -0.00082
Cl9 0.00058 0.00015 0.00054
Cl10 -0.00009 -0.00071 -0.00031
Cl11 0.00040 0.00084 -0.00182
Cl12 0.00059 0.00182 -0.00295
Cl13 -0.00383 -0.00117 -0.00051
Cl14 -0.00468 -0.00504 -0.00240
Cl15 0.00231 -0.00048 0.00355
Cl16 -0.00295 0.00001 -0.00065
Cl17 0.00104 -0.00218 0.00121
Cl18 -0.00040 -0.00178 0.00019
Cl19 -0.00003 0.00124 -0.00005
Cl20 0.00260 0.00137 -0.00068
Cl21 0.00129 0.00068 -0.00053
Cl22 0.00041 0.00046 0.00197
Cl23 0.00078 0.00015 0.00182
Cl24 -0.00880 0.00033 0.00028
K1 -0.00297 -0.00039 0.00059
Zn1 -0.00009 -0.00069 0.00069
Zn2 0.00020 -0.00099 -0.00214
Zn3 -0.00058 0.00421 -0.00451
Zn4 -0.00285 0.00137 -0.00136
Zn5 0.00029 -0.00159 0.00077
Zn6 -0.00388 -0.00359 -0.00073
Cs1 0.00029 -0.00011 0.00027
Cs2 0.00007 0.00149 -0.00074
Cs3 0.00043 0.00020 -0.00043
Cs4 0.00081 0.00000 0.00124
Cs5 0.02851 0.00070 -0.00297
Cs6 -0.00119 0.00079 0.00077
Au1 -0.00029 -0.00017 0.00023
Au2 -0.00047 0.00054 0.00056
Au3 -0.00015 0.00071 -0.00016
Au4 -0.00029 -0.00043 0.00136
Tl1 0.00078 0.00080 0.00079

Cs5 moved by 0.00007 0.01500 0.00001
Cl1 -0.00353 0.00377 0.00712
Cl2 0.00276 0.00381 -0.00053
Cl3 0.00146 0.00123 -0.00080
Cl4 0.00110 0.00044 -0.00249
Cl5 -0.00180 0.00045 -0.00310
Cl6 0.00090 -0.00004 0.00043
Cl7 0.00099 -0.00125 0.00087
Cl8 -0.00150 0.00008 -0.00046
Cl9 0.00005 0.00065 0.00017
Cl10 -0.00204 -0.00122 0.00113
Cl11 0.00043 0.00091 -0.00181
Cl12 0.00039 0.00154 -0.00271
Cl13 -0.00222 -0.00063 -0.00117
Cl14 0.00569 0.00043 -0.00069
Cl15 0.00206 -0.00043 0.00182
Cl16 -0.00272 0.00026 -0.00054
Cl17 0.00054 -0.00254 0.00136
Cl18 -0.00033 -0.00192 0.00007
Cl19 -0.00008 -0.00088 -0.00005
Cl20 0.00234 0.00206 -0.00072
Cl21 -0.00121 -0.00014 0.00018
Cl22 -0.00001 0.00019 0.00128
Cl23 0.00133 -0.00247 0.00155
Cl24 -0.00303 0.00045 0.00017
K1 -0.00010 -0.00146 0.00088
Zn1 0.00012 -0.00027 0.00049
Zn2 -0.00050 0.00316 0.00341
Zn3 -0.00360 0.00312 -0.00207
Zn4 -0.00134 0.00149 -0.00255
Zn5 0.00228 -0.00075 0.00054
Zn6 0.00121 0.00333 -0.00136
Cs1 0.00082 0.00355 -0.00075
Cs2 -0.00009 0.00137 -0.00108
Cs3 0.00021 0.00092 0.00035
Cs4 0.00032 0.00118 0.00034
Cs5 -0.00041 -0.02111 -0.00358
Cs6 0.00043 -0.00049 0.00000
Au1 -0.00042 0.00011 0.00043
Au2 -0.00030 0.00061 0.00059
Au3 -0.00015 0.00048 -0.00011
Au4 -0.00057 -0.00045 0.00156
Tl1 0.00050 0.00049 0.00180

Cs5 moved by -0.00007 -0.01500 -0.00001
Cl1 0.00571 -0.00579 -0.00092
Cl2 -0.00246 -0.00115 0.00435
Cl3 0.00096 -0.00077 -0.00259
Cl4 0.00100 -0.00248 0.00020
Cl5 -0.00096 0.00019 -0.00177
Cl6 0.00080 0.00014 0.00016
Cl7 0.00085 -0.00097 0.00128
Cl8 -0.00128 0.00102 -0.00086
Cl9 -0.00005 0.00005 -0.00013
Cl10 -0.00112 -0.00149 0.00012
Cl11 0.00037 0.00073 -0.00148
Cl12 0.00031 0.00207 -0.00319
Cl13 -0.00165 -0.00176 -0.00085
Cl14 -0.00206 -0.00407 -0.00222
Cl15 0.00265 -0.00057 0.00374
Cl16 -0.00265 -0.00024 -0.00088
Cl17 0.00048 -0.00163 0.00117
Cl18 -0.00017 -0.00148 -0.00001
Cl19 0.00035 0.00248 -0.00050
Cl20 0.00206 0.00213 -0.00164
Cl21 0.00005 0.00111 -0.00055
Cl22 -0.00114 0.00129 0.00049
Cl23 0.00034 0.00306 0.00229
Cl24 0.00185 -0.00300 0.00056
K1 0.00004 0.00086 0.00077
Zn1 0.00018 -0.00127 0.00064
Zn2 -0.00305 -0.00187 -0.00151
Zn3 0.00315 -0.00286 -0.00169
Zn4 -0.00197 -0.00037 -0.00114
Zn5 0.00194 -0.00127 0.00160
Zn6 -0.00315 -0.00514 0.00028
Cs1 -0.00054 -0.00240 0.00017
Cs2 -0.00036 0.00202 -0.00025
Cs3 0.00015 -0.00059 0.00016
Cs4 0.00057 -0.00056 0.00096
Cs5 0.00058 0.02173 0.00463
Cs6 0.00075 0.00087 -0.00117
Au1 -0.00154 -0.00030 -0.00242
Au2 -0.00042 0.00031 0.00067
Au3 -0.00004 0.00094 -0.00031
Au4 -0.00095 -0.00035 0.00185
Tl1 0.00043 0.00138 0.00002

Cs5 moved by 0.00335 0.00215 0.01446
Cl1 -0.00280 0.00330 0.00675
Cl2 -0.00150 0.00049 0.00557
Cl3 0.00176 0.00098 0.00127
Cl4 0.00099 -0.00192 0.00104
Cl5 -0.00188 0.00031 -0.00356
Cl6 0.00057 0.00010 -0.00041
Cl7 0.00103 -0.00118 0.00060
Cl8 -0.00115 0.00034 -0.00130
Cl9 -0.00022 0.00044 -0.00097
Cl10 -0.00087 -0.00090 0.00022
Cl11 0.00058 0.00095 -0.00230
Cl12 0.00034 0.00213 -0.00364
Cl13 -0.00250 -0.00084 -0.00054
Cl14 0.00532 0.00030 0.00043
Cl15 0.00201 -0.00048 0.00139
Cl16 -0.00250 -0.00006 -0.00154
Cl17 0.00037 -0.00211 0.00129
Cl18 -0.00021 -0.00139 -0.00061
Cl19 -0.00027 0.00014 -0.00001
Cl20 0.00178 0.00289 -0.00148
Cl21 -0.00112 0.00040 0.00123
Cl22 -0.00089 0.00094 0.00088
Cl23 0.00106 0.00041 0.00326
Cl24 0.00144 -0.00189 0.00174
K1 0.00039 -0.00039 0.00058
Zn1 0.00004 -0.00074 0.00187
Zn2 0.00045 0.00299 0.00289
Zn3 0.00131 -0.00126 -0.00377
Zn4 -0.00070 -0.00016 -0.00289
Zn5 0.00184 -0.00167 0.00178
Zn6 -0.00009 -0.00050 -0.00496
Cs1 -0.00034 0.00112 -0.00175
Cs2 -0.00025 0.00138 0.00090
Cs3 0.00038 0.00032 0.00137
Cs4 0.00014 0.00041 0.00115
Cs5 -0.00283 -0.00675 -0.01296
Cs6 0.00006 0.00037 -0.00027
Au1 -0.00061 0.00011 0.00025
Au2 -0.00026 0.00034 0.00093
Au3 -0.00007 0.00044 0.00016
Au4 -0.00115 -0.00044 0.00217
Tl1 0.00033 0.00109 0.00324

Cs5 moved by -0.00335 -0.00215 -0.01446
Cl1 0.00500 -0.00530 -0.00064
Cl2 0.00171 0.00212 -0.00167
Cl3 0.00067 -0.00050 -0.00465
Cl4 0.00109 -0.00009 -0.00339
Cl5 -0.00088 0.00033 -0.00130
Cl6 0.00113 0.00000 0.00101
Cl7 0.00081 -0.00105 0.00155
Cl8 -0.00163 0.00076 -0.00001
Cl9 0.00021 0.00027 0.00101
Cl10 -0.00229 -0.00180 0.00104
Cl11 0.00022 0.00068 -0.00099
Cl12 0.00036 0.00149 -0.00227
Cl13 -0.00135 -0.00161 -0.00156
Cl14 -0.00167 -0.00396 -0.00332
Cl15 0.00270 -0.00052 0.00416
Cl16 -0.00288 0.00008 0.00013
Cl17 0.00064 -0.00207 0.00124
Cl18 -0.00029 -0.00201 0.00067
Cl19 0.00054 0.00147 -0.00054
Cl20 0.00262 0.00128 -0.00089
Cl21 -0.00003 0.00057 -0.00160
Cl22 -0.00025 0.00055 0.00090
Cl23 0.00062 0.00017 0.00058
Cl24 -0.00264 -0.00067 -0.00102
K1 -0.00045 -0.00020 0.00107
Zn1 0.00026 -0.00080 -0.00075
Zn2 -0.00402 -0.00174 -0.00099
Zn3 -0.00182 0.00154 -0.00003
Zn4 -0.00260 0.00130 -0.00078
Zn5 0.00237 -0.00037 0.00034
Zn6 -0.00191 -0.00133 0.00387
Cs1 0.00064 0.00004 0.00116
Cs2 -0.00021 0.00200 -0.00222
Cs3 -0.00001 0.00001 -0.00087
Cs4 0.00075 0.00021 0.00016
Cs5 0.00314 0.00747 0.01418
Cs6 0.00112 0.00000 -0.00089
Au1 -0.00135 -0.00030 -0.00225
Au2 -0.00045 0.00058 0.00032
Au3 -0.00012 0.00099 -0.00058
Au4 -0.00037 -0.00036 0.00123
Tl1 0.00060 0.00078 -0.00142

Cs6 moved by 0.01500 -0.00004 0.00002
Cl1 0.00113 -0.00096 0.00308
Cl2 0.00147 0.00061 0.00213
Cl3 0.00125 0.00017 -0.00116
Cl4 0.00073 -0.00097 -0.00091
Cl5 -0.00142 0.00031 -0.00207
Cl6 0.00126 0.00016 0.00058
Cl7 0.00098 -0.00099 0.00110
Cl8 -0.00130 0.00056 -0.00062
Cl9 0.00004 0.00027 0.00003
Cl10 -0.00138 -0.00138 0.00045
Cl11 0.00079 0.00203 -0.00021
Cl12 0.00043 0.00173 -0.00293
Cl13 -0.00125 -0.00067 -0.00147
Cl14 0.00223 -0.00179 -0.00027
Cl15 0.00861 -0.00382 -0.00191
Cl16 -0.00370 0.00027 -0.00079
Cl17 0.00128 -0.00231 0.00132
Cl18 -0.00047 -0.00159 0.00027
Cl19 -0.00076 0.00074 -0.00035
Cl20 0.00517 0.00462 -0.00019
Cl21 0.00046 0.00055 -0.00068
Cl22 -0.00032 0.00061 0.00113
Cl23 0.00106 0.00012 0.00244
Cl24 -0.00019 -0.00139 -0.00090
K1 -0.00040 -0.00032 0.00098
Zn1 -0.00018 -0.00083 0.00029
Zn2 0.00587 -0.00058 0.00117
Zn3 -0.00027 0.00045 -0.00297
Zn4 -0.00212 0.00183 -0.00095
Zn5 0.00189 -0.00103 0.00102
Zn6 -0.00238 -0.00142 -0.00186
Cs1 0.00041 0.00028 0.00014
Cs2 -0.00036 0.00159 -0.00120
Cs3 0.00034 0.00014 0.00005
Cs4 0.00080 0.00089 0.00115
Cs5 0.00188 0.00017 -0.00032
Cs6 -0.02306 0.00038 0.00293
Au1 -0.00118 -0.00011 -0.00115
Au2 -0.00054 0.00048 0.00033
Au3 -0.00004 0.00044 0.00007
Au4 0.00037 -0.00046 0.00076
Tl1 0.00283 0.00119 0.00149

Cs6 moved by -0.01500 0.00004 -0.00002
Cl1 0.00120 -0.00118 0.00294
Cl2 -0.00132 0.00202 0.00180
Cl3 0.00110 0.00021 -0.00229
Cl4 0.00132 -0.00094 -0.00151
Cl5 -0.00134 0.00033 -0.00279
Cl6 0.00044 -0.00006 0.00000
Cl7 0.00087 -0.00123 0.00105
Cl8 -0.00147 0.00054 -0.00070
Cl9 -0.00005 0.00044 0.00002
Cl10 -0.00178 -0.00133 0.00080
Cl11 0.00002 -0.00038 -0.00308
Cl12 0.00027 0.00188 -0.00297
Cl13 -0.00297 -0.00179 -0.00046
Cl14 0.00168 -0.00182 -0.00250
Cl15 -0.00349 0.00263 0.00722
Cl16 -0.00167 -0.00025 -0.00062
Cl17 -0.00026 -0.00187 0.00121
Cl18 -0.00003 -0.00182 -0.00021
Cl19 0.00103 0.00088 -0.00020
Cl20 -0.00064 -0.00029 -0.00214
Cl21 -0.00162 0.00042 0.00030
Cl22 -0.00083 0.00087 0.00065
Cl23 0.00061 0.00046 0.00140
Cl24 -0.00101 -0.00116 0.00161
K1 0.00033 -0.00027 0.00067
Zn1 0.00048 -0.00071 0.00084
Zn2 -0.00937 0.00182 0.00075
Zn3 -0.00023 -0.00018 -0.00082
Zn4 -0.00120 -0.00069 -0.00274
Zn5 0.00232 -0.00101 0.00112
Zn6 0.00040 -0.00040 0.00079
Cs1 -0.00012 0.00086 -0.00072
Cs2 -0.00010 0.00180 -0.00013
Cs3 0.00003 0.00019 0.00045
Cs4 0.00010 -0.00028 0.00015
Cs5 -0.00169 0.00050 0.00155
Cs6 0.02385 0.00016 -0.00401
Au1 -0.00077 -0.00009 -0.00085
Au2 -0.00018 0.00044 0.00092
Au3 -0.00015 0.00097 -0.00048
Au4 -0.00189 -0.00034 0.00266
Tl1 -0.00190 0.00068 0.00030

Cs6 moved by 0.00007 0.01500 0.00001
Cl1 0.00118 -0.00111 0.00288
Cl2 -0.00151 0.00285 0.00192
Cl3 0.00120 -0.00008 -0.00234
Cl4 0.00107 -0.00085 -0.00120
Cl5 -0.00145 0.00053 -0.00244
Cl6 0.00074 0.00014 0.00072
Cl7 0.00099 -0.00059 0.00110
Cl8 -0.00148 0.00041 -0.00021
Cl9 0.00001 0.00024 -0.00016
Cl10 -0.00161 -0.00138 0.00057
Cl11 0.00113 0.00390 0.00198
Cl12 0.00056 0.00143 -0.00275
Cl13 -0.00042 -0.00047 -0.00096
Cl14 0.00162 -0.00085 -0.00123
Cl15 -0.00026 0.00075 0.00426
Cl16 -0.00242 0.00036 -0.00013
Cl17 0.00142 -0.00197 0.00207
Cl18 -0.00047 -0.00218 -0.00001
Cl19 0.00039 -0.00013 0.00001
Cl20 0.00541 0.00425 0.00007
Cl21 -0.00100 -0.00049 0.00008
Cl22 -0.00060 0.00079 0.00091
Cl23 0.00081 -0.00100 0.00241
Cl24 -0.00047 -0.00063 -0.00007
K1 0.00008 -0.00040 0.00121
Zn1 -0.00057 -0.00057 -0.00098
Zn2 -0.00290 0.00133 0.00027
Zn3 -0.00032 -0.00060 -0.00256
Zn4 -0.00327 0.00495 -0.00310
Zn5 0.00216 -0.00081 0.00106
Zn6 -0.00046 0.00211 0.00145
Cs1 0.00010 0.00082 -0.00057
Cs2 -0.00042 0.00195 -0.00025
Cs3 0.00021 0.00023 0.00016
Cs4 0.00112 0.00230 0.00076
Cs5 -0.00050 -0.00035 0.00103
Cs6 0.00052 -0.01516 -0.00853
Au1 -0.00098 -0.00005 -0.00095
Au2 0.00031 0.00127 0.00090
Au3 0.00008 -0.00040 0.00025
Au4 -0.00031 -0.00071 0.00087
Tl1 0.00033 0.00016 0.00149

Cs6 moved by -0.00007 -0.01500 -0.00001
Cl1 0.00116 -0.00103 0.00314
Cl2 0.00158 -0.00009 0.00206
Cl3 0.00115 0.00046 -0.00113
Cl4 0.00099 -0.00107 -0.00121
Cl5 -0.00131 0.00012 -0.00243
Cl6 0.00096 0.00001 -0.00016
Cl7 0.00085 -0.00164 0.00105
Cl8 -0.00129 0.00069 -0.00110
Cl9 -0.00002 0.00046 0.00020
Cl10 -0.00155 -0.00133 0.00068
Cl11 -0.00035 -0.00229 -0.00538
Cl12 0.00015 0.00218 -0.00315
Cl13 -0.00348 -0.00189 -0.00100
Cl14 0.00216 -0.00272 -0.00161
Cl15 0.00500 -0.00173 0.00128
Cl16 -0.00296 -0.00033 -0.00128
Cl17 -0.00037 -0.00244 0.00043
Cl18 -0.00003 -0.00123 0.00008
Cl19 -0.00014 0.00172 -0.00056
Cl20 -0.00084 0.00006 -0.00239
Cl21 -0.00016 0.00145 -0.00047
Cl22 -0.00054 0.00069 0.00087
Cl23 0.00088 0.00157 0.00142
Cl24 -0.00074 -0.00192 0.00076
K1 -0.00015 -0.00020 0.00044
Zn1 0.00086 -0.00098 0.00209
Zn2 -0.00063 -0.00001 0.00164
Zn3 -0.00018 0.00089 -0.00122
Zn4 0.00001 -0.00383 -0.00057
Zn5 0.00205 -0.00121 0.00108
Zn6 -0.00153 -0.00392 -0.00250
Cs1 0.00020 0.00033 -0.00001
Cs2 -0.00003 0.00144 -0.00108
Cs3 0.00016 0.00010 0.00034
Cs4 -0.00026 -0.00167 0.00053
Cs5 0.00069 0.00101 0.00018
Cs6 0.00056 0.01538 0.00746
Au1 -0.00098 -0.00015 -0.00105
Au2 -0.00102 -0.00035 0.00035
Au3 -0.00026 0.00182 -0.00067
Au4 -0.00120 -0.00009 0.00254
Tl1 0.00060 0.00171 0.00034

Cs6 moved by 0.00335 0.00215 0.01446
Cl1 0.00102 -0.00113 0.00210
Cl2 -0.00019 0.00172 0.00293
Cl3 0.00129 0.00000 -0.00256
Cl4 0.00189 -0.00061 -0.00246
Cl5 -0.00126 0.00051 -0.00313
Cl6 0.00133 0.00012 0.00027
Cl7 0.00082 -0.00053 0.00052
Cl8 -0.00106 0.00073 -0.00133
Cl9 -0.00009 -0.00002 -0.00110
Cl10 -0.00165 -0.00153 -0.00039
Cl11 0.00161 0.00605 0.00532
Cl12 0.00011 0.00202 -0.00369
Cl13 -0.00157 -0.00078 0.00047
Cl14 0.00210 -0.00123 0.00184
Cl15 -0.00023 0.00048 0.00621
Cl16 -0.00344 0.00047 -0.00032
Cl17 0.00121 -0.00224 0.00264
Cl18 -0.00017 -0.00188 0.00013
Cl19 0.00002 0.00078 0.00037
Cl20 0.00355 0.00371 -0.00012
Cl21 -0.00098 0.00013 0.00024
Cl22 -0.00120 0.00111 -0.00055
Cl23 0.00112 0.00118 0.00197
Cl24 -0.00149 0.00029 0.00998
K1 0.00059 0.00041 0.00259
Zn1 -0.00006 -0.00145 0.00153
Zn2 -0.00009 0.00006 -0.00357
Zn3 -0.00162 -0.00333 0.00087
Zn4 -0.00214 0.00172 -0.00324
Zn5 0.00237 -0.00058 0.00300
Zn6 -0.00064 -0.00063 0.00030
Cs1 0.00027 0.00011 0.00039
Cs2 -0.00079 0.00217 0.00042
Cs3 0.00018 -0.00004 0.00100
Cs4 0.00083 0.00113 -0.00040
Cs5 -0.00091 0.00077 0.00098
Cs6 -0.00124 -0.00955 -0.02643
Au1 -0.00067 -0.00011 -0.00025
Au2 -0.00095 0.00038 0.00039
Au3 0.00033 -0.00063 0.00130
Au4 0.00004 -0.00068 0.00059
Tl1 0.00174 0.00087 0.00118

Cs6 moved by -0.00335 -0.00215 -0.01446
Cl1 0.00132 -0.00100 0.00393
Cl2 0.00035 0.00088 0.00099
Cl3 0.00106 0.00037 -0.00089
Cl4 0.00017 -0.00130 0.00004
Cl5 -0.00151 0.00013 -0.00173
Cl6 0.00037 0.00000 0.00030
Cl7 0.00102 -0.00170 0.00162
Cl8 -0.00171 0.00037 0.00001
Cl9 0.00009 0.00072 0.00114
Cl10 -0.00151 -0.00117 0.00164
Cl11 -0.00091 -0.00471 -0.00909
Cl12 0.00059 0.00159 -0.00222
Cl13 -0.00231 -0.00157 -0.00242
Cl14 0.00178 -0.00238 -0.00458
Cl15 0.00498 -0.00149 -0.00064
Cl16 -0.00194 -0.00045 -0.00111
Cl17 -0.00019 -0.00193 -0.00011
Cl18 -0.00033 -0.00152 -0.00007
Cl19 0.00025 0.00083 -0.00092
Cl20 0.00088 0.00051 -0.00226
Cl21 -0.00018 0.00084 -0.00060
Cl22 0.00005 0.00037 0.00232
Cl23 0.00056 -0.00059 0.00188
Cl24 0.00016 -0.00284 -0.00866
K1 -0.00065 -0.00100 -0.00093
Zn1 0.00036 -0.00008 -0.00039
Zn2 -0.00344 0.00122 0.00545
Zn3 0.00110 0.00356 -0.00463
Zn4 -0.00116 -0.00060 -0.00046
Zn5 0.00184 -0.00146 -0.00086
Zn6 -0.00135 -0.00119 -0.00139
Cs1 0.00002 0.00103 -0.00097
Cs2 0.00034 0.00122 -0.00174
Cs3 0.00018 0.00037 -0.00049
Cs4 0.00006 -0.00051 0.00171
Cs5 0.00109 -0.00010 0.00022
Cs6 0.00252 0.01020 0.02506
Au1 -0.00129 -0.00009 -0.00175
Au2 0.00023 0.00054 0.00087
Au3 -0.00052 0.00206 -0.00174
Au4 -0.00156 -0.00012 0.00283
Tl1 -0.00083 0.00100 0.00066

Au1 moved by 0.01500 -0.00004 0.00002
Cl1 0.04136 -0.00442 0.05823
Cl2 0.00016 0.00131 0.00183
Cl3 0.00136 0.00021 -0.00133
Cl4 0.00116 -0.00096 -0.00097
Cl5 0.04106 -0.00232 0.05621
Cl6 0.00120 -0.00011 0.00054
Cl7 0.00585 -0.00354 0.00157
Cl8 -0.00138 -0.00042 -0.00040
Cl9 -0.00051 0.00060 0.00020
Cl10 -0.00156 -0.00113 0.00111
Cl11 0.00077 0.00127 -0.00212
Cl12 0.00025 0.00182 -0.00276
Cl13 -0.00207 -0.00122 -0.00122
Cl14 0.00183 -0.00189 -0.00200
Cl15 0.00177 0.00007 0.00164
Cl16 -0.00281 0.00004 -0.00062
Cl17 0.00053 -0.00205 0.00104
Cl18 -0.00031 -0.00173 -0.00005
Cl19 0.00007 0.00100 -0.00061
Cl20 0.00225 0.00198 -0.00145
Cl21 -0.00072 0.00040 -0.00024
Cl22 -0.00074 0.00074 0.00102
Cl23 0.00085 0.00023 0.00191
Cl24 -0.00054 -0.00135 0.00033
K1 0.00113 -0.00002 0.00096
Zn1 -0.00015 -0.00094 -0.00053
Zn2 -0.00141 0.00051 0.00200
Zn3 -0.00028 0.00024 -0.00191
Zn4 -0.00154 0.00055 -0.00125
Zn5 0.00261 -0.00102 0.00078
Zn6 -0.00075 -0.00069 -0.00091
Cs1 0.00024 -0.00035 -0.00008
Cs2 -0.00081 -0.00034 -0.00064
Cs3 0.00298 0.00313 0.00032
Cs4 0.00047 0.00035 0.00078
Cs5 -0.00061 0.00090 0.00106
Cs6 0.00039 0.00018 -0.00021
Au1 -0.08891 0.00679 -0.11711
Au2 -0.00047 0.00069 0.00076
Au3 -0.00335 0.00101 0.00121
Au4 -0.00065 -0.00028 0.00195
Tl1 0.00124 0.00074 0.00097

Au1 moved by -0.01500 0.00004 -0.00002
Cl1 -0.03902 0.00241 -0.05416
Cl2 0.00002 0.00126 0.00207
Cl3 0.00098 0.00016 -0.00210
Cl4 0.00090 -0.00095 -0.00144
Cl5 -0.04341 0.00289 -0.05885
Cl6 0.00049 0.00021 0.00005
Cl7 -0.00416 0.00136 0.00060
Cl8 -0.00139 0.00149 -0.00092
Cl9 0.00050 0.00011 -0.00016
Cl10 -0.00160 -0.00159 0.00014
Cl11 0.00003 0.00036 -0.00117
Cl12 0.00045 0.00179 -0.00314
Cl13 -0.00180 -0.00113 -0.00073
Cl14 0.00194 -0.00169 -0.00085
Cl15 0.00295 -0.00107 0.00392
Cl16 -0.00255 -0.00001 -0.00081
Cl17 0.00048 -0.00212 0.00148
Cl18 -0.00019 -0.00168 0.00011
Cl19 0.00020 0.00061 0.00006
Cl20 0.00216 0.00221 -0.00092
Cl21 -0.00047 0.00057 -0.00014
Cl22 -0.00041 0.00075 0.00075
Cl23 0.00083 0.00034 0.00194
Cl24 -0.00068 -0.00120 0.00040
K1 -0.00117 -0.00057 0.00067
Zn1 0.00045 -0.00057 0.00169
Zn2 -0.00214 0.00076 -0.00009
Zn3 -0.00023 0.00002 -0.00187
Zn4 -0.00176 0.00057 -0.00243
Zn5 0.00160 -0.00102 0.00136
Zn6 -0.00121 -0.00111 -0.00019
Cs1 0.00005 0.00148 -0.00051
Cs2 0.00036 0.00374 -0.00068
Cs3 -0.00255 -0.00271 0.00022
Cs4 0.00041 0.00027 0.00052
Cs5 0.00077 -0.00023 0.00014
Cs6 0.00080 0.00019 -0.00096
Au1 0.08663 -0.00717 0.11480
Au2 -0.00024 0.00023 0.00050
Au3 0.00320 0.00041 -0.00164
Au4 -0.00088 -0.00052 0.00146
Tl1 -0.00036 0.00115 0.00086

Au1 moved by 0.00007 0.01500 0.00001
Cl1 -0.00259 0.01339 -0.00612
Cl2 0.00005 0.00124 0.00190
Cl3 0.00133 0.00035 -0.00185
Cl4 0.00100 -0.00121 -0.00115
Cl5 -0.00282 0.01315 -0.00368
Cl6 0.00074 0.00023 -0.00013
Cl7 0.00007 -0.00104 0.00122
Cl8 -0.00142 0.00596 -0.00076
Cl9 0.00015 0.00021 0.00006
Cl10 -0.00171 -0.00134 0.00080
Cl11 0.00034 0.00108 -0.00192
Cl12 0.00075 0.00157 -0.00297
Cl13 -0.00196 -0.00117 -0.00106
Cl14 0.00186 -0.00177 -0.00146
Cl15 0.00215 -0.00023 0.00209
Cl16 -0.00227 0.00002 -0.00066
Cl17 0.00048 -0.00202 0.00120
Cl18 -0.00029 -0.00161 -0.00007
Cl19 0.00014 0.00099 -0.00033
Cl20 0.00219 0.00214 -0.00122
Cl21 -0.00096 0.00053 -0.00045
Cl22 -0.00056 0.00069 0.00093
Cl23 0.00080 0.00041 0.00196
Cl24 -0.00064 -0.00127 0.00037
K1 -0.00005 -0.00024 0.00095
Zn1 -0.00133 -0.00144 0.00198
Zn2 -0.00159 0.00051 0.00110
Zn3 -0.00020 0.00003 -0.00198
Zn4 -0.00168 0.00046 -0.00160
Zn5 0.00216 -0.00070 0.00082
Zn6 -0.00076 -0.00094 -0.00050
Cs1 -0.00001 0.00029 -0.00083
Cs2 -0.00083 0.00841 -0.00321
Cs3 0.00241 0.00137 0.00093
Cs4 0.00040 0.00021 0.00072
Cs5 0.00015 0.00055 0.00078
Cs6 0.00058 0.00024 -0.00060
Au1 0.00538 -0.04116 0.01066
Au2 -0.00022 0.00030 0.00069
Au3 -0.00120 0.00099 0.00079
Au4 -0.00084 -0.00042 0.00171
Tl1 0.00079 0.00124 0.00089

Au1 moved by -0.00007 -0.01500 -0.00001
Cl1 0.00516 -0.01572 0.01253
Cl2 0.00013 0.00133 0.00200
Cl3 0.00102 0.00003 -0.00159
Cl4 0.00105 -0.00070 -0.00126
Cl5 -0.00016 -0.01247 -0.00170
Cl6 0.00096 -0.00012 0.00070
Cl7 0.00181 -0.00121 0.00094
Cl8 -0.00136 -0.00468 -0.00056
Cl9 -0.00015 0.00048 -0.00002
Cl10 -0.00144 -0.00138 0.00045
Cl11 0.00047 0.00056 -0.00138
Cl12 -0.00003 0.00204 -0.00294
Cl13 -0.00191 -0.00118 -0.00089
Cl14 0.00191 -0.00180 -0.00139
Cl15 0.00256 -0.00078 0.00347
Cl16 -0.00309 0.00001 -0.00076
Cl17 0.00053 -0.00216 0.00132
Cl18 -0.00021 -0.00179 0.00013
Cl19 0.00013 0.00062 -0.00022
Cl20 0.00222 0.00205 -0.00115
Cl21 -0.00022 0.00044 0.00007
Cl22 -0.00058 0.00079 0.00085
Cl23 0.00088 0.00018 0.00189
Cl24 -0.00058 -0.00128 0.00036
K1 0.00001 -0.00034 0.00069
Zn1 0.00157 -0.00012 -0.00080
Zn2 -0.00195 0.00076 0.00080
Zn3 -0.00031 0.00023 -0.00181
Zn4 -0.00161 0.00067 -0.00207
Zn5 0.00203 -0.00133 0.00132
Zn6 -0.00121 -0.00088 -0.00056
Cs1 0.00030 0.00083 0.00023
Cs2 0.00043 -0.00523 0.00200
Cs3 -0.00198 -0.00102 -0.00041
Cs4 0.00048 0.00041 0.00059
Cs5 0.00002 0.00014 0.00044
Cs6 0.00061 0.00014 -0.00058
Au1 -0.00741 0.04117 -0.01270
Au2 -0.00050 0.00062 0.00057
Au3 0.00100 0.00043 -0.00121
Au4 -0.00069 -0.00038 0.00170
Tl1 0.00011 0.00066 0.00093

Au1 moved by 0.00335 0.00215 0.01446
Cl1 0.05845 -0.00690 0.13167
Cl2 0.00004 0.00116 0.00121
Cl3 0.00100 0.00033 -0.00103
Cl4 0.00119 -0.00106 -0.00055
Cl5 0.06772 -0.00155 0.14005
Cl6 0.00120 -0.00027 0.00030
Cl7 0.00065 -0.00063 0.00107
Cl8 -0.00117 0.00192 -0.00070
Cl9 -0.00059 0.00063 0.00083
Cl10 -0.00176 -0.00148 0.00177
Cl11 0.00020 0.00053 -0.00131
Cl12 0.00039 0.00156 -0.00249
Cl13 -0.00200 -0.00119 -0.00209
Cl14 0.00186 -0.00199 -0.00258
Cl15 0.00188 0.00003 0.00117
Cl16 -0.00309 -0.00028 -0.00115
Cl17 0.00045 -0.00193 0.00048
Cl18 -0.00026 -0.00171 -0.00014
Cl19 0.00018 0.00113 -0.00096
Cl20 0.00248 0.00181 -0.00188
Cl21 -0.00156 0.00091 -0.00163
Cl22 -0.00077 0.00086 0.00144
Cl23 0.00073 0.00060 0.00182
Cl24 -0.00060 -0.00161 0.00030
K1 0.00254 0.00090 0.00008
Zn1 -0.00086 -0.00089 -0.00020
Zn2 -0.00157 0.00029 0.00287
Zn3 -0.00020 0.00021 -0.00232
Zn4 -0.00189 0.00055 0.00020
Zn5 0.00297 -0.00102 -0.00008
Zn6 -0.00026 -0.00096 0.00012
Cs1 0.00009 -0.00160 -0.00022
Cs2 -0.00050 -0.00230 -0.00089
Cs3 0.00277 0.00279 -0.00111
Cs4 0.00056 0.00032 0.00123
Cs5 -0.00125 0.00187 0.00205
Cs6 0.00040 0.00024 0.00027
Au1 -0.13149 0.00728 -0.27196
Au2 -0.00045 0.00083 0.00095
Au3 0.00074 0.00101 -0.00080
Au4 -0.00100 -0.00029 0.00230
Tl1 0.00277 -0.00010 0.00191

Au1 moved by -0.00335 -0.00215 -0.01446
Cl1 -0.06106 0.00580 -0.13530
Cl2 0.00013 0.00142 0.00269
Cl3 0.00137 0.00004 -0.00241
Cl4 0.00087 -0.00086 -0.00186
Cl5 -0.06488 0.00154 -0.13524
Cl6 0.00049 0.00038 0.00028
Cl7 0.00122 -0.00161 0.00109
Cl8 -0.00161 -0.00081 -0.00064
Cl9 0.00058 0.00008 -0.00079
Cl10 -0.00140 -0.00124 -0.00050
Cl11 0.00061 0.00111 -0.00199
Cl12 0.00032 0.00205 -0.00341
Cl13 -0.00187 -0.00116 0.00013
Cl14 0.00191 -0.00159 -0.00027
Cl15 0.00283 -0.00103 0.00439
Cl16 -0.00227 0.00030 -0.00028
Cl17 0.00056 -0.00225 0.00204
Cl18 -0.00024 -0.00169 0.00019
Cl19 0.00009 0.00048 0.00041
Cl20 0.00193 0.00238 -0.00049
Cl21 0.00039 0.00007 0.00126
Cl22 -0.00038 0.00062 0.00034
Cl23 0.00095 -0.00002 0.00203
Cl24 -0.00062 -0.00094 0.00043
K1 -0.00258 -0.00148 0.00154
Zn1 0.00113 -0.00063 0.00137
Zn2 -0.00198 0.00099 -0.00097
Zn3 -0.00030 0.00005 -0.00148
Zn4 -0.00140 0.00057 -0.00387
Zn5 0.00123 -0.00102 0.00221
Zn6 -0.00170 -0.00085 -0.00121
Cs1 0.00020 0.00273 -0.00038
Cs2 0.00007 0.00558 -0.00039
Cs3 -0.00233 -0.00240 0.00163
Cs4 0.00031 0.00030 0.00008
Cs5 0.00141 -0.00119 -0.00085
Cs6 0.00079 0.00013 -0.00144
Au1 0.12886 -0.00783 0.26987
Au2 -0.00026 0.00009 0.00031
Au3 -0.00097 0.00042 0.00043
Au4 -0.00054 -0.00052 0.00111
Tl1 -0.00189 0.00200 -0.00008

Au2 moved by 0.01500 -0.00004 0.00002
Cl1 0.00127 -0.00112 0.00301
Cl2 -0.00017 0.00145 0.00235
Cl3 0.00111 0.00024 -0.00148
Cl4 0.00103 -0.00093 -0.00104
Cl5 -0.00093 0.00064 -0.00222
Cl6 0.08128 0.04151 -0.00661
Cl7 0.00048 -0.00128 0.00045
Cl8 -0.00042 0.00104 0.00101
Cl9 -0.00057 0.00032 0.00027
Cl10 -0.00149 -0.00134 0.00059
Cl11 0.00026 0.00064 -0.00168
Cl12 -0.00091 0.00297 -0.00377
Cl13 -0.00223 -0.00125 -0.00118
Cl14 0.00204 -0.00184 -0.00164
Cl15 0.00269 -0.00105 0.00233
Cl16 -0.00096 -0.00128 -0.00149
Cl17 0.00180 -0.00401 0.00017
Cl18 0.11039 0.06789 -0.01677
Cl19 0.00073 0.00090 -0.00056
Cl20 0.00062 0.00146 0.00037
Cl21 -0.00042 0.00041 -0.00010
Cl22 -0.00070 0.00077 0.00087
Cl23 0.00076 0.00039 0.00202
Cl24 -0.00065 -0.00130 0.00049
K1 0.00003 -0.00016 0.00094
Zn1 0.00494 -0.00290 0.00960
Zn2 -0.00178 0.00095 0.00174
Zn3 -0.00011 0.00011 -0.00206
Zn4 -0.00326 0.00130 -0.00233
Zn5 0.00246 -0.00142 0.00143
Zn6 -0.00102 -0.00106 -0.00090
Cs1 0.00012 0.00052 -0.00004
Cs2 -0.00157 0.00228 -0.00155
Cs3 0.00134 -0.00111 -0.00261
Cs4 0.00313 -0.00038 0.00117
Cs5 0.00020 0.00039 0.00068
Cs6 0.00041 0.00086 -0.00126
Au1 -0.00110 0.00004 -0.00109
Au2 -0.20268 -0.10335 0.01587
Au3 -0.00019 0.00098 0.00000
Au4 0.00248 -0.00442 0.00436
Tl1 0.00156 0.00213 0.00071

Au2 moved by -0.01500 0.00004 -0.00002
Cl1 0.00107 -0.00101 0.00301
Cl2 0.00035 0.00112 0.00155
Cl3 0.00124 0.00014 -0.00198
Cl4 0.00103 -0.00099 -0.00138
Cl5 -0.00183 0.00002 -0.00263
Cl6 -0.08538 -0.04522 0.00736
Cl7 0.00134 -0.00097 0.00166
Cl8 -0.00230 0.00008 -0.00243
Cl9 0.00056 0.00039 -0.00024
Cl10 -0.00167 -0.00136 0.00065
Cl11 0.00054 0.00099 -0.00160
Cl12 0.00161 0.00066 -0.00216
Cl13 -0.00164 -0.00110 -0.00077
Cl14 0.00172 -0.00174 -0.00121
Cl15 0.00201 0.00005 0.00324
Cl16 -0.00438 0.00127 0.00005
Cl17 -0.00074 -0.00013 0.00241
Cl18 -0.10504 -0.06622 0.01559
Cl19 -0.00047 0.00070 0.00001
Cl20 0.00380 0.00275 -0.00278
Cl21 -0.00073 0.00056 -0.00029
Cl22 -0.00045 0.00071 0.00090
Cl23 0.00092 0.00018 0.00182
Cl24 -0.00056 -0.00124 0.00023
K1 -0.00009 -0.00044 0.00073
Zn1 -0.00470 0.00132 -0.00840
Zn2 -0.00175 0.00034 0.00015
Zn3 -0.00040 0.00014 -0.00171
Zn4 -0.00005 -0.00014 -0.00125
Zn5 0.00175 -0.00062 0.00074
Zn6 -0.00098 -0.00075 -0.00016
Cs1 0.00018 0.00063 -0.00053
Cs2 0.00112 0.00113 0.00022
Cs3 -0.00092 0.00143 0.00304
Cs4 -0.00225 0.00100 0.00010
Cs5 -0.00001 0.00028 0.00054
Cs6 0.00076 -0.00047 0.00008
Au1 -0.00087 -0.00023 -0.00091
Au2 0.20150 0.10329 -0.01373
Au3 0.00000 0.00046 -0.00041
Au4 -0.00369 0.00328 -0.00062
Tl1 -0.00062 -0.00028 0.00110

Au2 moved by 0.00007 0.01500 0.00001
Cl1 0.00106 -0.00103 0.00279
Cl2 0.00014 0.00166 0.00218
Cl3 0.00122 0.00028 -0.00171
Cl4 0.00107 -0.00098 -0.00115
Cl5 -0.00130 0.00047 -0.00241
Cl6 0.04550 0.03762 -0.00378
Cl7 0.00074 -0.00134 0.00082
Cl8 -0.00118 0.00091 -0.00089
Cl9 -0.00018 0.00022 0.00009
Cl10 -0.00157 -0.00139 0.00070
Cl11 0.00060 0.00036 -0.00151
Cl12 -0.00084 0.00289 -0.00313
Cl13 -0.00204 -0.00154 -0.00097
Cl14 0.00185 -0.00201 -0.00156
Cl15 0.00209 -0.00159 0.00262
Cl16 -0.00448 0.00045 -0.00048
Cl17 -0.00087 -0.00081 0.00134
Cl18 0.06325 0.05021 -0.00957
Cl19 0.00008 0.00107 -0.00059
Cl20 0.00251 0.00405 -0.00510
Cl21 -0.00055 0.00081 -0.00046
Cl22 -0.00062 0.00074 0.00086
Cl23 0.00087 0.00034 0.00175
Cl24 -0.00061 -0.00137 0.00039
K1 0.00005 -0.00022 0.00089
Zn1 0.00221 -0.00271 0.00549
Zn2 -0.00144 0.00131 0.00136
Zn3 -0.00019 0.00027 -0.00181
Zn4 -0.00050 -0.00193 -0.00088
Zn5 0.00223 -0.00101 0.00105
Zn6 -0.00116 -0.00132 -0.00051
Cs1 0.00017 0.00051 -0.00008
Cs2 -0.00093 0.00457 -0.00323
Cs3 -0.00054 -0.00079 0.00041
Cs4 0.00136 -0.00055 0.00095
Cs5 0.00001 0.00048 0.00049
Cs6 0.00061 0.00100 -0.00081
Au1 -0.00075 -0.00025 -0.00065
Au2 -0.10538 -0.09390 0.01535
Au3 -0.00008 0.00103 -0.00032
Au4 -0.00299 0.00140 0.00119
Tl1 0.00055 0.00204 0.00089

Au2 moved by -0.00007 -0.01500 -0.00001
Cl1 0.00128 -0.00111 0.00323
Cl2 0.00003 0.00092 0.00172
Cl3 0.00113 0.00009 -0.00175
Cl4 0.00100 -0.00094 -0.00127
Cl5 -0.00145 0.00015 -0.00246
Cl6 -0.04598 -0.03790 0.00430
Cl7 0.00109 -0.00090 0.00130
Cl8 -0.00157 0.00020 -0.00042
Cl9 0.00017 0.00049 -0.00005
Cl10 -0.00159 -0.00132 0.00055
Cl11 0.00020 0.00127 -0.00177
Cl12 0.00154 0.00074 -0.00278
Cl13 -0.00184 -0.00080 -0.00098
Cl14 0.00191 -0.00156 -0.00130
Cl15 0.00261 0.00060 0.00295
Cl16 -0.00095 -0.00040 -0.00091
Cl17 0.00188 -0.00339 0.00117
Cl18 -0.06059 -0.05242 0.00905
Cl19 0.00017 0.00053 0.00005
Cl20 0.00194 0.00015 0.00274
Cl21 -0.00060 0.00016 0.00007
Cl22 -0.00053 0.00074 0.00091
Cl23 0.00082 0.00024 0.00208
Cl24 -0.00060 -0.00118 0.00033
K1 -0.00011 -0.00038 0.00078
Zn1 -0.00191 0.00114 -0.00427
Zn2 -0.00209 -0.00004 0.00054
Zn3 -0.00032 -0.00002 -0.00196
Zn4 -0.00278 0.00307 -0.00275
Zn5 0.00197 -0.00103 0.00111
Zn6 -0.00083 -0.00049 -0.00055
Cs1 0.00013 0.00064 -0.00049
Cs2 0.00049 -0.00111 0.00184
Cs3 0.00092 0.00115 0.00009
Cs4 -0.00050 0.00117 0.00032
Cs5 0.00017 0.00018 0.00074
Cs6 0.00056 -0.00062 -0.00038
Au1 -0.00121 0.00006 -0.00136
Au2 0.10344 0.09409 -0.01361
Au3 -0.00011 0.00040 -0.00009
Au4 0.00172 -0.00235 0.00237
Tl1 0.00038 -0.00022 0.00091

Au2 moved by 0.00335 0.00215 0.01446
Cl1 0.00105 -0.00111 0.00266
Cl2 0.00020 0.00143 0.00209
Cl3 0.00130 0.00024 -0.00197
Cl4 0.00122 -0.00090 -0.00151
Cl5 -0.00125 0.00022 -0.00235
Cl6 0.01769 0.01032 0.01072
Cl7 0.00099 -0.00111 0.00150
Cl8 -0.00091 0.00056 0.00356
Cl9 -0.00016 0.00030 0.00014
Cl10 -0.00171 -0.00125 0.00051
Cl11 0.00037 0.00066 -0.00144
Cl12 -0.00051 0.00227 -0.00300
Cl13 -0.00212 -0.00114 -0.00082
Cl14 0.00184 -0.00181 -0.00163
Cl15 0.00215 -0.00069 0.00311
Cl16 -0.00195 -0.00059 -0.00067
Cl17 -0.00119 -0.00011 0.00179
Cl18 0.02254 0.01433 0.00620
Cl19 -0.00001 0.00070 -0.00009
Cl20 0.00123 -0.00171 0.00408
Cl21 -0.00027 0.00064 -0.00092
Cl22 -0.00066 0.00073 0.00067
Cl23 0.00092 0.00021 0.00165
Cl24 -0.00056 -0.00123 0.00024
K1 0.00005 -0.00033 0.00103
Zn1 0.00603 -0.00011 0.00276
Zn2 -0.00148 0.00101 0.00089
Zn3 -0.00033 0.00020 -0.00145
Zn4 -0.00055 0.00034 -0.00095
Zn5 0.00242 -0.00119 0.00124
Zn6 -0.00146 -0.00117 -0.00026
Cs1 0.00028 0.00055 0.00041
Cs2 -0.00047 0.00045 -0.00034
Cs3 -0.00166 0.00040 0.00182
Cs4 0.00061 -0.00003 0.00029
Cs5 0.00017 0.00033 0.00090
Cs6 0.00027 0.00072 -0.00099
Au1 -0.00085 -0.00004 -0.00069
Au2 -0.04576 -0.02187 -0.03238
Au3 -0.00005 0.00115 -0.00020
Au4 0.00197 -0.00218 0.00287
Tl1 0.00061 0.00082 0.00053

Au2 moved by -0.00335 -0.00215 -0.01446
Cl1 0.00129 -0.00102 0.00337
Cl2 -0.00002 0.00115 0.00181
Cl3 0.00105 0.00013 -0.00149
Cl4 0.00084 -0.00102 -0.00090
Cl5 -0.00151 0.00043 -0.00251
Cl6 -0.01651 -0.01047 -0.01003
Cl7 0.00086 -0.00112 0.00063
Cl8 -0.00183 0.00058 -0.00508
Cl9 0.00016 0.00041 -0.00011
Cl10 -0.00144 -0.00146 0.00073
Cl11 0.00044 0.00097 -0.00185
Cl12 0.00123 0.00134 -0.00293
Cl13 -0.00175 -0.00121 -0.00112
Cl14 0.00193 -0.00176 -0.00121
Cl15 0.00255 -0.00031 0.00246
Cl16 -0.00345 0.00061 -0.00074
Cl17 0.00217 -0.00403 0.00072
Cl18 -0.02331 -0.01788 -0.00656
Cl19 0.00029 0.00092 -0.00042
Cl20 0.00317 0.00578 -0.00637
Cl21 -0.00088 0.00033 0.00054
Cl22 -0.00049 0.00075 0.00110
Cl23 0.00076 0.00037 0.00219
Cl24 -0.00065 -0.00131 0.00049
K1 -0.00011 -0.00026 0.00063
Zn1 -0.00585 -0.00146 -0.00151
Zn2 -0.00206 0.00027 0.00100
Zn3 -0.00017 0.00005 -0.00233
Zn4 -0.00270 0.00081 -0.00273
Zn5 0.00178 -0.00084 0.00092
Zn6 -0.00053 -0.00065 -0.00081
Cs1 0.00001 0.00060 -0.00100
Cs2 0.00004 0.00297 -0.00098
Cs3 0.00210 -0.00008 -0.00135
Cs4 0.00025 0.00065 0.00098
Cs5 0.00001 0.00034 0.00032
Cs6 0.00091 -0.00034 -0.00020
Au1 -0.00111 -0.00017 -0.00132
Au2 0.04567 0.02336 0.03398
Au3 -0.00013 0.00028 -0.00021
Au4 -0.00332 0.00125 0.00061
Tl1 0.00032 0.00103 0.00129

Au3 moved by 0.01500 -0.00004 0.00002
Cl1 0.00164 -0.00110 0.00250
Cl2 0.00005 0.00129 0.00184
Cl3 0.00097 0.00020 -0.00175
Cl4 0.00089 -0.00094 -0.00128
Cl5 -0.00028 0.00041 -0.00150
Cl6 0.00142 0.00040 0.00131
Cl7 0.02152 -0.02341 0.02073
Cl8 -0.00035 0.00073 -0.00054
Cl9 0.00068 0.00061 0.00065
Cl10 -0.00108 -0.00141 0.00042
Cl11 0.01713 -0.02403 0.01831
Cl12 0.00022 0.00262 -0.00237
Cl13 -0.00197 -0.00129 -0.00085
Cl14 0.00189 -0.00180 -0.00162
Cl15 0.00294 -0.00033 0.00196
Cl16 -0.00224 -0.00052 -0.00109
Cl17 0.00048 -0.00207 0.00130
Cl18 -0.00021 -0.00157 0.00005
Cl19 0.00016 0.00087 -0.00037
Cl20 0.00221 0.00210 -0.00122
Cl21 -0.00055 0.00049 -0.00031
Cl22 -0.00082 0.00086 0.00062
Cl23 0.00079 0.00021 0.00179
Cl24 -0.00065 -0.00122 0.00013
K1 -0.00009 -0.00007 0.00162
Zn1 -0.00252 -0.00233 -0.00243
Zn2 -0.00168 0.00055 0.00139
Zn3 0.00002 0.00011 -0.00150
Zn4 -0.00174 0.00046 -0.00166
Zn5 0.00147 -0.00062 0.00135
Zn6 -0.00094 -0.00084 -0.00041
Cs1 -0.00001 0.00054 -0.00002
Cs2 0.00088 0.00029 -0.00111
Cs3 0.00083 0.00021 0.00027
Cs4 0.00023 -0.00013 0.00077
Cs5 0.00015 0.00028 0.00062
Cs6 0.00064 0.00035 -0.00018
Au1 -0.00429 -0.00119 0.00083
Au2 -0.00046 0.00048 0.00069
Au3 -0.04171 0.04960 -0.03987
Au4 -0.00056 -0.00055 0.00167
Tl1 0.00492 0.00176 -0.00076

Au3 moved by -0.01500 0.00004 -0.00002
Cl1 0.00071 -0.00103 0.00352
Cl2 0.00012 0.00128 0.00206
Cl3 0.00137 0.00018 -0.00170
Cl4 0.00117 -0.00097 -0.00113
Cl5 -0.00245 0.00024 -0.00336
Cl6 0.00028 -0.00031 -0.00071
Cl7 -0.01952 0.02172 -0.01895
Cl8 -0.00242 0.00036 -0.00078
Cl9 -0.00070 0.00009 -0.00063
Cl10 -0.00208 -0.00128 0.00083
Cl11 -0.01688 0.02570 -0.02157
Cl12 0.00047 0.00102 -0.00354
Cl13 -0.00191 -0.00106 -0.00112
Cl14 0.00188 -0.00177 -0.00123
Cl15 0.00177 -0.00066 0.00358
Cl16 -0.00315 0.00057 -0.00031
Cl17 0.00056 -0.00213 0.00124
Cl18 -0.00029 -0.00184 0.00001
Cl19 0.00011 0.00074 -0.00018
Cl20 0.00220 0.00208 -0.00114
Cl21 -0.00061 0.00048 -0.00006
Cl22 -0.00034 0.00064 0.00115
Cl23 0.00089 0.00036 0.00206
Cl24 -0.00057 -0.00132 0.00060
K1 0.00002 -0.00051 0.00004
Zn1 0.00274 0.00073 0.00353
Zn2 -0.00185 0.00072 0.00052
Zn3 -0.00051 0.00014 -0.00228
Zn4 -0.00157 0.00068 -0.00203
Zn5 0.00276 -0.00146 0.00079
Zn6 -0.00104 -0.00097 -0.00066
Cs1 0.00030 0.00061 -0.00057
Cs2 -0.00132 0.00305 -0.00021
Cs3 -0.00043 0.00013 0.00024
Cs4 0.00067 0.00076 0.00052
Cs5 0.00004 0.00039 0.00058
Cs6 0.00053 0.00000 -0.00101
Au1 0.00226 0.00098 -0.00278
Au2 -0.00026 0.00044 0.00057
Au3 0.04219 -0.04859 0.03964
Au4 -0.00096 -0.00025 0.00174
Tl1 -0.00419 0.00006 0.00271

Au3 moved by 0.00007 0.01500 0.00001
Cl1 0.00078 -0.00076 0.00306
Cl2 0.00008 0.00134 0.00224
Cl3 0.00136 0.00018 -0.00109
Cl4 0.00108 -0.00118 -0.00120
Cl5 -0.00119 0.00062 -0.00223
Cl6 0.00138 0.00108 0.00113
Cl7 -0.02744 0.08408 -0.05597
Cl8 -0.00201 -0.00039 -0.00056
Cl9 0.00061 0.00027 0.00024
Cl10 -0.00188 -0.00141 0.00064
Cl11 -0.02592 0.10652 -0.07441
Cl12 0.00059 0.00035 -0.00291
Cl13 -0.00243 -0.00110 -0.00064
Cl14 0.00189 -0.00177 -0.00114
Cl15 0.00329 -0.00039 0.00260
Cl16 -0.00272 0.00084 -0.00049
Cl17 0.00135 -0.00312 0.00187
Cl18 -0.00029 -0.00197 -0.00013
Cl19 0.00020 0.00065 -0.00011
Cl20 0.00229 0.00198 -0.00119
Cl21 -0.00068 0.00029 0.00041
Cl22 -0.00032 -0.00014 0.00108
Cl23 0.00091 0.00020 0.00217
Cl24 -0.00062 -0.00136 0.00068
K1 -0.00011 -0.00172 0.00015
Zn1 0.00324 0.00741 0.00244
Zn2 -0.00154 0.00084 0.00065
Zn3 -0.00061 0.00040 -0.00233
Zn4 -0.00207 0.00124 -0.00246
Zn5 0.00258 0.00039 0.00175
Zn6 -0.00093 -0.00069 -0.00126
Cs1 0.00025 0.00098 -0.00073
Cs2 -0.00204 0.00249 0.00031
Cs3 -0.00081 0.00081 0.00047
Cs4 0.00098 0.00139 0.00042
Cs5 0.00009 0.00010 0.00036
Cs6 0.00033 -0.00093 -0.00175
Au1 -0.00068 0.00019 -0.00081
Au2 -0.00010 0.00077 0.00098
Au3 0.04828 -0.19768 0.12503
Au4 -0.00107 -0.00021 0.00184
Tl1 0.00387 -0.00059 0.00087

Au3 moved by -0.00007 -0.01500 -0.00001
Cl1 0.00156 -0.00138 0.00296
Cl2 0.00010 0.00123 0.00166
Cl3 0.00098 0.00020 -0.00236
Cl4 0.00098 -0.00073 -0.00121
Cl5 -0.00159 0.00001 -0.00263
Cl6 0.00039 -0.00091 -0.00042
Cl7 0.02720 -0.08180 0.05391
Cl8 -0.00074 0.00150 -0.00076
Cl9 -0.00062 0.00047 -0.00021
Cl10 -0.00127 -0.00128 0.00059
Cl11 0.02841 -0.10983 0.07643
Cl12 0.00010 0.00330 -0.00298
Cl13 -0.00144 -0.00125 -0.00133
Cl14 0.00187 -0.00180 -0.00171
Cl15 0.00144 -0.00061 0.00295
Cl16 -0.00266 -0.00081 -0.00092
Cl17 -0.00033 -0.00107 0.00066
Cl18 -0.00020 -0.00143 0.00019
Cl19 0.00007 0.00097 -0.00044
Cl20 0.00212 0.00221 -0.00117
Cl21 -0.00048 0.00067 -0.00078
Cl22 -0.00083 0.00164 0.00069
Cl23 0.00077 0.00038 0.00167
Cl24 -0.00059 -0.00117 0.00005
K1 0.00004 0.00115 0.00147
Zn1 -0.00297 -0.00893 -0.00140
Zn2 -0.00200 0.00043 0.00126
Zn3 0.00011 -0.00015 -0.00145
Zn4 -0.00124 -0.00010 -0.00122
Zn5 0.00163 -0.00248 0.00040
Zn6 -0.00105 -0.00112 0.00020
Cs1 0.00003 0.00016 0.00015
Cs2 0.00161 0.00087 -0.00163
Cs3 0.00120 -0.00048 0.00002
Cs4 -0.00008 -0.00076 0.00088
Cs5 0.00009 0.00056 0.00086
Cs6 0.00086 0.00129 0.00058
Au1 -0.00125 -0.00037 -0.00122
Au2 -0.00062 0.00015 0.00029
Au3 -0.04811 0.19943 -0.12661
Au4 -0.00046 -0.00060 0.00157
Tl1 -0.00303 0.00245 0.00101

Au3 moved by 0.00335 0.00215 0.01446
Cl1 0.00149 -0.00112 0.00334
Cl2 0.00007 0.00122 0.00157
Cl3 0.00116 0.00028 -0.00213
Cl4 0.00098 -0.00095 -0.00136
Cl5 -0.00173 0.00023 -0.00212
Cl6 0.00144 0.00051 0.00171
Cl7 0.02292 -0.04458 0.04955
Cl8 -0.00070 0.00105 -0.00025
Cl9 0.00047 0.00067 0.00087
Cl10 -0.00158 -0.00166 0.00077
Cl11 0.02109 -0.06187 0.06138
Cl12 0.00035 0.00361 -0.00151
Cl13 -0.00158 -0.00118 -0.00130
Cl14 0.00191 -0.00183 -0.00180
Cl15 0.00164 -0.00043 0.00284
Cl16 -0.00293 0.00028 -0.00038
Cl17 0.00018 -0.00182 0.00088
Cl18 -0.00032 -0.00167 0.00019
Cl19 0.00012 0.00085 -0.00046
Cl20 0.00211 0.00205 -0.00122
Cl21 -0.00051 0.00057 -0.00063
Cl22 -0.00086 0.00074 0.00057
Cl23 0.00079 0.00021 0.00163
Cl24 -0.00064 -0.00123 -0.00005
K1 0.00030 -0.00021 0.00213
Zn1 -0.00297 -0.00293 -0.00393
Zn2 -0.00196 0.00059 0.00134
Zn3 -0.00002 0.00009 -0.00131
Zn4 -0.00149 0.00031 -0.00133
Zn5 0.00213 -0.00034 0.00069
Zn6 -0.00105 -0.00091 0.00004
Cs1 0.00009 0.00059 0.00012
Cs2 0.00045 0.00160 -0.00190
Cs3 0.00080 0.00003 -0.00005
Cs4 -0.00007 -0.00022 0.00110
Cs5 0.00006 0.00039 0.00094
Cs6 0.00083 0.00050 0.00073
Au1 -0.00028 0.00066 -0.00165
Au2 -0.00014 0.00040 0.00067
Au3 -0.04027 0.10492 -0.11144
Au4 -0.00071 -0.00039 0.00171
Tl1 -0.00159 0.00099 0.00003

Au3 moved by -0.00335 -0.00215 -0.01446
Cl1 0.00085 -0.00102 0.00267
Cl2 0.00010 0.00135 0.00233
Cl3 0.00118 0.00009 -0.00133
Cl4 0.00108 -0.00096 -0.00105
Cl5 -0.00105 0.00041 -0.00274
Cl6 0.00026 -0.00042 -0.00110
Cl7 -0.02165 0.04463 -0.04813
Cl8 -0.00207 0.00006 -0.00107
Cl9 -0.00048 0.00003 -0.00082
Cl10 -0.00157 -0.00102 0.00050
Cl11 -0.01988 0.06058 -0.06350
Cl12 0.00036 0.00001 -0.00439
Cl13 -0.00230 -0.00117 -0.00066
Cl14 0.00186 -0.00174 -0.00104
Cl15 0.00308 -0.00056 0.00271
Cl16 -0.00243 -0.00026 -0.00105
Cl17 0.00085 -0.00238 0.00166
Cl18 -0.00017 -0.00174 -0.00013
Cl19 0.00015 0.00076 -0.00009
Cl20 0.00230 0.00213 -0.00114
Cl21 -0.00065 0.00039 0.00026
Cl22 -0.00030 0.00077 0.00121
Cl23 0.00090 0.00037 0.00222
Cl24 -0.00057 -0.00131 0.00078
K1 -0.00038 -0.00036 -0.00052
Zn1 0.00323 0.00135 0.00499
Zn2 -0.00158 0.00068 0.00057
Zn3 -0.00048 0.00016 -0.00247
Zn4 -0.00182 0.00084 -0.00236
Zn5 0.00207 -0.00176 0.00145
Zn6 -0.00093 -0.00091 -0.00111
Cs1 0.00020 0.00055 -0.00070
Cs2 -0.00091 0.00178 0.00059
Cs3 -0.00041 0.00030 0.00055
Cs4 0.00097 0.00086 0.00020
Cs5 0.00013 0.00028 0.00027
Cs6 0.00036 -0.00014 -0.00191
Au1 -0.00166 -0.00085 -0.00036
Au2 -0.00057 0.00052 0.00059
Au3 0.04023 -0.10277 0.11064
Au4 -0.00082 -0.00041 0.00171
Tl1 0.00252 0.00088 0.00182

Au4 moved by 0.01500 -0.00004 0.00002
Cl1 0.00120 -0.00107 0.00352
Cl2 -0.00046 0.00110 0.00142
Cl3 0.00098 0.00013 -0.00132
Cl4 0.00105 -0.00102 -0.00091
Cl5 -0.00117 0.00041 -0.00251
Cl6 0.00291 0.00025 0.00065
Cl7 0.00015 -0.00101 0.00182
Cl8 -0.00168 0.00050 -0.00073
Cl9 -0.00009 0.00046 0.00054
Cl10 -0.00175 -0.00136 0.00096
Cl11 0.00013 0.00096 -0.00188
Cl12 0.00012 0.00148 -0.00251
Cl13 -0.00121 -0.00104 -0.00156
Cl14 0.00221 -0.00229 -0.00139
Cl15 0.00313 -0.00051 0.00233
Cl16 0.10111 -0.00664 -0.06915
Cl17 -0.00020 -0.00139 0.00114
Cl18 -0.00128 -0.00296 0.00056
Cl19 0.00100 0.00146 -0.00060
Cl20 0.07723 0.00234 -0.06401
Cl21 -0.00198 0.00147 0.00121
Cl22 -0.00050 0.00083 0.00136
Cl23 0.00068 0.00041 0.00200
Cl24 -0.00070 -0.00144 0.00060
K1 0.00007 -0.00023 0.00005
Zn1 0.00179 -0.00023 0.00068
Zn2 -0.00269 0.00034 0.00145
Zn3 -0.00024 0.00024 -0.00239
Zn4 0.00013 -0.00602 -0.00294
Zn5 0.00222 -0.00102 0.00026
Zn6 0.00025 -0.00062 -0.00056
Cs1 0.00000 0.00046 -0.00078
Cs2 -0.00026 0.00153 -0.00057
Cs3 -0.00076 0.00063 -0.00087
Cs4 0.00159 0.00219 0.00169
Cs5 -0.00037 0.00052 0.00029
Cs6 0.00172 0.00063 -0.00008
Au1 -0.00087 -0.00017 -0.00126
Au2 0.00259 -0.00173 0.00289
Au3 0.00010 0.00041 -0.00015
Au4 -0.18517 0.01455 0.12996
Tl1 -0.00101 -0.00257 0.00075

Au4 moved by -0.01500 0.00004 -0.00002
Cl1 0.00114 -0.00107 0.00251
Cl2 0.00062 0.00148 0.00248
Cl3 0.00136 0.00024 -0.00214
Cl4 0.00101 -0.00089 -0.00151
Cl5 -0.00158 0.00023 -0.00233
Cl6 -0.00126 -0.00016 -0.00008
Cl7 0.00170 -0.00121 0.00032
Cl8 -0.00109 0.00060 -0.00059
Cl9 0.00008 0.00024 -0.00051
Cl10 -0.00140 -0.00135 0.00028
Cl11 0.00068 0.00068 -0.00141
Cl12 0.00058 0.00214 -0.00340
Cl13 -0.00267 -0.00131 -0.00038
Cl14 0.00156 -0.00129 -0.00147
Cl15 0.00158 -0.00047 0.00322
Cl16 -0.10112 0.00593 0.06262
Cl17 0.00121 -0.00277 0.00137
Cl18 0.00076 -0.00050 -0.00048
Cl19 -0.00071 0.00016 0.00004
Cl20 -0.07613 0.00222 0.06599
Cl21 0.00080 -0.00049 -0.00155
Cl22 -0.00065 0.00065 0.00041
Cl23 0.00099 0.00017 0.00184
Cl24 -0.00052 -0.00110 0.00012
K1 -0.00013 -0.00036 0.00160
Zn1 -0.00152 -0.00133 0.00045
Zn2 -0.00085 0.00092 0.00047
Zn3 -0.00026 0.00001 -0.00139
Zn4 -0.00347 0.00709 -0.00071
Zn5 0.00199 -0.00102 0.00188
Zn6 -0.00221 -0.00119 -0.00051
Cs1 0.00029 0.00069 0.00020
Cs2 -0.00019 0.00186 -0.00076
Cs3 0.00114 -0.00030 0.00137
Cs4 -0.00066 -0.00152 -0.00039
Cs5 0.00056 0.00014 0.00094
Cs6 -0.00054 -0.00025 -0.00109
Au1 -0.00110 -0.00002 -0.00075
Au2 -0.00360 0.00302 -0.00189
Au3 -0.00030 0.00102 -0.00027
Au4 0.18189 -0.01534 -0.12556
Tl1 0.00199 0.00446 0.00105

Au4 moved by 0.00007 0.01500 0.00001
Cl1 0.00116 -0.00106 0.00302
Cl2 -0.00002 0.00131 0.00184
Cl3 0.00109 0.00016 -0.00166
Cl4 0.00100 -0.00096 -0.00115
Cl5 -0.00149 0.00045 -0.00259
Cl6 0.00007 0.00020 -0.00008
Cl7 0.00099 -0.00133 0.00107
Cl8 -0.00119 0.00065 -0.00033
Cl9 -0.00001 0.00031 -0.00006
Cl10 -0.00151 -0.00132 0.00064
Cl11 0.00045 0.00084 -0.00168
Cl12 0.00048 0.00204 -0.00318
Cl13 -0.00193 -0.00145 -0.00098
Cl14 0.00170 -0.00185 -0.00104
Cl15 0.00318 -0.00070 0.00283
Cl16 -0.00870 0.01316 0.00501
Cl17 0.00069 -0.00220 0.00091
Cl18 0.00150 0.00252 -0.00237
Cl19 0.00033 0.00085 0.00000
Cl20 -0.00064 0.01770 0.00282
Cl21 -0.00138 0.00119 0.00152
Cl22 -0.00059 0.00079 0.00093
Cl23 0.00078 0.00032 0.00191
Cl24 -0.00058 -0.00122 0.00036
K1 -0.00006 -0.00021 0.00084
Zn1 -0.00072 -0.00093 0.00067
Zn2 -0.00189 0.00153 0.00002
Zn3 -0.00020 0.00005 -0.00192
Zn4 -0.00421 -0.00062 0.00040
Zn5 0.00208 -0.00109 0.00115
Zn6 -0.00056 -0.00080 -0.00044
Cs1 0.00006 0.00056 -0.00033
Cs2 -0.00029 0.00211 -0.00079
Cs3 0.00050 -0.00011 0.00005
Cs4 0.00170 0.00118 0.00071
Cs5 0.00012 0.00029 0.00057
Cs6 0.00053 -0.00011 -0.00081
Au1 -0.00086 -0.00012 -0.00091
Au2 -0.00431 0.00242 -0.00060
Au3 -0.00025 0.00091 -0.00019
Au4 0.01348 -0.03754 -0.00833
Tl1 -0.00054 0.00208 0.00214

Au4 moved by -0.00007 -0.01500 -0.00001
Cl1 0.00118 -0.00107 0.00300
Cl2 0.00019 0.00127 0.00206
Cl3 0.00125 0.00022 -0.00180
Cl4 0.00106 -0.00095 -0.00126
Cl5 -0.00127 0.00019 -0.00227
Cl6 0.00165 -0.00008 0.00067
Cl7 0.00086 -0.00090 0.00106
Cl8 -0.00157 0.00046 -0.00097
Cl9 0.00000 0.00039 0.00010
Cl10 -0.00164 -0.00139 0.00061
Cl11 0.00036 0.00079 -0.00160
Cl12 0.00022 0.00158 -0.00272
Cl13 -0.00195 -0.00091 -0.00098
Cl14 0.00207 -0.00173 -0.00183
Cl15 0.00151 -0.00029 0.00272
Cl16 0.00307 -0.01304 -0.00614
Cl17 0.00032 -0.00197 0.00161
Cl18 -0.00199 -0.00588 0.00240
Cl19 -0.00004 0.00081 -0.00054
Cl20 0.00521 -0.01368 -0.00527
Cl21 0.00022 -0.00020 -0.00189
Cl22 -0.00055 0.00070 0.00085
Cl23 0.00089 0.00026 0.00193
Cl24 -0.00063 -0.00133 0.00037
K1 -0.00001 -0.00037 0.00081
Zn1 0.00099 -0.00064 0.00046
Zn2 -0.00164 -0.00026 0.00193
Zn3 -0.00030 0.00021 -0.00186
Zn4 0.00088 0.00167 -0.00407
Zn5 0.00214 -0.00094 0.00099
Zn6 -0.00141 -0.00102 -0.00064
Cs1 0.00023 0.00059 -0.00025
Cs2 -0.00017 0.00129 -0.00055
Cs3 -0.00012 0.00042 0.00046
Cs4 -0.00077 -0.00055 0.00059
Cs5 0.00006 0.00039 0.00065
Cs6 0.00065 0.00051 -0.00036
Au1 -0.00110 -0.00008 -0.00110
Au2 0.00334 -0.00135 0.00172
Au3 0.00006 0.00052 -0.00023
Au4 -0.01475 0.03655 0.01169
Tl1 0.00151 -0.00018 -0.00034

Au4 moved by 0.00335 0.00215 0.01446
Cl1 0.00104 -0.00106 0.00256
Cl2 0.00040 0.00105 0.00175
Cl3 0.00130 0.00019 -0.00221
Cl4 0.00110 -0.00091 -0.00155
Cl5 -0.00145 0.00047 -0.00250
Cl6 0.00276 0.00041 0.00078
Cl7 0.00067 -0.00119 0.00117
Cl8 -0.00151 0.00052 -0.00112
Cl9 0.00006 0.00032 -0.00027
Cl10 -0.00156 -0.00134 0.00037
Cl11 0.00045 0.00075 -0.00144
Cl12 0.00032 0.00195 -0.00320
Cl13 -0.00205 -0.00104 -0.00046
Cl14 0.00178 -0.00136 -0.00143
Cl15 0.00265 -0.00050 0.00352
Cl16 -0.05124 0.00719 0.04955
Cl17 0.00079 -0.00262 0.00206
Cl18 -0.00124 -0.00477 0.00136
Cl19 -0.00024 0.00024 0.00024
Cl20 -0.03553 0.00436 0.04848
Cl21 -0.00045 0.00026 -0.00080
Cl22 -0.00064 0.00070 0.00051
Cl23 0.00087 0.00012 0.00175
Cl24 -0.00054 -0.00107 0.00010
K1 -0.00001 -0.00037 0.00130
Zn1 0.00020 -0.00071 0.00103
Zn2 -0.00184 0.00114 -0.00009
Zn3 -0.00031 0.00000 -0.00137
Zn4 -0.00283 0.00649 -0.00079
Zn5 0.00210 -0.00101 0.00160
Zn6 -0.00155 -0.00064 0.00009
Cs1 0.00025 0.00062 0.00020
Cs2 -0.00017 0.00153 -0.00040
Cs3 0.00004 0.00010 0.00105
Cs4 0.00063 0.00027 -0.00023
Cs5 0.00032 0.00023 0.00094
Cs6 -0.00008 -0.00056 -0.00129
Au1 -0.00071 -0.00011 -0.00051
Au2 0.00207 -0.00029 0.00160
Au3 -0.00010 0.00080 -0.00020
Au4 0.08381 -0.01263 -0.10316
Tl1 0.00039 0.00248 0.00100

Au4 moved by -0.00335 -0.00215 -0.01446
Cl1 0.00130 -0.00108 0.00346
Cl2 -0.00024 0.00152 0.00214
Cl3 0.00104 0.00018 -0.00124
Cl4 0.00096 -0.00101 -0.00086
Cl5 -0.00132 0.00016 -0.00238
Cl6 -0.00103 -0.00030 -0.00017
Cl7 0.00119 -0.00103 0.00097
Cl8 -0.00126 0.00059 -0.00018
Cl9 -0.00007 0.00038 0.00030
Cl10 -0.00159 -0.00137 0.00088
Cl11 0.00036 0.00088 -0.00185
Cl12 0.00038 0.00167 -0.00270
Cl13 -0.00182 -0.00130 -0.00150
Cl14 0.00199 -0.00222 -0.00142
Cl15 0.00206 -0.00048 0.00204
Cl16 0.04772 -0.00723 -0.05118
Cl17 0.00022 -0.00155 0.00045
Cl18 0.00070 0.00133 -0.00126
Cl19 0.00052 0.00141 -0.00079
Cl20 0.03779 -0.00003 -0.04952
Cl21 -0.00074 0.00074 0.00047
Cl22 -0.00051 0.00078 0.00127
Cl23 0.00081 0.00046 0.00209
Cl24 -0.00068 -0.00147 0.00062
K1 -0.00006 -0.00022 0.00035
Zn1 0.00006 -0.00084 0.00008
Zn2 -0.00170 0.00014 0.00201
Zn3 -0.00019 0.00026 -0.00242
Zn4 -0.00049 -0.00546 -0.00287
Zn5 0.00212 -0.00102 0.00054
Zn6 -0.00041 -0.00117 -0.00116
Cs1 0.00003 0.00053 -0.00079
Cs2 -0.00029 0.00188 -0.00093
Cs3 0.00034 0.00022 -0.00055
Cs4 0.00027 0.00036 0.00153
Cs5 -0.00014 0.00044 0.00027
Cs6 0.00127 0.00094 0.00013
Au1 -0.00126 -0.00009 -0.00150
Au2 -0.00299 0.00138 -0.00044
Au3 -0.00009 0.00063 -0.00021
Au4 -0.08481 0.01157 0.10549
Tl1 0.00056 -0.00058 0.00083

Tl1 moved by 0.01500 -0.00004 0.00002
Cl1 0.00059 -0.00118 0.00248
Cl2 0.00001 0.00128 0.00181
Cl3 0.00128 0.00014 -0.00159
Cl4 0.00130 -0.00093 -0.00116
Cl5 -0.00163 -0.00038 -0.00449
Cl6 -0.00023 -0.00025 -0.00018
Cl7 0.00027 -0.00165 0.00080
Cl8 -0.00232 0.00053 -0.00060
Cl9 0.00039 0.00083 0.00082
Cl10 -0.00217 -0.00105 0.00124
Cl11 0.00344 -0.00195 0.00017
Cl12 0.00018 0.00210 -0.00273
Cl13 0.00231 -0.00079 0.00051
Cl14 0.00217 -0.00148 0.00038
Cl15 0.01421 0.00068 -0.00011
Cl16 -0.00090 0.00187 -0.00117
Cl17 -0.00037 -0.00239 0.00121
Cl18 -0.00047 -0.00281 -0.00010
Cl19 0.00040 0.00005 0.00036
Cl20 0.00234 0.00244 -0.00127
Cl21 -0.00091 0.00045 0.00014
Cl22 -0.00032 0.00090 0.00135
Cl23 0.00085 0.00036 0.00202
Cl24 -0.00059 -0.00130 0.00060
K1 0.00004 -0.00029 -0.00012
Zn1 0.00237 0.00039 0.00129
Zn2 -0.00674 0.00214 -0.00621
Zn3 -0.00057 0.00015 -0.00231
Zn4 -0.00097 0.00067 -0.00226
Zn5 0.00238 -0.00182 -0.00037
Zn6 -0.00075 -0.00085 -0.00065
Cs1 0.00019 0.00057 -0.00076
Cs2 0.00319 0.00326 0.00160
Cs3 -0.00085 -0.00012 0.00064
Cs4 -0.00018 -0.00067 0.00160
Cs5 -0.00022 0.00037 0.00053
Cs6 0.00295 0.00005 0.00023
Au1 -0.00019 0.00023 0.00118
Au2 0.00073 0.00054 0.00051
Au3 0.00462 0.00423 -0.00402
Au4 -0.00224 -0.00143 0.00210
Tl1 -0.02360 -0.00286 0.00650

Tl1 moved by -0.01500 0.00004 -0.00002
Cl1 0.00175 -0.00095 0.00355
Cl2 0.00017 0.00129 0.00210
Cl3 0.00106 0.00023 -0.00187
Cl4 0.00076 -0.00099 -0.00126
Cl5 -0.00127 0.00109 -0.00041
Cl6 0.00193 0.00035 0.00077
Cl7 0.00158 -0.00057 0.00134
Cl8 -0.00045 0.00057 -0.00072
Cl9 -0.00036 -0.00015 -0.00080
Cl10 -0.00097 -0.00165 0.00001
Cl11 -0.00235 0.00345 -0.00340
Cl12 0.00054 0.00151 -0.00317
Cl13 -0.00622 -0.00157 -0.00242
Cl14 0.00159 -0.00210 -0.00325
Cl15 -0.01018 -0.00178 0.00606
Cl16 -0.00450 -0.00182 -0.00024
Cl17 0.00138 -0.00178 0.00131
Cl18 -0.00005 -0.00059 0.00016
Cl19 -0.00014 0.00157 -0.00092
Cl20 0.00206 0.00175 -0.00108
Cl21 -0.00025 0.00052 -0.00051
Cl22 -0.00083 0.00057 0.00042
Cl23 0.00083 0.00022 0.00183
Cl24 -0.00062 -0.00124 0.00011
K1 -0.00012 -0.00031 0.00178
Zn1 -0.00208 -0.00192 -0.00016
Zn2 0.00329 -0.00087 0.00817
Zn3 0.00006 0.00011 -0.00147
Zn4 -0.00232 0.00045 -0.00142
Zn5 0.00178 -0.00019 0.00251
Zn6 -0.00124 -0.00096 -0.00042
Cs1 0.00010 0.00059 0.00018
Cs2 -0.00365 0.00008 -0.00297
Cs3 0.00123 0.00045 -0.00012
Cs4 0.00104 0.00129 -0.00031
Cs5 0.00041 0.00029 0.00067
Cs6 -0.00178 0.00034 -0.00138
Au1 -0.00179 -0.00043 -0.00319
Au2 -0.00144 0.00038 0.00074
Au3 -0.00451 -0.00264 0.00339
Au4 0.00075 0.00062 0.00129
Tl1 0.02477 0.00477 -0.00492

Tl1 moved by 0.00007 0.01500 0.00001
Cl1 0.00131 -0.00106 0.00350
Cl2 -0.00002 0.00092 0.00162
Cl3 0.00112 0.00024 -0.00172
Cl4 0.00093 -0.00122 -0.00142
Cl5 -0.00220 0.00192 -0.00193
Cl6 0.00073 -0.00042 0.00065
Cl7 0.00060 -0.00068 0.00069
Cl8 -0.00127 0.00007 -0.00059
Cl9 0.00129 0.00035 0.00088
Cl10 -0.00103 -0.00129 0.00036
Cl11 0.00094 0.00148 -0.00196
Cl12 0.00113 0.00026 -0.00267
Cl13 -0.00191 0.00018 -0.00102
Cl14 0.00177 -0.00160 -0.00098
Cl15 0.00336 0.00005 0.00315
Cl16 0.00199 0.01824 0.00196
Cl17 0.00068 -0.00254 0.00139
Cl18 -0.00237 -0.00465 0.00075
Cl19 -0.00011 -0.00006 -0.00003
Cl20 0.00313 0.00115 -0.00150
Cl21 -0.00046 0.00023 -0.00048
Cl22 -0.00061 0.00018 0.00058
Cl23 0.00088 -0.00004 0.00180
Cl24 -0.00063 -0.00122 0.00010
K1 -0.00041 -0.00096 0.00106
Zn1 0.00001 0.00078 0.00008
Zn2 -0.00135 0.00104 -0.00143
Zn3 -0.00019 0.00043 -0.00148
Zn4 -0.00180 0.00222 -0.00169
Zn5 0.00030 0.00096 0.00182
Zn6 -0.00110 -0.00038 -0.00027
Cs1 0.00014 0.00089 -0.00029
Cs2 0.00171 0.00181 0.00046
Cs3 -0.00015 0.00182 -0.00109
Cs4 -0.00001 0.00346 -0.00020
Cs5 0.00023 -0.00012 0.00080
Cs6 0.00085 -0.00060 -0.00060
Au1 -0.00118 0.00020 -0.00207
Au2 0.00085 0.00158 0.00007
Au3 0.00076 -0.00082 -0.00012
Au4 -0.00432 0.00076 0.00396
Tl1 -0.00360 -0.02357 -0.00215

Tl1 moved by -0.00007 -0.01500 -0.00001
Cl1 0.00103 -0.00107 0.00252
Cl2 0.00020 0.00165 0.00227
Cl3 0.00123 0.00014 -0.00173
Cl4 0.00113 -0.00070 -0.00099
Cl5 -0.00062 -0.00125 -0.00296
Cl6 0.00097 0.00052 -0.00006
Cl7 0.00124 -0.00153 0.00145
Cl8 -0.00150 0.00103 -0.00071
Cl9 -0.00128 0.00033 -0.00090
Cl10 -0.00213 -0.00142 0.00089
Cl11 -0.00012 0.00017 -0.00135
Cl12 -0.00043 0.00335 -0.00321
Cl13 -0.00196 -0.00252 -0.00091
Cl14 0.00200 -0.00197 -0.00186
Cl15 0.00137 -0.00101 0.00242
Cl16 -0.00713 -0.01708 -0.00314
Cl17 0.00034 -0.00166 0.00113
Cl18 0.00188 0.00122 -0.00068
Cl19 0.00038 0.00165 -0.00052
Cl20 0.00130 0.00302 -0.00087
Cl21 -0.00069 0.00074 0.00010
Cl22 -0.00053 0.00130 0.00120
Cl23 0.00080 0.00061 0.00204
Cl24 -0.00058 -0.00133 0.00062
K1 0.00034 0.00036 0.00060
Zn1 0.00029 -0.00233 0.00102
Zn2 -0.00218 0.00029 0.00328
Zn3 -0.00032 -0.00017 -0.00230
Zn4 -0.00150 -0.00106 -0.00198
Zn5 0.00390 -0.00296 0.00030
Zn6 -0.00088 -0.00142 -0.00079
Cs1 0.00015 0.00026 -0.00029
Cs2 -0.00216 0.00160 -0.00178
Cs3 0.00051 -0.00148 0.00156
Cs4 0.00091 -0.00283 0.00153
Cs5 -0.00005 0.00077 0.00041
Cs6 0.00033 0.00095 -0.00058
Au1 -0.00078 -0.00039 0.00007
Au2 -0.00158 -0.00067 0.00119
Au3 -0.00096 0.00219 -0.00027
Au4 0.00272 -0.00152 -0.00050
Tl1 0.00437 0.02420 0.00378

Tl1 moved by 0.00335 0.00215 0.01446
Cl1 0.00112 -0.00105 0.00181
Cl2 -0.00016 0.00085 0.00097
Cl3 0.00124 0.00060 -0.00331
Cl4 0.00086 -0.00128 -0.00254
Cl5 -0.00197 0.00076 -0.00233
Cl6 0.00117 0.00008 0.00147
Cl7 0.00123 -0.00091 0.00187
Cl8 -0.00126 0.00069 -0.00042
Cl9 0.00306 0.00017 0.00563
Cl10 -0.00024 -0.00159 -0.00020
Cl11 0.00156 0.00005 0.00049
Cl12 0.00113 0.00042 -0.00178
Cl13 0.00167 -0.00038 0.00486
Cl14 0.00308 -0.00202 -0.00320
Cl15 0.00003 -0.00078 0.00627
Cl16 -0.00135 0.00573 0.00162
Cl17 0.00060 -0.00167 0.00137
Cl18 -0.00081 -0.00292 0.00149
Cl19 0.00117 0.00220 -0.00089
Cl20 0.00254 0.00153 -0.00107
Cl21 -0.00028 0.00060 -0.00131
Cl22 -0.00079 -0.00028 -0.00057
Cl23 0.00039 0.00035 0.00069
Cl24 -0.00074 -0.00120 -0.00117
K1 -0.00057 -0.00098 0.00254
Zn1 -0.00058 -0.00089 -0.00115
Zn2 -0.00865 -0.00221 0.00481
Zn3 0.00017 0.00052 0.00088
Zn4 -0.00290 0.00057 -0.00116
Zn5 -0.00222 0.00369 0.00207
Zn6 -0.00104 -0.00123 0.00137
Cs1 0.00009 0.00040 0.00118
Cs2 0.00239 0.00335 -0.00104
Cs3 0.00013 -0.00049 -0.00019
Cs4 0.00124 -0.00077 -0.00033
Cs5 0.00016 0.00114 0.00279
Cs6 0.00174 0.00059 -0.00037
Au1 -0.00078 0.00000 0.00033
Au2 -0.00013 0.00063 0.00018
Au3 -0.00063 0.00119 -0.00151
Au4 -0.00173 0.00073 0.00204
Tl1 0.00003 -0.00617 -0.02218

Tl1 moved by -0.00335 -0.00215 -0.01446
Cl1 0.00121 -0.00109 0.00420
Cl2 0.00034 0.00172 0.00294
Cl3 0.00110 -0.00023 -0.00014
Cl4 0.00120 -0.00062 0.00013
Cl5 -0.00084 -0.00010 -0.00258
Cl6 0.00053 0.00003 -0.00088
Cl7 0.00061 -0.00131 0.00026
Cl8 -0.00151 0.00042 -0.00090
Cl9 -0.00308 0.00041 -0.00601
Cl10 -0.00294 -0.00111 0.00145
Cl11 -0.00074 0.00159 -0.00379
Cl12 -0.00044 0.00322 -0.00414
Cl13 -0.00540 -0.00201 -0.00621
Cl14 0.00070 -0.00155 0.00036
Cl15 0.00463 -0.00024 -0.00066
Cl16 -0.00402 -0.00553 -0.00304
Cl17 0.00041 -0.00251 0.00116
Cl18 0.00030 -0.00049 -0.00144
Cl19 -0.00089 -0.00058 0.00035
Cl20 0.00187 0.00265 -0.00129
Cl21 -0.00088 0.00037 0.00095
Cl22 -0.00036 0.00178 0.00235
Cl23 0.00129 0.00023 0.00316
Cl24 -0.00047 -0.00134 0.00190
K1 0.00052 0.00040 -0.00089
Zn1 0.00088 -0.00067 0.00229
Zn2 0.00498 0.00346 -0.00292
Zn3 -0.00068 -0.00027 -0.00467
Zn4 -0.00040 0.00056 -0.00254
Zn5 0.00650 -0.00579 0.00007
Zn6 -0.00094 -0.00059 -0.00245
Cs1 0.00020 0.00075 -0.00176
Cs2 -0.00288 0.00003 -0.00026
Cs3 0.00024 0.00082 0.00071
Cs4 -0.00036 0.00138 0.00161
Cs5 0.00002 -0.00047 -0.00157
Cs6 -0.00053 -0.00022 -0.00082
Au1 -0.00118 -0.00019 -0.00231
Au2 -0.00058 0.00029 0.00107
Au3 0.00042 0.00021 0.00113
Au4 0.00022 -0.00153 0.00135
Tl1 0.00093 0.00813 0.02384
```

### The modes' shifts

Each relaxed mode's eigenvector was applied to the two cells' dynamical matrices, which gives its frequency in each to first order and keeps the modes paired. The bulk modulus from the two cells is 0.3067/0.02400 = 12.8 GPa. For the highest mode the slope is (352.44 − 349.60)/0.3067 = 9.27 cm⁻¹ per GPa, and its Grüneisen parameter, the modulus times the slope over the frequency, is 12.8 × 9.27/351.0 = 0.34. An error bar is half the difference between the slopes from squeezing and from stretching, so it holds both the noise and the curvature.

| cm⁻¹ | Symmetry | Squeezed | Stretched | Slope (cm⁻¹ per GPa) | Grüneisen parameter | Kinetic energy and motion |
| --- | --- | --- | --- | --- | --- | --- |
| 16.14 | A | 16.78 | 15.63 | 3.74 ± 0.35 | 2.96 | Au 43%, Cs 21%, Cl 20% |
| 20.73 | A | 21.61 | 20.13 | 4.81 ± 0.73 | 2.97 | Cs 40%, Cl 23%, Au 22% |
| 22.83 | A | 23.16 | 22.59 | 1.88 ± 0.24 | 1.05 | Au 34%, Cl 29%, Cs 26% |
| 24.16 | A | 24.36 | 24.06 | 0.96 ± 0.27 | 0.51 | Cs 39%, Cl 21%, Au 20% |
| 24.76 | A | 25.29 | 24.31 | 3.19 ± 0.17 | 1.64 | Au 58%, Cl 24%, Cs 16% |
| 26.00 | A | 26.45 | 25.63 | 2.68 ± 0.16 | 1.32 | Tl 30%, Cs 29%, Cl 18% |
| 26.83 | A | 27.35 | 26.38 | 3.14 ± 0.14 | 1.49 | Cs 31%, Au 25%, Cl 23% |
| 27.20 | A | 27.69 | 26.81 | 2.87 ± 0.25 | 1.35 | Cs 45%, Au 25%, Cl 19% |
| 27.96 | A | 28.48 | 27.52 | 3.13 ± 0.21 | 1.43 | Cs 39%, Cl 24%, Au 18% |
| 31.05 | A | 31.54 | 30.62 | 3.01 ± 0.12 | 1.24 | Cs 35%, Au 33%, Cl 21% |
| 32.90 | A | 33.56 | 32.31 | 4.05 ± 0.11 | 1.57 | Au 35%, Cs 22%, Cl 19% |
| 34.09 | A | 34.82 | 33.46 | 4.46 ± 0.19 | 1.67 | Cs 38%, Au 26%, Cl 20% |
| 34.97 | A | 35.79 | 34.21 | 5.17 ± 0.05 | 1.89 | Au 25%, Cl 25%, Tl 22% |
| 35.82 | A | 36.24 | 35.45 | 2.56 ± 0.11 | 0.91 | Cs 32%, Au 30%, Cl 24% |
| 36.12 | A | 36.58 | 35.71 | 2.83 ± 0.11 | 1.00 | Cs 39%, Cl 24%, Au 23% |
| 39.07 | A | 39.65 | 38.54 | 3.63 ± 0.04 | 1.19 | Au 29%, Cs 24%, Tl 17% |
| 39.96 | A | 40.49 | 39.49 | 3.27 ± 0.10 | 1.04 | Cs 38%, Au 27%, Cl 20% |
| 41.11 | A | 42.01 | 40.30 | 5.58 ± 0.14 | 1.74 | Cs 48%, Cl 19%, Au 16% |
| 42.95 | A | 43.53 | 42.43 | 3.58 ± 0.13 | 1.07 | Cs 38%, Cl 24%, Au 24% |
| 44.01 | A | 44.75 | 43.34 | 4.59 ± 0.08 | 1.33 | Cs 39%, Au 25%, Cl 21% |
| 44.75 | A | 45.28 | 44.27 | 3.27 ± 0.10 | 0.93 | Cs 36%, Au 25%, Cl 20% |
| 45.31 | A | 46.06 | 44.64 | 4.62 ± 0.09 | 1.30 | Cs 42%, Cl 22%, Au 21% |
| 46.00 | A | 46.59 | 45.46 | 3.68 ± 0.06 | 1.02 | Cs 41%, Cl 24% |
| 48.11 | A | 48.87 | 47.40 | 4.79 ± 0.02 | 1.27 | Cs 42%, Au 31% |
| 48.93 | A | 49.75 | 48.16 | 5.20 ± 0.01 | 1.36 | Cs 40%, Cl 27%, Zn 18% |
| 49.66 | A | 50.61 | 48.78 | 5.95 ± 0.05 | 1.53 | Cs 31%, Cl 28%, Au 21% |
| 51.36 | A | 52.19 | 50.58 | 5.26 ± 0.03 | 1.31 | Cs 35%, Au 25%, Cl 23% |
| 53.22 | A | 54.00 | 52.50 | 4.92 ± 0.04 | 1.18 | Cs 40%, Au 27%, Cl 15% |
| 54.32 | A | 55.10 | 53.61 | 4.85 ± 0.07 | 1.14 | Cl 32%, Cs 31%, Au 27% |
| 54.75 | A | 55.68 | 53.88 | 5.87 ± 0.05 | 1.37 | Cs 32%, Au 22%, Cl 22% |
| 57.29 | A | 58.38 | 56.26 | 6.94 ± 0.01 | 1.55 | Cs 29%, Cl 27%, Zn 15% |
| 57.86 | A | 58.91 | 56.90 | 6.54 ± 0.10 | 1.44 | Cl 44%, Cs 26%, Zn 24% |
| 58.88 | A | 60.00 | 57.85 | 6.99 ± 0.11 | 1.52 | Cl 37%, Cs 29%, Zn 22% |
| 60.21 | A | 60.91 | 59.56 | 4.42 ± 0.03 | 0.94 | Au 29%, Cl 26%, Zn 21% |
| 61.42 | A | 62.47 | 60.45 | 6.58 ± 0.09 | 1.37 | Cs 38%, Cl 32%, Au 18% |
| 62.53 | A | 63.14 | 61.97 | 3.82 ± 0.08 | 0.78 | Cl 37%, Zn 28%, Cs 27% |
| 63.24 | A | 64.13 | 62.41 | 5.60 ± 0.02 | 1.13 | Cl 45%, Zn 27%, Cs 19% |
| 64.38 | A | 65.13 | 63.69 | 4.70 ± 0.06 | 0.93 | Cl 33%, Zn 28%, Cs 18% |
| 67.17 | A | 68.42 | 65.98 | 7.97 ± 0.03 | 1.52 | Cl 45%, Cs 35% |
| 67.93 | A | 68.79 | 67.13 | 5.42 ± 0.02 | 1.02 | Cs 29%, Cl 26%, Au 23% |
| 71.18 | A | 72.53 | 69.92 | 8.51 ± 0.03 | 1.53 | Cl 52%, Zn 29%, Cs 16% |
| 71.68 | A | 72.75 | 70.67 | 6.79 ± 0.04 | 1.21 | Cl 44%, Cs 24%, Zn 18% |
| 72.40 | A | 73.63 | 71.25 | 7.77 ± 0.01 | 1.37 | Cl 42%, Cs 20%, Zn 19% |
| 75.06 | A | 76.17 | 74.00 | 7.08 ± 0.07 | 1.21 | Cl 43%, Cs 27%, Zn 25% |
| 77.77 | A | 79.19 | 76.40 | 9.10 ± 0.07 | 1.50 | Cl 51%, Cs 23%, Zn 17% |
| 79.09 | A | 80.15 | 78.09 | 6.70 ± 0.01 | 1.08 | Cl 40%, Zn 32%, Cs 21% |
| 80.24 | A | 81.31 | 79.26 | 6.67 ± 0.04 | 1.06 | Cl 59%, Zn 15% |
| 81.92 | A | 82.48 | 81.42 | 3.44 ± 0.11 | 0.54 | Cl 60%, Zn 26% |
| 83.96 | A | 84.89 | 83.09 | 5.87 ± 0.02 | 0.89 | Cl 47%, Zn 32% |
| 85.08 | A | 86.62 | 83.62 | 9.78 ± 0.02 | 1.47 | Cl 61%, Zn 21% |
| 86.29 | A | 87.37 | 85.29 | 6.77 ± 0.08 | 1.00 | Cl 67%, Zn 19% |
| 87.41 | A | 88.84 | 86.06 | 9.06 ± 0.01 | 1.32 | Cl 51%, Zn 23%, Cs 19% |
| 89.82 | A | 91.30 | 88.41 | 9.40 ± 0.06 | 1.34 | Cl 68% |
| 90.02 | A | 91.24 | 88.85 | 7.80 ± 0.05 | 1.11 | Cl 58%, Zn 21%, Cs 17% |
| 91.09 | A | 92.41 | 89.85 | 8.37 ± 0.02 | 1.17 | Cl 68% |
| 92.27 | A | 93.69 | 90.94 | 8.98 ± 0.02 | 1.24 | Cl 69% |
| 94.66 | A | 96.49 | 92.98 | 11.45 ± 0.12 | 1.55 | Cl 68% |
| 97.16 | A | 98.74 | 95.67 | 10.00 ± 0.03 | 1.32 | Cl 58% |
| 98.01 | A | 98.87 | 97.21 | 5.41 ± 0.07 | 0.70 | Cl 52%, Zn 31% |
| 101.55 | A | 103.13 | 100.04 | 10.08 ± 0.10 | 1.27 | Cl 79% |
| 102.28 | A | 104.04 | 100.61 | 11.18 ± 0.04 | 1.40 | Cl 73%, Zn 15% |
| 106.40 | A | 108.15 | 104.72 | 11.20 ± 0.09 | 1.35 | Cl 88% |
| 107.43 | A | 109.11 | 105.84 | 10.67 ± 0.01 | 1.27 | Cl 64%, Zn 19% |
| 108.72 | A | 110.22 | 107.29 | 9.55 ± 0.08 | 1.12 | Cl 85% |
| 109.75 | A | 111.06 | 108.51 | 8.33 ± 0.04 | 0.97 | Cl 77% |
| 110.96 | A | 112.48 | 109.51 | 9.69 ± 0.06 | 1.12 | Cl 71%, Zn 22% |
| 112.26 | A | 113.55 | 111.03 | 8.22 ± 0.06 | 0.94 | Cl 78% |
| 114.01 | A | 115.12 | 113.00 | 6.90 ± 0.11 | 0.77 | Cl 83% |
| 114.97 | A | 116.98 | 113.03 | 12.88 ± 0.14 | 1.43 | Cl 77% |
| 118.11 | A | 119.53 | 116.77 | 8.99 ± 0.03 | 0.97 | Cl 85% |
| 119.79 | A | 121.14 | 118.52 | 8.54 ± 0.02 | 0.91 | Cl 80% |
| 121.21 | A | 122.70 | 119.79 | 9.46 ± 0.02 | 1.00 | Cl 78%, Zn 16% |
| 122.02 | A | 123.69 | 120.43 | 10.61 ± 0.04 | 1.11 | Cl 74% |
| 125.73 | A | 127.89 | 123.66 | 13.79 ± 0.13 | 1.40 | Cl 77% |
| 126.82 | A | 128.48 | 125.25 | 10.52 ± 0.01 | 1.06 | Cl 76% |
| 128.77 | A | 130.54 | 127.08 | 11.30 ± 0.07 | 1.12 | Cl 81% |
| 132.66 | A | 133.91 | 131.47 | 7.94 ± 0.08 | 0.76 | Cl 73% |
| 133.57 | A | 135.28 | 131.92 | 10.94 ± 0.16 | 1.05 | Cl 83% |
| 136.16 | A | 137.86 | 134.50 | 10.95 ± 0.18 | 1.03 | Cl 82% |
| 136.79 | A | 138.19 | 135.43 | 9.02 ± 0.12 | 0.84 | Cl 81% |
| 138.45 | A | 139.83 | 137.11 | 8.88 ± 0.16 | 0.82 | Cl 82% |
| 140.55 | A | 142.50 | 138.66 | 12.52 ± 0.21 | 1.14 | Cl 81% |
| 141.32 | A | 143.20 | 139.51 | 12.04 ± 0.15 | 1.09 | Cl 85% |
| 143.16 | A | 145.12 | 141.27 | 12.56 ± 0.17 | 1.12 | Cl 85% |
| 146.55 | A | 148.13 | 145.02 | 10.15 ± 0.16 | 0.88 | Cl 84% |
| 149.43 | A | 151.59 | 147.31 | 13.95 ± 0.25 | 1.19 | Cl 85% |
| 150.00 | A | 151.58 | 148.43 | 10.28 ± 0.27 | 0.88 | Cl 88% |
| 151.74 | A | 153.64 | 149.88 | 12.27 ± 0.20 | 1.03 | Cl 86% |
| 154.16 | A | 156.18 | 152.21 | 12.95 ± 0.18 | 1.07 | Cl 74%, K 18% |
| 162.01 | A | 164.96 | 159.12 | 19.05 ± 0.38 | 1.50 | Cl 57%, K 40% |
| 163.18 | A | 165.29 | 161.11 | 13.66 ± 0.26 | 1.07 | Cl 92% |
| 203.12 | A | 204.20 | 201.93 | 7.41 ± 0.56 | 0.47 | Cl 79%, Zn 21%; stretches Zn–Cl |
| 223.12 | A | 224.30 | 221.92 | 7.77 ± 0.26 | 0.44 | Cl 75%, Zn 25%; stretches Zn–Cl |
| 227.46 | A | 228.77 | 226.15 | 8.53 ± 0.24 | 0.48 | Cl 79%, Zn 21%; stretches Zn–Cl |
| 235.86 | A | 237.38 | 234.34 | 9.89 ± 0.30 | 0.54 | Cl 79%, Zn 21%; stretches Zn–Cl |
| 239.56 | A | 240.63 | 238.41 | 7.23 ± 0.44 | 0.39 | Cl 75%, Zn 25%; stretches Zn–Cl |
| 243.21 | A | 244.03 | 242.33 | 5.54 ± 0.34 | 0.29 | Cl 79%, Zn 21%; stretches Zn–Cl |
| 244.68 | A | 245.91 | 243.43 | 8.09 ± 0.29 | 0.42 | Cl 74%, Zn 25%; stretches Zn–Cl |
| 253.53 | A | 254.93 | 252.13 | 9.15 ± 0.29 | 0.46 | Cl 76%, Zn 24%; stretches Zn–Cl |
| 256.48 | A | 257.70 | 255.25 | 8.00 ± 0.27 | 0.40 | Cl 79%, Zn 21%; stretches Zn–Cl |
| 264.80 | A | 265.57 | 263.98 | 5.17 ± 0.32 | 0.25 | Cl 84%; stretches Zn–Cl |
| 271.10 | A | 271.94 | 270.26 | 5.48 ± 0.22 | 0.26 | Cl 81%, Zn 16%; stretches Zn–Cl |
| 274.47 | A | 275.39 | 273.59 | 5.84 ± 0.06 | 0.27 | Cl 75%, Zn 24%; stretches Zn–Cl |
| 275.99 | A | 276.97 | 274.97 | 6.53 ± 0.31 | 0.30 | Cl 78%, Zn 22%; stretches Zn–Cl |
| 277.50 | A | 277.90 | 277.07 | 2.73 ± 0.18 | 0.13 | Cl 89%; stretches Zn–Cl |
| 278.28 | A | 278.45 | 277.99 | 1.51 ± 0.40 | 0.07 | Cl 82%, Zn 17%; stretches Zn–Cl |
| 298.31 | A | 299.26 | 297.32 | 6.31 ± 0.34 | 0.27 | Cl 87%; stretches Zn–Cl |
| 302.79 | A | 303.38 | 302.17 | 3.97 ± 0.22 | 0.17 | Cl 83%, Zn 16%; stretches Zn–Cl |
| 304.01 | A | 304.38 | 303.62 | 2.46 ± 0.14 | 0.10 | Cl 91%; stretches Au–Cl |
| 304.57 | A | 305.21 | 303.90 | 4.27 ± 0.23 | 0.18 | Cl 80%, Zn 20%; stretches Zn–Cl |
| 307.55 | A | 307.61 | 307.43 | 0.59 ± 0.18 | 0.02 | Cl 97%; stretches Au–Cl |
| 312.10 | A | 312.98 | 311.21 | 5.80 ± 0.23 | 0.24 | Cl 78%, Zn 22%; stretches Zn–Cl |
| 314.19 | A | 315.09 | 313.25 | 5.99 ± 0.34 | 0.24 | Cl 76%, Zn 23%; stretches Zn–Cl |
| 316.10 | A | 317.18 | 314.97 | 7.20 ± 0.40 | 0.29 | Cl 73%, Zn 26%; stretches Zn–Cl |
| 318.71 | A | 320.03 | 317.36 | 8.69 ± 0.40 | 0.35 | Cl 73%, Zn 25%; stretches Zn–Cl |
| 319.95 | A | 320.80 | 319.12 | 5.46 ± 0.07 | 0.22 | Cl 81%, Au 18%; stretches Au–Cl |
| 322.47 | A | 323.81 | 321.11 | 8.78 ± 0.36 | 0.35 | Cl 63%, Zn 36%; stretches Zn–Cl |
| 325.68 | A | 327.09 | 324.28 | 9.16 ± 0.25 | 0.36 | Cl 64%, Zn 35%; stretches Zn–Cl |
| 329.22 | A | 329.71 | 328.69 | 3.30 ± 0.24 | 0.13 | Cl 77%, Au 21%; stretches Au–Cl |
| 336.63 | A | 337.46 | 335.78 | 5.48 ± 0.27 | 0.21 | Cl 75%, Au 21%; stretches Au–Cl |
| 339.10 | A | 339.83 | 338.35 | 4.84 ± 0.22 | 0.18 | Cl 72%, Zn 24%; stretches Zn–Cl |
| 341.10 | A | 341.67 | 340.53 | 3.71 ± 0.13 | 0.14 | Cl 76%; stretches Au–Cl |
| 351.05 | A | 352.44 | 349.60 | 9.27 ± 0.46 | 0.34 | Cl 67%, Zn 32%; stretches Zn–Cl |

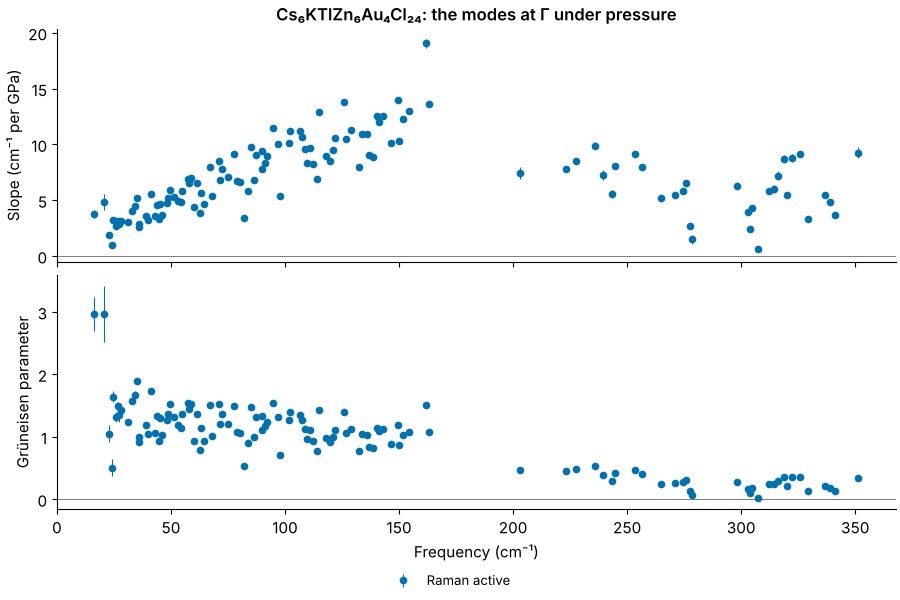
The slope with pressure (top) and the Grüneisen parameter (bottom) of each mode at Γ of polymorph F1 of Cs6KTlZn6Au4Cl24. An error bar is half the difference between the slopes from squeezing and from stretching.

The error bars are numerical, and rounded up. They leave out the functional's own error, which is usually the larger, and all effects of temperature.

```
Our DFT code, r²SCAN+rVV10, the forces in the squeezed cell: 42 atoms (P1 at rest), 3×3×2 k-points, 500 eV, 5 s (median of 253 runs) on one NVIDIA GB200 GPU
Our DFT code, r²SCAN+rVV10, the forces in the stretched cell: 42 atoms (P1 at rest), 3×3×2 k-points, 500 eV, 5 s (median of 253 runs) on one NVIDIA GB200 GPU
```

## Thermal expansion and heat capacity of polymorph F1

The phonons here are calculated in the learned interatomic potential that was used for the structure search.

A harmonic crystal doesn't expand. A real one does because its frequencies change with strain, so that straining it can lower the phonons' free energy at the cost of some elastic energy. Two routes are taken. The first expands to first order about the static structure, which gives every direction. The second finds the least of the free energy over several volumes, which also gives the bulk modulus against temperature, but it keeps the static shape of the cell at each volume. Neither includes the change of frequency that the phonons' own amplitudes bring.

Polymorph F1's values are those of ordering F1-1 (P1, 42 atoms) alone. It stands for 100% of the weight at 300 K, which is its own and that of any other orderings that weren't calculated and are assigned to it. It is periodic, so disorder among the sites isn't included.

### Polymorph F1

The ordering (P1, 42 atoms) was taken from DFT and relaxed again in the learned potential, since phonons need a structure at rest in the forces that are used. Its volume went from 29.898 to 30.063 Å³ per atom, a change of 0.6%, and the furthest that an atom moved within the cell was 0.103 Å. The conventional cell is then a = 9.517, b = 9.777 and c = 14.046 Å, with α = 82.2°, β = 77.3° and γ = 89.6°.

The force constants come from moving each of the 42 atoms of the primitive cell by ±0.02 Å along three axes, in a supercell of 210 atoms whose shortest repeat is 18.6 Å. On a mesh of 8×8×6 wave vectors, which avoids Γ, the frequencies reach 10.76 THz and average 4.02 THz. The lowest is 0.07 THz, so none is imaginary.

The mesh's modes are spread as follows, per atom of the crystal. Each mode is divided among the elements by their shares of its kinetic energy.

| Frequency (THz) | All | Cl | K | Zn | Cs | Au | Tl |
| --- | --- | --- | --- | --- | --- | --- | --- |
| 0.00 to 0.36 | 0.0162 | 0.0044 | 0.0002 | 0.0019 | 0.0042 | 0.0044 | 0.0011 |
| 0.36 to 0.72 | 0.1443 | 0.0337 | 0.0010 | 0.0104 | 0.0386 | 0.0462 | 0.0144 |
| 0.72 to 1.08 | 0.2390 | 0.0525 | 0.0022 | 0.0163 | 0.0771 | 0.0664 | 0.0245 |
| 1.08 to 1.43 | 0.2502 | 0.0598 | 0.0039 | 0.0268 | 0.0905 | 0.0549 | 0.0144 |
| 1.43 to 1.79 | 0.2205 | 0.0597 | 0.0042 | 0.0296 | 0.0740 | 0.0443 | 0.0087 |
| 1.79 to 2.15 | 0.2092 | 0.0842 | 0.0054 | 0.0405 | 0.0586 | 0.0179 | 0.0026 |
| 2.15 to 2.51 | 0.1698 | 0.0904 | 0.0064 | 0.0353 | 0.0272 | 0.0084 | 0.0021 |
| 2.51 to 2.87 | 0.2018 | 0.1272 | 0.0097 | 0.0355 | 0.0231 | 0.0054 | 0.0010 |
| 2.87 to 3.23 | 0.1416 | 0.1014 | 0.0060 | 0.0191 | 0.0113 | 0.0032 | 0.0006 |
| 3.23 to 3.59 | 0.1575 | 0.1216 | 0.0022 | 0.0222 | 0.0068 | 0.0045 | 0.0003 |
| 3.59 to 3.95 | 0.1432 | 0.1111 | 0.0061 | 0.0174 | 0.0060 | 0.0024 | 0.0002 |
| 3.95 to 4.30 | 0.1765 | 0.1443 | 0.0065 | 0.0167 | 0.0060 | 0.0023 | 0.0006 |
| 4.30 to 4.66 | 0.0969 | 0.0792 | 0.0062 | 0.0071 | 0.0032 | 0.0008 | 0.0004 |
| 4.66 to 5.02 | 0.0714 | 0.0556 | 0.0111 | 0.0020 | 0.0018 | 0.0007 | 0.0003 |
| 6.10 to 6.46 | 0.0238 | 0.0183 | 0.0000 | 0.0054 | 0.0000 | 0.0000 | 0.0000 |
| 6.46 to 6.81 | 0.0238 | 0.0179 | 0.0000 | 0.0059 | 0.0000 | 0.0000 | 0.0000 |
| 6.81 to 7.17 | 0.0451 | 0.0350 | 0.0000 | 0.0101 | 0.0000 | 0.0000 | 0.0000 |
| 7.17 to 7.53 | 0.0606 | 0.0463 | 0.0000 | 0.0140 | 0.0000 | 0.0003 | 0.0000 |
| 7.53 to 7.89 | 0.0580 | 0.0436 | 0.0000 | 0.0142 | 0.0000 | 0.0002 | 0.0000 |
| 7.89 to 8.25 | 0.0267 | 0.0223 | 0.0000 | 0.0041 | 0.0000 | 0.0002 | 0.0000 |
| 8.25 to 8.61 | 0.0893 | 0.0694 | 0.0000 | 0.0195 | 0.0000 | 0.0003 | 0.0000 |
| 8.61 to 8.97 | 0.0298 | 0.0272 | 0.0000 | 0.0016 | 0.0000 | 0.0009 | 0.0000 |
| 8.97 to 9.33 | 0.0615 | 0.0502 | 0.0000 | 0.0113 | 0.0000 | 0.0000 | 0.0000 |
| 9.33 to 9.68 | 0.1260 | 0.1010 | 0.0000 | 0.0237 | 0.0000 | 0.0013 | 0.0000 |
| 9.68 to 10.04 | 0.0981 | 0.0717 | 0.0000 | 0.0217 | 0.0000 | 0.0047 | 0.0000 |
| 10.04 to 10.40 | 0.0609 | 0.0445 | 0.0000 | 0.0067 | 0.0000 | 0.0096 | 0.0000 |
| 10.40 to 10.76 | 0.0583 | 0.0419 | 0.0000 | 0.0099 | 0.0000 | 0.0065 | 0.0000 |

#### Heat capacity and entropy

With x = hν/kT, a mode adds k·x²eˣ/(eˣ − 1)² to the heat capacity, k[x/(eˣ − 1) − ln(1 − e⁻ˣ)] to the entropy, and hν/2 + kT ln(1 − e⁻ˣ) to the free energy. These are averaged over the mesh, and given per atom. The mean square frequency is 25.60 THz², which corresponds to a Debye temperature of (h/k)·√(5⟨ν²⟩/3) = 313 K.

| T (K) | Free energy (meV) | Energy (meV) | Entropy (k) | Cv (k) | Cv (J/(g K)) |
| --- | --- | --- | --- | --- | --- |
| 0 | 24.94 | 24.94 | 0.0000 | 0.0000 | 0.0000 |
| 30 | 24.34 | 25.99 | 0.6384 | 0.9487 | 0.1079 |
| 40 | 23.65 | 26.94 | 0.9535 | 1.2454 | 0.1416 |
| 50 | 22.70 | 28.12 | 1.2578 | 1.4816 | 0.1684 |
| 75 | 19.23 | 31.79 | 1.9439 | 1.8991 | 0.2159 |
| 100 | 14.39 | 36.20 | 2.5309 | 2.1790 | 0.2477 |
| 125 | 8.38 | 41.12 | 3.0396 | 2.3764 | 0.2701 |
| 150 | 1.34 | 46.40 | 3.4860 | 2.5171 | 0.2861 |
| 200 | −15.35 | 57.67 | 4.2368 | 2.6928 | 0.3061 |
| 250 | −34.97 | 69.50 | 4.8492 | 2.7906 | 0.3172 |
| 300 | −57.00 | 81.66 | 5.3636 | 2.8492 | 0.3239 |
| 350 | −81.09 | 94.02 | 5.8058 | 2.8866 | 0.3281 |
| 400 | −106.95 | 106.51 | 6.1930 | 2.9118 | 0.3310 |
| 450 | −134.39 | 119.10 | 6.5370 | 2.9295 | 0.3330 |
| 500 | −163.24 | 131.75 | 6.8464 | 2.9424 | 0.3345 |
| 600 | −224.62 | 157.19 | 7.3845 | 2.9595 | 0.3364 |
| 700 | −290.27 | 182.74 | 7.8415 | 2.9699 | 0.3376 |
| 800 | −359.60 | 208.36 | 8.2386 | 2.9768 | 0.3384 |
| 900 | −432.13 | 234.04 | 8.5895 | 2.9815 | 0.3389 |
| 1000 | −507.53 | 259.74 | 8.9038 | 2.9849 | 0.3393 |

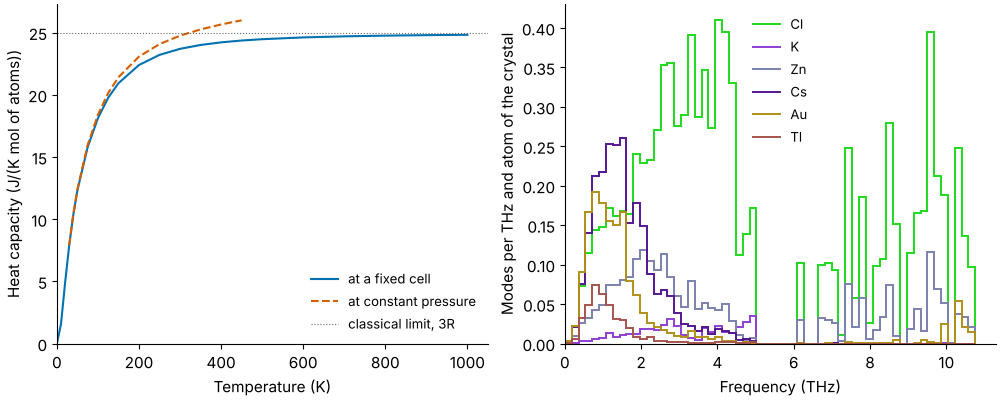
The lattice's heat capacity in F1 (left), and the density of the phonons from which it comes, divided among the elements by their shares of each mode's kinetic energy (right). The curve at constant pressure ends before the strain from warming passes 1.7% in the mean or 3% in one direction.

#### Stiffness

The cell was strained by ±0.6% in each of the six Voigt directions, with shears as engineering strains, and its atoms were relaxed each time. x, y and z are the Cartesian axes in which the conventional cell's unit vectors are a = (1.000, 0.000, 0.000), b = (0.007, 1.000, 0.000), c = (0.220, 0.134, 0.966). Stresses are in GPa, and positive in tension.

| Strain | xx | yy | zz | yz | xz | xy | Energy (meV/atom) | Largest shift (Å) |
| --- | --- | --- | --- | --- | --- | --- | --- | --- |
| +xx | 0.121 | 0.045 | 0.051 | 0.010 | 0.000 | 0.012 | 0.069 | 0.025 |
| −xx | −0.131 | −0.048 | −0.054 | −0.011 | 0.001 | −0.012 | 0.075 | 0.025 |
| +yy | 0.045 | 0.103 | 0.055 | 0.003 | 0.002 | 0.010 | 0.061 | 0.026 |
| −yy | −0.048 | −0.112 | −0.059 | −0.002 | −0.002 | −0.010 | 0.064 | 0.023 |
| +zz | 0.051 | 0.054 | 0.108 | 0.007 | −0.003 | −0.003 | 0.064 | 0.030 |
| −zz | −0.054 | −0.060 | −0.117 | −0.009 | 0.002 | 0.003 | 0.067 | 0.029 |
| +yz | 0.010 | 0.001 | 0.008 | 0.027 | −0.004 | 0.004 | 0.015 | 0.021 |
| −yz | −0.011 | −0.004 | −0.009 | −0.027 | 0.004 | −0.004 | 0.017 | 0.021 |
| +xz | −0.002 | 0.002 | −0.002 | −0.004 | 0.037 | 0.005 | 0.021 | 0.018 |
| −xz | 0.000 | −0.003 | 0.002 | 0.004 | −0.037 | −0.005 | 0.023 | 0.017 |
| +xy | 0.011 | 0.009 | −0.003 | 0.004 | 0.005 | 0.026 | 0.017 | 0.019 |
| −xy | −0.012 | −0.011 | 0.003 | −0.004 | −0.005 | −0.026 | 0.014 | 0.019 |

Each column of the stiffness is the difference between two such stresses over 0.012. So C₁₁ = (0.121 − (−0.131))/0.012 = 21.0 GPa. Making the matrix symmetric and giving it the relaxed structure's symmetry changes no entry by more than 0.1 GPa.

| C (GPa) | xx | yy | zz | yz | xz | xy |
| --- | --- | --- | --- | --- | --- | --- |
| xx | 21.0 | 7.8 | 8.7 | 1.7 | −0.1 | 1.9 |
| yy | 7.8 | 17.9 | 9.5 | 0.4 | 0.3 | 1.6 |
| zz | 8.7 | 9.5 | 18.7 | 1.3 | −0.4 | −0.5 |
| yz | 1.7 | 0.4 | 1.3 | 4.5 | −0.7 | 0.7 |
| xz | −0.1 | 0.3 | −0.4 | −0.7 | 6.2 | 0.8 |
| xy | 1.9 | 1.6 | −0.5 | 0.7 | 0.8 | 4.3 |

Its least eigenvalue is 3.0 GPa, so it resists every strain. Its inverse is the compliance S, and one over the sum of S's upper left nine entries is the static bulk modulus under even pressure, 11.7 GPa.

#### Grüneisen parameters

The force constants were calculated again in each of the twelve strained cells. A mode with eigenvector e and angular frequency ω then has γᵢ = −⟨e|∂D/∂εᵢ|e⟩/(2ω²) = −∂ln ω/∂εᵢ, where D is the dynamical matrix, and its volume parameter is the mean of γ along x, y and z. The optical modes at Γ are these. Modes within 0.005 THz share their mean. No separate long-range electric term is added to the phonons, so the splitting of longitudinal from transverse optical modes is missing at Γ and rough near it.

| Mode | THz | Mostly | γ xx | γ yy | γ zz | γ volume |
| --- | --- | --- | --- | --- | --- | --- |
| 4 | 0.56 | Au 37% | 2.86 | 3.04 | 1.48 | 2.46 |
| 5 | 0.57 | Cs 39% | 2.22 | 2.75 | 5.41 | 3.46 |
| 6 | 0.66 | Au 38% | 1.03 | 1.50 | 2.76 | 1.76 |
| 7 | 0.71 | Au 39% | 2.22 | 3.35 | 2.69 | 2.75 |
| 8 | 0.72 | Au 31% | 0.51 | −0.44 | 2.61 | 0.89 |
| 9 | 0.76 | Cs 39% | −0.16 | 2.75 | 1.11 | 1.24 |
| 10 | 0.79 | Cs 36% | 1.53 | 0.90 | 1.71 | 1.38 |
| 11 | 0.81 | Cs 39% | 1.30 | 1.47 | 1.01 | 1.26 |
| 12 | 0.82 | Cs 36% | 0.88 | 1.56 | 0.42 | 0.95 |
| 13 | 0.93 | Au 47% | 1.73 | 1.40 | 1.88 | 1.67 |
| 14 | 0.95 | Cs 42% | 1.71 | 2.71 | 2.11 | 2.17 |
| 15 | 0.98 | Cs 30% | 1.42 | 2.32 | 1.90 | 1.88 |
| 16 | 1.02 | Au 24% | 2.10 | 1.37 | 3.15 | 2.20 |
| 17 | 1.07 | Cs 40% | 1.78 | 0.98 | 1.65 | 1.47 |
| 18 | 1.08 | Au 32% | 1.02 | 1.03 | 1.69 | 1.25 |
| 19 | 1.14 | Au 32% | 1.59 | 1.17 | 1.87 | 1.54 |
| 20 | 1.17 | Au 34% | 1.65 | 1.65 | 1.39 | 1.57 |
| 21 | 1.19 | Cs 47% | 1.42 | 1.75 | 1.60 | 1.59 |
| 22 | 1.25 | Cs 40% | 1.01 | 1.17 | 0.71 | 0.96 |
| 23 | 1.28 | Cs 43% | 1.65 | 2.27 | 1.16 | 1.70 |
| 24 | 1.32 | Cs 39% | 1.76 | 1.93 | 2.32 | 2.00 |
| 25 | 1.34 | Cs 36% | 1.53 | 1.60 | 2.36 | 1.83 |
| 26 | 1.39 | Cs 39% | 1.43 | 0.78 | 1.80 | 1.34 |
| 27 | 1.42 | Au 33% | 2.35 | 0.92 | 2.00 | 1.76 |
| 28 | 1.45 | Cs 47% | 1.49 | 2.07 | 1.50 | 1.68 |
| 29 | 1.47 | Cs 36% | 1.11 | 1.95 | 1.41 | 1.49 |
| 30 | 1.53 | Cs 36% | 1.51 | 1.40 | 1.72 | 1.54 |
| 31 | 1.56 | Cs 36% | 1.45 | 1.38 | 1.05 | 1.30 |
| 32 | 1.58 | Cs 32% | 1.04 | 1.92 | 2.10 | 1.68 |
| 33 | 1.61 | Cl 34% | 1.65 | 2.04 | 2.32 | 2.00 |
| 34 | 1.67 | Cl 34% | 1.51 | 2.11 | 1.93 | 1.85 |
| 35 | 1.70 | Cl 39% | 1.59 | 1.45 | 2.27 | 1.77 |
| 36 | 1.72 | Cs 37% | 1.86 | 1.28 | 2.01 | 1.72 |
| 37 | 1.77 | Cl 30% | 0.99 | 1.51 | 2.00 | 1.50 |
| 38 | 1.81 | Cs 36% | 1.01 | 1.63 | 1.34 | 1.33 |
| 39 | 1.88 | Cl 38% | 0.59 | 0.74 | 1.20 | 0.84 |
| 40 | 1.89 | Cl 40% | 1.25 | 1.56 | 1.99 | 1.60 |
| 41 | 1.94 | Cl 33% | 0.58 | 1.18 | 1.27 | 1.01 |
| 42 | 1.99 | Cl 44% | 0.97 | 1.79 | 2.13 | 1.63 |
| 43 | 2.03 | Cs 34% | 1.06 | 1.66 | 0.98 | 1.23 |
| 44 | 2.09 | Cl 56% | 0.98 | 1.88 | 2.13 | 1.66 |
| 45 | 2.12 | Cl 33% | 1.34 | 1.66 | 1.81 | 1.60 |
| 46 | 2.16 | Cl 46% | 1.09 | 1.39 | 1.58 | 1.35 |
| 47 | 2.22 | Cl 48% | 2.08 | 0.85 | 1.02 | 1.32 |
| 48 | 2.30 | Cl 54% | 1.99 | 1.32 | 1.75 | 1.69 |
| 49 | 2.34 | Cl 42% | 1.91 | 1.43 | 1.73 | 1.69 |
| 50 | 2.38 | Cl 58% | 0.30 | 0.89 | 1.05 | 0.75 |
| 51 | 2.47 | Cl 58% | 0.52 | 1.17 | 1.10 | 0.93 |
| 52 | 2.50 | Cl 64% | 1.18 | 1.67 | 1.58 | 1.48 |
| 53 | 2.53 | Cl 52% | 0.87 | 1.25 | 1.37 | 1.17 |
| 54 | 2.56 | Cl 67% | 1.72 | 1.44 | 1.21 | 1.46 |
| 55 | 2.58 | Cl 58% | 1.57 | 1.57 | 1.46 | 1.53 |
| 56 | 2.63 | Cl 69% | 1.88 | 1.46 | 1.33 | 1.56 |
| 57 | 2.68 | Cl 65% | 1.96 | 0.65 | 1.33 | 1.31 |
| 58 | 2.70 | Cl 65% | 0.92 | 1.13 | 1.47 | 1.17 |
| 59 | 2.73 | Cl 66% | 1.21 | 1.20 | 1.09 | 1.17 |
| 60 | 2.79 | Cl 66% | 1.86 | 1.02 | 1.92 | 1.60 |
| 61 | 2.88 | Cl 61% | 1.28 | 1.44 | 1.51 | 1.41 |
| 62 | 2.94 | Cl 56% | 0.87 | 1.15 | 1.27 | 1.10 |
| 63 | 3.00 | Cl 66% | 1.15 | 1.41 | 1.09 | 1.22 |
| 64 | 3.01 | Cl 69% | 1.61 | 1.45 | 1.12 | 1.39 |
| 65 | 3.07 | Cl 76% | 1.79 | 1.60 | 1.34 | 1.57 |
| 66 | 3.13 | Cl 82% | 1.37 | 1.47 | 1.82 | 1.55 |
| 67 | 3.21 | Cl 83% | 1.08 | 0.60 | 1.32 | 1.00 |
| 68 | 3.29 | Cl 79% | 0.79 | 1.20 | 1.08 | 1.02 |
| 69 | 3.32 | Cl 68% | 0.73 | 0.88 | 0.91 | 0.84 |
| 70 | 3.35 | Cl 73% | 0.62 | 0.90 | 1.08 | 0.86 |
| 71 | 3.39 | Cl 76% | 1.00 | 1.91 | 0.96 | 1.29 |
| 72 | 3.42 | Cl 82% | 0.60 | 0.47 | 0.95 | 0.68 |
| 73 | 3.50 | Cl 84% | 0.94 | 0.97 | 1.28 | 1.06 |
| 74 | 3.56 | Cl 81% | 1.12 | 0.76 | 1.08 | 0.99 |
| 75 | 3.61 | Cl 72% | 0.74 | 0.89 | 1.05 | 0.89 |
| 76 | 3.64 | Cl 78% | 0.89 | 0.71 | 1.24 | 0.95 |
| 77 | 3.72 | Cl 75% | 1.39 | 1.61 | 1.34 | 1.45 |
| 78 | 3.78 | Cl 78% | 0.90 | 1.14 | 1.13 | 1.05 |
| 79 | 3.81 | Cl 79% | 1.04 | 1.15 | 0.85 | 1.02 |
| 80 | 3.96 | Cl 82% | 0.93 | 1.01 | 1.03 | 0.99 |
| 81 | 4.00 | Cl 76% | 0.78 | 0.44 | 1.28 | 0.83 |
| 82 | 4.02 | Cl 83% | 0.80 | 1.17 | 1.00 | 0.99 |
| 83 | 4.08 | Cl 82% | 0.68 | 1.22 | 0.91 | 0.93 |
| 84 | 4.11 | Cl 79% | 1.24 | 0.68 | 0.78 | 0.90 |
| 85 | 4.17 | Cl 83% | 1.13 | 1.07 | 1.25 | 1.15 |
| 86 | 4.20 | Cl 82% | 0.89 | 0.99 | 1.27 | 1.05 |
| 87 | 4.24 | Cl 83% | 0.83 | 1.10 | 1.04 | 0.99 |
| 88 | 4.38 | Cl 81% | 1.03 | 0.90 | 0.74 | 0.89 |
| 89 | 4.41 | Cl 85% | 1.48 | 1.08 | 0.79 | 1.12 |
| 90 | 4.45 | Cl 87% | 0.97 | 0.91 | 0.60 | 0.83 |
| 91 | 4.55 | Cl 75% | 1.02 | 2.11 | 0.89 | 1.34 |
| 92 | 4.68 | Cl 81% | 0.39 | 1.45 | 0.33 | 0.72 |
| 93 | 4.81 | Cl 63% | 1.11 | 1.70 | 0.67 | 1.16 |
| 94 | 4.87 | Cl 89% | 1.48 | 1.01 | 0.70 | 1.06 |
| 95 | 6.17 | Cl 78% | 0.45 | 0.58 | 0.67 | 0.57 |
| 96 | 6.77 | Cl 75% | 0.17 | 0.59 | 0.35 | 0.37 |
| 97 | 6.99 | Cl 78% | 0.55 | 0.41 | 0.15 | 0.37 |
| 98 | 7.18 | Cl 78% | 0.39 | 0.45 | 0.54 | 0.46 |
| 99 | 7.36 | Cl 76% | 0.53 | 0.56 | 0.24 | 0.44 |
| 100 | 7.38 | Cl 78% | 0.36 | 0.36 | 0.37 | 0.37 |
| 101 | 7.47 | Cl 72% | 0.36 | 0.58 | 0.18 | 0.37 |
| 102 | 7.77 | Cl 78% | 0.55 | 0.39 | 0.34 | 0.42 |
| 103 | 7.79 | Cl 75% | 0.42 | 0.40 | 0.43 | 0.42 |
| 104 | 8.09 | Cl 84% | 0.37 | 0.21 | 0.19 | 0.26 |
| 105 | 8.31 | Cl 76% | 0.14 | 0.32 | 0.43 | 0.29 |
| 106 | 8.42 | Cl 75% | 0.31 | 0.11 | 0.35 | 0.26 |
| 107 | 8.46 | Cl 79% | 0.13 | 0.10 | 0.34 | 0.19 |
| 108 | 8.52 | Cl 79% | 0.30 | 0.13 | −0.32 | 0.04 |
| 109 | 8.69 | Cl 95% | 0.53 | 0.01 | −0.32 | 0.07 |
| 110 | 9.08 | Cl 87% | 0.21 | 0.23 | 0.40 | 0.28 |
| 111 | 9.18 | Cl 78% | 0.30 | 0.17 | 0.52 | 0.33 |
| 112 | 9.30 | Cl 81% | 0.16 | 0.09 | 0.23 | 0.16 |
| 113 | 9.43 | Cl 94% | −0.13 | 0.10 | 0.15 | 0.04 |
| 114 | 9.54 | Cl 77% | 0.21 | 0.03 | 0.22 | 0.16 |
| 115 | 9.56 | Cl 91% | 0.24 | 0.03 | 0.09 | 0.12 |
| 116 | 9.60 | Cl 63% | 0.31 | 0.34 | 0.37 | 0.34 |
| 117 | 9.63 | Cl 76% | 0.27 | 0.18 | 0.23 | 0.23 |
| 118 | 9.75 | Cl 87% | 0.23 | 0.13 | 0.34 | 0.24 |
| 119 | 9.83 | Cl 63% | 0.28 | 0.35 | 0.41 | 0.35 |
| 120 | 9.90 | Cl 62% | 0.21 | 0.34 | 0.15 | 0.23 |
| 121 | 10.00 | Cl 79% | 0.56 | −0.08 | 0.01 | 0.16 |
| 122 | 10.26 | Cl 76% | 0.31 | 0.03 | 0.14 | 0.16 |
| 123 | 10.33 | Cl 69% | 0.32 | 0.17 | 0.14 | 0.21 |
| 124 | 10.40 | Cl 74% | 0.19 | 0.07 | 0.28 | 0.18 |
| 125 | 10.51 | Cl 71% | 0.18 | 0.27 | 0.11 | 0.19 |
| 126 | 10.69 | Cl 74% | 0.03 | 0.39 | 0.12 | 0.18 |

Over the whole mesh, with the branches numbered by frequency at each wave vector:

| Branch | Range (THz) | Mean γ | Its standard deviation | Heat capacity at 300 K (k) | Mostly |
| --- | --- | --- | --- | --- | --- |
| 1 | 0.07 to 0.50 | 3.36 | 1.58 | 0.979 | Au 31% |
| 2 | 0.10 to 0.54 | 2.22 | 0.81 | 1.000 | Au 29% |
| 3 | 0.21 to 0.59 | 2.25 | 0.75 | 0.999 | Au 32% |
| 4 | 0.47 to 0.64 | 2.17 | 0.65 | 0.999 | Au 31% |
| 5 | 0.53 to 0.67 | 1.94 | 0.53 | 0.999 | Au 32% |
| 6 | 0.61 to 0.71 | 1.92 | 0.59 | 0.999 | Au 33% |
| 7 | 0.66 to 0.74 | 1.81 | 0.39 | 0.999 | Au 35% |
| 8 | 0.71 to 0.79 | 1.74 | 0.40 | 0.999 | Cs 33% |
| 9 | 0.74 to 0.82 | 1.84 | 0.35 | 0.999 | Cs 31% |
| 10 | 0.78 to 0.86 | 1.73 | 0.37 | 0.999 | Cs 32% |
| 11 | 0.81 to 0.89 | 1.70 | 0.37 | 0.998 | Cs 32% |
| 12 | 0.83 to 0.92 | 1.80 | 0.30 | 0.998 | Cs 31% |
| 13 | 0.89 to 0.95 | 1.93 | 0.26 | 0.998 | Cs 33% |
| 14 | 0.94 to 0.98 | 1.88 | 0.26 | 0.998 | Au 31% |
| 15 | 0.96 to 1.03 | 1.77 | 0.22 | 0.998 | Cs 31% |
| 16 | 0.98 to 1.06 | 1.80 | 0.23 | 0.998 | Cs 35% |
| 17 | 1.03 to 1.10 | 1.70 | 0.22 | 0.998 | Cs 38% |
| 18 | 1.06 to 1.14 | 1.61 | 0.21 | 0.997 | Cs 36% |
| 19 | 1.10 to 1.19 | 1.62 | 0.20 | 0.997 | Cs 36% |
| 20 | 1.11 to 1.21 | 1.60 | 0.27 | 0.997 | Cs 35% |
| 21 | 1.16 to 1.24 | 1.59 | 0.20 | 0.997 | Cs 33% |
| 22 | 1.21 to 1.26 | 1.66 | 0.23 | 0.997 | Cs 37% |
| 23 | 1.24 to 1.31 | 1.66 | 0.28 | 0.997 | Cs 35% |
| 24 | 1.27 to 1.34 | 1.64 | 0.22 | 0.996 | Cs 36% |
| 25 | 1.30 to 1.37 | 1.67 | 0.20 | 0.996 | Cs 37% |
| 26 | 1.34 to 1.42 | 1.52 | 0.19 | 0.996 | Cs 38% |
| 27 | 1.37 to 1.44 | 1.53 | 0.18 | 0.996 | Cs 38% |
| 28 | 1.40 to 1.49 | 1.61 | 0.17 | 0.996 | Cs 37% |
| 29 | 1.42 to 1.51 | 1.63 | 0.16 | 0.995 | Cs 36% |
| 30 | 1.47 to 1.54 | 1.57 | 0.18 | 0.995 | Cs 37% |
| 31 | 1.51 to 1.56 | 1.50 | 0.18 | 0.995 | Cs 39% |
| 32 | 1.55 to 1.60 | 1.61 | 0.18 | 0.995 | Cs 37% |
| 33 | 1.58 to 1.64 | 1.63 | 0.22 | 0.994 | Cl 29% |
| 34 | 1.61 to 1.68 | 1.52 | 0.22 | 0.994 | Cl 30% |
| 35 | 1.65 to 1.74 | 1.55 | 0.21 | 0.994 | Cl 33% |
| 36 | 1.71 to 1.80 | 1.58 | 0.16 | 0.994 | Cl 33% |
| 37 | 1.75 to 1.84 | 1.53 | 0.17 | 0.993 | Cl 35% |
| 38 | 1.80 to 1.88 | 1.35 | 0.15 | 0.993 | Cl 40% |
| 39 | 1.84 to 1.90 | 1.36 | 0.18 | 0.993 | Cl 41% |
| 40 | 1.88 to 1.94 | 1.45 | 0.17 | 0.992 | Cl 41% |
| 41 | 1.92 to 1.98 | 1.51 | 0.20 | 0.992 | Cl 39% |
| 42 | 1.95 to 2.03 | 1.45 | 0.12 | 0.992 | Cl 40% |
| 43 | 1.99 to 2.07 | 1.41 | 0.12 | 0.991 | Cl 37% |
| 44 | 2.02 to 2.11 | 1.38 | 0.11 | 0.991 | Cl 43% |
| 45 | 2.06 to 2.14 | 1.47 | 0.11 | 0.991 | Cl 43% |
| 46 | 2.11 to 2.20 | 1.37 | 0.12 | 0.990 | Cl 44% |
| 47 | 2.17 to 2.26 | 1.35 | 0.13 | 0.990 | Cl 48% |
| 48 | 2.23 to 2.31 | 1.40 | 0.16 | 0.989 | Cl 50% |
| 49 | 2.28 to 2.36 | 1.40 | 0.14 | 0.989 | Cl 49% |
| 50 | 2.32 to 2.40 | 1.24 | 0.15 | 0.988 | Cl 55% |
| 51 | 2.38 to 2.47 | 1.20 | 0.21 | 0.987 | Cl 59% |
| 52 | 2.44 to 2.51 | 1.19 | 0.14 | 0.987 | Cl 59% |
| 53 | 2.47 to 2.54 | 1.08 | 0.20 | 0.987 | Cl 62% |
| 54 | 2.53 to 2.60 | 1.30 | 0.22 | 0.986 | Cl 62% |
| 55 | 2.57 to 2.64 | 1.26 | 0.12 | 0.986 | Cl 61% |
| 56 | 2.61 to 2.67 | 1.28 | 0.15 | 0.985 | Cl 60% |
| 57 | 2.66 to 2.71 | 1.36 | 0.12 | 0.985 | Cl 62% |
| 58 | 2.68 to 2.76 | 1.53 | 0.22 | 0.984 | Cl 63% |
| 59 | 2.71 to 2.78 | 1.49 | 0.22 | 0.984 | Cl 67% |
| 60 | 2.77 to 2.84 | 1.41 | 0.11 | 0.983 | Cl 69% |
| 61 | 2.82 to 2.88 | 1.32 | 0.16 | 0.983 | Cl 62% |
| 62 | 2.89 to 2.96 | 1.24 | 0.08 | 0.982 | Cl 64% |
| 63 | 2.94 to 3.01 | 1.46 | 0.12 | 0.981 | Cl 72% |
| 64 | 2.98 to 3.05 | 1.35 | 0.07 | 0.981 | Cl 66% |
| 65 | 3.04 to 3.11 | 1.52 | 0.09 | 0.980 | Cl 73% |
| 66 | 3.11 to 3.17 | 1.23 | 0.15 | 0.979 | Cl 76% |
| 67 | 3.18 to 3.24 | 1.07 | 0.11 | 0.978 | Cl 79% |
| 68 | 3.23 to 3.30 | 0.89 | 0.07 | 0.978 | Cl 70% |
| 69 | 3.29 to 3.35 | 0.87 | 0.12 | 0.977 | Cl 76% |
| 70 | 3.33 to 3.38 | 0.93 | 0.09 | 0.976 | Cl 77% |
| 71 | 3.37 to 3.44 | 0.90 | 0.13 | 0.976 | Cl 79% |
| 72 | 3.42 to 3.53 | 0.96 | 0.07 | 0.975 | Cl 80% |
| 73 | 3.50 to 3.58 | 0.97 | 0.07 | 0.974 | Cl 79% |
| 74 | 3.55 to 3.63 | 1.02 | 0.14 | 0.973 | Cl 79% |
| 75 | 3.60 to 3.68 | 1.16 | 0.15 | 0.972 | Cl 78% |
| 76 | 3.64 to 3.75 | 1.06 | 0.12 | 0.971 | Cl 77% |
| 77 | 3.70 to 3.81 | 1.19 | 0.14 | 0.971 | Cl 76% |
| 78 | 3.74 to 3.85 | 0.96 | 0.10 | 0.970 | Cl 78% |
| 79 | 3.78 to 3.89 | 0.88 | 0.08 | 0.969 | Cl 76% |
| 80 | 3.90 to 3.99 | 0.98 | 0.07 | 0.967 | Cl 82% |
| 81 | 3.96 to 4.02 | 1.05 | 0.13 | 0.967 | Cl 82% |
| 82 | 4.02 to 4.06 | 1.06 | 0.09 | 0.966 | Cl 82% |
| 83 | 4.04 to 4.10 | 1.01 | 0.09 | 0.965 | Cl 81% |
| 84 | 4.11 to 4.16 | 0.91 | 0.09 | 0.964 | Cl 79% |
| 85 | 4.14 to 4.20 | 1.02 | 0.10 | 0.964 | Cl 82% |
| 86 | 4.16 to 4.27 | 1.04 | 0.10 | 0.963 | Cl 82% |
| 87 | 4.21 to 4.31 | 1.01 | 0.05 | 0.962 | Cl 85% |
| 88 | 4.35 to 4.44 | 1.02 | 0.13 | 0.960 | Cl 81% |
| 89 | 4.40 to 4.46 | 0.97 | 0.08 | 0.959 | Cl 86% |
| 90 | 4.43 to 4.49 | 0.87 | 0.07 | 0.958 | Cl 85% |
| 91 | 4.55 to 4.64 | 1.30 | 0.12 | 0.956 | Cl 74% |
| 92 | 4.68 to 4.76 | 0.72 | 0.02 | 0.954 | Cl 82% |
| 93 | 4.80 to 4.90 | 1.08 | 0.04 | 0.951 | Cl 73% |
| 94 | 4.86 to 4.94 | 1.11 | 0.05 | 0.950 | Cl 78% |
| 95 | 6.16 to 6.26 | 0.57 | 0.00 | 0.922 | Cl 77% |
| 96 | 6.76 to 6.81 | 0.38 | 0.00 | 0.907 | Cl 75% |
| 97 | 6.98 to 6.99 | 0.34 | 0.02 | 0.902 | Cl 77% |
| 98 | 7.15 to 7.18 | 0.46 | 0.01 | 0.897 | Cl 78% |
| 99 | 7.36 to 7.39 | 0.42 | 0.02 | 0.892 | Cl 80% |
| 100 | 7.38 to 7.45 | 0.40 | 0.02 | 0.891 | Cl 74% |
| 101 | 7.47 to 7.61 | 0.40 | 0.01 | 0.887 | Cl 73% |
| 102 | 7.71 to 7.77 | 0.43 | 0.02 | 0.881 | Cl 76% |
| 103 | 7.79 to 7.92 | 0.40 | 0.02 | 0.879 | Cl 76% |
| 104 | 8.06 to 8.12 | 0.26 | 0.01 | 0.872 | Cl 85% |
| 105 | 8.31 to 8.36 | 0.27 | 0.02 | 0.864 | Cl 75% |
| 106 | 8.43 to 8.46 | 0.20 | 0.03 | 0.861 | Cl 80% |
| 107 | 8.45 to 8.53 | 0.16 | 0.05 | 0.859 | Cl 78% |
| 108 | 8.52 to 8.65 | 0.12 | 0.06 | 0.857 | Cl 78% |
| 109 | 8.69 to 8.75 | 0.08 | 0.00 | 0.853 | Cl 95% |
| 110 | 9.07 to 9.09 | 0.28 | 0.01 | 0.841 | Cl 86% |
| 111 | 9.17 to 9.21 | 0.33 | 0.00 | 0.838 | Cl 78% |
| 112 | 9.30 to 9.36 | 0.17 | 0.01 | 0.834 | Cl 79% |
| 113 | 9.41 to 9.44 | 0.02 | 0.01 | 0.830 | Cl 94% |
| 114 | 9.51 to 9.56 | 0.21 | 0.02 | 0.827 | Cl 77% |
| 115 | 9.55 to 9.58 | 0.13 | 0.01 | 0.826 | Cl 90% |
| 116 | 9.58 to 9.63 | 0.24 | 0.03 | 0.825 | Cl 73% |
| 117 | 9.62 to 9.70 | 0.31 | 0.02 | 0.823 | Cl 65% |
| 118 | 9.73 to 9.76 | 0.23 | 0.01 | 0.820 | Cl 87% |
| 119 | 9.80 to 9.84 | 0.32 | 0.02 | 0.817 | Cl 64% |
| 120 | 9.91 to 10.01 | 0.23 | 0.02 | 0.813 | Cl 65% |
| 121 | 10.00 to 10.04 | 0.17 | 0.01 | 0.811 | Cl 77% |
| 122 | 10.25 to 10.28 | 0.17 | 0.00 | 0.803 | Cl 76% |
| 123 | 10.32 to 10.40 | 0.19 | 0.01 | 0.800 | Cl 70% |
| 124 | 10.39 to 10.45 | 0.18 | 0.01 | 0.798 | Cl 73% |
| 125 | 10.51 to 10.56 | 0.19 | 0.01 | 0.793 | Cl 71% |
| 126 | 10.68 to 10.76 | 0.19 | 0.01 | 0.787 | Cl 73% |

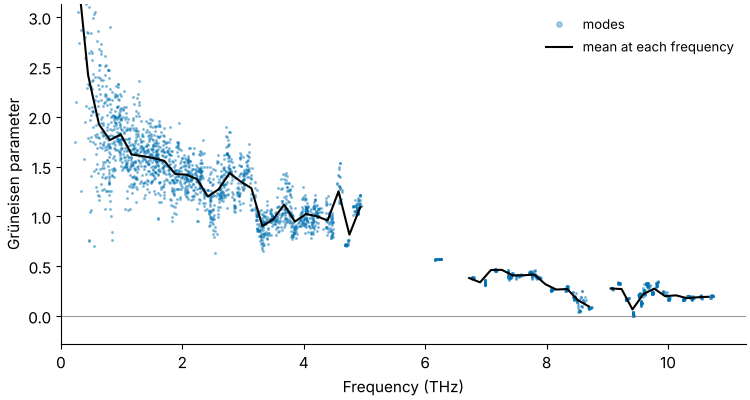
The volume Grüneisen parameters of 2,500 modes of F1 picked at random from the mesh, of which 17 lie outside the plot. A positive one softens as the crystal swells. Modes with a negative one hold 0.0% of the heat capacity at 300 K.

#### Expansion to first order

Warming at a fixed cell builds up a thermal pressure, positive in compression, whose slope with temperature is Σ c·γᵢ/V over the modes, where c is a mode's heat capacity. Letting the cell yield turns that into α = S·Σ c·γ/V. At 300 K, Cv = 2.8492 k per atom and V = 30.063 Å³ per atom, so Cv/V = 1.3085 MPa/K.

| Direction | γ, weighted by heat capacity | Thermal pressure's slope (MPa/K) | α (10⁻⁶/K) |
| --- | --- | --- | --- |
| xx | 1.079 | 1.412 | 29.82 |
| yy | 1.146 | 1.499 | 47.02 |
| zz | 1.243 | 1.626 | 46.42 |
| yz | 0.193 | 0.253 | 31.73 |
| xz | 0.010 | 0.013 | 9.35 |
| xy | 0.042 | 0.056 | −20.04 |

The first three add up to a volume coefficient of 123.3×10⁻⁶/K, and the shears are engineering strains. The tensor's principal values are 19.8, 40.4, 63.1×10⁻⁶/K. Zero-point motion alone swells the static cell by 0.75% in volume. The heat capacity at constant pressure adds T·V·α·C·α, which is 0.1275 k per atom at 300 K.

| T (K) | γ = αBV/Cv | α along a (10⁻⁶/K) | along b | along c | α volume | Volume over the static one (%) | Cp (J/(K mol of atoms)) |
| --- | --- | --- | --- | --- | --- | --- | --- |
| 30 | 1.583 | 12.90 | 21.28 | 27.25 | 59.04 | 0.830 | 7.913 |
| 40 | 1.502 | 16.27 | 26.81 | 33.45 | 73.52 | 0.897 | 10.407 |
| 50 | 1.446 | 18.84 | 31.03 | 37.76 | 84.18 | 0.976 | 12.403 |
| 75 | 1.344 | 22.95 | 37.67 | 43.81 | 100.35 | 1.209 | 15.968 |
| 100 | 1.271 | 25.29 | 41.18 | 46.70 | 108.81 | 1.471 | 18.396 |
| 125 | 1.218 | 26.75 | 43.19 | 48.29 | 113.76 | 1.750 | 20.138 |
| 150 | 1.181 | 27.72 | 44.43 | 49.25 | 116.88 | 2.039 | 21.407 |
| 200 | 1.138 | 28.86 | 45.80 | 50.30 | 120.40 | 2.633 | 23.065 |
| 250 | 1.114 | 29.47 | 46.49 | 50.83 | 122.22 | 3.240 | 24.072 |
| 300 | 1.101 | 29.82 | 46.88 | 51.13 | 123.26 | 3.854 | 24.749 |
| 350 | 1.092 | 30.05 | 47.12 | 51.31 | 123.92 | 4.472 | 25.249 |
| 400 | 1.087 | 30.20 | 47.28 | 51.43 | 124.35 | 5.093 | 25.646 |
| 450 | 1.083 | 30.30 | 47.39 | 51.52 | 124.65 | 5.715 | 25.980 |

Under 30 K the mesh is too coarse for the few modes that count. By 500 K the strain from warming has passed 1.7% in the mean or 3% in one direction, and a theory of first order gives no value.

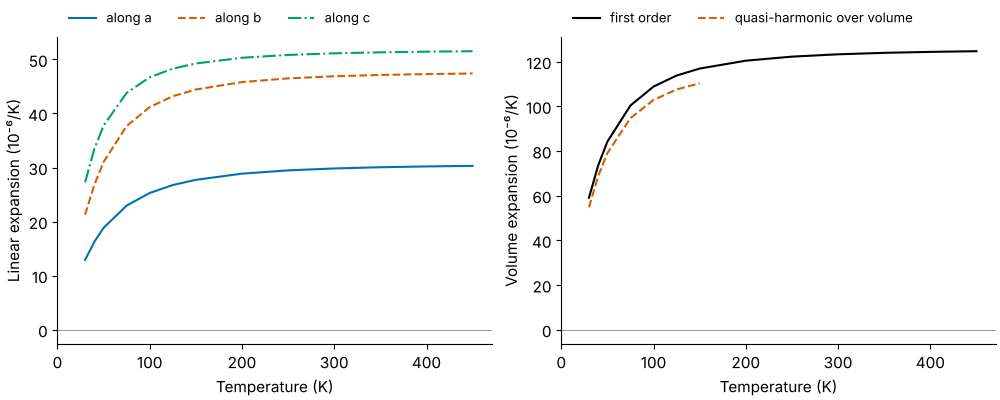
The coefficients of thermal expansion of F1, along the conventional cell's axes to first order (left) and of its volume (right). The first-order curves end before the strain from warming passes 1.7% in the mean or 3% in one direction. The quasi-harmonic curve ends where its least free energy leaves the volumes in the fit, or at 1,000 K.

#### The quasi-harmonic approximation over volume

At each of these volumes the cell's shape and the atoms were relaxed in the static potential, and the phonons were calculated again. Energies are in meV per atom, the static one being measured from the static minimum.

| Change (%) | Volume (Å³/atom) | Static energy | Static pressure (GPa) | Lowest mode (THz) | Mean (THz) | Phonons' free energy at 0 K | 300 K | 600 K | 900 K | In the fit |
| --- | --- | --- | --- | --- | --- | --- | --- | --- | --- | --- |
| −3.5 | 29.011 | 1.49 | 0.479 | 0.08 | 4.121 | 25.56 | −53.98 | −218.68 | −423.26 | yes |
| −2.0 | 29.462 | 0.47 | 0.256 | 0.08 | 4.076 | 25.29 | −55.28 | −221.24 | −427.08 | yes |
| −1.0 | 29.763 | 0.11 | 0.123 | 0.07 | 4.049 | 25.12 | −56.10 | −222.85 | −429.49 | yes |
| 0.0 | 30.063 | 0.00 | 0.000 | 0.07 | 4.020 | 24.94 | −57.00 | −224.62 | −432.13 | yes |
| 1.0 | 30.364 | 0.11 | −0.111 | 0.06 | 3.996 | 24.79 | −57.78 | −226.15 | −434.41 | yes |
| 2.0 | 30.665 | 0.41 | −0.212 | 0.05 | 3.973 | 24.65 | −58.48 | −227.51 | −436.45 | yes |
| 3.5 | 31.116 | 1.20 | −0.344 | 0.02i | 3.939 | 24.44 | −59.71 | −229.95 | −440.08 | no |
| 5.0 | 31.567 | 2.32 | −0.452 | 0.06i | 3.911 | 24.26 | −60.74 | −231.95 | −443.08 | no |
| 7.0 | 32.168 | 4.23 | −0.558 | 0.11i | 3.880 | 24.07 | −61.89 | −234.17 | −446.35 | no |
| 9.5 | 32.920 | 7.09 | −0.654 | 0.19i | 3.849 | 23.88 | −62.83 | −235.86 | −448.73 | no |

Modes that are imaginary or under 0.1 THz are left out of the sums, and take their entropy with them. So the fit uses the longest run of volumes round the static one in which a real lowest mode keeps a third of its frequency, the share that is left out changes by under 0.05%, the cell relaxed, and the results lie on smooth curves.

The static energy is fitted by a third-order Birch–Murnaghan curve, which gives the calculated pressures within 0.01 GPa, and the phonons' free energy by a parabola, which misses it at 300 K by at most 0.044 meV per atom. Their sum F is least at the equilibrium volume. There B = V·∂²F/∂V², α = (∂s/∂V)/B with s the entropy, and Cp = Cv + T·V·B·α².

| T (K) | Volume (Å³/atom) | B (GPa) | α volume (10⁻⁶/K) | The same to first order | Cp (J/(K mol of atoms)) |
| --- | --- | --- | --- | --- | --- |
| 0 | 30.2816 | 11.5 | 0.0 | 0.0 | 0.000 |
| 50 | 30.3456 | 11.4 | 79.0 | 84.2 | 12.465 |
| 75 | 30.4122 | 11.2 | 94.7 | 100.3 | 16.003 |
| 100 | 30.4878 | 11.1 | 102.9 | 108.8 | 18.401 |
| 125 | 30.5680 | 11.0 | 107.5 | 113.8 | 20.112 |
| 150 | 30.6515 | 10.9 | 110.3 | 116.9 | 21.349 |

By 200 K the least free energy has left the volumes in the fit, and no value is given.

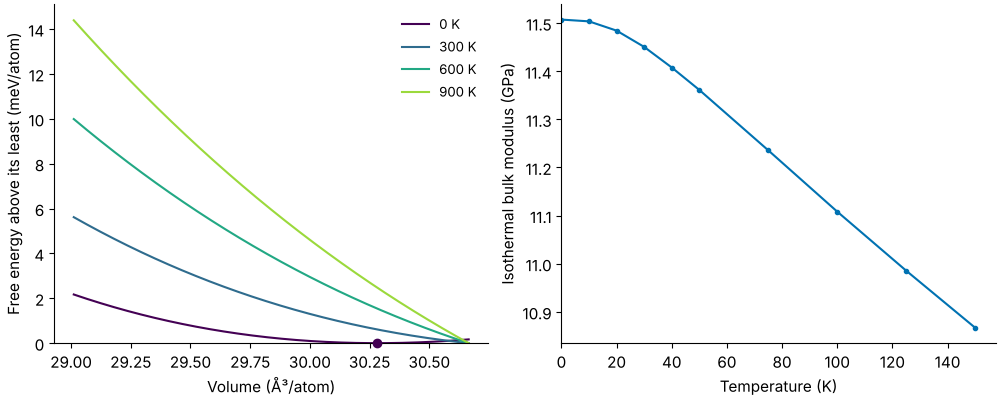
The fitted quasi-harmonic free energy of F1 against volume, each curve measured from its own lowest value, with a dot on each minimum that lies inside the range (left). The bulk modulus is the curvature at the minimum (right).

#### Error bars

The first-order calculation was repeated with a supercell of 84 atoms, a mesh of 6×6×4 and strains of ±1.0%. Its lowest mode is 0.27i THz. At 300 K the two runs give the following.

| Run | α along a (10⁻⁶/K) | along b | along c | α volume | γ = αBV/Cv | Static B (GPa) | Cp (J/(K mol of atoms)) | Entropy (J/(K mol of atoms)) |
| --- | --- | --- | --- | --- | --- | --- | --- | --- |
| Main | 29.82 | 46.88 | 51.13 | 123.26 | 1.10 | 11.68 | 24.75 | 44.60 |
| Repeated | 41.15 | 46.16 | 46.69 | 130.19 | 1.17 | 11.72 | 24.78 | 44.63 |

The route over volume ends at 150 K, so the two theories' difference there is carried to 300 K in proportion to the temperature.

The potential was tested against r²SCAN+rVV10 in a cell of 42 atoms of F1, at rest and with every atom moved at random by about 0.06 Å along each axis, one way and then the opposite way. The part of the forces that changes sign is harmonic, and the part that keeps its sign is anharmonic.

| Part | DFT's rms force (eV/Å) | The potential's over DFT's, by least squares | Rms miss |
| --- | --- | --- | --- |
| Harmonic | 0.4833 | 1.03 | 4% |
| Anharmonic | 0.1225 | 1.03 | 4% |

Scaling each set of constants to match DFT gives a further row. The expansion goes as the cubic constants over the square of the harmonic ones, γ as their plain ratio, B as the harmonic ones, and the entropy as −1.5R times their logarithm.

| Value | Source | Arithmetic | Change |
| --- | --- | --- | --- |
| Volume expansion, first order (10⁻⁶/K) | supercell, mesh and strain | 130.19 − 123.26 | 6.93 |
| Volume expansion, first order (10⁻⁶/K) | the two theories | (110.29 − 116.88) × 300/150 | −13.18 |
| Volume expansion, first order (10⁻⁶/K) | the potential against DFT | 123.26 × (1.03²/1.03 − 1) | 3.70 |
| Grüneisen parameter, αBV/Cv | supercell, mesh and strain | 1.17 − 1.10 | 0.07 |
| Grüneisen parameter, αBV/Cv | the two theories | −13.18 × 0.0089, which is BV/Cv in 10⁶ K | −0.12 |
| Grüneisen parameter, αBV/Cv | the potential against DFT | 1.10 × (1.03/1.03 − 1) | 0.00 |
| Cp (J/(K mol of atoms)) | supercell, mesh and strain | 24.78 − 24.75 | 0.03 |
| Cp (J/(K mol of atoms)) | the expansion's bar | 2 × 15.34/123.26 × 1.06, which is Cp − Cv | 0.26 |
| Vibrational entropy (J/(K mol of atoms)) | supercell, mesh and strain | 44.63 − 44.60 | 0.03 |
| Vibrational entropy (J/(K mol of atoms)) | the potential against DFT | 1.5R × ln 1.03 | 0.37 |
| Static bulk modulus (GPa) | supercell, mesh and strain | 11.72 − 11.68 | 0.04 |
| Static bulk modulus (GPa) | the potential against DFT | 11.68 × (1/1.03 − 1) | −0.34 |

A value's bar is the root of the sum of the squares of its changes, and at least one in the last place that is printed.

### The polymorph's values

| At 300 K | Value | Error bar | The bar covers |
| --- | --- | --- | --- |
| Volume expansion, first order (10⁻⁶/K) | 123.3 | ±15.3 | supercell, mesh and strain; the two theories; the potential against DFT |
| Grüneisen parameter, αBV/Cv | 1.10 | ±0.14 | supercell, mesh and strain; the two theories; the potential against DFT |
| Cp (J/(K mol of atoms)) | 24.75 | ±0.26 | supercell, mesh and strain; the expansion's bar |
| Vibrational entropy (J/(K mol of atoms)) | 44.60 | ±0.37 | supercell, mesh and strain; the potential against DFT |
| Static bulk modulus (GPa) | 11.7 | ±0.3 | supercell, mesh and strain; the potential against DFT |
| Cp (J/(g K)) | 0.338 | ±0.004 | supercell, mesh and strain; the expansion's bar |
| Debye temperature of the hot limit, from the mean square frequency (K) | 313 | not calculated | nothing |

The linear expansion of F1 at 300 K, to first order and in 10⁻⁶/K, is:

| Run | Along a | Along b | Along c | Least principal value | Middle | Greatest |
| --- | --- | --- | --- | --- | --- | --- |
| Main | 29.8 | 46.9 | 51.1 | 19.8 | 40.4 | 63.1 |
| Repeated with other settings | 41.1 | 46.2 | 46.7 | 28.3 | 47.9 | 54.0 |

As a test, six supercells were drawn from the harmonic phonons' own distribution of displacements, with zero-point motion. This is the rms force that the harmonic constants miss in them, as a share of the whole, at the first of 100, 300 and 600 K where it passes 40%. A large share need not shift an element's mean frequency much.

| T (K) | All atoms of F1 | Cl | K | Zn | Cs | Au | Tl |
| --- | --- | --- | --- | --- | --- | --- | --- |
| 300 | 38% | 38% | 56% | 35% | 51% | 31% | 46% |
| 600 | 52% | 54% | 64% | 47% | 64% | 38% | 56% |

No bar covers anharmonicity beyond the quasi-harmonic level or the functional's error. The test against DFT enters only as overall ratios of the forces in a fixed cell, and strains nothing, so the potential's error can be far over these bars, most of all in the bulk modulus. In F1 52% of the rms force at 600 K isn't harmonic, so its values at that temperature and above are rough. For K in F1 56% of the rms force isn't harmonic at 300 K, so that element's motion is rough from there. No separate long-range electric term is added to the phonons, so the splitting of longitudinal from transverse optical modes is missing at Γ and rough near it. Values above room temperature assume that the phase survives.

